# Simulated properties of Ba2Ge3Br16, polymorph S1 (part 1 of 2)

The nominal charges in Ba2Ge3Br16 are Ba +2, Ge +4 and Br -1. A structure search gave the polymorphs and their orderings their names. “The learned potential” is the interatomic potential of that search. PET-MAD and PET-OMat are open learned potentials, and are named wherever they're used. Our DFT code, like VASP, is a plane-wave DFT code. These logs supplement a report on the compound, whose other calculations supply the inputs that aren't derived here.

S1, an ordered state, as relaxed in r²SCAN+rVV10 with no U, in fractional coordinates:
P1; a 8.233, b 8.304, c 22.267, α 95.3, β 99.0, γ 90.0
Ba 0.009 0.341 0.541
Ba 0.909 0.818 0.448
Ba 0.509 0.732 0.541
Ba 0.409 0.209 0.448
Ge 0.976 0.338 0.759
Ge 0.941 0.704 0.231
Ge 0.082 0.897 0.993
Ge 0.475 0.841 0.758
Ge 0.442 0.207 0.231
Ge 0.582 0.396 0.993
Br 0.909 0.692 0.587
Br 0.192 0.553 0.448
Br 0.692 0.473 0.448
Br 0.409 0.403 0.587
Br 0.228 0.813 0.696
Br 0.680 0.829 0.698
Br 0.012 0.576 0.820
Br 0.998 0.127 0.818
Br 0.689 0.215 0.294
Br 0.237 0.219 0.291
Br 0.927 0.461 0.173
Br 0.901 0.915 0.172
Br 0.330 0.379 0.933
Br 0.781 0.387 0.932
Br 0.100 0.139 0.051
Br 0.116 0.685 0.052
Br 0.008 0.147 0.402
Br 0.509 0.858 0.402
Br 0.225 0.996 0.541
Br 0.725 0.076 0.541
Br 0.729 0.336 0.696
Br 0.180 0.320 0.698
Br 0.498 0.082 0.818
Br 0.511 0.634 0.820
Br 0.188 0.736 0.294
Br 0.737 0.710 0.292
Br 0.415 0.967 0.171
Br 0.414 0.422 0.174
Br 0.829 0.875 0.933
Br 0.281 0.887 0.932
Br 0.604 0.637 0.052
Br 0.614 0.182 0.051
Ba has 8 Br at 3.16–3.58 Å; Ge has 4 Br at 2.28–2.31 Å.
By those neighbours, the Ba polyhedra share corners, edges and faces with one another and form sheets; no two Ge share an anion. All the bonds between cations and anions together form isolated groups and sheets.

A calculation below may use another cell or other axes, or relax the structure again.

## Charges and bonding of Ba2Ge3Br16 in polymorph S1

It is one ordered structure, in space group P1.

Bader's analysis divides space at the surfaces across which the electron density has no gradient, so that each nucleus has a basin. The basins were found in the density of all electrons, rebuilt from the projector-augmented waves, with the weights of Yu and Trinkle in critic2. The smooth valence density was then added up in them, since a grid can't resolve the cusps at the nuclei.

The cell has 42 atoms, and these vectors in Å, which fix the axes x, y and z and all fractional coordinates: a₁ = (8.2327, -0.0019, -0.0294); a₂ = (0.0013, 8.3041, 0.0025); a₃ = (3.5492, 2.0350, 21.8883). The density is that of r²SCAN+rVV10 in VASP at 600 eV, on a 2×2×1 mesh of k-points, and is tabulated on a grid of 120×120×320 points.

```
       N       E                     dE             d eps       ncg     rms          rms(c)
DAV:   1    -0.657311607628E+03   -0.65731E+03   -0.78952E+00  2160   0.129E+01    0.173E+00
DAV:   2    -0.657308544652E+03    0.30630E-02   -0.94182E-01  2736   0.519E+00    0.154E+00
DAV:   3    -0.657300325156E+03    0.82195E-02   -0.10476E-01  2848   0.131E+00    0.111E+00
DAV:   4    -0.657287184242E+03    0.13141E-01   -0.30244E-02  2656   0.821E-01    0.574E-01
DAV:   5    -0.657284761943E+03    0.24223E-02   -0.17169E-02  2696   0.405E-01    0.155E-01
DAV:   6    -0.657284307628E+03    0.45432E-03   -0.43995E-03  2928   0.205E-01    0.607E-02
DAV:   7    -0.657284115785E+03    0.19184E-03   -0.63540E-04  2576   0.841E-02    0.464E-02
DAV:   8    -0.657284003553E+03    0.11223E-03   -0.15713E-04  2264   0.497E-02    0.235E-02
DAV:   9    -0.657283994428E+03    0.91246E-05   -0.10187E-04  1904   0.336E-02
   1 F= -.65728399E+03 E0= -.65728399E+03  d E =-.318219E-29
```

This is critic2's table, with the atoms in order of atomic number. Volumes are in bohr³, each of 0.14818 Å³. The last column has the valence electrons in each basin, and the columns cp, ncp and mult, which label the sites, aren't used. Nor are Pop and Lap, the sums of the whole density and its Laplacian, which the cusps spoil.

```
* Integrated atomic properties
# Integrable properties 1 to 4
# Id   cp   ncp   Name  Z   mult     Volume            Pop             Lap          electrons
  1    1    1      Ge   32  --   9.23949861E+01  2.94851165E+01 -1.14959807E-01  1.25129016E+01
  2    2    2      Ge   32  --   9.25329058E+01  2.99969047E+01 -1.37718908E-01  1.25122462E+01
  3    3    3      Ge   32  --   9.04602258E+01  2.92930936E+01  3.46420746E-01  1.24888977E+01
  4    4    4      Ge   32  --   9.23236181E+01  3.04990785E+01  7.44853326E-01  1.25154159E+01
  5    5    5      Ge   32  --   9.27276840E+01  4.10042989E+01  1.99742605E+00  1.25143884E+01
  6    6    6      Ge   32  --   9.05377846E+01  2.94572176E+01  1.81241213E-01  1.24887995E+01
  7    7    7      Br   35  --   2.66620239E+02  5.33983730E+01  2.58737083E-01  7.74095421E+00
  8    8    8      Br   35  --   2.68035197E+02  3.44322164E+01 -1.14046680E-01  7.77596944E+00
  9    9    9      Br   35  --   2.66548857E+02  3.47146282E+01  1.48024978E-01  7.77531709E+00
  10   10   10     Br   35  --   2.66684985E+02  3.55929064E+01 -2.51152558E-02  7.74114056E+00
  11   11   11     Br   35  --   2.80410092E+02  3.37437978E+01 -2.12579247E-01  7.35916518E+00
  12   12   12     Br   35  --   2.80412400E+02  3.37988555E+01 -9.89582606E-01  7.40582016E+00
  13   13   13     Br   35  --   2.73435639E+02  3.40116958E+01  7.30892196E-01  7.37885737E+00
  14   14   14     Br   35  --   2.76595624E+02  3.48062777E+01 -2.32802472E-01  7.37869040E+00
  15   15   15     Br   35  --   2.78595037E+02  3.41459428E+01  1.59724056E-01  7.35989235E+00
  16   16   16     Br   35  --   2.78031105E+02  3.41424460E+01 -2.01238419E+00  7.40374274E+00
  17   17   17     Br   35  --   2.83210271E+02  3.41899529E+01  4.62720670E-01  7.38023514E+00
  18   18   18     Br   35  --   2.80995878E+02  4.29905797E+01  1.82651128E-01  7.38218050E+00
  19   19   19     Br   35  --   2.72139393E+02  3.37723375E+01 -9.72849544E-02  7.37630230E+00
  20   20   20     Br   35  --   2.72156259E+02  3.39369758E+01 -1.67329168E-01  7.37687449E+00
  21   21   21     Br   35  --   2.80511355E+02  3.45876285E+01  2.91764826E-01  7.38002732E+00
  22   22   22     Br   35  --   2.79867679E+02  3.43206912E+01  1.86731272E-01  7.38005899E+00
  23   23   23     Br   35  --   2.66065336E+02  3.48419848E+01  4.29450602E-01  7.73944735E+00
  24   24   24     Br   35  --   2.66616196E+02  3.50300428E+01 -1.48075333E-01  7.74134331E+00
  25   25   25     Br   35  --   2.67789515E+02  3.45588546E+01  1.56415346E-01  7.77592831E+00
  26   26   26     Br   35  --   2.67633895E+02  3.94434597E+01  1.59328277E-01  7.77553710E+00
  27   27   27     Br   35  --   2.80766610E+02  3.37886640E+01 -5.45755107E-01  7.35980150E+00
  28   28   28     Br   35  --   2.80451694E+02  3.37965737E+01  1.89617273E-01  7.40634921E+00
  29   29   29     Br   35  --   2.76262859E+02  3.45248690E+01 -8.23309528E-01  7.37805036E+00
  30   30   30     Br   35  --   2.73832124E+02  3.49563804E+01 -6.16113802E-01  7.37787113E+00
  31   31   31     Br   35  --   2.79002624E+02  3.38518796E+01 -1.06056378E-02  7.35921150E+00
  32   32   32     Br   35  --   2.78548973E+02  3.39771302E+01 -2.49135487E-01  7.40222586E+00
  33   33   33     Br   35  --   2.80753489E+02  4.04794386E+01 -4.94139821E-02  7.38130827E+00
  34   34   34     Br   35  --   2.83045111E+02  3.39104851E+01 -1.10125494E+00  7.38093835E+00
  35   35   35     Br   35  --   2.71883163E+02  3.38502981E+01 -2.19672553E-01  7.37633239E+00
  36   36   36     Br   35  --   2.72384911E+02  3.39219477E+01  5.80074548E-01  7.37636138E+00
  37   37   37     Br   35  --   2.79277161E+02  3.37912931E+01 -2.62779694E-01  7.37940980E+00
  38   38   38     Br   35  --   2.80078523E+02  3.40832143E+01  2.21149650E-01  7.38103270E+00
  39   39   39     Ba   56  --   1.86057625E+02  5.77124690E+01 -6.89868605E-01  8.44500463E+00
  40   40   40     Ba   56  --   1.86120610E+02  5.32966533E+01  1.69147990E+00  8.44521070E+00
  41   41   41     Ba   56  --   1.86050965E+02  6.63505639E+01  4.23610891E-01  8.44557361E+00
  42   42   42     Ba   56  --   1.85952495E+02  5.32904744E+01 -7.22526080E-01  8.44517907E+00
------------------------------------------------------------------------------------------------
  Sum                            1.01038011E+04  1.55577769E+03  2.45792275E-11  3.47999994E+02
```

critic2 took 22.1 s, reading the grids included, with 16 threads (Intel(R) Xeon(R) Processor).

The basins hold 348.000 of the cell's 348 valence electrons, and fill 1497.23 of its 1497.23 Å³. An atom's charge is the valence count that the calculation gives it, less the electrons N in its basin. Its radius is that of a sphere of the basin's volume.

| Site | Atoms | Fractional position | Valence | N | Charge (e) | Volume (Å³) | Radius (Å) |
| --- | --- | --- | --- | --- | --- | --- | --- |
| Ba1 | 1 | 0.991 0.659 0.541 | 10 | 8.445 | +1.555 | 27.57 | 1.87 |
| Ba2 | 1 | 0.091 0.182 0.448 | 10 | 8.445 | +1.555 | 27.58 | 1.87 |
| Ba3 | 1 | 0.491 0.268 0.541 | 10 | 8.446 | +1.554 | 27.57 | 1.87 |
| Ba4 | 1 | 0.591 0.791 0.448 | 10 | 8.445 | +1.555 | 27.56 | 1.87 |
| Ge1 | 1 | 0.024 0.662 0.759 | 14 | 12.513 | +1.487 | 13.69 | 1.48 |
| Ge2 | 1 | 0.059 0.296 0.231 | 14 | 12.512 | +1.488 | 13.71 | 1.48 |
| Ge3 | 1 | 0.918 0.103 0.993 | 14 | 12.489 | +1.511 | 13.40 | 1.47 |
| Ge4 | 1 | 0.525 0.159 0.758 | 14 | 12.515 | +1.485 | 13.68 | 1.48 |
| Ge5 | 1 | 0.558 0.793 0.231 | 14 | 12.514 | +1.486 | 13.74 | 1.49 |
| Ge6 | 1 | 0.418 0.604 0.993 | 14 | 12.489 | +1.511 | 13.42 | 1.47 |
| Br1 | 1 | 0.091 0.308 0.587 | 7 | 7.741 | -0.741 | 39.51 | 2.11 |
| Br2 | 1 | 0.808 0.447 0.448 | 7 | 7.776 | -0.776 | 39.72 | 2.12 |
| Br3 | 1 | 0.308 0.527 0.448 | 7 | 7.775 | -0.775 | 39.50 | 2.11 |
| Br4 | 1 | 0.591 0.597 0.587 | 7 | 7.741 | -0.741 | 39.52 | 2.11 |
| Br5 | 1 | 0.772 0.187 0.696 | 7 | 7.359 | -0.359 | 41.55 | 2.15 |
| Br6 | 1 | 0.320 0.171 0.698 | 7 | 7.406 | -0.406 | 41.55 | 2.15 |
| Br7 | 1 | 0.988 0.424 0.820 | 7 | 7.379 | -0.379 | 40.52 | 2.13 |
| Br8 | 1 | 0.002 0.873 0.818 | 7 | 7.379 | -0.379 | 40.99 | 2.14 |
| Br9 | 1 | 0.311 0.785 0.294 | 7 | 7.360 | -0.360 | 41.28 | 2.14 |
| Br10 | 1 | 0.763 0.781 0.291 | 7 | 7.404 | -0.404 | 41.20 | 2.14 |
| Br11 | 1 | 0.073 0.539 0.173 | 7 | 7.380 | -0.380 | 41.97 | 2.16 |
| Br12 | 1 | 0.099 0.085 0.172 | 7 | 7.382 | -0.382 | 41.64 | 2.15 |
| Br13 | 1 | 0.670 0.621 0.933 | 7 | 7.376 | -0.376 | 40.33 | 2.13 |
| Br14 | 1 | 0.219 0.613 0.932 | 7 | 7.377 | -0.377 | 40.33 | 2.13 |
| Br15 | 1 | 0.900 0.861 0.051 | 7 | 7.380 | -0.380 | 41.57 | 2.15 |
| Br16 | 1 | 0.884 0.315 0.052 | 7 | 7.380 | -0.380 | 41.47 | 2.15 |
| Br17 | 1 | 0.992 0.853 0.402 | 7 | 7.739 | -0.739 | 39.43 | 2.11 |
| Br18 | 1 | 0.491 0.142 0.402 | 7 | 7.741 | -0.741 | 39.51 | 2.11 |
| Br19 | 1 | 0.775 0.004 0.541 | 7 | 7.776 | -0.776 | 39.68 | 2.12 |
| Br20 | 1 | 0.275 0.924 0.541 | 7 | 7.776 | -0.776 | 39.66 | 2.12 |
| Br21 | 1 | 0.271 0.664 0.696 | 7 | 7.360 | -0.360 | 41.61 | 2.15 |
| Br22 | 1 | 0.820 0.680 0.698 | 7 | 7.406 | -0.406 | 41.56 | 2.15 |
| Br23 | 1 | 0.502 0.918 0.818 | 7 | 7.378 | -0.378 | 40.94 | 2.14 |
| Br24 | 1 | 0.489 0.366 0.820 | 7 | 7.378 | -0.378 | 40.58 | 2.13 |
| Br25 | 1 | 0.812 0.264 0.294 | 7 | 7.359 | -0.359 | 41.34 | 2.15 |
| Br26 | 1 | 0.263 0.290 0.292 | 7 | 7.402 | -0.402 | 41.28 | 2.14 |
| Br27 | 1 | 0.585 0.033 0.171 | 7 | 7.381 | -0.381 | 41.60 | 2.15 |
| Br28 | 1 | 0.586 0.578 0.174 | 7 | 7.381 | -0.381 | 41.94 | 2.16 |
| Br29 | 1 | 0.171 0.125 0.933 | 7 | 7.376 | -0.376 | 40.29 | 2.13 |
| Br30 | 1 | 0.719 0.113 0.932 | 7 | 7.376 | -0.376 | 40.36 | 2.13 |
| Br31 | 1 | 0.396 0.363 0.052 | 7 | 7.379 | -0.379 | 41.38 | 2.15 |
| Br32 | 1 | 0.386 0.818 0.051 | 7 | 7.381 | -0.381 | 41.50 | 2.15 |

For an error bar the charges were found again in r²SCAN with lighter settings: 500 eV, a 2×2×1 mesh, a grid of 100×100×270 points and no rVV10.

```
* Integrated atomic properties
# Integrable properties 1 to 4
# Id   cp   ncp   Name  Z   mult     Volume            Pop             Lap          electrons
  1    1    1      Ge   32  --   9.25880312E+01  2.92944115E+01  7.00681025E-02  1.25191872E+01
  2    2    2      Ge   32  --   9.26707234E+01  2.89775458E+01  3.53671700E-02  1.25163991E+01
  3    3    3      Ge   32  --   9.06126735E+01  3.04668435E+01 -5.71844143E-01  1.24935125E+01
  4    4    4      Ge   32  --   9.24912905E+01  2.90857667E+01 -2.43030383E-01  1.25204285E+01
  5    5    5      Ge   32  --   9.28543893E+01  2.89775434E+01  5.96677452E-01  1.25174502E+01
  6    6    6      Ge   32  --   9.06961138E+01  2.94181288E+01 -3.22533596E-01  1.24935157E+01
  7    7    7      Br   35  --   2.66588091E+02  3.42575798E+01 -2.36891306E-01  7.74280449E+00
  8    8    8      Br   35  --   2.67971317E+02  3.49613608E+01 -1.94710564E-01  7.77807562E+00
  9    9    9      Br   35  --   2.66483507E+02  3.48904996E+01  1.60297760E-01  7.77741507E+00
  10   10   10     Br   35  --   2.66644701E+02  3.42086492E+01  3.12524480E+00  7.74300908E+00
  11   11   11     Br   35  --   2.80411711E+02  3.47600723E+01 -7.28852096E-01  7.35764846E+00
  12   12   12     Br   35  --   2.80433922E+02  3.41656407E+01  1.27065449E+00  7.40392296E+00
  13   13   13     Br   35  --   2.73374316E+02  3.37405974E+01  2.25136826E-01  7.37688757E+00
  14   14   14     Br   35  --   2.76488789E+02  3.44649127E+01 -4.32514582E-01  7.37586735E+00
  15   15   15     Br   35  --   2.78589968E+02  3.37018476E+01  6.41990181E-02  7.35800747E+00
  16   16   16     Br   35  --   2.78053786E+02  3.41541579E+01 -1.91754039E-02  7.40214524E+00
  17   17   17     Br   35  --   2.83136826E+02  3.42648163E+01  6.32884536E-02  7.37865111E+00
  18   18   18     Br   35  --   2.80944721E+02  3.37433182E+01 -4.12887473E-01  7.38010931E+00
  19   19   19     Br   35  --   2.72101912E+02  6.08085903E+01  4.79947943E+00  7.37589534E+00
  20   20   20     Br   35  --   2.72122139E+02  3.38947135E+01 -2.42429461E+00  7.37613363E+00
  21   21   21     Br   35  --   2.80494314E+02  4.02296862E+01 -5.06743541E-01  7.37945116E+00
  22   22   22     Br   35  --   2.79854227E+02  3.37518737E+01 -4.14642414E-01  7.37942734E+00
  23   23   23     Br   35  --   2.66027305E+02  3.43155310E+01  2.30412452E+00  7.74132264E+00
  24   24   24     Br   35  --   2.66586825E+02  3.42296927E+01 -2.91387313E-01  7.74323203E+00
  25   25   25     Br   35  --   2.67724000E+02  3.41365838E+01 -8.13672312E-02  7.77802075E+00
  26   26   26     Br   35  --   2.67565881E+02  3.41382306E+01  1.65343387E-01  7.77763770E+00
  27   27   27     Br   35  --   2.80770529E+02  3.42348545E+01 -9.33864997E-01  7.35788814E+00
  28   28   28     Br   35  --   2.80486019E+02  3.41373732E+01  1.72040915E+00  7.40477101E+00
  29   29   29     Br   35  --   2.76178213E+02  3.53427332E+01  2.66785763E-01  7.37631465E+00
  30   30   30     Br   35  --   2.73769558E+02  3.40202176E+01 -6.29903865E-01  7.37598102E+00
  31   31   31     Br   35  --   2.78995412E+02  3.37167330E+01  5.17849094E-01  7.35706810E+00
  32   32   32     Br   35  --   2.78592465E+02  3.51292125E+01 -2.08556955E-01  7.40186116E+00
  33   33   33     Br   35  --   2.80702334E+02  3.37380174E+01  5.68845440E-01  7.37999474E+00
  34   34   34     Br   35  --   2.82995100E+02  3.38716763E+01 -1.04476111E+00  7.38065491E+00
  35   35   35     Br   35  --   2.71834331E+02  3.39953570E+01  2.87753988E-01  7.37509279E+00
  36   36   36     Br   35  --   2.72354154E+02  3.39264883E+01 -1.71325323E+00  7.37567935E+00
  37   37   37     Br   35  --   2.79257589E+02  3.39815487E+01  3.29396440E-02  7.37880864E+00
  38   38   38     Br   35  --   2.80042243E+02  3.38249825E+01  9.78728053E-01  7.37956541E+00
  39   39   39     Ba   56  --   1.86090273E+02  6.68897561E+01 -2.92824747E+00  8.44230663E+00
  40   40   40     Ba   56  --   1.86153453E+02  5.65766369E+01  6.89479297E-01  8.44250071E+00
  41   41   41     Ba   56  --   1.86085908E+02  5.90488279E+01  8.61583139E-01  8.44288295E+00
  42   42   42     Ba   56  --   1.85982032E+02  6.97863971E+01 -4.46479270E+00  8.44246911E+00
------------------------------------------------------------------------------------------------
  Sum                            1.01038011E+04  1.55525941E+03 -2.90434343E-12  3.47999997E+02
```

critic2 took 11.1 s, reading the grids included, with 16 threads (AMD EPYC).

Then they were found with those settings in the hybrid HSE06.

```
       N       E                     dE             d eps       ncg     rms          rms(c)
DAV:   1    -0.168422445412E+03   -0.16842E+03   -0.71709E+00  2056   0.133E+01    0.328E+00
DAV:   2    -0.168488677980E+03   -0.66233E-01   -0.44317E-01  2184   0.265E+00    0.201E+00
DAV:   3    -0.168491124986E+03   -0.24470E-02   -0.48663E-02  2744   0.113E+00    0.165E+00
DAV:   4    -0.168490531092E+03    0.59389E-03   -0.42966E-03  1520   0.261E-01    0.124E+00
DAV:   5    -0.168490377569E+03    0.15352E-03   -0.14347E-03  1000   0.203E-01    0.925E-01
DAV:   6    -0.168490358023E+03    0.19546E-04   -0.93597E-04   960   0.227E-01    0.694E-01
DAV:   7    -0.168490385640E+03   -0.27617E-04   -0.94375E-04   960   0.204E-01    0.520E-01
DAV:   8    -0.168490435928E+03   -0.50288E-04   -0.81936E-04   960   0.225E-01    0.390E-01
DAV:   9    -0.168490483719E+03   -0.47791E-04   -0.73932E-04   960   0.193E-01    0.292E-01
DAV:  10    -0.168490522447E+03   -0.38728E-04   -0.60530E-04   928   0.197E-01    0.220E-01
DAV:  11    -0.168490548316E+03   -0.25869E-04   -0.49786E-04   912   0.162E-01    0.165E-01
DAV:  12    -0.168490564234E+03   -0.15918E-04   -0.39036E-04   912   0.158E-01    0.124E-01
DAV:  13    -0.168490570620E+03   -0.63858E-05   -0.30955E-04   896   0.129E-01    0.940E-02
DAV:  14    -0.168490571728E+03   -0.11088E-05   -0.24116E-04   880   0.123E-01
   1 F= -.16849057E+03 E0= -.16849057E+03  d E =-.136207E-24
```

```
* Integrated atomic properties
# Integrable properties 1 to 4
# Id   cp   ncp   Name  Z   mult     Volume            Pop             Lap          electrons
  1    1    1      Ge   32  --   9.11100508E+01  2.92507146E+01 -1.01415894E-01  1.24760353E+01
  2    2    2      Ge   32  --   9.11925498E+01  2.89339828E+01  1.59769631E-03  1.24734518E+01
  3    3    3      Ge   32  --   8.92456360E+01  3.04265376E+01 -5.61448722E-01  1.24534722E+01
  4    4    4      Ge   32  --   9.10093853E+01  2.90417656E+01 -2.70968259E-01  1.24769889E+01
  5    5    5      Ge   32  --   9.13632662E+01  2.89338242E+01  6.13396067E-01  1.24743611E+01
  6    6    6      Ge   32  --   8.93242037E+01  2.93777548E+01 -1.74238603E-01  1.24533985E+01
  7    7    7      Br   35  --   2.66950700E+02  3.42663561E+01 -2.79634873E-01  7.74976378E+00
  8    8    8      Br   35  --   2.68131777E+02  3.49646664E+01 -1.89235075E-01  7.77847553E+00
  9    9    9      Br   35  --   2.66650421E+02  3.48938133E+01  1.52476305E-01  7.77785103E+00
  10   10   10     Br   35  --   2.67011312E+02  3.42173674E+01  2.93976380E+00  7.74991696E+00
  11   11   11     Br   35  --   2.80884621E+02  3.47691844E+01 -7.56968949E-01  7.36810980E+00
  12   12   12     Br   35  --   2.80914530E+02  3.41747022E+01  1.25104775E+00  7.41433368E+00
  13   13   13     Br   35  --   2.73731987E+02  3.37498578E+01  2.25956520E-01  7.38745921E+00
  14   14   14     Br   35  --   2.76803957E+02  3.44737964E+01 -4.15136428E-01  7.38604694E+00
  15   15   15     Br   35  --   2.79047405E+02  3.37110869E+01  8.09026668E-02  7.36861788E+00
  16   16   16     Br   35  --   2.78512724E+02  3.41632080E+01 -6.22609611E-02  7.41252933E+00
  17   17   17     Br   35  --   2.83468282E+02  3.42735948E+01  7.45305102E-02  7.38890794E+00
  18   18   18     Br   35  --   2.81307562E+02  3.37522097E+01 -3.90248217E-01  7.39049130E+00
  19   19   19     Br   35  --   2.72443727E+02  6.08189353E+01  4.67153388E+00  7.38616259E+00
  20   20   20     Br   35  --   2.72453855E+02  3.39049386E+01 -2.41375804E+00  7.38628411E+00
  21   21   21     Br   35  --   2.80852858E+02  4.02394059E+01 -5.50809247E-01  7.38919192E+00
  22   22   22     Br   35  --   2.80208473E+02  3.37617379E+01 -4.11473432E-01  7.38927466E+00
  23   23   23     Br   35  --   2.66409703E+02  3.43245510E+01  2.18635955E+00  7.74852292E+00
  24   24   24     Br   35  --   2.66953813E+02  3.42385845E+01 -3.05036892E-01  7.75028389E+00
  25   25   25     Br   35  --   2.67885937E+02  3.41398742E+01 -1.00062118E-01  7.77844438E+00
  26   26   26     Br   35  --   2.67730288E+02  3.41415262E+01  1.73615269E-01  7.77806763E+00
  27   27   27     Br   35  --   2.81238346E+02  3.42440524E+01 -9.02456842E-01  7.36840020E+00
  28   28   28     Br   35  --   2.80952320E+02  3.41463293E+01  1.85070553E+00  7.41507591E+00
  29   29   29     Br   35  --   2.76497830E+02  3.53517199E+01  2.67856683E-01  7.38656482E+00
  30   30   30     Br   35  --   2.74131840E+02  3.40297514E+01 -5.80059904E-01  7.38679595E+00
  31   31   31     Br   35  --   2.79476666E+02  3.37260433E+01  5.26593966E-01  7.36776164E+00
  32   32   32     Br   35  --   2.79054959E+02  3.51382041E+01 -1.56409914E-01  7.41217663E+00
  33   33   33     Br   35  --   2.81061585E+02  3.37468705E+01  5.57898193E-01  7.39029040E+00
  34   34   34     Br   35  --   2.83304102E+02  3.38801581E+01 -1.16089821E+00  7.39065123E+00
  35   35   35     Br   35  --   2.72182194E+02  3.40057957E+01  2.90406870E-01  7.38540774E+00
  36   36   36     Br   35  --   2.72688233E+02  3.39367221E+01 -1.69959727E+00  7.38586587E+00
  37   37   37     Br   35  --   2.79608660E+02  3.39913787E+01  2.72201646E-02  7.38860579E+00
  38   38   38     Br   35  --   2.80389096E+02  3.38348309E+01  1.14411378E+00  7.38937004E+00
  39   39   39     Ba   56  --   1.85416259E+02  6.68855388E+01 -2.76065551E+00  8.43640652E+00
  40   40   40     Ba   56  --   1.85481918E+02  5.65723215E+01  6.44403677E-01  8.43661744E+00
  41   41   41     Ba   56  --   1.85410055E+02  5.90445531E+01  7.96476612E-01  8.43698090E+00
  42   42   42     Ba   56  --   1.85308008E+02  6.97821692E+01 -4.23408212E+00  8.43658249E+00
------------------------------------------------------------------------------------------------
  Sum                            1.01038011E+04  1.55526042E+03 -3.73923115E-13  3.47999997E+02
```

The error bar is the root of the sum of the squares of the two changes in each element's mean. It covers the settings and the choice between these two functionals, and not the choice of how to divide space. The runs have the same k-points, so it doesn't cover those either.

| Element | First run (e) | Lighter settings (e) | HSE06 (e) | ± |
| --- | --- | --- | --- | --- |
| Ba | +1.555 | +1.557 | +1.563 | 0.006 |
| Ge | +1.495 | +1.490 | +1.532 | 0.042 |
| Br | -0.475 | -0.474 | -0.483 | 0.009 |

Hirshfeld's rule divides space otherwise. It shares the density at each point among the atoms in proportion to their free, neutral densities, and usually gives smaller charges. Here it was applied to the smooth valence density of the first run.

```
* Integrated atomic properties
# Integrable properties 1 to 4
# Id   cp   ncp   Name  Z   mult     Volume            Pop             Lap          electrons
  1    1    1      Ge   32  --   1.88745112E+02  3.06690192E+01  1.59867520E+00  1.36103429E+01
  2    2    2      Ge   32  --   1.89317813E+02  3.11773203E+01  1.60408068E+00  1.36065744E+01
  3    3    3      Ge   32  --   1.85629106E+02  3.05041300E+01  1.65597412E+00  1.36125635E+01
  4    4    4      Ge   32  --   1.88765659E+02  3.16805217E+01  1.59487767E+00  1.36104520E+01
  5    5    5      Ge   32  --   1.89379154E+02  4.21835395E+01  1.55024934E+00  1.36074573E+01
  6    6    6      Ge   32  --   1.86067435E+02  3.06685353E+01  1.65416977E+00  1.36127295E+01
  7    7    7      Br   35  --   2.05285745E+02  5.28530626E+01 -1.20752343E+00  7.20896332E+00
  8    8    8      Br   35  --   1.99722580E+02  3.38090654E+01 -1.39759599E+00  7.16935910E+00
  9    9    9      Br   35  --   1.98942582E+02  3.40923777E+01 -1.39662885E+00  7.16961209E+00
  10   10   10     Br   35  --   2.05508493E+02  3.50478079E+01 -1.20276854E+00  7.20934994E+00
  11   11   11     Br   35  --   2.45140466E+02  3.34100026E+01 -5.12285007E-01  7.04854192E+00
  12   12   12     Br   35  --   2.39750887E+02  3.34109537E+01 -6.58119601E-01  7.04107255E+00
  13   13   13     Br   35  --   2.49212123E+02  3.37064323E+01 -4.19162768E-01  7.09538412E+00
  14   14   14     Br   35  --   2.51500596E+02  3.45011000E+01 -4.18836831E-01  7.09534303E+00
  15   15   15     Br   35  --   2.43566991E+02  3.38117271E+01 -4.99439870E-01  7.04885608E+00
  16   16   16     Br   35  --   2.37734007E+02  3.37572179E+01 -6.44477591E-01  7.04169347E+00
  17   17   17     Br   35  --   2.57737996E+02  3.38845089E+01 -4.24055311E-01  7.09644218E+00
  18   18   18     Br   35  --   2.55782693E+02  4.26851067E+01 -4.26249551E-01  7.09833117E+00
  19   19   19     Br   35  --   2.48935107E+02  3.34706222E+01 -4.10228757E-01  7.09647124E+00
  20   20   20     Br   35  --   2.48162952E+02  3.36357487E+01 -4.11543360E-01  7.09754438E+00
  21   21   21     Br   35  --   2.56497517E+02  3.42842090E+01 -4.17184262E-01  7.09834885E+00
  22   22   22     Br   35  --   2.55534887E+02  3.40163847E+01 -4.16867328E-01  7.09754821E+00
  23   23   23     Br   35  --   2.05015374E+02  3.42972073E+01 -1.20263298E+00  7.20797784E+00
  24   24   24     Br   35  --   2.05424056E+02  3.44849088E+01 -1.20149733E+00  7.20950531E+00
  25   25   25     Br   35  --   1.99554668E+02  3.39358095E+01 -1.39693322E+00  7.16942204E+00
  26   26   26     Br   35  --   1.99624454E+02  3.88209686E+01 -1.39964999E+00  7.16957300E+00
  27   27   27     Br   35  --   2.45296409E+02  3.34543084E+01 -5.13470142E-01  7.04861838E+00
  28   28   28     Br   35  --   2.39564665E+02  3.34082846E+01 -6.59817837E-01  7.04121399E+00
  29   29   29     Br   35  --   2.51461196E+02  3.42207199E+01 -4.18155249E-01  7.09569499E+00
  30   30   30     Br   35  --   2.49322971E+02  3.46522253E+01 -4.18424671E-01  7.09547786E+00
  31   31   31     Br   35  --   2.43987726E+02  3.35178563E+01 -5.12544267E-01  7.04832928E+00
  32   32   32     Br   35  --   2.38487516E+02  3.35921931E+01 -6.55768266E-01  7.04041878E+00
  33   33   33     Br   35  --   2.55885468E+02  4.01749114E+01 -4.10435129E-01  7.09845267E+00
  34   34   34     Br   35  --   2.57087154E+02  3.36062045E+01 -4.09999361E-01  7.09833101E+00
  35   35   35     Br   35  --   2.48754831E+02  3.35481068E+01 -4.09885329E-01  7.09605137E+00
  36   36   36     Br   35  --   2.48437385E+02  3.36209835E+01 -4.11713851E-01  7.09729579E+00
  37   37   37     Br   35  --   2.55304927E+02  3.34879881E+01 -4.16061256E-01  7.09787511E+00
  38   38   38     Br   35  --   2.55576454E+02  3.37784764E+01 -4.15703653E-01  7.09811807E+00
  39   39   39     Ba   56  --   3.44776130E+02  5.90292013E+01  3.01432656E+00  9.72842125E+00
  40   40   40     Ba   56  --   3.44218689E+02  5.46133573E+01  3.01824271E+00  9.72861146E+00
  41   41   41     Ba   56  --   3.44574382E+02  6.76672262E+01  3.00818500E+00  9.72890705E+00
  42   42   42     Ba   56  --   3.44526739E+02  5.46073602E+01  3.01687854E+00  9.72871766E+00
------------------------------------------------------------------------------------------------
  Sum                            1.01038011E+04  1.55577769E+03 -1.97537542E-10  3.47999994E+02
```

critic2 took 45.2 s, reading the grids included, with 16 threads (Intel(R) Xeon(R) Processor).

| Element | Valence | Mean N | Hirshfeld charge (e) | Bader charge (e) |
| --- | --- | --- | --- | --- |
| Ba | 10 | 9.729 | +0.271 | +1.555 |
| Ge | 14 | 13.610 | +0.390 | +1.495 |
| Br | 7 | 7.107 | -0.107 | -0.475 |

The nominal charges are oxidation states that were assumed with the composition, and not calculated, so they need not be this structure's. Against them the mean Bader charges are Ba +1.55 for +2 (78%), Ge +1.49 for +4 (37%) and Br -0.47 for -1 (47%).

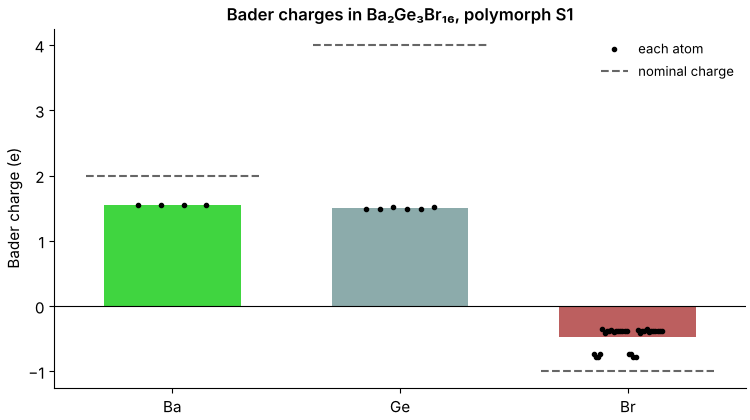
The Bader charge of each atom (dots) and each element's mean (bars), with the assumed nominal charges (dashed).

Neighbours are pairs with no third atom in the sphere that they span, and within 1.2 times either atom's nearest distance, with each distance scaled by the two covalent radii. A contact with under a fifth of the density of the densest one between the same elements is left out, as is one whose line dips twice. Along each pair's straight line the density of all electrons was interpolated, and its least value found. That lies close to the bond critical point of an unbent bond. It is low where closed shells touch, and higher where electrons are shared. Its place divides the distance into two radii.

| Pair | Distance (Å) | In the cell | Least density (e/Å³) | First radius (Å) | Second radius (Å) |
| --- | --- | --- | --- | --- | --- |
| Ge1–Br21 | 2.277 | 1 | 0.695 | 1.00 | 1.28 |
| Ge2–Br25 | 2.277 | 1 | 0.694 | 1.00 | 1.28 |
| Ge4–Br5 | 2.277 | 1 | 0.695 | 1.02 | 1.25 |
| Ge5–Br9 | 2.277 | 1 | 0.695 | 1.00 | 1.28 |
| Ge3–Br29 | 2.283 | 1 | 0.679 | 1.00 | 1.28 |
| Ge3–Br30 | 2.284 | 1 | 0.682 | 1.03 | 1.26 |
| Ge6–Br14 | 2.284 | 1 | 0.682 | 1.03 | 1.26 |
| Ge6–Br13 | 2.284 | 1 | 0.678 | 1.00 | 1.28 |
| Ge3–Br16 | 2.285 | 1 | 0.675 | 1.01 | 1.28 |
| Ge6–Br31 | 2.285 | 1 | 0.674 | 1.01 | 1.28 |
| Ge6–Br32 | 2.285 | 1 | 0.677 | 1.01 | 1.28 |
| Ge1–Br8 | 2.286 | 1 | 0.676 | 1.01 | 1.28 |
| Ge1–Br7 | 2.286 | 1 | 0.674 | 1.01 | 1.28 |
| Ge3–Br15 | 2.286 | 1 | 0.673 | 1.01 | 1.28 |
| Ge4–Br23 | 2.286 | 1 | 0.675 | 1.01 | 1.28 |
| Ge4–Br24 | 2.287 | 1 | 0.678 | 1.01 | 1.28 |
| Ge2–Br11 | 2.288 | 1 | 0.670 | 1.01 | 1.28 |
| Ge5–Br27 | 2.288 | 1 | 0.674 | 1.01 | 1.28 |
| Ge5–Br28 | 2.288 | 1 | 0.669 | 1.01 | 1.28 |
| Ge2–Br12 | 2.289 | 1 | 0.672 | 1.01 | 1.28 |
| Ge1–Br22 | 2.308 | 1 | 0.653 | 1.02 | 1.29 |
| Ge2–Br26 | 2.308 | 1 | 0.656 | 1.04 | 1.27 |
| Ge4–Br6 | 2.308 | 1 | 0.654 | 1.02 | 1.29 |
| Ge5–Br10 | 2.308 | 1 | 0.656 | 1.04 | 1.27 |
| Ba1–Br1 | 3.160 | 1 | 0.172 | 1.55 | 1.61 |
| Ba2–Br17 | 3.160 | 1 | 0.171 | 1.55 | 1.61 |
| Ba3–Br4 | 3.161 | 1 | 0.171 | 1.55 | 1.61 |
| Ba4–Br18 | 3.161 | 1 | 0.171 | 1.55 | 1.61 |
| Ba3–Br19 | 3.203 | 1 | 0.152 | 1.57 | 1.63 |
| Ba2–Br2 | 3.204 | 1 | 0.152 | 1.57 | 1.63 |
| Ba1–Br20 | 3.205 | 1 | 0.152 | 1.57 | 1.63 |
| Ba4–Br3 | 3.205 | 1 | 0.152 | 1.57 | 1.63 |
| Ba1–Br4 | 3.318 | 1 | 0.126 | 1.63 | 1.69 |
| Ba2–Br18 | 3.319 | 1 | 0.126 | 1.63 | 1.69 |
| Ba3–Br1 | 3.320 | 1 | 0.126 | 1.63 | 1.69 |
| Ba4–Br17 | 3.320 | 1 | 0.126 | 1.63 | 1.69 |
| Ba3–Br2 | 3.321 | 1 | 0.124 | 1.63 | 1.69 |
| Ba4–Br20 | 3.323 | 1 | 0.123 | 1.63 | 1.69 |
| Ba2–Br19 | 3.324 | 1 | 0.123 | 1.63 | 1.70 |
| Ba1–Br3 | 3.325 | 1 | 0.123 | 1.63 | 1.70 |
| Ba2–Br1 | 3.354 | 1 | 0.118 | 1.64 | 1.71 |
| Ba1–Br17 | 3.355 | 1 | 0.118 | 1.64 | 1.71 |
| Ba4–Br4 | 3.356 | 1 | 0.118 | 1.64 | 1.71 |
| Ba3–Br18 | 3.358 | 1 | 0.117 | 1.65 | 1.71 |
| Ba3–Br3 | 3.364 | 1 | 0.116 | 1.65 | 1.72 |
| Ba4–Br19 | 3.366 | 1 | 0.115 | 1.65 | 1.72 |
| Ba2–Br3 | 3.367 | 1 | 0.111 | 1.65 | 1.72 |
| Ba4–Br2 | 3.367 | 1 | 0.111 | 1.65 | 1.72 |
| Ba2–Br20 | 3.368 | 1 | 0.115 | 1.65 | 1.72 |
| Ba3–Br20 | 3.368 | 1 | 0.111 | 1.65 | 1.72 |
| Ba1–Br2 | 3.369 | 1 | 0.115 | 1.65 | 1.72 |
| Ba1–Br19 | 3.369 | 1 | 0.111 | 1.65 | 1.72 |
| Ba4–Br10 | 3.571 | 1 | 0.070 | 1.75 | 1.82 |
| Ba1–Br22 | 3.575 | 1 | 0.070 | 1.75 | 1.82 |
| Ba3–Br6 | 3.576 | 1 | 0.070 | 1.75 | 1.82 |
| Ba2–Br26 | 3.585 | 1 | 0.069 | 1.76 | 1.83 |
| Ba2–Ba3 | 4.241 | 1 | 0.023 | 2.12 | 2.12 |
| Ba1–Ba4 | 4.243 | 1 | 0.023 | 2.12 | 2.12 |

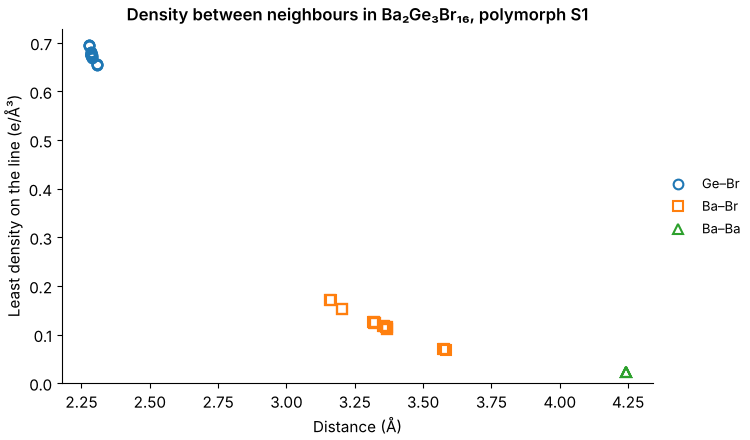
The least electron density on the straight line between each pair of neighbours, against their distance.

This is the density in e/Å³ along the densest contact of each pair of elements, against the share of the way from the first atom to the second.

| Share | Ge–Br, 2.28 Å | Ba–Br, 3.16 Å | Ba–Ba, 4.24 Å |
| --- | --- | --- | --- |
| 0.15 | 32.8 | 13.5 | 3.5 |
| 0.20 | 10.6 | 3.58 | 1.43 |
| 0.25 | 3.52 | 1.75 | 0.642 |
| 0.30 | 1.49 | 0.997 | 0.259 |
| 0.35 | 0.891 | 0.546 | 0.102 |
| 0.40 | 0.721 | 0.303 | 0.0456 |
| 0.45 | 0.695 | 0.195 | 0.0274 |
| 0.50 | 0.729 | 0.172 | 0.0233 |
| 0.55 | 0.828 | 0.212 | 0.0274 |
| 0.60 | 0.987 | 0.311 | 0.0456 |
| 0.65 | 1.22 | 0.488 | 0.102 |
| 0.70 | 1.62 | 0.778 | 0.259 |
| 0.75 | 2.83 | 1.22 | 0.642 |
| 0.80 | 8.1 | 2.08 | 1.43 |
| 0.85 | 31.4 | 6.68 | 3.5 |

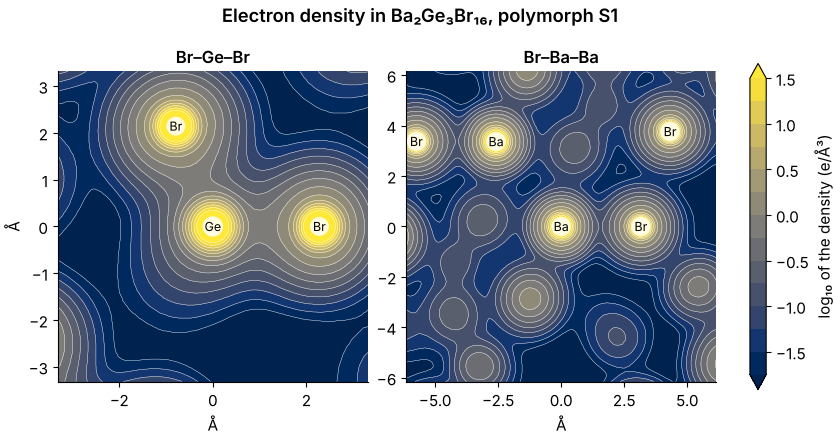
The density of all electrons in planes through Br–Ge–Br and Br–Ba–Ba, with contours a quarter of a decade apart. Atoms within 0.35 Å of a plane are labelled.

The electron localisation function, ELF, is near 1 where electrons pair, 0.5 in a uniform gas, and near 0 between closed shells. It was found from the smooth valence orbitals on a grid of 50×50×140 points, so it is only qualitative near a nucleus, and means nothing inside the cores. These are its values along the same lines.

| Share | Ge–Br | Ba–Br | Ba–Ba |
| --- | --- | --- | --- |
| 0.25 | 0.14 | 0.90 | 0.85 |
| 0.30 | 0.26 | 0.87 | 0.64 |
| 0.35 | 0.35 | 0.73 | 0.22 |
| 0.40 | 0.47 | 0.40 | 0.03 |
| 0.45 | 0.62 | 0.14 | 0.01 |
| 0.50 | 0.74 | 0.13 | 0.01 |
| 0.55 | 0.79 | 0.37 | 0.01 |
| 0.60 | 0.80 | 0.69 | 0.04 |
| 0.65 | 0.78 | 0.83 | 0.22 |
| 0.70 | 0.74 | 0.87 | 0.64 |
| 0.75 | 0.67 | 0.88 | 0.85 |

| Pair | Mean ELF where the density is least |
| --- | --- |
| Ge–Br | 0.59 |
| Ba–Br | 0.09 |
| Ba–Ba | 0.01 |

Its maxima above 0.6 that lie over 0.45 Å from every nucleus mark bonding pairs, lone pairs, or the closed outer shell of an anion or a cation. One this close to a heavy atom can lie inside its core. In a void with almost no density the function is unreliable. Those over 0.5 Å beyond the nearest atom's covalent radius aren't listed. This is the highest beside each site.

| Nearest site | ELF | Fractional position | Distance (Å) | Next nearest | Its distance (Å) |
| --- | --- | --- | --- | --- | --- |
| Br25 | 0.92 | 0.780 0.360 0.300 | 0.86 | Ge2 | 2.63 |
| Br26 | 0.92 | 0.340 0.240 0.271 | 0.85 | Ge2 | 2.64 |
| Br10 | 0.92 | 0.820 0.860 0.279 | 0.81 | Ge5 | 2.62 |
| Br21 | 0.92 | 0.300 0.760 0.693 | 0.82 | Ge1 | 2.59 |
| Br6 | 0.92 | 0.260 0.240 0.714 | 0.83 | Ge4 | 2.59 |
| Br22 | 0.92 | 0.760 0.600 0.714 | 0.85 | Ge1 | 2.59 |
| Br9 | 0.92 | 0.260 0.860 0.279 | 0.84 | Ge5 | 2.59 |
| Br5 | 0.92 | 0.780 0.100 0.679 | 0.85 | Ge4 | 2.61 |
| Br31 | 0.92 | 0.300 0.360 0.071 | 0.84 | Ge6 | 2.63 |
| Br15 | 0.92 | 0.800 0.840 0.057 | 0.83 | Ge3 | 2.60 |
| Br32 | 0.92 | 0.480 0.840 0.057 | 0.83 | Ge6 | 2.63 |
| Br16 | 0.92 | 0.980 0.340 0.057 | 0.85 | Ge3 | 2.63 |
| Br28 | 0.92 | 0.500 0.580 0.157 | 0.84 | Ge5 | 2.62 |
| Br27 | 0.92 | 0.680 0.040 0.157 | 0.80 | Ge5 | 2.61 |
| Br11 | 0.92 | 0.160 0.540 0.150 | 0.81 | Ge2 | 2.63 |
| Br29 | 0.92 | 0.200 0.220 0.936 | 0.84 | Ge3 | 2.60 |
| Br30 | 0.92 | 0.720 0.020 0.921 | 0.82 | Ge3 | 2.58 |
| Br14 | 0.92 | 0.180 0.520 0.936 | 0.83 | Ge6 | 2.62 |
| Br13 | 0.92 | 0.680 0.720 0.921 | 0.84 | Ge6 | 2.60 |
| Br7 | 0.92 | 0.080 0.380 0.814 | 0.84 | Ge1 | 2.62 |
| Br23 | 0.92 | 0.600 0.900 0.821 | 0.83 | Ge4 | 2.59 |
| Br12 | 0.92 | 0.000 0.060 0.171 | 0.85 | Ge2 | 2.56 |
| Br8 | 0.92 | 0.020 0.960 0.793 | 0.87 | Ge1 | 2.66 |
| Br24 | 0.92 | 0.440 0.440 0.800 | 0.86 | Ge4 | 2.64 |
| Ba1 | 0.91 | 0.000 0.660 0.579 | 0.85 | Br22 | 2.86 |
| Ba3 | 0.91 | 0.480 0.240 0.579 | 0.84 | Br6 | 2.78 |
| Ba2 | 0.91 | 0.060 0.200 0.414 | 0.84 | Br2 | 2.98 |
| Ba4 | 0.91 | 0.500 0.800 0.436 | 0.85 | Br3 | 2.74 |
| Br1 | 0.90 | 0.040 0.240 0.614 | 0.84 | Br5 | 2.64 |
| Br18 | 0.90 | 0.540 0.200 0.371 | 0.84 | Br25 | 2.63 |
| Br4 | 0.90 | 0.560 0.660 0.614 | 0.84 | Br21 | 2.76 |
| Br17 | 0.90 | 0.020 0.800 0.371 | 0.85 | Br9 | 2.73 |
| Br20 | 0.89 | 0.260 0.920 0.579 | 0.82 | Br21 | 3.22 |
| Br19 | 0.89 | 0.760 0.000 0.579 | 0.82 | Br5 | 3.17 |
| Br3 | 0.89 | 0.360 0.560 0.414 | 0.83 | Ba4 | 2.93 |
| Br2 | 0.89 | 0.860 0.440 0.414 | 0.81 | Ba2 | 2.99 |

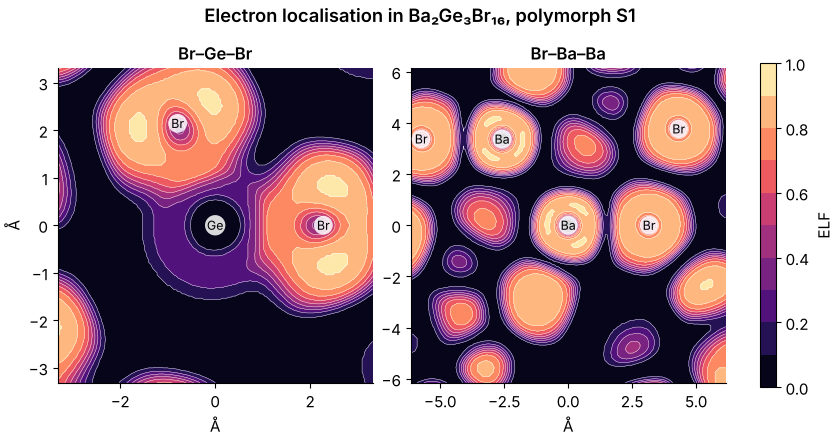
The electron localisation function of the valence electrons in planes through Br–Ge–Br and Br–Ba–Ba. Atoms within 0.35 Å of a plane are labelled, and values inside their cores mean nothing. Any specks or ragged edges where the density is low are numerical noise.

VASP averages an electron's electrostatic energy in the smooth density over a small sphere round each nucleus. Between atoms of one element, a lower energy tends to bind the core electrons more tightly. It isn't a core level, which also feels exchange and correlation, and the true shape of the atom's own shells inside its sphere. So calculated core levels can split by more or less. These are VASP's values in eV, with the atoms in order of atomic number.

```
 average (electrostatic) potential at core
       1 -40.4871       2 -40.5145       3 -40.5444       4 -40.4845       5 -40.4989
       6 -40.5410       7 -68.6116       8 -68.7976       9 -68.7977      10 -68.6088
      11 -70.0798      12 -70.2170      13 -70.0712      14 -70.0873      15 -70.0734
      16 -70.2139      17 -70.1001      18 -70.0614      19 -70.0724      20 -70.0684
      21 -70.0730      22 -70.0792      23 -68.6173      24 -68.6078      25 -68.7982
      26 -68.7953      27 -70.0797      28 -70.2171      29 -70.0831      30 -70.0689
      31 -70.0807      32 -70.2201      33 -70.0590      34 -70.0795      35 -70.0774
      36 -70.0709      37 -70.0808      38 -70.0733      39 -91.6547      40 -91.6553
      41 -91.6502      42 -91.6525
```

| Site | Energy at the core (eV) | Below the element's mean (eV) | Madelung potential of the Bader charges (V) | Of the nominal charges (V) |
| --- | --- | --- | --- | --- |
| Ba1 | -91.655 | 0.00 | -9.61 | -14.29 |
| Ba2 | -91.655 | 0.00 | -9.60 | -14.27 |
| Ba3 | -91.650 | 0.00 | -9.60 | -14.28 |
| Ba4 | -91.653 | 0.00 | -9.60 | -14.28 |
| Ge1 | -40.487 | -0.02 | -10.79 | -28.03 |
| Ge2 | -40.514 | 0.00 | -10.74 | -27.80 |
| Ge3 | -40.544 | +0.03 | -11.19 | -28.11 |
| Ge4 | -40.484 | -0.03 | -10.78 | -28.03 |
| Ge5 | -40.499 | -0.01 | -10.74 | -27.80 |
| Ge6 | -40.541 | +0.03 | -11.19 | -28.08 |
| Br1 | -68.612 | -1.14 | +5.73 | +5.68 |
| Br2 | -68.798 | -0.95 | +6.81 | +6.87 |
| Br3 | -68.798 | -0.95 | +6.79 | +6.83 |
| Br4 | -68.609 | -1.14 | +5.73 | +5.69 |
| Br5 | -70.080 | +0.33 | +3.61 | +10.72 |
| Br6 | -70.217 | +0.47 | +4.33 | +11.17 |
| Br7 | -70.071 | +0.32 | +3.65 | +11.02 |
| Br8 | -70.087 | +0.34 | +3.69 | +11.16 |
| Br9 | -70.073 | +0.32 | +3.61 | +10.75 |
| Br10 | -70.214 | +0.46 | +4.32 | +11.22 |
| Br11 | -70.100 | +0.35 | +3.72 | +11.32 |
| Br12 | -70.061 | +0.31 | +3.71 | +11.24 |
| Br13 | -70.072 | +0.32 | +3.62 | +11.09 |
| Br14 | -70.068 | +0.32 | +3.65 | +11.14 |
| Br15 | -70.073 | +0.32 | +3.69 | +11.28 |
| Br16 | -70.079 | +0.33 | +3.70 | +11.30 |
| Br17 | -68.617 | -1.13 | +5.71 | +5.67 |
| Br18 | -68.608 | -1.14 | +5.73 | +5.70 |
| Br19 | -68.798 | -0.95 | +6.80 | +6.84 |
| Br20 | -68.795 | -0.96 | +6.79 | +6.84 |
| Br21 | -70.080 | +0.33 | +3.62 | +10.72 |
| Br22 | -70.217 | +0.47 | +4.34 | +11.18 |
| Br23 | -70.083 | +0.33 | +3.68 | +11.15 |
| Br24 | -70.069 | +0.32 | +3.64 | +11.00 |
| Br25 | -70.081 | +0.33 | +3.62 | +10.75 |
| Br26 | -70.220 | +0.47 | +4.31 | +11.21 |
| Br27 | -70.059 | +0.31 | +3.70 | +11.24 |
| Br28 | -70.079 | +0.33 | +3.75 | +11.39 |
| Br29 | -70.077 | +0.33 | +3.62 | +11.08 |
| Br30 | -70.071 | +0.32 | +3.64 | +11.13 |
| Br31 | -70.081 | +0.33 | +3.68 | +11.26 |
| Br32 | -70.073 | +0.32 | +3.72 | +11.34 |

The Madelung potentials are Ewald sums over point charges at the other nuclei. A higher one binds electrons more tightly, but it leaves out the atom's own charge and the shapes of its neighbours, so it need not follow small shifts. Their energy, E = ½ Σ qV, is -2.74 eV per atom with the Bader charges and -13.13 with the nominal ones.

## Elastic constants of Ba2Ge3Br16, polymorph S1

The elastic tensor says how hard the crystal is to deform in each way, and so whether it is mechanically stable, how stiff a polycrystal or a film of it would be, and how fast sound travels in it. It is found here by straining the cell a little, relaxing the atoms and reading the stress.

### The set-up

The calculations are in VASP, with the projector augmented-wave method, plane waves up to 600 eV and r²SCAN+rVV10. The cell has 42 atoms, and its k-mesh is 2×2×1, centred on Γ. There is no spin polarisation or spin–orbit coupling. Every distorted cell keeps that mesh and the same Fourier grids, of which the finer is 120×120×320, so that the errors of the grids cancel between cells. VASP calculates one fixed geometry at a time, which is called a point, and a quasi-Newton optimiser outside it moves the atoms between points, with a first guess at the curvatures that it corrects as it goes. The first point of a run starts from rough orbitals in PBE.

These settings move the minimum a little, so the cell was relaxed again, from where an earlier relaxation had ended, and then the atoms alone. The points' volumes were 1497.23, 1527.37, 1496.31, 1496.62, 1496.62, 1496.62, 1496.62, 1496.62, 1496.62, 1496.62, 1496.62, 1496.62, 1496.62, 1496.62, 1496.62, 1496.62 and 1496.62 Å³. The second is a deliberate change, which tests the stress against the energy. A soft crystal's stress depends strongly on where its atoms sit, so the limit on forces is 3 meV/Å, or 6 after eight points. VASP's input for the last of these points was:

```
ENCUT = 600
PREC = Normal
LASPH = True
GGA_COMPAT = False
LMAXMIX = 6
LREAL = False
ISIF = 2
ALGO = Normal
EDIFF = 2.1e-06
NELM = 100
NELMIN = 14
NBANDS = 212
ISMEAR = 0
SIGMA = 0.03
NGXF = 120
NGYF = 120
NGZF = 320
NGX = 54
NGY = 54
NGZ = 144
AMIX = 0.4
AMIX_MAG = 0.6
BMIX_MAG = 0.3
AMIN = 0.1
METAGGA = R2SCAN
LUSE_VDW = True
IVDW_NL = 2
BPARAM = 11.95
CPARAM = 0.0093
```

At the first point the electrons settled in these cycles, whose columns are the step, the energy in eV, its change, the change of the band energy, the number of evaluations, and the residuals of the orbitals and of the density:

```
DAV:   1    -0.657311875910E+03   -0.65731E+03   -0.78966E+00  2160   0.130E+01    0.173E+00
DAV:   2    -0.657308320083E+03    0.35558E-02   -0.93804E-01  2720   0.519E+00    0.156E+00
DAV:   3    -0.657300843996E+03    0.74761E-02   -0.10780E-01  2848   0.133E+00    0.112E+00
DAV:   4    -0.657287635516E+03    0.13208E-01   -0.29249E-02  2664   0.814E-01    0.597E-01
DAV:   5    -0.657284849826E+03    0.27857E-02   -0.17304E-02  2680   0.417E-01    0.164E-01
DAV:   6    -0.657284420908E+03    0.42892E-03   -0.51529E-03  2840   0.221E-01    0.671E-02
DAV:   7    -0.657284256987E+03    0.16392E-03   -0.64900E-04  2656   0.847E-02    0.523E-02
DAV:   8    -0.657284131119E+03    0.12587E-03   -0.15525E-04  2440   0.500E-02    0.270E-02
DAV:   9    -0.657284125823E+03    0.52963E-05   -0.10788E-04  2352   0.312E-02    0.141E-02
DAV:  10    -0.657284120374E+03    0.54489E-05   -0.37822E-05  2256   0.223E-02    0.836E-03
DAV:  11    -0.657284125605E+03   -0.52318E-05   -0.32249E-05  2192   0.137E-02    0.582E-03
DAV:  12    -0.657284124795E+03    0.81034E-06   -0.15515E-06  1280   0.718E-03
```

For each point the next listing has VASP's last cycle, its energy in eV and its stress, and then the largest force. The stress is in kbar, in the order xx, yy, zz, xy, yz, zx, and is positive in compression. Below, stresses are multiplied by −0.1, to be in GPa and positive in tension, and are put in the order xx, yy, zz, yz, xz, xy.

```
point 1
DAV:  12    -0.657284124795E+03    0.81034E-06   -0.15515E-06  1280   0.718E-03
   1 F= -.65728412E+03 E0= -.65728412E+03  d E =-.140115E-26
  in kB      -0.25510    -0.28188    -0.34770    -0.00681    -0.02676     0.09536
  largest force 25.9 meV/Å
point 2
DAV:  13    -0.657266684593E+03    0.60265E-06   -0.14987E-06  1120   0.809E-03
   1 F= -.65726668E+03 E0= -.65726668E+03  d E =-.361854E-18
  in kB      -2.32434    -2.25194    -2.23634    -0.01124    -0.02043     0.08493
  largest force 25.7 meV/Å
point 3
DAV:  12    -0.657286126659E+03    0.89023E-06   -0.24526E-06  1192   0.958E-03
   1 F= -.65728613E+03 E0= -.65728613E+03  d E =-.280418E-18
  in kB      -0.21598    -0.28302    -0.33826    -0.00480    -0.01246    -0.02051
  largest force 30.0 meV/Å
point 4
DAV:   7    -0.657286975550E+03    0.57271E-06   -0.12299E-05  2192   0.159E-02
   1 F= -.65728698E+03 E0= -.65728698E+03  d E =-.493585E-13
  in kB      -0.34559    -0.33739    -0.33973     0.00546     0.00355    -0.00822
  largest force 10.8 meV/Å
point 5
DAV:   5    -0.657286974556E+03    0.26215E-07   -0.43100E-07   992   0.524E-03
   1 F= -.65728697E+03 E0= -.65728697E+03  d E =-.847808E-30
  in kB      -0.31786    -0.32059    -0.32901     0.00390     0.00094    -0.01147
  largest force 10.6 meV/Å
point 6
DAV:   7    -0.657287126976E+03    0.95701E-06   -0.92512E-06  1856   0.148E-02
   1 F= -.65728713E+03 E0= -.65728713E+03  d E =-.846296E-25
  in kB      -0.41127    -0.37262    -0.40008     0.00545     0.00977    -0.00831
  largest force 15.2 meV/Å
point 7
DAV:   7    -0.657287264977E+03    0.33587E-06   -0.52865E-06  1664   0.129E-02
   1 F= -.65728726E+03 E0= -.65728726E+03  d E =-.873834E-25
  in kB      -0.39733    -0.34341    -0.35824     0.00276     0.00681    -0.03010
  largest force 4.8 meV/Å
point 8
DAV:   7    -0.657287297260E+03    0.28470E-06   -0.18086E-06  1016   0.868E-03
   1 F= -.65728730E+03 E0= -.65728730E+03  d E =-.141593E-24
  in kB      -0.38078    -0.32009    -0.34049     0.00337     0.01150    -0.03175
  largest force 3.4 meV/Å
point 9
DAV:  14    -0.657287318940E+03   -0.11889E-07   -0.40764E-08   896   0.138E-03
   1 F= -.65728732E+03 E0= -.65728732E+03  d E =-.206427E-24
  in kB      -0.37517    -0.30692    -0.32968     0.00409     0.01260    -0.03010
  largest force 3.3 meV/Å
point 10
DAV:  14    -0.657287376990E+03    0.12551E-08   -0.72527E-08   896   0.182E-03
   1 F= -.65728738E+03 E0= -.65728738E+03  d E =-.335707E-24
  in kB      -0.41789    -0.31784    -0.34633     0.00384     0.02398    -0.04650
  largest force 5.5 meV/Å
point 11
DAV:  14    -0.657287527718E+03   -0.35390E-07   -0.10634E-07   920   0.219E-03
   1 F= -.65728753E+03 E0= -.65728753E+03  d E =-.104801E-23
  in kB      -0.49475    -0.32842    -0.37750     0.00031     0.03992    -0.08873
  largest force 6.4 meV/Å
point 12
DAV:  14    -0.657287559483E+03    0.12449E-07   -0.37605E-08   884   0.127E-03
   1 F= -.65728756E+03 E0= -.65728756E+03  d E =-.634272E-24
  in kB      -0.48325    -0.32034    -0.35770    -0.00075     0.03881    -0.08661
  largest force 4.5 meV/Å
point 13
DAV:  14    -0.657287388678E+03    0.81600E-08   -0.84677E-08   968   0.242E-03
   1 F= -.65728739E+03 E0= -.65728739E+03  d E =-.447221E-24
  in kB      -0.51204    -0.31322    -0.32163    -0.00142     0.05117    -0.11093
  largest force 34.7 meV/Å
point 14
DAV:  14    -0.657287598937E+03   -0.37337E-07   -0.11070E-07   920   0.253E-03
   1 F= -.65728760E+03 E0= -.65728760E+03  d E =-.674291E-24
  in kB      -0.48998    -0.32115    -0.35657     0.00086     0.03673    -0.09123
  largest force 3.1 meV/Å
point 15
DAV:  14    -0.657287619030E+03    0.11991E-07   -0.69199E-08   896   0.169E-03
   1 F= -.65728762E+03 E0= -.65728762E+03  d E =-.706501E-24
  in kB      -0.50462    -0.32690    -0.36011     0.00286     0.03759    -0.09884
  largest force 6.9 meV/Å
point 16
DAV:  14    -0.657287626593E+03    0.26339E-08   -0.25907E-08   864   0.108E-03
   1 F= -.65728763E+03 E0= -.65728763E+03  d E =-.801276E-24
  in kB      -0.50653    -0.32731    -0.36707     0.00166     0.04100    -0.09742
  largest force 1.9 meV/Å
point 17
DAV:  14    -0.657287626538E+03    0.62573E-09   -0.12974E-09   848   0.270E-04
   1 F= -.65728763E+03 E0= -.65728763E+03  d E =-.801139E-24
  in kB      -0.50572    -0.32661    -0.36624     0.00166     0.04098    -0.09752
  largest force 2.0 meV/Å
```

The last point's cell, and its atoms' positions in Å and forces in eV/Å, follow. The atoms are in the order 6 Ge, 32 Br and 4 Ba.

```
  volume of cell :     1496.62
      direct lattice vectors                 reciprocal lattice vectors
    -8.238973325 -0.000116601 -0.004258127    -0.121364417 -0.000022842 -0.019211547
     0.000505756 -8.305078623  0.006679662     0.000007566 -0.120417373 -0.011341509
    -3.461898914 -2.060248457 21.872179982    -0.000023630  0.000036770  0.045719903

 POSITION                                       TOTAL-FORCE (eV/Angst)
 -----------------------------------------------------------------------------------
     -2.77668     -7.05750     16.59697         0.000479     -0.001036      0.000873
     -1.33501     -2.93745      5.05399         0.001599      0.000346      0.001136
    -10.99834     -2.89833     21.72084         0.000340      0.000252     -0.000242
     -6.89857     -2.89187     16.58617        -0.000042     -0.000386      0.000289
     -5.45262     -7.08244      5.05687         0.000395     -0.000113      0.000478
     -6.87653     -7.06046     21.72777         0.000446      0.000156      0.000124
     -2.76555     -3.74840     12.84445         0.000195      0.000168     -0.000179
     -8.20792     -4.63056      9.80465         0.000210      0.000208      0.000016
     -4.08948     -5.28442      9.81038         0.000132      0.000258      0.000045
     -6.88543     -6.15762     12.84912         0.000145      0.000151     -0.000177
     -8.71209     -2.98129     15.21193        -0.000144      0.000142     -0.000363
     -5.00919     -2.87043     15.26314        -0.000072      0.000036      0.000064
    -10.93763     -5.20784     17.93394        -0.000074      0.000025     -0.000316
    -11.04178     -8.93415     17.89691         0.000157      0.000180     -0.000291
     -3.64125     -7.12547      6.43699        -0.000810     -0.000143      0.000074
     -7.34558     -7.10059      6.37337        -0.001194     -0.000208      0.000290
     -1.25535     -4.83258      3.77510        -0.000226     -0.000010     -0.000051
     -1.46743     -1.05824      3.75422        -0.000168     -0.000127     -0.000060
     -8.73777     -7.08822     20.40451        -0.000059     -0.000077     -0.000084
     -5.01647     -7.01068     20.40235        -0.000107     -0.000075      0.000127
     -7.60014     -7.24719      1.13066         0.000012     -0.000081     -0.000054
     -7.47336     -2.72410      1.13859        -0.000121     -0.000091      0.000059
     -9.58062     -7.90350      8.79670         0.000047      0.000389     -0.000156
     -5.45592     -2.00924      8.78379         0.000073      0.000038     -0.000165
     -8.25247     -1.13039     11.82515         0.000201      0.000197     -0.000200
     -4.13267     -8.78074     11.83161         0.000133      0.000233     -0.000194
     -4.58979     -6.95469     15.22261        -0.000349      0.000126     -0.000432
     -9.12785     -7.08169     15.26705        -0.000069      0.000201     -0.000174
     -6.91522     -9.32129     17.89949         0.000153      0.000016     -0.000086
     -6.82930     -4.74225     17.92697        -0.000082      0.000017     -0.000069
     -7.75940     -2.80155      6.41922         0.000054     -0.000024      0.000058
     -3.21836     -3.00561      6.38235        -0.000194     -0.000141      0.000080
     -5.45808     -0.65688      3.74649        -0.000487     -0.000499     -0.000009
     -5.48510     -5.18076      3.78455        -0.000670     -0.000397     -0.000122
     -4.61803     -2.95287     20.39925        -0.000113     -0.000012     -0.000087
     -9.13548     -2.85493     20.39910        -0.000084     -0.000105      0.000062
     -3.46451     -3.11940      1.15334         0.000011     -0.000070     -0.000004
     -3.35950     -6.89789      1.12825        -0.000014     -0.000073      0.000073
    -10.03740     -6.58435     11.84312         0.000018      0.000197     -0.000192
     -2.30352     -2.43496      9.79377         0.000117      0.000040      0.000011
     -5.91911     -3.32587     11.83668         0.000092      0.000099     -0.000149
     -6.42215     -7.48108      9.79862         0.000072      0.000194     -0.000002
 -----------------------------------------------------------------------------------
    total drift:                               -0.034939     -0.055613      0.056984
```

This is the unstrained structure of polymorph S1. Reduced by its symmetry, with the conventional cell in Å and degrees and one atom of each site, it is:

```
P1; a 8.239, b 8.305, c 22.240, α 95.4, β 98.9, γ 90.0
Ba 0.009 0.342 0.541
Ba 0.909 0.818 0.448
Ba 0.509 0.734 0.541
Ba 0.409 0.210 0.448
Ge 0.982 0.338 0.759
Ge 0.935 0.704 0.231
Ge 0.082 0.897 0.993
Ge 0.481 0.840 0.758
Ge 0.435 0.205 0.231
Ge 0.583 0.396 0.993
Br 0.911 0.694 0.587
Br 0.192 0.554 0.448
Br 0.692 0.475 0.448
Br 0.411 0.404 0.587
Br 0.235 0.814 0.696
Br 0.685 0.827 0.698
Br 0.017 0.576 0.820
Br 0.004 0.127 0.818
Br 0.682 0.215 0.294
Br 0.231 0.217 0.291
Br 0.920 0.461 0.172
Br 0.894 0.915 0.172
Br 0.331 0.378 0.933
Br 0.783 0.387 0.933
Br 0.099 0.140 0.052
Br 0.115 0.685 0.052
Br 0.006 0.148 0.402
Br 0.507 0.858 0.402
Br 0.226 0.998 0.541
Br 0.726 0.077 0.541
Br 0.735 0.335 0.696
Br 0.185 0.320 0.698
Br 0.504 0.081 0.818
Br 0.515 0.632 0.820
Br 0.182 0.736 0.294
Br 0.732 0.710 0.292
Br 0.410 0.963 0.171
Br 0.407 0.419 0.173
Br 0.831 0.876 0.933
Br 0.283 0.888 0.933
Br 0.602 0.637 0.053
Br 0.614 0.182 0.051
Ba has 8 Br at 3.16–3.58 Å; Ge has 4 Br at 2.28–2.31 Å.
```

Tensors and directions refer to the frame that has x along a and y along b. In it the conventional cell's vectors, in Å, are:

```
a = 8.2390 0.0001 0.0043
b = -0.0005 8.3051 -0.0067
c = -3.4619 -2.0602 21.8722
```

### The strained cells

Hooke's law in Voigt's notation is σ = C ε, where the indices 1 to 6 stand for xx, yy, zz, yz, xz and xy, and a shear is the engineering strain, twice the tensor's entry. The symmetry of this cell leaves 21 independent constants. Each strain gives six stresses, and 6 strains fix them all. Each is taken with both signs, and half the difference of the two stresses is used, which cancels the stress at rest and the term of second order. In each run the first point has the atoms carried along by the strain, and the later ones relax them at a fixed cell. The last geometry is calculated again, from its own orbitals, since the stress settles later than the energy. The forces' change between such repeats is their noise, and can take them a little over the limit.

Strain 1 is ε₁ = 1%.

```
point 1
DAV:  11    -0.657256783392E+03    0.40487E-07   -0.44444E-06  1480   0.983E-03
   1 F= -.65725678E+03 E0= -.65725678E+03  d E =-.804093E-14
  in kB      -6.69670    -1.25450    -3.14654    -0.03460     0.03945    -0.28583
  largest force 207.2 meV/Å
point 2
DAV:   9    -0.657278193504E+03   -0.45875E-06   -0.34729E-06  1248   0.107E-02
   1 F= -.65727819E+03 E0= -.65727819E+03  d E =-.424408E-30
  in kB      -2.05137    -1.10173    -1.02116     0.04679     0.04299    -0.22802
  largest force 18.7 meV/Å
point 3
DAV:   8    -0.657278704227E+03    0.10248E-06   -0.87235E-07  1208   0.570E-03
   1 F= -.65727870E+03 E0= -.65727870E+03  d E =-.239799E-24
  in kB      -2.09560    -1.15526    -1.08657     0.04458     0.03714    -0.19541
  largest force 16.3 meV/Å
point 4
DAV:   7    -0.657278827789E+03    0.28017E-06   -0.70749E-06  1632   0.150E-02
   1 F= -.65727883E+03 E0= -.65727883E+03  d E =-.888638E-22
  in kB      -2.23656    -1.15198    -1.15610     0.04104     0.02168    -0.18745
  largest force 10.4 meV/Å
point 5
DAV:  14    -0.657278856992E+03   -0.29151E-07   -0.79054E-08   896   0.191E-03
   1 F= -.65727886E+03 E0= -.65727886E+03  d E =-.677083E-21
  in kB      -2.21138    -1.11640    -1.11347     0.03984     0.02661    -0.18740
  largest force 3.7 meV/Å
point 6
DAV:  14    -0.657278890502E+03   -0.11798E-07   -0.61089E-08   896   0.161E-03
   1 F= -.65727889E+03 E0= -.65727889E+03  d E =-.693429E-21
  in kB      -2.18705    -1.11853    -1.09931     0.04063     0.01670    -0.17543
  largest force 4.9 meV/Å
point 7
DAV:  14    -0.657278894586E+03   -0.58644E-08   -0.24765E-08   884   0.109E-03
   1 F= -.65727889E+03 E0= -.65727889E+03  d E =-.662349E-21
  in kB      -2.17780    -1.11382    -1.09629     0.04030     0.01865    -0.17897
  largest force 1.5 meV/Å
point 8
DAV:  14    -0.657278894551E+03    0.10550E-09   -0.15695E-09   884   0.319E-04
   1 F= -.65727889E+03 E0= -.65727889E+03  d E =-.663773E-21
  in kB      -2.17767    -1.11384    -1.09624     0.04030     0.01862    -0.17872
  largest force 1.1 meV/Å
```

The last point's cell, positions and forces are:

```
  volume of cell :     1511.59
      direct lattice vectors                 reciprocal lattice vectors
    -8.321363000 -0.000116600 -0.004258100    -0.120162790 -0.000022844 -0.019211547
     0.000510900 -8.305078600  0.006679700     0.000007491 -0.120417374 -0.011341509
    -3.496517900 -2.060248500 21.872180000    -0.000023396  0.000036771  0.045719903

 POSITION                                       TOTAL-FORCE (eV/Angst)
 -----------------------------------------------------------------------------------
     -2.82976     -7.05931     16.58057        -0.000687      0.000623      0.000424
     -1.31520     -2.93013      5.06244         0.000954      0.000418      0.000159
    -11.10846     -2.89822     21.72138         0.000084      0.000301     -0.000192
     -6.98993     -2.89297     16.57558        -0.000137     -0.000981      0.000186
     -5.47650     -7.07881      5.06494         0.000717     -0.000070     -0.000345
     -6.94310     -7.06123     21.72938         0.000038      0.000230     -0.000441
     -2.81849     -3.75877     12.84899        -0.000021     -0.000105     -0.000016
     -8.30135     -4.62393      9.80549        -0.000017     -0.000120     -0.000106
     -4.14229     -5.29391      9.81235        -0.000006     -0.000072     -0.000078
     -6.98030     -6.15190     12.85115        -0.000046     -0.000092     -0.000116
     -8.80986     -2.99225     15.21106        -0.000368      0.000053      0.000030
     -5.10088     -2.86722     15.25090         0.000178      0.000126      0.000032
    -11.05752     -5.21500     17.92458        -0.000144     -0.000049      0.000164
    -11.17591     -8.93669     17.88004        -0.000105     -0.000054      0.000035
     -3.66053     -7.12596      6.43693         0.000581      0.000021      0.000098
     -7.37153     -7.09801      6.38232         0.000027      0.000001      0.000018
     -1.24122     -4.82539      3.78292         0.000212      0.000053     -0.000146
     -1.46220     -1.05258      3.76259         0.000273      0.000005     -0.000010
     -8.80953     -7.08810     20.41199        -0.000505      0.000138     -0.000062
     -5.08622     -7.01082     20.39958         0.000050      0.000100     -0.000088
     -7.67548     -7.24842      1.13371        -0.000090      0.000035      0.000051
     -7.54199     -2.72312      1.14033        -0.000197      0.000027     -0.000094
     -9.65818     -7.91461      8.79393        -0.000074     -0.000150     -0.000015
     -5.49213     -2.00331      8.78365        -0.000066     -0.000077      0.000020
     -8.33577     -1.13962     11.82753        -0.000148     -0.000099      0.000198
     -4.17476     -8.77531     11.83439        -0.000109     -0.000121      0.000183
     -4.65142     -6.94806     15.21945        -0.000274     -0.000125      0.000001
     -9.26424     -7.08965     15.24822         0.000100     -0.000247      0.000181
     -7.00899     -9.32060     17.88644        -0.000138      0.000000      0.000035
     -6.90834     -4.73816     17.92337        -0.000096     -0.000013      0.000116
     -7.81669     -2.79287      6.41845         0.000671     -0.000054      0.000149
     -3.19962     -3.00580      6.39264         0.000069      0.000042     -0.000126
     -5.49094     -0.65067      3.75037         0.000222      0.000117     -0.000075
     -5.51877     -5.17584      3.79585         0.000082      0.000142     -0.000091
     -4.65101     -2.95594     20.40617        -0.000514      0.000146     -0.000052
     -9.24921     -2.85228     20.39468         0.000143      0.000112     -0.000146
     -3.49493     -3.12200      1.15823        -0.000112      0.000114     -0.000000
     -3.38782     -6.89862      1.12988        -0.000230      0.000026      0.000019
    -10.14103     -6.58508     11.82766        -0.000150     -0.000106     -0.000070
     -2.33559     -2.43529      9.81184        -0.000041     -0.000088      0.000088
     -5.98147     -3.32870     11.82403        -0.000123     -0.000124     -0.000073
     -6.49538     -7.48462      9.81505        -0.000004     -0.000081      0.000156
 -----------------------------------------------------------------------------------
    total drift:                                0.035523     -0.032943      0.007821
```

Strain 1 reversed is ε₁ = −1%.

```
point 1
DAV:  12    -0.657258498096E+03    0.77503E-06   -0.13230E-06  1280   0.563E-03
   1 F= -.65725850E+03 E0= -.65725850E+03  d E =-.229680E-28
  in kB       6.18601     0.66478     2.66318     0.04811     0.04384     0.12618
  largest force 222.7 meV/Å
point 2
DAV:   8    -0.657279434399E+03    0.45744E-06   -0.54327E-06  1488   0.996E-03
   1 F= -.65727943E+03 E0= -.65727943E+03  d E =-.319822E-17
  in kB       1.56115     0.56184     0.56723    -0.01037     0.05416     0.10265
  largest force 19.3 meV/Å
point 3
DAV:   8    -0.657279379173E+03    0.92536E-07   -0.97652E-07  1192   0.627E-03
   1 F= -.65727938E+03 E0= -.65727938E+03  d E =-.121893E-11
  in kB       1.41834     0.51328     0.41719    -0.02193     0.03554     0.08221
  largest force 25.7 meV/Å
point 4
DAV:   7    -0.657279665512E+03   -0.10720E-05   -0.16284E-05  2256   0.198E-02
   1 F= -.65727967E+03 E0= -.65727967E+03  d E =-.561341E-29
  in kB       1.47451     0.49783     0.44076    -0.01322     0.04605     0.09132
  largest force 6.9 meV/Å
point 5
DAV:  14    -0.657279671626E+03    0.22053E-07   -0.42094E-08   896   0.147E-03
   1 F= -.65727967E+03 E0= -.65727967E+03  d E =-.280775E-27
  in kB       1.53283     0.56293     0.50980    -0.00994     0.04070     0.10517
  largest force 6.1 meV/Å
point 6
DAV:  14    -0.657279685363E+03    0.56607E-08   -0.21429E-08   896   0.955E-04
   1 F= -.65727969E+03 E0= -.65727969E+03  d E =-.458502E-27
  in kB       1.52669     0.56833     0.50567    -0.01221     0.04171     0.09735
  largest force 2.7 meV/Å
point 7
DAV:  14    -0.657279685310E+03    0.18190E-09   -0.11808E-09   884   0.287E-04
   1 F= -.65727969E+03 E0= -.65727969E+03  d E =-.505939E-27
  in kB       1.52693     0.56846     0.50587    -0.01221     0.04167     0.09726
  largest force 2.3 meV/Å
```

The last point's cell, positions and forces are:

```
  volume of cell :     1481.65
      direct lattice vectors                 reciprocal lattice vectors
    -8.156583600 -0.000116600 -0.004258100    -0.122590320 -0.000022842 -0.019211546
     0.000500700 -8.305078600  0.006679700     0.000007642 -0.120417374 -0.011341509
    -3.427279900 -2.060248500 21.872180000    -0.000023868  0.000036771  0.045719903

 POSITION                                       TOTAL-FORCE (eV/Angst)
 -----------------------------------------------------------------------------------
     -2.74373     -7.06156     16.60489         0.001194     -0.001894      0.000600
     -1.32351     -2.93810      5.04438        -0.000377      0.000225     -0.000451
    -10.88850     -2.90027     21.72221         0.000030      0.000207      0.000426
     -6.82449     -2.89440     16.59827         0.000833      0.001054      0.000639
     -5.40283     -7.07933      5.04786        -0.000717      0.000235     -0.000677
     -6.80885     -7.06161     21.72871         0.000355      0.001097      0.000403
     -2.72439     -3.74081     12.84171         0.000023      0.000175      0.000074
     -8.12047     -4.63506      9.79943        -0.000036      0.000154      0.000001
     -4.04361     -5.27491      9.80554        -0.000040      0.000089     -0.000030
     -6.80297     -6.15967     12.84641        -0.000088      0.000156      0.000070
     -8.63368     -2.97606     15.21793         0.000007     -0.000315     -0.000108
     -4.93651     -2.87637     15.27440        -0.000260     -0.000180      0.000219
    -10.83043     -5.20829     17.93725         0.000106     -0.000257     -0.000108
    -10.92372     -8.93765     17.90534         0.000187     -0.000216      0.000038
     -3.59580     -7.11992      6.43301        -0.000154      0.000236      0.000193
     -7.29453     -7.09854      6.36528        -0.000095     -0.000034     -0.000274
     -1.24901     -4.83343      3.76555        -0.000132      0.000031      0.000163
     -1.45092     -1.05653      3.74766        -0.000140      0.000019     -0.000153
     -8.66808     -7.09057     20.40353         0.000056      0.000004      0.000082
     -4.94896     -7.01337     20.40382        -0.000158     -0.000081     -0.000280
     -7.52317     -7.24821      1.13038        -0.000147      0.000015     -0.000050
     -7.40197     -2.72692      1.13853        -0.000089     -0.000146     -0.000008
     -9.49912     -7.89601      8.79953         0.000075      0.000105     -0.000065
     -5.41452     -2.01108      8.78525         0.000054      0.000093     -0.000155
     -8.17561     -1.12097     11.82927         0.000045      0.000106     -0.000033
     -4.09713     -8.78514     11.83512         0.000039      0.000091     -0.000103
     -4.55309     -6.96323     15.22552         0.000063     -0.000086     -0.000194
     -9.01360     -7.08120     15.27473        -0.000171      0.000066      0.000245
     -6.83808     -9.32407     17.91187         0.000091     -0.000137     -0.000106
     -6.76397     -4.74894     17.93315         0.000055     -0.000091      0.000076
     -7.66926     -2.80560      6.41415        -0.000088     -0.000137      0.000142
     -3.20569     -3.00216      6.37391         0.000071     -0.000086     -0.000176
     -5.40575     -0.65668      3.74176        -0.000061     -0.000078     -0.000070
     -5.43546     -5.17850      3.77427        -0.000213     -0.000082     -0.000039
     -4.58877     -2.95233     20.39882         0.000081     -0.000246     -0.000001
     -9.02631     -2.85935     20.40039        -0.000130     -0.000195     -0.000194
     -3.43119     -3.11829      1.15068        -0.000080     -0.000047      0.000194
     -3.32873     -6.89856      1.12973        -0.000090     -0.000136     -0.000199
     -9.94210     -6.58215     11.85405         0.000017      0.000095     -0.000183
     -2.27586     -2.43307      9.78245        -0.000007     -0.000013      0.000069
     -5.86478     -3.32274     11.84738        -0.000006      0.000062     -0.000075
     -6.35363     -7.47810      9.78693        -0.000099      0.000141      0.000099
 -----------------------------------------------------------------------------------
    total drift:                               -0.016952     -0.060754      0.064881
```

Strain 2 is ε₂ = 1%.

```
point 1
DAV:  12    -0.657256115186E+03    0.37687E-06   -0.18735E-06  1304   0.735E-03
   1 F= -.65725612E+03 E0= -.65725612E+03  d E =-.114842E-19
  in kB      -1.39457    -6.94306    -3.00112     0.05161     0.03326    -0.13432
  largest force 210.1 meV/Å
point 2
DAV:   9    -0.657279553797E+03    0.20592E-06   -0.34894E-06  1352   0.963E-03
   1 F= -.65727955E+03 E0= -.65727955E+03  d E =-.114324E-21
  in kB      -1.26625    -1.80423    -0.68178    -0.04710     0.02640    -0.13661
  largest force 12.5 meV/Å
point 3
DAV:   7    -0.657279605378E+03    0.26307E-06   -0.62464E-06  1576   0.135E-02
   1 F= -.65727961E+03 E0= -.65727961E+03  d E =-.112082E-20
  in kB      -1.31591    -2.06646    -0.83353    -0.03562     0.03131    -0.11803
  largest force 17.1 meV/Å
point 4
DAV:   7    -0.657279675974E+03    0.29224E-07   -0.45703E-06  1360   0.120E-02
   1 F= -.65727968E+03 E0= -.65727968E+03  d E =-.167280E-19
  in kB      -1.31011    -2.12673    -0.86228    -0.03878     0.01821    -0.12081
  largest force 4.9 meV/Å
point 5
DAV:  14    -0.657279693475E+03   -0.76579E-08   -0.32781E-08   920   0.124E-03
   1 F= -.65727969E+03 E0= -.65727969E+03  d E =-.261493E-12
  in kB      -1.27841    -2.03087    -0.79292    -0.04010     0.02591    -0.12452
  largest force 2.1 meV/Å
point 6
DAV:  14    -0.657279693409E+03   -0.77489E-09   -0.54780E-10   896   0.215E-04
   1 F= -.65727969E+03 E0= -.65727969E+03  d E =-.173722E-22
  in kB      -1.27925    -2.03127    -0.79357    -0.04012     0.02606    -0.12454
  largest force 1.9 meV/Å
```

The last point's cell, positions and forces are:

```
  volume of cell :     1511.59
      direct lattice vectors                 reciprocal lattice vectors
    -8.238973300 -0.000117800 -0.004258100    -0.121364417 -0.000022617 -0.019211547
     0.000505800 -8.388129400  0.006679700     0.000007566 -0.119225122 -0.011341509
    -3.461898900 -2.080851000 21.872180000    -0.000023630  0.000036407  0.045719903

 POSITION                                       TOTAL-FORCE (eV/Angst)
 -----------------------------------------------------------------------------------
     -2.78045     -7.12740     16.59112        -0.000032      0.000763      0.000312
     -1.33050     -2.96578      5.06330        -0.000192      0.000812     -0.001037
    -11.00112     -2.92589     21.71231         0.000165      0.001181      0.000130
     -6.90082     -2.92361     16.58104        -0.000777      0.001305      0.000207
     -5.44998     -7.15610      5.06519         0.000146      0.000647     -0.001823
     -6.87869     -7.13135     21.72346        -0.000546     -0.000091      0.001189
     -2.76767     -3.79500     12.83418         0.000237      0.000132      0.000322
     -8.21542     -4.68258      9.80066         0.000102     -0.000093      0.000193
     -4.09692     -5.32946      9.80697         0.000128     -0.000221      0.000204
     -6.88799     -6.20734     12.83890         0.000121     -0.000116      0.000450
     -8.71578     -3.01828     15.20870         0.000147     -0.000553     -0.000528
     -5.01130     -2.90427     15.25779         0.000058     -0.000656     -0.000005
    -10.93822     -5.28010     17.93191        -0.000258      0.000490     -0.000268
    -11.04570     -9.00834     17.88508        -0.000206     -0.000056      0.000497
     -3.63725     -7.20216      6.44405         0.000034     -0.000883      0.000258
     -7.34267     -7.17853      6.38286         0.000377     -0.000288      0.000173
     -1.24585     -4.86247      3.78746         0.000178     -0.000446     -0.000209
     -1.47257     -1.08972      3.76043         0.000193      0.000230     -0.000131
     -8.73960     -7.16253     20.39960         0.000326     -0.000069     -0.000011
     -5.01937     -7.07547     20.39696        -0.000221     -0.000136      0.000099
     -7.60606     -7.33744      1.12223         0.000289      0.000234      0.000120
     -7.47183     -2.73019      1.13107         0.000063     -0.000206     -0.000239
     -9.57603     -7.99169      8.81231        -0.000195     -0.000036     -0.000137
     -5.45059     -2.01798      8.79962        -0.000176     -0.000280      0.000078
     -8.24121     -1.13353     11.83409        -0.000143     -0.000177     -0.000035
     -4.12170     -8.87408     11.84061        -0.000241      0.000024      0.000044
     -4.59537     -7.01796     15.21948        -0.000152     -0.000037     -0.000126
     -9.13162     -7.14908     15.26061        -0.000025      0.000002     -0.000154
     -6.91887     -9.43140     17.88817        -0.000076     -0.000251      0.000457
     -6.82980     -4.77184     17.92520         0.000010     -0.000768     -0.000333
     -7.75287     -2.81954      6.42544        -0.000298     -0.000290      0.000117
     -3.21230     -3.03939      6.39432        -0.000020      0.000002     -0.000038
     -5.45684     -0.64432      3.75039        -0.000069     -0.000718      0.000047
     -5.48310     -5.25162      3.79772         0.000713      0.000157     -0.000086
     -4.62086     -2.98585     20.39103         0.000266      0.000627     -0.000030
     -9.13877     -2.87899     20.38983        -0.000209      0.000157     -0.000125
     -3.46921     -3.17160      1.15176         0.000257      0.000190     -0.000121
     -3.35807     -6.94902      1.12240         0.000016     -0.000356      0.000066
    -10.04503     -6.64673     11.83464         0.000136     -0.000052      0.000227
     -2.29257     -2.45568      9.80784        -0.000216     -0.000005     -0.000087
     -5.92677     -3.36016     11.82814         0.000222     -0.000060      0.000273
     -6.41129     -7.55678      9.81216        -0.000131     -0.000109      0.000061
 -----------------------------------------------------------------------------------
    total drift:                               -0.038117     -0.044882      0.030021
```

Strain 2 reversed is ε₂ = −1%.

```
point 1
DAV:  12    -0.657254733885E+03    0.11357E-05   -0.11866E-06  1280   0.533E-03
   1 F= -.65725473E+03 E0= -.65725473E+03  d E =-.578590E-24
  in kB       0.49206     6.80777     2.53800    -0.05114     0.04939    -0.07157
  largest force 226.8 meV/Å
point 2
DAV:   8    -0.657278570924E+03   -0.37773E-07   -0.12819E-05  1960   0.120E-02
   1 F= -.65727857E+03 E0= -.65727857E+03  d E =-.310615E-14
  in kB       0.38736     1.56334     0.25324     0.05402     0.06404    -0.05952
  largest force 20.7 meV/Å
point 3
DAV:   7    -0.657278669994E+03    0.81280E-06   -0.35551E-06  1280   0.927E-03
   1 F= -.65727867E+03 E0= -.65727867E+03  d E =-.131245E-13
  in kB       0.31317     1.44876     0.09400     0.05362     0.06025    -0.07886
  largest force 9.3 meV/Å
point 4
DAV:   7    -0.657278704314E+03    0.12901E-06   -0.85993E-07  1056   0.611E-03
   1 F= -.65727870E+03 E0= -.65727870E+03  d E =-.238004E-13
  in kB       0.34392     1.48237     0.14585     0.05575     0.06301    -0.07299
  largest force 4.3 meV/Å
point 5
DAV:  14    -0.657278715562E+03   -0.78398E-08   -0.27935E-08   896   0.110E-03
   1 F= -.65727872E+03 E0= -.65727872E+03  d E =-.918077E-13
  in kB       0.37682     1.52080     0.19082     0.05324     0.06039    -0.07008
  largest force 4.3 meV/Å
point 6
DAV:  14    -0.657278722012E+03    0.18626E-08   -0.16478E-08   896   0.980E-04
   1 F= -.65727872E+03 E0= -.65727872E+03  d E =-.709587E-11
  in kB       0.37656     1.52166     0.18161     0.05405     0.06150    -0.07273
  largest force 2.1 meV/Å
point 7
DAV:  14    -0.657278721980E+03    0.36380E-10   -0.14708E-09   896   0.330E-04
   1 F= -.65727872E+03 E0= -.65727872E+03  d E =-.278781E-24
  in kB       0.37677     1.52187     0.18186     0.05403     0.06156    -0.07273
  largest force 1.7 meV/Å
```

The last point's cell, positions and forces are:

```
  volume of cell :     1481.65
      direct lattice vectors                 reciprocal lattice vectors
    -8.238973300 -0.000115400 -0.004258100    -0.121364417 -0.000023074 -0.019211547
     0.000505800 -8.222027800  0.006679700     0.000007565 -0.121633711 -0.011341509
    -3.461898900 -2.039646000 21.872180000    -0.000023630  0.000037142  0.045719903

 POSITION                                       TOTAL-FORCE (eV/Angst)
 -----------------------------------------------------------------------------------
     -2.77266     -6.99165     16.60129        -0.000743     -0.000561     -0.000240
     -1.33638     -2.90652      5.04725        -0.000494     -0.000165      0.000135
    -10.99689     -2.87079     21.72518         0.000750      0.000189     -0.000968
     -6.89714     -2.85721     16.59051        -0.000040      0.000168     -0.000060
     -5.45677     -7.00456      5.05005         0.000147      0.000048      0.000579
     -6.87500     -6.99106     21.73039         0.000001      0.000179      0.001680
     -2.76353     -3.70221     12.85649         0.000032      0.000030     -0.000020
     -8.20035     -4.57845      9.80989        -0.000024      0.000014     -0.000042
     -4.08210     -5.24126      9.81600         0.000007      0.000062     -0.000087
     -6.88268     -6.11006     12.86001         0.000063     -0.000001      0.000045
     -8.70962     -2.94382     15.21520         0.000035      0.000041     -0.000032
     -5.00791     -2.83658     15.26774         0.000034      0.000021      0.000124
    -10.93728     -5.14115     17.93657        -0.000097     -0.000037     -0.000040
    -11.03650     -8.86544     17.90478         0.000174     -0.000028      0.000070
     -3.64695     -7.04579      6.43143         0.000144     -0.000031      0.000075
     -7.34965     -7.01949      6.36614        -0.000221      0.000118     -0.000252
     -1.26373     -4.80062      3.76592        -0.000040      0.000060     -0.000129
     -1.46255     -1.02549      3.74947         0.000316      0.000175     -0.000180
     -8.73696     -7.01572     20.40838        -0.000039      0.000043      0.000103
     -5.01439     -6.94714     20.40597         0.000034     -0.000111      0.000129
     -7.59567     -7.15723      1.13502         0.000139      0.000051     -0.000016
     -7.47692     -2.71679      1.14398        -0.000138      0.000129      0.000115
     -9.58456     -7.81561      8.78151        -0.000032      0.000069     -0.000155
     -5.45912     -2.00207      8.76904         0.000007     -0.000013     -0.000092
     -8.26147     -1.12929     11.81684         0.000058      0.000058     -0.000018
     -4.14180     -8.68735     11.82350         0.000056     -0.000006     -0.000017
     -4.58451     -6.89320     15.22521        -0.000095     -0.000040     -0.000119
     -9.12394     -7.01527     15.27191        -0.000059      0.000034      0.000072
     -6.91123     -9.20710     17.90793        -0.000066     -0.000195      0.000185
     -6.82989     -4.70879     17.92953         0.000044     -0.000155     -0.000095
     -7.76211     -2.77985      6.41422        -0.000018     -0.000205     -0.000035
     -3.22047     -2.97044      6.37428        -0.000290      0.000113     -0.000213
     -5.46170     -0.66556      3.74436        -0.000118      0.000032     -0.000193
     -5.48930     -5.10668      3.77195         0.000233      0.000024     -0.000223
     -4.61654     -2.92183     20.40361        -0.000127      0.000062      0.000075
     -9.13303     -2.83295     20.40505         0.000296     -0.000058      0.000063
     -3.46040     -3.06898      1.15372         0.000064     -0.000091      0.000062
     -3.36174     -6.84715      1.13403        -0.000156     -0.000156      0.000047
    -10.02896     -6.52185     11.85241        -0.000054      0.000058     -0.000058
     -2.31338     -2.41379      9.78211         0.000089     -0.000003     -0.000103
     -5.91057     -3.29401     11.84619        -0.000008      0.000006     -0.000076
     -6.43231     -7.40749      9.78597         0.000140      0.000074     -0.000093
 -----------------------------------------------------------------------------------
    total drift:                               -0.023894     -0.038121      0.064842
```

Strain 3 is ε₃ = 1%.

```
point 1
DAV:  12    -0.657266948366E+03    0.27354E-06   -0.12373E-06  1280   0.645E-03
   1 F= -.65726695E+03 E0= -.65726695E+03  d E =-.210444E-24
  in kB      -3.28130    -2.99163    -4.63221     0.01514     0.03053    -0.28067
  largest force 111.6 meV/Å
point 2
DAV:   8    -0.657280904060E+03   -0.93733E-07   -0.18224E-05  2144   0.183E-02
   1 F= -.65728090E+03 E0= -.65728090E+03  d E =-.128506E-25
  in kB      -1.26513    -0.76459    -1.66425    -0.01493     0.04803    -0.11923
  largest force 24.0 meV/Å
point 3
DAV:   8    -0.657281271113E+03    0.21881E-06   -0.17443E-06  1216   0.685E-03
   1 F= -.65728127E+03 E0= -.65728127E+03  d E =-.488325E-23
  in kB      -1.16081    -0.66912    -1.61818    -0.02903     0.02536    -0.08446
  largest force 17.9 meV/Å
point 4
DAV:   7    -0.657281379592E+03    0.39976E-06   -0.51263E-06  1536   0.127E-02
   1 F= -.65728138E+03 E0= -.65728138E+03  d E =-.258145E-22
  in kB      -1.20127    -0.73535    -1.68204    -0.02785     0.02705    -0.08253
  largest force 7.6 meV/Å
point 5
DAV:  14    -0.657281403598E+03   -0.92259E-08   -0.56314E-08   896   0.151E-03
   1 F= -.65728140E+03 E0= -.65728140E+03  d E =-.505819E-22
  in kB      -1.16952    -0.72736    -1.65722    -0.02858     0.03382    -0.08303
  largest force 4.5 meV/Å
point 6
DAV:  14    -0.657281431991E+03   -0.51805E-08   -0.47016E-08   896   0.149E-03
   1 F= -.65728143E+03 E0= -.65728143E+03  d E =-.535500E-22
  in kB      -1.14453    -0.71536    -1.64118    -0.03052     0.02304    -0.07278
  largest force 3.1 meV/Å
point 7
DAV:  14    -0.657281438884E+03   -0.28267E-08   -0.21193E-08   896   0.947E-04
   1 F= -.65728144E+03 E0= -.65728144E+03  d E =-.461049E-22
  in kB      -1.13696    -0.70469    -1.62984    -0.02933     0.02635    -0.07245
  largest force 2.4 meV/Å
point 8
DAV:  14    -0.657281438842E+03   -0.14006E-08   -0.79904E-10   884   0.258E-04
   1 F= -.65728144E+03 E0= -.65728144E+03  d E =-.462714E-22
  in kB      -1.13761    -0.70513    -1.63036    -0.02934     0.02643    -0.07249
  largest force 1.9 meV/Å
```

The last point's cell, positions and forces are:

```
  volume of cell :     1511.59
      direct lattice vectors                 reciprocal lattice vectors
    -8.238973300 -0.000116600 -0.004300700    -0.121364417 -0.000022843 -0.019021333
     0.000505800 -8.305078600  0.006746500     0.000007566 -0.120417374 -0.011229217
    -3.461898900 -2.060248500 22.090901800    -0.000023630  0.000036771  0.045267231

 POSITION                                       TOTAL-FORCE (eV/Angst)
 -----------------------------------------------------------------------------------
     -2.78413     -7.05273     16.74109         0.000003     -0.000084      0.000261
     -1.32295     -2.93842      5.13583        -0.000010     -0.000216     -0.000154
    -11.00399     -2.89337     21.91507         0.000391      0.001073      0.000641
     -6.90380     -2.89000     16.73533        -0.000215     -0.001925     -0.000255
     -5.44071     -7.08106      5.13650         0.000497     -0.000600     -0.000434
     -6.88422     -7.05549     21.92565         0.000133     -0.000275     -0.000302
     -2.76942     -3.75614     12.96796        -0.000065     -0.000151      0.000078
     -8.20546     -4.63415      9.91769        -0.000029     -0.000200     -0.000074
     -4.08685     -5.29233      9.92284        -0.000001     -0.000174     -0.000039
     -6.88923     -6.16252     12.96974        -0.000099     -0.000263     -0.000046
     -8.71986     -2.97888     15.36376        -0.000277      0.000189      0.000012
     -5.01990     -2.87379     15.40367         0.000015      0.000110     -0.000067
    -10.94583     -5.20746     18.08476        -0.000101      0.000272      0.000075
    -11.04226     -8.92803     18.04397        -0.000103      0.000077      0.000059
     -3.62656     -7.13081      6.51283         0.000358      0.000099     -0.000033
     -7.32749     -7.09878      6.46341         0.000106      0.000070      0.000186
     -1.25989     -4.82749      3.84707         0.000155      0.000133     -0.000156
     -1.44907     -1.06627      3.82615         0.000116      0.000254      0.000093
     -8.74314     -7.07522     20.59867        -0.000259      0.000398     -0.000076
     -5.02669     -7.01403     20.59555        -0.000040      0.000281     -0.000118
     -7.59627     -7.25128      1.12002        -0.000077      0.000395      0.000130
     -7.48643     -2.71298      1.12353        -0.000121      0.000176      0.000012
     -9.57289     -7.91181      8.90414         0.000145     -0.000278     -0.000020
     -5.44917     -2.01431      8.89454         0.000148     -0.000095      0.000159
     -8.25257     -1.13787     11.94448        -0.000019     -0.000263      0.000145
     -4.13287     -8.78450     11.95153        -0.000013     -0.000107      0.000166
     -4.60013     -6.95606     15.36996        -0.000202      0.000140     -0.000090
     -9.13969     -7.07253     15.40423         0.000030      0.000050     -0.000052
     -6.91678     -9.31925     18.04888        -0.000104      0.000183      0.000013
     -6.83343     -4.73564     18.08327        -0.000074     -0.000035      0.000305
     -7.74361     -2.81237      6.49713         0.000054     -0.000089     -0.000059
     -3.20060     -2.99769      6.47395        -0.000008      0.000042      0.000065
     -5.46039     -0.64589      3.81208        -0.000025      0.000076     -0.000214
     -5.47149     -5.18391      3.85817         0.000188      0.000261      0.000074
     -4.62227     -2.94221     20.59101        -0.000248      0.000291      0.000001
     -9.14419     -2.85539     20.58837        -0.000023      0.000283     -0.000101
     -3.45966     -3.12289      1.14525        -0.000068      0.000275     -0.000046
     -3.37731     -6.88691      1.11694        -0.000164      0.000167     -0.000072
    -10.03557     -6.58877     11.95809        -0.000022     -0.000133     -0.000072
     -2.30312     -2.43922      9.91086        -0.000019     -0.000174      0.000079
     -5.91689     -3.33290     11.95388        -0.000042     -0.000076     -0.000075
     -6.42187     -7.48845      9.91330         0.000090     -0.000157      0.000002
 -----------------------------------------------------------------------------------
    total drift:                               -0.029580     -0.028804      0.027173
```

Strain 3 reversed is ε₃ = −1%.

```
point 1
DAV:  12    -0.657267141604E+03    0.54502E-06   -0.18118E-06  1280   0.778E-03
   1 F= -.65726714E+03 E0= -.65726714E+03  d E =-.164209E-19
  in kB       2.48796     2.54304     4.15256    -0.01081     0.05826     0.10253
  largest force 114.1 meV/Å
point 2
DAV:  10    -0.657279621341E+03   -0.84255E-06   -0.13797E-05  2024   0.108E-02
   1 F= -.65727962E+03 E0= -.65727962E+03  d E =-.798030E-13
  in kB       0.38395     0.24953     1.22047     0.03296     0.05078    -0.02215
  largest force 31.2 meV/Å
point 3
DAV:   8    -0.657279822038E+03    0.40891E-06   -0.27305E-06  1200   0.652E-03
   1 F= -.65727982E+03 E0= -.65727982E+03  d E =-.137552E-10
  in kB       0.21805     0.07656     1.14662     0.03082     0.04011    -0.05803
  largest force 24.2 meV/Å
point 4
DAV:   7    -0.657280034557E+03   -0.45405E-06   -0.15849E-05  2232   0.184E-02
   1 F= -.65728003E+03 E0= -.65728003E+03  d E =-.731695E-28
  in kB       0.28897     0.13449     1.22413     0.02815     0.03822    -0.04151
  largest force 7.8 meV/Å
point 5
DAV:  14    -0.657280050747E+03   -0.30079E-07   -0.63703E-08   896   0.173E-03
   1 F= -.65728005E+03 E0= -.65728005E+03  d E =-.180638E-26
  in kB       0.37561     0.22716     1.29747     0.02967     0.03401    -0.03349
  largest force 6.4 meV/Å
point 6
DAV:  14    -0.657280065591E+03    0.49840E-08   -0.30078E-08   896   0.118E-03
   1 F= -.65728007E+03 E0= -.65728007E+03  d E =-.315822E-26
  in kB       0.36512     0.21873     1.29654     0.02965     0.03776    -0.04155
  largest force 2.7 meV/Å
point 7
DAV:  14    -0.657280065511E+03    0.79672E-09   -0.16966E-09   896   0.340E-04
   1 F= -.65728007E+03 E0= -.65728007E+03  d E =-.351333E-26
  in kB       0.36553     0.21944     1.29716     0.02965     0.03773    -0.04154
  largest force 2.4 meV/Å
```

The last point's cell, positions and forces are:

```
  volume of cell :     1481.65
      direct lattice vectors                 reciprocal lattice vectors
    -8.238973300 -0.000116600 -0.004215500    -0.121364417 -0.000022843 -0.019405603
     0.000505800 -8.305078600  0.006612900     0.000007566 -0.120417374 -0.011456069
    -3.461898900 -2.060248500 21.653458200    -0.000023630  0.000036771  0.046181720

 POSITION                                       TOTAL-FORCE (eV/Angst)
 -----------------------------------------------------------------------------------
     -2.77692     -7.05895     16.44653        -0.000183     -0.000997      0.000350
     -1.32706     -2.93803      4.97717        -0.000051      0.001055     -0.000770
    -11.00092     -2.89879     21.51133         0.000417      0.001074      0.001177
     -6.89816     -2.89652     16.44144         0.000231      0.000279     -0.002411
     -5.44813     -7.07978      4.98150         0.000277     -0.000187      0.000781
     -6.87907     -7.06013     21.51673         0.000136      0.000534      0.002361
     -2.76503     -3.74661     12.72886        -0.000066      0.000011     -0.000165
     -8.21096     -4.63004      9.69627        -0.000038     -0.000013     -0.000232
     -4.09331     -5.28107      9.70432         0.000028     -0.000071     -0.000245
     -6.88558     -6.15536     12.73249        -0.000110     -0.000014     -0.000239
     -8.70900     -2.98667     15.06457        -0.000173     -0.000007      0.000132
     -5.00248     -2.87119     15.12868        -0.000119     -0.000035      0.000216
    -10.93805     -5.20460     17.77653         0.000080     -0.000415     -0.000076
    -11.04895     -8.93681     17.74384        -0.000093     -0.000217      0.000290
     -3.63939     -7.12025      6.36342         0.000036     -0.000389      0.000071
     -7.34729     -7.10183      6.28941        -0.000279     -0.000225     -0.000379
     -1.24159     -4.83701      3.70433         0.000066      0.000059      0.000184
     -1.47161     -1.04975      3.69200         0.000145     -0.000008     -0.000548
     -8.74440     -7.09423     20.20055        -0.000265     -0.000053      0.000162
     -5.01589     -7.00578     20.19737         0.000150      0.000024      0.000187
     -7.60897     -7.24241      1.13207        -0.000302     -0.000052      0.000086
     -7.47012     -2.73133      1.13769         0.000113     -0.000061      0.000145
     -9.58316     -7.90180      8.69464        -0.000098      0.000016     -0.000234
     -5.45626     -2.00679      8.68005        -0.000044     -0.000148     -0.000374
     -8.25290     -1.12669     11.71532        -0.000060     -0.000041     -0.000186
     -4.13332     -8.78117     11.72113        -0.000082     -0.000019     -0.000196
     -4.58797     -6.95167     15.07099        -0.000032      0.000182      0.000256
     -9.12143     -7.08967     15.12772        -0.000122      0.000040      0.000341
     -6.91889     -9.32356     17.75057         0.000039     -0.000092     -0.000251
     -6.83298     -4.75172     17.77462        -0.000032      0.000070      0.000082
     -7.75260     -2.79564      6.34154         0.000242     -0.000151     -0.000148
     -3.21419     -3.01719      6.30013        -0.000139      0.000167     -0.000460
     -5.44569     -0.66224      3.68263         0.000031     -0.000096     -0.000216
     -5.48891     -5.17261      3.71791         0.000226     -0.000029     -0.000117
     -4.62408     -2.95634     20.19590        -0.000126     -0.000190      0.000175
     -9.13522     -2.85054     20.19531         0.000007      0.000138      0.000202
     -3.47454     -3.11252      1.15135        -0.000027     -0.000269      0.000295
     -3.35361     -6.90322      1.12725         0.000090     -0.000090     -0.000021
    -10.04135     -6.58361     11.73150         0.000081      0.000077      0.000017
     -2.30343     -2.43414      9.68804         0.000020      0.000025     -0.000107
     -5.92288     -3.32272     11.72493         0.000049      0.000016     -0.000028
     -6.42236     -7.47879      9.69229        -0.000023      0.000102     -0.000111
 -----------------------------------------------------------------------------------
    total drift:                                0.003439     -0.049556      0.014737
```

Strain 4 is ε₄ = 1.5%.

```
point 1
DAV:  12    -0.657258756225E+03    0.11858E-05   -0.10357E-06  1280   0.561E-03
   1 F= -.65725876E+03 E0= -.65725876E+03  d E =-.978463E-26
  in kB      -0.46859    -0.17533    -0.28242     0.02495    -4.17352    -0.06935
  largest force 261.4 meV/Å
point 2
DAV:   8    -0.657284391953E+03    0.18014E-05   -0.31017E-06  1304   0.112E-02
   1 F= -.65728439E+03 E0= -.65728439E+03  d E =-.159238E-18
  in kB      -0.43864    -0.13616    -0.20829     0.03554    -0.35896    -0.22152
  largest force 20.8 meV/Å
point 3
DAV:   8    -0.657284376956E+03    0.10069E-06   -0.14135E-06  1328   0.675E-03
   1 F= -.65728438E+03 E0= -.65728438E+03  d E =-.744803E-12
  in kB      -0.50398    -0.35050    -0.32946     0.02272    -0.49098    -0.17360
  largest force 25.4 meV/Å
point 4
DAV:   7    -0.657284721454E+03   -0.48368E-06   -0.14647E-05  2352   0.190E-02
   1 F= -.65728472E+03 E0= -.65728472E+03  d E =-.110377E-27
  in kB      -0.51256    -0.36803    -0.35270     0.02600    -0.51489    -0.19843
  largest force 8.6 meV/Å
point 5
DAV:  14    -0.657284731366E+03    0.30836E-07   -0.49509E-08   896   0.154E-03
   1 F= -.65728473E+03 E0= -.65728473E+03  d E =-.930869E-25
  in kB      -0.47490    -0.31733    -0.30694     0.02914    -0.47816    -0.20749
  largest force 6.8 meV/Å
point 6
DAV:  14    -0.657284750320E+03    0.14916E-08   -0.23663E-08   896   0.104E-03
   1 F= -.65728475E+03 E0= -.65728475E+03  d E =-.468227E-24
  in kB      -0.47586    -0.31942    -0.31047     0.02819    -0.47409    -0.20436
  largest force 1.2 meV/Å
point 7
DAV:  14    -0.657284750283E+03   -0.46566E-09   -0.13579E-09   896   0.304E-04
   1 F= -.65728475E+03 E0= -.65728475E+03  d E =-.632751E-24
  in kB      -0.47557    -0.31927    -0.31029     0.02818    -0.47409    -0.20443
  largest force 1.1 meV/Å
```

The last point's cell, positions and forces are:

```
  volume of cell :     1496.54
      direct lattice vectors                 reciprocal lattice vectors
    -8.238973300 -0.000148500 -0.004259000    -0.121364417  0.000121250 -0.019212456
     0.000505800 -8.305028500 -0.055608400     0.000007565 -0.120339082 -0.010438966
    -3.461898900 -1.896207100 21.856728100    -0.000023630 -0.000306146  0.045722199

 POSITION                                       TOTAL-FORCE (eV/Angst)
 -----------------------------------------------------------------------------------
     -2.77503     -6.92953     16.54390        -0.000071      0.000834      0.000166
     -1.33947     -2.89828      5.03479         0.000062     -0.000587      0.000491
    -10.98890     -2.74357     21.70153        -0.000079     -0.000954     -0.000523
     -6.90017     -2.76383     16.55998         0.000048      0.000680     -0.000039
     -5.46037     -7.04189      5.00260        -0.000228      0.000464     -0.000301
     -6.86712     -6.90700     21.67506         0.000173     -0.000123     -0.000577
     -2.76875     -3.67515     12.81939         0.000063      0.000126      0.000023
     -8.21218     -4.53990      9.77203         0.000114      0.000140      0.000012
     -4.09125     -5.19489      9.76992         0.000028      0.000072      0.000011
     -6.88461     -6.08669     12.79796         0.000033      0.000209     -0.000003
     -8.71947     -2.85969     15.19443        -0.000057     -0.000298      0.000064
     -5.01584     -2.74012     15.22970        -0.000060     -0.000276     -0.000001
    -10.94267     -5.08065     17.88335         0.000035      0.000011     -0.000128
    -11.04106     -8.80744     17.84152         0.000068      0.000076      0.000332
     -3.65108     -7.07239      6.38613        -0.000164      0.000475     -0.000056
     -7.35514     -7.05499      6.31647        -0.000000      0.000158      0.000109
     -1.26819     -4.79938      3.76558        -0.000121     -0.000130      0.000044
     -1.48053     -1.02569      3.72584        -0.000540     -0.000062      0.000229
     -8.73028     -6.94477     20.35482         0.000163     -0.000400     -0.000044
     -5.00919     -6.86892     20.34639         0.000081     -0.000470     -0.000129
     -7.58834     -7.25029      1.05432         0.000159      0.000056     -0.000088
     -7.46209     -2.72632      1.14598         0.000195     -0.000122      0.000096
     -9.58693     -7.80501      8.74176         0.000103      0.000079      0.000104
     -5.45809     -1.91277      8.76494         0.000014      0.000199     -0.000085
     -8.25369     -1.05082     11.81447         0.000070      0.000179      0.000078
     -4.13643     -8.70109     11.76637         0.000059      0.000108      0.000031
     -4.58392     -6.83336     15.16305        -0.000023     -0.000042     -0.000095
     -9.12205     -6.95005     15.22019        -0.000026     -0.000063      0.000110
     -6.91222     -9.19350     17.81213         0.000061      0.000075      0.000085
     -6.82193     -4.61346     17.90040         0.000080      0.000066      0.000063
     -7.75757     -2.75116      6.38983         0.000057      0.000389     -0.000106
     -3.21703     -2.96062      6.37184         0.000011      0.000195      0.000420
     -5.46312     -0.62271      3.76435        -0.000158     -0.000086      0.000042
     -5.49466     -5.14568      3.72111        -0.000443      0.000028      0.000055
     -4.61010     -2.80746     20.38228         0.000090     -0.000689     -0.000010
     -9.12744     -2.71120     20.37760         0.000010     -0.000642     -0.000206
     -3.45068     -3.12211      1.10382         0.000094     -0.000013      0.000046
     -3.34754     -6.90049      1.10370         0.000028     -0.000111     -0.000314
    -10.04101     -6.50487     11.79738         0.000069      0.000215      0.000122
     -2.30749     -2.34414      9.77904         0.000053     -0.000022     -0.000047
     -5.92070     -3.24680     11.80777        -0.000032      0.000238      0.000034
     -6.42432     -7.39102      9.73866        -0.000020      0.000017     -0.000015
 -----------------------------------------------------------------------------------
    total drift:                               -0.033020     -0.050261      0.049755
```

Strain 4 reversed is ε₄ = −1.5%.

```
point 1
DAV:  12    -0.657257530727E+03    0.46315E-06   -0.20501E-06  1280   0.790E-03
   1 F= -.65725753E+03 E0= -.65725753E+03  d E =-.249296E-21
  in kB      -0.45785    -0.14775    -0.23906    -0.02293     4.26416    -0.13111
  largest force 262.3 meV/Å
point 2
DAV:   8    -0.657283114494E+03    0.14977E-05   -0.36072E-06  1320   0.107E-02
   1 F= -.65728311E+03 E0= -.65728311E+03  d E =-.162938E-19
  in kB      -0.42920    -0.09917    -0.22567    -0.03056     0.43965     0.01570
  largest force 33.0 meV/Å
point 3
DAV:   8    -0.657282868098E+03   -0.10916E-06   -0.17985E-06  1256   0.709E-03
   1 F= -.65728287E+03 E0= -.65728287E+03  d E =-.707649E-28
  in kB      -0.59269    -0.37661    -0.40277    -0.00849     0.55069    -0.01371
  largest force 47.5 meV/Å
point 4
DAV:   8    -0.657283526134E+03    0.29233E-06   -0.11871E-06  1152   0.700E-03
   1 F= -.65728353E+03 E0= -.65728353E+03  d E =-.666378E-25
  in kB      -0.59855    -0.39609    -0.44334    -0.01967     0.56112     0.00819
  largest force 8.4 meV/Å
point 5
DAV:  14    -0.657283487458E+03    0.36052E-07   -0.74579E-08   920   0.210E-03
   1 F= -.65728349E+03 E0= -.65728349E+03  d E =-.173242E-23
  in kB      -0.48387    -0.30835    -0.34583    -0.02108     0.56123     0.00561
  largest force 13.6 meV/Å
point 6
DAV:  14    -0.657283575374E+03    0.31767E-07   -0.54590E-08   896   0.165E-03
   1 F= -.65728358E+03 E0= -.65728358E+03  d E =-.178856E-23
  in kB      -0.48190    -0.27311    -0.32532    -0.02079     0.54853     0.00669
  largest force 2.8 meV/Å
point 7
DAV:  14    -0.657283575289E+03   -0.15643E-09   -0.14865E-09   896   0.335E-04
   1 F= -.65728358E+03 E0= -.65728358E+03  d E =-.182987E-23
  in kB      -0.48022    -0.27154    -0.32376    -0.02082     0.54848     0.00666
  largest force 2.9 meV/Å
```

The last point's cell, positions and forces are:

```
  volume of cell :     1496.54
      direct lattice vectors                 reciprocal lattice vectors
    -8.238973300 -0.000084700 -0.004257200    -0.121364417 -0.000166939 -0.019212799
     0.000505800 -8.305128700  0.068967800     0.000007566 -0.120509214 -0.012245328
    -3.461898900 -2.224289800 21.887631900    -0.000023630  0.000379691  0.045722751

 POSITION                                       TOTAL-FORCE (eV/Angst)
 -----------------------------------------------------------------------------------
     -2.77962     -7.18625     16.64653        -0.000141     -0.000508     -0.000154
     -1.32785     -2.97576      5.07477        -0.000395     -0.001510     -0.000601
    -11.00481     -3.05166     21.73758        -0.000970      0.000779     -0.000014
     -6.89745     -3.02377     16.61615         0.002717      0.000881     -0.000226
     -5.44845     -7.12278      5.11063         0.000805     -0.001639      0.000751
     -6.88246     -7.21554     21.78039        -0.002406     -0.000440      0.000641
     -2.76234     -3.81755     12.87033        -0.000102     -0.000129      0.000086
     -8.20485     -4.71946      9.83803        -0.000038      0.000098     -0.000123
     -4.08922     -5.37227      9.85314         0.000021      0.000125      0.000013
     -6.88646     -6.22886     12.89852        -0.000045     -0.000054      0.000074
     -8.70520     -3.10368     15.23285         0.000215      0.000102      0.000142
     -5.00361     -3.00395     15.29950         0.000066     -0.000091     -0.000273
    -10.93522     -5.33662     17.98213         0.000708     -0.000014      0.000187
    -11.04044     -9.06203     17.94815         0.000020     -0.000262     -0.000018
     -3.63613     -7.17538      6.48872         0.000340     -0.000700     -0.000041
     -7.34026     -7.14680      6.42891         0.000109     -0.000582      0.000264
     -1.24537     -4.86473      3.78580         0.000174      0.000181     -0.000040
     -1.44983     -1.08966      3.78498         0.000287      0.000497     -0.000232
     -8.74236     -7.23454     20.45484        -0.000289      0.000816     -0.000162
     -5.02047     -7.15627     20.45829        -0.000090      0.000911      0.000064
     -7.60798     -7.24446      1.20688        -0.000297     -0.000020     -0.000288
     -7.48582     -2.72079      1.12821        -0.000024      0.000054      0.000373
     -9.57660     -8.00067      8.85159        -0.000141      0.000026     -0.000194
     -5.45429     -2.10566      8.80397         0.000166     -0.000098      0.000111
     -8.25165     -1.20843     11.83517        -0.000055     -0.000008      0.000010
     -4.12999     -8.85786     11.89584         0.000004     -0.000034     -0.000011
     -4.59827     -7.07873     15.28055        -0.000144      0.000347      0.000131
     -9.13513     -7.21192     15.31028        -0.000155     -0.000108     -0.000228
     -6.91698     -9.45208     17.98915         0.000021      0.000080      0.000127
     -6.83861     -4.87531     17.95626        -0.000168     -0.000437     -0.000107
     -7.75758     -2.85482      6.44868        -0.000191     -0.000386      0.000159
     -3.21683     -3.04807      6.39499        -0.000281     -0.000028     -0.000386
     -5.45351     -0.69234      3.73034        -0.000038      0.000083      0.000148
     -5.48046     -5.21713      3.84563         0.000250      0.000483     -0.000203
     -4.62290     -3.09467     20.41347        -0.000141      0.000574     -0.000013
     -9.14006     -2.99930     20.41935         0.000003      0.000700     -0.000102
     -3.47533     -3.11667      1.20013        -0.000060      0.000102     -0.000525
     -3.36901     -6.89458      1.15612         0.000181      0.000041      0.000554
    -10.03494     -6.66135     11.88869        -0.000064     -0.000196      0.000071
     -2.30061     -2.52386      9.81002        -0.000071      0.000240     -0.000075
     -5.91846     -3.40358     11.86698         0.000142     -0.000128      0.000112
     -6.42128     -7.56998      9.85714         0.000077      0.000250     -0.000001
 -----------------------------------------------------------------------------------
    total drift:                               -0.024646     -0.050649      0.059289
```

Strain 5 is ε₅ = 1.5%.

```
point 1
DAV:  12    -0.657256655376E+03    0.62541E-06   -0.16667E-06  1288   0.713E-03
   1 F= -.65725666E+03 E0= -.65725666E+03  d E =-.205337E-12
  in kB      -0.63259    -0.32170    -0.52992     0.00155     0.07223    -4.34645
  largest force 262.8 meV/Å
point 2
DAV:   9    -0.657278289472E+03    0.21535E-06   -0.27077E-06  1304   0.951E-03
   1 F= -.65727829E+03 E0= -.65727829E+03  d E =-.210451E-22
  in kB      -0.57073    -0.37093    -0.29530     0.00078    -0.07604    -1.11335
  largest force 19.7 meV/Å
point 3
DAV:   7    -0.657278735965E+03   -0.94467E-06   -0.20646E-05  2400   0.215E-02
   1 F= -.65727874E+03 E0= -.65727874E+03  d E =-.327198E-20
  in kB      -0.64012    -0.40429    -0.38371     0.00172    -0.07448    -1.18411
  largest force 16.2 meV/Å
point 4
DAV:   7    -0.657278908147E+03    0.12602E-06   -0.96465E-06  1856   0.165E-02
   1 F= -.65727891E+03 E0= -.65727891E+03  d E =-.198339E-20
  in kB      -0.61888    -0.35911    -0.34226     0.00265    -0.09392    -1.21501
  largest force 6.7 meV/Å
point 5
DAV:  14    -0.657278950441E+03    0.53296E-08   -0.40261E-08   896   0.147E-03
   1 F= -.65727895E+03 E0= -.65727895E+03  d E =-.722943E-13
  in kB      -0.54330    -0.31348    -0.27881     0.00335    -0.08645    -1.19677
  largest force 4.6 meV/Å
point 6
DAV:  14    -0.657279006988E+03    0.77634E-08   -0.11389E-07   896   0.238E-03
   1 F= -.65727901E+03 E0= -.65727901E+03  d E =-.302428E-25
  in kB      -0.50523    -0.31676    -0.25431     0.00599    -0.09416    -1.17174
  largest force 3.9 meV/Å
point 7
DAV:  14    -0.657279006097E+03    0.67666E-08   -0.23763E-08   884   0.102E-03
   1 F= -.65727901E+03 E0= -.65727901E+03  d E =-.401043E-23
  in kB      -0.50923    -0.31201    -0.25584     0.00527    -0.09293    -1.17684
  largest force 1.1 meV/Å
point 8
DAV:  14    -0.657279006051E+03    0.84401E-09   -0.10029E-09   884   0.271E-04
   1 F= -.65727901E+03 E0= -.65727901E+03  d E =-.104248E-22
  in kB      -0.50962    -0.31242    -0.25630     0.00527    -0.09293    -1.17655
  largest force 1.0 meV/Å
```

The last point's cell, positions and forces are:

```
  volume of cell :     1496.54
      direct lattice vectors                 reciprocal lattice vectors
    -8.239005200 -0.000116600 -0.066050400    -0.121227150 -0.000022843 -0.018302343
     0.000555900 -8.305078600  0.006683500     0.000092632 -0.120417374 -0.011342204
    -3.297857500 -2.060248500 21.846215800    -0.000366550  0.000036771  0.045722652

 POSITION                                       TOTAL-FORCE (eV/Angst)
 -----------------------------------------------------------------------------------
     -2.66954     -7.05725     16.57174        -0.000050     -0.000395      0.000365
     -1.26216     -2.93654      5.04869         0.000102     -0.000023      0.000602
    -10.85101     -2.89308     21.63165        -0.000008      0.000274     -0.000180
     -6.79046     -2.88595     16.53111        -0.000221     -0.000513      0.000065
     -5.38385     -7.08046      5.02076         0.000350      0.000591      0.000070
     -6.72854     -7.05469     21.67233         0.000089     -0.000027     -0.000026
     -2.67112     -3.74845     12.82471        -0.000211     -0.000371      0.000036
     -8.12143     -4.64136      9.75535        -0.000066     -0.000211     -0.000051
     -4.00311     -5.28935      9.79365        -0.000064     -0.000286     -0.000042
     -6.79147     -6.17363     12.79579        -0.000217     -0.000222      0.000007
     -8.59990     -2.98126     15.14931        -0.000540      0.000194     -0.000189
     -4.89928     -2.86878     15.21375        -0.000145      0.000117      0.000067
    -10.82977     -5.20796     17.84807        -0.000262      0.000152      0.000028
     -2.69835     -8.93462     17.87443        -0.000364      0.000052     -0.000088
     -3.58155     -7.13556      6.41397         0.000723     -0.000186      0.000333
     -7.28259     -7.10942      6.32758         0.000290     -0.000190     -0.000078
     -1.18447     -4.82455      3.75700         0.000498      0.000170     -0.000099
     -1.39749     -1.05063      3.76129         0.000491      0.000100      0.000219
     -8.59285     -7.06907     20.35156        -0.000414      0.000408     -0.000282
     -4.87158     -6.99886     20.34502        -0.000089      0.000459     -0.000277
     -7.61247     -7.25157      1.08381        -0.000116      0.000253     -0.000224
     -7.48389     -2.72587      1.06295        -0.000108      0.000206     -0.000274
     -9.51018     -7.90454      8.72926         0.000174     -0.000357      0.000057
     -5.38305     -2.02481      8.74892         0.000153     -0.000166      0.000099
     -8.17697     -1.13442     11.75602         0.000048     -0.000314      0.000241
     -4.05786     -8.79117     11.79503         0.000072     -0.000200      0.000218
     -4.47879     -6.95341     15.18999        -0.000557     -0.000205     -0.000257
     -9.01866     -7.08058     15.18608         0.000079     -0.000106      0.000007
     -6.81099     -9.31062     17.83791        -0.000344      0.000162     -0.000085
     -6.72137     -4.73236     17.87738        -0.000250      0.000213      0.000153
     -7.69153     -2.81017      6.36081         0.000888      0.000016      0.000357
     -3.14816     -3.01451      6.37155         0.000247     -0.000070     -0.000202
     -5.38890     -0.64536      3.69444         0.000296      0.000232     -0.000234
     -5.41306     -5.16955      3.76482         0.000350      0.000193      0.000371
     -4.47502     -2.94083     20.37627        -0.000534      0.000309     -0.000398
     -8.99229     -2.83917     20.30694        -0.000113      0.000410     -0.000400
     -3.47098     -3.12229      1.13885        -0.000079      0.000144     -0.000103
     -3.37630     -6.89968      1.08546        -0.000033      0.000193     -0.000188
     -9.96060     -6.59361     11.77717        -0.000052     -0.000264     -0.000094
     -2.21855     -2.44416      9.77420        -0.000002     -0.000277      0.000320
     -5.84224     -3.33178     11.80226        -0.000069     -0.000257     -0.000018
     -6.33717     -7.48769      9.74479         0.000057     -0.000206      0.000174
 -----------------------------------------------------------------------------------
    total drift:                                0.017926     -0.030175      0.020841
```

Strain 5 reversed is ε₅ = −1.5%.

```
point 1
DAV:  12    -0.657259062120E+03    0.57675E-06   -0.10677E-06  1280   0.642E-03
   1 F= -.65725906E+03 E0= -.65725906E+03  d E =-.203275E-18
  in kB      -0.01857    -0.23260     0.03748     0.00849     0.01151     4.17612
  largest force 262.2 meV/Å
point 2
DAV:   9    -0.657280305027E+03    0.14668E-06   -0.24953E-06  1296   0.825E-03
   1 F= -.65728031E+03 E0= -.65728031E+03  d E =-.712441E-12
  in kB      -0.08070    -0.24866    -0.16909     0.00851     0.16590     0.94462
  largest force 12.0 meV/Å
point 3
DAV:   7    -0.657280502280E+03    0.67535E-06   -0.53946E-06  1552   0.106E-02
   1 F= -.65728050E+03 E0= -.65728050E+03  d E =-.528481E-28
  in kB      -0.24444    -0.29443    -0.31113     0.01732     0.13615     1.07122
  largest force 18.6 meV/Å
point 4
DAV:   7    -0.657280700087E+03    0.10056E-05   -0.69990E-06  1624   0.141E-02
   1 F= -.65728070E+03 E0= -.65728070E+03  d E =-.994593E-27
  in kB      -0.26389    -0.29718    -0.31413     0.01584     0.14876     1.10603
  largest force 8.1 meV/Å
point 5
DAV:  14    -0.657280723880E+03    0.15720E-07   -0.75989E-08   896   0.188E-03
   1 F= -.65728072E+03 E0= -.65728072E+03  d E =-.362649E-26
  in kB      -0.19719    -0.24608    -0.24718     0.01480     0.14425     1.09223
  largest force 7.4 meV/Å
point 6
DAV:  14    -0.657280739419E+03    0.17997E-07   -0.32965E-08   896   0.126E-03
   1 F= -.65728074E+03 E0= -.65728074E+03  d E =-.879191E-26
  in kB      -0.20268    -0.24883    -0.25931     0.01451     0.14489     1.09345
  largest force 4.0 meV/Å
point 7
DAV:  14    -0.657280747675E+03   -0.66575E-09   -0.16263E-08   884   0.907E-04
   1 F= -.65728075E+03 E0= -.65728075E+03  d E =-.818331E-26
  in kB      -0.20394    -0.24847    -0.26080     0.01598     0.14787     1.09304
  largest force 1.4 meV/Å
point 8
DAV:  14    -0.657280747640E+03   -0.38926E-09   -0.12938E-09   884   0.293E-04
   1 F= -.65728075E+03 E0= -.65728075E+03  d E =-.818210E-26
  in kB      -0.20405    -0.24863    -0.26090     0.01599     0.14793     1.09308
  largest force 1.1 meV/Å
```

The last point's cell, positions and forces are:

```
  volume of cell :     1496.54
      direct lattice vectors                 reciprocal lattice vectors
    -8.238941400 -0.000116600  0.057534200    -0.121515338 -0.000022843 -0.020122911
     0.000455700 -8.305078600  0.006675900    -0.000077500 -0.120417374 -0.011342090
    -3.625940200 -2.060248500 21.898144200     0.000319288  0.000036771  0.045722298

 POSITION                                       TOTAL-FORCE (eV/Angst)
 -----------------------------------------------------------------------------------
     -2.89785     -7.05991     16.61946         0.000151      0.000064     -0.000177
     -1.37998     -2.93344      5.06426        -0.000503     -0.000773      0.000503
    -11.15565     -2.90237     21.80289        -0.000208      0.000463      0.000394
     -7.01876     -2.89744     16.64275        -0.000155     -0.000003      0.000098
     -5.50041     -7.07897      5.09663         0.000639      0.000104      0.000312
     -7.03301     -7.06551     21.77935        -0.000281     -0.000013     -0.000529
     -2.86547     -3.75532     12.86635         0.000040      0.000100     -0.000071
     -8.29405     -4.62213      9.85022        -0.000025      0.000124      0.000054
     -4.17606     -5.28282      9.82504        -0.000017      0.000058      0.000019
     -6.98517     -6.14201     12.90196         0.000056      0.000063     -0.000031
     -8.83662     -2.98032     15.27691        -0.000053     -0.000091     -0.000019
     -5.13082     -2.87530     15.31426        -0.000032     -0.000075      0.000057
    -11.05945     -5.20859     18.01526         0.000103     -0.000068      0.000015
    -11.15441     -8.93600     17.98231         0.000120     -0.000091     -0.000064
     -3.68003     -7.11405      6.46129         0.000081      0.000010     -0.000056
     -7.38880     -7.08848      6.42285         0.000099     -0.000042     -0.000105
     -1.30952     -4.83449      3.79510        -0.000068     -0.000037     -0.000014
     -1.51663     -1.05995      3.75526        -0.000014     -0.000059     -0.000029
     -8.89257     -7.10499     20.45594        -0.000030     -0.000083     -0.000039
     -5.17149     -7.02277     20.45397         0.000028     -0.000062     -0.000010
     -7.59352     -7.24434      1.17464         0.000059      0.000022     -0.000022
     -7.47274     -2.72219      1.20521         0.000061     -0.000069      0.000037
     -9.64406     -7.90957      8.86524        -0.000032      0.000136      0.000041
     -5.51982     -1.99352      8.82179        -0.000020      0.000087      0.000005
     -8.32767     -1.12943     11.89987        -0.000003      0.000096     -0.000010
     -4.20783     -8.77299     11.87457        -0.000003      0.000125     -0.000063
     -4.71719     -6.96047     15.25645        -0.000062     -0.000019     -0.000028
     -9.25146     -7.08373     15.34448        -0.000037     -0.000005     -0.000019
     -7.02868     -9.32988     17.95978         0.000169     -0.000059     -0.000023
     -6.95261     -4.75266     17.97689         0.000103     -0.000099     -0.000033
     -7.79746     -2.79155      6.47785         0.000012      0.000023     -0.000050
     -3.26087     -2.99525      6.39966        -0.000043      0.000005      0.000044
     -5.51148     -0.66203      3.80030        -0.000084     -0.000136     -0.000004
     -5.54202     -5.18587      3.81035        -0.000131     -0.000084     -0.000068
     -4.77329     -2.96158     20.41879         0.000047     -0.000146     -0.000067
     -9.29066     -2.86965     20.48197        -0.000036     -0.000098      0.000007
     -3.46224     -3.11682      1.16567         0.000086     -0.000006     -0.000069
     -3.35224     -6.89561      1.16647         0.000097      0.000000      0.000030
    -10.11630     -6.57832     11.90591        -0.000005      0.000185     -0.000019
     -2.38646     -2.42878      9.82077        -0.000072      0.000161     -0.000004
     -5.99796     -3.32308     11.86988        -0.000008      0.000147     -0.000019
     -6.50541     -7.47759      9.85685        -0.000029      0.000148      0.000027
 -----------------------------------------------------------------------------------
    total drift:                               -0.037725     -0.049422      0.081896
```

Strain 6 is ε₆ = 1.5%.

```
point 1
DAV:  12    -0.657276022529E+03    0.72277E-06   -0.27059E-06  1384   0.800E-03
   1 F= -.65727602E+03 E0= -.65727602E+03  d E =-.172667E-19
  in kB      -0.53079    -0.19869    -0.30734    -1.66916     0.06580    -0.10343
  largest force 49.5 meV/Å
point 2
DAV:   7    -0.657279811510E+03    0.17670E-06   -0.92459E-06  1816   0.148E-02
   1 F= -.65727981E+03 E0= -.65727981E+03  d E =-.157974E-13
  in kB      -0.49696    -0.43485    -0.43588    -1.05419     0.08512    -0.10221
  largest force 11.0 meV/Å
point 3
DAV:   7    -0.657279775971E+03    0.37753E-06   -0.11701E-05  2112   0.176E-02
   1 F= -.65727978E+03 E0= -.65727978E+03  d E =-.351241E-28
  in kB      -0.48233    -0.40382    -0.43718    -1.12282     0.04890    -0.10647
  largest force 11.1 meV/Å
point 4
DAV:   7    -0.657279919342E+03    0.73347E-06   -0.36143E-06  1248   0.107E-02
   1 F= -.65727992E+03 E0= -.65727992E+03  d E =-.222007E-24
  in kB      -0.49534    -0.40864    -0.43094    -1.13515     0.07407    -0.10542
  largest force 3.9 meV/Å
point 5
DAV:  14    -0.657279908276E+03    0.29613E-08   -0.31428E-08   896   0.112E-03
   1 F= -.65727991E+03 E0= -.65727991E+03  d E =-.284511E-23
  in kB      -0.43037    -0.34996    -0.37408    -1.11372     0.06028    -0.10325
  largest force 2.5 meV/Å
point 6
DAV:  14    -0.657279908215E+03    0.12769E-08   -0.64717E-10   896   0.247E-04
   1 F= -.65727991E+03 E0= -.65727991E+03  d E =-.330984E-23
  in kB      -0.43025    -0.34989    -0.37405    -1.11377     0.06006    -0.10325
  largest force 2.4 meV/Å
```

The last point's cell, positions and forces are:

```
  volume of cell :     1496.54
      direct lattice vectors                 reciprocal lattice vectors
    -8.238974200 -0.061908900 -0.004258100    -0.121371073  0.000887440 -0.019211547
    -0.061782300 -8.305074800  0.006679700     0.000910747 -0.120424204 -0.011341509
    -3.477350800 -2.086212700 21.872180000    -0.000023907  0.000036950  0.045719903

 POSITION                                       TOTAL-FORCE (eV/Angst)
 -----------------------------------------------------------------------------------
     -2.82676     -7.08093     16.59408        -0.000904      0.001893      0.001190
     -1.35329     -2.94743      5.05166        -0.000102      0.000818     -0.000035
    -11.01693     -2.98233     21.72305         0.000020     -0.000747     -0.000580
     -6.92430     -2.94287     16.58766         0.000722     -0.000119     -0.000223
     -5.50995     -7.12339      5.05867         0.000581     -0.000172     -0.000959
     -6.92713     -7.11246     21.72881        -0.001148     -0.001803      0.000094
     -2.78607     -3.76180     12.84198        -0.000222      0.000135      0.000291
     -8.24401     -4.69279      9.80148         0.000157      0.000021     -0.000280
     -4.13037     -5.31676      9.81117         0.000111      0.000104      0.000088
     -6.94198     -6.20213     12.85016         0.000297      0.000131     -0.000333
     -8.73894     -3.03812     15.21585        -0.000868      0.000076      0.000958
     -5.03591     -2.91293     15.26295        -0.000444      0.000257     -0.000551
    -10.98965     -5.29280     17.93112         0.000628     -0.000971      0.000344
    -11.09635     -9.01930     17.89381         0.000126     -0.000720     -0.000688
     -3.70130     -7.16340      6.44316        -0.001085      0.000752      0.000875
     -7.40458     -7.14906      6.37224        -0.000748      0.000679     -0.000401
     -1.27906     -4.84187      3.77127        -0.000178      0.000228      0.000064
     -1.48648     -1.06774      3.75292        -0.000009      0.000174     -0.000541
     -8.78961     -7.14079     20.40715         0.000133     -0.000558     -0.000045
     -5.06823     -7.06241     20.40183        -0.000048     -0.000409      0.000668
     -7.65873     -7.30350      1.13056         0.000024      0.000042     -0.000195
     -7.48309     -2.78046      1.14357        -0.000217     -0.000160      0.000187
     -9.63209     -7.97909      8.79463        -0.000265     -0.000006      0.000270
     -5.48077     -2.05415      8.78521         0.000240      0.000030     -0.000380
     -8.26192     -1.18822     11.82677         0.000055      0.000037      0.000111
     -4.19963     -8.80662     11.82941        -0.000022     -0.000006     -0.000206
     -4.63846     -6.98399     15.21671         0.000469     -0.000310     -0.000528
     -9.17691     -7.15721     15.26596         0.000369     -0.000288      0.000021
     -6.99850     -9.37403     17.90341         0.000578      0.000181      0.000086
     -6.85426     -4.79420     17.92704         0.000082      0.000305      0.000243
     -7.77655     -2.86654      6.41395         0.000675      0.000792     -0.000718
     -3.23541     -3.02583      6.38170         0.000352      0.000522      0.000324
     -5.45505     -0.69750      3.74742        -0.000379      0.000521      0.000267
     -5.53238     -5.22117      3.78714         0.000036      0.000519      0.000103
     -4.63758     -2.97852     20.40255         0.000764     -0.000464     -0.000624
     -9.15533     -2.93878     20.39983         0.000777     -0.000310      0.000475
     -3.49148     -3.14499      1.15408        -0.000341     -0.000571      0.000308
     -3.40224     -6.92347      1.13022        -0.000320     -0.000770      0.000265
    -10.09287     -6.66533     11.84084         0.000121     -0.000050      0.000097
     -2.32807     -2.44242      9.79106         0.000078      0.000093      0.000216
     -5.94049     -3.37682     11.83838         0.000003      0.000028     -0.000079
     -6.47458     -7.52006      9.79957        -0.000099      0.000095     -0.000179
 -----------------------------------------------------------------------------------
    total drift:                               -0.025205     -0.051385      0.055293
```

Strain 6 reversed is ε₆ = −1.5%.

```
point 1
DAV:  12    -0.657275890804E+03    0.44818E-06   -0.97423E-07  1280   0.625E-03
   1 F= -.65727589E+03 E0= -.65727589E+03  d E =-.131515E-21
  in kB      -0.40469    -0.35014    -0.34289     1.68332     0.01694    -0.09697
  largest force 49.5 meV/Å
point 2
DAV:   7    -0.657279653428E+03   -0.25935E-07   -0.81234E-06  1648   0.147E-02
   1 F= -.65727965E+03 E0= -.65727965E+03  d E =-.538917E-19
  in kB      -0.56672    -0.26328    -0.35590     1.07791     0.01267    -0.09968
  largest force 9.4 meV/Å
point 3
DAV:   7    -0.657279619160E+03   -0.29757E-06   -0.51782E-06  1576   0.132E-02
   1 F= -.65727962E+03 E0= -.65727962E+03  d E =-.330471E-13
  in kB      -0.58000    -0.27890    -0.38613     1.14243     0.02706    -0.08997
  largest force 12.2 meV/Å
point 4
DAV:   7    -0.657279739559E+03    0.45965E-06   -0.27328E-06  1232   0.102E-02
   1 F= -.65727974E+03 E0= -.65727974E+03  d E =-.249413E-28
  in kB      -0.56033    -0.26431    -0.36446     1.15431     0.01610    -0.09043
  largest force 4.1 meV/Å
point 5
DAV:  14    -0.657279735730E+03    0.16407E-08   -0.32454E-08   896   0.125E-03
   1 F= -.65727974E+03 E0= -.65727974E+03  d E =-.741279E-23
  in kB      -0.50659    -0.21028    -0.30593     1.13040     0.02361    -0.09070
  largest force 4.9 meV/Å
point 6
DAV:  14    -0.657279745867E+03    0.28995E-08   -0.20769E-08   896   0.973E-04
   1 F= -.65727975E+03 E0= -.65727975E+03  d E =-.123294E-22
  in kB      -0.50956    -0.21066    -0.31116     1.13057     0.02064    -0.09099
  largest force 2.6 meV/Å
point 7
DAV:  14    -0.657279745827E+03    0.65484E-10   -0.16408E-09   896   0.313E-04
   1 F= -.65727975E+03 E0= -.65727975E+03  d E =-.128529E-22
  in kB      -0.50934    -0.21069    -0.31110     1.13058     0.02047    -0.09090
  largest force 2.0 meV/Å
```

The last point's cell, positions and forces are:

```
  volume of cell :     1496.54
      direct lattice vectors                 reciprocal lattice vectors
    -8.238972400  0.061675700 -0.004258100    -0.121371416 -0.000933129 -0.019211546
     0.062793900 -8.305082400  0.006679700    -0.000895615 -0.120424091 -0.011341509
    -3.446447000 -2.034284300 21.872180000    -0.000023355  0.000036596  0.045719903

 POSITION                                       TOTAL-FORCE (eV/Angst)
 -----------------------------------------------------------------------------------
     -2.72518     -7.03678     16.59920        -0.001250      0.000082      0.000616
     -1.31467     -2.92725      5.05736         0.001251      0.001478      0.000655
    -10.97823     -2.81378     21.71840        -0.000363     -0.001256     -0.000684
     -6.87539     -2.84026     16.58334         0.001233     -0.000297     -0.000423
     -5.39512     -7.04206      5.05605         0.000148      0.000185     -0.000176
     -6.82500     -7.00733     21.72641        -0.000445     -0.000632     -0.000363
     -2.74671     -3.73420     12.84646         0.000163      0.000099     -0.000030
     -8.17304     -4.56656      9.80751         0.000141     -0.000149      0.000141
     -4.04978     -5.25260      9.80862        -0.000038     -0.000049     -0.000092
     -6.82935     -6.11300     12.84800        -0.000094      0.000005      0.000095
     -8.68664     -2.92468     15.20522         0.000673      0.000315     -0.000248
     -4.98405     -2.82749     15.26343         0.000661     -0.000450      0.000102
    -10.88701     -5.12458     17.93508        -0.000110      0.000209      0.000053
    -10.98530     -8.85076     17.90041        -0.000151      0.000168      0.000212
     -3.58135     -7.08924      6.43194         0.000226     -0.000317     -0.000246
     -7.28671     -7.05326      6.37546         0.000219      0.000212      0.000168
     -1.22942     -4.82239      3.77891        -0.000167     -0.000186      0.000093
     -1.44607     -1.04819      3.75725        -0.000264     -0.000135      0.000165
     -8.68598     -7.03387     20.40277         0.000034      0.000316     -0.000133
     -4.96526     -6.95867     20.40058        -0.000032      0.000106     -0.000083
     -7.53877     -7.19056      1.13073        -0.000345      0.000144     -0.000047
     -7.46402     -2.66702      1.13377         0.000234      0.000122     -0.000123
     -9.52940     -7.82697      8.79938         0.000146     -0.000097     -0.000035
     -5.43094     -1.96395      8.78303        -0.000226     -0.000113      0.000130
     -8.24354     -1.07304     11.82452        -0.000012      0.000065     -0.000089
     -4.06588     -8.75311     11.83465         0.000014      0.000042      0.000161
     -4.53990     -6.92869     15.22785        -0.000744      0.000535      0.000189
     -9.07754     -7.00695     15.26747        -0.000663     -0.000214     -0.000103
     -6.83508     -9.26845     17.89482         0.000217      0.000111     -0.000171
     -6.80740     -4.68989     17.92544         0.000144      0.000043      0.000101
     -7.74142     -2.73683      6.42696        -0.000370     -0.000462      0.000492
     -3.20020     -2.98699      6.38282        -0.000221      0.000138      0.000054
     -5.46143     -0.61714      3.74667         0.000129     -0.000208      0.000018
     -5.43846     -5.14151      3.78248        -0.000056     -0.000174     -0.000159
     -4.59790     -2.92567     20.39669        -0.000094      0.000251      0.000021
     -9.11525     -2.77254     20.39684        -0.000167      0.000146     -0.000112
     -3.43535     -3.09292      1.15260        -0.000200      0.000195     -0.000108
     -3.31584     -6.87079      1.12650         0.000283      0.000056     -0.000170
     -9.98250     -6.50173     11.84610        -0.000152     -0.000316     -0.000093
     -2.27989     -2.42611      9.79621        -0.000140      0.000216     -0.000094
     -5.89860     -3.27509     11.83549         0.000227     -0.000290      0.000103
     -6.37046     -7.44242      9.79762         0.000159      0.000105      0.000214
 -----------------------------------------------------------------------------------
    total drift:                               -0.029227     -0.046879      0.049618
```

### From the stresses to their changes

With a finite basis, VASP's normal stresses carry an offset, which its energies don't, and which falls as one over the volume. It can be read from any strain that changes the volume, provided that both its cells settled and stayed in the same state. Between the two signs, Simpson's rule gives the work per volume as (σ₊ + 4σ₀ + σ₋)·ε/3, and the excess of that over the rise in energy per volume, divided by the change in relative volume, is the offset.

| strain | work (MPa) | rise in energy (MPa) | change in relative volume | offset (GPa) |
| --- | --- | --- | --- | --- |
| 1 | 0.89 | 0.08 | 0.020 | 0.040 |
| 2 | 0.61 | -0.10 | 0.020 | 0.035 |
| 3 | 0.60 | -0.15 | 0.020 | 0.037 |

Their median, 0.037 GPa, times the unstrained volume over the cell's own, is taken off every normal stress from here on. The values span 0.005 GPa. That leaves the unstrained cell with a stress of 0.013 -0.005 -0.001 -0.004 0.010 0.000 GPa.

Strain 1. Less the offset, the relaxed stress is 0.181 0.074 0.073 -0.002 0.018 -0.004 GPa, and the opposite strain's -0.190 -0.095 -0.088 -0.004 -0.010 0.001. Half their difference is 0.186 0.084 0.080 0.001 0.014 -0.003 GPa. From the first points, with the atoms clamped, it is 0.645 0.096 0.291 0.000 0.021 0.004 GPa. The atoms relaxed away from where the strain put them. Taking half the difference between the two signs, the root mean square and the largest shift of each element are, in mÅ: Ge 15.8 and 20.1; Br 18.2 and 36.8; Ba 14.5 and 16.2.

Strain 2. Less the offset, the relaxed stress is 0.091 0.166 0.042 -0.003 0.012 0.004 GPa, and the opposite strain's -0.075 -0.190 -0.056 -0.006 0.007 -0.005. Half their difference is 0.083 0.178 0.049 0.002 0.003 0.005 GPa. From the first points, with the atoms clamped, it is 0.095 0.688 0.277 0.001 0.003 -0.005 GPa. The atoms relaxed away from where the strain put them. Taking half the difference between the two signs, the root mean square and the largest shift of each element are, in mÅ: Ge 7.3 and 9.7; Br 15.9 and 24.5; Ba 14.7 and 16.9.

Strain 3. Less the offset, the relaxed stress is 0.077 0.034 0.126 -0.003 0.007 0.003 GPa, and the opposite strain's -0.074 -0.060 -0.167 -0.004 0.004 -0.003. Half their difference is 0.076 0.047 0.147 0.001 0.002 0.003 GPa. From the first points, with the atoms clamped, it is 0.289 0.277 0.440 0.001 0.019 -0.001 GPa. The atoms relaxed away from where the strain put them. Taking half the difference between the two signs, the root mean square and the largest shift of each element are, in mÅ: Ge 21.4 and 28.9; Br 20.4 and 35.2; Ba 10.7 and 13.7.

Strain 4. Less the offset, the relaxed stress is 0.010 -0.005 -0.006 0.047 0.020 -0.003 GPa, and the opposite strain's 0.011 -0.010 -0.005 -0.055 -0.001 0.002. Half their difference is 0.000 0.002 -0.001 0.051 0.011 -0.002 GPa. From the first points, with the atoms clamped, it is 0.001 0.001 0.002 0.422 -0.003 -0.002 GPa. The atoms relaxed away from where the strain put them. Taking half the difference between the two signs, the root mean square and the largest shift of each element are, in mÅ: Ge 8.8 and 12.5; Br 20.5 and 33.6; Ba 14.3 and 17.0.

Strain 5. Less the offset, the relaxed stress is 0.014 -0.006 -0.012 0.009 0.118 -0.001 GPa, and the opposite strain's -0.017 -0.012 -0.011 -0.015 -0.109 -0.002. Half their difference is 0.015 0.003 0.000 0.012 0.113 0.001 GPa. From the first points, with the atoms clamped, it is 0.031 0.004 0.028 -0.003 0.426 0.000 GPa. The atoms relaxed away from where the strain put them. Taking half the difference between the two signs, the root mean square and the largest shift of each element are, in mÅ: Ge 15.5 and 21.2; Br 21.4 and 41.3; Ba 15.4 and 17.3.

Strain 6. Less the offset, the relaxed stress is 0.006 -0.002 0.000 -0.006 0.010 0.111 GPa, and the opposite strain's 0.014 -0.016 -0.006 -0.002 0.009 -0.113. Half their difference is -0.004 0.007 0.003 -0.002 0.001 0.112 GPa. From the first points, with the atoms clamped, it is 0.006 -0.008 -0.002 -0.002 0.000 0.168 GPa. The atoms relaxed away from where the strain put them. Taking half the difference between the two signs, the root mean square and the largest shift of each element are, in mÅ: Ge 3.7 and 4.5; Br 10.1 and 14.7; Ba 9.6 and 11.1.

### Checks

The energies give a second estimate of each strain's stiffness, ε·Cε/|ε|², which owes nothing to the stresses. It can be much noisier, since the number of plane waves changes in steps with the cell, and so is only a check against gross errors. The sag is the work done on a cell, by the trapezoid rule, less its rise in energy, as a mean over the two signs. It is near zero if the response is linear, and large if the atoms or electrons fell into another state.

| strain | stiffness from the stresses (GPa) | from the energies (GPa) | mean sag (meV/atom) | largest shift of an atom (mÅ) | largest stress that the fit misses (GPa) |
| --- | --- | --- | --- | --- | --- |
| 1 | 18.6 | 17.8 | 0.008 | 52.0 | 0.003 |
| 2 | 17.8 | 18.0 | -0.002 | 25.9 | 0.001 |
| 3 | 14.7 | 14.7 | 0.000 | 39.8 | 0.002 |
| 4 | 3.4 | 3.3 | 0.003 | 35.3 | 0.001 |
| 5 | 7.6 | 7.4 | 0.005 | 49.9 | 0.002 |
| 6 | 7.5 | 7.4 | 0.001 | 15.4 | 0.000 |

To test the k-mesh, strain 1's relaxed cells were calculated again on a 3×3×1 mesh, without relaxing further. Less the offset, the stress came out, in GPa, as:

```
strain 1          0.1907 0.0842 0.0683 -0.0018 0.0181 -0.0038
strain 1 reversed -0.1752 -0.0847 -0.0940 -0.0041 -0.0096 0.0014
```

Divided by the strain's smallest component, 1%, the change in half their difference moves a constant by at most 0.26 GPa.

To test the strain's size, strain 6 was repeated at half of it.

For ε₆ = 0.75%, the points were:

```
point 1
DAV:  12    -0.657284795035E+03    0.45170E-06   -0.13248E-06  1280   0.690E-03
   1 F= -.65728480E+03 E0= -.65728480E+03  d E =-.348511E-12
  in kB      -0.51168    -0.25961    -0.33191    -0.83419     0.05265    -0.10118
  largest force 24.4 meV/Å
point 2
DAV:   7    -0.657285739819E+03    0.62698E-06   -0.18238E-06  1256   0.890E-03
   1 F= -.65728574E+03 E0= -.65728574E+03  d E =-.255538E-27
  in kB      -0.54082    -0.41783    -0.42537    -0.52847     0.06380    -0.10186
  largest force 5.5 meV/Å
point 3
DAV:   7    -0.657285725219E+03    0.46277E-06   -0.27015E-06  1136   0.103E-02
   1 F= -.65728573E+03 E0= -.65728573E+03  d E =-.235772E-25
  in kB      -0.51873    -0.38950    -0.41952    -0.56048     0.04584    -0.10516
  largest force 5.2 meV/Å
point 4
DAV:   7    -0.657285767235E+03    0.17232E-06   -0.13148E-06  1016   0.770E-03
   1 F= -.65728577E+03 E0= -.65728577E+03  d E =-.138507E-24
  in kB      -0.50791    -0.37010    -0.39381    -0.56944     0.05902    -0.10461
  largest force 2.5 meV/Å
point 5
DAV:  14    -0.657285768313E+03   -0.23829E-08   -0.23872E-08   896   0.105E-03
   1 F= -.65728577E+03 E0= -.65728577E+03  d E =-.533285E-24
  in kB      -0.48131    -0.34903    -0.37420    -0.55536     0.05418    -0.10434
  largest force 2.7 meV/Å
point 6
DAV:  14    -0.657285768259E+03   -0.33106E-09   -0.87784E-10   896   0.263E-04
   1 F= -.65728577E+03 E0= -.65728577E+03  d E =-.671964E-24
  in kB      -0.48202    -0.34984    -0.37500    -0.55544     0.05400    -0.10431
  largest force 2.3 meV/Å
```

For ε₆ = −0.75%, the points were:

```
point 1
DAV:  12    -0.657284664553E+03    0.65321E-06   -0.18294E-06  1280   0.770E-03
   1 F= -.65728466E+03 E0= -.65728466E+03  d E =-.301110E-29
  in kB      -0.45073    -0.33703    -0.35063     0.84210     0.02958    -0.09745
  largest force 24.4 meV/Å
point 2
DAV:   7    -0.657285595140E+03    0.29269E-06   -0.16818E-06  1264   0.809E-03
   1 F= -.65728560E+03 E0= -.65728560E+03  d E =-.124062E-23
  in kB      -0.54699    -0.30305    -0.35848     0.54022     0.02649    -0.09760
  largest force 5.6 meV/Å
point 3
DAV:   7    -0.657285583660E+03    0.26213E-06   -0.25121E-06  1160   0.992E-03
   1 F= -.65728558E+03 E0= -.65728558E+03  d E =-.670896E-20
  in kB      -0.55891    -0.32109    -0.38712     0.57227     0.03966    -0.09582
  largest force 8.3 meV/Å
point 4
DAV:   7    -0.657285621021E+03    0.19299E-06   -0.14896E-06  1016   0.826E-03
   1 F= -.65728562E+03 E0= -.65728562E+03  d E =-.453336E-19
  in kB      -0.53164    -0.29430    -0.35751     0.58152     0.02926    -0.09512
  largest force 3.7 meV/Å
point 5
DAV:  14    -0.657285618331E+03    0.43328E-08   -0.21784E-08   896   0.951E-04
   1 F= -.65728562E+03 E0= -.65728562E+03  d E =-.479519E-29
  in kB      -0.51377    -0.27391    -0.33463     0.56510     0.03221    -0.09581
  largest force 4.0 meV/Å
point 6
DAV:  14    -0.657285624342E+03    0.29504E-08   -0.18715E-08   896   0.999E-04
   1 F= -.65728562E+03 E0= -.65728562E+03  d E =-.174594E-24
  in kB      -0.51858    -0.27773    -0.34199     0.56515     0.03177    -0.09658
  largest force 2.3 meV/Å
point 7
DAV:  14    -0.657285624308E+03   -0.78944E-09   -0.16363E-09   896   0.325E-04
   1 F= -.65728562E+03 E0= -.65728562E+03  d E =-.114579E-23
  in kB      -0.51842    -0.27775    -0.34195     0.56517     0.03169    -0.09648
  largest force 2.0 meV/Å
```

Less the offset, the relaxed stress is 0.011 -0.002 0.000 -0.005 0.010 0.056 GPa, and the opposite strain's 0.015 -0.010 -0.003 -0.003 0.010 -0.057. Half their difference is -0.002 0.004 0.002 -0.001 0.000 0.056 GPa. Doubled, that is -0.004 0.007 0.003 -0.002 0.001 0.112 GPa, against the whole strain's -0.004 0.007 0.003 -0.002 0.001 0.112. The difference has a part of 0.0002 GPa that is common to the three normal stresses, and at most 0.0003 GPa besides. The first is read as noise in the pressure, which any strain would have, and over a normal strain of 1% it is 0.02 GPa in a constant. The second holds noise as well as any curvature, and over the whole strain's smallest component, 1.5%, it is 0.02 GPa.

### The tensor

A least-squares fit of a tensor with the crystal's symmetry to all these stresses has 15 to spare. It leaves at most 0.25 GPa unexplained in a constant, and a standard deviation of 0.14 GPa. With the atoms relaxed it is, in GPa:

```
    18.6      8.4      7.8      0.0      1.1     -0.3
     8.4     17.8      4.8      0.2      0.2      0.5
     7.8      4.8     14.7      0.0      0.0      0.2
     0.0      0.2      0.0      3.4      0.8     -0.1
     1.1      0.2      0.0      0.8      7.6      0.0
    -0.3      0.5      0.2     -0.1      0.0      7.5
```

With the atoms clamped it is:

```
    64.5      9.6     29.0      0.0      2.1      0.4
     9.6     68.8     27.7      0.1      0.3     -0.5
    29.0     27.7     44.0      0.1      1.9     -0.1
     0.0      0.1      0.1     28.1     -0.2     -0.2
     2.1      0.3      1.9     -0.2     28.4      0.0
     0.4     -0.5     -0.1     -0.2      0.0     11.2
```

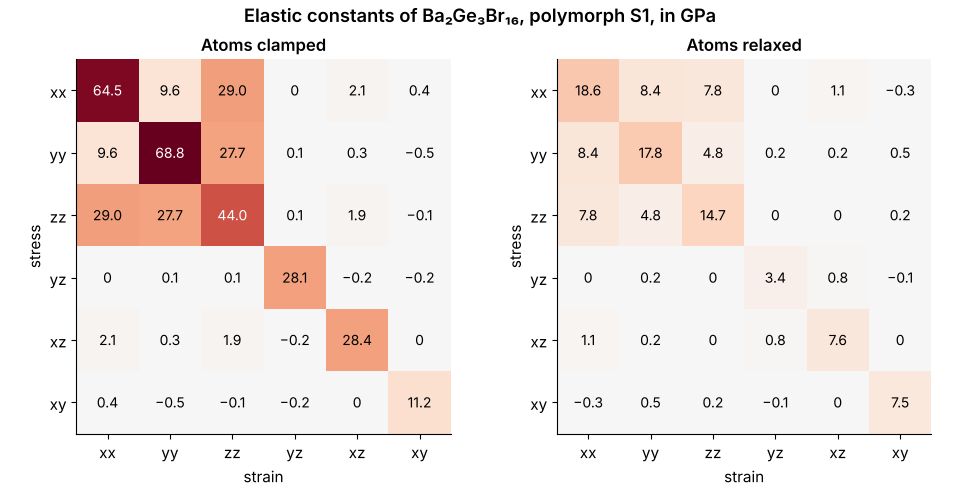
The elastic constants of polymorph S1 in GPa, with the atoms carried along by the strain (left) and after they relax (right). The atoms' own relaxation lowers the six diagonal constants by 33 to 88%.

The error bar of a constant is taken as the root of the summed squares of the fit's scatter, the change with the mesh and the change with the size of the strain, which is √(0.14² + 0.26² + 0.02²) = 0.30 GPa. A constant with an index of 1, 2 or 3 also has the noise in the pressure, which makes √(0.30² + 0.02²) = 0.30 GPa. It covers those alone, as far as the runs here test them. It leaves out the cutoff, the Fourier grids, the limit on forces, the stress left in the unstrained cell, the functional's error and the effect of temperature.

A crystal is mechanically stable if every strain costs energy, which needs all six eigenvalues to be positive in Kelvin's form, where each shear's row and column is multiplied by √2. They are 6.5, 8.0, 11.5, 15.0, 15.5 and 31.5 GPa. It is mechanically stable, since the tensor's least eigenvalue is 6.5 GPa, for a strain in the proportions ε₁ = 0.09, ε₂ = −0.06, ε₃ = −0.05, ε₄ = 1, ε₅ = −0.2, ε₆ = 0.05. This tests uniform strains only. The atoms relax within each strained cell's own size and symmetry, so an unstable vibration need not show.

### A polycrystal's moduli

The compliance is the tensor's inverse. In 1/TPa it is:

```
   82.44   -29.66   -34.21     3.53   -11.64     5.96
  -29.66    72.37    -7.77    -4.15     2.74    -5.40
  -34.21    -7.77    88.90    -0.27     4.95    -3.56
    3.53    -4.15    -0.27   300.54   -30.36     6.48
  -11.64     2.74     4.95   -30.36   136.84    -2.04
    5.96    -5.40    -3.56     6.48    -2.04   134.47
```

Voigt's bound gives every grain the same strain. With A = C₁₁ + C₂₂ + C₃₃ = 51.0, B = C₁₂ + C₁₃ + C₂₃ = 21.0 and D = C₄₄ + C₅₅ + C₆₆ = 18.5 GPa, the bulk modulus is (A + 2B)/9 = 10.3 GPa and the shear modulus (A − B + 3D)/15 = 5.7 GPa. Reuss's bound gives every grain the same stress. The same sums of the compliance are A′ = 243.72, B′ = -71.64 and D′ = 571.85 per TPa, so the bulk modulus is 1/(A′ + 2B′) = 10.0 GPa and the shear modulus 15/(4A′ − 4B′ + 3D′) = 5.0 GPa.

Hill's means of the two bounds are K = 10.1 GPa and G = 5.4 GPa. Young's modulus is then 9KG/(3K + G) = 13.7 GPa, and Poisson's ratio (3K − 2G)/(6K + 2G) = 0.275. The universal index of anisotropy comes from the ratios of the bounds, as 5 × 5.696/5.039 + 10.331/9.956 − 6 = 0.69, where an isotropic solid has 0.

Pugh's ratio K/G is 1.89. The larger it is, the more easily the crystal shears for its resistance to compression.

### How it depends on direction

Written with four indices, C_ijkl is the entry of Voigt's matrix, and S_ijkl is that of the compliance above, halved for each of its two pairs of indices that is a shear. Along a unit vector n, Young's modulus is 1/(S_ijkl n_i n_j n_k n_l), and the linear compressibility, by which a pressure shortens that direction, is S_ijkk n_i n_j. The shear modulus and Poisson's ratio also depend on a second direction at right angles, so the table has their ranges. The squares of the three sound speeds are the eigenvalues of C_ijkl n_j n_l over the density. The directions are those of the conventional cell.

| direction | Young's modulus (GPa) | linear compressibility (1/TPa) | shear modulus (GPa) | Poisson's ratio | sound speeds (km/s) |
| --- | --- | --- | --- | --- | --- |
| [1 0 0] | 12.1 | 18.57 | 7.2 to 7.5 | 0.35 to 0.42 | 1.37, 1.38, 2.18 |
| [0 1 0] | 13.8 | 34.94 | 3.3 to 7.5 | 0.11 to 0.41 | 0.93, 1.38, 2.13 |
| [0 0 1] | 11.8 | 46.78 | 3.3 to 6.6 | 0.10 to 0.34 | 0.93, 1.32, 1.97 |
| [1 1 0] | 17.3 | 25.32 | 4.6 to 5.3 | 0.16 to 0.40 | 1.11, 1.26, 2.31 |
| [1 −1 0] | 17.5 | 28.32 | 3.9 to 4.8 | 0.16 to 0.34 | 1.06, 1.15, 2.29 |
| [1 0 1] | 11.4 | 44.87 | 3.4 to 7.3 | 0.11 to 0.38 | 0.94, 1.35, 2.00 |
| [1 0 −1] | 14.9 | 42.16 | 3.7 to 4.6 | 0.17 to 0.20 | 1.03, 1.11, 2.12 |
| [0 1 1] | 10.6 | 45.86 | 3.9 to 6.9 | 0.20 to 0.32 | 1.03, 1.34, 1.92 |
| [0 1 −1] | 10.2 | 44.87 | 4.2 to 6.4 | 0.25 to 0.29 | 1.08, 1.30, 1.95 |
| [1 1 1] | 11.2 | 43.71 | 3.7 to 7.0 | 0.18 to 0.34 | 1.00, 1.33, 2.01 |
| [1 1 −1] | 13.6 | 40.95 | 3.9 to 5.1 | 0.12 to 0.33 | 1.01, 1.18, 2.12 |
| [1 −1 1] | 9.4 | 43.65 | 4.4 to 7.5 | 0.24 to 0.35 | 1.10, 1.37, 1.91 |
| [1 −1 −1] | 12.6 | 41.97 | 4.4 to 4.7 | 0.12 to 0.35 | 1.09, 1.14, 2.06 |

Over all directions, given as Cartesian unit vectors, Young's modulus runs from 8.6 GPa along (0.11, -0.66, 0.74) to 18.3 GPa along (0.76, 0.13, 0.64), and the linear compressibility runs from 18.29 per TPa along (0.99, 0.09, 0.07) to 47.08 per TPa along (-0.07, -0.03, 1.00). The shear modulus runs from 3.3 to 7.8 GPa, and Poisson's ratio from -0.01 to 0.58.

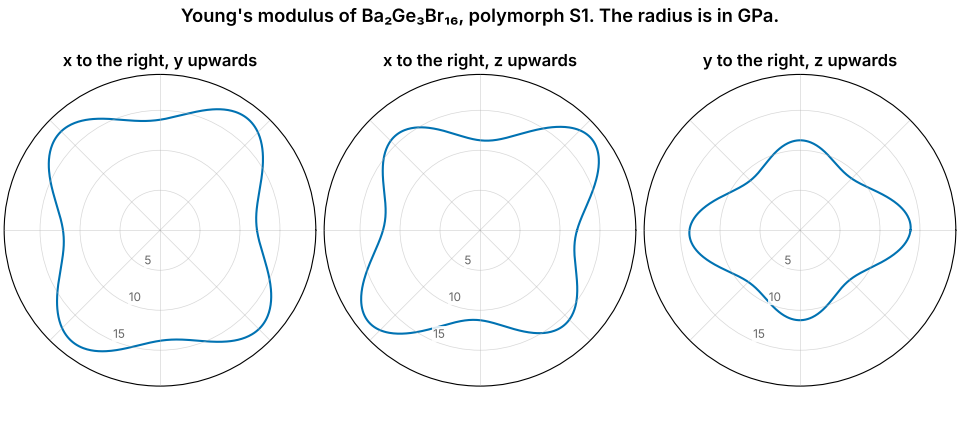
Young's modulus of polymorph S1 along each direction in the three Cartesian planes. An isotropic solid would give three equal circles. Over all directions, in these planes or not, it runs from 8.6 to 18.3 GPa.

### Sound and the Debye temperature

With the standard atomic masses, the cell's 3542.02 u in 1496.62 Å³ make a density ρ of 3.930 g/cm³. In a polycrystal the longitudinal speed is √((K + 4G/3)/ρ) = 2.098 km/s and the transverse √(G/ρ) = 1.169 km/s. With these as v_l and v_t, Debye's mean speed is v = [(2/v_t³ + 1/v_l³)/3]^(−1/3) = 1.301 km/s. Averaging the single crystal's own 1/v³ over directions gives 1.286 km/s instead. With 42 atoms in the cell, Debye's wave number is k_D = (6π² N/V)^(1/3) = 1.1845 per Å, and the Debye temperature is ħ k_D v/k_B = 118 K. It governs the lattice's heat capacity at low temperatures, and ignores the optical branches.

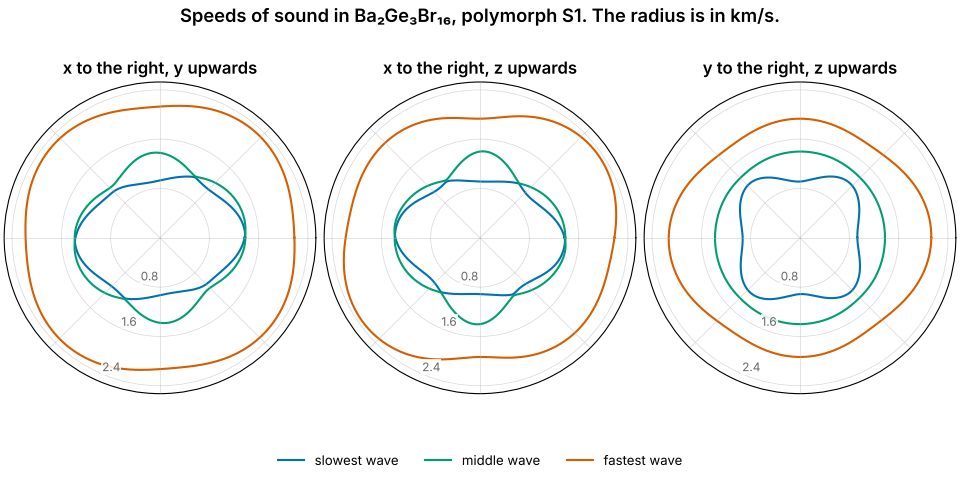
The phase speeds of the three sound waves of polymorph S1 along each direction in the three Cartesian planes. In these planes the slowest falls to 0.91 km/s, and the fastest reaches 2.34 km/s.

For error bars, the working above was repeated on 1,000 tensors. In each, every independent constant was shifted by a Gaussian draw with a standard deviation of 0.30 GPa. The noise in the pressure, 0.02 GPa, was drawn once for all the constants whose indices are both at most 3, and separately for each that has one such index. Half the range that holds the middle 68% of the results gives K = 10.1 ± 0.1 GPa, G = 5.4 ± 0.1 GPa, a Young's modulus of 13.7 ± 0.3 GPa, a Poisson's ratio of 0.275 ± 0.006, a longitudinal speed of 2.10 ± 0.01 km/s, a transverse speed of 1.17 ± 0.01 km/s and a Debye temperature of 118 ± 1 K. These leave out the uncertainty of Hill's mean itself, which the bounds put within ±0.2 GPa for K and ±0.3 GPa for G.

### Films

A film that is held to a substrate has an equal strain e in its plane and no stress on its faces. Its energy per volume is M e², where M is the plane's biaxial modulus, and its strain along the normal is proportional to e. The tensor gives these for the low-index planes:

| plane | biaxial modulus (GPa) | normal strain over e | energy at a misfit of 2% (meV/atom) |
| --- | --- | --- | --- |
| (1 0 0) | 14.4 | -0.83 | 1.3 |
| (0 1 0) | 19.4 | -0.75 | 1.7 |
| (0 0 1) | 21.1 | -0.86 | 1.9 |
| (1 1 0) | 19.6 | -0.58 | 1.7 |
| (1 0 1) | 17.7 | -0.63 | 1.6 |
| (1 0 −1) | 14.3 | -0.87 | 1.3 |
| (1 −1 0) | 20.7 | -0.57 | 1.8 |
| (0 1 1) | 17.2 | -0.94 | 1.5 |
| (0 1 −1) | 18.1 | -0.87 | 1.6 |
| (1 1 1) | 20.1 | -0.58 | 1.8 |
| (1 1 −1) | 19.6 | -0.59 | 1.7 |
| (1 −1 1) | 20.0 | -0.64 | 1.8 |
| (1 −1 −1) | 20.9 | -0.60 | 1.9 |

### How far to trust it

These are the constants of a perfect crystal at 0 K without vibrations. Warming usually softens a crystal, and pores soften a polycrystal much more. No error bar here covers the functional's own error. The cell has no centre of inversion, so a strain may polarise it. These constants are at zero electric field, and the sound speeds leave out the stiffening that such a polarisation would bring.

Further known sources of error: a numerical error that none of the above covers.

## Ideal strength of Ba2Ge3Br16, polymorph S1

The ideal strength is the highest stress that a perfect crystal bears before it gives way. A real one fails at its flaws far sooner, but the ideal strength sets the limit, and shows which bonds go first and whether shear or tension is the easier way to fail.

The settings and the unstrained structure are those of the elastic constants: VASP with plane waves up to 600 eV and r²SCAN+rVV10, in a cell of 42 atoms with a 2×2×1 k-mesh. There is no spin polarisation or spin–orbit coupling. A load is applied in steps, each to the last one's relaxed cell. One strain is imposed, and the other five and the atoms relax until those stresses match the unstrained cell's, to forces under 10 meV/Å, or 20 after eight points. A relaxation starts from a guess in the open learned potential PET-OMat, where that stays near the start. That guess could break a bond too soon, so where the stress falls by over 3% straight after its highest, the step is done again without it. A load ends once its stress has fallen by about 2% from its highest, or after twelve steps, or at a step that doesn't settle. So only the first peak is found, which may be a slip or a change of structure rather than a fracture. The first pull is across the most widely spaced planes. The shear slides the most widely spaced planes along their shortest repeat, in one sense only. The cell keeps whatever symmetry the load leaves it, so a weaker way of failing that breaks that symmetry, or needs a larger cell, would be missed. The numbers of k-points and of points in the Fourier grids stay as they were, so along a stretch the k-mesh gets finer and the grids coarser.

For each point the listings have VASP's last cycle, its energy in eV and its stress, and then the largest force. The stress is in kbar, in the order xx, yy, zz, xy, yz, zx, and is positive in compression. In the tables it is multiplied by −0.1 and resolved on the load. It is the true stress, and the strain is the engineering one. Normal stresses first have the finite basis's offset taken off, which is 0.037 GPa, with tension positive, times the unstrained volume over the cell's own. The unstrained cell keeps a stress of 0.013 -0.005 -0.001 -0.004 0.010 0.000 GPa, with tension positive and in the order xx, yy, zz, yz, xz, xy. Indices are the conventional cell's, and Cartesian directions refer to the frame that has x along a and y along b. The unstrained cell's last point was:

```
DAV:  14    -0.657287626538E+03    0.62573E-09   -0.12974E-09   848   0.270E-04
   1 F= -.65728763E+03 E0= -.65728763E+03  d E =-.801139E-24
  in kB      -0.50572    -0.32661    -0.36624     0.00166     0.04098    -0.09752
```

Gaps are followed on the k-mesh alone, whose points are in the calculated cell's reciprocal vectors, so the true one may be smaller.

The levels, in eV, are:

```
on the mesh  k = 0.0000 0.0000 0.0000  highest filled -0.7181  lowest empty 1.9097
```

The gap is 1.9097 − (-0.7181) = 2.6278 eV.

### The pull across (0 0 1)

In Cartesian axes the pull is along (0.00, 0.00, 1.00). Each step adds a strain of 4% to the last cell. Step 3, where the stress falls, started without a guess.

Step 1:

```
point 1
DAV:  12    -0.656979097502E+03    0.36046E-06   -0.77248E-07  1280   0.491E-03
   1 F= -.65697910E+03 E0= -.65697910E+03  d E =-.386022E-23
  in kB     -10.61593   -10.05846   -16.26612     0.05404    -0.00249    -0.73725
  largest force 423.8 meV/Å
point 2
DAV:  12    -0.657201920120E+03    0.75397E-06   -0.25442E-06  1240   0.951E-03
   1 F= -.65720192E+03 E0= -.65720192E+03  d E =-.353419E-16
  in kB      -0.13050     0.20068    -4.57347     0.00756     0.01762    -0.02530
  largest force 45.7 meV/Å
point 3
DAV:  11    -0.657206975596E+03    0.60332E-06   -0.12192E-06  1152   0.738E-03
   1 F= -.65720698E+03 E0= -.65720698E+03  d E =-.521685E-27
  in kB      -0.48244    -0.33892    -4.67033     0.01248     0.03434    -0.08687
  largest force 30.8 meV/Å
point 4
DAV:   8    -0.657207943342E+03    0.91295E-06   -0.16015E-05  2264   0.124E-02
   1 F= -.65720794E+03 E0= -.65720794E+03  d E =-.627836E-21
  in kB      -0.63074    -0.47222    -4.73654     0.01232     0.03248    -0.12096
  largest force 28.4 meV/Å
point 5
DAV:   7    -0.657208297415E+03    0.57133E-06   -0.35536E-06  1336   0.104E-02
   1 F= -.65720830E+03 E0= -.65720830E+03  d E =-.151659E-18
  in kB      -0.45216    -0.27919    -4.55345     0.00166     0.04755    -0.11299
  largest force 10.1 meV/Å
point 6
DAV:   7    -0.657208374413E+03    0.66659E-06   -0.26331E-06  1192   0.122E-02
   1 F= -.65720837E+03 E0= -.65720837E+03  d E =-.489431E-18
  in kB      -0.51436    -0.30160    -4.56700     0.00363     0.04157    -0.08679
  largest force 6.2 meV/Å
```

The last point's cell, positions and forces are:

```
  volume of cell :     1532.91
      direct lattice vectors                 reciprocal lattice vectors
    -8.131582097  0.003005544 -0.008674992    -0.122957688 -0.000077035 -0.018409146
     0.003647852 -8.287308660  0.010314728    -0.000032919 -0.120680085 -0.010954357
    -3.404245311 -2.063781603 22.746145613    -0.000046879  0.000054696  0.043961439

 POSITION                                       TOTAL-FORCE (eV/Angst)
 -----------------------------------------------------------------------------------
     -2.71783     -7.04637     17.18999        -0.003762     -0.003159     -0.000830
     -1.32712     -2.93596      5.35318         0.003322     -0.000184     -0.001286
    -10.83438     -2.89398     22.53555         0.003382      0.005096      0.001010
     -6.79102     -2.88531     17.18010         0.004902      0.001150     -0.001336
     -5.38592     -7.06107      5.35243        -0.004795      0.001071     -0.000488
     -6.76996     -7.04597     22.55798         0.004505      0.003155      0.001176
     -2.71149     -3.74275     13.32084        -0.000528      0.000308     -0.001000
     -8.08221     -4.63244     10.24493        -0.000821      0.000291     -0.001421
     -4.01621     -5.28112     10.24957        -0.000840     -0.000720     -0.000797
     -6.77381     -6.16384     13.32133        -0.000484     -0.000237     -0.000652
     -8.60824     -2.96065     15.80637        -0.000503     -0.000532     -0.001393
     -4.92397     -2.88298     15.82617         0.002648      0.000208     -0.000082
    -10.78737     -5.20708     18.54403        -0.000086      0.001179      0.000990
    -10.85546     -8.91296     18.49829        -0.000880     -0.000198      0.001945
     -3.57040     -7.11163      6.73002         0.000028     -0.000940      0.001402
     -7.25433     -7.07392      6.70376        -0.002753     -0.000151      0.000550
     -1.29281     -4.81672      4.05244         0.001879     -0.000446     -0.001917
     -1.41813     -1.08261      4.01465         0.000943      0.000825     -0.000354
     -8.61848     -7.05162     21.21444        -0.001489     -0.000773     -0.000880
     -4.91964     -7.02185     21.21598         0.001122     -0.000918     -0.001560
     -7.46333     -7.24417      1.10819        -0.000640      0.000600      0.000890
     -7.40036     -2.69205      1.11489        -0.000781     -0.001654      0.000112
     -9.46037     -7.88758      9.21252        -0.000587      0.000215      0.000439
     -5.39465     -2.02527      9.20427        -0.000380     -0.000397      0.000280
     -8.15361     -1.13370     12.27529        -0.000438     -0.000705      0.001134
     -4.08419     -8.77468     12.28736        -0.000495      0.000262      0.001466
     -4.53461     -6.96476     15.81572        -0.002400      0.000842     -0.000519
     -8.98272     -7.04458     15.82697         0.000527     -0.000176      0.000220
     -6.79004     -9.30347     18.50848         0.000710      0.000554      0.001131
     -6.72801     -4.72291     18.54105         0.001529     -0.001122      0.000643
     -7.64177     -2.83021      6.71725         0.003194      0.001162     -0.000006
     -3.19152     -2.95865      6.70943        -0.000126     -0.000008      0.000643
     -5.42426     -0.62884      4.00490        -0.000631     -0.001186      0.000150
     -5.40421     -5.17975      4.05074        -0.000310      0.000975     -0.000358
     -4.55034     -2.93044     21.19983        -0.001284     -0.001169     -0.000395
     -8.98074     -2.87339     21.19865         0.000968     -0.000983     -0.001040
     -3.38315     -3.12257      1.14037        -0.001045      0.000607      0.001001
     -3.34634     -6.85644      1.11950        -0.001088     -0.001955      0.000463
     -9.89859     -6.57344     12.31261        -0.000604     -0.000931     -0.000492
     -2.26919     -2.43685     10.21617        -0.000809     -0.001270      0.000780
     -5.83566     -3.33225     12.30967        -0.000236      0.000707     -0.000324
     -6.33273     -7.47955     10.21870        -0.000866      0.000611      0.000704
 -----------------------------------------------------------------------------------
    total drift:                               -0.002367     -0.030658      0.013675
```

The levels, in eV, are:

```
on the mesh  k = 0.0000 0.0000 0.0000  highest filled -0.8587  lowest empty 1.7734
```

The gap is 1.7734 − (-0.8587) = 2.6321 eV.

Step 2:

```
point 1
DAV:  12    -0.656742757017E+03    0.83561E-07   -0.94163E-07  1280   0.593E-03
   1 F= -.65674276E+03 E0= -.65674276E+03  d E =-.138739E-17
  in kB     -10.02515    -9.52593   -19.88950     0.03711     0.00665    -0.65376
  largest force 441.1 meV/Å
point 2
DAV:  11    -0.656973527337E+03    0.41684E-07   -0.32774E-06  1288   0.805E-03
   1 F= -.65697353E+03 E0= -.65697353E+03  d E =-.952237E-24
  in kB       0.14689     0.28952    -7.55516    -0.01270     0.02111    -0.06595
  largest force 42.6 meV/Å
point 3
DAV:  11    -0.656980434803E+03   -0.15126E-05   -0.21006E-06  1168   0.756E-03
   1 F= -.65698043E+03 E0= -.65698043E+03  d E =-.121454E-17
  in kB      -0.39051    -0.14876    -7.90400    -0.00674     0.01590    -0.05594
  largest force 29.9 meV/Å
point 4
DAV:   9    -0.656982406217E+03   -0.11453E-05   -0.99842E-06  1720   0.146E-02
   1 F= -.65698241E+03 E0= -.65698241E+03  d E =-.943005E-18
  in kB      -0.73916    -0.52653    -7.94621     0.01004     0.04435    -0.12423
  largest force 25.7 meV/Å
point 5
DAV:   8    -0.656983114582E+03   -0.76286E-06   -0.16316E-05  2184   0.126E-02
   1 F= -.65698311E+03 E0= -.65698311E+03  d E =-.870575E-19
  in kB      -0.41833    -0.28077    -7.57059     0.00698     0.04201    -0.12446
  largest force 29.2 meV/Å
point 6
DAV:   8    -0.656983865041E+03    0.13092E-06   -0.12768E-06  1136   0.638E-03
   1 F= -.65698387E+03 E0= -.65698387E+03  d E =-.185794E-18
  in kB      -0.38178    -0.23101    -7.56836    -0.00263     0.04301    -0.08196
  largest force 12.4 meV/Å
point 7
DAV:   8    -0.656984302339E+03    0.11790E-05   -0.62140E-06  1440   0.103E-02
   1 F= -.65698430E+03 E0= -.65698430E+03  d E =-.506585E-18
  in kB      -0.40924    -0.20058    -7.48763    -0.00195     0.04777    -0.08077
  largest force 24.6 meV/Å
point 8
DAV:   7    -0.656984686890E+03    0.10224E-05   -0.46000E-06  1488   0.134E-02
   1 F= -.65698469E+03 E0= -.65698469E+03  d E =-.325797E-18
  in kB      -0.54478    -0.33914    -7.62345     0.00579     0.03068    -0.09079
  largest force 9.2 meV/Å
```

The last point's cell, positions and forces are:

```
  volume of cell :     1579.85
      direct lattice vectors                 reciprocal lattice vectors
    -8.052676216  0.002356119 -0.006119019    -0.124168857 -0.000080134 -0.017745386
     0.002938040 -8.293066837  0.016891167    -0.000027215 -0.120604299 -0.010622904
    -3.379808481 -2.083116352 23.658763127    -0.000032095  0.000086085  0.042270631

 POSITION                                       TOTAL-FORCE (eV/Angst)
 -----------------------------------------------------------------------------------
     -2.68810     -7.05809     17.80454        -0.000292     -0.001118      0.001786
     -1.33618     -2.95490      5.70374        -0.000364      0.000404     -0.002675
    -10.72624     -2.90639     23.35215        -0.002229     -0.007105      0.005482
     -6.71777     -2.90010     17.79572         0.001902     -0.000483     -0.000295
     -5.35660     -7.05135      5.71008         0.002708      0.005608     -0.001184
     -6.69807     -7.06595     23.37449        -0.002760      0.004659     -0.000514
     -2.68332     -3.75863     13.82950        -0.000401     -0.000850     -0.000724
     -8.00703     -4.65981     10.72688        -0.000662     -0.000213      0.000377
     -3.98029     -5.29859     10.73098        -0.000678      0.000088      0.000265
     -6.70758     -6.18861     13.83166         0.000183      0.000387     -0.000121
     -8.54048     -2.96619     16.42526         0.001608      0.000400      0.000193
     -4.86835     -2.91087     16.41817        -0.001326      0.000978      0.002131
    -10.68461     -5.22717     19.17237         0.000123     -0.000764      0.000325
    -10.73307     -8.92122     19.12249        -0.000015      0.000170     -0.000829
     -3.53442     -7.12193      7.08086         0.000350      0.000117      0.001430
     -7.20551     -7.06356      7.08779         0.001239      0.000395     -0.000965
     -1.33451     -4.83045      4.39635         0.000404     -0.000084      0.001900
     -1.40188     -1.12729      4.32971         0.000177     -0.000595      0.000924
     -8.54043     -7.05724     22.02114        -0.000879      0.000355     -0.001187
     -4.85323     -7.06291     22.02387         0.001750     -0.000020     -0.002040
     -7.35642     -7.25934      1.04124         0.000345      0.000312     -0.001952
     -7.33670     -2.66855      1.04188         0.000097     -0.000237     -0.001861
     -9.38636     -7.91037      9.67436        -0.000680     -0.000999      0.000865
     -5.36149     -2.05049      9.66347        -0.000221      0.000606      0.000654
     -8.08885     -1.14716     12.76096         0.000325     -0.000177      0.000182
     -4.05974     -8.80289     12.77862         0.000184     -0.000308      0.000121
     -4.51068     -6.99141     16.43411         0.000464     -0.000477     -0.000888
     -8.89102     -7.04521     16.42153        -0.001122     -0.001680      0.000953
     -6.70700     -9.32721     19.13552         0.000372      0.000976      0.000369
     -6.66022     -4.72905     19.16944         0.000153      0.000494      0.001282
     -7.56517     -2.86326      7.06560        -0.001629     -0.000253      0.000758
     -3.18344     -2.94022      7.08332         0.001754     -0.000960     -0.000910
     -5.42083     -0.59133      4.32762        -0.000536     -0.000663     -0.000274
     -5.35877     -5.18106      4.39418        -0.000657     -0.000157      0.001304
     -4.51687     -2.92970     22.00650         0.001159      0.000276     -0.001892
     -8.87985     -2.90388     22.00360        -0.000371     -0.000104     -0.002431
     -3.31191     -3.13715      1.06299        -0.000108      0.000922     -0.001179
     -3.32699     -6.83714      1.05163         0.000488      0.000674     -0.001410
     -9.81239     -6.59053     12.81431        -0.000711      0.000171      0.000240
     -2.25509     -2.45133     10.68271        -0.000076      0.000090      0.000889
     -5.78819     -3.35783     12.80998        -0.000288     -0.000363     -0.000014
     -6.27982     -7.50901     10.68963         0.000219     -0.000472      0.000915
 -----------------------------------------------------------------------------------
    total drift:                               -0.002307     -0.001774      0.007268
```

The levels, in eV, are:

```
on the mesh  k = 0.0000 0.0000 0.0000  highest filled -1.0425  lowest empty 1.6050
```

The gap is 1.6050 − (-1.0425) = 2.6475 eV.

Step 3:

```
point 1
DAV:  12    -0.656405202200E+03    0.49757E-06   -0.12242E-06  1280   0.584E-03
   1 F= -.65640520E+03 E0= -.65640520E+03  d E =-.559373E-11
  in kB      -9.42457    -9.01882   -21.89911     0.01733     0.00860    -0.56353
  largest force 465.3 meV/Å
point 2
DAV:  11    -0.656663742969E+03    0.14951E-05   -0.29111E-06  1280   0.809E-03
   1 F= -.65666374E+03 E0= -.65666374E+03  d E =-.507613E-22
  in kB       0.53992     0.44033    -8.29028     0.01352     0.01102    -0.04523
  largest force 59.4 meV/Å
point 3
DAV:  10    -0.656676122116E+03   -0.39101E-06   -0.29152E-06  1328   0.759E-03
   1 F= -.65667612E+03 E0= -.65667612E+03  d E =-.291807E-17
  in kB      -0.29824    -0.06246    -8.86902    -0.00623     0.03257    -0.05588
  largest force 25.7 meV/Å
point 4
DAV:  13    -0.656693337295E+03    0.68632E-06   -0.28689E-06  1248   0.116E-02
   1 F= -.65669334E+03 E0= -.65669334E+03  d E =-.195298E-16
  in kB      -0.93048    -0.57492    -8.68470     0.01210     0.02484    -0.09404
  largest force 51.7 meV/Å
point 5
DAV:  13    -0.656709182110E+03   -0.11231E-05   -0.17113E-05  2000   0.114E-02
   1 F= -.65670918E+03 E0= -.65670918E+03  d E =-.141324E-18
  in kB      -1.06116    -0.69762    -7.32044    -0.01693     0.00827    -0.11191
  largest force 44.1 meV/Å
point 6
DAV:  13    -0.656731005948E+03   -0.57686E-06   -0.30406E-06  1328   0.922E-03
   1 F= -.65673101E+03 E0= -.65673101E+03  d E =-.217621E-21
  in kB      -0.59393    -0.39796    -5.67540    -0.01884     0.03113    -0.19696
  largest force 38.0 meV/Å
point 7
DAV:  12    -0.656745597673E+03    0.52630E-06   -0.13352E-05  2144   0.948E-03
   1 F= -.65674560E+03 E0= -.65674560E+03  d E =-.986774E-23
  in kB       0.26894     0.20921    -4.24986     0.01235     0.05304    -0.21145
  largest force 71.7 meV/Å
point 8
DAV:  13    -0.656756597135E+03   -0.20686E-06   -0.13321E-06  1280   0.749E-03
   1 F= -.65675660E+03 E0= -.65675660E+03  d E =-.151454E-22
  in kB       0.23302     0.14030    -3.21331     0.00016     0.10446    -0.17380
  largest force 58.2 meV/Å
point 9
DAV:  12    -0.656757888578E+03    0.35535E-06   -0.14039E-06  1224   0.778E-03
   1 F= -.65675789E+03 E0= -.65675789E+03  d E =-.214093E-25
  in kB      -0.42013    -0.19343    -2.69196     0.01602     0.02594    -0.18829
  largest force 57.0 meV/Å
point 10
DAV:  14    -0.656759789983E+03   -0.11927E-05   -0.20462E-06  1096   0.854E-03
   1 F= -.65675979E+03 E0= -.65675979E+03  d E =-.238563E-22
  in kB      -0.71320    -0.32337    -3.47159     0.00618     0.04862    -0.04553
  largest force 37.8 meV/Å
point 11
DAV:  11    -0.656759841989E+03   -0.18850E-05   -0.52363E-06  1416   0.991E-03
   1 F= -.65675984E+03 E0= -.65675984E+03  d E =-.111421E-23
  in kB      -0.40516    -0.29073    -2.76164    -0.00056     0.04663    -0.01741
  largest force 46.8 meV/Å
point 12
DAV:   8    -0.656760848929E+03   -0.24656E-06   -0.14882E-05  2176   0.114E-02
   1 F= -.65676085E+03 E0= -.65676085E+03  d E =-.196808E-23
  in kB      -0.43212    -0.29343    -2.92301     0.00447     0.00965    -0.05285
  largest force 48.4 meV/Å
point 13
DAV:   7    -0.656761257566E+03    0.15518E-05   -0.49130E-06  1544   0.103E-02
   1 F= -.65676126E+03 E0= -.65676126E+03  d E =-.126352E-22
  in kB      -0.53352    -0.36354    -2.94128     0.00157     0.06319    -0.10406
  largest force 24.2 meV/Å
point 14
DAV:   8    -0.656761638567E+03   -0.35028E-06   -0.16406E-06  1144   0.678E-03
   1 F= -.65676164E+03 E0= -.65676164E+03  d E =-.529288E-22
  in kB      -0.48529    -0.21057    -2.87521    -0.00764     0.07481    -0.09455
  largest force 18.4 meV/Å
```

The last point's cell, positions and forces are:

```
  volume of cell :     1673.05
      direct lattice vectors                 reciprocal lattice vectors
    -8.148733595 -0.000355980  0.017228502    -0.122755287 -0.000120724 -0.017423112
     0.000083583 -8.345230738  0.057234978    -0.000017571 -0.119902911 -0.010788112
    -3.492953141 -2.215100235 24.625099926     0.000085924  0.000278769  0.040646236

 POSITION                                       TOTAL-FORCE (eV/Angst)
 -----------------------------------------------------------------------------------
     -2.78005     -7.17667     18.35034         0.004960     -0.008527      0.001285
     -1.39500     -3.07434      6.60640         0.002249      0.009194     -0.004505
    -10.88631     -2.97816     23.60548        -0.006764      0.009156      0.014416
     -6.85220     -2.98961     18.33803         0.009934     -0.003494      0.007929
     -5.46703     -7.17660      6.64501        -0.003558      0.003635     -0.002987
     -6.80666     -7.14958     23.63151        -0.012000     -0.008731      0.002875
     -2.77616     -3.87152     14.50953         0.003220      0.000939      0.002311
     -8.17146     -4.77767     11.47006         0.000237     -0.001099      0.001164
     -4.09803     -5.42098     11.46591         0.001261     -0.000083      0.000426
     -6.85000     -6.29139     14.53449         0.000902      0.002483      0.004614
     -8.67207     -3.08128     16.97021        -0.001727      0.000991     -0.000934
     -4.98130     -2.98711     16.98927         0.000281      0.001055     -0.001878
    -10.84978     -5.32926     19.71296        -0.002344      0.001871     -0.001489
    -10.93064     -9.04388     19.68850        -0.001880      0.002285     -0.000861
     -3.64660     -7.30723      8.01009        -0.003681      0.000036     -0.000873
     -7.33063     -7.17603      8.00373        -0.000774     -0.001158      0.001368
     -1.36817     -4.98367      5.35467        -0.002875     -0.004206     -0.000204
     -1.48549     -1.27334      5.20350        -0.001673     -0.002393      0.000455
     -8.66314     -7.15091     22.30060         0.000230      0.001227     -0.001466
     -4.95955     -7.15355     22.28764         0.008568      0.001462     -0.005682
     -7.38218     -7.24475      0.35593         0.001012     -0.000709     -0.003454
     -7.38815     -2.61218      0.31839         0.000833      0.000805     -0.004433
     -9.54213     -8.06965     10.48569         0.002510     -0.000602     -0.001744
     -5.46805     -2.14283     10.43613         0.000458     -0.001136     -0.000674
     -8.21997     -1.23679     13.49505         0.001561      0.001397      0.000157
     -4.14432     -8.93840     13.53755         0.000463      0.000149      0.000807
     -4.60375     -7.09355     16.98768        -0.000438      0.002139      0.000465
     -9.06021     -7.19369     17.01516        -0.000540      0.001532      0.001494
     -6.85731     -9.45530     19.69771        -0.001445     -0.000325     -0.002712
     -6.77913     -4.82590     19.69957        -0.002572     -0.001923     -0.001360
     -7.72463     -2.93197      7.98900         0.000050     -0.001903      0.002973
     -3.26017     -3.05614      7.96219         0.000422     -0.001933      0.006451
     -5.56588     -0.64340      5.20063        -0.002685      0.000379      0.000588
     -5.43778     -5.27715      5.37748        -0.003814     -0.001537     -0.001029
     -4.59567     -2.98374     22.25987         0.003892      0.000214     -0.000840
     -9.03924     -2.98529     22.26107         0.003706     -0.000473     -0.003862
     -3.30581     -3.07352      0.32807         0.000087     -0.000812     -0.002729
     -3.30964     -6.78818      0.33784        -0.000077      0.001458     -0.001093
     -9.98634     -6.72147     13.54147        -0.001412      0.000811      0.001458
     -2.32985     -2.56115     11.43485         0.000790     -0.001125     -0.003280
     -5.91296     -3.45328     13.51306         0.000592      0.000998      0.000509
     -6.40401     -7.63811     11.47943         0.002041     -0.002046     -0.003656
 -----------------------------------------------------------------------------------
    total drift:                               -0.043093     -0.021744     -0.032032
```

The levels, in eV, are:

```
on the mesh  k = 0.0000 0.0000 0.0000  highest filled -1.3722  lowest empty 1.3973
```

The gap is 1.3973 − (-1.3722) = 2.7695 eV.

The table follows the longest of each kind of bond that the unstrained crystal has, which are the contacts within 1.2 times an atom's nearest distance and under 1 Å longer than the sum of the covalent radii, or else under 1.1 times that sum, counting only a cation's distances to anions. Together, the steps are:

| strain (%) | stress (GPa) | energy (meV/atom) | volume (Å³/atom) | space group | gap on the mesh (eV) | longest Ba–Br (Å) | longest Ge–Br (Å) |
| --- | --- | --- | --- | --- | --- | --- | --- |
| 0.00 | -0.001 | 0.00 | 35.634 | P1 | 2.628 | 3.578 | 2.307 |
| 4.00 | 0.420 | 1.89 | 36.498 | P1 | 2.632 | 3.663 | 2.306 |
| 8.16 | 0.727 | 7.21 | 37.616 | P1 | 2.647 | 3.751 | 2.306 |
| 12.49 | 0.254 | 12.52 | 39.834 | P1 | 2.769 | 3.629 | 2.307 |

In the relaxed steps the other five stresses stay within 0.008 GPa of the unstrained cell's. The first step's rise in stress over its strain is 10.5 GPa, where the elastic tensor, calculated separately, gives 11.2 for a very small one. The work of a step is the mean of stress times volume at its two ends, times its logarithmic strain, summed over the components. Up to step 2 that comes to 7.0 meV per atom, against a rise in energy of 7.2.

The highest stress is 0.73 GPa, at step 2, so the peak lies at a strain between 4.0 and 12.5%. If the curve bends downwards, no step rises by more than the one before it, so the peak is at most 2 × 0.727 − 0.420 = 1.03 GPa. The strength is then 0.73 to 1.03 GPa. At step 3 the bond that has stretched most in proportion, which need not be the longest, is Ba–Br, from 3.57 Å at rest to 3.63.

### The shear on (0 0 −1) along [−1 0 0]

In Cartesian axes the plane's normal is (0.00, 0.00, -1.00), and the side that it faces slides along (-1.00, 0.00, 0.00). Each step adds a strain of 5.3% to the last cell. Step 2, where the stress falls, started without a guess.

Step 1:

```
point 1
DAV:  12    -0.656907677511E+03    0.44834E-06   -0.21054E-06  1296   0.756E-03
   1 F= -.65690768E+03 E0= -.65690768E+03  d E =-.406495E-14
  in kB      -0.45005    -0.36026     0.34429     0.02106     0.14858   -15.14440
  largest force 958.0 meV/Å
point 2
DAV:  10    -0.657185123393E+03   -0.14885E-05   -0.17479E-05  2040   0.122E-02
   1 F= -.65718512E+03 E0= -.65718512E+03  d E =-.193572E-21
  in kB       0.84676    -0.33844     0.52205    -0.10718    -0.09505    -3.38574
  largest force 116.5 meV/Å
point 3
DAV:  10    -0.657192590492E+03   -0.33324E-07   -0.33451E-06  1288   0.837E-03
   1 F= -.65719259E+03 E0= -.65719259E+03  d E =-.225223E-18
  in kB      -0.56098    -0.30911    -0.22344     0.08956    -0.03517    -3.77046
  largest force 43.9 meV/Å
point 4
DAV:  10    -0.657195794815E+03   -0.27866E-06   -0.25543E-06  1112   0.931E-03
   1 F= -.65719579E+03 E0= -.65719579E+03  d E =-.869565E-21
  in kB      -0.97004    -0.30869    -0.58409     0.00157     0.02291    -3.75970
  largest force 42.7 meV/Å
point 5
DAV:   8    -0.657197450975E+03    0.13417E-05   -0.17813E-05  2040   0.116E-02
   1 F= -.65719745E+03 E0= -.65719745E+03  d E =-.262645E-18
  in kB      -0.59799    -0.30512    -0.50765    -0.01818     0.02823    -3.46923
  largest force 20.3 meV/Å
point 6
DAV:   8    -0.657197846418E+03    0.76646E-06   -0.15209E-05  2312   0.131E-02
   1 F= -.65719785E+03 E0= -.65719785E+03  d E =-.617240E-19
  in kB      -0.28714    -0.34612    -0.35599    -0.01405     0.06657    -3.24538
  largest force 49.7 meV/Å
point 7
DAV:   8    -0.657198129980E+03    0.37046E-06   -0.71421E-06  1656   0.125E-02
   1 F= -.65719813E+03 E0= -.65719813E+03  d E =-.203369E-18
  in kB      -0.43972    -0.36132    -0.32899     0.00776     0.04190    -3.43118
  largest force 13.1 meV/Å
point 8
DAV:   8    -0.657198433709E+03    0.39116E-07   -0.76804E-07  1112   0.575E-03
   1 F= -.65719843E+03 E0= -.65719843E+03  d E =-.124022E-18
  in kB      -0.35740    -0.37035    -0.23136     0.02508     0.06433    -3.41672
  largest force 23.0 meV/Å
point 9
DAV:   7    -0.657198872656E+03    0.12428E-05   -0.34885E-06  1216   0.114E-02
   1 F= -.65719887E+03 E0= -.65719887E+03  d E =-.106828E-18
  in kB      -0.35162    -0.33735    -0.26808     0.00982     0.05896    -3.42109
  largest force 19.7 meV/Å
```

The last point's cell, positions and forces are:

```
  volume of cell :     1503.90
      direct lattice vectors                 reciprocal lattice vectors
    -8.185243566  0.007269304 -0.004236271    -0.122164726 -0.000212395 -0.012630658
     0.007918633 -8.328232880  0.063456645    -0.000100479 -0.120165457 -0.012057253
    -2.278721724 -2.213293031 22.077195808    -0.000023153  0.000345352  0.045327840

 POSITION                                       TOTAL-FORCE (eV/Angst)
 -----------------------------------------------------------------------------------
     -1.93260     -7.18643     16.76135        -0.003355      0.002757      0.012639
     -0.92810     -2.99481      5.16280         0.009670     -0.002236     -0.010144
     -9.88344     -2.99740     21.89954        -0.003067     -0.002300      0.007629
     -6.02364     -2.97663     16.73050        -0.009146      0.012679      0.011940
     -5.02228     -7.14757      5.19287        -0.005706      0.012248     -0.005206
     -5.77463     -7.18383     21.93231        -0.012413     -0.000810      0.007827
     -2.04370     -3.83287     12.96469         0.001223     -0.001252      0.000141
     -7.54986     -4.76977      9.96353        -0.002298     -0.000188     -0.000501
     -3.45936     -5.39469      9.97922        -0.001689     -0.002644     -0.001313
     -6.13843     -6.29247     12.98239         0.001384      0.000597     -0.000328
     -7.85183     -3.07897     15.36693        -0.003928     -0.001535     -0.006052
     -4.16366     -2.97029     15.37685         0.006621     -0.004450     -0.004568
    -10.00716     -5.32916     18.09862         0.001836     -0.000970     -0.001469
     -1.93444     -9.06443     18.06366         0.000241      0.001017     -0.001260
     -3.20770     -7.25838      6.57357         0.006830     -0.000228      0.003576
     -6.89221     -7.19901      6.53268        -0.004104     -0.001959      0.004138
     -0.87968     -4.84694      3.81390        -0.000826     -0.002109     -0.001443
     -1.07845     -1.08493      3.91982         0.001138     -0.002012      0.003702
     -7.66434     -7.14596     20.64678        -0.004173      0.000088     -0.005393
     -3.95159     -7.10795     20.56481         0.009673      0.001769     -0.005687
     -7.60926     -7.26496      1.23708         0.001858      0.002806      0.003082
     -7.50200     -2.70170      1.05393         0.000164     -0.000520     -0.000680
     -9.00598     -8.02057      8.96133        -0.000513     -0.001073     -0.000892
     -4.90842     -2.15925      8.92207        -0.001234      0.000168     -0.000508
     -7.59205     -1.21362     11.91142         0.001393     -0.001769      0.000100
     -3.49359     -8.92229     11.97417         0.001254      0.000168      0.000601
     -3.76651     -7.07795     15.40726        -0.004165     -0.000431     -0.005475
     -8.26307     -7.19614     15.39540         0.006877     -0.002270     -0.002956
     -6.02167     -9.41477     18.08120         0.002060     -0.003008     -0.003116
     -5.92954     -4.81548     18.08621         0.001343     -0.000890      0.000672
     -7.28243     -2.90458      6.51873         0.002696      0.000513      0.004317
     -2.78158     -3.09700      6.52111        -0.004033     -0.001665      0.004790
     -5.08271     -0.64398      3.74407         0.002369     -0.001720     -0.001156
     -5.04091     -5.20735      3.98950         0.000326     -0.002765      0.002916
     -3.58820     -3.02409     20.61980        -0.008575     -0.000221     -0.007845
     -8.06392     -2.91320     20.52732         0.008547      0.001213     -0.006946
     -3.47748     -3.13817      1.22788         0.001882      0.002465      0.003408
     -3.43660     -6.90074      1.06858         0.002218      0.001832     -0.000840
     -9.35615     -6.70360     12.01829        -0.001315     -0.000124      0.000189
     -1.68928     -2.56421      9.89000         0.000555      0.000576      0.000394
     -5.26976     -3.42818     11.99817        -0.002015     -0.000836      0.000821
     -5.77871     -7.60881      9.92018         0.000397     -0.000910      0.000898
 -----------------------------------------------------------------------------------
    total drift:                               -0.009624      0.029024      0.031943
```

The levels, in eV, are:

```
on the mesh  k = 0.0000 0.0000 0.0000  highest filled -0.6843  lowest empty 1.8840
```

The gap is 1.8840 − (-0.6843) = 2.5683 eV.

Step 2:

```
point 1
DAV:  12    -0.656654194620E+03    0.94624E-06   -0.14666E-06  1280   0.629E-03
   1 F= -.65665419E+03 E0= -.65665419E+03  d E =-.123951E-28
  in kB      -0.03562    -0.22925     1.82043     0.19217     0.10536   -18.32985
  largest force 977.6 meV/Å
point 2
DAV:  11    -0.656952317065E+03   -0.24897E-06   -0.62086E-06  1600   0.896E-03
   1 F= -.65695232E+03 E0= -.65695232E+03  d E =-.364082E-19
  in kB       0.76654    -0.14636     0.68758    -0.08441    -0.06535    -6.20646
  largest force 122.4 meV/Å
point 3
DAV:  10    -0.656978027609E+03    0.64810E-06   -0.27899E-06  1280   0.818E-03
   1 F= -.65697803E+03 E0= -.65697803E+03  d E =-.181247E-15
  in kB      -0.62542    -0.32065    -0.14333     0.07070    -0.06238    -5.72740
  largest force 58.8 meV/Å
point 4
DAV:  13    -0.656998305214E+03    0.23115E-06   -0.19291E-06  1144   0.101E-02
   1 F= -.65699831E+03 E0= -.65699831E+03  d E =-.620010E-16
  in kB      -1.59106    -0.36790    -1.05640     0.02668     0.03143    -4.84991
  largest force 129.6 meV/Å
point 5
DAV:  13    -0.657016663773E+03   -0.10971E-05   -0.24323E-06  1248   0.885E-03
   1 F= -.65701666E+03 E0= -.65701666E+03  d E =-.424824E-18
  in kB      -1.05725    -0.25518    -1.23483     0.07212     0.03371    -3.77194
  largest force 87.3 meV/Å
point 6
DAV:  15    -0.657044190934E+03   -0.13139E-05   -0.89317E-07  1008   0.687E-03
   1 F= -.65704419E+03 E0= -.65704419E+03  d E =-.903267E-22
  in kB      -0.18676    -0.40873    -0.93072    -0.04580     0.06244    -2.70053
  largest force 66.4 meV/Å
point 7
DAV:  11    -0.657063455783E+03    0.11736E-05   -0.54352E-06  1488   0.105E-02
   1 F= -.65706346E+03 E0= -.65706346E+03  d E =-.960225E-22
  in kB      -0.06532    -0.64263    -0.33276    -0.02748     0.10826    -2.13323
  largest force 73.1 meV/Å
point 8
DAV:  12    -0.657079204679E+03    0.50356E-06   -0.26429E-06  1240   0.846E-03
   1 F= -.65707920E+03 E0= -.65707920E+03  d E =-.184612E-23
  in kB      -0.03796    -0.36676    -0.07196    -0.01622    -0.01485    -1.52029
  largest force 107.8 meV/Å
point 9
DAV:  15    -0.657090652352E+03   -0.81808E-06   -0.10199E-06   992   0.768E-03
   1 F= -.65709065E+03 E0= -.65709065E+03  d E =-.442957E-25
  in kB      -0.74478    -0.38900    -0.32159     0.10576    -0.04750    -0.35261
  largest force 53.3 meV/Å
point 10
DAV:  12    -0.657099640331E+03   -0.18907E-05   -0.30285E-06  1232   0.894E-03
   1 F= -.65709964E+03 E0= -.65709964E+03  d E =-.168853E-26
  in kB      -0.75421    -0.06775    -0.43840     0.14217    -0.07677     0.72501
  largest force 128.8 meV/Å
point 11
DAV:   8    -0.657103955069E+03    0.16676E-05   -0.20753E-05  2512   0.183E-02
   1 F= -.65710396E+03 E0= -.65710396E+03  d E =-.102476E-26
  in kB      -0.97002    -0.42840    -0.65718    -0.06923     0.04904     1.27705
  largest force 58.7 meV/Å
point 12
DAV:  11    -0.657102000293E+03   -0.19174E-05   -0.81933E-07  1144   0.569E-03
   1 F= -.65710200E+03 E0= -.65710200E+03  d E =-.130625E-25
  in kB      -0.42985    -0.30330    -0.26014    -0.03807     0.14097     0.79867
  largest force 72.4 meV/Å
point 13
DAV:   9    -0.657106108384E+03   -0.87323E-06   -0.14580E-05  2088   0.110E-02
   1 F= -.65710611E+03 E0= -.65710611E+03  d E =-.213117E-26
  in kB      -0.30947    -0.35834    -0.39661     0.02869     0.07058     0.98861
  largest force 36.7 meV/Å
point 14
DAV:  10    -0.657107060786E+03   -0.73121E-06   -0.22672E-06  1240   0.837E-03
   1 F= -.65710706E+03 E0= -.65710706E+03  d E =-.404208E-27
  in kB      -0.66072    -0.30216    -0.34615     0.06140    -0.01033     1.47706
  largest force 33.0 meV/Å
point 15
DAV:  10    -0.657108402295E+03   -0.10892E-05   -0.40677E-06  1416   0.103E-02
   1 F= -.65710840E+03 E0= -.65710840E+03  d E =-.370054E-29
  in kB      -0.67114    -0.22847    -0.32509     0.05134    -0.03708     2.07910
  largest force 25.6 meV/Å
point 16
DAV:  10    -0.657110630045E+03   -0.98065E-06   -0.26773E-06  1304   0.915E-03
   1 F= -.65711063E+03 E0= -.65711063E+03  d E =-.100331E-11
  in kB      -0.50694    -0.28344    -0.33819    -0.03821     0.01885     2.57259
  largest force 62.7 meV/Å
point 17
DAV:  11    -0.657111617090E+03   -0.16055E-06   -0.12887E-06  1104   0.600E-03
   1 F= -.65711162E+03 E0= -.65711162E+03  d E =-.204042E-12
  in kB      -0.21627    -0.30175    -0.37023    -0.08334     0.08394     2.52822
  largest force 24.9 meV/Å
point 18
DAV:   9    -0.657110830950E+03    0.20137E-05   -0.47771E-06  1464   0.100E-02
   1 F= -.65711083E+03 E0= -.65711083E+03  d E =-.300787E-11
  in kB      -0.53347    -0.36775    -0.37073     0.03027     0.07020     2.20366
  largest force 46.7 meV/Å
point 19
DAV:  10    -0.657111618080E+03   -0.18359E-05   -0.66973E-06  1592   0.102E-02
   1 F= -.65711162E+03 E0= -.65711162E+03  d E =-.201136E-12
  in kB      -0.20206    -0.28441    -0.34972    -0.08321     0.08008     2.52804
  largest force 25.5 meV/Å
```

The last point's cell, positions and forces are:

```
  volume of cell :     1533.09
      direct lattice vectors                 reciprocal lattice vectors
    -8.222796349 -0.014582879 -0.004254286    -0.121610191  0.000104505 -0.006039215
    -0.011263635 -8.345995067  0.082390896     0.000218998 -0.119938278 -0.012159218
    -1.112413114 -2.268979149 22.361128467    -0.000023944  0.000441940  0.044764115

 POSITION                                       TOTAL-FORCE (eV/Angst)
 -----------------------------------------------------------------------------------
     -1.43394     -7.18112     16.94145         0.007830      0.018086     -0.008709
     -7.85493     -3.03336      5.34710         0.003191      0.012754      0.016307
     -1.55550     -3.03749     22.06724         0.015135      0.000045     -0.005865
     -5.53949     -3.00734     16.90284        -0.003951      0.005734     -0.015863
     -3.78712     -7.18673      5.40014        -0.011793     -0.014794      0.001371
     -5.66689     -7.21557     22.10134        -0.004185     -0.009880      0.016614
     -1.32208     -3.97569     13.16376         0.003393      0.006228      0.008076
     -6.68886     -4.86678     10.09212        -0.001710      0.001570     -0.002287
     -2.57999     -5.52123     10.11208        -0.002936      0.001490     -0.001213
     -5.44230     -6.34709     13.17567         0.003715     -0.001570      0.004409
     -7.34529     -3.12025     15.52712        -0.009705      0.000026     -0.006283
     -3.64078     -2.97729     15.58929         0.009812     -0.004428     -0.002543
     -1.37524     -5.31656     18.26441        -0.003581      0.003156      0.010550
     -1.46910     -9.04490     18.26222         0.001262     -0.004354      0.009689
     -2.00317     -7.38796      6.79606        -0.000827      0.000507     -0.000403
     -5.69839     -7.21691      6.69631         0.002078      0.005523     -0.002278
     -7.81552     -4.84187      3.93633         0.002273     -0.002338      0.002898
     -7.94468     -1.10053      4.14270         0.001208     -0.008155      0.014334
     -7.49514     -7.12674     20.74067        -0.014801      0.002449     -0.012781
     -3.78714     -7.15255     20.80438         0.012339     -0.006109     -0.000643
     -0.48705     -7.32393      1.21962        -0.003391      0.004453     -0.003558
     -0.46851     -2.71927      0.87915        -0.003545     -0.005085     -0.005456
     -7.99738     -8.20241      9.14019         0.002243     -0.003104      0.004167
     -3.87315     -2.21817      9.10031         0.009813      0.001452      0.006972
     -6.72707     -1.33044     12.14854        -0.004555      0.002076      0.000586
     -2.63014     -9.00918     12.23175        -0.001955     -0.000572      0.001720
     -3.23582     -7.09760     15.55920        -0.016610     -0.001252     -0.005970
     -7.75503     -7.22764     15.62852         0.017370     -0.006155     -0.002217
     -5.59260     -9.47229     18.28448         0.006072      0.000484      0.001717
     -5.47541     -4.85266     18.24903         0.000280     -0.003241      0.006056
     -6.04112     -3.00929      6.71614        -0.005377     -0.002494     -0.001938
     -1.52189     -3.14013      6.67580         0.003547     -0.000253     -0.002344
     -3.83708     -0.63035      3.88274        -0.005478     -0.000355      0.005584
     -3.70808     -5.24127      4.21569        -0.005327     -0.003354      0.013284
     -3.38570     -2.94252     20.71068        -0.022374     -0.000190     -0.012319
     -7.89996     -2.96350     20.76552         0.016718     -0.004092     -0.008411
     -4.58112     -3.14249      1.15414         0.000751      0.006788     -0.010697
     -4.60022     -6.87564      0.95010         0.006190      0.003989     -0.014554
     -8.53814     -6.81652     12.15481        -0.001479      0.000746     -0.001614
     -0.77553     -2.64562     10.13286        -0.002623      0.000856      0.001877
     -4.42031     -3.54053     12.13056         0.001498      0.000064      0.000727
     -4.89468     -7.73126     10.16477        -0.000514      0.003299      0.001006
 -----------------------------------------------------------------------------------
    total drift:                                0.015998      0.030148     -0.031718
```

The levels, in eV, are:

```
on the mesh  k = 0.5000 0.5000 0.0000  highest filled -0.9150  lowest empty 2.0589
on the mesh  k = 0.0000 0.0000 0.0000  highest filled -0.9220  lowest empty 1.7958
```

The gap is 1.7958 − (-0.9150) = 2.7108 eV.

The table follows the longest of each kind of bond that the unstrained crystal has, which are the contacts within 1.2 times an atom's nearest distance and under 1 Å longer than the sum of the covalent radii, or else under 1.1 times that sum, counting only a cation's distances to anions. Together, the steps are:

| strain (%) | stress (GPa) | energy (meV/atom) | volume (Å³/atom) | space group | gap on the mesh (eV) | longest Ba–Br (Å) | longest Ge–Br (Å) |
| --- | --- | --- | --- | --- | --- | --- | --- |
| 0.00 | 0.010 | 0.00 | 35.634 | P1 | 2.628 | 3.578 | 2.307 |
| 5.30 | 0.342 | 2.11 | 35.807 | P1 | 2.568 | 3.589 | 2.301 |
| 10.73 | -0.253 | 4.19 | 36.502 | P1 | 2.711 | 3.597 | 2.311 |

In the relaxed steps the other five stresses stay within 0.030 GPa of the unstrained cell's. The first step's rise in stress over its strain is 6.3 GPa, where the elastic tensor, calculated separately, gives 7.3 for a very small one. The work of a step is the mean of stress times volume at its two ends, times its logarithmic strain, summed over the components. Up to step 1 that comes to 2.1 meV per atom, against a rise in energy of 2.1.

The highest stress is 0.34 GPa, at step 1, so the peak lies at a strain between 0.0 and 10.7%. If the curve bends downwards, no step rises by more than the one before it, so the peak is at most 2 × 0.342 − 0.010 = 0.67 GPa. The strength is then 0.34 to 0.67 GPa. At step 2 the bond that has stretched most in proportion, which need not be the longest, is Ba–Br, from 3.36 Å at rest to 3.39.

### All the loads

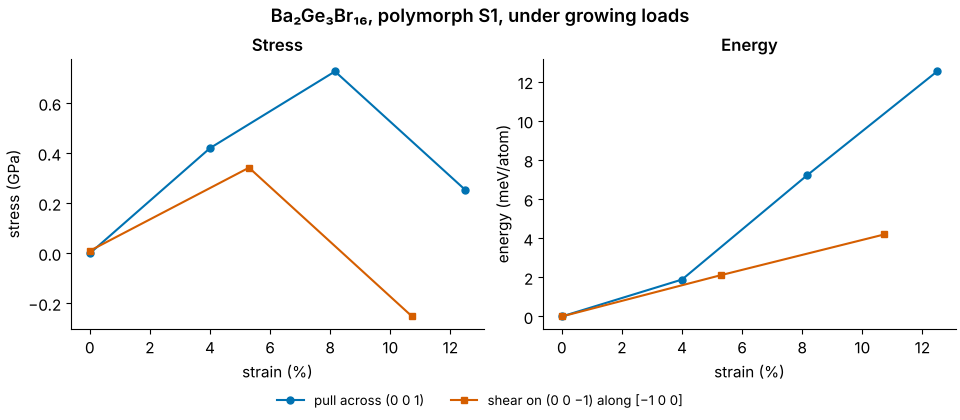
The stress (left) and the energy (right) of polymorph S1 along each load, with the other strains and the atoms relaxed at every step. A curve's peak, which lies near its highest point, is its ideal strength.

In the shear on (0 0 −1) along [−1 0 0], step 2 stopped short of the limits, with a force of 26 meV/Å. These strengths are for a perfect crystal at 0 K, with its symmetry kept, and along these loads alone. The weakest direction may be another, and vibrations and flaws would lower them all. Their ranges come from the steps' size alone, and leave out the k-mesh and the functional's error.

## Vibrations at the zone centre, in DFT: polymorph S1 of Ba2Ge3Br16

### The relaxed cell

Frequencies are curvatures of the energy at its minimum, and a low one moves a lot with a small error in the structure. So the cell and the atoms were relaxed again with the settings that give the forces: r²SCAN+rVV10 in our DFT code, with projector-augmented waves up to 500 eV and a mesh of 3×3×1 k-points through Γ. All the runs here are without spin polarisation or spin–orbit coupling. Our DFT code's steps follow, between which the energy can also shift slightly as the basis follows the cell. The aim was forces under 0.004 eV/Å and stresses under 0.01 GPa.

| Step | Energy above the lowest (meV/atom) | Largest force component (eV/Å) | Pressure (GPa) |
| --- | --- | --- | --- |
| 1 | 0.117 | 0.0392 | -0.092 |
| 2 | 0.052 | 0.0448 | 0.067 |
| 3 | 0.037 | 0.0260 | 0.001 |
| 4 | 0.020 | 0.0178 | -0.012 |
| 5 | 0.000 | 0.0022 | -0.002 |

The volume went from 35.648 to 35.490 Å³ per atom. The total energy at rest is -3310.3704 eV per atom, which compares only with runs of the same build and settings. The space group is P1 and the point group 1. The gap on this mesh is 2.65 eV. The primitive cell that it returned, averaged over that symmetry, has these vectors, as rows in Å. They fix the Cartesian axes x, y and z of every tensor below:

```
 8.2189   0.0005   0.0017
-0.0001   8.2899  -0.0025
-3.4604  -2.0458  21.8774
```

| Atom | Fractional coordinates in the primitive cell |
| --- | --- |
| Ge1 | 0.98096 0.33770 0.75865 |
| Ge2 | 0.93596 0.70525 0.23080 |
| Ge3 | 0.08274 0.89843 0.99299 |
| Ge4 | 0.48088 0.84073 0.75861 |
| Ge5 | 0.43614 0.20724 0.23094 |
| Ge6 | 0.58265 0.39636 0.99299 |
| Br1 | 0.91090 0.69209 0.58743 |
| Br2 | 0.19209 0.55197 0.44822 |
| Br3 | 0.69200 0.47301 0.44851 |
| Br4 | 0.41074 0.40196 0.58743 |
| Br5 | 0.23376 0.81392 0.69605 |
| Br6 | 0.68478 0.82756 0.69802 |
| Br7 | 0.01591 0.57593 0.81989 |
| Br8 | 1.00346 0.12629 0.81825 |
| Br9 | 0.68313 0.21703 0.29372 |
| Br10 | 0.23191 0.21972 0.29140 |
| Br11 | 0.92002 0.46229 0.17238 |
| Br12 | 0.89485 0.91710 0.17147 |
| Br13 | 0.33075 0.37811 0.93269 |
| Br14 | 0.78325 0.38666 0.93243 |
| Br15 | 0.09955 0.14148 0.05117 |
| Br16 | 0.11508 0.68603 0.05212 |
| Br17 | 0.00599 0.14624 0.40218 |
| Br18 | 0.50655 0.85598 0.40193 |
| Br19 | 0.22512 0.99593 0.54112 |
| Br20 | 0.72509 0.07495 0.54113 |
| Br21 | 0.73390 0.33415 0.69606 |
| Br22 | 0.18485 0.32011 0.69806 |
| Br23 | 0.50435 0.08173 0.81817 |
| Br24 | 0.51497 0.63287 0.81989 |
| Br25 | 0.18298 0.73627 0.29327 |
| Br26 | 0.73283 0.71233 0.29167 |
| Br27 | 0.40970 0.96568 0.17153 |
| Br28 | 0.40696 0.42175 0.17271 |
| Br29 | 0.83109 0.87638 0.93259 |
| Br30 | 0.28368 0.88779 0.93257 |
| Br31 | 0.60199 0.63804 0.05211 |
| Br32 | 0.61354 0.18257 0.05143 |
| Ba1 | 0.00897 0.33943 0.54153 |
| Ba2 | 0.90823 0.81612 0.44800 |
| Ba3 | 0.50890 0.73172 0.54142 |
| Ba4 | 0.40821 0.20847 0.44802 |

### Displaced cells and force constants

Each atom that symmetry doesn't relate to an earlier one was moved by 0.015 Å, in as many directions as its site's symmetry needs, and in both senses unless symmetry turns one into the other. That takes 252 cells, where there would be 252 without symmetry. Our DFT code returned these energies in eV (at zero smearing) and forces along x, y and z in eV/Å, with the shifts in Å:

```
at rest; energy -139035.558656
Ge1 -0.00190 0.00025 -0.00023
Ge2 -0.00009 0.00056 0.00037
Ge3 -0.00018 -0.00085 0.00152
Ge4 -0.00197 0.00072 -0.00070
Ge5 0.00040 0.00035 0.00043
Ge6 0.00001 -0.00062 0.00148
Br1 -0.00046 0.00019 0.00095
Br2 -0.00052 -0.00061 0.00048
Br3 -0.00053 0.00043 0.00029
Br4 -0.00055 -0.00018 0.00120
Br5 0.00041 -0.00020 -0.00041
Br6 0.00048 -0.00025 -0.00041
Br7 0.00074 -0.00019 0.00024
Br8 0.00051 0.00016 -0.00011
Br9 -0.00045 -0.00056 0.00004
Br10 0.00008 -0.00010 -0.00024
Br11 0.00002 -0.00068 0.00040
Br12 -0.00017 -0.00021 0.00033
Br13 0.00005 0.00065 -0.00012
Br14 -0.00023 0.00051 0.00025
Br15 0.00015 0.00018 -0.00005
Br16 0.00005 -0.00074 -0.00061
Br17 0.00028 0.00046 -0.00117
Br18 0.00033 -0.00048 -0.00221
Br19 0.00055 0.00030 -0.00008
Br20 0.00042 -0.00040 -0.00010
Br21 0.00041 0.00020 -0.00070
Br22 0.00048 0.00012 -0.00059
Br23 0.00035 -0.00055 0.00029
Br24 0.00091 -0.00033 0.00026
Br25 -0.00033 0.00048 0.00016
Br26 0.00003 0.00008 -0.00045
Br27 -0.00007 0.00043 0.00048
Br28 -0.00005 0.00040 0.00028
Br29 0.00020 0.00029 -0.00039
Br30 -0.00027 0.00034 -0.00020
Br31 0.00027 -0.00076 -0.00049
Br32 0.00046 0.00039 -0.00056
Ba1 0.00006 -0.00084 0.00023
Ba2 -0.00005 -0.00021 0.00010
Ba3 0.00030 0.00085 -0.00002
Ba4 -0.00011 0.00041 0.00005

Ge1 moved by 0.01500 0.00000 0.00000; energy -139035.556739
Ge1 -0.25377 0.00130 -0.00898
Ge2 -0.00010 0.00051 0.00027
Ge3 0.00238 -0.00071 0.00141
Ge4 0.00394 0.00036 -0.00033
Ge5 0.00041 0.00030 0.00029
Ge6 0.00196 -0.00050 0.00136
Br1 0.00089 0.00007 0.00057
Br2 -0.00071 -0.00063 0.00048
Br3 -0.00025 0.00031 0.00044
Br4 -0.00566 -0.00116 0.00199
Br5 -0.00206 -0.00026 -0.00181
Br6 -0.00193 -0.00017 0.00070
Br7 0.01314 0.00391 0.00332
Br8 0.01293 0.00149 -0.00081
Br9 -0.00048 -0.00054 0.00003
Br10 0.00009 -0.00008 -0.00022
Br11 0.00001 -0.00066 0.00042
Br12 -0.00017 -0.00021 0.00034
Br13 -0.00067 0.00056 0.00011
Br14 -0.00103 0.00038 0.00007
Br15 -0.00012 0.00019 -0.00002
Br16 -0.00022 -0.00078 -0.00059
Br17 0.00036 0.00067 -0.00076
Br18 0.00004 -0.00059 -0.00243
Br19 -0.00014 0.00102 0.00100
Br20 0.00102 -0.00122 -0.00195
Br21 0.11787 -0.00465 0.07387
Br22 0.11639 -0.00132 -0.06398
Br23 -0.00002 -0.00046 0.00023
Br24 0.00050 -0.00012 0.00010
Br25 -0.00029 0.00051 0.00021
Br26 0.00000 0.00009 -0.00042
Br27 -0.00007 0.00049 0.00053
Br28 -0.00005 0.00037 0.00033
Br29 -0.00016 0.00021 -0.00179
Br30 -0.00066 0.00027 0.00128
Br31 0.00003 -0.00074 -0.00043
Br32 0.00023 0.00036 -0.00055
Ba1 -0.00504 0.00023 -0.00564
Ba2 -0.00091 -0.00001 0.00022
Ba3 0.00163 0.00093 0.00105
Ba4 0.00068 0.00025 0.00008

Ge1 moved by -0.01500 0.00000 0.00000; energy -139035.556796
Ge1 0.25003 -0.00112 0.01993
Ge2 -0.00008 0.00060 0.00047
Ge3 -0.00273 -0.00100 0.00162
Ge4 -0.00788 0.00107 -0.00113
Ge5 0.00039 0.00039 0.00057
Ge6 -0.00194 -0.00074 0.00161
Br1 -0.00180 0.00030 0.00134
Br2 -0.00035 -0.00059 0.00049
Br3 -0.00080 0.00055 0.00013
Br4 0.00456 0.00085 0.00031
Br5 0.00289 -0.00014 0.00099
Br6 0.00288 -0.00034 -0.00152
Br7 -0.01176 -0.00515 -0.00349
Br8 -0.01189 -0.00027 -0.00005
Br9 -0.00042 -0.00058 0.00005
Br10 0.00007 -0.00012 -0.00027
Br11 0.00003 -0.00069 0.00038
Br12 -0.00017 -0.00022 0.00032
Br13 0.00077 0.00073 -0.00036
Br14 0.00058 0.00064 0.00042
Br15 0.00042 0.00017 -0.00009
Br16 0.00031 -0.00070 -0.00064
Br17 0.00019 0.00024 -0.00159
Br18 0.00063 -0.00036 -0.00198
Br19 0.00123 -0.00043 -0.00115
Br20 -0.00018 0.00043 0.00178
Br21 -0.12256 0.00540 -0.08053
Br22 -0.10992 0.00145 0.05810
Br23 0.00072 -0.00061 0.00035
Br24 0.00131 -0.00056 0.00043
Br25 -0.00038 0.00046 0.00010
Br26 0.00006 0.00008 -0.00048
Br27 -0.00007 0.00038 0.00043
Br28 -0.00006 0.00044 0.00024
Br29 0.00056 0.00037 0.00102
Br30 0.00013 0.00041 -0.00168
Br31 0.00052 -0.00078 -0.00054
Br32 0.00068 0.00042 -0.00057
Ba1 0.00518 -0.00189 0.00607
Ba2 0.00080 -0.00043 -0.00003
Ba3 -0.00105 0.00075 -0.00109
Ba4 -0.00091 0.00058 0.00002

Ge1 moved by 0.00000 0.01500 0.00000; energy -139035.556745
Ge1 -0.00083 -0.25511 -0.00287
Ge2 -0.00011 0.00056 0.00040
Ge3 -0.00021 0.00115 0.00135
Ge4 -0.00164 0.00729 -0.00083
Ge5 0.00035 0.00035 0.00049
Ge6 0.00019 0.00195 0.00161
Br1 -0.00036 -0.00016 0.00150
Br2 -0.00064 -0.00046 0.00041
Br3 -0.00042 0.00053 0.00026
Br4 -0.00041 -0.00080 -0.00119
Br5 0.00040 -0.00066 -0.00042
Br6 0.00017 -0.00037 -0.00030
Br7 0.00513 0.11726 0.07391
Br8 0.00170 0.11509 -0.06848
Br9 -0.00045 -0.00056 0.00003
Br10 0.00009 -0.00010 -0.00027
Br11 0.00004 -0.00069 0.00040
Br12 -0.00013 -0.00021 0.00033
Br13 -0.00004 -0.00247 -0.00018
Br14 -0.00042 -0.00260 0.00038
Br15 0.00014 -0.00014 -0.00019
Br16 0.00004 -0.00111 -0.00042
Br17 0.00025 0.00039 -0.00117
Br18 0.00037 -0.00051 -0.00222
Br19 0.00048 0.00027 0.00019
Br20 0.00025 -0.00042 0.00004
Br21 -0.00352 0.01447 -0.00401
Br22 -0.00242 0.01292 0.00133
Br23 0.00033 -0.00326 -0.00109
Br24 0.00087 -0.00303 0.00166
Br25 -0.00034 0.00048 0.00014
Br26 0.00003 0.00009 -0.00045
Br27 -0.00003 0.00042 0.00046
Br28 -0.00004 0.00041 0.00027
Br29 0.00025 -0.00057 -0.00028
Br30 -0.00024 -0.00052 -0.00013
Br31 0.00023 -0.00049 0.00019
Br32 0.00040 0.00080 -0.00138
Ba1 0.00060 -0.00092 0.00016
Ba2 -0.00005 -0.00023 -0.00008
Ba3 0.00011 0.00026 0.00013
Ba4 -0.00013 0.00069 0.00030

Ge1 moved by 0.00000 -0.01500 0.00000; energy -139035.556735
Ge1 -0.00327 0.25604 -0.00922
Ge2 -0.00007 0.00056 0.00035
Ge3 -0.00015 -0.00286 0.00167
Ge4 -0.00230 -0.00585 -0.00052
Ge5 0.00045 0.00035 0.00038
Ge6 -0.00017 -0.00319 0.00139
Br1 -0.00055 0.00055 0.00041
Br2 -0.00041 -0.00075 0.00056
Br3 -0.00063 0.00034 0.00032
Br4 -0.00067 0.00045 0.00358
Br5 0.00040 0.00026 -0.00042
Br6 0.00081 -0.00013 -0.00054
Br7 -0.00336 -0.11192 -0.06828
Br8 -0.00077 -0.12082 0.07348
Br9 -0.00045 -0.00056 0.00005
Br10 0.00007 -0.00010 -0.00022
Br11 0.00000 -0.00067 0.00040
Br12 -0.00021 -0.00022 0.00034
Br13 0.00010 0.00376 -0.00011
Br14 0.00000 0.00362 0.00008
Br15 0.00016 0.00051 0.00009
Br16 0.00006 -0.00037 -0.00081
Br17 0.00030 0.00052 -0.00118
Br18 0.00030 -0.00045 -0.00219
Br19 0.00062 0.00031 -0.00035
Br20 0.00058 -0.00039 -0.00024
Br21 0.00524 -0.01419 0.00331
Br22 0.00255 -0.01265 -0.00193
Br23 0.00037 0.00216 0.00165
Br24 0.00094 0.00238 -0.00116
Br25 -0.00033 0.00048 0.00017
Br26 0.00003 0.00008 -0.00046
Br27 -0.00011 0.00045 0.00050
Br28 -0.00007 0.00040 0.00030
Br29 0.00014 0.00115 -0.00048
Br30 -0.00029 0.00120 -0.00025
Br31 0.00032 -0.00101 -0.00116
Br32 0.00051 -0.00002 0.00026
Ba1 -0.00047 -0.00077 0.00034
Ba2 -0.00006 -0.00020 0.00027
Ba3 0.00048 0.00143 -0.00019
Ba4 -0.00009 0.00012 -0.00021

Ge1 moved by -0.00233 -0.00138 0.01475; energy -139035.556637
Ge1 0.02159 0.02760 -0.26775
Ge2 -0.00018 0.00050 0.00449
Ge3 -0.00053 -0.00105 0.00572
Ge4 -0.00251 0.00032 -0.00936
Ge5 0.00027 0.00042 0.00455
Ge6 -0.00039 -0.00086 0.00582
Br1 -0.00080 0.00211 0.00056
Br2 -0.00044 -0.00019 -0.00082
Br3 -0.00071 0.00078 -0.00089
Br4 0.00083 0.00022 -0.00021
Br5 0.00087 -0.00025 0.00161
Br6 0.00035 -0.00025 0.00181
Br7 0.00189 0.06237 0.06063
Br8 -0.00207 -0.08497 0.07219
Br9 -0.00052 -0.00069 -0.00053
Br10 0.00029 -0.00022 -0.00132
Br11 0.00015 -0.00168 -0.00081
Br12 -0.00035 0.00076 -0.00089
Br13 -0.00042 0.00086 0.00014
Br14 0.00056 0.00082 0.00056
Br15 0.00028 -0.00033 -0.00079
Br16 -0.00002 -0.00016 -0.00141
Br17 0.00030 0.00042 -0.00358
Br18 0.00021 -0.00083 -0.00434
Br19 0.00095 -0.00054 -0.00134
Br20 -0.00041 -0.00118 -0.00178
Br21 0.05673 -0.00432 0.05977
Br22 -0.07817 0.00021 0.06674
Br23 0.00046 0.00085 0.00283
Br24 0.00088 -0.00132 0.00261
Br25 -0.00040 0.00056 -0.00042
Br26 0.00026 0.00021 -0.00153
Br27 0.00002 -0.00055 -0.00072
Br28 -0.00018 0.00142 -0.00091
Br29 -0.00078 0.00030 -0.00161
Br30 0.00082 0.00043 -0.00183
Br31 0.00049 -0.00207 -0.00213
Br32 0.00035 0.00167 -0.00207
Ba1 -0.00011 -0.00204 0.00962
Ba2 0.00010 -0.00019 0.00324
Ba3 0.00023 0.00005 0.00041
Ba4 0.00010 0.00083 0.00375

Ge1 moved by 0.00233 0.00138 -0.01475; energy -139035.556632
Ge1 -0.02826 -0.02511 0.26759
Ge2 0.00000 0.00062 -0.00375
Ge3 0.00018 -0.00066 -0.00271
Ge4 -0.00141 0.00111 0.00796
Ge5 0.00053 0.00028 -0.00368
Ge6 0.00039 -0.00038 -0.00282
Br1 -0.00011 -0.00175 0.00135
Br2 -0.00061 -0.00103 0.00179
Br3 -0.00034 0.00008 0.00147
Br4 -0.00190 -0.00055 0.00255
Br5 -0.00006 -0.00015 -0.00243
Br6 0.00061 -0.00025 -0.00263
Br7 -0.00016 -0.06052 -0.05948
Br8 0.00324 0.08122 -0.07064
Br9 -0.00038 -0.00044 0.00062
Br10 -0.00013 0.00002 0.00083
Br11 -0.00011 0.00033 0.00161
Br12 0.00000 -0.00119 0.00155
Br13 0.00052 0.00044 -0.00039
Br14 -0.00100 0.00020 -0.00007
Br15 0.00002 0.00070 0.00069
Br16 0.00012 -0.00132 0.00019
Br17 0.00026 0.00050 0.00124
Br18 0.00046 -0.00012 -0.00007
Br19 0.00014 0.00113 0.00118
Br20 0.00125 0.00039 0.00159
Br21 -0.05790 0.00474 -0.06168
Br22 0.08352 -0.00015 -0.07007
Br23 0.00023 -0.00193 -0.00226
Br24 0.00093 0.00066 -0.00210
Br25 -0.00027 0.00040 0.00073
Br26 -0.00020 -0.00004 0.00063
Br27 -0.00016 0.00142 0.00168
Br28 0.00007 -0.00061 0.00148
Br29 0.00118 0.00028 0.00085
Br30 -0.00135 0.00025 0.00145
Br31 0.00006 0.00056 0.00115
Br32 0.00056 -0.00089 0.00094
Ba1 0.00026 0.00038 -0.00920
Ba2 -0.00021 -0.00024 -0.00305
Ba3 0.00035 0.00163 -0.00044
Ba4 -0.00032 -0.00001 -0.00366

Ge2 moved by 0.01500 0.00000 0.00000; energy -139035.556763
Ge1 -0.00192 0.00022 -0.00032
Ge2 -0.25244 0.00061 -0.01975
Ge3 -0.00031 0.00110 0.00176
Ge4 -0.00195 0.00070 -0.00084
Ge5 0.00598 0.00069 0.00087
Ge6 -0.00010 0.00129 0.00102
Br1 -0.00037 -0.00002 0.00135
Br2 0.00009 0.00021 -0.00137
Br3 -0.00123 -0.00032 0.00140
Br4 -0.00084 -0.00007 0.00097
Br5 0.00038 -0.00021 -0.00042
Br6 0.00048 -0.00026 -0.00039
Br7 0.00074 -0.00018 0.00027
Br8 0.00050 0.00016 -0.00010
Br9 -0.00285 -0.00059 -0.00140
Br10 -0.00225 -0.00026 0.00089
Br11 0.01288 -0.00358 -0.00196
Br12 0.01304 -0.00808 0.00660
Br13 0.00009 0.00039 -0.00007
Br14 -0.00023 0.00031 0.00029
Br15 0.00036 -0.00023 -0.00074
Br16 0.00033 -0.00193 -0.00069
Br17 0.00158 0.00053 -0.00160
Br18 -0.00470 0.00057 -0.00139
Br19 0.00082 0.00041 0.00007
Br20 0.00024 -0.00038 -0.00011
Br21 0.00046 0.00019 -0.00065
Br22 0.00045 0.00012 -0.00056
Br23 0.00035 -0.00050 0.00035
Br24 0.00091 -0.00035 0.00029
Br25 0.12275 0.00765 0.07975
Br26 0.10987 0.00388 -0.05918
Br27 -0.00036 0.00029 0.00037
Br28 -0.00033 0.00045 0.00014
Br29 0.00024 0.00008 -0.00036
Br30 -0.00026 0.00008 -0.00019
Br31 0.00052 -0.00185 -0.00037
Br32 0.00069 -0.00005 0.00022
Ba1 -0.00081 -0.00103 0.00037
Ba2 -0.00515 -0.00144 -0.00567
Ba3 0.00110 0.00100 0.00002
Ba4 0.00125 0.00036 0.00112

Ge2 moved by -0.01500 0.00000 0.00000; energy -139035.556766
Ge1 -0.00189 0.00027 -0.00013
Ge2 0.25212 0.00022 0.00919
Ge3 -0.00004 -0.00280 0.00129
Ge4 -0.00198 0.00074 -0.00057
Ge5 -0.00517 0.00001 0.00005
Ge6 0.00012 -0.00255 0.00195
Br1 -0.00055 0.00040 0.00053
Br2 -0.00113 -0.00142 0.00231
Br3 0.00018 0.00118 -0.00083
Br4 -0.00025 -0.00030 0.00141
Br5 0.00044 -0.00019 -0.00041
Br6 0.00047 -0.00024 -0.00044
Br7 0.00074 -0.00020 0.00021
Br8 0.00051 0.00015 -0.00011
Br9 0.00195 -0.00053 0.00147
Br10 0.00241 0.00005 -0.00139
Br11 -0.01291 0.00311 0.00338
Br12 -0.01323 0.00680 -0.00532
Br13 0.00001 0.00090 -0.00017
Br14 -0.00023 0.00071 0.00021
Br15 -0.00006 0.00059 0.00064
Br16 -0.00023 0.00044 -0.00054
Br17 -0.00102 0.00038 -0.00076
Br18 0.00538 -0.00148 -0.00292
Br19 0.00027 0.00018 -0.00023
Br20 0.00060 -0.00041 -0.00009
Br21 0.00036 0.00022 -0.00075
Br22 0.00051 0.00012 -0.00061
Br23 0.00035 -0.00060 0.00023
Br24 0.00090 -0.00030 0.00023
Br25 -0.11790 -0.00621 -0.07419
Br26 -0.11528 -0.00399 0.06298
Br27 0.00022 0.00056 0.00058
Br28 0.00022 0.00039 0.00041
Br29 0.00017 0.00049 -0.00041
Br30 -0.00028 0.00060 -0.00021
Br31 0.00002 0.00035 -0.00061
Br32 0.00023 0.00083 -0.00134
Ba1 0.00092 -0.00065 0.00011
Ba2 0.00501 0.00102 0.00590
Ba3 -0.00050 0.00072 -0.00006
Ba4 -0.00145 0.00044 -0.00103

Ge2 moved by 0.00000 0.01500 0.00000; energy -139035.556739
Ge1 -0.00195 0.00025 -0.00029
Ge2 0.00031 -0.25615 0.00303
Ge3 0.00179 -0.00061 0.00003
Ge4 -0.00199 0.00072 -0.00071
Ge5 0.00004 0.00768 0.00053
Ge6 0.00198 -0.00066 0.00292
Br1 -0.00044 0.00011 0.00094
Br2 -0.00035 -0.00062 0.00033
Br3 -0.00047 0.00040 0.00001
Br4 -0.00059 -0.00021 0.00121
Br5 0.00041 -0.00020 -0.00041
Br6 0.00047 -0.00025 -0.00039
Br7 0.00077 -0.00018 0.00027
Br8 0.00054 0.00015 -0.00008
Br9 -0.00041 -0.00112 0.00006
Br10 0.00040 -0.00029 -0.00038
Br11 -0.00258 0.11234 0.06694
Br12 -0.00654 0.11660 -0.07134
Br13 0.00021 0.00073 0.00034
Br14 -0.00050 0.00052 0.00029
Br15 -0.00117 0.00002 0.00097
Br16 -0.00183 -0.00059 0.00085
Br17 0.00020 0.00011 -0.00174
Br18 -0.00006 -0.00097 0.00019
Br19 0.00045 0.00040 -0.00005
Br20 0.00052 -0.00026 -0.00004
Br21 0.00042 0.00020 -0.00069
Br22 0.00047 0.00013 -0.00058
Br23 0.00038 -0.00054 0.00027
Br24 0.00093 -0.00033 0.00025
Br25 0.00553 0.01480 0.00487
Br26 0.00543 0.01271 -0.00389
Br27 0.00026 -0.00255 -0.00119
Br28 0.00025 -0.00258 0.00193
Br29 -0.00006 0.00027 -0.00041
Br30 -0.00012 0.00037 -0.00064
Br31 -0.00165 -0.00051 -0.00193
Br32 -0.00085 0.00034 -0.00161
Ba1 0.00004 -0.00085 0.00042
Ba2 -0.00069 -0.00035 0.00004
Ba3 0.00032 0.00114 -0.00027
Ba4 0.00009 -0.00019 -0.00006

Ge2 moved by 0.00000 -0.01500 0.00000; energy -139035.556721
Ge1 -0.00186 0.00025 -0.00016
Ge2 -0.00017 0.25758 0.00923
Ge3 -0.00214 -0.00106 0.00301
Ge4 -0.00195 0.00072 -0.00070
Ge5 0.00077 -0.00697 0.00028
Ge6 -0.00196 -0.00063 0.00003
Br1 -0.00048 0.00026 0.00095
Br2 -0.00069 -0.00061 0.00064
Br3 -0.00059 0.00046 0.00056
Br4 -0.00050 -0.00015 0.00119
Br5 0.00041 -0.00020 -0.00041
Br6 0.00048 -0.00026 -0.00044
Br7 0.00071 -0.00020 0.00021
Br8 0.00048 0.00016 -0.00013
Br9 -0.00047 0.00000 0.00003
Br10 -0.00027 0.00008 -0.00011
Br11 0.00291 -0.11990 -0.07129
Br12 0.00567 -0.11103 0.06689
Br13 -0.00011 0.00057 -0.00059
Br14 0.00004 0.00050 0.00021
Br15 0.00146 0.00033 -0.00108
Br16 0.00191 -0.00091 -0.00204
Br17 0.00036 0.00081 -0.00062
Br18 0.00072 0.00004 -0.00459
Br19 0.00065 0.00019 -0.00011
Br20 0.00031 -0.00054 -0.00016
Br21 0.00040 0.00020 -0.00071
Br22 0.00048 0.00012 -0.00059
Br23 0.00032 -0.00055 0.00030
Br24 0.00088 -0.00032 0.00027
Br25 -0.00708 -0.01400 -0.00523
Br26 -0.00456 -0.01248 0.00241
Br27 -0.00040 0.00342 0.00217
Br28 -0.00036 0.00338 -0.00134
Br29 0.00046 0.00031 -0.00036
Br30 -0.00041 0.00030 0.00024
Br31 0.00221 -0.00098 0.00099
Br32 0.00177 0.00045 0.00049
Ba1 0.00008 -0.00082 0.00005
Ba2 0.00058 -0.00010 0.00011
Ba3 0.00027 0.00056 0.00023
Ba4 -0.00030 0.00101 0.00017

Ge2 moved by -0.00233 -0.00138 0.01475; energy -139035.556699
Ge1 -0.00199 0.00028 0.00390
Ge2 0.02657 0.02006 -0.25972
Ge3 -0.00003 -0.00276 0.00591
Ge4 -0.00211 0.00069 0.00343
Ge5 -0.00004 -0.00050 -0.00762
Ge6 -0.00049 0.00068 0.00563
Br1 -0.00046 0.00024 -0.00145
Br2 -0.00139 0.00018 -0.00120
Br3 -0.00013 0.00128 -0.00092
Br4 -0.00065 0.00018 -0.00095
Br5 0.00033 -0.00010 -0.00100
Br6 0.00072 -0.00013 -0.00152
Br7 0.00069 -0.00096 -0.00095
Br8 0.00051 0.00097 -0.00131
Br9 -0.00012 -0.00031 0.00199
Br10 0.00003 -0.00013 0.00187
Br11 -0.00432 0.05843 0.05617
Br12 0.00364 -0.07814 0.06819
Br13 -0.00079 0.00039 -0.00151
Br14 0.00036 0.00041 -0.00067
Br15 -0.00018 -0.00027 -0.00068
Br16 -0.00061 0.00124 -0.00177
Br17 -0.00007 -0.00137 -0.00145
Br18 0.00183 -0.00078 -0.00399
Br19 0.00038 -0.00008 -0.00126
Br20 0.00049 -0.00084 -0.00141
Br21 0.00032 0.00012 -0.00130
Br22 0.00072 0.00001 -0.00167
Br23 0.00036 -0.00136 -0.00092
Br24 0.00087 0.00045 -0.00093
Br25 0.05669 0.00362 0.05998
Br26 -0.08377 -0.00452 0.06981
Br27 -0.00059 0.00214 0.00306
Br28 0.00043 -0.00072 0.00257
Br29 -0.00034 0.00048 -0.00130
Br30 0.00054 0.00062 -0.00151
Br31 0.00121 -0.00238 -0.00135
Br32 0.00101 0.00099 -0.00118
Ba1 0.00021 -0.00087 0.00334
Ba2 -0.00015 0.00110 0.00950
Ba3 0.00051 0.00041 0.00372
Ba4 -0.00020 0.00125 0.00046

Ge2 moved by 0.00233 0.00138 -0.01475; energy -139035.556694
Ge1 -0.00181 0.00022 -0.00435
Ge2 -0.02354 -0.02087 0.25981
Ge3 -0.00032 0.00111 -0.00287
Ge4 -0.00183 0.00075 -0.00483
Ge5 0.00083 0.00121 0.00848
Ge6 0.00051 -0.00197 -0.00266
Br1 -0.00045 0.00013 0.00334
Br2 0.00033 -0.00140 0.00215
Br3 -0.00092 -0.00041 0.00149
Br4 -0.00045 -0.00054 0.00334
Br5 0.00049 -0.00030 0.00016
Br6 0.00023 -0.00037 0.00069
Br7 0.00079 0.00059 0.00143
Br8 0.00050 -0.00065 0.00110
Br9 -0.00076 -0.00081 -0.00191
Br10 0.00012 -0.00008 -0.00237
Br11 0.00429 -0.06183 -0.05584
Br12 -0.00448 0.08154 -0.06914
Br13 0.00089 0.00091 0.00127
Br14 -0.00081 0.00062 0.00117
Br15 0.00047 0.00061 0.00057
Br16 0.00071 -0.00275 0.00056
Br17 0.00062 0.00228 -0.00091
Br18 -0.00118 -0.00015 -0.00037
Br19 0.00072 0.00067 0.00110
Br20 0.00035 0.00004 0.00121
Br21 0.00050 0.00029 -0.00010
Br22 0.00024 0.00024 0.00049
Br23 0.00034 0.00027 0.00150
Br24 0.00094 -0.00110 0.00145
Br25 -0.05550 -0.00245 -0.05922
Br26 0.07936 0.00460 -0.06849
Br27 0.00046 -0.00129 -0.00208
Br28 -0.00053 0.00154 -0.00199
Br29 0.00075 0.00009 0.00053
Br30 -0.00108 0.00005 0.00111
Br31 -0.00066 0.00089 0.00039
Br32 -0.00010 -0.00020 0.00006
Ba1 -0.00009 -0.00081 -0.00287
Ba2 0.00002 -0.00152 -0.00927
Ba3 0.00009 0.00130 -0.00375
Ba4 -0.00001 -0.00045 -0.00038

Ge3 moved by 0.01500 0.00000 0.00000; energy -139035.556723
Ge1 0.00065 0.00022 -0.00021
Ge2 -0.00022 0.00252 0.00068
Ge3 -0.25765 0.00044 0.00719
Ge4 -0.00002 0.00022 -0.00078
Ge5 0.00040 0.00231 0.00013
Ge6 0.00563 -0.00059 0.00146
Br1 -0.00046 0.00019 0.00095
Br2 -0.00052 -0.00061 0.00049
Br3 -0.00053 0.00043 0.00028
Br4 -0.00042 -0.00017 0.00119
Br5 0.00008 -0.00013 -0.00056
Br6 0.00017 -0.00021 -0.00026
Br7 -0.00222 -0.00026 0.00014
Br8 -0.00245 0.00008 -0.00002
Br9 -0.00047 -0.00083 0.00005
Br10 0.00010 -0.00031 -0.00026
Br11 0.00022 -0.00110 -0.00036
Br12 0.00010 -0.00136 0.00027
Br13 -0.00233 0.00056 -0.00150
Br14 -0.00262 0.00041 0.00164
Br15 0.01267 -0.00361 -0.00323
Br16 0.01248 -0.00357 0.00196
Br17 0.00029 0.00046 -0.00115
Br18 0.00034 -0.00047 -0.00224
Br19 0.00056 0.00028 -0.00008
Br20 0.00041 -0.00039 -0.00009
Br21 0.00058 0.00020 -0.00006
Br22 0.00067 0.00012 -0.00131
Br23 -0.00056 -0.00044 0.00043
Br24 -0.00010 -0.00019 0.00012
Br25 -0.00030 0.00027 0.00016
Br26 0.00004 -0.00017 -0.00046
Br27 0.00013 -0.00073 0.00059
Br28 0.00010 -0.00004 0.00100
Br29 0.11474 0.00378 0.06883
Br30 0.12006 0.00268 -0.07442
Br31 0.00000 -0.00066 -0.00041
Br32 0.00020 0.00046 -0.00064
Ba1 0.00010 -0.00085 0.00029
Ba2 -0.00005 -0.00021 0.00009
Ba3 0.00032 0.00085 0.00001
Ba4 -0.00012 0.00042 0.00005

Ge3 moved by -0.01500 0.00000 0.00000; energy -139035.556728
Ge1 -0.00446 0.00028 -0.00029
Ge2 0.00004 -0.00141 0.00006
Ge3 0.25729 -0.00204 0.00758
Ge4 -0.00391 0.00121 -0.00060
Ge5 0.00040 -0.00159 0.00074
Ge6 -0.00561 -0.00065 0.00144
Br1 -0.00045 0.00019 0.00094
Br2 -0.00052 -0.00061 0.00048
Br3 -0.00053 0.00043 0.00029
Br4 -0.00067 -0.00020 0.00120
Br5 0.00074 -0.00027 -0.00027
Br6 0.00078 -0.00029 -0.00057
Br7 0.00370 -0.00007 0.00038
Br8 0.00346 0.00019 -0.00015
Br9 -0.00043 -0.00029 0.00004
Br10 0.00006 0.00010 -0.00023
Br11 -0.00017 -0.00025 0.00116
Br12 -0.00044 0.00094 0.00040
Br13 0.00244 0.00073 0.00127
Br14 0.00215 0.00061 -0.00112
Br15 -0.01230 0.00307 0.00248
Br16 -0.01245 0.00299 -0.00383
Br17 0.00027 0.00045 -0.00120
Br18 0.00033 -0.00048 -0.00217
Br19 0.00054 0.00031 -0.00008
Br20 0.00042 -0.00041 -0.00011
Br21 0.00024 0.00020 -0.00134
Br22 0.00029 0.00013 0.00013
Br23 0.00126 -0.00064 0.00013
Br24 0.00191 -0.00047 0.00038
Br25 -0.00037 0.00070 0.00015
Br26 0.00002 0.00034 -0.00045
Br27 -0.00027 0.00159 0.00038
Br28 -0.00021 0.00085 -0.00043
Br29 -0.12025 -0.00343 -0.07483
Br30 -0.11468 -0.00186 0.06880
Br31 0.00054 -0.00082 -0.00055
Br32 0.00071 0.00029 -0.00047
Ba1 0.00002 -0.00082 0.00018
Ba2 -0.00006 -0.00022 0.00010
Ba3 0.00028 0.00085 -0.00005
Ba4 -0.00010 0.00040 0.00004

Ge3 moved by 0.00000 0.01500 0.00000; energy -139035.556701
Ge1 -0.00176 0.00225 -0.00022
Ge2 0.00186 0.00076 -0.00126
Ge3 0.00110 -0.25985 -0.00480
Ge4 -0.00192 0.00327 -0.00071
Ge5 0.00233 0.00042 0.00202
Ge6 -0.00002 0.00641 0.00161
Br1 -0.00046 0.00020 0.00093
Br2 -0.00051 -0.00062 0.00050
Br3 -0.00054 0.00044 0.00029
Br4 -0.00054 -0.00017 0.00122
Br5 0.00044 -0.00048 -0.00038
Br6 0.00046 -0.00051 -0.00040
Br7 0.00061 -0.00098 0.00047
Br8 0.00041 -0.00065 -0.00028
Br9 -0.00041 -0.00049 0.00040
Br10 -0.00013 -0.00009 -0.00025
Br11 -0.00131 -0.00087 0.00148
Br12 -0.00198 0.00002 0.00168
Br13 0.00003 0.00010 -0.00015
Br14 -0.00015 -0.00003 0.00023
Br15 -0.00233 0.12077 0.07218
Br16 -0.00200 0.11192 -0.06800
Br17 0.00033 0.00044 -0.00111
Br18 0.00037 -0.00050 -0.00226
Br19 0.00056 0.00029 -0.00007
Br20 0.00041 -0.00040 -0.00010
Br21 0.00038 -0.00005 -0.00070
Br22 0.00049 -0.00012 -0.00063
Br23 0.00037 -0.00092 -0.00114
Br24 0.00093 -0.00069 0.00179
Br25 -0.00055 0.00047 0.00019
Br26 0.00007 0.00013 -0.00085
Br27 -0.00200 0.00067 -0.00107
Br28 -0.00132 0.00032 -0.00074
Br29 0.00386 0.01227 0.00198
Br30 0.00135 0.01217 -0.00116
Br31 0.00055 -0.00366 -0.00217
Br32 0.00076 -0.00247 0.00108
Ba1 0.00006 -0.00084 0.00022
Ba2 0.00000 -0.00019 0.00011
Ba3 0.00030 0.00085 -0.00001
Ba4 -0.00011 0.00041 0.00008

Ge3 moved by 0.00000 -0.01500 0.00000; energy -139035.556728
Ge1 -0.00205 -0.00175 -0.00024
Ge2 -0.00204 0.00032 0.00202
Ge3 -0.00144 0.25792 -0.00385
Ge4 -0.00202 -0.00183 -0.00067
Ge5 -0.00153 0.00032 -0.00114
Ge6 0.00004 -0.00765 0.00141
Br1 -0.00046 0.00018 0.00096
Br2 -0.00053 -0.00060 0.00047
Br3 -0.00052 0.00042 0.00028
Br4 -0.00056 -0.00019 0.00117
Br5 0.00038 0.00007 -0.00044
Br6 0.00049 0.00000 -0.00043
Br7 0.00087 0.00062 0.00002
Br8 0.00061 0.00096 0.00007
Br9 -0.00049 -0.00064 -0.00031
Br10 0.00029 -0.00012 -0.00024
Br11 0.00136 -0.00047 -0.00068
Br12 0.00165 -0.00043 -0.00105
Br13 0.00005 0.00119 -0.00010
Br14 -0.00029 0.00105 0.00027
Br15 0.00237 -0.11411 -0.06709
Br16 0.00235 -0.11950 0.07196
Br17 0.00022 0.00047 -0.00124
Br18 0.00030 -0.00045 -0.00216
Br19 0.00054 0.00030 -0.00009
Br20 0.00043 -0.00040 -0.00010
Br21 0.00044 0.00046 -0.00069
Br22 0.00047 0.00036 -0.00055
Br23 0.00033 -0.00017 0.00170
Br24 0.00088 0.00003 -0.00128
Br25 -0.00012 0.00050 0.00013
Br26 -0.00002 0.00004 -0.00006
Br27 0.00184 0.00018 0.00199
Br28 0.00121 0.00048 0.00131
Br29 -0.00255 -0.01162 -0.00208
Br30 -0.00279 -0.01154 0.00142
Br31 -0.00001 0.00214 0.00118
Br32 0.00016 0.00326 -0.00221
Ba1 0.00006 -0.00083 0.00025
Ba2 -0.00011 -0.00024 0.00008
Ba3 0.00030 0.00086 -0.00002
Ba4 -0.00011 0.00041 0.00001

Ge3 moved by -0.00233 -0.00138 0.01475; energy -139035.556707
Ge1 -0.00242 -0.00009 0.00393
Ge2 -0.00002 -0.00126 0.00476
Ge3 0.03779 0.02324 -0.25757
Ge4 -0.00240 0.00046 0.00363
Ge5 -0.00024 0.00187 0.00457
Ge6 -0.00083 -0.00135 -0.00613
Br1 -0.00052 0.00007 -0.00127
Br2 -0.00065 -0.00047 -0.00098
Br3 -0.00062 0.00033 -0.00118
Br4 -0.00064 0.00006 -0.00129
Br5 0.00053 -0.00008 -0.00078
Br6 0.00061 -0.00012 -0.00130
Br7 0.00110 -0.00084 0.00037
Br8 0.00102 0.00114 -0.00002
Br9 -0.00070 -0.00094 -0.00088
Br10 0.00026 -0.00035 -0.00120
Br11 -0.00030 -0.00138 -0.00041
Br12 -0.00084 0.00188 -0.00104
Br13 0.00115 0.00084 0.00223
Br14 -0.00063 0.00047 0.00220
Br15 -0.00406 0.06129 0.05568
Br16 0.00092 -0.08360 0.06913
Br17 0.00019 0.00064 -0.00352
Br18 0.00028 -0.00067 -0.00451
Br19 0.00044 0.00039 -0.00153
Br20 0.00031 -0.00054 -0.00156
Br21 0.00004 0.00016 -0.00177
Br22 0.00097 0.00001 -0.00204
Br23 0.00045 -0.00170 -0.00125
Br24 0.00110 0.00094 -0.00147
Br25 -0.00033 0.00074 -0.00029
Br26 0.00043 0.00047 -0.00184
Br27 0.00086 -0.00149 -0.00054
Br28 0.00048 0.00117 -0.00055
Br29 0.05351 0.00096 0.05406
Br30 -0.08881 -0.00263 0.07562
Br31 -0.00015 0.00070 0.00188
Br32 0.00090 -0.00050 0.00150
Ba1 0.00028 -0.00035 0.00404
Ba2 0.00012 -0.00070 0.00382
Ba3 0.00041 0.00029 0.00366
Ba4 0.00004 0.00095 0.00381

Ge3 moved by 0.00233 0.00138 -0.01475; energy -139035.556654
Ge1 -0.00138 0.00059 -0.00442
Ge2 -0.00016 0.00232 -0.00402
Ge3 -0.04185 -0.02290 0.26121
Ge4 -0.00154 0.00098 -0.00500
Ge5 0.00104 -0.00113 -0.00370
Ge6 0.00087 0.00010 0.00909
Br1 -0.00040 0.00030 0.00316
Br2 -0.00039 -0.00075 0.00195
Br3 -0.00044 0.00053 0.00175
Br4 -0.00045 -0.00043 0.00369
Br5 0.00029 -0.00032 -0.00005
Br6 0.00035 -0.00038 0.00047
Br7 0.00038 0.00048 0.00012
Br8 -0.00001 -0.00085 -0.00018
Br9 -0.00019 -0.00019 0.00097
Br10 -0.00010 0.00014 0.00072
Br11 0.00034 0.00004 0.00122
Br12 0.00050 -0.00227 0.00169
Br13 -0.00107 0.00046 -0.00247
Br14 0.00017 0.00056 -0.00169
Br15 0.00442 -0.05890 -0.05534
Br16 -0.00049 0.07820 -0.06872
Br17 0.00037 0.00028 0.00118
Br18 0.00039 -0.00029 0.00010
Br19 0.00067 0.00020 0.00137
Br20 0.00052 -0.00026 0.00136
Br21 0.00078 0.00025 0.00037
Br22 -0.00002 0.00024 0.00086
Br23 0.00025 0.00061 0.00181
Br24 0.00071 -0.00160 0.00197
Br25 -0.00034 0.00023 0.00061
Br26 -0.00037 -0.00030 0.00094
Br27 -0.00100 0.00233 0.00149
Br28 -0.00059 -0.00037 0.00113
Br29 -0.05473 -0.00051 -0.05510
Br30 0.09322 0.00329 -0.07842
Br31 0.00069 -0.00219 -0.00287
Br32 0.00001 0.00127 -0.00263
Ba1 -0.00016 -0.00132 -0.00357
Ba2 -0.00023 0.00027 -0.00363
Ba3 0.00019 0.00141 -0.00369
Ba4 -0.00026 -0.00013 -0.00372

Ge4 moved by 0.01500 0.00000 0.00000; energy -139035.556737
Ge1 0.00401 0.00058 0.00015
Ge2 -0.00007 0.00054 0.00023
Ge3 0.00177 -0.00081 0.00141
Ge4 -0.25392 -0.00054 -0.00951
Ge5 0.00039 0.00033 0.00033
Ge6 0.00256 -0.00069 0.00136
Br1 -0.00558 0.00116 0.00174
Br2 -0.00024 -0.00049 0.00064
Br3 -0.00071 0.00045 0.00028
Br4 0.00080 -0.00006 0.00083
Br5 0.11797 0.00440 0.07420
Br6 0.11640 0.00078 -0.06382
Br7 0.00033 -0.00040 0.00008
Br8 0.00013 0.00006 -0.00016
Br9 -0.00040 -0.00058 0.00009
Br10 0.00005 -0.00010 -0.00022
Br11 0.00001 -0.00062 0.00046
Br12 -0.00017 -0.00025 0.00037
Br13 -0.00032 0.00064 -0.00152
Br14 -0.00063 0.00049 0.00174
Br15 -0.00008 0.00019 -0.00002
Br16 -0.00019 -0.00078 -0.00058
Br17 -0.00001 0.00058 -0.00140
Br18 0.00042 -0.00069 -0.00179
Br19 0.00116 0.00111 -0.00193
Br20 -0.00027 -0.00112 0.00097
Br21 -0.00206 0.00027 -0.00210
Br22 -0.00193 0.00005 0.00053
Br23 0.01277 -0.00134 0.00005
Br24 0.01328 -0.00390 0.00287
Br25 -0.00037 0.00047 0.00015
Br26 0.00004 0.00007 -0.00043
Br27 -0.00008 0.00045 0.00051
Br28 -0.00006 0.00041 0.00029
Br29 -0.00052 0.00027 -0.00016
Br30 -0.00106 0.00037 -0.00038
Br31 0.00000 -0.00073 -0.00046
Br32 0.00019 0.00036 -0.00052
Ba1 0.00139 -0.00092 0.00130
Ba2 0.00074 -0.00005 0.00013
Ba3 -0.00479 -0.00019 -0.00590
Ba4 -0.00096 0.00020 0.00017

Ge4 moved by -0.01500 0.00000 0.00000; energy -139035.556796
Ge1 -0.00781 -0.00008 -0.00066
Ge2 -0.00011 0.00058 0.00051
Ge3 -0.00212 -0.00090 0.00165
Ge4 0.25006 0.00231 0.01951
Ge5 0.00042 0.00037 0.00053
Ge6 -0.00254 -0.00055 0.00158
Br1 0.00466 -0.00084 0.00006
Br2 -0.00079 -0.00073 0.00033
Br3 -0.00035 0.00041 0.00029
Br4 -0.00189 -0.00030 0.00158
Br5 -0.12267 -0.00514 -0.08029
Br6 -0.10993 -0.00119 0.05828
Br7 0.00115 0.00005 0.00041
Br8 0.00088 0.00023 -0.00004
Br9 -0.00050 -0.00055 -0.00001
Br10 0.00011 -0.00010 -0.00027
Br11 0.00003 -0.00074 0.00034
Br12 -0.00018 -0.00018 0.00029
Br13 0.00042 0.00065 0.00128
Br14 0.00017 0.00053 -0.00123
Br15 0.00038 0.00017 -0.00008
Br16 0.00028 -0.00070 -0.00065
Br17 0.00057 0.00034 -0.00095
Br18 0.00025 -0.00026 -0.00262
Br19 -0.00005 -0.00053 0.00180
Br20 0.00109 0.00032 -0.00117
Br21 0.00289 0.00013 0.00071
Br22 0.00288 0.00020 -0.00169
Br23 -0.01206 -0.00066 -0.00013
Br24 -0.01156 0.00412 -0.00301
Br25 -0.00030 0.00049 0.00017
Br26 0.00003 0.00009 -0.00048
Br27 -0.00006 0.00042 0.00046
Br28 -0.00005 0.00040 0.00028
Br29 0.00091 0.00031 -0.00063
Br30 0.00053 0.00031 -0.00003
Br31 0.00054 -0.00078 -0.00051
Br32 0.00072 0.00042 -0.00060
Ba1 -0.00128 -0.00073 -0.00084
Ba2 -0.00085 -0.00039 0.00007
Ba3 0.00540 0.00189 0.00583
Ba4 0.00075 0.00062 -0.00008

Ge4 moved by 0.00000 0.01500 0.00000; energy -139035.556749
Ge1 -0.00226 0.00682 -0.00004
Ge2 -0.00011 0.00056 0.00034
Ge3 -0.00067 0.00170 0.00144
Ge4 -0.00351 -0.25509 -0.00948
Ge5 0.00036 0.00035 0.00039
Ge6 0.00042 0.00138 0.00163
Br1 -0.00054 -0.00046 0.00333
Br2 -0.00063 -0.00051 0.00051
Br3 -0.00041 0.00057 0.00036
Br4 -0.00065 -0.00054 0.00066
Br5 0.00493 0.01416 0.00335
Br6 0.00220 0.01254 -0.00155
Br7 0.00077 -0.00290 -0.00118
Br8 0.00052 -0.00255 0.00126
Br9 -0.00044 -0.00056 0.00005
Br10 0.00008 -0.00010 -0.00024
Br11 0.00006 -0.00067 0.00040
Br12 -0.00015 -0.00023 0.00033
Br13 -0.00009 -0.00021 -0.00032
Br14 -0.00033 -0.00036 0.00030
Br15 0.00021 0.00060 0.00076
Br16 0.00012 -0.00048 -0.00129
Br17 0.00024 0.00043 -0.00116
Br18 0.00036 -0.00054 -0.00221
Br19 0.00071 0.00028 -0.00022
Br20 0.00049 -0.00041 -0.00037
Br21 0.00040 -0.00025 -0.00071
Br22 0.00082 0.00001 -0.00071
Br23 -0.00042 0.12056 0.07377
Br24 -0.00275 0.11134 -0.06834
Br25 -0.00033 0.00048 0.00016
Br26 0.00002 0.00009 -0.00042
Br27 -0.00005 0.00044 0.00050
Br28 -0.00001 0.00039 0.00030
Br29 0.00022 -0.00283 -0.00062
Br30 -0.00005 -0.00277 -0.00013
Br31 0.00022 -0.00113 -0.00068
Br32 0.00040 0.00007 -0.00042
Ba1 0.00024 -0.00141 0.00006
Ba2 -0.00004 0.00007 -0.00016
Ba3 -0.00022 0.00079 0.00011
Ba4 -0.00012 0.00039 0.00022

Ge4 moved by 0.00000 -0.01500 0.00000; energy -139035.556730
Ge1 -0.00155 -0.00633 -0.00035
Ge2 -0.00007 0.00056 0.00041
Ge3 0.00032 -0.00340 0.00165
Ge4 -0.00073 0.25606 -0.00357
Ge5 0.00045 0.00035 0.00048
Ge6 -0.00040 -0.00262 0.00131
Br1 -0.00036 0.00082 -0.00144
Br2 -0.00042 -0.00071 0.00046
Br3 -0.00064 0.00028 0.00021
Br4 -0.00045 0.00017 0.00175
Br5 -0.00321 -0.01444 -0.00349
Br6 -0.00207 -0.01306 0.00130
Br7 0.00071 0.00252 0.00164
Br8 0.00050 0.00287 -0.00148
Br9 -0.00046 -0.00056 0.00003
Br10 0.00008 -0.00010 -0.00024
Br11 -0.00002 -0.00069 0.00039
Br12 -0.00019 -0.00020 0.00033
Br13 0.00019 0.00151 0.00010
Br14 -0.00012 0.00138 0.00022
Br15 0.00009 -0.00024 -0.00087
Br16 -0.00002 -0.00100 0.00006
Br17 0.00032 0.00049 -0.00119
Br18 0.00031 -0.00041 -0.00220
Br19 0.00039 0.00032 0.00006
Br20 0.00035 -0.00038 0.00017
Br21 0.00040 0.00066 -0.00070
Br22 0.00016 0.00024 -0.00047
Br23 0.00107 -0.11560 -0.06799
Br24 0.00482 -0.11769 0.07402
Br25 -0.00034 0.00048 0.00015
Br26 0.00004 0.00008 -0.00049
Br27 -0.00009 0.00043 0.00046
Br28 -0.00010 0.00041 0.00027
Br29 0.00015 0.00340 -0.00019
Br30 -0.00044 0.00345 -0.00031
Br31 0.00033 -0.00038 -0.00029
Br32 0.00051 0.00071 -0.00070
Ba1 -0.00013 -0.00025 0.00039
Ba2 -0.00007 -0.00050 0.00036
Ba3 0.00082 0.00093 -0.00010
Ba4 -0.00010 0.00042 -0.00013

Ge4 moved by -0.00233 -0.00138 0.01475; energy -139035.556637
Ge1 -0.00239 -0.00057 -0.00891
Ge2 -0.00023 0.00056 0.00451
Ge3 -0.00053 -0.00111 0.00587
Ge4 0.02162 0.02259 -0.26768
Ge5 0.00031 0.00035 0.00454
Ge6 -0.00041 -0.00081 0.00565
Br1 0.00093 -0.00009 -0.00090
Br2 -0.00069 -0.00098 -0.00069
Br3 -0.00046 -0.00002 -0.00104
Br4 -0.00087 -0.00205 0.00090
Br5 0.05600 0.00146 0.05939
Br6 -0.07858 -0.00248 0.06720
Br7 0.00073 0.00132 0.00285
Br8 0.00059 -0.00074 0.00219
Br9 -0.00053 -0.00067 -0.00056
Br10 0.00028 -0.00020 -0.00129
Br11 0.00015 -0.00171 -0.00086
Br12 -0.00035 0.00075 -0.00085
Br13 -0.00091 0.00082 -0.00131
Br14 0.00088 0.00057 -0.00138
Br15 0.00033 -0.00119 -0.00171
Br16 -0.00007 0.00055 -0.00215
Br17 0.00020 0.00082 -0.00333
Br18 0.00031 -0.00042 -0.00459
Br19 -0.00030 0.00108 -0.00173
Br20 0.00081 0.00044 -0.00131
Br21 0.00087 0.00033 0.00133
Br22 0.00030 0.00016 0.00166
Br23 -0.00160 0.06175 0.05870
Br24 0.00242 -0.08505 0.07458
Br25 -0.00038 0.00057 -0.00040
Br26 0.00028 0.00022 -0.00156
Br27 0.00003 -0.00053 -0.00068
Br28 -0.00017 0.00142 -0.00094
Br29 -0.00026 0.00061 -0.00009
Br30 0.00049 0.00068 0.00012
Br31 0.00042 -0.00125 -0.00124
Br32 0.00041 0.00096 -0.00133
Ba1 -0.00003 0.00008 0.00069
Ba2 0.00015 -0.00068 0.00384
Ba3 0.00021 0.00207 0.00934
Ba4 0.00004 0.00041 0.00316

Ge4 moved by 0.00233 0.00138 -0.01475; energy -139035.556648
Ge1 -0.00140 0.00105 0.00846
Ge2 0.00004 0.00056 -0.00377
Ge3 0.00016 -0.00060 -0.00279
Ge4 -0.02864 -0.01890 0.26648
Ge5 0.00049 0.00035 -0.00368
Ge6 0.00043 -0.00043 -0.00272
Br1 -0.00183 0.00044 0.00274
Br2 -0.00035 -0.00024 0.00166
Br3 -0.00060 0.00087 0.00161
Br4 -0.00022 0.00169 0.00151
Br5 -0.05707 -0.00204 -0.06068
Br6 0.08396 0.00193 -0.07020
Br7 0.00074 -0.00167 -0.00238
Br8 0.00042 0.00105 -0.00241
Br9 -0.00036 -0.00045 0.00064
Br10 -0.00012 0.00000 0.00081
Br11 -0.00011 0.00035 0.00165
Br12 0.00001 -0.00118 0.00151
Br13 0.00101 0.00047 0.00108
Br14 -0.00134 0.00045 0.00190
Br15 -0.00003 0.00154 0.00160
Br16 0.00017 -0.00202 0.00092
Br17 0.00036 0.00010 0.00099
Br18 0.00036 -0.00053 0.00018
Br19 0.00142 -0.00050 0.00158
Br20 0.00002 -0.00124 0.00111
Br21 -0.00007 0.00009 -0.00272
Br22 0.00067 0.00009 -0.00282
Br23 0.00244 -0.06071 -0.05758
Br24 -0.00025 0.08027 -0.07213
Br25 -0.00029 0.00040 0.00071
Br26 -0.00022 -0.00005 0.00066
Br27 -0.00017 0.00140 0.00164
Br28 0.00006 -0.00061 0.00151
Br29 0.00066 -0.00003 -0.00069
Br30 -0.00101 0.00000 -0.00053
Br31 0.00012 -0.00025 0.00027
Br32 0.00050 -0.00019 0.00022
Ba1 0.00014 -0.00173 -0.00022
Ba2 -0.00027 0.00024 -0.00365
Ba3 0.00041 -0.00038 -0.00941
Ba4 -0.00026 0.00041 -0.00308

Ge5 moved by 0.01500 0.00000 0.00000; energy -139035.556770
Ge1 -0.00189 0.00020 -0.00036
Ge2 0.00548 0.00020 0.00081
Ge3 -0.00018 0.00107 0.00106
Ge4 -0.00198 0.00067 -0.00080
Ge5 -0.25191 0.00297 -0.01963
Ge6 0.00004 0.00134 0.00171
Br1 -0.00075 0.00006 0.00071
Br2 -0.00118 0.00009 0.00149
Br3 0.00006 -0.00043 -0.00164
Br4 -0.00046 0.00004 0.00161
Br5 0.00046 -0.00018 -0.00036
Br6 0.00045 -0.00024 -0.00039
Br7 0.00074 -0.00014 0.00030
Br8 0.00051 0.00013 -0.00007
Br9 0.12242 -0.00256 0.08002
Br10 0.11077 0.00097 -0.05874
Br11 -0.00024 -0.00052 0.00042
Br12 -0.00046 0.00012 0.00006
Br13 0.00007 0.00044 -0.00010
Br14 -0.00021 0.00026 0.00022
Br15 0.00032 -0.00090 0.00002
Br16 0.00020 -0.00115 0.00022
Br17 -0.00487 -0.00053 -0.00021
Br18 0.00170 -0.00064 -0.00255
Br19 0.00038 0.00026 -0.00007
Br20 0.00069 -0.00052 0.00007
Br21 0.00038 0.00022 -0.00071
Br22 0.00048 0.00014 -0.00056
Br23 0.00035 -0.00054 0.00031
Br24 0.00090 -0.00032 0.00027
Br25 -0.00272 0.00035 -0.00129
Br26 -0.00228 0.00009 0.00070
Br27 0.01264 0.00195 0.00104
Br28 0.01284 -0.00243 0.00308
Br29 0.00026 0.00004 -0.00031
Br30 -0.00029 0.00014 -0.00016
Br31 0.00039 -0.00115 -0.00125
Br32 0.00062 -0.00076 -0.00058
Ba1 0.00086 -0.00105 0.00025
Ba2 0.00126 -0.00005 0.00113
Ba3 -0.00055 0.00110 0.00011
Ba4 -0.00526 0.00125 -0.00584

Ge5 moved by -0.01500 0.00000 0.00000; energy -139035.556758
Ge1 -0.00191 0.00030 -0.00009
Ge2 -0.00566 0.00092 0.00000
Ge3 -0.00018 -0.00279 0.00199
Ge4 -0.00196 0.00077 -0.00060
Ge5 0.25269 -0.00203 0.00913
Ge6 -0.00002 -0.00257 0.00126
Br1 -0.00016 0.00031 0.00118
Br2 0.00014 -0.00131 -0.00054
Br3 -0.00112 0.00128 0.00219
Br4 -0.00063 -0.00041 0.00078
Br5 0.00036 -0.00022 -0.00047
Br6 0.00051 -0.00026 -0.00044
Br7 0.00074 -0.00023 0.00019
Br8 0.00050 0.00019 -0.00014
Br9 -0.11781 0.00129 -0.07467
Br10 -0.11615 -0.00121 0.06295
Br11 0.00028 -0.00087 0.00036
Br12 0.00012 -0.00052 0.00059
Br13 0.00004 0.00085 -0.00014
Br14 -0.00025 0.00076 0.00027
Br15 -0.00002 0.00127 -0.00012
Br16 -0.00009 -0.00033 -0.00145
Br17 0.00542 0.00140 -0.00204
Br18 -0.00103 -0.00031 -0.00188
Br19 0.00073 0.00032 -0.00008
Br20 0.00014 -0.00028 -0.00027
Br21 0.00044 0.00018 -0.00069
Br22 0.00047 0.00010 -0.00061
Br23 0.00035 -0.00056 0.00026
Br24 0.00091 -0.00034 0.00025
Br25 0.00205 0.00062 0.00159
Br26 0.00235 0.00008 -0.00162
Br27 -0.01275 -0.00018 0.00057
Br28 -0.01291 0.00235 -0.00188
Br29 0.00015 0.00054 -0.00047
Br30 -0.00025 0.00054 -0.00024
Br31 0.00016 -0.00037 0.00027
Br32 0.00029 0.00154 -0.00054
Ba1 -0.00073 -0.00064 0.00020
Ba2 -0.00136 -0.00035 -0.00093
Ba3 0.00114 0.00061 -0.00014
Ba4 0.00502 -0.00044 0.00597

Ge5 moved by 0.00000 0.01500 0.00000; energy -139035.556728
Ge1 -0.00195 0.00025 -0.00017
Ge2 0.00025 0.00788 0.00021
Ge3 0.00177 -0.00082 0.00336
Ge4 -0.00199 0.00072 -0.00071
Ge5 0.00308 -0.25747 0.00839
Ge6 0.00196 -0.00079 -0.00032
Br1 -0.00042 0.00016 0.00094
Br2 -0.00059 -0.00063 0.00075
Br3 -0.00069 0.00039 0.00040
Br4 -0.00057 -0.00024 0.00121
Br5 0.00041 -0.00020 -0.00042
Br6 0.00047 -0.00025 -0.00040
Br7 0.00077 -0.00019 0.00022
Br8 0.00054 0.00017 -0.00012
Br9 -0.00215 0.01331 -0.00166
Br10 0.00043 0.01268 -0.00034
Br11 0.00031 -0.00366 -0.00123
Br12 0.00009 -0.00321 0.00203
Br13 -0.00014 0.00067 -0.00007
Br14 -0.00016 0.00061 -0.00011
Br15 -0.00166 0.00045 -0.00152
Br16 -0.00128 -0.00086 -0.00176
Br17 0.00009 -0.00025 -0.00351
Br18 0.00046 -0.00083 -0.00165
Br19 0.00043 0.00044 -0.00016
Br20 0.00053 -0.00031 -0.00012
Br21 0.00040 0.00021 -0.00072
Br22 0.00049 0.00013 -0.00062
Br23 0.00037 -0.00054 0.00029
Br24 0.00094 -0.00033 0.00027
Br25 -0.00032 -0.00006 0.00017
Br26 -0.00028 -0.00012 -0.00035
Br27 0.00177 0.11204 0.06758
Br28 -0.00110 0.12018 -0.07157
Br29 0.00025 0.00035 -0.00005
Br30 -0.00045 0.00034 -0.00026
Br31 -0.00105 -0.00077 0.00069
Br32 -0.00141 0.00070 0.00093
Ba1 0.00005 -0.00057 0.00048
Ba2 -0.00023 -0.00078 0.00026
Ba3 0.00030 0.00085 -0.00021
Ba4 0.00030 0.00035 -0.00018

Ge5 moved by 0.00000 -0.01500 0.00000; energy -139035.556719
Ge1 -0.00186 0.00025 -0.00029
Ge2 -0.00043 -0.00677 0.00047
Ge3 -0.00213 -0.00092 -0.00032
Ge4 -0.00195 0.00072 -0.00070
Ge5 -0.00197 0.25787 0.00409
Ge6 -0.00194 -0.00042 0.00327
Br1 -0.00049 0.00022 0.00096
Br2 -0.00045 -0.00059 0.00022
Br3 -0.00037 0.00048 0.00017
Br4 -0.00052 -0.00012 0.00118
Br5 0.00041 -0.00020 -0.00041
Br6 0.00048 -0.00025 -0.00043
Br7 0.00071 -0.00018 0.00026
Br8 0.00048 0.00015 -0.00009
Br9 0.00033 -0.01437 0.00103
Br10 0.00055 -0.01286 -0.00073
Br11 -0.00026 0.00231 0.00204
Br12 -0.00043 0.00278 -0.00135
Br13 0.00024 0.00062 -0.00017
Br14 -0.00029 0.00041 0.00061
Br15 0.00198 -0.00007 0.00145
Br16 0.00138 -0.00061 0.00053
Br17 0.00046 0.00115 0.00117
Br18 0.00021 -0.00013 -0.00278
Br19 0.00067 0.00015 0.00000
Br20 0.00030 -0.00050 -0.00009
Br21 0.00042 0.00020 -0.00068
Br22 0.00046 0.00012 -0.00056
Br23 0.00032 -0.00055 0.00029
Br24 0.00087 -0.00032 0.00025
Br25 -0.00032 0.00103 0.00015
Br26 0.00032 0.00029 -0.00056
Br27 -0.00195 -0.11722 -0.07177
Br28 0.00082 -0.11312 0.06698
Br29 0.00015 0.00023 -0.00072
Br30 -0.00009 0.00034 -0.00014
Br31 0.00160 -0.00075 -0.00166
Br32 0.00230 0.00006 -0.00201
Ba1 0.00007 -0.00110 -0.00002
Ba2 0.00013 0.00035 -0.00005
Ba3 0.00030 0.00085 0.00018
Ba4 -0.00052 0.00048 0.00023

Ge5 moved by -0.00233 -0.00138 0.01475; energy -139035.556690
Ge1 -0.00204 0.00031 0.00388
Ge2 -0.00059 0.00007 -0.00766
Ge3 -0.00066 0.00038 0.00566
Ge4 -0.00206 0.00068 0.00341
Ge5 0.02680 0.02477 -0.26042
Ge6 0.00018 -0.00256 0.00589
Br1 -0.00056 -0.00016 -0.00119
Br2 -0.00011 -0.00145 -0.00076
Br3 -0.00136 -0.00034 -0.00134
Br4 -0.00055 -0.00023 -0.00119
Br5 0.00032 -0.00011 -0.00101
Br6 0.00071 -0.00014 -0.00149
Br7 0.00070 -0.00096 -0.00096
Br8 0.00052 0.00097 -0.00129
Br9 0.05774 -0.00318 0.06105
Br10 -0.08303 -0.00184 0.06904
Br11 -0.00036 0.00099 0.00298
Br12 0.00022 -0.00141 0.00266
Br13 -0.00049 0.00080 -0.00102
Br14 0.00058 0.00081 -0.00107
Br15 0.00103 -0.00146 -0.00103
Br16 0.00062 -0.00006 -0.00130
Br17 0.00155 0.00080 -0.00250
Br18 0.00000 0.00148 -0.00267
Br19 0.00064 0.00071 -0.00138
Br20 0.00022 -0.00006 -0.00127
Br21 0.00033 0.00010 -0.00128
Br22 0.00073 -0.00001 -0.00168
Br23 0.00035 -0.00136 -0.00089
Br24 0.00086 0.00044 -0.00094
Br25 -0.00003 0.00053 0.00207
Br26 0.00000 0.00003 0.00167
Br27 -0.00168 0.05964 0.05735
Br28 -0.00024 -0.07832 0.06738
Br29 -0.00060 0.00010 -0.00173
Br30 0.00029 0.00023 -0.00109
Br31 -0.00015 -0.00126 -0.00112
Br32 -0.00020 0.00237 -0.00176
Ba1 0.00027 -0.00042 0.00390
Ba2 -0.00009 -0.00104 0.00051
Ba3 0.00045 0.00085 0.00312
Ba4 -0.00031 -0.00072 0.00948

Ge5 moved by 0.00233 0.00138 -0.01475; energy -139035.556685
Ge1 -0.00177 0.00018 -0.00434
Ge2 0.00039 0.00106 0.00840
Ge3 0.00031 -0.00213 -0.00261
Ge4 -0.00187 0.00076 -0.00481
Ge5 -0.02308 -0.02592 0.26061
Ge6 -0.00016 0.00138 -0.00293
Br1 -0.00035 0.00054 0.00308
Br2 -0.00093 0.00023 0.00173
Br3 0.00030 0.00120 0.00190
Br4 -0.00054 -0.00014 0.00358
Br5 0.00050 -0.00030 0.00018
Br6 0.00024 -0.00036 0.00066
Br7 0.00078 0.00059 0.00145
Br8 0.00049 -0.00066 0.00108
Br9 -0.05666 0.00210 -0.06044
Br10 0.07878 0.00172 -0.06739
Br11 0.00041 -0.00236 -0.00217
Br12 -0.00056 0.00099 -0.00198
Br13 0.00059 0.00049 0.00078
Br14 -0.00104 0.00020 0.00157
Br15 -0.00073 0.00184 0.00094
Br16 -0.00052 -0.00140 0.00006
Br17 -0.00102 0.00009 0.00022
Br18 0.00066 -0.00242 -0.00175
Br19 0.00046 -0.00012 0.00122
Br20 0.00061 -0.00074 0.00107
Br21 0.00049 0.00030 -0.00012
Br22 0.00023 0.00025 0.00051
Br23 0.00035 0.00027 0.00147
Br24 0.00095 -0.00109 0.00147
Br25 -0.00062 0.00044 -0.00176
Br26 0.00005 0.00013 -0.00259
Br27 0.00139 -0.06085 -0.05690
Br28 -0.00016 0.08296 -0.06835
Br29 0.00100 0.00048 0.00095
Br30 -0.00082 0.00045 0.00069
Br31 0.00069 -0.00027 0.00014
Br32 0.00111 -0.00162 0.00065
Ba1 -0.00014 -0.00126 -0.00344
Ba2 -0.00001 0.00063 -0.00033
Ba3 0.00014 0.00085 -0.00315
Ba4 0.00006 0.00154 -0.00935

Ge6 moved by 0.01500 0.00000 0.00000; energy -139035.556727
Ge1 0.00005 0.00043 -0.00029
Ge2 -0.00020 0.00254 0.00003
Ge3 0.00544 -0.00088 0.00151
Ge4 0.00059 0.00113 -0.00071
Ge5 0.00043 0.00229 0.00079
Ge6 -0.25723 0.00045 0.00700
Br1 -0.00033 0.00018 0.00094
Br2 -0.00052 -0.00061 0.00048
Br3 -0.00053 0.00043 0.00029
Br4 -0.00055 -0.00018 0.00120
Br5 0.00059 -0.00028 0.00023
Br6 0.00066 -0.00032 -0.00112
Br7 -0.00026 -0.00025 0.00018
Br8 -0.00041 0.00013 -0.00006
Br9 -0.00047 -0.00078 0.00002
Br10 0.00010 -0.00036 -0.00029
Br11 0.00024 -0.00181 0.00044
Br12 0.00005 -0.00060 0.00115
Br13 0.11480 0.00222 0.06904
Br14 0.11975 0.00308 -0.07396
Br15 -0.00011 0.00030 0.00005
Br16 -0.00022 -0.00063 -0.00071
Br17 0.00029 0.00047 -0.00116
Br18 0.00034 -0.00046 -0.00222
Br19 0.00055 0.00028 -0.00006
Br20 0.00042 -0.00039 -0.00010
Br21 0.00008 0.00017 -0.00084
Br22 0.00017 0.00011 -0.00043
Br23 -0.00261 -0.00067 0.00039
Br24 -0.00206 -0.00043 0.00014
Br25 -0.00028 0.00021 0.00020
Br26 0.00004 -0.00012 -0.00043
Br27 0.00008 0.00002 -0.00030
Br28 0.00013 -0.00073 0.00022
Br29 -0.00218 0.00019 -0.00176
Br30 -0.00266 0.00027 0.00118
Br31 0.01272 -0.00367 -0.00315
Br32 0.01287 -0.00197 0.00167
Ba1 0.00008 -0.00084 0.00025
Ba2 -0.00005 -0.00022 0.00008
Ba3 0.00034 0.00086 0.00004
Ba4 -0.00011 0.00041 0.00004

Ge6 moved by -0.01500 0.00000 0.00000; energy -139035.556727
Ge1 -0.00385 0.00007 -0.00014
Ge2 0.00002 -0.00140 0.00071
Ge3 -0.00579 -0.00083 0.00147
Ge4 -0.00452 0.00031 -0.00074
Ge5 0.00038 -0.00160 0.00008
Ge6 0.25732 -0.00176 0.00769
Br1 -0.00059 0.00020 0.00095
Br2 -0.00052 -0.00061 0.00049
Br3 -0.00053 0.00043 0.00028
Br4 -0.00054 -0.00019 0.00119
Br5 0.00023 -0.00013 -0.00106
Br6 0.00029 -0.00018 0.00029
Br7 0.00174 -0.00011 0.00028
Br8 0.00142 0.00018 -0.00017
Br9 -0.00044 -0.00035 0.00006
Br10 0.00006 0.00015 -0.00019
Br11 -0.00020 0.00045 0.00036
Br12 -0.00040 0.00017 -0.00048
Br13 -0.12064 -0.00105 -0.07451
Br14 -0.11432 -0.00189 0.06925
Br15 0.00041 0.00008 -0.00014
Br16 0.00031 -0.00087 -0.00051
Br17 0.00027 0.00045 -0.00119
Br18 0.00033 -0.00049 -0.00219
Br19 0.00055 0.00031 -0.00009
Br20 0.00041 -0.00041 -0.00010
Br21 0.00074 0.00024 -0.00055
Br22 0.00078 0.00013 -0.00074
Br23 0.00331 -0.00039 0.00023
Br24 0.00387 -0.00027 0.00043
Br25 -0.00039 0.00076 0.00012
Br26 0.00003 0.00029 -0.00048
Br27 -0.00021 0.00085 0.00127
Br28 -0.00023 0.00154 0.00035
Br29 0.00260 0.00038 0.00101
Br30 0.00211 0.00042 -0.00157
Br31 -0.01213 0.00125 0.00152
Br32 -0.01201 0.00365 -0.00343
Ba1 0.00004 -0.00083 0.00021
Ba2 -0.00006 -0.00021 0.00010
Ba3 0.00026 0.00084 -0.00007
Ba4 -0.00011 0.00040 0.00005

Ge6 moved by 0.00000 0.01500 0.00000; energy -139035.556706
Ge1 -0.00178 0.00282 -0.00020
Ge2 0.00183 0.00056 0.00202
Ge3 -0.00015 0.00618 0.00148
Ge4 -0.00204 0.00272 -0.00073
Ge5 0.00236 0.00015 -0.00127
Ge6 0.00113 -0.25939 -0.00418
Br1 -0.00046 0.00020 0.00092
Br2 -0.00053 -0.00062 0.00048
Br3 -0.00052 0.00044 0.00029
Br4 -0.00055 -0.00018 0.00121
Br5 0.00045 -0.00045 -0.00039
Br6 0.00047 -0.00049 -0.00039
Br7 0.00066 -0.00054 -0.00131
Br8 0.00044 -0.00022 0.00132
Br9 -0.00065 -0.00054 0.00008
Br10 0.00012 -0.00001 -0.00063
Br11 -0.00177 -0.00042 -0.00100
Br12 -0.00151 -0.00033 -0.00081
Br13 0.00220 0.01251 0.00142
Br14 0.00173 0.01236 -0.00107
Br15 0.00044 -0.00270 -0.00171
Br16 0.00032 -0.00363 0.00106
Br17 0.00032 0.00048 -0.00124
Br18 0.00039 -0.00047 -0.00215
Br19 0.00054 0.00030 -0.00009
Br20 0.00043 -0.00039 -0.00010
Br21 0.00037 -0.00007 -0.00072
Br22 0.00048 -0.00013 -0.00061
Br23 0.00033 -0.00134 0.00047
Br24 0.00093 -0.00113 0.00004
Br25 -0.00033 0.00055 0.00048
Br26 -0.00017 0.00007 -0.00048
Br27 -0.00138 0.00038 0.00156
Br28 -0.00193 0.00078 0.00176
Br29 0.00023 -0.00026 -0.00037
Br30 -0.00028 -0.00020 -0.00020
Br31 -0.00119 0.11853 0.07233
Br32 -0.00118 0.11428 -0.06774
Ba1 0.00005 -0.00082 0.00026
Ba2 -0.00006 -0.00022 0.00015
Ba3 0.00031 0.00086 -0.00003
Ba4 -0.00005 0.00039 0.00007

Ge6 moved by 0.00000 -0.01500 0.00000; energy -139035.556724
Ge1 -0.00202 -0.00232 -0.00023
Ge2 -0.00201 0.00059 -0.00127
Ge3 -0.00021 -0.00789 0.00162
Ge4 -0.00190 -0.00128 -0.00068
Ge5 -0.00155 0.00051 0.00215
Ge6 -0.00114 0.25829 -0.00457
Br1 -0.00046 0.00018 0.00097
Br2 -0.00052 -0.00060 0.00048
Br3 -0.00053 0.00042 0.00028
Br4 -0.00055 -0.00019 0.00118
Br5 0.00038 0.00005 -0.00044
Br6 0.00048 -0.00001 -0.00044
Br7 0.00082 0.00017 0.00178
Br8 0.00057 0.00053 -0.00154
Br9 -0.00025 -0.00059 0.00000
Br10 0.00004 -0.00019 0.00015
Br11 0.00180 -0.00095 0.00176
Br12 0.00117 -0.00010 0.00148
Br13 -0.00118 -0.01118 -0.00099
Br14 -0.00309 -0.01139 0.00224
Br15 -0.00015 0.00306 0.00159
Br16 -0.00022 0.00216 -0.00230
Br17 0.00023 0.00043 -0.00111
Br18 0.00028 -0.00049 -0.00226
Br19 0.00056 0.00029 -0.00007
Br20 0.00041 -0.00041 -0.00011
Br21 0.00045 0.00048 -0.00067
Br22 0.00048 0.00038 -0.00057
Br23 0.00036 0.00025 0.00011
Br24 0.00088 0.00046 0.00049
Br25 -0.00034 0.00041 -0.00016
Br26 0.00023 0.00009 -0.00043
Br27 0.00124 0.00049 -0.00059
Br28 0.00184 0.00005 -0.00123
Br29 0.00015 0.00083 -0.00041
Br30 -0.00024 0.00088 -0.00021
Br31 0.00155 -0.11392 -0.06812
Br32 0.00231 -0.11974 0.07182
Ba1 0.00007 -0.00085 0.00021
Ba2 -0.00005 -0.00021 0.00004
Ba3 0.00029 0.00084 0.00000
Ba4 -0.00016 0.00043 0.00003

Ge6 moved by -0.00233 -0.00138 0.01475; energy -139035.556701
Ge1 -0.00234 0.00009 0.00411
Ge2 -0.00071 0.00169 0.00448
Ge3 -0.00103 -0.00140 -0.00607
Ge4 -0.00247 0.00064 0.00347
Ge5 0.00044 -0.00173 0.00482
Ge6 0.03781 0.02406 -0.25814
Br1 -0.00055 -0.00006 -0.00154
Br2 -0.00062 -0.00051 -0.00096
Br3 -0.00065 0.00029 -0.00118
Br4 -0.00060 -0.00007 -0.00102
Br5 0.00003 -0.00009 -0.00149
Br6 0.00097 -0.00009 -0.00187
Br7 0.00090 -0.00139 -0.00122
Br8 0.00066 0.00136 -0.00190
Br9 -0.00044 -0.00046 -0.00042
Br10 0.00043 0.00007 -0.00159
Br11 0.00089 -0.00250 -0.00076
Br12 0.00032 0.00065 -0.00044
Br13 0.05342 0.00053 0.05421
Br14 -0.08880 -0.00276 0.07631
Br15 -0.00025 0.00158 0.00228
Br16 0.00048 -0.00173 0.00150
Br17 0.00027 0.00064 -0.00355
Br18 0.00020 -0.00065 -0.00455
Br19 0.00044 0.00044 -0.00154
Br20 0.00030 -0.00050 -0.00156
Br21 0.00054 0.00013 -0.00107
Br22 0.00061 0.00004 -0.00148
Br23 0.00077 -0.00136 0.00034
Br24 0.00135 0.00050 0.00045
Br25 -0.00053 0.00038 -0.00070
Br26 0.00022 0.00012 -0.00142
Br27 -0.00046 -0.00016 -0.00029
Br28 -0.00069 0.00265 -0.00110
Br29 0.00130 0.00039 0.00196
Br30 -0.00065 0.00034 0.00173
Br31 -0.00336 0.06091 0.05668
Br32 0.00095 -0.08233 0.06812
Ba1 0.00018 -0.00026 0.00393
Ba2 0.00010 -0.00076 0.00386
Ba3 0.00050 0.00037 0.00379
Ba4 0.00007 0.00093 0.00379

Ge6 moved by 0.00233 0.00138 -0.01475; energy -139035.556651
Ge1 -0.00146 0.00041 -0.00453
Ge2 0.00053 -0.00053 -0.00374
Ge3 0.00070 -0.00032 0.00912
Ge4 -0.00147 0.00081 -0.00490
Ge5 0.00036 0.00237 -0.00395
Ge6 -0.04150 -0.02344 0.26172
Br1 -0.00036 0.00044 0.00344
Br2 -0.00042 -0.00071 0.00193
Br3 -0.00040 0.00057 0.00175
Br4 -0.00049 -0.00029 0.00342
Br5 0.00079 -0.00032 0.00066
Br6 -0.00002 -0.00042 0.00104
Br7 0.00058 0.00102 0.00169
Br8 0.00035 -0.00105 0.00167
Br9 -0.00046 -0.00066 0.00051
Br10 -0.00027 -0.00026 0.00111
Br11 -0.00085 0.00112 0.00155
Br12 -0.00067 -0.00109 0.00112
Br13 -0.05495 0.00065 -0.05472
Br14 0.09330 0.00378 -0.07824
Br15 0.00054 -0.00120 -0.00240
Br16 -0.00039 0.00024 -0.00274
Br17 0.00029 0.00028 0.00120
Br18 0.00047 -0.00031 0.00014
Br19 0.00066 0.00015 0.00138
Br20 0.00053 -0.00031 0.00136
Br21 0.00028 0.00028 -0.00034
Br22 0.00035 0.00021 0.00029
Br23 -0.00008 0.00028 0.00024
Br24 0.00046 -0.00117 0.00009
Br25 -0.00014 0.00058 0.00102
Br26 -0.00017 0.00004 0.00052
Br27 0.00032 0.00105 0.00126
Br28 0.00058 -0.00181 0.00165
Br29 -0.00092 0.00019 -0.00273
Br30 0.00012 0.00034 -0.00212
Br31 0.00399 -0.06032 -0.05713
Br32 0.00027 0.07924 -0.06768
Ba1 -0.00006 -0.00141 -0.00346
Ba2 -0.00021 0.00033 -0.00367
Ba3 0.00009 0.00133 -0.00382
Ba4 -0.00029 -0.00011 -0.00370

Br1 moved by 0.01500 0.00000 0.00000; energy -139035.558392
Ge1 -0.00056 0.00034 -0.00034
Ge2 0.00000 0.00058 0.00038
Ge3 -0.00018 -0.00085 0.00146
Ge4 -0.00709 0.00065 -0.00008
Ge5 0.00011 0.00038 0.00028
Ge6 0.00014 -0.00062 0.00140
Br1 -0.03465 0.00966 -0.00230
Br2 0.00231 -0.00081 -0.00078
Br3 0.00002 0.00324 0.00521
Br4 0.00139 0.00081 0.00104
Br5 0.00580 -0.00023 0.00218
Br6 0.00725 -0.00049 -0.00451
Br7 0.00065 -0.00021 0.00023
Br8 0.00037 0.00016 -0.00012
Br9 -0.00026 -0.00060 0.00026
Br10 0.00012 -0.00013 -0.00020
Br11 0.00001 -0.00065 0.00043
Br12 -0.00019 -0.00023 0.00036
Br13 0.00005 0.00064 -0.00017
Br14 -0.00025 0.00052 0.00036
Br15 0.00015 0.00019 -0.00004
Br16 0.00005 -0.00075 -0.00060
Br17 0.00046 0.00042 -0.00179
Br18 0.00023 -0.00085 -0.00153
Br19 0.00490 0.00129 -0.00143
Br20 0.00010 -0.00552 0.00134
Br21 0.00010 0.00037 -0.00112
Br22 0.00013 -0.00006 -0.00005
Br23 0.00210 -0.00033 0.00045
Br24 0.00197 -0.00047 0.00040
Br25 -0.00046 0.00043 0.00006
Br26 0.00002 0.00004 -0.00063
Br27 -0.00003 0.00045 0.00050
Br28 -0.00003 0.00040 0.00028
Br29 0.00021 0.00029 -0.00036
Br30 -0.00028 0.00034 -0.00020
Br31 0.00026 -0.00074 -0.00047
Br32 0.00045 0.00037 -0.00054
Ba1 0.00405 -0.00781 -0.00211
Ba2 0.00273 -0.00019 -0.00049
Ba3 0.00968 -0.00027 0.00321
Ba4 -0.00182 0.00024 0.00002

Br1 moved by -0.01500 0.00000 0.00000; energy -139035.558401
Ge1 -0.00325 0.00015 -0.00009
Ge2 -0.00018 0.00054 0.00035
Ge3 -0.00017 -0.00085 0.00158
Ge4 0.00316 0.00083 -0.00125
Ge5 0.00070 0.00032 0.00058
Ge6 -0.00012 -0.00062 0.00155
Br1 0.03464 -0.00953 0.00427
Br2 -0.00336 -0.00043 0.00169
Br3 -0.00102 -0.00237 -0.00464
Br4 -0.00249 -0.00120 0.00135
Br5 -0.00486 -0.00015 -0.00291
Br6 -0.00640 0.00002 0.00378
Br7 0.00083 -0.00017 0.00025
Br8 0.00065 0.00016 -0.00010
Br9 -0.00064 -0.00052 -0.00017
Br10 0.00004 -0.00008 -0.00029
Br11 0.00003 -0.00070 0.00037
Br12 -0.00016 -0.00019 0.00031
Br13 0.00006 0.00066 -0.00006
Br14 -0.00021 0.00050 0.00015
Br15 0.00015 0.00017 -0.00007
Br16 0.00004 -0.00073 -0.00063
Br17 0.00009 0.00048 -0.00055
Br18 0.00045 -0.00010 -0.00289
Br19 -0.00379 -0.00059 0.00124
Br20 0.00076 0.00473 -0.00154
Br21 0.00072 0.00004 -0.00029
Br22 0.00082 0.00031 -0.00113
Br23 -0.00140 -0.00072 0.00017
Br24 -0.00016 -0.00022 0.00015
Br25 -0.00021 0.00053 0.00026
Br26 0.00003 0.00013 -0.00027
Br27 -0.00011 0.00042 0.00046
Br28 -0.00008 0.00040 0.00029
Br29 0.00020 0.00029 -0.00041
Br30 -0.00026 0.00034 -0.00020
Br31 0.00029 -0.00077 -0.00050
Br32 0.00047 0.00041 -0.00058
Ba1 -0.00395 0.00605 0.00255
Ba2 -0.00284 -0.00022 0.00068
Ba3 -0.01006 0.00212 -0.00356
Ba4 0.00158 0.00057 0.00008

Br1 moved by 0.00000 0.01500 0.00000; energy -139035.558316
Ge1 -0.00202 -0.00011 0.00167
Ge2 -0.00030 0.00049 0.00039
Ge3 -0.00018 -0.00084 0.00141
Ge4 -0.00097 0.00007 -0.00086
Ge5 0.00028 0.00032 0.00006
Ge6 0.00000 -0.00061 0.00123
Br1 0.00888 -0.04541 -0.00958
Br2 -0.00121 -0.00157 0.00109
Br3 0.00241 0.00171 0.00569
Br4 -0.00155 -0.00033 0.00127
Br5 0.00037 0.00071 -0.00027
Br6 -0.00061 0.00001 -0.00013
Br7 0.00075 -0.00047 -0.00009
Br8 0.00050 0.00056 -0.00057
Br9 -0.00041 -0.00052 0.00017
Br10 0.00011 -0.00005 -0.00021
Br11 0.00004 -0.00071 0.00037
Br12 -0.00015 -0.00019 0.00034
Br13 0.00006 0.00064 0.00002
Br14 -0.00023 0.00049 0.00038
Br15 0.00014 0.00022 -0.00001
Br16 0.00005 -0.00078 -0.00056
Br17 0.00030 0.00184 0.00029
Br18 -0.00004 -0.00050 -0.00246
Br19 0.00185 0.00468 -0.00132
Br20 -0.00235 0.01072 -0.00355
Br21 0.00064 0.00070 -0.00167
Br22 0.00053 0.00040 -0.00151
Br23 0.00013 0.00026 0.00095
Br24 0.00082 -0.00124 0.00131
Br25 -0.00024 0.00054 0.00022
Br26 0.00000 0.00008 -0.00078
Br27 -0.00005 0.00054 0.00060
Br28 -0.00004 0.00030 0.00040
Br29 0.00024 0.00028 -0.00041
Br30 -0.00030 0.00033 -0.00023
Br31 0.00027 -0.00073 -0.00044
Br32 0.00046 0.00036 -0.00052
Ba1 -0.00867 0.02256 0.00906
Ba2 -0.00016 0.00248 -0.00268
Ba3 0.00014 0.00375 0.00057
Ba4 0.00052 -0.00101 0.00036

Br1 moved by 0.00000 -0.01500 0.00000; energy -139035.558305
Ge1 -0.00178 0.00060 -0.00215
Ge2 0.00012 0.00063 0.00036
Ge3 -0.00018 -0.00087 0.00164
Ge4 -0.00297 0.00134 -0.00052
Ge5 0.00053 0.00038 0.00081
Ge6 0.00002 -0.00063 0.00174
Br1 -0.01033 0.04687 0.01234
Br2 0.00015 0.00037 -0.00011
Br3 -0.00347 -0.00080 -0.00515
Br4 0.00047 -0.00002 0.00113
Br5 0.00046 -0.00111 -0.00055
Br6 0.00158 -0.00050 -0.00072
Br7 0.00073 0.00010 0.00058
Br8 0.00051 -0.00025 0.00037
Br9 -0.00049 -0.00061 -0.00009
Br10 0.00005 -0.00016 -0.00028
Br11 0.00000 -0.00065 0.00043
Br12 -0.00019 -0.00024 0.00033
Br13 0.00005 0.00065 -0.00026
Br14 -0.00022 0.00053 0.00012
Br15 0.00016 0.00014 -0.00010
Br16 0.00005 -0.00070 -0.00067
Br17 0.00025 -0.00095 -0.00267
Br18 0.00072 -0.00046 -0.00195
Br19 -0.00066 -0.00411 0.00113
Br20 0.00303 -0.01127 0.00323
Br21 0.00017 -0.00031 0.00029
Br22 0.00042 -0.00017 0.00035
Br23 0.00057 -0.00137 -0.00040
Br24 0.00099 0.00058 -0.00079
Br25 -0.00043 0.00043 0.00009
Br26 0.00006 0.00008 -0.00013
Br27 -0.00008 0.00033 0.00037
Br28 -0.00007 0.00051 0.00017
Br29 0.00017 0.00030 -0.00036
Br30 -0.00024 0.00035 -0.00017
Br31 0.00028 -0.00078 -0.00053
Br32 0.00045 0.00042 -0.00060
Ba1 0.00936 -0.02562 -0.00918
Ba2 0.00009 -0.00285 0.00274
Ba3 0.00046 -0.00204 -0.00061
Ba4 -0.00074 0.00182 -0.00025

Br1 moved by -0.00233 -0.00138 0.01475; energy -139035.558379
Ge1 -0.00248 0.00080 -0.00078
Ge2 0.00032 0.00056 -0.00197
Ge3 -0.00017 -0.00087 -0.00068
Ge4 -0.00043 0.00316 -0.00224
Ge5 0.00023 0.00034 -0.00168
Ge6 -0.00002 -0.00065 -0.00098
Br1 0.00085 -0.00801 -0.03904
Br2 -0.00278 0.00057 0.00098
Br3 0.00448 0.00602 0.00701
Br4 -0.00091 -0.00039 -0.00129
Br5 0.00181 -0.00063 0.00222
Br6 -0.00398 -0.00074 0.00310
Br7 0.00077 -0.00045 -0.00007
Br8 0.00057 0.00040 -0.00034
Br9 -0.00028 -0.00050 0.00050
Br10 -0.00002 -0.00005 0.00020
Br11 -0.00008 -0.00015 0.00103
Br12 -0.00012 -0.00072 0.00096
Br13 0.00037 0.00070 0.00061
Br14 -0.00054 0.00051 0.00095
Br15 0.00009 0.00064 0.00052
Br16 0.00011 -0.00119 -0.00001
Br17 -0.00036 -0.00110 -0.00121
Br18 0.00107 -0.00067 -0.00205
Br19 -0.00147 -0.00080 -0.00086
Br20 0.00203 -0.00326 -0.00129
Br21 0.00067 -0.00051 0.00040
Br22 0.00048 -0.00036 -0.00051
Br23 -0.00006 0.00149 0.00290
Br24 0.00077 -0.00171 0.00159
Br25 -0.00028 0.00048 0.00053
Br26 -0.00023 0.00017 0.00061
Br27 -0.00009 0.00092 0.00108
Br28 0.00003 -0.00007 0.00087
Br29 0.00054 0.00030 0.00006
Br30 -0.00061 0.00037 0.00026
Br31 0.00021 -0.00031 0.00010
Br32 0.00052 -0.00006 0.00002
Ba1 -0.00238 0.00828 0.00841
Ba2 -0.00152 -0.00233 0.01244
Ba3 0.00359 0.00023 0.00656
Ba4 -0.00067 -0.00042 0.00107

Br1 moved by 0.00233 0.00138 -0.01475; energy -139035.558346
Ge1 -0.00133 -0.00030 0.00035
Ge2 -0.00050 0.00056 0.00271
Ge3 -0.00018 -0.00084 0.00372
Ge4 -0.00349 -0.00168 0.00085
Ge5 0.00058 0.00036 0.00254
Ge6 0.00003 -0.00059 0.00393
Br1 -0.00174 0.00807 0.04157
Br2 0.00177 -0.00180 -0.00002
Br3 -0.00564 -0.00528 -0.00656
Br4 -0.00018 0.00003 0.00367
Br5 -0.00094 0.00024 -0.00299
Br6 0.00479 0.00026 -0.00379
Br7 0.00071 0.00008 0.00054
Br8 0.00044 -0.00008 0.00012
Br9 -0.00062 -0.00062 -0.00042
Br10 0.00017 -0.00015 -0.00069
Br11 0.00013 -0.00120 -0.00023
Br12 -0.00022 0.00029 -0.00029
Br13 -0.00026 0.00059 -0.00085
Br14 0.00008 0.00051 -0.00045
Br15 0.00021 -0.00027 -0.00063
Br16 -0.00002 -0.00029 -0.00121
Br17 0.00093 0.00205 -0.00111
Br18 -0.00041 -0.00029 -0.00235
Br19 0.00259 0.00141 0.00071
Br20 -0.00119 0.00245 0.00113
Br21 0.00014 0.00090 -0.00179
Br22 0.00049 0.00060 -0.00067
Br23 0.00075 -0.00256 -0.00229
Br24 0.00104 0.00104 -0.00106
Br25 -0.00039 0.00048 -0.00022
Br26 0.00029 -0.00001 -0.00152
Br27 -0.00005 -0.00005 -0.00011
Br28 -0.00013 0.00088 -0.00030
Br29 -0.00013 0.00028 -0.00083
Br30 0.00008 0.00032 -0.00066
Br31 0.00034 -0.00120 -0.00107
Br32 0.00040 0.00084 -0.00114
Ba1 0.00252 -0.01003 -0.00788
Ba2 0.00154 0.00229 -0.01316
Ba3 -0.00302 0.00148 -0.00656
Ba4 0.00044 0.00123 -0.00100

Br2 moved by 0.01500 0.00000 0.00000; energy -139035.558333
Ge1 -0.00208 0.00013 -0.00018
Ge2 0.00051 0.00073 -0.00039
Ge3 -0.00018 -0.00084 0.00139
Ge4 -0.00169 0.00061 -0.00085
Ge5 -0.00025 0.00028 0.00074
Ge6 0.00001 -0.00063 0.00138
Br1 0.00237 -0.00049 -0.00097
Br2 -0.04251 0.00850 -0.00509
Br3 0.00749 0.00116 0.00033
Br4 -0.00007 -0.00309 0.00665
Br5 0.00054 -0.00012 -0.00023
Br6 0.00025 -0.00009 0.00029
Br7 0.00078 -0.00006 0.00036
Br8 0.00054 0.00000 0.00007
Br9 -0.00052 -0.00054 -0.00018
Br10 0.00063 -0.00012 -0.00099
Br11 -0.00002 -0.00066 0.00045
Br12 -0.00027 -0.00022 0.00034
Br13 0.00007 0.00065 -0.00010
Br14 -0.00025 0.00051 0.00027
Br15 0.00015 0.00020 -0.00002
Br16 0.00005 -0.00076 -0.00058
Br17 -0.00002 0.00317 0.00015
Br18 0.00470 0.00079 -0.00348
Br19 -0.00125 0.00009 -0.00044
Br20 0.00297 -0.00011 -0.00053
Br21 0.00002 0.00038 -0.00108
Br22 0.00082 0.00025 -0.00110
Br23 0.00034 -0.00062 0.00020
Br24 0.00088 -0.00027 0.00022
Br25 -0.00063 0.00040 0.00041
Br26 -0.00030 0.00017 0.00024
Br27 0.00002 0.00041 0.00045
Br28 -0.00001 0.00039 0.00032
Br29 0.00022 0.00029 -0.00035
Br30 -0.00028 0.00034 -0.00016
Br31 0.00027 -0.00073 -0.00046
Br32 0.00046 0.00037 -0.00053
Ba1 0.00466 0.00128 -0.00321
Ba2 0.01203 -0.01198 0.00007
Ba3 0.00588 0.00316 0.00590
Ba4 0.00366 -0.00293 0.00068

Br2 moved by -0.01500 0.00000 0.00000; energy -139035.558348
Ge1 -0.00172 0.00036 -0.00027
Ge2 -0.00071 0.00039 0.00113
Ge3 -0.00018 -0.00086 0.00165
Ge4 -0.00224 0.00083 -0.00056
Ge5 0.00106 0.00042 0.00013
Ge6 0.00001 -0.00062 0.00158
Br1 -0.00330 0.00087 0.00289
Br2 0.04170 -0.01019 0.00547
Br3 -0.00854 -0.00033 0.00026
Br4 -0.00107 0.00272 -0.00426
Br5 0.00028 -0.00029 -0.00060
Br6 0.00070 -0.00042 -0.00111
Br7 0.00070 -0.00032 0.00012
Br8 0.00047 0.00031 -0.00028
Br9 -0.00039 -0.00058 0.00026
Br10 -0.00047 -0.00009 0.00050
Br11 0.00006 -0.00070 0.00035
Br12 -0.00007 -0.00020 0.00033
Br13 0.00004 0.00065 -0.00014
Br14 -0.00021 0.00051 0.00023
Br15 0.00015 0.00016 -0.00009
Br16 0.00004 -0.00071 -0.00065
Br17 0.00062 -0.00223 -0.00251
Br18 -0.00399 -0.00170 -0.00096
Br19 0.00235 0.00047 0.00027
Br20 -0.00214 -0.00068 0.00033
Br21 0.00080 0.00003 -0.00032
Br22 0.00013 0.00000 -0.00007
Br23 0.00035 -0.00047 0.00038
Br24 0.00093 -0.00039 0.00031
Br25 -0.00004 0.00056 -0.00007
Br26 0.00036 0.00000 -0.00114
Br27 -0.00016 0.00046 0.00051
Br28 -0.00010 0.00042 0.00025
Br29 0.00019 0.00029 -0.00042
Br30 -0.00025 0.00034 -0.00024
Br31 0.00028 -0.00078 -0.00051
Br32 0.00045 0.00041 -0.00059
Ba1 -0.00471 -0.00314 0.00386
Ba2 -0.01273 0.01222 0.00013
Ba3 -0.00493 -0.00124 -0.00558
Ba4 -0.00374 0.00351 -0.00058

Br2 moved by 0.00000 0.01500 0.00000; energy -139035.558277
Ge1 -0.00192 0.00039 0.00021
Ge2 0.00072 0.00055 0.00130
Ge3 -0.00018 -0.00087 0.00166
Ge4 -0.00185 0.00082 -0.00104
Ge5 0.00110 0.00033 -0.00031
Ge6 0.00001 -0.00063 0.00158
Br1 -0.00064 -0.00078 0.00203
Br2 0.00900 -0.04988 0.00353
Br3 -0.00128 -0.00105 0.00012
Br4 -0.00332 0.00107 -0.00505
Br5 0.00037 -0.00026 -0.00046
Br6 0.00045 -0.00034 -0.00018
Br7 0.00070 -0.00039 0.00004
Br8 0.00048 0.00041 -0.00038
Br9 -0.00067 -0.00043 -0.00006
Br10 -0.00030 0.00002 0.00031
Br11 -0.00002 -0.00099 0.00010
Br12 -0.00034 0.00013 0.00002
Br13 0.00003 0.00065 -0.00013
Br14 -0.00021 0.00051 0.00024
Br15 0.00014 0.00016 -0.00009
Br16 0.00004 -0.00071 -0.00063
Br17 0.00534 0.01134 0.00146
Br18 0.00128 0.00391 -0.00278
Br19 0.00036 0.00578 0.00170
Br20 0.00012 0.00189 0.00043
Br21 0.00079 0.00000 -0.00044
Br22 0.00016 -0.00002 -0.00069
Br23 0.00033 -0.00040 0.00044
Br24 0.00090 -0.00046 0.00039
Br25 -0.00057 0.00120 -0.00198
Br26 0.00004 0.00022 -0.00077
Br27 -0.00018 0.00072 0.00076
Br28 -0.00009 0.00015 0.00054
Br29 0.00019 0.00029 -0.00043
Br30 -0.00025 0.00034 -0.00026
Br31 0.00028 -0.00078 -0.00050
Br32 0.00046 0.00042 -0.00060
Ba1 0.00233 0.00370 -0.00369
Ba2 -0.01209 0.01094 0.00107
Ba3 0.00284 0.00574 0.00310
Ba4 -0.00455 0.00630 -0.00055

Br2 moved by 0.00000 -0.01500 0.00000; energy -139035.558293
Ge1 -0.00188 0.00010 -0.00066
Ge2 -0.00091 0.00057 -0.00056
Ge3 -0.00017 -0.00084 0.00139
Ge4 -0.00209 0.00062 -0.00036
Ge5 -0.00030 0.00037 0.00117
Ge6 0.00001 -0.00061 0.00138
Br1 -0.00026 0.00115 -0.00014
Br2 -0.00971 0.04906 -0.00283
Br3 0.00023 0.00192 0.00045
Br4 0.00223 -0.00139 0.00748
Br5 0.00046 -0.00015 -0.00037
Br6 0.00051 -0.00016 -0.00065
Br7 0.00078 0.00002 0.00044
Br8 0.00054 -0.00009 0.00017
Br9 -0.00023 -0.00070 0.00014
Br10 0.00046 -0.00023 -0.00080
Br11 0.00006 -0.00036 0.00069
Br12 0.00000 -0.00055 0.00065
Br13 0.00008 0.00064 -0.00011
Br14 -0.00025 0.00051 0.00026
Br15 0.00015 0.00020 -0.00002
Br16 0.00006 -0.00077 -0.00060
Br17 -0.00492 -0.01067 -0.00390
Br18 -0.00056 -0.00486 -0.00167
Br19 0.00073 -0.00509 -0.00179
Br20 0.00072 -0.00269 -0.00061
Br21 0.00003 0.00041 -0.00095
Br22 0.00079 0.00026 -0.00048
Br23 0.00037 -0.00069 0.00013
Br24 0.00091 -0.00019 0.00013
Br25 -0.00009 -0.00023 0.00226
Br26 0.00002 -0.00005 -0.00014
Br27 0.00004 0.00014 0.00020
Br28 -0.00002 0.00066 0.00003
Br29 0.00021 0.00029 -0.00034
Br30 -0.00028 0.00034 -0.00014
Br31 0.00026 -0.00073 -0.00047
Br32 0.00045 0.00036 -0.00052
Ba1 -0.00242 -0.00557 0.00439
Ba2 0.01134 -0.01089 -0.00088
Ba3 -0.00212 -0.00398 -0.00304
Ba4 0.00476 -0.00610 0.00064

Br2 moved by -0.00233 -0.00138 0.01475; energy -139035.558434
Ge1 -0.00188 0.00018 -0.00159
Ge2 -0.00205 0.00038 -0.00157
Ge3 -0.00017 -0.00084 0.00007
Ge4 -0.00187 0.00076 -0.00179
Ge5 0.00143 0.00062 -0.00061
Ge6 0.00001 -0.00062 0.00005
Br1 -0.00212 0.00098 0.00152
Br2 -0.00006 0.00575 -0.03025
Br3 -0.00169 0.00061 -0.00143
Br4 0.00451 -0.00519 0.00903
Br5 0.00044 -0.00025 -0.00033
Br6 0.00035 -0.00035 -0.00021
Br7 0.00080 0.00018 0.00073
Br8 0.00056 -0.00025 0.00043
Br9 -0.00053 -0.00070 0.00016
Br10 -0.00079 -0.00018 0.00055
Br11 0.00011 -0.00035 0.00073
Br12 0.00021 -0.00068 0.00090
Br13 0.00027 0.00066 0.00023
Br14 -0.00044 0.00050 0.00060
Br15 0.00012 0.00046 0.00030
Br16 0.00009 -0.00103 -0.00026
Br17 0.00127 0.00235 -0.00291
Br18 -0.00172 -0.00226 -0.00306
Br19 0.00050 0.00154 -0.00101
Br20 -0.00038 -0.00118 -0.00181
Br21 0.00001 0.00037 -0.00092
Br22 0.00072 0.00020 -0.00035
Br23 0.00032 -0.00033 0.00062
Br24 0.00090 -0.00052 0.00057
Br25 0.00044 -0.00086 0.00423
Br26 0.00012 0.00007 -0.00032
Br27 -0.00028 0.00060 0.00080
Br28 -0.00009 0.00028 0.00043
Br29 0.00041 0.00028 -0.00003
Br30 -0.00048 0.00034 0.00017
Br31 0.00023 -0.00048 -0.00013
Br32 0.00049 0.00011 -0.00020
Ba1 -0.00397 -0.00536 0.01052
Ba2 -0.00182 0.00166 0.00333
Ba3 0.00536 0.00335 0.00899
Ba4 0.00069 -0.00080 0.00378

Br2 moved by 0.00233 0.00138 -0.01475; energy -139035.558418
Ge1 -0.00193 0.00032 0.00113
Ge2 0.00191 0.00075 0.00231
Ge3 -0.00018 -0.00087 0.00298
Ge4 -0.00207 0.00069 0.00040
Ge5 -0.00064 0.00007 0.00147
Ge6 0.00001 -0.00062 0.00292
Br1 0.00116 -0.00059 0.00039
Br2 -0.00107 -0.00668 0.03082
Br3 0.00063 0.00026 0.00201
Br4 -0.00547 0.00470 -0.00645
Br5 0.00038 -0.00015 -0.00050
Br6 0.00060 -0.00016 -0.00063
Br7 0.00068 -0.00055 -0.00024
Br8 0.00046 0.00056 -0.00064
Br9 -0.00037 -0.00043 -0.00008
Br10 0.00097 -0.00004 -0.00106
Br11 -0.00007 -0.00100 0.00007
Br12 -0.00056 0.00026 -0.00024
Br13 -0.00017 0.00063 -0.00047
Br14 -0.00002 0.00052 -0.00010
Br15 0.00018 -0.00010 -0.00041
Br16 0.00000 -0.00045 -0.00097
Br17 -0.00070 -0.00141 0.00060
Br18 0.00242 0.00134 -0.00134
Br19 0.00061 -0.00095 0.00084
Br20 0.00120 0.00036 0.00159
Br21 0.00080 0.00004 -0.00049
Br22 0.00024 0.00004 -0.00083
Br23 0.00037 -0.00077 -0.00005
Br24 0.00091 -0.00014 -0.00005
Br25 -0.00111 0.00189 -0.00406
Br26 -0.00006 0.00010 -0.00058
Br27 0.00015 0.00027 0.00016
Br28 -0.00002 0.00053 0.00014
Br29 0.00000 0.00029 -0.00075
Br30 -0.00006 0.00034 -0.00057
Br31 0.00032 -0.00103 -0.00084
Br32 0.00042 0.00067 -0.00092
Ba1 0.00378 0.00334 -0.00974
Ba2 0.00180 -0.00217 -0.00318
Ba3 -0.00457 -0.00154 -0.00893
Ba4 -0.00094 0.00166 -0.00372

Br3 moved by 0.01500 0.00000 0.00000; energy -139035.558332
Ge1 -0.00162 0.00035 -0.00037
Ge2 -0.00079 0.00062 0.00067
Ge3 -0.00018 -0.00086 0.00143
Ge4 -0.00215 0.00083 -0.00065
Ge5 0.00098 0.00019 -0.00034
Ge6 0.00001 -0.00061 0.00135
Br1 0.00003 0.00313 0.00645
Br2 0.00749 -0.00135 0.00051
Br3 -0.04269 -0.00858 -0.00516
Br4 0.00231 0.00051 -0.00074
Br5 0.00002 -0.00038 -0.00080
Br6 0.00083 -0.00038 -0.00093
Br7 0.00072 -0.00025 0.00020
Br8 0.00050 0.00023 -0.00019
Br9 -0.00078 -0.00046 0.00031
Br10 -0.00025 -0.00020 0.00046
Br11 0.00007 -0.00066 0.00043
Br12 -0.00007 -0.00017 0.00029
Br13 0.00007 0.00065 -0.00008
Br14 -0.00024 0.00051 0.00029
Br15 0.00015 0.00021 -0.00003
Br16 0.00005 -0.00076 -0.00059
Br17 0.00464 -0.00083 -0.00246
Br18 0.00002 -0.00315 -0.00087
Br19 0.00311 -0.00001 -0.00051
Br20 -0.00138 -0.00020 -0.00047
Br21 0.00054 0.00012 -0.00051
Br22 0.00025 -0.00004 0.00012
Br23 0.00039 -0.00039 0.00046
Br24 0.00094 -0.00046 0.00038
Br25 -0.00040 0.00047 -0.00007
Br26 0.00063 0.00011 -0.00123
Br27 -0.00017 0.00043 0.00048
Br28 -0.00008 0.00039 0.00033
Br29 0.00022 0.00029 -0.00037
Br30 -0.00029 0.00034 -0.00018
Br31 0.00027 -0.00074 -0.00046
Br32 0.00046 0.00037 -0.00053
Ba1 0.00570 -0.00318 0.00621
Ba2 0.00373 0.00315 0.00071
Ba3 0.00501 -0.00140 -0.00359
Ba4 0.01196 0.01216 0.00003

Br3 moved by -0.01500 0.00000 0.00000; energy -139035.558346
Ge1 -0.00217 0.00014 -0.00010
Ge2 0.00062 0.00050 0.00007
Ge3 -0.00018 -0.00085 0.00161
Ge4 -0.00178 0.00061 -0.00075
Ge5 -0.00020 0.00051 0.00120
Ge6 0.00001 -0.00063 0.00161
Br1 -0.00100 -0.00275 -0.00455
Br2 -0.00853 0.00016 0.00048
Br3 0.04187 0.00991 0.00514
Br4 -0.00341 -0.00088 0.00315
Br5 0.00081 -0.00003 -0.00003
Br6 0.00013 -0.00013 0.00011
Br7 0.00076 -0.00012 0.00029
Br8 0.00051 0.00008 -0.00002
Br9 -0.00012 -0.00066 -0.00020
Br10 0.00041 -0.00001 -0.00094
Br11 -0.00003 -0.00069 0.00037
Br12 -0.00028 -0.00025 0.00038
Br13 0.00004 0.00064 -0.00016
Br14 -0.00022 0.00051 0.00021
Br15 0.00015 0.00015 -0.00008
Br16 0.00005 -0.00072 -0.00064
Br17 -0.00405 0.00170 0.00008
Br18 0.00070 0.00218 -0.00354
Br19 -0.00201 0.00058 0.00035
Br20 0.00222 -0.00057 0.00025
Br21 0.00028 0.00029 -0.00088
Br22 0.00070 0.00029 -0.00128
Br23 0.00031 -0.00070 0.00011
Br24 0.00087 -0.00020 0.00014
Br25 -0.00028 0.00050 0.00038
Br26 -0.00058 0.00006 0.00032
Br27 0.00004 0.00044 0.00049
Br28 -0.00002 0.00042 0.00024
Br29 0.00019 0.00029 -0.00040
Br30 -0.00025 0.00034 -0.00021
Br31 0.00028 -0.00077 -0.00052
Br32 0.00045 0.00041 -0.00059
Ba1 -0.00522 0.00129 -0.00539
Ba2 -0.00370 -0.00334 -0.00051
Ba3 -0.00458 0.00329 0.00375
Ba4 -0.01277 -0.01201 0.00006

Br3 moved by 0.00000 0.01500 0.00000; energy -139035.558289
Ge1 -0.00202 0.00035 0.00012
Ge2 -0.00084 0.00053 0.00111
Ge3 -0.00018 -0.00084 0.00142
Ge4 -0.00195 0.00086 -0.00114
Ge5 -0.00045 0.00030 -0.00049
Ge6 0.00001 -0.00061 0.00134
Br1 0.00234 0.00142 0.00726
Br2 0.00022 -0.00210 0.00064
Br3 -0.00960 -0.04948 -0.00320
Br4 -0.00034 -0.00115 0.00010
Br5 0.00003 -0.00041 -0.00067
Br6 0.00079 -0.00039 -0.00031
Br7 0.00075 -0.00032 0.00011
Br8 0.00053 0.00030 -0.00026
Br9 -0.00019 0.00018 0.00227
Br10 0.00008 0.00005 0.00005
Br11 0.00009 -0.00093 0.00013
Br12 -0.00008 0.00010 0.00004
Br13 0.00006 0.00065 -0.00008
Br14 -0.00025 0.00051 0.00031
Br15 0.00014 0.00020 -0.00004
Br16 0.00005 -0.00076 -0.00057
Br17 -0.00066 0.00486 -0.00063
Br18 -0.00485 0.01062 -0.00493
Br19 0.00083 0.00259 -0.00060
Br20 0.00061 0.00502 -0.00182
Br21 0.00046 0.00015 -0.00065
Br22 0.00051 0.00003 -0.00082
Br23 0.00038 -0.00030 0.00057
Br24 0.00094 -0.00053 0.00046
Br25 -0.00010 0.00063 0.00027
Br26 0.00050 0.00022 -0.00107
Br27 0.00006 0.00080 0.00080
Br28 0.00003 0.00009 0.00058
Br29 0.00023 0.00029 -0.00037
Br30 -0.00029 0.00034 -0.00020
Br31 0.00028 -0.00074 -0.00045
Br32 0.00047 0.00036 -0.00054
Ba1 -0.00239 0.00400 -0.00281
Ba2 0.00484 0.00631 0.00065
Ba3 -0.00232 0.00573 0.00430
Ba4 0.01128 0.01108 -0.00091

Br3 moved by 0.00000 -0.01500 0.00000; energy -139035.558278
Ge1 -0.00179 0.00015 -0.00057
Ge2 0.00066 0.00059 -0.00037
Ge3 -0.00018 -0.00087 0.00162
Ge4 -0.00199 0.00058 -0.00027
Ge5 0.00125 0.00040 0.00135
Ge6 0.00001 -0.00063 0.00162
Br1 -0.00325 -0.00109 -0.00534
Br2 -0.00126 0.00087 0.00033
Br3 0.00889 0.04995 0.00350
Br4 -0.00073 0.00079 0.00228
Br5 0.00079 0.00000 -0.00016
Br6 0.00016 -0.00011 -0.00052
Br7 0.00073 -0.00005 0.00037
Br8 0.00048 0.00001 0.00005
Br9 -0.00070 -0.00131 -0.00221
Br10 0.00008 -0.00025 -0.00053
Br11 -0.00005 -0.00042 0.00066
Br12 -0.00026 -0.00053 0.00063
Br13 0.00004 0.00064 -0.00017
Br14 -0.00021 0.00051 0.00019
Br15 0.00016 0.00016 -0.00007
Br16 0.00005 -0.00071 -0.00066
Br17 0.00126 -0.00395 -0.00175
Br18 0.00538 -0.01132 0.00043
Br19 0.00027 -0.00200 0.00046
Br20 0.00022 -0.00591 0.00168
Br21 0.00037 0.00026 -0.00075
Br22 0.00045 0.00021 -0.00035
Br23 0.00032 -0.00080 0.00001
Br24 0.00087 -0.00012 0.00006
Br25 -0.00057 0.00034 0.00004
Br26 -0.00044 -0.00005 0.00016
Br27 -0.00020 0.00007 0.00016
Br28 -0.00014 0.00072 -0.00002
Br29 0.00018 0.00029 -0.00040
Br30 -0.00025 0.00034 -0.00020
Br31 0.00027 -0.00077 -0.00053
Br32 0.00045 0.00042 -0.00058
Ba1 0.00264 -0.00572 0.00337
Ba2 -0.00452 -0.00613 -0.00046
Ba3 0.00271 -0.00382 -0.00410
Ba4 -0.01214 -0.01075 0.00100

Br3 moved by -0.00233 -0.00138 0.01475; energy -139035.558431
Ge1 -0.00178 0.00019 -0.00139
Ge2 0.00118 0.00028 -0.00080
Ge3 -0.00018 -0.00085 0.00009
Ge4 -0.00195 0.00076 -0.00199
Ge5 -0.00148 0.00049 -0.00127
Ge6 0.00002 -0.00061 0.00005
Br1 0.00410 0.00500 0.00762
Br2 -0.00180 -0.00052 -0.00126
Br3 0.00176 0.00305 -0.03036
Br4 -0.00226 -0.00080 0.00199
Br5 0.00008 -0.00034 -0.00059
Br6 0.00066 -0.00031 -0.00019
Br7 0.00073 0.00003 0.00057
Br8 0.00047 -0.00009 0.00026
Br9 0.00030 0.00073 0.00394
Br10 0.00016 -0.00012 -0.00020
Br11 -0.00009 -0.00049 0.00060
Br12 -0.00035 -0.00047 0.00074
Br13 0.00026 0.00066 0.00023
Br14 -0.00044 0.00050 0.00062
Br15 0.00011 0.00046 0.00031
Br16 0.00009 -0.00101 -0.00023
Br17 -0.00162 0.00145 -0.00214
Br18 0.00227 -0.00442 -0.00345
Br19 -0.00030 0.00066 -0.00169
Br20 0.00033 -0.00266 -0.00070
Br21 0.00043 0.00026 -0.00062
Br22 0.00034 0.00024 -0.00033
Br23 0.00040 -0.00018 0.00077
Br24 0.00095 -0.00065 0.00071
Br25 -0.00046 0.00059 0.00026
Br26 -0.00105 0.00013 0.00055
Br27 0.00021 0.00087 0.00099
Br28 0.00011 0.00014 0.00055
Br29 0.00041 0.00028 -0.00004
Br30 -0.00048 0.00034 0.00015
Br31 0.00023 -0.00048 -0.00014
Br32 0.00049 0.00010 -0.00021
Ba1 0.00566 -0.00425 0.00983
Ba2 -0.00013 -0.00018 0.00372
Ba3 -0.00339 0.00464 0.00960
Ba4 -0.00400 -0.00343 0.00342

Br3 moved by 0.00233 0.00138 -0.01475; energy -139035.558423
Ge1 -0.00203 0.00030 0.00095
Ge2 -0.00138 0.00084 0.00155
Ge3 -0.00018 -0.00086 0.00297
Ge4 -0.00199 0.00068 0.00059
Ge5 0.00231 0.00020 0.00214
Ge6 0.00000 -0.00063 0.00291
Br1 -0.00491 -0.00452 -0.00560
Br2 0.00076 -0.00071 0.00223
Br3 -0.00297 -0.00236 0.03063
Br4 0.00112 0.00042 0.00043
Br5 0.00073 -0.00007 -0.00025
Br6 0.00030 -0.00020 -0.00064
Br7 0.00075 -0.00040 -0.00009
Br8 0.00054 0.00040 -0.00047
Br9 -0.00120 -0.00192 -0.00397
Br10 0.00000 -0.00008 -0.00029
Br11 0.00013 -0.00086 0.00019
Br12 0.00002 0.00005 -0.00007
Br13 -0.00016 0.00063 -0.00048
Br14 -0.00002 0.00052 -0.00012
Br15 0.00019 -0.00010 -0.00042
Br16 0.00001 -0.00046 -0.00100
Br17 0.00218 -0.00055 -0.00020
Br18 -0.00161 0.00347 -0.00093
Br19 0.00140 -0.00006 0.00152
Br20 0.00051 0.00184 0.00050
Br21 0.00039 0.00015 -0.00078
Br22 0.00061 0.00001 -0.00085
Br23 0.00030 -0.00091 -0.00019
Br24 0.00086 0.00000 -0.00019
Br25 -0.00021 0.00037 0.00005
Br26 0.00114 0.00005 -0.00149
Br27 -0.00035 0.00000 -0.00003
Br28 -0.00022 0.00066 0.00002
Br29 -0.00001 0.00029 -0.00074
Br30 -0.00006 0.00034 -0.00055
Br31 0.00031 -0.00103 -0.00084
Br32 0.00042 0.00068 -0.00091
Ba1 -0.00528 0.00245 -0.00923
Ba2 -0.00001 -0.00028 -0.00354
Ba3 0.00376 -0.00267 -0.00942
Ba4 0.00383 0.00429 -0.00340

Br4 moved by 0.01500 0.00000 0.00000; energy -139035.558390
Ge1 -0.00701 0.00036 0.00040
Ge2 -0.00039 0.00052 0.00021
Ge3 -0.00005 -0.00085 0.00144
Ge4 -0.00062 0.00062 -0.00081
Ge5 0.00049 0.00032 0.00044
Ge6 0.00001 -0.00062 0.00142
Br1 0.00148 -0.00081 0.00078
Br2 0.00000 -0.00339 0.00537
Br3 0.00233 0.00064 -0.00099
Br4 -0.03482 -0.00973 -0.00200
Br5 0.00010 -0.00037 -0.00083
Br6 0.00013 -0.00007 0.00013
Br7 0.00180 -0.00004 0.00039
Br8 0.00225 -0.00006 0.00004
Br9 -0.00057 -0.00051 -0.00006
Br10 0.00008 -0.00006 -0.00043
Br11 0.00004 -0.00068 0.00040
Br12 -0.00012 -0.00022 0.00035
Br13 0.00006 0.00064 -0.00010
Br14 -0.00024 0.00051 0.00025
Br15 0.00014 0.00019 -0.00004
Br16 0.00004 -0.00076 -0.00060
Br17 0.00017 0.00084 -0.00049
Br18 0.00051 -0.00044 -0.00282
Br19 0.00023 0.00540 0.00135
Br20 0.00476 -0.00138 -0.00144
Br21 0.00577 0.00023 0.00187
Br22 0.00723 0.00035 -0.00467
Br23 0.00021 -0.00055 0.00027
Br24 0.00081 -0.00030 0.00025
Br25 -0.00015 0.00052 0.00037
Br26 0.00008 0.00011 -0.00041
Br27 -0.00009 0.00046 0.00051
Br28 -0.00005 0.00038 0.00032
Br29 0.00020 0.00029 -0.00044
Br30 -0.00029 0.00033 -0.00009
Br31 0.00027 -0.00074 -0.00047
Br32 0.00046 0.00038 -0.00054
Ba1 0.00958 0.00032 0.00349
Ba2 -0.00176 -0.00005 0.00007
Ba3 0.00429 0.00783 -0.00237
Ba4 0.00267 0.00038 -0.00053

Br4 moved by -0.01500 0.00000 0.00000; energy -139035.558402
Ge1 0.00322 0.00010 -0.00078
Ge2 0.00020 0.00060 0.00052
Ge3 -0.00031 -0.00086 0.00160
Ge4 -0.00331 0.00082 -0.00056
Ge5 0.00032 0.00038 0.00042
Ge6 0.00001 -0.00062 0.00154
Br1 -0.00240 0.00121 0.00110
Br2 -0.00099 0.00216 -0.00440
Br3 -0.00339 0.00025 0.00151
Br4 0.03465 0.00961 0.00448
Br5 0.00072 -0.00004 0.00000
Br6 0.00082 -0.00044 -0.00097
Br7 -0.00032 -0.00030 0.00011
Br8 -0.00123 0.00033 -0.00021
Br9 -0.00033 -0.00062 0.00014
Br10 0.00007 -0.00015 -0.00005
Br11 0.00000 -0.00068 0.00040
Br12 -0.00022 -0.00021 0.00032
Br13 0.00005 0.00065 -0.00014
Br14 -0.00022 0.00051 0.00025
Br15 0.00016 0.00017 -0.00007
Br16 0.00006 -0.00072 -0.00063
Br17 0.00039 0.00008 -0.00187
Br18 0.00015 -0.00050 -0.00158
Br19 0.00091 -0.00482 -0.00151
Br20 -0.00392 0.00047 0.00120
Br21 -0.00483 0.00015 -0.00316
Br22 -0.00638 -0.00014 0.00360
Br23 0.00049 -0.00055 0.00030
Br24 0.00100 -0.00035 0.00027
Br25 -0.00052 0.00044 -0.00006
Br26 -0.00002 0.00006 -0.00049
Br27 -0.00005 0.00042 0.00046
Br28 -0.00006 0.00043 0.00025
Br29 0.00021 0.00028 -0.00033
Br30 -0.00025 0.00035 -0.00030
Br31 0.00027 -0.00077 -0.00050
Br32 0.00045 0.00040 -0.00058
Ba1 -0.01045 -0.00213 -0.00334
Ba2 0.00164 -0.00038 0.00013
Ba3 -0.00371 -0.00603 0.00232
Ba4 -0.00289 0.00042 0.00062

Br4 moved by 0.00000 0.01500 0.00000; energy -139035.558305
Ge1 -0.00291 -0.00036 -0.00005
Ge2 0.00002 0.00053 0.00075
Ge3 -0.00016 -0.00085 0.00178
Ge4 -0.00184 0.00036 -0.00263
Ge5 0.00063 0.00029 0.00042
Ge6 0.00001 -0.00062 0.00160
Br1 0.00055 0.00002 0.00088
Br2 -0.00343 0.00059 -0.00491
Br3 0.00016 -0.00055 -0.00031
Br4 -0.01049 -0.04677 0.01260
Br5 0.00017 0.00031 0.00057
Br6 0.00042 0.00005 0.00053
Br7 0.00081 -0.00110 -0.00080
Br8 0.00074 0.00098 -0.00080
Br9 -0.00055 -0.00051 -0.00002
Br10 0.00011 -0.00010 0.00009
Br11 0.00002 -0.00078 0.00028
Br12 -0.00020 -0.00011 0.00022
Br13 0.00002 0.00064 -0.00009
Br14 -0.00020 0.00050 0.00028
Br15 0.00015 0.00015 -0.00010
Br16 0.00004 -0.00071 -0.00065
Br17 0.00066 0.00045 -0.00091
Br18 0.00030 0.00093 -0.00369
Br19 0.00315 0.01115 0.00324
Br20 -0.00078 0.00400 0.00111
Br21 0.00046 0.00111 -0.00083
Br22 0.00159 0.00036 -0.00090
Br23 0.00035 -0.00014 0.00076
Br24 0.00089 -0.00061 0.00060
Br25 -0.00036 0.00052 0.00003
Br26 0.00001 0.00014 -0.00050
Br27 -0.00008 0.00046 0.00048
Br28 -0.00008 0.00037 0.00032
Br29 0.00020 0.00028 -0.00053
Br30 -0.00026 0.00033 -0.00033
Br31 0.00028 -0.00079 -0.00053
Br32 0.00045 0.00043 -0.00061
Ba1 0.00024 0.00205 -0.00036
Ba2 -0.00069 -0.00162 -0.00020
Ba3 0.00960 0.02559 -0.00946
Ba4 0.00003 0.00303 0.00267

Br4 moved by 0.00000 -0.01500 0.00000; energy -139035.558316
Ge1 -0.00090 0.00088 -0.00039
Ge2 -0.00021 0.00059 -0.00001
Ge3 -0.00019 -0.00086 0.00127
Ge4 -0.00209 0.00108 0.00120
Ge5 0.00018 0.00041 0.00045
Ge6 0.00001 -0.00063 0.00137
Br1 -0.00146 0.00034 0.00102
Br2 0.00238 -0.00186 0.00585
Br3 -0.00122 0.00139 0.00089
Br4 0.00886 0.04532 -0.00933
Br5 0.00064 -0.00069 -0.00138
Br6 0.00053 -0.00054 -0.00134
Br7 0.00067 0.00072 0.00129
Br8 0.00027 -0.00065 0.00057
Br9 -0.00035 -0.00062 0.00010
Br10 0.00005 -0.00010 -0.00058
Br11 0.00002 -0.00057 0.00051
Br12 -0.00014 -0.00032 0.00045
Br13 0.00008 0.00065 -0.00015
Br14 -0.00026 0.00052 0.00022
Br15 0.00015 0.00021 -0.00001
Br16 0.00006 -0.00077 -0.00058
Br17 -0.00010 0.00048 -0.00143
Br18 0.00037 -0.00186 -0.00075
Br19 -0.00219 -0.01081 -0.00352
Br20 0.00171 -0.00478 -0.00133
Br21 0.00036 -0.00071 -0.00056
Br22 -0.00062 -0.00012 -0.00029
Br23 0.00034 -0.00095 -0.00018
Br24 0.00092 -0.00004 -0.00007
Br25 -0.00030 0.00045 0.00028
Br26 0.00005 0.00003 -0.00041
Br27 -0.00005 0.00041 0.00048
Br28 -0.00003 0.00044 0.00025
Br29 0.00021 0.00030 -0.00025
Br30 -0.00027 0.00035 -0.00008
Br31 0.00027 -0.00072 -0.00044
Br32 0.00046 0.00035 -0.00051
Ba1 -0.00012 -0.00373 0.00082
Ba2 0.00057 0.00120 0.00041
Ba3 -0.00843 -0.02251 0.00884
Ba4 -0.00022 -0.00228 -0.00271

Br4 moved by -0.00233 -0.00138 0.01475; energy -139035.558350
Ge1 -0.00018 -0.00209 -0.00180
Ge2 -0.00027 0.00058 -0.00182
Ge3 -0.00021 -0.00083 -0.00098
Ge4 -0.00256 0.00023 -0.00091
Ge5 0.00078 0.00037 -0.00189
Ge6 0.00002 -0.00060 -0.00074
Br1 -0.00101 0.00042 -0.00153
Br2 0.00497 -0.00638 0.00814
Br3 -0.00293 -0.00057 0.00091
Br4 0.00256 0.01631 -0.04075
Br5 0.00072 0.00041 0.00050
Br6 0.00048 0.00019 -0.00050
Br7 0.00061 0.00137 0.00176
Br8 0.00003 -0.00203 0.00264
Br9 -0.00037 -0.00056 0.00044
Br10 -0.00017 -0.00019 0.00078
Br11 -0.00003 -0.00018 0.00101
Br12 -0.00005 -0.00072 0.00097
Br13 0.00040 0.00064 0.00032
Br14 -0.00058 0.00048 0.00071
Br15 0.00009 0.00064 0.00053
Br16 0.00012 -0.00120 -0.00002
Br17 0.00092 0.00065 -0.00106
Br18 -0.00029 0.00082 -0.00197
Br19 0.00167 0.00114 -0.00190
Br20 -0.00138 -0.00011 -0.00111
Br21 0.00179 0.00047 0.00195
Br22 -0.00418 0.00057 0.00298
Br23 0.00041 -0.00087 -0.00004
Br24 0.00094 -0.00001 -0.00011
Br25 -0.00017 0.00044 0.00063
Br26 -0.00008 0.00000 0.00002
Br27 -0.00015 0.00093 0.00110
Br28 -0.00003 -0.00011 0.00090
Br29 0.00052 0.00026 0.00036
Br30 -0.00058 0.00032 0.00052
Br31 0.00020 -0.00030 0.00012
Br32 0.00052 -0.00007 0.00003
Ba1 0.00335 -0.00074 0.00691
Ba2 -0.00050 0.00087 0.00118
Ba3 -0.00378 -0.01258 0.00984
Ba4 -0.00160 0.00204 0.01188

Br4 moved by 0.00233 0.00138 -0.01475; energy -139035.558309
Ge1 -0.00361 0.00254 0.00136
Ge2 0.00009 0.00054 0.00255
Ge3 -0.00015 -0.00088 0.00401
Ge4 -0.00138 0.00121 -0.00047
Ge5 0.00003 0.00033 0.00275
Ge6 0.00000 -0.00064 0.00369
Br1 0.00009 -0.00005 0.00341
Br2 -0.00614 0.00530 -0.00735
Br3 0.00191 0.00145 -0.00035
Br4 -0.00367 -0.01670 0.04372
Br5 0.00010 -0.00081 -0.00133
Br6 0.00047 -0.00068 -0.00034
Br7 0.00087 -0.00172 -0.00126
Br8 0.00097 0.00230 -0.00280
Br9 -0.00053 -0.00057 -0.00035
Br10 0.00033 -0.00001 -0.00127
Br11 0.00007 -0.00117 -0.00021
Br12 -0.00029 0.00029 -0.00029
Br13 -0.00030 0.00065 -0.00056
Br14 0.00012 0.00054 -0.00021
Br15 0.00020 -0.00028 -0.00063
Br16 -0.00002 -0.00028 -0.00121
Br17 -0.00037 0.00027 -0.00127
Br18 0.00097 -0.00180 -0.00241
Br19 -0.00055 -0.00050 0.00177
Br20 0.00222 -0.00067 0.00092
Br21 -0.00091 -0.00007 -0.00327
Br22 0.00497 -0.00035 -0.00401
Br23 0.00029 -0.00023 0.00060
Br24 0.00087 -0.00064 0.00062
Br25 -0.00050 0.00053 -0.00032
Br26 0.00014 0.00016 -0.00092
Br27 0.00001 -0.00006 -0.00013
Br28 -0.00008 0.00092 -0.00032
Br29 -0.00011 0.00032 -0.00113
Br30 0.00004 0.00036 -0.00092
Br31 0.00034 -0.00121 -0.00109
Br32 0.00039 0.00085 -0.00114
Ba1 -0.00324 -0.00095 -0.00641
Ba2 0.00038 -0.00130 -0.00101
Ba3 0.00448 0.01461 -0.00986
Ba4 0.00150 -0.00158 -0.01257

Br5 moved by 0.01500 0.00000 0.00000; energy -139035.557584
Ge1 -0.00439 0.00024 -0.00012
Ge2 -0.00012 0.00056 0.00028
Ge3 -0.00051 -0.00083 0.00159
Ge4 0.12112 0.00502 0.07899
Ge5 0.00045 0.00035 0.00034
Ge6 0.00019 -0.00059 0.00111
Br1 0.00482 0.00013 0.00312
Br2 -0.00040 -0.00066 0.00053
Br3 -0.00092 0.00006 -0.00014
Br4 -0.00086 -0.00041 0.00144
Br5 -0.14443 -0.00506 -0.09206
Br6 0.01503 0.00070 0.00312
Br7 0.00148 0.00051 -0.00038
Br8 0.00108 -0.00027 -0.00050
Br9 -0.00049 -0.00055 0.00001
Br10 0.00008 -0.00010 -0.00021
Br11 0.00002 -0.00065 0.00043
Br12 -0.00016 -0.00023 0.00036
Br13 0.00001 0.00064 0.00007
Br14 -0.00020 0.00044 0.00069
Br15 0.00019 0.00019 -0.00002
Br16 0.00009 -0.00074 -0.00060
Br17 0.00046 0.00042 -0.00096
Br18 0.00021 -0.00038 -0.00215
Br19 0.00024 0.00005 0.00066
Br20 0.00036 -0.00018 -0.00021
Br21 0.00111 0.00018 -0.00035
Br22 0.00154 0.00020 -0.00101
Br23 0.00033 -0.00017 0.00262
Br24 0.00192 -0.00130 0.00443
Br25 -0.00033 0.00048 0.00017
Br26 0.00004 0.00007 -0.00045
Br27 -0.00008 0.00046 0.00052
Br28 -0.00005 0.00037 0.00033
Br29 0.00031 0.00024 -0.00046
Br30 -0.00007 0.00032 -0.00024
Br31 0.00026 -0.00075 -0.00047
Br32 0.00044 0.00038 -0.00054
Ba1 -0.00112 0.00033 -0.00051
Ba2 -0.00061 -0.00088 0.00036
Ba3 0.00257 0.00070 0.00059
Ba4 0.00038 0.00072 -0.00039

Br5 moved by -0.01500 0.00000 0.00000; energy -139035.557602
Ge1 0.00056 0.00025 -0.00028
Ge2 -0.00006 0.00056 0.00044
Ge3 0.00015 -0.00088 0.00144
Ge4 -0.11952 -0.00319 -0.07490
Ge5 0.00035 0.00035 0.00051
Ge6 -0.00017 -0.00066 0.00182
Br1 -0.00585 0.00021 -0.00136
Br2 -0.00065 -0.00056 0.00044
Br3 -0.00013 0.00081 0.00072
Br4 -0.00024 0.00006 0.00095
Br5 0.13913 0.00429 0.08554
Br6 -0.01345 -0.00117 -0.00392
Br7 -0.00001 -0.00091 0.00087
Br8 -0.00007 0.00062 0.00029
Br9 -0.00041 -0.00057 0.00008
Br10 0.00008 -0.00010 -0.00027
Br11 0.00002 -0.00070 0.00037
Br12 -0.00018 -0.00020 0.00031
Br13 0.00009 0.00065 -0.00031
Br14 -0.00026 0.00058 -0.00018
Br15 0.00011 0.00017 -0.00008
Br16 0.00001 -0.00074 -0.00062
Br17 0.00009 0.00049 -0.00138
Br18 0.00045 -0.00058 -0.00226
Br19 0.00087 0.00051 -0.00077
Br20 0.00048 -0.00062 0.00001
Br21 -0.00028 0.00023 -0.00105
Br22 -0.00057 0.00005 -0.00017
Br23 0.00040 -0.00084 -0.00194
Br24 -0.00008 0.00056 -0.00378
Br25 -0.00034 0.00049 0.00014
Br26 0.00002 0.00010 -0.00045
Br27 -0.00006 0.00041 0.00045
Br28 -0.00006 0.00044 0.00025
Br29 0.00010 0.00034 -0.00031
Br30 -0.00047 0.00036 -0.00015
Br31 0.00029 -0.00076 -0.00050
Br32 0.00047 0.00040 -0.00057
Ba1 0.00123 -0.00201 0.00100
Ba2 0.00050 0.00046 -0.00019
Ba3 -0.00193 0.00100 -0.00065
Ba4 -0.00059 0.00010 0.00047

Br5 moved by 0.00000 0.01500 0.00000; energy -139035.558492
Ge1 -0.00196 -0.00021 -0.00033
Ge2 -0.00010 0.00056 0.00048
Ge3 -0.00011 -0.00113 0.00163
Ge4 0.00237 0.01494 0.00282
Ge5 0.00043 0.00035 0.00054
Ge6 -0.00007 -0.00087 0.00157
Br1 -0.00052 0.00108 0.00057
Br2 -0.00044 -0.00066 0.00044
Br3 -0.00071 0.00022 0.00010
Br4 -0.00071 0.00031 0.00183
Br5 -0.00377 -0.02165 -0.00209
Br6 0.00044 -0.00339 -0.00014
Br7 0.00122 0.00059 -0.00008
Br8 0.00016 0.00078 0.00008
Br9 -0.00046 -0.00057 0.00002
Br10 0.00008 -0.00011 -0.00026
Br11 0.00002 -0.00070 0.00037
Br12 -0.00017 -0.00019 0.00031
Br13 0.00005 0.00073 -0.00012
Br14 -0.00021 0.00086 0.00019
Br15 0.00013 0.00012 -0.00017
Br16 0.00005 -0.00073 -0.00057
Br17 0.00032 0.00050 -0.00122
Br18 0.00028 -0.00042 -0.00222
Br19 0.00047 0.00103 -0.00149
Br20 0.00040 -0.00026 0.00002
Br21 0.00043 0.00008 -0.00066
Br22 0.00053 0.00295 -0.00050
Br23 0.00568 0.00121 0.00746
Br24 -0.00473 0.00135 -0.00755
Br25 -0.00034 0.00048 0.00014
Br26 0.00004 0.00008 -0.00050
Br27 -0.00007 0.00041 0.00045
Br28 -0.00006 0.00043 0.00025
Br29 0.00017 0.00067 -0.00038
Br30 -0.00028 0.00063 -0.00023
Br31 0.00027 -0.00073 -0.00049
Br32 0.00047 0.00045 -0.00061
Ba1 -0.00018 0.00001 0.00036
Ba2 -0.00024 -0.00056 0.00042
Ba3 0.00114 0.00086 -0.00033
Ba4 -0.00003 0.00050 -0.00013

Br5 moved by 0.00000 -0.01500 0.00000; energy -139035.558497
Ge1 -0.00184 0.00071 -0.00012
Ge2 -0.00008 0.00056 0.00027
Ge3 -0.00025 -0.00058 0.00142
Ge4 -0.00711 -0.01365 -0.00486
Ge5 0.00038 0.00035 0.00034
Ge6 0.00009 -0.00037 0.00141
Br1 -0.00044 -0.00074 0.00129
Br2 -0.00061 -0.00056 0.00052
Br3 -0.00035 0.00063 0.00046
Br4 -0.00038 -0.00069 0.00055
Br5 0.00551 0.02148 0.00179
Br6 0.00045 0.00288 -0.00071
Br7 0.00025 -0.00097 0.00058
Br8 0.00084 -0.00046 -0.00028
Br9 -0.00044 -0.00056 0.00006
Br10 0.00008 -0.00010 -0.00023
Br11 0.00002 -0.00065 0.00042
Br12 -0.00017 -0.00023 0.00036
Br13 0.00005 0.00056 -0.00013
Br14 -0.00025 0.00016 0.00031
Br15 0.00017 0.00024 0.00006
Br16 0.00005 -0.00074 -0.00066
Br17 0.00024 0.00042 -0.00113
Br18 0.00039 -0.00053 -0.00220
Br19 0.00063 -0.00043 0.00131
Br20 0.00043 -0.00054 -0.00022
Br21 0.00039 0.00033 -0.00074
Br22 0.00039 -0.00273 -0.00067
Br23 -0.00495 -0.00229 -0.00680
Br24 0.00657 -0.00201 0.00816
Br25 -0.00033 0.00048 0.00017
Br26 0.00002 0.00009 -0.00041
Br27 -0.00007 0.00046 0.00051
Br28 -0.00005 0.00038 0.00031
Br29 0.00023 -0.00009 -0.00039
Br30 -0.00025 0.00005 -0.00017
Br31 0.00027 -0.00078 -0.00049
Br32 0.00044 0.00033 -0.00052
Ba1 0.00029 -0.00166 0.00009
Ba2 0.00013 0.00012 -0.00022
Ba3 -0.00054 0.00084 0.00029
Ba4 -0.00018 0.00032 0.00022

Br5 moved by -0.00233 -0.00138 0.01475; energy -139035.558204
Ge1 -0.00289 0.00028 0.00156
Ge2 -0.00009 0.00056 -0.00020
Ge3 -0.00028 -0.00080 0.00112
Ge4 0.05580 0.00225 0.05958
Ge5 0.00045 0.00035 -0.00015
Ge6 0.00063 -0.00058 0.00056
Br1 0.00119 0.00025 0.00360
Br2 -0.00037 -0.00064 0.00059
Br3 -0.00083 0.00026 0.00012
Br4 -0.00089 0.00075 0.00204
Br5 -0.06549 0.00047 -0.07117
Br6 -0.00583 -0.00012 -0.00380
Br7 0.00023 -0.00113 0.00044
Br8 0.00025 0.00076 -0.00013
Br9 -0.00048 -0.00054 0.00008
Br10 0.00006 -0.00009 -0.00009
Br11 0.00000 -0.00053 0.00057
Br12 -0.00014 -0.00035 0.00050
Br13 0.00000 0.00063 0.00001
Br14 -0.00038 0.00043 0.00106
Br15 0.00015 0.00031 0.00011
Br16 0.00008 -0.00086 -0.00047
Br17 0.00045 0.00033 -0.00069
Br18 0.00026 -0.00043 -0.00184
Br19 0.00084 -0.00183 0.00395
Br20 0.00021 -0.00034 -0.00001
Br21 0.00064 0.00018 -0.00085
Br22 0.00088 -0.00019 -0.00103
Br23 0.00563 0.00269 0.00295
Br24 0.00805 -0.00392 0.00532
Br25 -0.00032 0.00047 0.00023
Br26 0.00001 0.00006 -0.00032
Br27 -0.00008 0.00058 0.00066
Br28 -0.00004 0.00025 0.00047
Br29 0.00031 0.00021 -0.00043
Br30 -0.00028 0.00030 -0.00042
Br31 0.00019 -0.00065 -0.00034
Br32 0.00040 0.00026 -0.00041
Ba1 -0.00073 0.00001 0.00005
Ba2 -0.00041 -0.00063 0.00005
Ba3 0.00260 0.00040 -0.00260
Ba4 0.00021 0.00058 -0.00068

Br5 moved by 0.00233 0.00138 -0.01475; energy -139035.558218
Ge1 -0.00092 0.00020 -0.00204
Ge2 -0.00009 0.00056 0.00095
Ge3 -0.00008 -0.00090 0.00193
Ge4 -0.05773 -0.00062 -0.06051
Ge5 0.00036 0.00035 0.00102
Ge6 -0.00061 -0.00066 0.00240
Br1 -0.00216 0.00012 -0.00180
Br2 -0.00068 -0.00057 0.00038
Br3 -0.00023 0.00060 0.00046
Br4 -0.00020 -0.00114 0.00035
Br5 0.06412 -0.00108 0.06991
Br6 0.00680 -0.00040 0.00295
Br7 0.00123 0.00074 0.00007
Br8 0.00075 -0.00044 -0.00006
Br9 -0.00042 -0.00059 0.00000
Br10 0.00010 -0.00012 -0.00040
Br11 0.00004 -0.00083 0.00022
Br12 -0.00020 -0.00008 0.00017
Br13 0.00010 0.00066 -0.00025
Br14 -0.00008 0.00059 -0.00056
Br15 0.00015 0.00005 -0.00022
Br16 0.00002 -0.00062 -0.00076
Br17 0.00010 0.00059 -0.00166
Br18 0.00041 -0.00052 -0.00258
Br19 0.00026 0.00251 -0.00425
Br20 0.00063 -0.00046 -0.00019
Br21 0.00018 0.00023 -0.00055
Br22 0.00008 0.00044 -0.00014
Br23 -0.00483 -0.00367 -0.00231
Br24 -0.00608 0.00312 -0.00467
Br25 -0.00035 0.00050 0.00008
Br26 0.00005 0.00011 -0.00059
Br27 -0.00005 0.00029 0.00031
Br28 -0.00007 0.00056 0.00010
Br29 0.00010 0.00036 -0.00035
Br30 -0.00026 0.00038 0.00002
Br31 0.00035 -0.00087 -0.00064
Br32 0.00051 0.00052 -0.00072
Ba1 0.00086 -0.00169 0.00041
Ba2 0.00030 0.00020 0.00013
Ba3 -0.00204 0.00131 0.00259
Ba4 -0.00043 0.00024 0.00077

Br6 moved by 0.01500 0.00000 0.00000; energy -139035.557637
Ge1 -0.00430 -0.00008 -0.00074
Ge2 -0.00008 0.00056 0.00062
Ge3 -0.00048 -0.00087 0.00159
Ge4 0.10850 0.00282 -0.06279
Ge5 0.00037 0.00035 0.00066
Ge6 0.00020 -0.00063 0.00200
Br1 0.00643 -0.00093 -0.00262
Br2 -0.00074 -0.00064 0.00032
Br3 -0.00018 0.00075 0.00056
Br4 -0.00089 -0.00023 0.00114
Br5 0.01436 -0.00022 -0.00457
Br6 -0.13546 -0.00317 0.06969
Br7 0.00131 -0.00047 0.00081
Br8 0.00130 0.00094 0.00071
Br9 -0.00045 -0.00057 0.00002
Br10 0.00010 -0.00011 -0.00031
Br11 0.00003 -0.00075 0.00032
Br12 -0.00018 -0.00015 0.00026
Br13 0.00006 0.00062 -0.00061
Br14 -0.00025 0.00052 0.00002
Br15 0.00019 0.00014 -0.00012
Br16 0.00008 -0.00071 -0.00067
Br17 0.00033 0.00043 -0.00128
Br18 0.00033 -0.00051 -0.00247
Br19 0.00023 0.00030 -0.00005
Br20 0.00098 0.00002 -0.00101
Br21 0.00146 0.00010 -0.00012
Br22 0.00111 0.00014 -0.00085
Br23 0.00080 -0.00133 -0.00275
Br24 0.00166 0.00083 -0.00352
Br25 -0.00033 0.00049 0.00014
Br26 0.00003 0.00010 -0.00050
Br27 -0.00006 0.00038 0.00042
Br28 -0.00006 0.00046 0.00022
Br29 0.00037 0.00032 -0.00038
Br30 -0.00015 0.00035 -0.00016
Br31 0.00027 -0.00079 -0.00054
Br32 0.00044 0.00043 -0.00062
Ba1 -0.00001 -0.00162 0.00018
Ba2 -0.00016 0.00023 0.00003
Ba3 0.00275 0.00217 0.00655
Ba4 0.00010 0.00031 0.00040

Br6 moved by -0.01500 0.00000 0.00000; energy -139035.557593
Ge1 0.00051 0.00057 0.00034
Ge2 -0.00010 0.00056 0.00011
Ge3 0.00013 -0.00084 0.00144
Ge4 -0.11784 -0.00142 0.06629
Ge5 0.00043 0.00036 0.00019
Ge6 -0.00018 -0.00062 0.00094
Br1 -0.00722 0.00125 0.00434
Br2 -0.00029 -0.00058 0.00065
Br3 -0.00088 0.00012 0.00002
Br4 -0.00020 -0.00012 0.00125
Br5 -0.01413 -0.00020 0.00377
Br6 0.14228 0.00278 -0.07546
Br7 0.00018 0.00007 -0.00032
Br8 -0.00028 -0.00059 -0.00091
Br9 -0.00045 -0.00056 0.00006
Br10 0.00006 -0.00010 -0.00018
Br11 0.00001 -0.00060 0.00048
Br12 -0.00016 -0.00028 0.00041
Br13 0.00004 0.00067 0.00037
Br14 -0.00021 0.00050 0.00049
Br15 0.00011 0.00022 0.00001
Br16 0.00002 -0.00077 -0.00056
Br17 0.00023 0.00048 -0.00106
Br18 0.00034 -0.00045 -0.00193
Br19 0.00088 0.00029 -0.00011
Br20 -0.00016 -0.00083 0.00081
Br21 -0.00065 0.00031 -0.00128
Br22 -0.00016 0.00010 -0.00033
Br23 -0.00014 0.00032 0.00343
Br24 0.00013 -0.00156 0.00413
Br25 -0.00034 0.00047 0.00018
Br26 0.00003 0.00007 -0.00040
Br27 -0.00008 0.00049 0.00055
Br28 -0.00005 0.00034 0.00036
Br29 0.00005 0.00026 -0.00039
Br30 -0.00039 0.00033 -0.00024
Br31 0.00028 -0.00072 -0.00043
Br32 0.00047 0.00035 -0.00049
Ba1 0.00013 -0.00005 0.00030
Ba2 0.00005 -0.00065 0.00015
Ba3 -0.00213 -0.00048 -0.00668
Ba4 -0.00032 0.00051 -0.00032

Br6 moved by 0.00000 0.01500 0.00000; energy -139035.558512
Ge1 -0.00182 0.00013 -0.00022
Ge2 -0.00010 0.00056 0.00050
Ge3 -0.00014 -0.00111 0.00164
Ge4 -0.00059 0.01351 -0.00187
Ge5 0.00041 0.00035 0.00055
Ge6 -0.00006 -0.00086 0.00162
Br1 -0.00069 0.00042 0.00041
Br2 -0.00036 -0.00070 0.00040
Br3 -0.00065 0.00029 0.00020
Br4 -0.00036 0.00011 0.00169
Br5 0.00137 -0.00333 -0.00043
Br6 -0.00296 -0.01895 -0.00020
Br7 0.00042 0.00033 0.00007
Br8 0.00109 0.00090 0.00040
Br9 -0.00045 -0.00057 0.00002
Br10 0.00008 -0.00011 -0.00026
Br11 0.00002 -0.00070 0.00037
Br12 -0.00018 -0.00019 0.00030
Br13 0.00005 0.00097 -0.00012
Br14 -0.00021 0.00060 0.00018
Br15 0.00016 0.00013 -0.00016
Br16 0.00003 -0.00073 -0.00058
Br17 0.00030 0.00051 -0.00124
Br18 0.00029 -0.00048 -0.00212
Br19 0.00064 0.00044 -0.00006
Br20 0.00044 -0.00026 -0.00005
Br21 0.00032 0.00304 -0.00066
Br22 0.00046 -0.00007 -0.00053
Br23 -0.00491 0.00093 0.00726
Br24 0.00639 0.00183 -0.00731
Br25 -0.00035 0.00048 0.00013
Br26 0.00005 0.00008 -0.00051
Br27 -0.00007 0.00041 0.00045
Br28 -0.00006 0.00043 0.00025
Br29 0.00019 0.00056 -0.00038
Br30 -0.00027 0.00069 -0.00023
Br31 0.00030 -0.00073 -0.00049
Br32 0.00045 0.00045 -0.00060
Ba1 -0.00014 -0.00010 0.00026
Ba2 0.00004 -0.00060 0.00056
Ba3 0.00103 0.00091 0.00082
Ba4 -0.00017 0.00046 -0.00004

Br6 moved by 0.00000 -0.01500 0.00000; energy -139035.558519
Ge1 -0.00199 0.00036 -0.00023
Ge2 -0.00008 0.00055 0.00025
Ge3 -0.00022 -0.00060 0.00141
Ge4 -0.00259 -0.01208 -0.00006
Ge5 0.00039 0.00035 0.00032
Ge6 0.00008 -0.00038 0.00135
Br1 -0.00018 -0.00010 0.00146
Br2 -0.00069 -0.00052 0.00056
Br3 -0.00040 0.00057 0.00037
Br4 -0.00074 -0.00049 0.00069
Br5 -0.00049 0.00293 -0.00042
Br6 0.00304 0.01854 -0.00031
Br7 0.00107 -0.00071 0.00042
Br8 -0.00006 -0.00058 -0.00059
Br9 -0.00045 -0.00056 0.00006
Br10 0.00008 -0.00010 -0.00023
Br11 0.00002 -0.00065 0.00043
Br12 -0.00017 -0.00024 0.00036
Br13 0.00005 0.00032 -0.00013
Br14 -0.00025 0.00042 0.00032
Br15 0.00014 0.00023 0.00005
Br16 0.00007 -0.00074 -0.00065
Br17 0.00025 0.00040 -0.00111
Br18 0.00038 -0.00048 -0.00229
Br19 0.00046 0.00015 -0.00010
Br20 0.00039 -0.00053 -0.00015
Br21 0.00053 -0.00267 -0.00074
Br22 0.00050 0.00032 -0.00064
Br23 0.00557 -0.00201 -0.00660
Br24 -0.00462 -0.00251 0.00794
Br25 -0.00032 0.00049 0.00018
Br26 0.00001 0.00009 -0.00040
Br27 -0.00007 0.00046 0.00052
Br28 -0.00005 0.00038 0.00032
Br29 0.00022 0.00002 -0.00039
Br30 -0.00027 -0.00001 -0.00017
Br31 0.00025 -0.00078 -0.00048
Br32 0.00046 0.00033 -0.00052
Ba1 0.00026 -0.00155 0.00020
Ba2 -0.00014 0.00016 -0.00036
Ba3 -0.00040 0.00082 -0.00078
Ba4 -0.00005 0.00036 0.00013

Br6 moved by -0.00233 -0.00138 0.01475; energy -139035.557884
Ge1 -0.00044 0.00043 0.00225
Ge2 -0.00007 0.00058 -0.00078
Ge3 0.00002 -0.00081 0.00064
Ge4 -0.08195 -0.00212 0.06957
Ge5 0.00043 0.00037 -0.00069
Ge6 -0.00071 -0.00058 -0.00018
Br1 -0.00551 0.00062 0.00431
Br2 0.00018 -0.00037 0.00086
Br3 -0.00107 0.00050 0.00041
Br4 0.00002 0.00071 0.00125
Br5 0.00157 0.00037 -0.00259
Br6 0.09618 0.00196 -0.08922
Br7 0.00090 -0.00099 -0.00010
Br8 0.00085 0.00107 -0.00026
Br9 -0.00042 -0.00055 0.00020
Br10 0.00002 -0.00009 0.00005
Br11 -0.00002 -0.00038 0.00075
Br12 -0.00012 -0.00049 0.00067
Br13 0.00027 0.00064 0.00105
Br14 -0.00023 0.00048 0.00061
Br15 0.00009 0.00041 0.00026
Br16 0.00006 -0.00096 -0.00032
Br17 0.00030 0.00042 -0.00068
Br18 0.00016 -0.00079 -0.00116
Br19 0.00127 -0.00001 0.00011
Br20 -0.00041 -0.00104 0.00081
Br21 -0.00016 -0.00012 -0.00130
Br22 0.00013 0.00008 -0.00087
Br23 -0.00615 0.00358 0.00491
Br24 -0.00706 -0.00547 0.00748
Br25 -0.00034 0.00044 0.00029
Br26 -0.00002 0.00002 -0.00019
Br27 -0.00010 0.00069 0.00079
Br28 -0.00002 0.00013 0.00061
Br29 0.00023 0.00023 -0.00056
Br30 -0.00049 0.00030 -0.00017
Br31 0.00031 -0.00053 -0.00019
Br32 0.00056 0.00016 -0.00026
Ba1 -0.00017 0.00003 0.00065
Ba2 -0.00001 -0.00055 -0.00021
Ba3 0.00215 0.00111 0.00199
Ba4 -0.00023 0.00051 -0.00084

Br6 moved by 0.00233 0.00138 -0.01475; energy -139035.557912
Ge1 -0.00335 0.00006 -0.00272
Ge2 -0.00011 0.00053 0.00152
Ge3 -0.00037 -0.00090 0.00241
Ge4 0.07352 0.00367 -0.06883
Ge5 0.00037 0.00033 0.00155
Ge6 0.00072 -0.00067 0.00313
Br1 0.00472 -0.00026 -0.00253
Br2 -0.00124 -0.00086 0.00011
Br3 0.00003 0.00036 0.00017
Br4 -0.00112 -0.00108 0.00115
Br5 -0.00076 -0.00077 0.00171
Br6 -0.09032 -0.00247 0.08645
Br7 0.00059 0.00062 0.00059
Br8 0.00017 -0.00075 0.00006
Br9 -0.00048 -0.00058 -0.00012
Br10 0.00014 -0.00012 -0.00053
Br11 0.00006 -0.00097 0.00004
Br12 -0.00022 0.00006 -0.00001
Br13 -0.00017 0.00065 -0.00128
Br14 -0.00023 0.00054 -0.00011
Br15 0.00020 -0.00005 -0.00036
Br16 0.00004 -0.00052 -0.00091
Br17 0.00025 0.00050 -0.00167
Br18 0.00051 -0.00016 -0.00326
Br19 -0.00018 0.00061 -0.00027
Br20 0.00127 0.00026 -0.00105
Br21 0.00098 0.00053 -0.00010
Br22 0.00082 0.00017 -0.00031
Br23 0.00666 -0.00448 -0.00415
Br24 0.00864 0.00458 -0.00673
Br25 -0.00033 0.00052 0.00003
Br26 0.00008 0.00015 -0.00071
Br27 -0.00004 0.00018 0.00017
Br28 -0.00009 0.00068 -0.00004
Br29 0.00018 0.00035 -0.00022
Br30 -0.00005 0.00038 -0.00023
Br31 0.00023 -0.00098 -0.00079
Br32 0.00036 0.00062 -0.00086
Ba1 0.00030 -0.00174 -0.00021
Ba2 -0.00010 0.00014 0.00038
Ba3 -0.00168 0.00053 -0.00240
Ba4 0.00002 0.00030 0.00093

Br7 moved by 0.01500 0.00000 0.00000; energy -139035.558521
Ge1 0.01060 0.00489 0.00350
Ge2 -0.00009 0.00059 0.00032
Ge3 -0.00313 -0.00100 0.00140
Ge4 -0.00238 0.00075 -0.00077
Ge5 0.00041 0.00038 0.00039
Ge6 -0.00100 -0.00071 0.00148
Br1 -0.00055 0.00020 0.00096
Br2 -0.00048 -0.00065 0.00055
Br3 -0.00055 0.00043 0.00027
Br4 0.00052 -0.00011 0.00125
Br5 0.00116 0.00029 -0.00077
Br6 0.00104 -0.00057 -0.00020
Br7 -0.01883 -0.00524 -0.00347
Br8 -0.00208 0.00057 -0.00009
Br9 -0.00045 -0.00057 0.00005
Br10 0.00007 -0.00011 -0.00023
Br11 0.00002 -0.00067 0.00041
Br12 -0.00017 -0.00024 0.00035
Br13 0.00175 0.00041 0.00098
Br14 0.00132 0.00071 -0.00064
Br15 0.00050 0.00020 -0.00005
Br16 0.00032 -0.00073 -0.00060
Br17 0.00026 0.00044 -0.00119
Br18 0.00038 -0.00045 -0.00215
Br19 0.00065 0.00020 -0.00026
Br20 0.00031 -0.00025 0.00021
Br21 0.00144 0.00585 0.00606
Br22 0.00122 -0.00538 -0.00796
Br23 0.00025 -0.00055 0.00028
Br24 0.00400 -0.00030 0.00029
Br25 -0.00034 0.00048 0.00016
Br26 0.00003 0.00008 -0.00044
Br27 -0.00007 0.00043 0.00048
Br28 -0.00005 0.00039 0.00030
Br29 0.00129 0.00015 0.00019
Br30 0.00083 0.00048 -0.00083
Br31 0.00037 -0.00075 -0.00049
Br32 0.00084 0.00038 -0.00052
Ba1 0.00058 -0.00104 0.00083
Ba2 0.00006 -0.00024 0.00006
Ba3 0.00017 0.00086 -0.00011
Ba4 -0.00021 0.00040 -0.00002

Br7 moved by -0.01500 0.00000 0.00000; energy -139035.558499
Ge1 -0.01430 -0.00363 -0.00336
Ge2 -0.00009 0.00053 0.00042
Ge3 0.00279 -0.00074 0.00163
Ge4 -0.00156 0.00069 -0.00063
Ge5 0.00040 0.00032 0.00047
Ge6 0.00101 -0.00055 0.00149
Br1 -0.00037 0.00018 0.00093
Br2 -0.00056 -0.00057 0.00043
Br3 -0.00050 0.00042 0.00030
Br4 -0.00161 -0.00026 0.00116
Br5 -0.00032 -0.00068 -0.00007
Br6 -0.00009 0.00008 -0.00064
Br7 0.02020 0.00411 0.00349
Br8 0.00310 -0.00020 -0.00012
Br9 -0.00045 -0.00056 0.00003
Br10 0.00008 -0.00010 -0.00025
Br11 0.00002 -0.00068 0.00039
Br12 -0.00017 -0.00019 0.00032
Br13 -0.00161 0.00087 -0.00119
Br14 -0.00181 0.00030 0.00117
Br15 -0.00020 0.00016 -0.00006
Br16 -0.00023 -0.00074 -0.00063
Br17 0.00030 0.00047 -0.00116
Br18 0.00029 -0.00050 -0.00226
Br19 0.00045 0.00039 0.00011
Br20 0.00052 -0.00055 -0.00041
Br21 -0.00064 -0.00548 -0.00757
Br22 -0.00024 0.00560 0.00669
Br23 0.00044 -0.00054 0.00029
Br24 -0.00219 -0.00032 0.00023
Br25 -0.00033 0.00049 0.00015
Br26 0.00003 0.00009 -0.00046
Br27 -0.00007 0.00044 0.00048
Br28 -0.00006 0.00042 0.00027
Br29 -0.00089 0.00044 -0.00096
Br30 -0.00135 0.00021 0.00043
Br31 0.00017 -0.00076 -0.00048
Br32 0.00007 0.00039 -0.00059
Ba1 -0.00046 -0.00064 -0.00037
Ba2 -0.00017 -0.00019 0.00013
Ba3 0.00042 0.00085 0.00008
Ba4 0.00000 0.00041 0.00011

Br7 moved by 0.00000 0.01500 0.00000; energy -139035.557635
Ge1 0.00246 0.11200 0.07106
Ge2 -0.00008 0.00057 -0.00041
Ge3 -0.00027 -0.00165 0.00073
Ge4 -0.00220 -0.00198 0.00051
Ge5 0.00045 0.00034 -0.00034
Ge6 -0.00006 -0.00097 0.00024
Br1 -0.00048 -0.00010 0.00064
Br2 -0.00039 -0.00081 0.00085
Br3 -0.00059 0.00029 0.00048
Br4 -0.00042 -0.00109 0.00270
Br5 0.00114 0.00058 -0.00119
Br6 0.00020 0.00027 -0.00123
Br7 -0.00376 -0.13499 -0.08125
Br8 0.00099 0.01475 0.00214
Br9 -0.00044 -0.00054 0.00015
Br10 0.00003 -0.00008 -0.00003
Br11 0.00000 -0.00049 0.00063
Br12 -0.00015 -0.00040 0.00056
Br13 -0.00066 0.00182 -0.00062
Br14 0.00045 0.00165 -0.00015
Br15 0.00014 0.00043 0.00018
Br16 0.00009 -0.00066 -0.00054
Br17 0.00029 0.00048 -0.00077
Br18 0.00034 -0.00039 -0.00180
Br19 0.00052 0.00057 0.00008
Br20 0.00042 -0.00009 0.00028
Br21 0.00133 0.00190 0.00283
Br22 -0.00069 0.00230 0.00410
Br23 0.00035 0.00010 0.00038
Br24 0.00095 0.00099 -0.00053
Br25 -0.00032 0.00047 0.00027
Br26 -0.00001 0.00006 -0.00025
Br27 -0.00010 0.00062 0.00070
Br28 -0.00004 0.00022 0.00051
Br29 -0.00044 0.00174 0.00088
Br30 0.00028 0.00170 0.00090
Br31 0.00027 -0.00071 -0.00047
Br32 0.00047 0.00030 -0.00033
Ba1 -0.00039 -0.00052 -0.00092
Ba2 -0.00011 -0.00025 -0.00031
Ba3 0.00055 0.00143 0.00018
Ba4 -0.00012 0.00013 -0.00088

Br7 moved by 0.00000 -0.01500 0.00000; energy -139035.557610
Ge1 -0.00657 -0.11718 -0.07678
Ge2 -0.00010 0.00055 0.00116
Ge3 -0.00009 -0.00006 0.00226
Ge4 -0.00174 0.00344 -0.00195
Ge5 0.00036 0.00036 0.00121
Ge6 0.00008 -0.00025 0.00277
Br1 -0.00044 0.00047 0.00124
Br2 -0.00065 -0.00041 0.00012
Br3 -0.00046 0.00057 0.00009
Br4 -0.00067 0.00073 -0.00031
Br5 -0.00029 -0.00097 0.00035
Br6 0.00073 -0.00077 0.00039
Br7 0.00555 0.14078 0.08713
Br8 0.00001 -0.01499 -0.00239
Br9 -0.00047 -0.00058 -0.00007
Br10 0.00013 -0.00012 -0.00045
Br11 0.00004 -0.00087 0.00017
Br12 -0.00019 -0.00003 0.00010
Br13 0.00077 -0.00056 0.00038
Br14 -0.00092 -0.00065 0.00065
Br15 0.00016 -0.00006 -0.00028
Br16 0.00001 -0.00082 -0.00068
Br17 0.00026 0.00043 -0.00158
Br18 0.00033 -0.00057 -0.00261
Br19 0.00058 0.00003 -0.00024
Br20 0.00042 -0.00071 -0.00048
Br21 -0.00056 -0.00148 -0.00431
Br22 0.00171 -0.00206 -0.00538
Br23 0.00035 -0.00120 0.00020
Br24 0.00086 -0.00167 0.00106
Br25 -0.00035 0.00050 0.00004
Br26 0.00007 0.00011 -0.00065
Br27 -0.00004 0.00025 0.00026
Br28 -0.00007 0.00059 0.00006
Br29 0.00082 -0.00112 -0.00159
Br30 -0.00079 -0.00098 -0.00124
Br31 0.00028 -0.00081 -0.00052
Br32 0.00044 0.00049 -0.00081
Ba1 0.00051 -0.00115 0.00139
Ba2 0.00000 -0.00018 0.00050
Ba3 0.00005 0.00027 -0.00021
Ba4 -0.00010 0.00069 0.00097

Br7 moved by -0.00233 -0.00138 0.01475; energy -139035.558176
Ge1 -0.00104 0.05778 0.05924
Ge2 -0.00006 0.00058 -0.00074
Ge3 0.00018 -0.00053 0.00174
Ge4 -0.00204 -0.00042 0.00168
Ge5 0.00045 0.00033 -0.00070
Ge6 0.00013 -0.00212 -0.00001
Br1 -0.00045 -0.00012 0.00064
Br2 -0.00042 -0.00078 0.00093
Br3 -0.00056 0.00032 0.00059
Br4 -0.00058 -0.00114 0.00249
Br5 -0.00038 -0.00066 -0.00025
Br6 0.00097 -0.00041 -0.00065
Br7 0.00090 -0.06831 -0.07139
Br8 0.00079 -0.00312 -0.00367
Br9 -0.00044 -0.00053 0.00019
Br10 0.00001 -0.00007 0.00006
Br11 -0.00003 -0.00040 0.00071
Br12 -0.00014 -0.00048 0.00066
Br13 0.00128 0.00111 0.00102
Br14 -0.00172 0.00103 0.00148
Br15 0.00010 0.00018 -0.00005
Br16 0.00003 -0.00080 -0.00079
Br17 0.00030 0.00046 -0.00057
Br18 0.00035 -0.00038 -0.00163
Br19 0.00051 0.00056 0.00030
Br20 0.00043 -0.00014 0.00036
Br21 0.00416 0.00684 0.00280
Br22 -0.00320 0.00819 0.00582
Br23 0.00036 -0.00050 -0.00007
Br24 0.00047 0.00033 -0.00039
Br25 -0.00031 0.00046 0.00032
Br26 -0.00003 0.00005 -0.00017
Br27 -0.00010 0.00069 0.00083
Br28 -0.00002 0.00013 0.00060
Br29 -0.00030 0.00106 0.00054
Br30 -0.00020 0.00091 0.00073
Br31 0.00020 -0.00023 -0.00008
Br32 0.00050 -0.00060 0.00069
Ba1 -0.00037 -0.00050 -0.00140
Ba2 -0.00014 -0.00023 -0.00064
Ba3 0.00054 0.00131 -0.00012
Ba4 -0.00012 0.00017 -0.00112

Br7 moved by 0.00233 0.00138 -0.01475; energy -139035.558170
Ge1 -0.00301 -0.05963 -0.06035
Ge2 -0.00012 0.00054 0.00147
Ge3 -0.00052 -0.00116 0.00131
Ge4 -0.00188 0.00186 -0.00304
Ge5 0.00035 0.00037 0.00155
Ge6 -0.00010 0.00083 0.00296
Br1 -0.00047 0.00049 0.00126
Br2 -0.00063 -0.00044 0.00004
Br3 -0.00049 0.00054 -0.00001
Br4 -0.00050 0.00077 -0.00009
Br5 0.00122 0.00028 -0.00061
Br6 -0.00002 -0.00008 -0.00019
Br7 0.00079 0.07046 0.07259
Br8 0.00023 0.00348 0.00347
Br9 -0.00047 -0.00059 -0.00011
Br10 0.00014 -0.00013 -0.00054
Br11 0.00007 -0.00095 0.00009
Br12 -0.00020 0.00005 0.00001
Br13 -0.00115 0.00019 -0.00124
Br14 0.00122 -0.00001 -0.00093
Br15 0.00020 0.00018 -0.00006
Br16 0.00007 -0.00068 -0.00044
Br17 0.00026 0.00046 -0.00177
Br18 0.00032 -0.00058 -0.00278
Br19 0.00060 0.00003 -0.00046
Br20 0.00040 -0.00066 -0.00056
Br21 -0.00346 -0.00653 -0.00427
Br22 0.00431 -0.00812 -0.00715
Br23 0.00034 -0.00060 0.00064
Br24 0.00133 -0.00098 0.00090
Br25 -0.00036 0.00051 -0.00001
Br26 0.00009 0.00012 -0.00073
Br27 -0.00004 0.00018 0.00014
Br28 -0.00009 0.00067 -0.00002
Br29 0.00068 -0.00046 -0.00128
Br30 -0.00033 -0.00020 -0.00109
Br31 0.00034 -0.00128 -0.00089
Br32 0.00041 0.00136 -0.00178
Ba1 0.00049 -0.00118 0.00186
Ba2 0.00003 -0.00020 0.00082
Ba3 0.00005 0.00040 0.00007
Ba4 -0.00010 0.00065 0.00120

Br8 moved by 0.01500 0.00000 0.00000; energy -139035.558523
Ge1 0.01050 0.00107 -0.00055
Ge2 -0.00009 0.00059 0.00038
Ge3 -0.00314 -0.00094 0.00156
Ge4 -0.00234 0.00073 -0.00067
Ge5 0.00041 0.00038 0.00045
Ge6 -0.00090 -0.00068 0.00149
Br1 -0.00060 0.00019 0.00099
Br2 -0.00049 -0.00064 0.00054
Br3 -0.00053 0.00045 0.00025
Br4 0.00120 0.00005 0.00103
Br5 0.00099 -0.00054 -0.00061
Br6 0.00126 0.00031 0.00010
Br7 -0.00185 0.00028 0.00017
Br8 -0.01826 -0.00130 0.00074
Br9 -0.00045 -0.00057 0.00004
Br10 0.00008 -0.00011 -0.00025
Br11 0.00002 -0.00068 0.00039
Br12 -0.00017 -0.00023 0.00034
Br13 0.00140 0.00077 0.00063
Br14 0.00121 0.00034 -0.00065
Br15 0.00042 0.00019 -0.00006
Br16 0.00040 -0.00072 -0.00061
Br17 0.00028 0.00044 -0.00121
Br18 0.00036 -0.00047 -0.00219
Br19 0.00060 0.00024 -0.00014
Br20 0.00038 -0.00034 0.00002
Br21 0.00033 -0.00507 0.00507
Br22 0.00100 0.00538 -0.00758
Br23 0.00369 -0.00055 0.00028
Br24 0.00081 -0.00033 0.00026
Br25 -0.00034 0.00048 0.00016
Br26 0.00003 0.00008 -0.00045
Br27 -0.00007 0.00042 0.00048
Br28 -0.00006 0.00040 0.00029
Br29 0.00129 0.00047 0.00023
Br30 0.00085 0.00014 -0.00074
Br31 0.00061 -0.00075 -0.00050
Br32 0.00053 0.00039 -0.00055
Ba1 0.00058 -0.00091 0.00092
Ba2 0.00000 -0.00023 0.00008
Ba3 0.00019 0.00083 -0.00015
Ba4 -0.00014 0.00044 0.00006

Br8 moved by -0.01500 0.00000 0.00000; energy -139035.558508
Ge1 -0.01433 -0.00138 0.00068
Ge2 -0.00009 0.00053 0.00036
Ge3 0.00277 -0.00074 0.00147
Ge4 -0.00159 0.00071 -0.00073
Ge5 0.00040 0.00032 0.00041
Ge6 0.00093 -0.00055 0.00148
Br1 -0.00032 0.00019 0.00090
Br2 -0.00056 -0.00058 0.00043
Br3 -0.00052 0.00041 0.00032
Br4 -0.00229 -0.00042 0.00139
Br5 -0.00016 0.00013 -0.00023
Br6 -0.00032 -0.00083 -0.00095
Br7 0.00332 -0.00071 0.00032
Br8 0.01931 0.00241 -0.00140
Br9 -0.00045 -0.00056 0.00004
Br10 0.00008 -0.00010 -0.00024
Br11 0.00002 -0.00067 0.00041
Br12 -0.00018 -0.00020 0.00033
Br13 -0.00127 0.00053 -0.00084
Br14 -0.00170 0.00069 0.00119
Br15 -0.00012 0.00017 -0.00005
Br16 -0.00030 -0.00075 -0.00062
Br17 0.00028 0.00048 -0.00113
Br18 0.00031 -0.00048 -0.00222
Br19 0.00050 0.00035 -0.00001
Br20 0.00045 -0.00046 -0.00022
Br21 0.00047 0.00551 -0.00655
Br22 -0.00002 -0.00510 0.00630
Br23 -0.00300 -0.00058 0.00030
Br24 0.00100 -0.00033 0.00026
Br25 -0.00033 0.00049 0.00016
Br26 0.00003 0.00009 -0.00045
Br27 -0.00007 0.00046 0.00049
Br28 -0.00005 0.00041 0.00028
Br29 -0.00090 0.00010 -0.00100
Br30 -0.00137 0.00053 0.00034
Br31 -0.00006 -0.00075 -0.00046
Br32 0.00038 0.00039 -0.00057
Ba1 -0.00047 -0.00076 -0.00046
Ba2 -0.00011 -0.00020 0.00011
Ba3 0.00041 0.00088 0.00012
Ba4 -0.00008 0.00037 0.00003

Br8 moved by 0.00000 0.01500 0.00000; energy -139035.557582
Ge1 -0.00097 0.12121 -0.07625
Ge2 -0.00008 0.00055 0.00120
Ge3 -0.00023 -0.00166 0.00242
Ge4 -0.00205 -0.00200 -0.00189
Ge5 0.00037 0.00036 0.00126
Ge6 -0.00001 -0.00100 0.00269
Br1 -0.00046 0.00059 0.00123
Br2 -0.00068 -0.00036 0.00007
Br3 -0.00045 0.00057 0.00006
Br4 -0.00074 0.00063 -0.00096
Br5 -0.00002 0.00041 0.00018
Br6 0.00123 0.00048 0.00069
Br7 0.00114 0.01496 -0.00168
Br8 -0.00141 -0.14446 0.08584
Br9 -0.00047 -0.00058 -0.00008
Br10 0.00013 -0.00012 -0.00047
Br11 0.00004 -0.00087 0.00016
Br12 -0.00022 -0.00002 0.00010
Br13 0.00058 0.00177 0.00017
Br14 -0.00082 0.00165 0.00064
Br15 0.00018 0.00024 -0.00014
Br16 0.00003 -0.00047 -0.00087
Br17 0.00026 0.00042 -0.00160
Br18 0.00034 -0.00057 -0.00260
Br19 0.00054 0.00006 -0.00019
Br20 0.00040 -0.00068 -0.00034
Br21 0.00005 0.00196 -0.00422
Br22 0.00135 0.00158 -0.00472
Br23 0.00039 0.00077 0.00110
Br24 0.00091 0.00032 0.00015
Br25 -0.00036 0.00050 0.00003
Br26 0.00008 0.00011 -0.00067
Br27 -0.00006 0.00024 0.00025
Br28 -0.00008 0.00060 0.00005
Br29 0.00072 0.00166 -0.00156
Br30 -0.00088 0.00177 -0.00147
Br31 0.00029 -0.00085 -0.00074
Br32 0.00045 0.00044 -0.00058
Ba1 0.00061 -0.00087 0.00144
Ba2 0.00002 -0.00026 0.00052
Ba3 0.00004 0.00009 -0.00028
Ba4 -0.00014 0.00082 0.00107

Br8 moved by 0.00000 -0.01500 0.00000; energy -139035.557610
Ge1 -0.00275 -0.11470 0.07048
Ge2 -0.00010 0.00057 -0.00045
Ge3 -0.00012 -0.00005 0.00057
Ge4 -0.00189 0.00342 0.00046
Ge5 0.00043 0.00034 -0.00039
Ge6 0.00003 -0.00026 0.00032
Br1 -0.00046 -0.00022 0.00066
Br2 -0.00037 -0.00086 0.00090
Br3 -0.00060 0.00029 0.00051
Br4 -0.00035 -0.00100 0.00336
Br5 0.00087 -0.00082 -0.00101
Br6 -0.00030 -0.00100 -0.00154
Br7 0.00036 -0.01478 0.00213
Br8 0.00232 0.13826 -0.08061
Br9 -0.00043 -0.00054 0.00016
Br10 0.00003 -0.00008 -0.00002
Br11 0.00000 -0.00048 0.00064
Br12 -0.00012 -0.00041 0.00057
Br13 -0.00047 -0.00046 -0.00040
Br14 0.00035 -0.00060 -0.00013
Br15 0.00012 0.00013 0.00005
Br16 0.00007 -0.00101 -0.00034
Br17 0.00030 0.00049 -0.00075
Br18 0.00033 -0.00038 -0.00182
Br19 0.00056 0.00053 0.00003
Br20 0.00043 -0.00012 0.00013
Br21 0.00071 -0.00154 0.00273
Br22 -0.00033 -0.00133 0.00345
Br23 0.00031 -0.00184 -0.00051
Br24 0.00090 -0.00097 0.00037
Br25 -0.00031 0.00047 0.00028
Br26 -0.00002 0.00006 -0.00024
Br27 -0.00008 0.00063 0.00072
Br28 -0.00003 0.00021 0.00052
Br29 -0.00034 -0.00112 0.00086
Br30 0.00037 -0.00113 0.00114
Br31 0.00026 -0.00068 -0.00025
Br32 0.00046 0.00035 -0.00055
Ba1 -0.00049 -0.00080 -0.00098
Ba2 -0.00013 -0.00017 -0.00033
Ba3 0.00055 0.00162 0.00025
Ba4 -0.00008 0.00000 -0.00098

Br8 moved by -0.00233 -0.00138 0.01475; energy -139035.557968
Ge1 -0.00437 -0.07847 0.07058
Ge2 -0.00009 0.00058 -0.00091
Ge3 0.00036 -0.00094 0.00151
Ge4 -0.00196 0.00231 0.00184
Ge5 0.00044 0.00033 -0.00083
Ge6 0.00021 0.00084 -0.00028
Br1 -0.00045 -0.00031 0.00064
Br2 -0.00034 -0.00090 0.00105
Br3 -0.00062 0.00026 0.00065
Br4 -0.00067 -0.00096 0.00410
Br5 -0.00003 -0.00003 -0.00053
Br6 0.00108 0.00007 -0.00059
Br7 0.00112 0.00058 -0.00291
Br8 0.00471 0.09305 -0.08329
Br9 -0.00043 -0.00053 0.00022
Br10 0.00000 -0.00007 0.00011
Br11 -0.00002 -0.00037 0.00076
Br12 -0.00011 -0.00051 0.00073
Br13 0.00086 -0.00014 0.00067
Br14 -0.00172 -0.00012 0.00153
Br15 0.00008 0.00023 -0.00020
Br16 0.00001 -0.00081 -0.00054
Br17 0.00031 0.00049 -0.00051
Br18 0.00033 -0.00036 -0.00159
Br19 0.00058 0.00057 0.00012
Br20 0.00047 -0.00010 0.00021
Br21 0.00261 -0.00609 0.00232
Br22 -0.00264 -0.00752 0.00548
Br23 -0.00021 -0.00146 -0.00052
Br24 0.00092 -0.00047 -0.00008
Br25 -0.00030 0.00046 0.00035
Br26 -0.00004 0.00004 -0.00013
Br27 -0.00008 0.00074 0.00085
Br28 0.00000 0.00010 0.00063
Br29 -0.00033 -0.00066 0.00065
Br30 0.00002 -0.00065 0.00116
Br31 0.00012 0.00015 0.00072
Br32 0.00049 -0.00011 -0.00018
Ba1 -0.00068 -0.00080 -0.00162
Ba2 -0.00015 -0.00013 -0.00067
Ba3 0.00061 0.00182 -0.00007
Ba4 -0.00009 -0.00011 -0.00143

Br8 moved by 0.00233 0.00138 -0.01475; energy -139035.557963
Ge1 0.00042 0.08313 -0.07276
Ge2 -0.00009 0.00054 0.00164
Ge3 -0.00070 -0.00077 0.00155
Ge4 -0.00197 -0.00088 -0.00320
Ge5 0.00036 0.00037 0.00168
Ge6 -0.00019 -0.00206 0.00323
Br1 -0.00047 0.00069 0.00126
Br2 -0.00070 -0.00032 -0.00008
Br3 -0.00043 0.00060 -0.00008
Br4 -0.00042 0.00060 -0.00171
Br5 0.00085 -0.00038 -0.00032
Br6 -0.00013 -0.00059 -0.00025
Br7 0.00036 -0.00099 0.00342
Br8 -0.00359 -0.09714 0.08494
Br9 -0.00048 -0.00060 -0.00014
Br10 0.00016 -0.00013 -0.00060
Br11 0.00006 -0.00098 0.00004
Br12 -0.00023 0.00008 -0.00005
Br13 -0.00075 0.00142 -0.00090
Br14 0.00123 0.00114 -0.00099
Br15 0.00021 0.00013 0.00009
Br16 0.00009 -0.00066 -0.00069
Br17 0.00025 0.00042 -0.00183
Br18 0.00034 -0.00059 -0.00282
Br19 0.00053 0.00002 -0.00028
Br20 0.00036 -0.00070 -0.00040
Br21 -0.00192 0.00663 -0.00382
Br22 0.00380 0.00798 -0.00686
Br23 0.00091 0.00037 0.00109
Br24 0.00089 -0.00017 0.00059
Br25 -0.00037 0.00051 -0.00003
Br26 0.00010 0.00012 -0.00077
Br27 -0.00006 0.00014 0.00012
Br28 -0.00010 0.00071 -0.00006
Br29 0.00071 0.00119 -0.00138
Br30 -0.00053 0.00129 -0.00151
Br31 0.00043 -0.00165 -0.00168
Br32 0.00042 0.00089 -0.00094
Ba1 0.00080 -0.00087 0.00209
Ba2 0.00004 -0.00030 0.00085
Ba3 -0.00002 -0.00012 0.00003
Ba4 -0.00013 0.00093 0.00151

Br9 moved by 0.01500 0.00000 0.00000; energy -139035.557601
Ge1 -0.00193 0.00025 -0.00029
Ge2 -0.00248 0.00059 0.00029
Ge3 -0.00019 -0.00082 0.00127
Ge4 -0.00192 0.00073 -0.00077
Ge5 0.11776 -0.00076 0.07478
Ge6 0.00000 -0.00082 0.00148
Br1 -0.00027 0.00022 0.00115
Br2 -0.00059 -0.00083 0.00037
Br3 -0.00086 0.00067 0.00100
Br4 -0.00067 -0.00029 0.00125
Br5 0.00037 -0.00021 -0.00045
Br6 0.00048 -0.00025 -0.00039
Br7 0.00074 -0.00017 0.00026
Br8 0.00051 0.00014 -0.00009
Br9 -0.13920 0.00047 -0.08619
Br10 0.01410 -0.00061 0.00334
Br11 0.00069 -0.00024 -0.00005
Br12 0.00061 -0.00108 -0.00032
Br13 0.00001 0.00066 -0.00016
Br14 -0.00022 0.00053 0.00027
Br15 0.00011 0.00019 -0.00004
Br16 0.00011 -0.00072 -0.00041
Br17 0.00564 0.00051 0.00109
Br18 0.00003 -0.00023 -0.00196
Br19 0.00015 0.00068 -0.00052
Br20 0.00055 -0.00035 -0.00006
Br21 0.00042 0.00021 -0.00069
Br22 0.00049 0.00014 -0.00059
Br23 0.00035 -0.00052 0.00032
Br24 0.00090 -0.00035 0.00029
Br25 0.00037 0.00052 0.00053
Br26 0.00104 0.00022 -0.00085
Br27 0.00076 0.00171 0.00464
Br28 0.00012 -0.00015 0.00277
Br29 0.00025 0.00028 -0.00032
Br30 -0.00027 0.00035 -0.00019
Br31 0.00032 -0.00075 -0.00039
Br32 0.00053 0.00053 -0.00053
Ba1 -0.00049 -0.00015 0.00053
Ba2 -0.00123 -0.00142 -0.00064
Ba3 0.00079 0.00053 -0.00043
Ba4 0.00213 0.00059 0.00071

Br9 moved by -0.01500 0.00000 0.00000; energy -139035.557584
Ge1 -0.00187 0.00025 -0.00015
Ge2 0.00232 0.00052 0.00040
Ge3 -0.00016 -0.00089 0.00179
Ge4 -0.00202 0.00071 -0.00061
Ge5 -0.12247 0.00167 -0.07941
Ge6 0.00002 -0.00042 0.00150
Br1 -0.00065 0.00015 0.00073
Br2 -0.00046 -0.00039 0.00060
Br3 -0.00020 0.00016 -0.00047
Br4 -0.00042 -0.00008 0.00114
Br5 0.00046 -0.00019 -0.00038
Br6 0.00047 -0.00025 -0.00044
Br7 0.00074 -0.00020 0.00022
Br8 0.00051 0.00018 -0.00013
Br9 0.14441 -0.00175 0.09198
Br10 -0.01456 0.00042 -0.00386
Br11 -0.00064 -0.00108 0.00084
Br12 -0.00094 0.00062 0.00098
Br13 0.00009 0.00063 -0.00009
Br14 -0.00023 0.00049 0.00023
Br15 0.00019 0.00017 -0.00007
Br16 -0.00002 -0.00075 -0.00082
Br17 -0.00498 0.00037 -0.00330
Br18 0.00065 -0.00071 -0.00245
Br19 0.00094 -0.00008 0.00035
Br20 0.00029 -0.00045 -0.00014
Br21 0.00040 0.00020 -0.00071
Br22 0.00047 0.00011 -0.00059
Br23 0.00035 -0.00057 0.00025
Br24 0.00091 -0.00030 0.00023
Br25 -0.00104 0.00045 -0.00022
Br26 -0.00100 -0.00006 -0.00004
Br27 -0.00091 -0.00093 -0.00379
Br28 -0.00027 0.00104 -0.00231
Br29 0.00016 0.00030 -0.00046
Br30 -0.00027 0.00033 -0.00021
Br31 0.00023 -0.00077 -0.00059
Br32 0.00039 0.00025 -0.00060
Ba1 0.00062 -0.00151 -0.00005
Ba2 0.00112 0.00098 0.00082
Ba3 -0.00020 0.00117 0.00041
Ba4 -0.00240 0.00022 -0.00059

Br9 moved by 0.00000 0.01500 0.00000; energy -139035.558485
Ge1 -0.00188 0.00025 -0.00036
Ge2 -0.00012 0.00000 0.00057
Ge3 -0.00045 -0.00077 0.00111
Ge4 -0.00198 0.00072 -0.00082
Ge5 -0.00114 0.01414 -0.00096
Ge6 -0.00021 -0.00060 0.00155
Br1 -0.00050 0.00023 0.00101
Br2 -0.00050 -0.00047 0.00036
Br3 -0.00043 0.00118 0.00173
Br4 -0.00049 -0.00013 0.00121
Br5 0.00042 -0.00021 -0.00039
Br6 0.00047 -0.00026 -0.00040
Br7 0.00074 -0.00016 0.00028
Br8 0.00050 0.00013 -0.00007
Br9 0.00023 -0.02220 -0.00116
Br10 0.00052 -0.00323 -0.00044
Br11 0.00035 -0.00002 0.00024
Br12 -0.00077 0.00073 0.00072
Br13 0.00008 0.00064 -0.00011
Br14 -0.00024 0.00050 0.00031
Br15 0.00037 0.00015 0.00014
Br16 0.00034 -0.00066 -0.00026
Br17 0.00047 0.00129 -0.00076
Br18 0.00049 -0.00001 -0.00283
Br19 0.00074 0.00008 0.00013
Br20 0.00033 -0.00045 -0.00005
Br21 0.00042 0.00020 -0.00067
Br22 0.00046 0.00012 -0.00054
Br23 0.00035 -0.00052 0.00032
Br24 0.00090 -0.00035 0.00030
Br25 -0.00034 0.00037 0.00011
Br26 0.00019 0.00288 -0.00056
Br27 0.00562 0.00296 0.00863
Br28 -0.00566 0.00240 -0.00695
Br29 0.00021 0.00028 -0.00040
Br30 -0.00027 0.00033 -0.00016
Br31 0.00042 -0.00073 -0.00055
Br32 0.00062 0.00036 -0.00063
Ba1 0.00025 -0.00119 -0.00011
Ba2 0.00020 0.00066 -0.00004
Ba3 0.00022 0.00096 0.00015
Ba4 -0.00095 0.00039 0.00035

Br9 moved by 0.00000 -0.01500 0.00000; energy -139035.558501
Ge1 -0.00192 0.00025 -0.00011
Ge2 -0.00007 0.00112 0.00018
Ge3 0.00009 -0.00093 0.00193
Ge4 -0.00195 0.00072 -0.00059
Ge5 0.00276 -0.01353 0.00248
Ge6 0.00023 -0.00065 0.00140
Br1 -0.00042 0.00015 0.00089
Br2 -0.00054 -0.00075 0.00061
Br3 -0.00062 -0.00031 -0.00114
Br4 -0.00060 -0.00023 0.00118
Br5 0.00040 -0.00020 -0.00044
Br6 0.00048 -0.00025 -0.00043
Br7 0.00074 -0.00021 0.00021
Br8 0.00051 0.00018 -0.00014
Br9 -0.00205 0.02122 0.00071
Br10 -0.00029 0.00302 -0.00003
Br11 -0.00030 -0.00133 0.00055
Br12 0.00045 -0.00117 -0.00007
Br13 0.00002 0.00065 -0.00013
Br14 -0.00022 0.00052 0.00020
Br15 -0.00007 0.00021 -0.00025
Br16 -0.00025 -0.00082 -0.00096
Br17 0.00014 -0.00042 -0.00155
Br18 0.00017 -0.00096 -0.00157
Br19 0.00037 0.00051 -0.00028
Br20 0.00050 -0.00035 -0.00015
Br21 0.00041 0.00020 -0.00072
Br22 0.00049 0.00013 -0.00064
Br23 0.00035 -0.00057 0.00026
Br24 0.00091 -0.00031 0.00023
Br25 -0.00033 0.00060 0.00020
Br26 -0.00010 -0.00269 -0.00035
Br27 -0.00580 -0.00211 -0.00776
Br28 0.00551 -0.00158 0.00743
Br29 0.00019 0.00030 -0.00037
Br30 -0.00027 0.00035 -0.00024
Br31 0.00012 -0.00078 -0.00042
Br32 0.00030 0.00041 -0.00049
Ba1 -0.00013 -0.00049 0.00057
Ba2 -0.00030 -0.00107 0.00024
Ba3 0.00038 0.00075 -0.00018
Ba4 0.00072 0.00042 -0.00026

Br9 moved by -0.00233 -0.00138 0.01475; energy -139035.558210
Ge1 -0.00191 0.00023 -0.00078
Ge2 -0.00112 0.00062 0.00210
Ge3 -0.00015 -0.00052 0.00071
Ge4 -0.00192 0.00073 -0.00127
Ge5 0.05687 -0.00205 0.06099
Ge6 0.00002 -0.00056 0.00101
Br1 -0.00027 0.00031 0.00142
Br2 -0.00074 -0.00069 0.00059
Br3 -0.00023 0.00257 0.00430
Br4 -0.00063 -0.00023 0.00156
Br5 0.00038 -0.00022 -0.00038
Br6 0.00046 -0.00027 -0.00026
Br7 0.00075 -0.00008 0.00040
Br8 0.00051 0.00004 0.00005
Br9 -0.06491 0.00032 -0.07093
Br10 -0.00617 0.00017 -0.00360
Br11 -0.00021 -0.00145 0.00039
Br12 -0.00072 0.00076 0.00055
Br13 0.00008 0.00064 -0.00004
Br14 -0.00030 0.00050 0.00039
Br15 0.00005 0.00017 0.00002
Br16 0.00008 -0.00091 -0.00017
Br17 0.00203 0.00025 0.00155
Br18 -0.00005 -0.00152 -0.00126
Br19 0.00022 0.00050 -0.00028
Br20 0.00059 -0.00036 0.00000
Br21 0.00043 0.00022 -0.00062
Br22 0.00045 0.00015 -0.00046
Br23 0.00035 -0.00042 0.00047
Br24 0.00091 -0.00044 0.00043
Br25 -0.00007 0.00052 0.00003
Br26 0.00041 -0.00013 -0.00088
Br27 0.00596 0.00413 0.00409
Br28 0.00626 -0.00310 0.00426
Br29 0.00035 0.00024 -0.00016
Br30 -0.00037 0.00031 -0.00005
Br31 0.00031 -0.00069 -0.00040
Br32 0.00053 0.00028 -0.00060
Ba1 -0.00032 -0.00037 0.00025
Ba2 -0.00090 -0.00120 -0.00006
Ba3 0.00063 0.00067 -0.00077
Ba4 0.00237 0.00086 -0.00262

Br9 moved by 0.00233 0.00138 -0.01475; energy -139035.558204
Ge1 -0.00190 0.00026 0.00033
Ge2 0.00095 0.00050 -0.00134
Ge3 -0.00021 -0.00119 0.00234
Ge4 -0.00201 0.00071 -0.00013
Ge5 -0.05816 0.00271 -0.06065
Ge6 0.00000 -0.00069 0.00195
Br1 -0.00064 0.00007 0.00048
Br2 -0.00031 -0.00054 0.00038
Br3 -0.00082 -0.00163 -0.00361
Br4 -0.00047 -0.00013 0.00083
Br5 0.00044 -0.00018 -0.00045
Br6 0.00050 -0.00024 -0.00057
Br7 0.00073 -0.00029 0.00009
Br8 0.00051 0.00027 -0.00026
Br9 0.06631 -0.00144 0.07151
Br10 0.00631 -0.00037 0.00314
Br11 0.00027 0.00011 0.00039
Br12 0.00040 -0.00120 0.00010
Br13 0.00002 0.00065 -0.00020
Br14 -0.00016 0.00052 0.00012
Br15 0.00025 0.00019 -0.00013
Br16 0.00002 -0.00056 -0.00106
Br17 -0.00144 0.00065 -0.00381
Br18 0.00070 0.00053 -0.00314
Br19 0.00088 0.00009 0.00012
Br20 0.00025 -0.00044 -0.00020
Br21 0.00040 0.00019 -0.00077
Br22 0.00050 0.00010 -0.00071
Br23 0.00035 -0.00067 0.00011
Br24 0.00090 -0.00022 0.00009
Br25 -0.00060 0.00044 0.00028
Br26 -0.00035 0.00030 -0.00004
Br27 -0.00622 -0.00340 -0.00322
Br28 -0.00652 0.00405 -0.00380
Br29 0.00005 0.00033 -0.00062
Br30 -0.00017 0.00037 -0.00035
Br31 0.00023 -0.00083 -0.00058
Br32 0.00039 0.00050 -0.00052
Ba1 0.00044 -0.00130 0.00023
Ba2 0.00078 0.00075 0.00025
Ba3 -0.00003 0.00103 0.00073
Ba4 -0.00255 -0.00004 0.00269

Br10 moved by 0.01500 0.00000 0.00000; energy -139035.557596
Ge1 -0.00190 0.00026 0.00000
Ge2 -0.00243 0.00089 -0.00004
Ge3 -0.00016 -0.00107 0.00170
Ge4 -0.00200 0.00072 -0.00050
Ge5 0.11658 0.00032 -0.06635
Ge6 0.00003 -0.00058 0.00185
Br1 -0.00042 0.00022 0.00085
Br2 0.00003 -0.00099 -0.00036
Br3 -0.00086 0.00042 0.00031
Br4 -0.00054 -0.00016 0.00094
Br5 0.00041 -0.00020 -0.00043
Br6 0.00050 -0.00025 -0.00047
Br7 0.00074 -0.00023 0.00017
Br8 0.00051 0.00021 -0.00018
Br9 0.01418 -0.00016 -0.00402
Br10 -0.14241 0.00017 0.07435
Br11 0.00080 -0.00152 0.00121
Br12 0.00053 0.00007 0.00098
Br13 0.00003 0.00065 -0.00016
Br14 -0.00016 0.00050 0.00014
Br15 0.00020 0.00029 -0.00014
Br16 0.00006 -0.00070 -0.00076
Br17 0.00716 0.00146 -0.00468
Br18 -0.00001 -0.00043 -0.00226
Br19 0.00091 -0.00002 0.00019
Br20 0.00018 -0.00037 -0.00026
Br21 0.00042 0.00019 -0.00072
Br22 0.00048 0.00011 -0.00063
Br23 0.00035 -0.00059 0.00023
Br24 0.00091 -0.00029 0.00021
Br25 0.00071 0.00078 0.00073
Br26 0.00067 0.00008 -0.00075
Br27 0.00098 -0.00109 -0.00360
Br28 0.00027 0.00152 -0.00294
Br29 0.00019 0.00032 -0.00044
Br30 -0.00029 0.00036 -0.00020
Br31 0.00030 -0.00078 -0.00070
Br32 0.00038 0.00043 -0.00058
Ba1 -0.00004 -0.00129 0.00013
Ba2 -0.00009 0.00059 0.00004
Ba3 0.00050 0.00095 0.00033
Ba4 0.00232 -0.00079 0.00681

Br10 moved by -0.01500 0.00000 0.00000; energy -139035.557623
Ge1 -0.00191 0.00024 -0.00044
Ge2 0.00223 0.00022 0.00073
Ge3 -0.00020 -0.00064 0.00137
Ge4 -0.00194 0.00072 -0.00089
Ge5 -0.11035 0.00047 0.06231
Ge6 -0.00001 -0.00066 0.00113
Br1 -0.00050 0.00016 0.00103
Br2 -0.00107 -0.00023 0.00133
Br3 -0.00021 0.00043 0.00025
Br4 -0.00055 -0.00021 0.00144
Br5 0.00041 -0.00020 -0.00040
Br6 0.00046 -0.00026 -0.00036
Br7 0.00074 -0.00014 0.00031
Br8 0.00051 0.00011 -0.00003
Br9 -0.01448 -0.00096 0.00407
Br10 0.13668 -0.00041 -0.06989
Br11 -0.00077 0.00020 -0.00042
Br12 -0.00088 -0.00052 -0.00031
Br13 0.00008 0.00064 -0.00008
Br14 -0.00030 0.00052 0.00036
Br15 0.00010 0.00006 0.00002
Br16 0.00003 -0.00078 -0.00047
Br17 -0.00673 -0.00060 0.00251
Br18 0.00067 -0.00050 -0.00215
Br19 0.00019 0.00062 -0.00036
Br20 0.00065 -0.00042 0.00006
Br21 0.00040 0.00022 -0.00068
Br22 0.00048 0.00014 -0.00055
Br23 0.00035 -0.00051 0.00034
Br24 0.00090 -0.00036 0.00031
Br25 -0.00136 0.00019 -0.00040
Br26 -0.00061 0.00009 -0.00015
Br27 -0.00110 0.00189 0.00446
Br28 -0.00035 -0.00063 0.00340
Br29 0.00022 0.00026 -0.00034
Br30 -0.00025 0.00032 -0.00020
Br31 0.00025 -0.00074 -0.00027
Br32 0.00053 0.00035 -0.00054
Ba1 0.00016 -0.00038 0.00035
Ba2 -0.00002 -0.00103 0.00013
Ba3 0.00010 0.00075 -0.00035
Ba4 -0.00257 0.00159 -0.00662

Br10 moved by 0.00000 0.01500 0.00000; energy -139035.558506
Ge1 -0.00188 0.00025 -0.00035
Ge2 -0.00025 0.00037 0.00030
Ge3 -0.00038 -0.00084 0.00124
Ge4 -0.00197 0.00072 -0.00081
Ge5 0.00113 0.01309 0.00024
Ge6 -0.00025 -0.00053 0.00161
Br1 -0.00048 0.00024 0.00100
Br2 -0.00054 -0.00048 0.00042
Br3 -0.00062 0.00058 0.00026
Br4 -0.00050 -0.00018 0.00111
Br5 0.00042 -0.00021 -0.00040
Br6 0.00047 -0.00026 -0.00040
Br7 0.00074 -0.00017 0.00027
Br8 0.00050 0.00014 -0.00008
Br9 -0.00100 -0.00369 -0.00005
Br10 0.00079 -0.01985 0.00139
Br11 -0.00065 0.00020 -0.00017
Br12 0.00017 0.00037 0.00049
Br13 0.00009 0.00064 -0.00010
Br14 -0.00026 0.00050 0.00033
Br15 0.00028 0.00020 0.00006
Br16 0.00019 -0.00075 -0.00050
Br17 0.00057 0.00080 -0.00062
Br18 0.00013 -0.00014 -0.00275
Br19 0.00067 0.00016 0.00001
Br20 0.00026 -0.00049 -0.00002
Br21 0.00043 0.00020 -0.00067
Br22 0.00046 0.00012 -0.00053
Br23 0.00035 -0.00053 0.00032
Br24 0.00090 -0.00035 0.00029
Br25 -0.00005 0.00355 0.00014
Br26 0.00006 -0.00010 -0.00051
Br27 -0.00595 0.00299 0.00815
Br28 0.00530 0.00259 -0.00706
Br29 0.00023 0.00028 -0.00038
Br30 -0.00027 0.00034 -0.00016
Br31 0.00055 -0.00066 -0.00074
Br32 0.00068 0.00032 -0.00068
Ba1 -0.00003 -0.00121 -0.00022
Ba2 0.00015 0.00049 0.00007
Ba3 0.00035 0.00089 0.00008
Ba4 -0.00078 0.00039 -0.00063

Br10 moved by 0.00000 -0.01500 0.00000; energy -139035.558508
Ge1 -0.00192 0.00024 -0.00011
Ge2 0.00006 0.00074 0.00044
Ge3 0.00003 -0.00087 0.00180
Ge4 -0.00197 0.00072 -0.00060
Ge5 -0.00108 -0.01244 0.00116
Ge6 0.00027 -0.00071 0.00134
Br1 -0.00043 0.00013 0.00089
Br2 -0.00051 -0.00073 0.00055
Br3 -0.00043 0.00028 0.00031
Br4 -0.00059 -0.00018 0.00128
Br5 0.00041 -0.00020 -0.00043
Br6 0.00048 -0.00025 -0.00043
Br7 0.00074 -0.00020 0.00021
Br8 0.00051 0.00017 -0.00013
Br9 0.00004 0.00256 0.00015
Br10 0.00025 0.01983 -0.00219
Br11 0.00068 -0.00154 0.00094
Br12 -0.00052 -0.00081 0.00016
Br13 0.00002 0.00065 -0.00014
Br14 -0.00020 0.00052 0.00017
Br15 0.00002 0.00016 -0.00016
Br16 -0.00010 -0.00073 -0.00073
Br17 -0.00007 0.00006 -0.00169
Br18 0.00054 -0.00083 -0.00166
Br19 0.00044 0.00043 -0.00016
Br20 0.00057 -0.00031 -0.00017
Br21 0.00040 0.00021 -0.00073
Br22 0.00049 0.00013 -0.00064
Br23 0.00035 -0.00057 0.00026
Br24 0.00091 -0.00031 0.00023
Br25 -0.00065 -0.00265 0.00018
Br26 0.00000 0.00027 -0.00040
Br27 0.00586 -0.00214 -0.00729
Br28 -0.00537 -0.00177 0.00753
Br29 0.00017 0.00029 -0.00039
Br30 -0.00027 0.00034 -0.00024
Br31 -0.00001 -0.00085 -0.00023
Br32 0.00023 0.00046 -0.00044
Ba1 0.00015 -0.00047 0.00068
Ba2 -0.00026 -0.00090 0.00012
Ba3 0.00024 0.00081 -0.00011
Ba4 0.00052 0.00044 0.00065

Br10 moved by -0.00233 -0.00138 0.01475; energy -139035.557901
Ge1 -0.00188 0.00022 -0.00132
Ge2 0.00140 0.00039 0.00273
Ge3 -0.00017 -0.00083 0.00056
Ge4 -0.00194 0.00072 -0.00176
Ge5 -0.07496 -0.00062 0.06819
Ge6 -0.00002 -0.00102 0.00002
Br1 -0.00042 0.00021 0.00141
Br2 -0.00135 -0.00001 0.00137
Br3 0.00023 0.00070 0.00046
Br4 -0.00074 0.00015 0.00227
Br5 0.00044 -0.00021 -0.00026
Br6 0.00041 -0.00027 -0.00013
Br7 0.00075 0.00003 0.00057
Br8 0.00050 -0.00007 0.00023
Br9 0.00093 -0.00054 -0.00212
Br10 0.09023 0.00344 -0.08711
Br11 0.00059 -0.00188 0.00039
Br12 -0.00015 0.00059 -0.00002
Br13 0.00023 0.00068 0.00015
Br14 -0.00048 0.00055 0.00065
Br15 0.00003 0.00034 0.00001
Br16 0.00000 -0.00092 -0.00036
Br17 -0.00501 0.00001 0.00225
Br18 0.00098 -0.00148 -0.00199
Br19 -0.00004 0.00026 0.00001
Br20 0.00119 -0.00062 0.00025
Br21 0.00041 0.00025 -0.00057
Br22 0.00043 0.00019 -0.00035
Br23 0.00035 -0.00034 0.00058
Br24 0.00091 -0.00052 0.00056
Br25 -0.00091 0.00022 -0.00041
Br26 -0.00034 0.00016 -0.00070
Br27 -0.00704 0.00512 0.00605
Br28 -0.00735 -0.00453 0.00617
Br29 0.00034 0.00028 -0.00012
Br30 -0.00035 0.00034 -0.00002
Br31 0.00021 -0.00049 0.00022
Br32 0.00059 0.00032 -0.00036
Ba1 0.00013 -0.00038 0.00010
Ba2 -0.00035 -0.00131 0.00055
Ba3 0.00016 0.00073 -0.00090
Ba4 0.00209 0.00013 0.00274

Br10 moved by 0.00233 0.00138 -0.01475; energy -139035.557895
Ge1 -0.00193 0.00028 0.00087
Ge2 -0.00160 0.00073 -0.00197
Ge3 -0.00018 -0.00088 0.00249
Ge4 -0.00200 0.00072 0.00037
Ge5 0.08023 0.00128 -0.06945
Ge6 0.00004 -0.00022 0.00295
Br1 -0.00050 0.00016 0.00048
Br2 0.00029 -0.00119 -0.00038
Br3 -0.00127 0.00016 0.00010
Br4 -0.00036 -0.00050 0.00013
Br5 0.00038 -0.00019 -0.00057
Br6 0.00054 -0.00023 -0.00070
Br7 0.00073 -0.00040 -0.00009
Br8 0.00051 0.00038 -0.00045
Br9 -0.00180 -0.00059 0.00226
Br10 -0.09500 -0.00359 0.08851
Br11 -0.00056 0.00053 0.00040
Br12 -0.00019 -0.00102 0.00068
Br13 -0.00012 0.00061 -0.00040
Br14 0.00002 0.00047 -0.00015
Br15 0.00027 0.00002 -0.00012
Br16 0.00010 -0.00056 -0.00087
Br17 0.00544 0.00090 -0.00448
Br18 -0.00030 0.00052 -0.00242
Br19 0.00113 0.00033 -0.00017
Br20 -0.00033 -0.00018 -0.00045
Br21 0.00042 0.00016 -0.00082
Br22 0.00052 0.00006 -0.00083
Br23 0.00035 -0.00075 -0.00001
Br24 0.00090 -0.00013 -0.00004
Br25 0.00025 0.00076 0.00073
Br26 0.00041 0.00001 -0.00021
Br27 0.00709 -0.00445 -0.00525
Br28 0.00748 0.00558 -0.00585
Br29 0.00007 0.00029 -0.00065
Br30 -0.00018 0.00034 -0.00038
Br31 0.00034 -0.00103 -0.00120
Br32 0.00032 0.00046 -0.00076
Ba1 -0.00001 -0.00127 0.00039
Ba2 0.00023 0.00083 -0.00034
Ba3 0.00043 0.00096 0.00087
Ba4 -0.00217 0.00064 -0.00225

Br11 moved by 0.01500 0.00000 0.00000; energy -139035.558503
Ge1 -0.00191 0.00027 -0.00009
Ge2 0.01284 -0.00255 -0.00250
Ge3 0.00002 -0.00219 0.00111
Ge4 -0.00198 0.00076 -0.00057
Ge5 0.00014 0.00064 0.00003
Ge6 0.00023 -0.00240 0.00224
Br1 -0.00046 0.00021 0.00084
Br2 -0.00056 -0.00065 0.00057
Br3 -0.00048 0.00050 0.00019
Br4 -0.00052 -0.00018 0.00115
Br5 0.00041 -0.00020 -0.00043
Br6 0.00048 -0.00025 -0.00045
Br7 0.00074 -0.00021 0.00019
Br8 0.00051 0.00017 -0.00014
Br9 0.00021 -0.00025 -0.00006
Br10 0.00087 -0.00077 0.00041
Br11 -0.02048 0.00505 0.00165
Br12 -0.00229 -0.00136 0.00034
Br13 -0.00005 0.00086 -0.00025
Br14 -0.00015 0.00065 0.00014
Br15 0.00036 0.00082 0.00011
Br16 -0.00002 0.00040 -0.00098
Br17 0.00015 0.00044 -0.00112
Br18 0.00208 -0.00080 -0.00256
Br19 0.00055 0.00026 -0.00015
Br20 0.00044 -0.00039 -0.00010
Br21 0.00041 0.00020 -0.00072
Br22 0.00049 0.00012 -0.00062
Br23 0.00035 -0.00059 0.00024
Br24 0.00091 -0.00031 0.00024
Br25 -0.00054 0.00580 0.00608
Br26 0.00079 -0.00535 -0.00759
Br27 -0.00018 0.00040 0.00054
Br28 0.00379 -0.00017 0.00057
Br29 0.00022 0.00043 -0.00034
Br30 -0.00023 0.00061 -0.00027
Br31 0.00178 -0.00154 0.00205
Br32 0.00041 0.00123 -0.00104
Ba1 0.00012 -0.00082 0.00030
Ba2 0.00052 -0.00011 0.00093
Ba3 0.00027 0.00079 0.00012
Ba4 -0.00024 0.00048 -0.00004

Br11 moved by -0.01500 0.00000 0.00000; energy -139035.558503
Ge1 -0.00190 0.00023 -0.00036
Ge2 -0.01296 0.00289 0.00266
Ge3 -0.00037 0.00048 0.00195
Ge4 -0.00196 0.00068 -0.00083
Ge5 0.00067 0.00007 0.00084
Ge6 -0.00020 0.00117 0.00073
Br1 -0.00045 0.00017 0.00105
Br2 -0.00048 -0.00056 0.00040
Br3 -0.00057 0.00036 0.00038
Br4 -0.00057 -0.00018 0.00124
Br5 0.00041 -0.00020 -0.00040
Br6 0.00047 -0.00025 -0.00038
Br7 0.00074 -0.00016 0.00029
Br8 0.00050 0.00014 -0.00007
Br9 -0.00112 -0.00089 0.00016
Br10 -0.00070 0.00056 -0.00088
Br11 0.02042 -0.00563 -0.00039
Br12 0.00196 0.00088 0.00033
Br13 0.00015 0.00043 0.00001
Br14 -0.00032 0.00037 0.00036
Br15 -0.00007 -0.00047 -0.00023
Br16 0.00011 -0.00186 -0.00026
Br17 0.00041 0.00047 -0.00123
Br18 -0.00142 -0.00016 -0.00187
Br19 0.00055 0.00033 -0.00002
Br20 0.00039 -0.00041 -0.00011
Br21 0.00042 0.00021 -0.00068
Br22 0.00047 0.00013 -0.00056
Br23 0.00034 -0.00051 0.00033
Br24 0.00090 -0.00034 0.00028
Br25 -0.00011 -0.00481 -0.00569
Br26 -0.00076 0.00557 0.00679
Br27 0.00004 0.00047 0.00043
Br28 -0.00383 0.00094 0.00001
Br29 0.00018 0.00015 -0.00043
Br30 -0.00030 0.00008 -0.00014
Br31 -0.00126 0.00006 -0.00308
Br32 0.00050 -0.00045 -0.00008
Ba1 0.00000 -0.00085 0.00017
Ba2 -0.00062 -0.00032 -0.00073
Ba3 0.00032 0.00091 -0.00015
Ba4 0.00002 0.00034 0.00014

Br11 moved by 0.00000 0.01500 0.00000; energy -139035.557600
Ge1 -0.00189 0.00024 -0.00125
Ge2 -0.00360 0.11976 0.07447
Ge3 -0.00060 -0.00102 0.00072
Ge4 -0.00191 0.00073 -0.00174
Ge5 0.00058 -0.00265 0.00190
Ge6 -0.00112 -0.00040 -0.00052
Br1 -0.00043 0.00016 0.00148
Br2 -0.00050 -0.00092 0.00079
Br3 -0.00051 0.00018 0.00046
Br4 -0.00055 -0.00029 0.00169
Br5 0.00044 -0.00022 -0.00026
Br6 0.00041 -0.00028 -0.00013
Br7 0.00075 0.00001 0.00054
Br8 0.00050 -0.00004 0.00018
Br9 -0.00004 0.00008 -0.00062
Br10 -0.00077 0.00076 -0.00151
Br11 0.00554 -0.14132 -0.08082
Br12 -0.00120 0.01336 0.00153
Br13 0.00018 0.00061 -0.00002
Br14 -0.00021 0.00051 0.00047
Br15 0.00078 0.00025 -0.00021
Br16 0.00095 0.00022 -0.00136
Br17 0.00028 0.00090 -0.00145
Br18 0.00062 0.00043 0.00019
Br19 0.00047 0.00045 0.00021
Br20 0.00059 -0.00012 0.00040
Br21 0.00044 0.00023 -0.00054
Br22 0.00042 0.00015 -0.00033
Br23 0.00033 -0.00034 0.00058
Br24 0.00090 -0.00052 0.00056
Br25 0.00021 0.00297 0.00425
Br26 -0.00115 0.00172 0.00385
Br27 -0.00011 0.00108 0.00059
Br28 -0.00061 0.00180 -0.00074
Br29 0.00037 0.00031 -0.00016
Br30 -0.00043 0.00044 0.00015
Br31 -0.00047 -0.00011 -0.00161
Br32 0.00151 0.00118 0.00091
Ba1 -0.00002 -0.00090 -0.00034
Ba2 -0.00064 -0.00027 -0.00133
Ba3 0.00033 0.00130 -0.00124
Ba4 0.00017 -0.00043 0.00023

Br11 moved by 0.00000 -0.01500 0.00000; energy -139035.557653
Ge1 -0.00192 0.00026 0.00079
Ge2 0.00314 -0.11249 -0.06850
Ge3 0.00024 -0.00062 0.00233
Ge4 -0.00203 0.00071 0.00034
Ge5 0.00023 0.00332 -0.00100
Ge6 0.00114 -0.00093 0.00347
Br1 -0.00049 0.00022 0.00041
Br2 -0.00054 -0.00029 0.00018
Br3 -0.00054 0.00069 0.00012
Br4 -0.00055 -0.00008 0.00070
Br5 0.00039 -0.00018 -0.00057
Br6 0.00055 -0.00023 -0.00070
Br7 0.00073 -0.00038 -0.00005
Br8 0.00051 0.00035 -0.00040
Br9 -0.00088 -0.00122 0.00071
Br10 0.00095 -0.00098 0.00105
Br11 -0.00519 0.13337 0.07619
Br12 0.00083 -0.01329 -0.00084
Br13 -0.00007 0.00069 -0.00023
Br14 -0.00025 0.00052 0.00003
Br15 -0.00050 0.00007 0.00009
Br16 -0.00082 -0.00172 0.00011
Br17 0.00028 0.00001 -0.00090
Br18 0.00005 -0.00138 -0.00461
Br19 0.00063 0.00014 -0.00036
Br20 0.00024 -0.00068 -0.00060
Br21 0.00038 0.00018 -0.00086
Br22 0.00054 0.00009 -0.00085
Br23 0.00036 -0.00075 0.00000
Br24 0.00091 -0.00014 -0.00004
Br25 -0.00081 -0.00198 -0.00381
Br26 0.00114 -0.00155 -0.00466
Br27 -0.00003 -0.00021 0.00037
Br28 0.00049 -0.00096 0.00130
Br29 0.00004 0.00026 -0.00062
Br30 -0.00010 0.00022 -0.00055
Br31 0.00101 -0.00139 0.00065
Br32 -0.00062 -0.00039 -0.00208
Ba1 0.00014 -0.00077 0.00080
Ba2 0.00054 -0.00016 0.00152
Ba3 0.00027 0.00039 0.00121
Ba4 -0.00039 0.00125 -0.00015

Br11 moved by -0.00233 -0.00138 0.01475; energy -139035.558209
Ge1 -0.00188 0.00025 -0.00135
Ge2 -0.00439 0.05934 0.05638
Ge3 -0.00091 0.00043 0.00083
Ge4 -0.00192 0.00072 -0.00186
Ge5 0.00045 -0.00102 0.00276
Ge6 0.00012 -0.00172 0.00028
Br1 -0.00043 0.00016 0.00154
Br2 -0.00047 -0.00086 0.00075
Br3 -0.00051 0.00019 0.00047
Br4 -0.00055 -0.00029 0.00175
Br5 0.00044 -0.00023 -0.00025
Br6 0.00040 -0.00028 -0.00010
Br7 0.00075 0.00003 0.00055
Br8 0.00050 -0.00006 0.00021
Br9 -0.00103 -0.00084 0.00005
Br10 0.00084 -0.00063 -0.00015
Br11 0.00375 -0.06728 -0.06677
Br12 0.00020 -0.00266 -0.00276
Br13 0.00020 0.00077 0.00011
Br14 -0.00042 0.00057 0.00033
Br15 0.00023 -0.00013 -0.00021
Br16 0.00049 -0.00254 0.00031
Br17 0.00029 0.00090 -0.00146
Br18 0.00014 0.00022 0.00034
Br19 0.00047 0.00044 0.00025
Br20 0.00057 -0.00015 0.00039
Br21 0.00045 0.00023 -0.00052
Br22 0.00041 0.00016 -0.00030
Br23 0.00034 -0.00033 0.00064
Br24 0.00091 -0.00054 0.00059
Br25 0.00201 0.00682 0.00274
Br26 -0.00339 0.00767 0.00525
Br27 0.00001 0.00047 0.00014
Br28 -0.00089 0.00136 -0.00063
Br29 0.00046 0.00019 -0.00014
Br30 -0.00066 0.00002 0.00045
Br31 0.00261 -0.00185 0.00263
Br32 0.00069 0.00081 0.00013
Ba1 -0.00003 -0.00091 -0.00045
Ba2 -0.00071 -0.00027 -0.00160
Ba3 0.00031 0.00130 -0.00132
Ba4 0.00017 -0.00044 -0.00003

Br11 moved by 0.00233 0.00138 -0.01475; energy -139035.558197
Ge1 -0.00192 0.00025 0.00091
Ge2 0.00429 -0.05607 -0.05517
Ge3 0.00058 -0.00214 0.00222
Ge4 -0.00202 0.00072 0.00048
Ge5 0.00035 0.00173 -0.00196
Ge6 -0.00010 0.00048 0.00269
Br1 -0.00049 0.00022 0.00034
Br2 -0.00058 -0.00036 0.00021
Br3 -0.00055 0.00067 0.00010
Br4 -0.00054 -0.00008 0.00063
Br5 0.00039 -0.00018 -0.00058
Br6 0.00056 -0.00023 -0.00074
Br7 0.00073 -0.00040 -0.00007
Br8 0.00052 0.00038 -0.00042
Br9 0.00013 -0.00031 0.00006
Br10 -0.00067 0.00041 -0.00032
Br11 -0.00367 0.06351 0.06704
Br12 -0.00054 0.00218 0.00341
Br13 -0.00009 0.00052 -0.00035
Br14 -0.00004 0.00045 0.00017
Br15 0.00006 0.00048 0.00010
Br16 -0.00038 0.00111 -0.00158
Br17 0.00027 0.00002 -0.00089
Br18 0.00053 -0.00117 -0.00476
Br19 0.00063 0.00015 -0.00041
Br20 0.00026 -0.00065 -0.00060
Br21 0.00038 0.00018 -0.00088
Br22 0.00054 0.00009 -0.00088
Br23 0.00036 -0.00077 -0.00007
Br24 0.00090 -0.00011 -0.00007
Br25 -0.00258 -0.00575 -0.00237
Br26 0.00330 -0.00734 -0.00602
Br27 -0.00015 0.00040 0.00083
Br28 0.00078 -0.00056 0.00122
Br29 -0.00006 0.00039 -0.00064
Br30 0.00014 0.00067 -0.00087
Br31 -0.00214 0.00039 -0.00366
Br32 0.00021 -0.00004 -0.00128
Ba1 0.00015 -0.00076 0.00093
Ba2 0.00061 -0.00016 0.00179
Ba3 0.00028 0.00040 0.00130
Ba4 -0.00039 0.00126 0.00013

Br12 moved by 0.01500 0.00000 0.00000; energy -139035.558494
Ge1 -0.00190 0.00029 -0.00040
Ge2 0.01297 -0.00518 0.00573
Ge3 0.00009 -0.00267 0.00072
Ge4 -0.00196 0.00074 -0.00087
Ge5 0.00011 0.00061 0.00081
Ge6 0.00023 -0.00196 0.00190
Br1 -0.00047 0.00020 0.00100
Br2 -0.00063 -0.00077 0.00084
Br3 -0.00042 0.00052 0.00012
Br4 -0.00050 -0.00021 0.00132
Br5 0.00042 -0.00021 -0.00039
Br6 0.00046 -0.00026 -0.00037
Br7 0.00074 -0.00016 0.00028
Br8 0.00051 0.00011 -0.00005
Br9 0.00032 -0.00116 -0.00045
Br10 0.00079 0.00025 -0.00007
Br11 -0.00211 -0.00166 0.00034
Br12 -0.02148 0.00803 -0.00310
Br13 0.00012 0.00093 -0.00002
Br14 -0.00022 0.00066 0.00022
Br15 0.00008 0.00101 0.00045
Br16 0.00170 -0.00160 -0.00338
Br17 0.00019 0.00048 -0.00115
Br18 0.00141 -0.00047 -0.00198
Br19 0.00052 0.00030 -0.00005
Br20 0.00047 -0.00034 0.00001
Br21 0.00041 0.00021 -0.00067
Br22 0.00047 0.00012 -0.00054
Br23 0.00035 -0.00052 0.00033
Br24 0.00091 -0.00036 0.00032
Br25 0.00104 -0.00559 0.00718
Br26 0.00059 0.00555 -0.00774
Br27 0.00358 -0.00016 0.00022
Br28 -0.00017 0.00037 0.00023
Br29 0.00028 0.00043 -0.00027
Br30 -0.00037 0.00056 -0.00007
Br31 0.00023 0.00050 -0.00005
Br32 0.00067 0.00102 -0.00074
Ba1 0.00017 -0.00082 0.00011
Ba2 0.00043 0.00000 0.00056
Ba3 0.00019 0.00089 -0.00021
Ba4 -0.00022 0.00034 -0.00010

Br12 moved by -0.01500 0.00000 0.00000; energy -139035.558498
Ge1 -0.00190 0.00021 -0.00005
Ge2 -0.01329 0.00702 -0.00555
Ge3 -0.00046 0.00095 0.00233
Ge4 -0.00197 0.00070 -0.00052
Ge5 0.00069 0.00009 0.00005
Ge6 -0.00022 0.00072 0.00107
Br1 -0.00044 0.00017 0.00089
Br2 -0.00042 -0.00044 0.00013
Br3 -0.00063 0.00034 0.00045
Br4 -0.00059 -0.00015 0.00107
Br5 0.00041 -0.00020 -0.00044
Br6 0.00049 -0.00025 -0.00046
Br7 0.00074 -0.00021 0.00021
Br8 0.00050 0.00021 -0.00017
Br9 -0.00123 0.00005 0.00055
Br10 -0.00063 -0.00044 -0.00040
Br11 0.00214 0.00036 0.00045
Br12 0.02132 -0.00919 0.00421
Br13 -0.00002 0.00036 -0.00023
Br14 -0.00023 0.00036 0.00028
Br15 0.00022 -0.00064 -0.00055
Br16 -0.00158 0.00010 0.00209
Br17 0.00036 0.00043 -0.00119
Br18 -0.00074 -0.00049 -0.00245
Br19 0.00058 0.00029 -0.00011
Br20 0.00036 -0.00046 -0.00022
Br21 0.00041 0.00020 -0.00072
Br22 0.00048 0.00012 -0.00063
Br23 0.00035 -0.00057 0.00024
Br24 0.00090 -0.00029 0.00020
Br25 -0.00168 0.00652 -0.00675
Br26 -0.00054 -0.00541 0.00691
Br27 -0.00379 0.00107 0.00075
Br28 0.00006 0.00044 0.00034
Br29 0.00013 0.00015 -0.00050
Br30 -0.00016 0.00012 -0.00033
Br31 0.00032 -0.00203 -0.00094
Br32 0.00025 -0.00023 -0.00039
Ba1 -0.00005 -0.00085 0.00036
Ba2 -0.00054 -0.00043 -0.00036
Ba3 0.00040 0.00081 0.00019
Ba4 0.00000 0.00048 0.00019

Br12 moved by 0.00000 0.01500 0.00000; energy -139035.557655
Ge1 -0.00190 0.00026 0.00077
Ge2 -0.00727 0.11141 -0.06879
Ge3 -0.00133 -0.00059 0.00347
Ge4 -0.00200 0.00071 0.00027
Ge5 0.00073 -0.00264 -0.00100
Ge6 -0.00038 -0.00077 0.00229
Br1 -0.00048 0.00021 0.00044
Br2 -0.00053 -0.00027 0.00004
Br3 -0.00049 0.00074 0.00005
Br4 -0.00055 -0.00008 0.00069
Br5 0.00039 -0.00018 -0.00055
Br6 0.00054 -0.00023 -0.00068
Br7 0.00071 -0.00037 -0.00005
Br8 0.00049 0.00035 -0.00039
Br9 -0.00131 0.00039 0.00100
Br10 0.00038 0.00049 0.00068
Br11 -0.00108 0.01240 -0.00097
Br12 0.00817 -0.13228 0.07685
Br13 -0.00009 0.00074 -0.00044
Br14 -0.00007 0.00053 0.00003
Br15 0.00121 0.00099 -0.00153
Br16 -0.00078 -0.00013 0.00063
Br17 0.00029 0.00013 -0.00088
Br18 0.00015 -0.00149 -0.00389
Br19 0.00061 0.00014 -0.00033
Br20 0.00027 -0.00063 -0.00055
Br21 0.00038 0.00018 -0.00085
Br22 0.00053 0.00009 -0.00084
Br23 0.00035 -0.00074 0.00001
Br24 0.00089 -0.00014 -0.00002
Br25 -0.00158 0.00258 -0.00349
Br26 0.00159 0.00308 -0.00600
Br27 -0.00068 0.00180 0.00148
Br28 -0.00009 0.00106 0.00019
Br29 0.00023 0.00030 -0.00059
Br30 -0.00015 0.00030 -0.00030
Br31 0.00125 0.00036 0.00039
Br32 0.00108 0.00041 -0.00041
Ba1 0.00013 -0.00086 0.00078
Ba2 0.00046 0.00015 0.00150
Ba3 0.00030 0.00054 0.00110
Ba4 -0.00039 0.00105 -0.00010

Br12 moved by 0.00000 -0.01500 0.00000; energy -139035.557629
Ge1 -0.00191 0.00024 -0.00122
Ge2 0.00762 -0.11622 0.07474
Ge3 0.00097 -0.00104 -0.00043
Ge4 -0.00194 0.00073 -0.00168
Ge5 0.00008 0.00336 0.00189
Ge6 0.00040 -0.00054 0.00067
Br1 -0.00044 0.00017 0.00146
Br2 -0.00051 -0.00095 0.00093
Br3 -0.00057 0.00012 0.00052
Br4 -0.00054 -0.00029 0.00170
Br5 0.00043 -0.00022 -0.00028
Br6 0.00041 -0.00028 -0.00015
Br7 0.00077 0.00000 0.00053
Br8 0.00052 -0.00004 0.00017
Br9 0.00038 -0.00151 -0.00090
Br10 -0.00020 -0.00069 -0.00116
Br11 0.00116 -0.01425 0.00180
Br12 -0.00906 0.13822 -0.08157
Br13 0.00019 0.00056 0.00020
Br14 -0.00038 0.00050 0.00047
Br15 -0.00088 -0.00063 0.00137
Br16 0.00087 -0.00136 -0.00184
Br17 0.00027 0.00078 -0.00146
Br18 0.00051 0.00054 -0.00052
Br19 0.00049 0.00045 0.00017
Br20 0.00056 -0.00017 0.00035
Br21 0.00044 0.00023 -0.00055
Br22 0.00042 0.00015 -0.00033
Br23 0.00035 -0.00036 0.00057
Br24 0.00092 -0.00051 0.00054
Br25 0.00097 -0.00160 0.00388
Br26 -0.00160 -0.00293 0.00521
Br27 0.00055 -0.00096 -0.00053
Br28 -0.00002 -0.00025 0.00038
Br29 0.00017 0.00027 -0.00018
Br30 -0.00039 0.00038 -0.00010
Br31 -0.00074 -0.00185 -0.00138
Br32 -0.00016 0.00041 -0.00072
Ba1 -0.00001 -0.00081 -0.00032
Ba2 -0.00057 -0.00058 -0.00131
Ba3 0.00029 0.00116 -0.00113
Ba4 0.00017 -0.00023 0.00018

Br12 moved by -0.00233 -0.00138 0.01475; energy -139035.557981
Ge1 -0.00189 0.00024 -0.00150
Ge2 0.00464 -0.07885 0.07012
Ge3 -0.00018 0.00074 0.00022
Ge4 -0.00193 0.00072 -0.00193
Ge5 0.00015 0.00225 0.00292
Ge6 0.00080 -0.00154 0.00059
Br1 -0.00043 0.00018 0.00162
Br2 -0.00051 -0.00092 0.00101
Br3 -0.00059 0.00009 0.00070
Br4 -0.00054 -0.00030 0.00184
Br5 0.00044 -0.00023 -0.00024
Br6 0.00040 -0.00028 -0.00007
Br7 0.00076 0.00005 0.00061
Br8 0.00051 -0.00008 0.00028
Br9 -0.00114 -0.00016 0.00020
Br10 0.00058 -0.00004 -0.00058
Br11 0.00046 -0.00056 -0.00245
Br12 -0.00149 0.09088 -0.08403
Br13 0.00048 0.00091 0.00059
Br14 -0.00053 0.00056 0.00054
Br15 -0.00026 -0.00064 0.00075
Br16 -0.00278 0.00055 0.00321
Br17 0.00029 0.00082 -0.00158
Br18 0.00040 0.00065 -0.00065
Br19 0.00050 0.00044 0.00025
Br20 0.00055 -0.00019 0.00041
Br21 0.00045 0.00023 -0.00051
Br22 0.00041 0.00016 -0.00027
Br23 0.00036 -0.00030 0.00063
Br24 0.00092 -0.00056 0.00059
Br25 0.00395 -0.00661 0.00435
Br26 -0.00420 -0.00900 0.00733
Br27 -0.00025 -0.00058 -0.00052
Br28 -0.00009 0.00023 -0.00002
Br29 0.00036 0.00018 -0.00032
Br30 -0.00040 0.00017 0.00000
Br31 -0.00027 0.00067 0.00027
Br32 0.00018 0.00054 -0.00073
Ba1 -0.00004 -0.00081 -0.00056
Ba2 -0.00057 -0.00065 -0.00176
Ba3 0.00029 0.00113 -0.00134
Ba4 0.00019 -0.00014 0.00003

Br12 moved by 0.00233 0.00138 -0.01475; energy -139035.557980
Ge1 -0.00191 0.00026 0.00106
Ge2 -0.00435 0.07604 -0.06780
Ge3 -0.00017 -0.00246 0.00283
Ge4 -0.00201 0.00072 0.00054
Ge5 0.00064 -0.00154 -0.00210
Ge6 -0.00080 0.00028 0.00238
Br1 -0.00049 0.00019 0.00027
Br2 -0.00054 -0.00029 -0.00005
Br3 -0.00047 0.00076 -0.00013
Br4 -0.00056 -0.00006 0.00054
Br5 0.00039 -0.00017 -0.00059
Br6 0.00056 -0.00022 -0.00076
Br7 0.00072 -0.00043 -0.00013
Br8 0.00050 0.00040 -0.00049
Br9 0.00023 -0.00095 -0.00010
Br10 -0.00042 -0.00015 0.00011
Br11 -0.00042 -0.00075 0.00323
Br12 0.00061 -0.08702 0.08297
Br13 -0.00038 0.00038 -0.00085
Br14 0.00007 0.00046 -0.00005
Br15 0.00058 0.00102 -0.00089
Br16 0.00298 -0.00210 -0.00453
Br17 0.00027 0.00010 -0.00077
Br18 0.00027 -0.00160 -0.00376
Br19 0.00060 0.00015 -0.00041
Br20 0.00029 -0.00061 -0.00062
Br21 0.00038 0.00018 -0.00089
Br22 0.00055 0.00008 -0.00091
Br23 0.00034 -0.00080 -0.00006
Br24 0.00089 -0.00009 -0.00008
Br25 -0.00446 0.00745 -0.00393
Br26 0.00406 0.00893 -0.00801
Br27 0.00012 0.00145 0.00149
Br28 -0.00002 0.00056 0.00060
Br29 0.00004 0.00040 -0.00045
Br30 -0.00014 0.00051 -0.00040
Br31 0.00081 -0.00220 -0.00126
Br32 0.00074 0.00025 -0.00040
Ba1 0.00016 -0.00086 0.00104
Ba2 0.00046 0.00021 0.00195
Ba3 0.00030 0.00057 0.00132
Ba4 -0.00041 0.00096 0.00008

Br13 moved by 0.01500 0.00000 0.00000; energy -139035.557574
Ge1 -0.00262 0.00018 -0.00080
Ge2 -0.00005 0.00072 -0.00046
Ge3 -0.00257 -0.00086 0.00229
Ge4 -0.00235 0.00058 -0.00178
Ge5 0.00042 0.00016 -0.00013
Ge6 0.12069 0.00115 0.07809
Br1 -0.00047 0.00020 0.00127
Br2 -0.00051 -0.00063 0.00071
Br3 -0.00051 0.00044 0.00050
Br4 -0.00054 -0.00021 0.00155
Br5 0.00038 -0.00020 -0.00047
Br6 0.00048 -0.00025 -0.00018
Br7 0.00240 -0.00089 0.00164
Br8 0.00182 0.00067 0.00094
Br9 -0.00049 -0.00053 0.00007
Br10 0.00005 -0.00007 -0.00007
Br11 -0.00008 -0.00055 0.00054
Br12 -0.00010 -0.00036 0.00077
Br13 -0.14545 -0.00130 -0.08782
Br14 0.01561 0.00085 0.00210
Br15 0.00106 0.00068 -0.00099
Br16 0.00075 -0.00129 -0.00145
Br17 0.00028 0.00044 -0.00083
Br18 0.00036 -0.00044 -0.00184
Br19 0.00056 0.00029 0.00014
Br20 0.00044 -0.00038 0.00012
Br21 0.00052 0.00024 -0.00058
Br22 0.00064 0.00014 -0.00054
Br23 0.00153 -0.00118 -0.00016
Br24 0.00194 0.00019 0.00002
Br25 -0.00029 0.00044 0.00032
Br26 0.00001 0.00006 -0.00030
Br27 -0.00003 0.00057 0.00075
Br28 0.00004 0.00040 0.00046
Br29 0.00091 0.00031 -0.00017
Br30 0.00085 0.00055 -0.00085
Br31 0.00174 0.00200 0.00452
Br32 0.00252 -0.00234 0.00453
Ba1 0.00002 -0.00089 -0.00038
Ba2 -0.00008 -0.00015 -0.00047
Ba3 0.00027 0.00093 -0.00058
Ba4 -0.00013 0.00032 -0.00052

Br13 moved by -0.01500 0.00000 0.00000; energy -139035.557604
Ge1 -0.00118 0.00032 0.00040
Ge2 -0.00013 0.00040 0.00121
Ge3 0.00220 -0.00084 0.00079
Ge4 -0.00161 0.00086 0.00033
Ge5 0.00039 0.00054 0.00099
Ge6 -0.11475 -0.00228 -0.06976
Br1 -0.00045 0.00018 0.00063
Br2 -0.00054 -0.00059 0.00026
Br3 -0.00054 0.00042 0.00007
Br4 -0.00055 -0.00015 0.00084
Br5 0.00045 -0.00020 -0.00036
Br6 0.00046 -0.00025 -0.00063
Br7 -0.00096 0.00054 -0.00123
Br8 -0.00084 -0.00038 -0.00122
Br9 -0.00041 -0.00059 0.00001
Br10 0.00010 -0.00014 -0.00042
Br11 0.00012 -0.00080 0.00026
Br12 -0.00024 -0.00007 -0.00010
Br13 0.13915 0.00246 0.08208
Br14 -0.01551 0.00018 -0.00157
Br15 -0.00078 -0.00035 0.00089
Br16 -0.00067 -0.00016 0.00023
Br17 0.00028 0.00048 -0.00151
Br18 0.00031 -0.00051 -0.00257
Br19 0.00054 0.00030 -0.00029
Br20 0.00040 -0.00042 -0.00032
Br21 0.00030 0.00017 -0.00083
Br22 0.00032 0.00011 -0.00065
Br23 -0.00081 0.00008 0.00073
Br24 -0.00011 -0.00084 0.00050
Br25 -0.00038 0.00052 -0.00001
Br26 0.00006 0.00011 -0.00060
Br27 -0.00011 0.00030 0.00021
Br28 -0.00015 0.00041 0.00011
Br29 -0.00050 0.00027 -0.00061
Br30 -0.00136 0.00014 0.00044
Br31 -0.00119 -0.00345 -0.00541
Br32 -0.00159 0.00306 -0.00556
Ba1 0.00010 -0.00078 0.00084
Ba2 -0.00003 -0.00028 0.00066
Ba3 0.00032 0.00077 0.00054
Ba4 -0.00009 0.00049 0.00060

Br13 moved by 0.00000 0.01500 0.00000; energy -139035.558517
Ge1 -0.00197 -0.00287 -0.00031
Ge2 -0.00034 0.00064 0.00008
Ge3 -0.00026 -0.00140 0.00165
Ge4 -0.00196 -0.00014 -0.00060
Ge5 0.00020 0.00037 0.00056
Ge6 0.00122 0.01121 0.00247
Br1 -0.00047 0.00019 0.00100
Br2 -0.00052 -0.00061 0.00050
Br3 -0.00053 0.00043 0.00030
Br4 -0.00055 -0.00019 0.00119
Br5 0.00040 -0.00012 -0.00042
Br6 0.00045 0.00008 -0.00040
Br7 0.00050 0.00101 0.00079
Br8 0.00062 0.00126 -0.00078
Br9 -0.00043 -0.00056 0.00004
Br10 0.00009 -0.00011 -0.00021
Br11 0.00023 -0.00071 0.00055
Br12 0.00011 -0.00012 0.00065
Br13 -0.00140 -0.01920 -0.00196
Br14 0.00015 -0.00217 0.00025
Br15 0.00069 0.00100 -0.00041
Br16 -0.00055 0.00019 -0.00023
Br17 0.00027 0.00046 -0.00115
Br18 0.00033 -0.00048 -0.00219
Br19 0.00055 0.00029 -0.00006
Br20 0.00042 -0.00040 -0.00009
Br21 0.00045 0.00058 -0.00067
Br22 0.00046 0.00039 -0.00056
Br23 0.00011 0.00099 0.00121
Br24 0.00100 0.00094 -0.00047
Br25 -0.00034 0.00047 0.00012
Br26 0.00005 0.00008 -0.00044
Br27 0.00007 0.00045 0.00042
Br28 0.00010 0.00039 0.00020
Br29 0.00021 0.00022 -0.00040
Br30 -0.00008 0.00320 -0.00023
Br31 0.00583 0.00164 0.00719
Br32 -0.00528 0.00238 -0.00781
Ba1 0.00007 -0.00085 0.00020
Ba2 -0.00006 -0.00021 0.00005
Ba3 0.00029 0.00085 -0.00005
Ba4 -0.00012 0.00041 0.00001

Br13 moved by 0.00000 -0.01500 0.00000; energy -139035.558497
Ge1 -0.00181 0.00336 -0.00013
Ge2 0.00016 0.00048 0.00067
Ge3 -0.00009 -0.00031 0.00140
Ge4 -0.00196 0.00158 -0.00080
Ge5 0.00060 0.00033 0.00031
Ge6 -0.00200 -0.01248 -0.00010
Br1 -0.00045 0.00019 0.00089
Br2 -0.00052 -0.00061 0.00047
Br3 -0.00053 0.00043 0.00027
Br4 -0.00055 -0.00017 0.00120
Br5 0.00042 -0.00029 -0.00041
Br6 0.00051 -0.00058 -0.00044
Br7 0.00097 -0.00137 -0.00030
Br8 0.00039 -0.00096 0.00057
Br9 -0.00047 -0.00056 0.00004
Br10 0.00007 -0.00009 -0.00028
Br11 -0.00019 -0.00064 0.00024
Br12 -0.00045 -0.00030 0.00001
Br13 0.00229 0.02057 0.00215
Br14 -0.00067 0.00318 0.00025
Br15 -0.00040 -0.00065 0.00032
Br16 0.00063 -0.00165 -0.00098
Br17 0.00028 0.00046 -0.00120
Br18 0.00034 -0.00048 -0.00222
Br19 0.00055 0.00030 -0.00010
Br20 0.00042 -0.00040 -0.00011
Br21 0.00037 -0.00017 -0.00072
Br22 0.00049 -0.00015 -0.00062
Br23 0.00060 -0.00211 -0.00066
Br24 0.00082 -0.00157 0.00097
Br25 -0.00033 0.00050 0.00019
Br26 0.00001 0.00009 -0.00047
Br27 -0.00020 0.00042 0.00055
Br28 -0.00020 0.00042 0.00037
Br29 0.00020 0.00036 -0.00037
Br30 -0.00048 -0.00257 -0.00017
Br31 -0.00524 -0.00313 -0.00806
Br32 0.00623 -0.00162 0.00677
Ba1 0.00006 -0.00082 0.00027
Ba2 -0.00005 -0.00022 0.00015
Ba3 0.00031 0.00085 0.00002
Ba4 -0.00010 0.00041 0.00008

Br13 moved by -0.00233 -0.00138 0.01475; energy -139035.558241
Ge1 -0.00156 0.00051 0.00017
Ge2 -0.00003 0.00098 -0.00081
Ge3 -0.00116 -0.00083 0.00351
Ge4 -0.00327 0.00062 -0.00197
Ge5 0.00044 0.00043 -0.00038
Ge6 0.05297 -0.00072 0.05574
Br1 -0.00051 0.00033 0.00162
Br2 -0.00051 -0.00062 0.00080
Br3 -0.00049 0.00047 0.00061
Br4 -0.00053 -0.00015 0.00159
Br5 0.00060 -0.00020 -0.00024
Br6 0.00000 -0.00028 0.00063
Br7 0.00155 -0.00067 0.00121
Br8 0.00100 0.00025 0.00070
Br9 -0.00048 -0.00055 0.00011
Br10 0.00004 -0.00009 -0.00001
Br11 -0.00011 -0.00059 0.00058
Br12 -0.00011 -0.00051 0.00094
Br13 -0.06210 0.00068 -0.06586
Br14 -0.00456 0.00068 -0.00348
Br15 -0.00036 -0.00093 0.00012
Br16 -0.00047 0.00027 -0.00051
Br17 0.00028 0.00042 -0.00067
Br18 0.00037 -0.00043 -0.00168
Br19 0.00058 0.00024 0.00024
Br20 0.00044 -0.00041 0.00022
Br21 0.00033 0.00019 -0.00077
Br22 0.00046 0.00011 -0.00076
Br23 0.00072 0.00085 0.00143
Br24 0.00137 -0.00146 0.00127
Br25 -0.00026 0.00040 0.00038
Br26 -0.00003 0.00002 -0.00020
Br27 -0.00003 0.00060 0.00069
Br28 0.00003 0.00018 0.00034
Br29 0.00031 0.00031 -0.00065
Br30 0.00017 0.00007 -0.00066
Br31 0.00680 0.00408 0.00381
Br32 0.00808 -0.00436 0.00490
Ba1 0.00007 -0.00101 -0.00049
Ba2 -0.00009 -0.00008 -0.00078
Ba3 0.00019 0.00092 -0.00097
Ba4 -0.00015 0.00030 -0.00074

Br13 moved by 0.00233 0.00138 -0.01475; energy -139035.558246
Ge1 -0.00226 -0.00002 -0.00063
Ge2 -0.00015 0.00013 0.00156
Ge3 0.00080 -0.00088 -0.00050
Ge4 -0.00063 0.00082 0.00058
Ge5 0.00037 0.00027 0.00126
Ge6 -0.05118 -0.00043 -0.05250
Br1 -0.00040 0.00005 0.00026
Br2 -0.00054 -0.00060 0.00016
Br3 -0.00056 0.00039 -0.00005
Br4 -0.00057 -0.00021 0.00080
Br5 0.00022 -0.00020 -0.00059
Br6 0.00096 -0.00022 -0.00148
Br7 -0.00010 0.00031 -0.00076
Br8 -0.00001 0.00006 -0.00095
Br9 -0.00042 -0.00057 -0.00003
Br10 0.00012 -0.00011 -0.00048
Br11 0.00015 -0.00077 0.00021
Br12 -0.00024 0.00009 -0.00027
Br13 0.06028 0.00053 0.06533
Br14 0.00407 0.00034 0.00398
Br15 0.00063 0.00128 -0.00020
Br16 0.00055 -0.00173 -0.00069
Br17 0.00028 0.00049 -0.00168
Br18 0.00030 -0.00052 -0.00274
Br19 0.00052 0.00035 -0.00040
Br20 0.00040 -0.00039 -0.00042
Br21 0.00050 0.00022 -0.00063
Br22 0.00049 0.00014 -0.00041
Br23 -0.00003 -0.00198 -0.00089
Br24 0.00044 0.00084 -0.00079
Br25 -0.00041 0.00056 -0.00006
Br26 0.00009 0.00015 -0.00071
Br27 -0.00011 0.00027 0.00027
Br28 -0.00014 0.00064 0.00022
Br29 0.00010 0.00027 -0.00011
Br30 -0.00072 0.00062 0.00027
Br31 -0.00615 -0.00548 -0.00474
Br32 -0.00702 0.00501 -0.00593
Ba1 0.00005 -0.00066 0.00096
Ba2 -0.00002 -0.00035 0.00098
Ba3 0.00041 0.00079 0.00095
Ba4 -0.00007 0.00052 0.00085

Br14 moved by 0.01500 0.00000 0.00000; energy -139035.557607
Ge1 -0.00270 0.00004 0.00045
Ge2 -0.00010 0.00029 0.00094
Ge3 -0.00255 -0.00078 0.00077
Ge4 -0.00236 0.00062 0.00033
Ge5 0.00042 0.00041 0.00127
Ge6 0.11411 0.00168 -0.06969
Br1 -0.00048 0.00019 0.00063
Br2 -0.00054 -0.00059 0.00027
Br3 -0.00054 0.00041 0.00007
Br4 -0.00056 -0.00015 0.00084
Br5 0.00045 -0.00018 -0.00055
Br6 0.00045 -0.00023 -0.00041
Br7 0.00233 0.00051 -0.00097
Br8 0.00198 -0.00044 -0.00146
Br9 -0.00045 -0.00057 -0.00003
Br10 0.00015 -0.00013 -0.00049
Br11 0.00011 -0.00066 0.00022
Br12 -0.00016 -0.00006 0.00005
Br13 0.01533 0.00105 -0.00199
Br14 -0.13858 -0.00207 0.08239
Br15 0.00093 -0.00048 0.00084
Br16 0.00089 -0.00034 0.00026
Br17 0.00028 0.00049 -0.00154
Br18 0.00032 -0.00050 -0.00254
Br19 0.00053 0.00031 -0.00030
Br20 0.00040 -0.00043 -0.00033
Br21 0.00061 0.00022 -0.00068
Br22 0.00060 0.00013 -0.00079
Br23 0.00139 -0.00002 0.00055
Br24 0.00206 -0.00098 0.00069
Br25 -0.00034 0.00053 0.00006
Br26 0.00002 0.00012 -0.00055
Br27 -0.00004 0.00031 0.00008
Br28 -0.00016 0.00055 0.00014
Br29 0.00130 0.00051 0.00026
Br30 0.00043 0.00035 -0.00041
Br31 0.00237 -0.00340 -0.00559
Br32 0.00185 0.00311 -0.00537
Ba1 0.00008 -0.00077 0.00082
Ba2 -0.00004 -0.00029 0.00064
Ba3 0.00031 0.00077 0.00052
Ba4 -0.00008 0.00048 0.00062

Br14 moved by -0.01500 0.00000 0.00000; energy -139035.557583
Ge1 -0.00110 0.00046 -0.00085
Ge2 -0.00009 0.00083 -0.00020
Ge3 0.00221 -0.00093 0.00232
Ge4 -0.00156 0.00083 -0.00178
Ge5 0.00038 0.00028 -0.00040
Ge6 -0.11995 -0.00310 0.07800
Br1 -0.00044 0.00019 0.00127
Br2 -0.00051 -0.00063 0.00070
Br3 -0.00051 0.00045 0.00050
Br4 -0.00054 -0.00021 0.00155
Br5 0.00039 -0.00022 -0.00026
Br6 0.00049 -0.00028 -0.00041
Br7 -0.00080 -0.00086 0.00139
Br8 -0.00093 0.00073 0.00118
Br9 -0.00046 -0.00056 0.00011
Br10 0.00001 -0.00007 0.00000
Br11 -0.00006 -0.00069 0.00058
Br12 -0.00018 -0.00037 0.00062
Br13 -0.01579 0.00023 0.00178
Br14 0.14447 0.00328 -0.08736
Br15 -0.00062 0.00081 -0.00094
Br16 -0.00078 -0.00111 -0.00148
Br17 0.00028 0.00043 -0.00081
Br18 0.00035 -0.00045 -0.00187
Br19 0.00057 0.00028 0.00014
Br20 0.00043 -0.00037 0.00013
Br21 0.00021 0.00019 -0.00072
Br22 0.00036 0.00012 -0.00039
Br23 -0.00072 -0.00108 0.00002
Br24 -0.00027 0.00033 -0.00018
Br25 -0.00033 0.00044 0.00026
Br26 0.00004 0.00004 -0.00035
Br27 -0.00010 0.00057 0.00088
Br28 0.00006 0.00026 0.00043
Br29 -0.00091 0.00007 -0.00104
Br30 -0.00097 0.00033 0.00001
Br31 -0.00183 0.00194 0.00471
Br32 -0.00094 -0.00238 0.00434
Ba1 0.00005 -0.00090 -0.00035
Ba2 -0.00007 -0.00014 -0.00045
Ba3 0.00028 0.00093 -0.00055
Ba4 -0.00014 0.00033 -0.00053

Br14 moved by 0.00000 0.01500 0.00000; energy -139035.558514
Ge1 -0.00204 -0.00286 -0.00021
Ge2 -0.00029 0.00057 0.00024
Ge3 -0.00028 -0.00140 0.00141
Ge4 -0.00199 -0.00015 -0.00073
Ge5 0.00015 0.00045 0.00072
Ge6 0.00291 0.01128 -0.00066
Br1 -0.00045 0.00017 0.00095
Br2 -0.00052 -0.00061 0.00047
Br3 -0.00053 0.00043 0.00027
Br4 -0.00055 -0.00019 0.00116
Br5 0.00034 0.00015 -0.00048
Br6 0.00049 -0.00016 -0.00043
Br7 0.00095 0.00098 0.00091
Br8 0.00033 0.00128 -0.00067
Br9 -0.00043 -0.00057 0.00003
Br10 0.00007 -0.00012 -0.00020
Br11 0.00016 -0.00068 0.00048
Br12 -0.00002 -0.00019 0.00041
Br13 0.00042 -0.00203 -0.00015
Br14 -0.00331 -0.01949 0.00310
Br15 -0.00049 0.00114 -0.00049
Br16 0.00052 0.00004 -0.00032
Br17 0.00027 0.00046 -0.00118
Br18 0.00033 -0.00048 -0.00222
Br19 0.00055 0.00030 -0.00009
Br20 0.00041 -0.00040 -0.00011
Br21 0.00045 0.00050 -0.00068
Br22 0.00046 0.00047 -0.00055
Br23 0.00049 0.00075 0.00102
Br24 0.00070 0.00122 -0.00064
Br25 -0.00032 0.00048 0.00013
Br26 0.00005 0.00008 -0.00045
Br27 0.00020 0.00051 0.00019
Br28 0.00017 0.00035 0.00012
Br29 0.00043 0.00319 -0.00037
Br30 -0.00025 0.00027 -0.00020
Br31 -0.00550 0.00120 0.00691
Br32 0.00596 0.00286 -0.00814
Ba1 0.00006 -0.00083 0.00025
Ba2 -0.00005 -0.00022 0.00011
Ba3 0.00029 0.00084 0.00002
Ba4 -0.00012 0.00041 0.00007

Br14 moved by 0.00000 -0.01500 0.00000; energy -139035.558499
Ge1 -0.00179 0.00336 -0.00022
Ge2 0.00011 0.00055 0.00051
Ge3 -0.00008 -0.00031 0.00164
Ge4 -0.00196 0.00159 -0.00068
Ge5 0.00066 0.00025 0.00015
Ge6 -0.00210 -0.01247 0.00303
Br1 -0.00046 0.00020 0.00094
Br2 -0.00052 -0.00061 0.00049
Br3 -0.00053 0.00043 0.00029
Br4 -0.00055 -0.00017 0.00123
Br5 0.00048 -0.00055 -0.00036
Br6 0.00047 -0.00034 -0.00040
Br7 0.00054 -0.00133 -0.00043
Br8 0.00069 -0.00098 0.00046
Br9 -0.00047 -0.00055 0.00005
Br10 0.00008 -0.00009 -0.00029
Br11 -0.00012 -0.00067 0.00032
Br12 -0.00032 -0.00023 0.00026
Br13 -0.00025 0.00332 -0.00010
Br14 0.00208 0.02040 -0.00217
Br15 0.00081 -0.00079 0.00040
Br16 -0.00041 -0.00150 -0.00089
Br17 0.00029 0.00046 -0.00117
Br18 0.00034 -0.00048 -0.00219
Br19 0.00055 0.00029 -0.00007
Br20 0.00042 -0.00040 -0.00009
Br21 0.00038 -0.00009 -0.00072
Br22 0.00049 -0.00022 -0.00062
Br23 0.00020 -0.00187 -0.00047
Br24 0.00110 -0.00184 0.00113
Br25 -0.00035 0.00049 0.00018
Br26 0.00001 0.00008 -0.00046
Br27 -0.00033 0.00036 0.00077
Br28 -0.00028 0.00045 0.00045
Br29 0.00001 -0.00257 -0.00040
Br30 -0.00028 0.00041 -0.00020
Br31 0.00600 -0.00269 -0.00780
Br32 -0.00509 -0.00210 0.00712
Ba1 0.00006 -0.00084 0.00022
Ba2 -0.00006 -0.00021 0.00009
Ba3 0.00030 0.00086 -0.00004
Ba4 -0.00010 0.00040 0.00002

Br14 moved by -0.00233 -0.00138 0.01475; energy -139035.557840
Ge1 -0.00193 0.00071 -0.00003
Ge2 -0.00003 0.00064 -0.00061
Ge3 0.00156 -0.00084 0.00379
Ge4 -0.00045 0.00086 -0.00227
Ge5 0.00040 -0.00002 -0.00108
Ge6 -0.09138 -0.00369 0.08032
Br1 -0.00035 0.00032 0.00172
Br2 -0.00050 -0.00062 0.00087
Br3 -0.00048 0.00049 0.00070
Br4 -0.00054 -0.00016 0.00171
Br5 0.00084 -0.00030 0.00048
Br6 0.00025 -0.00033 -0.00009
Br7 -0.00039 -0.00078 0.00137
Br8 -0.00059 0.00051 0.00128
Br9 -0.00043 -0.00051 0.00019
Br10 -0.00004 -0.00002 0.00018
Br11 -0.00012 -0.00047 0.00050
Br12 -0.00022 -0.00046 0.00064
Br13 -0.00058 0.00083 -0.00329
Br14 0.10818 0.00534 -0.09379
Br15 0.00061 -0.00087 -0.00009
Br16 0.00009 0.00002 -0.00088
Br17 0.00028 0.00039 -0.00052
Br18 0.00037 -0.00045 -0.00159
Br19 0.00058 0.00023 0.00033
Br20 0.00045 -0.00040 0.00027
Br21 0.00033 0.00018 -0.00093
Br22 0.00050 0.00009 -0.00052
Br23 -0.00043 0.00028 0.00113
Br24 0.00019 -0.00168 0.00136
Br25 -0.00033 0.00045 0.00032
Br26 0.00002 0.00005 -0.00024
Br27 -0.00013 0.00076 0.00124
Br28 0.00009 0.00026 0.00054
Br29 -0.00062 -0.00002 -0.00105
Br30 -0.00059 0.00034 -0.00041
Br31 -0.00712 0.00453 0.00549
Br32 -0.00748 -0.00584 0.00665
Ba1 0.00005 -0.00103 -0.00071
Ba2 -0.00009 -0.00005 -0.00094
Ba3 0.00023 0.00095 -0.00108
Ba4 -0.00016 0.00029 -0.00097

Br14 moved by 0.00233 0.00138 -0.01475; energy -139035.557850
Ge1 -0.00186 -0.00023 -0.00044
Ge2 -0.00015 0.00048 0.00136
Ge3 -0.00191 -0.00088 -0.00079
Ge4 -0.00351 0.00058 0.00087
Ge5 0.00041 0.00072 0.00195
Ge6 0.08633 0.00245 -0.07496
Br1 -0.00056 0.00006 0.00017
Br2 -0.00054 -0.00060 0.00010
Br3 -0.00057 0.00037 -0.00013
Br4 -0.00055 -0.00020 0.00068
Br5 -0.00002 -0.00011 -0.00132
Br6 0.00071 -0.00017 -0.00074
Br7 0.00192 0.00044 -0.00094
Br8 0.00165 -0.00022 -0.00154
Br9 -0.00047 -0.00062 -0.00012
Br10 0.00020 -0.00019 -0.00067
Br11 0.00016 -0.00089 0.00029
Br12 -0.00013 0.00003 0.00003
Br13 0.00071 0.00046 0.00301
Br14 -0.10330 -0.00428 0.09175
Br15 -0.00030 0.00123 0.00000
Br16 0.00001 -0.00150 -0.00034
Br17 0.00028 0.00053 -0.00183
Br18 0.00030 -0.00051 -0.00282
Br19 0.00052 0.00037 -0.00049
Br20 0.00039 -0.00040 -0.00048
Br21 0.00049 0.00023 -0.00046
Br22 0.00046 0.00016 -0.00065
Br23 0.00113 -0.00138 -0.00056
Br24 0.00162 0.00106 -0.00087
Br25 -0.00034 0.00052 -0.00001
Br26 0.00004 0.00012 -0.00067
Br27 -0.00001 0.00011 -0.00028
Br28 -0.00020 0.00055 0.00003
Br29 0.00103 0.00059 0.00029
Br30 0.00005 0.00034 0.00002
Br31 0.00749 -0.00587 -0.00632
Br32 0.00818 0.00640 -0.00756
Ba1 0.00007 -0.00064 0.00118
Ba2 -0.00002 -0.00038 0.00114
Ba3 0.00036 0.00075 0.00106
Ba4 -0.00006 0.00053 0.00106

Br15 moved by 0.01500 0.00000 0.00000; energy -139035.558497
Ge1 -0.00217 0.00024 -0.00014
Ge2 0.00011 -0.00076 -0.00005
Ge3 0.01228 -0.00279 -0.00072
Ge4 -0.00220 0.00078 -0.00056
Ge5 0.00057 -0.00147 0.00118
Ge6 -0.00025 -0.00033 0.00106
Br1 -0.00046 0.00018 0.00089
Br2 -0.00052 -0.00062 0.00045
Br3 -0.00053 0.00042 0.00025
Br4 -0.00056 -0.00018 0.00114
Br5 0.00045 -0.00022 -0.00041
Br6 0.00052 -0.00024 -0.00046
Br7 0.00109 -0.00019 0.00024
Br8 0.00078 0.00019 -0.00013
Br9 -0.00049 -0.00034 -0.00005
Br10 0.00013 0.00003 -0.00034
Br11 0.00024 -0.00003 0.00058
Br12 -0.00024 0.00082 0.00000
Br13 0.00098 0.00120 -0.00044
Br14 0.00054 -0.00013 0.00077
Br15 -0.02133 0.00428 0.00003
Br16 -0.00221 -0.00145 -0.00055
Br17 0.00027 0.00048 -0.00127
Br18 0.00034 -0.00047 -0.00221
Br19 0.00054 0.00031 -0.00012
Br20 0.00042 -0.00040 -0.00014
Br21 0.00040 0.00019 -0.00078
Br22 0.00047 0.00013 -0.00054
Br23 0.00043 -0.00057 0.00022
Br24 0.00128 -0.00032 0.00025
Br25 -0.00032 0.00063 0.00021
Br26 0.00005 0.00034 -0.00050
Br27 0.00158 -0.00052 0.00336
Br28 -0.00011 0.00124 -0.00024
Br29 0.00156 0.00581 0.00676
Br30 0.00184 -0.00549 -0.00774
Br31 0.00016 -0.00080 -0.00044
Br32 0.00415 -0.00015 -0.00029
Ba1 0.00006 -0.00082 0.00033
Ba2 -0.00006 -0.00024 0.00017
Ba3 0.00030 0.00085 0.00006
Ba4 -0.00009 0.00040 0.00015

Br15 moved by -0.01500 0.00000 0.00000; energy -139035.558492
Ge1 -0.00163 0.00026 -0.00032
Ge2 -0.00031 0.00187 0.00079
Ge3 -0.01269 0.00187 0.00435
Ge4 -0.00174 0.00066 -0.00086
Ge5 0.00023 0.00216 -0.00031
Ge6 0.00027 -0.00092 0.00190
Br1 -0.00046 0.00019 0.00101
Br2 -0.00052 -0.00060 0.00052
Br3 -0.00052 0.00044 0.00033
Br4 -0.00053 -0.00018 0.00126
Br5 0.00037 -0.00018 -0.00042
Br6 0.00044 -0.00026 -0.00037
Br7 0.00039 -0.00018 0.00024
Br8 0.00023 0.00012 -0.00009
Br9 -0.00041 -0.00079 0.00013
Br10 0.00003 -0.00023 -0.00015
Br11 -0.00020 -0.00131 0.00022
Br12 -0.00010 -0.00126 0.00068
Br13 -0.00086 0.00011 0.00018
Br14 -0.00101 0.00117 -0.00028
Br15 0.02173 -0.00471 -0.00059
Br16 0.00229 0.00003 -0.00068
Br17 0.00028 0.00044 -0.00107
Br18 0.00033 -0.00048 -0.00220
Br19 0.00056 0.00029 -0.00004
Br20 0.00041 -0.00040 -0.00006
Br21 0.00043 0.00022 -0.00062
Br22 0.00048 0.00011 -0.00063
Br23 0.00027 -0.00053 0.00036
Br24 0.00053 -0.00033 0.00029
Br25 -0.00035 0.00034 0.00011
Br26 0.00001 -0.00018 -0.00039
Br27 -0.00169 0.00136 -0.00233
Br28 0.00000 -0.00043 0.00080
Br29 -0.00116 -0.00527 -0.00761
Br30 -0.00235 0.00613 0.00724
Br31 0.00038 -0.00071 -0.00053
Br32 -0.00331 0.00097 -0.00083
Ba1 0.00006 -0.00086 0.00014
Ba2 -0.00005 -0.00019 0.00001
Ba3 0.00029 0.00086 -0.00010
Ba4 -0.00013 0.00041 -0.00007

Br15 moved by 0.00000 0.01500 0.00000; energy -139035.557629
Ge1 -0.00190 -0.00008 -0.00078
Ge2 -0.00050 0.00037 -0.00015
Ge3 -0.00341 0.11347 0.07045
Ge4 -0.00195 0.00114 -0.00205
Ge5 -0.00068 0.00065 -0.00138
Ge6 0.00012 -0.00349 0.00262
Br1 -0.00045 0.00023 0.00141
Br2 -0.00050 -0.00063 0.00077
Br3 -0.00050 0.00045 0.00057
Br4 -0.00053 -0.00021 0.00166
Br5 0.00042 -0.00026 -0.00029
Br6 0.00044 -0.00031 -0.00019
Br7 0.00076 0.00006 0.00027
Br8 0.00051 0.00021 -0.00005
Br9 -0.00044 -0.00059 0.00002
Br10 0.00019 -0.00008 -0.00006
Br11 0.00067 -0.00057 0.00020
Br12 0.00064 0.00061 -0.00030
Br13 0.00058 0.00148 -0.00109
Br14 -0.00089 0.00148 -0.00084
Br15 0.00453 -0.13604 -0.07680
Br16 -0.00074 0.01277 0.00042
Br17 0.00026 0.00042 -0.00072
Br18 0.00035 -0.00044 -0.00173
Br19 0.00057 0.00027 0.00021
Br20 0.00044 -0.00038 0.00019
Br21 0.00042 0.00026 -0.00058
Br22 0.00043 0.00018 -0.00036
Br23 0.00032 -0.00050 0.00080
Br24 0.00100 -0.00042 0.00130
Br25 -0.00032 0.00049 0.00023
Br26 -0.00001 0.00015 -0.00015
Br27 -0.00095 0.00112 -0.00093
Br28 0.00097 0.00114 0.00174
Br29 0.00294 0.00283 0.00519
Br30 -0.00297 0.00239 0.00475
Br31 0.00024 -0.00002 -0.00027
Br32 -0.00010 0.00161 -0.00144
Ba1 0.00003 -0.00094 -0.00050
Ba2 -0.00010 -0.00011 -0.00065
Ba3 0.00027 0.00095 -0.00078
Ba4 -0.00015 0.00031 -0.00075

Br15 moved by 0.00000 -0.01500 0.00000; energy -139035.557590
Ge1 -0.00191 0.00057 0.00033
Ge2 0.00032 0.00068 0.00090
Ge3 0.00331 -0.12142 -0.07270
Ge4 -0.00198 0.00030 0.00065
Ge5 0.00149 0.00013 0.00226
Ge6 -0.00010 0.00227 0.00031
Br1 -0.00047 0.00015 0.00048
Br2 -0.00054 -0.00059 0.00020
Br3 -0.00055 0.00041 0.00000
Br4 -0.00056 -0.00015 0.00073
Br5 0.00040 -0.00014 -0.00054
Br6 0.00051 -0.00020 -0.00064
Br7 0.00072 -0.00043 0.00021
Br8 0.00050 0.00010 -0.00016
Br9 -0.00046 -0.00054 0.00005
Br10 -0.00003 -0.00013 -0.00043
Br11 -0.00062 -0.00075 0.00060
Br12 -0.00101 -0.00101 0.00098
Br13 -0.00045 -0.00018 0.00084
Br14 0.00040 -0.00045 0.00132
Br15 -0.00452 0.14308 0.08219
Br16 0.00086 -0.01473 -0.00167
Br17 0.00029 0.00050 -0.00163
Br18 0.00032 -0.00051 -0.00268
Br19 0.00053 0.00032 -0.00037
Br20 0.00039 -0.00042 -0.00039
Br21 0.00040 0.00015 -0.00082
Br22 0.00052 0.00006 -0.00082
Br23 0.00038 -0.00060 -0.00022
Br24 0.00081 -0.00023 -0.00077
Br25 -0.00035 0.00048 0.00008
Br26 0.00007 0.00003 -0.00076
Br27 0.00081 -0.00027 0.00188
Br28 -0.00106 -0.00033 -0.00112
Br29 -0.00261 -0.00227 -0.00608
Br30 0.00250 -0.00172 -0.00523
Br31 0.00031 -0.00150 -0.00070
Br32 0.00101 -0.00086 0.00033
Ba1 0.00010 -0.00073 0.00097
Ba2 -0.00001 -0.00032 0.00084
Ba3 0.00033 0.00075 0.00075
Ba4 -0.00007 0.00051 0.00084

Br15 moved by -0.00233 -0.00138 0.01475; energy -139035.558197
Ge1 -0.00183 0.00014 -0.00095
Ge2 -0.00078 0.00178 -0.00015
Ge3 -0.00468 0.05610 0.05658
Ge4 -0.00190 0.00147 -0.00218
Ge5 0.00055 -0.00085 -0.00063
Ge6 0.00014 -0.00203 0.00367
Br1 -0.00044 0.00023 0.00150
Br2 -0.00049 -0.00064 0.00082
Br3 -0.00051 0.00045 0.00064
Br4 -0.00053 -0.00022 0.00175
Br5 0.00043 -0.00031 -0.00026
Br6 0.00041 -0.00035 -0.00014
Br7 0.00069 0.00002 0.00027
Br8 0.00046 0.00005 -0.00026
Br9 -0.00043 -0.00041 0.00015
Br10 -0.00002 -0.00002 -0.00018
Br11 0.00010 -0.00093 0.00025
Br12 0.00026 -0.00190 0.00123
Br13 -0.00106 0.00014 -0.00002
Br14 0.00058 0.00009 0.00031
Br15 0.00338 -0.06465 -0.06765
Br16 0.00043 -0.00305 -0.00375
Br17 0.00029 0.00043 -0.00066
Br18 0.00033 -0.00040 -0.00163
Br19 0.00058 0.00027 0.00026
Br20 0.00044 -0.00037 0.00025
Br21 0.00043 0.00024 -0.00054
Br22 0.00042 0.00016 -0.00033
Br23 0.00032 -0.00053 0.00064
Br24 0.00091 -0.00056 0.00144
Br25 -0.00025 0.00037 0.00023
Br26 -0.00019 -0.00025 0.00015
Br27 0.00265 -0.00093 0.00406
Br28 0.00015 0.00080 0.00095
Br29 0.00441 0.00667 0.00353
Br30 -0.00528 0.00816 0.00599
Br31 0.00034 -0.00062 -0.00074
Br32 -0.00035 0.00124 -0.00136
Ba1 0.00001 -0.00095 -0.00064
Ba2 -0.00012 -0.00012 -0.00084
Ba3 0.00027 0.00097 -0.00093
Ba4 -0.00013 0.00027 -0.00081

Br15 moved by 0.00233 0.00138 -0.01475; energy -139035.558198
Ge1 -0.00198 0.00036 0.00048
Ge2 0.00057 -0.00067 0.00089
Ge3 0.00423 -0.05996 -0.05398
Ge4 -0.00203 -0.00003 0.00076
Ge5 0.00026 0.00155 0.00149
Ge6 -0.00011 0.00078 -0.00065
Br1 -0.00047 0.00014 0.00040
Br2 -0.00055 -0.00058 0.00015
Br3 -0.00055 0.00041 -0.00006
Br4 -0.00056 -0.00014 0.00066
Br5 0.00039 -0.00010 -0.00056
Br6 0.00054 -0.00015 -0.00069
Br7 0.00079 -0.00039 0.00022
Br8 0.00056 0.00026 0.00006
Br9 -0.00047 -0.00072 -0.00007
Br10 0.00017 -0.00019 -0.00031
Br11 -0.00005 -0.00042 0.00055
Br12 -0.00060 0.00143 -0.00053
Br13 0.00117 0.00118 -0.00025
Br14 -0.00104 0.00094 0.00017
Br15 -0.00313 0.06742 0.06805
Br16 -0.00033 0.00162 0.00253
Br17 0.00026 0.00048 -0.00168
Br18 0.00034 -0.00055 -0.00277
Br19 0.00053 0.00032 -0.00042
Br20 0.00039 -0.00043 -0.00044
Br21 0.00039 0.00017 -0.00085
Br22 0.00053 0.00008 -0.00084
Br23 0.00038 -0.00056 -0.00005
Br24 0.00090 -0.00009 -0.00091
Br25 -0.00041 0.00060 0.00009
Br26 0.00024 0.00041 -0.00104
Br27 -0.00271 0.00174 -0.00302
Br28 -0.00025 0.00001 -0.00035
Br29 -0.00411 -0.00619 -0.00435
Br30 0.00490 -0.00765 -0.00652
Br31 0.00021 -0.00090 -0.00024
Br32 0.00126 -0.00045 0.00022
Ba1 0.00011 -0.00072 0.00109
Ba2 0.00001 -0.00031 0.00101
Ba3 0.00033 0.00073 0.00088
Ba4 -0.00009 0.00054 0.00089

Br16 moved by 0.01500 0.00000 0.00000; energy -139035.558496
Ge1 -0.00217 0.00024 -0.00035
Ge2 0.00020 -0.00130 -0.00042
Ge3 0.01231 -0.00342 0.00431
Ge4 -0.00220 0.00079 -0.00086
Ge5 0.00055 -0.00098 0.00091
Ge6 -0.00025 -0.00035 0.00191
Br1 -0.00045 0.00019 0.00102
Br2 -0.00052 -0.00062 0.00053
Br3 -0.00053 0.00043 0.00033
Br4 -0.00056 -0.00019 0.00127
Br5 0.00045 -0.00020 -0.00038
Br6 0.00051 -0.00027 -0.00040
Br7 0.00101 -0.00015 0.00027
Br8 0.00086 0.00014 -0.00009
Br9 -0.00038 -0.00027 0.00011
Br10 0.00009 0.00004 -0.00028
Br11 -0.00005 0.00021 0.00091
Br12 0.00145 -0.00102 -0.00238
Br13 0.00077 0.00005 -0.00059
Br14 0.00060 0.00097 0.00046
Br15 -0.00209 -0.00065 -0.00010
Br16 -0.02140 0.00378 -0.00135
Br17 0.00028 0.00046 -0.00114
Br18 0.00034 -0.00046 -0.00209
Br19 0.00055 0.00030 -0.00004
Br20 0.00042 -0.00039 -0.00006
Br21 0.00040 0.00022 -0.00074
Br22 0.00046 0.00012 -0.00048
Br23 0.00068 -0.00053 0.00031
Br24 0.00101 -0.00035 0.00035
Br25 -0.00030 0.00063 0.00023
Br26 -0.00003 0.00029 -0.00033
Br27 -0.00007 0.00166 0.00089
Br28 0.00017 0.00107 0.00006
Br29 0.00237 -0.00549 0.00725
Br30 0.00114 0.00584 -0.00757
Br31 0.00388 -0.00133 -0.00076
Br32 0.00034 0.00035 -0.00061
Ba1 0.00005 -0.00084 0.00012
Ba2 -0.00007 -0.00021 -0.00003
Ba3 0.00029 0.00087 -0.00014
Ba4 -0.00010 0.00038 -0.00005

Br16 moved by -0.01500 0.00000 0.00000; energy -139035.558495
Ge1 -0.00164 0.00026 -0.00011
Ge2 -0.00037 0.00243 0.00117
Ge3 -0.01262 0.00094 -0.00068
Ge4 -0.00173 0.00065 -0.00055
Ge5 0.00026 0.00168 -0.00005
Ge6 0.00028 -0.00089 0.00106
Br1 -0.00046 0.00018 0.00088
Br2 -0.00053 -0.00060 0.00044
Br3 -0.00053 0.00043 0.00024
Br4 -0.00053 -0.00017 0.00113
Br5 0.00037 -0.00020 -0.00045
Br6 0.00045 -0.00023 -0.00043
Br7 0.00046 -0.00022 0.00021
Br8 0.00016 0.00017 -0.00012
Br9 -0.00051 -0.00086 -0.00002
Br10 0.00006 -0.00025 -0.00021
Br11 0.00008 -0.00157 -0.00012
Br12 -0.00183 0.00063 0.00311
Br13 -0.00065 0.00123 0.00033
Br14 -0.00107 0.00004 0.00002
Br15 0.00240 0.00095 -0.00001
Br16 0.02142 -0.00449 -0.00033
Br17 0.00028 0.00046 -0.00120
Br18 0.00033 -0.00049 -0.00232
Br19 0.00055 0.00029 -0.00012
Br20 0.00041 -0.00041 -0.00014
Br21 0.00042 0.00019 -0.00065
Br22 0.00050 0.00013 -0.00070
Br23 0.00002 -0.00056 0.00027
Br24 0.00080 -0.00031 0.00018
Br25 -0.00037 0.00033 0.00008
Br26 0.00010 -0.00013 -0.00057
Br27 -0.00007 -0.00077 0.00009
Br28 -0.00029 -0.00027 0.00052
Br29 -0.00198 0.00612 -0.00812
Br30 -0.00167 -0.00513 0.00709
Br31 -0.00327 -0.00022 -0.00021
Br32 0.00057 0.00043 -0.00051
Ba1 0.00007 -0.00083 0.00034
Ba2 -0.00004 -0.00022 0.00022
Ba3 0.00030 0.00083 0.00010
Ba4 -0.00012 0.00044 0.00014

Br16 moved by 0.00000 0.01500 0.00000; energy -139035.557596
Ge1 -0.00194 -0.00012 0.00032
Ge2 -0.00127 0.00068 0.00224
Ge3 -0.00358 0.11788 -0.07313
Ge4 -0.00201 0.00098 0.00063
Ge5 -0.00001 0.00026 0.00104
Ge6 0.00013 -0.00353 0.00021
Br1 -0.00047 0.00015 0.00048
Br2 -0.00055 -0.00058 0.00018
Br3 -0.00055 0.00040 0.00000
Br4 -0.00056 -0.00015 0.00073
Br5 0.00041 -0.00020 -0.00053
Br6 0.00051 -0.00025 -0.00064
Br7 0.00074 -0.00011 0.00018
Br8 0.00052 0.00043 -0.00016
Br9 -0.00043 -0.00049 -0.00013
Br10 0.00012 -0.00012 -0.00042
Br11 0.00113 0.00029 -0.00116
Br12 -0.00102 0.00041 0.00160
Br13 -0.00050 0.00156 0.00088
Br14 0.00014 0.00128 0.00115
Br15 -0.00060 0.01417 -0.00128
Br16 0.00431 -0.14167 0.08235
Br17 0.00026 0.00049 -0.00165
Br18 0.00030 -0.00051 -0.00266
Br19 0.00053 0.00032 -0.00037
Br20 0.00040 -0.00042 -0.00039
Br21 0.00041 0.00023 -0.00082
Br22 0.00051 0.00014 -0.00081
Br23 0.00042 -0.00064 -0.00063
Br24 0.00087 -0.00028 -0.00029
Br25 -0.00018 0.00051 0.00007
Br26 0.00008 0.00008 -0.00053
Br27 0.00089 0.00146 0.00132
Br28 0.00056 0.00043 0.00047
Br29 -0.00253 0.00226 -0.00543
Br30 0.00251 0.00275 -0.00588
Br31 -0.00028 0.00055 0.00043
Br32 0.00042 0.00112 -0.00076
Ba1 0.00009 -0.00073 0.00097
Ba2 -0.00005 -0.00032 0.00084
Ba3 0.00033 0.00075 0.00074
Ba4 -0.00007 0.00051 0.00077

Br16 moved by 0.00000 -0.01500 0.00000; energy -139035.557651
Ge1 -0.00186 0.00062 -0.00078
Ge2 0.00109 0.00036 -0.00148
Ge3 0.00298 -0.11354 0.07089
Ge4 -0.00193 0.00046 -0.00203
Ge5 0.00082 0.00051 -0.00017
Ge6 -0.00012 0.00226 0.00272
Br1 -0.00045 0.00023 0.00141
Br2 -0.00050 -0.00064 0.00078
Br3 -0.00051 0.00045 0.00057
Br4 -0.00053 -0.00021 0.00166
Br5 0.00041 -0.00020 -0.00030
Br6 0.00044 -0.00026 -0.00019
Br7 0.00074 -0.00027 0.00030
Br8 0.00049 -0.00011 -0.00006
Br9 -0.00047 -0.00065 0.00021
Br10 0.00004 -0.00009 -0.00007
Br11 -0.00112 -0.00164 0.00201
Br12 0.00068 -0.00082 -0.00094
Br13 0.00063 -0.00028 -0.00114
Br14 -0.00063 -0.00026 -0.00066
Br15 0.00088 -0.01333 0.00114
Br16 -0.00395 0.13372 -0.07811
Br17 0.00030 0.00043 -0.00070
Br18 0.00037 -0.00045 -0.00176
Br19 0.00058 0.00027 0.00021
Br20 0.00044 -0.00038 0.00019
Br21 0.00041 0.00017 -0.00058
Br22 0.00044 0.00011 -0.00037
Br23 0.00027 -0.00046 0.00121
Br24 0.00094 -0.00038 0.00081
Br25 -0.00049 0.00046 0.00024
Br26 -0.00002 0.00009 -0.00038
Br27 -0.00100 -0.00061 -0.00034
Br28 -0.00069 0.00034 0.00011
Br29 0.00288 -0.00168 0.00457
Br30 -0.00298 -0.00206 0.00537
Br31 0.00082 -0.00203 -0.00139
Br32 0.00050 -0.00034 -0.00036
Ba1 0.00003 -0.00094 -0.00050
Ba2 -0.00006 -0.00011 -0.00065
Ba3 0.00026 0.00095 -0.00077
Ba4 -0.00015 0.00030 -0.00068

Br16 moved by -0.00233 -0.00138 0.01475; energy -139035.557966
Ge1 -0.00183 0.00047 -0.00105
Ge2 -0.00011 0.00227 -0.00072
Ge3 0.00087 -0.07792 0.06989
Ge4 -0.00190 0.00003 -0.00239
Ge5 0.00125 -0.00055 -0.00035
Ge6 -0.00005 0.00125 0.00382
Br1 -0.00044 0.00024 0.00159
Br2 -0.00049 -0.00063 0.00087
Br3 -0.00050 0.00048 0.00070
Br4 -0.00053 -0.00022 0.00182
Br5 0.00042 -0.00016 -0.00025
Br6 0.00041 -0.00021 -0.00011
Br7 0.00071 -0.00013 0.00008
Br8 0.00045 -0.00013 -0.00005
Br9 -0.00026 -0.00027 0.00056
Br10 -0.00007 -0.00001 0.00002
Br11 -0.00044 -0.00164 0.00130
Br12 -0.00309 0.00111 0.00425
Br13 -0.00083 0.00101 -0.00016
Br14 0.00046 0.00065 0.00002
Br15 0.00063 0.00004 -0.00296
Br16 0.00270 0.08794 -0.08399
Br17 0.00033 0.00037 -0.00049
Br18 0.00035 -0.00046 -0.00164
Br19 0.00059 0.00025 0.00032
Br20 0.00044 -0.00038 0.00029
Br21 0.00043 0.00020 -0.00052
Br22 0.00042 0.00013 -0.00029
Br23 0.00024 -0.00030 0.00155
Br24 0.00092 -0.00036 0.00072
Br25 -0.00031 0.00034 0.00009
Br26 0.00001 -0.00012 -0.00028
Br27 -0.00060 0.00187 0.00123
Br28 -0.00037 0.00051 0.00015
Br29 0.00520 -0.00620 0.00466
Br30 -0.00550 -0.00816 0.00718
Br31 0.00004 -0.00168 -0.00139
Br32 0.00043 0.00013 -0.00077
Ba1 0.00001 -0.00099 -0.00079
Ba2 -0.00008 -0.00006 -0.00089
Ba3 0.00026 0.00098 -0.00103
Ba4 -0.00016 0.00029 -0.00099

Br16 moved by 0.00233 0.00138 -0.01475; energy -139035.557972
Ge1 -0.00198 0.00002 0.00058
Ge2 -0.00008 -0.00113 0.00147
Ge3 -0.00155 0.08024 -0.06846
Ge4 -0.00204 0.00142 0.00098
Ge5 -0.00043 0.00126 0.00121
Ge6 0.00009 -0.00250 -0.00080
Br1 -0.00047 0.00013 0.00031
Br2 -0.00056 -0.00059 0.00010
Br3 -0.00055 0.00038 -0.00012
Br4 -0.00057 -0.00014 0.00057
Br5 0.00041 -0.00024 -0.00057
Br6 0.00054 -0.00029 -0.00072
Br7 0.00077 -0.00024 0.00041
Br8 0.00056 0.00044 -0.00016
Br9 -0.00064 -0.00086 -0.00047
Br10 0.00023 -0.00019 -0.00051
Br11 0.00046 0.00026 -0.00047
Br12 0.00265 -0.00146 -0.00348
Br13 0.00093 0.00026 -0.00011
Br14 -0.00092 0.00037 0.00047
Br15 -0.00033 0.00028 0.00287
Br16 -0.00222 -0.09382 0.08452
Br17 0.00023 0.00054 -0.00185
Br18 0.00032 -0.00050 -0.00277
Br19 0.00051 0.00034 -0.00048
Br20 0.00039 -0.00042 -0.00048
Br21 0.00039 0.00021 -0.00087
Br22 0.00054 0.00011 -0.00088
Br23 0.00046 -0.00079 -0.00098
Br24 0.00089 -0.00030 -0.00019
Br25 -0.00036 0.00063 0.00022
Br26 0.00006 0.00028 -0.00063
Br27 0.00046 -0.00099 -0.00025
Br28 0.00025 0.00029 0.00042
Br29 -0.00494 0.00690 -0.00553
Br30 0.00517 0.00907 -0.00779
Br31 0.00050 0.00017 0.00040
Br32 0.00048 0.00066 -0.00036
Ba1 0.00011 -0.00068 0.00125
Ba2 -0.00002 -0.00037 0.00107
Ba3 0.00034 0.00073 0.00099
Ba4 -0.00006 0.00053 0.00107

Br17 moved by 0.01500 0.00000 0.00000; energy -139035.558398
Ge1 -0.00182 0.00022 -0.00019
Ge2 0.00121 0.00048 0.00021
Ge3 -0.00017 -0.00080 0.00144
Ge4 -0.00226 0.00068 -0.00083
Ge5 -0.00475 0.00018 0.00087
Ge6 0.00002 -0.00057 0.00148
Br1 -0.00027 0.00021 0.00032
Br2 -0.00086 0.00453 0.00192
Br3 0.00382 -0.00048 -0.00103
Br4 -0.00066 0.00020 0.00187
Br5 0.00060 -0.00016 -0.00020
Br6 0.00052 -0.00023 -0.00038
Br7 0.00072 -0.00017 0.00026
Br8 0.00051 0.00014 -0.00008
Br9 0.00480 -0.00038 0.00261
Br10 0.00708 0.00024 -0.00448
Br11 -0.00011 -0.00067 0.00039
Br12 -0.00025 -0.00021 0.00034
Br13 0.00005 0.00064 -0.00012
Br14 -0.00023 0.00050 0.00025
Br15 0.00014 0.00016 -0.00004
Br16 0.00005 -0.00076 -0.00057
Br17 -0.03489 -0.00921 -0.00422
Br18 0.00227 -0.00148 -0.00235
Br19 0.00104 -0.00249 0.00483
Br20 0.00328 -0.00021 -0.00133
Br21 0.00029 0.00025 -0.00080
Br22 0.00048 0.00017 -0.00078
Br23 0.00037 -0.00055 0.00028
Br24 0.00095 -0.00033 0.00027
Br25 -0.00064 0.00032 -0.00025
Br26 -0.00031 0.00025 0.00007
Br27 0.00102 0.00052 0.00050
Br28 0.00176 0.00030 0.00043
Br29 0.00022 0.00028 -0.00036
Br30 -0.00028 0.00033 -0.00018
Br31 0.00028 -0.00075 -0.00053
Br32 0.00046 0.00036 -0.00056
Ba1 0.00283 -0.00083 -0.00032
Ba2 0.00393 0.00663 -0.00224
Ba3 -0.00140 0.00102 -0.00004
Ba4 0.01022 0.00167 0.00353

Br17 moved by -0.01500 0.00000 0.00000; energy -139035.558394
Ge1 -0.00199 0.00027 -0.00025
Ge2 -0.00139 0.00063 0.00051
Ge3 -0.00019 -0.00091 0.00162
Ge4 -0.00167 0.00076 -0.00056
Ge5 0.00554 0.00055 -0.00008
Ge6 0.00000 -0.00067 0.00149
Br1 -0.00064 0.00015 0.00157
Br2 -0.00021 -0.00573 -0.00095
Br3 -0.00488 0.00145 0.00163
Br4 -0.00044 -0.00056 0.00053
Br5 0.00023 -0.00024 -0.00063
Br6 0.00043 -0.00028 -0.00045
Br7 0.00076 -0.00020 0.00022
Br8 0.00051 0.00018 -0.00013
Br9 -0.00582 -0.00072 -0.00263
Br10 -0.00681 -0.00041 0.00388
Br11 0.00015 -0.00067 0.00041
Br12 -0.00009 -0.00022 0.00034
Br13 0.00005 0.00065 -0.00012
Br14 -0.00023 0.00052 0.00025
Br15 0.00016 0.00020 -0.00007
Br16 0.00005 -0.00072 -0.00067
Br17 0.03453 0.00988 0.00180
Br18 -0.00160 0.00051 -0.00205
Br19 0.00001 0.00309 -0.00499
Br20 -0.00244 -0.00062 0.00119
Br21 0.00053 0.00015 -0.00060
Br22 0.00048 0.00008 -0.00040
Br23 0.00032 -0.00054 0.00029
Br24 0.00086 -0.00032 0.00025
Br25 -0.00003 0.00065 0.00058
Br26 0.00037 -0.00008 -0.00097
Br27 -0.00116 0.00032 0.00044
Br28 -0.00187 0.00056 0.00010
Br29 0.00019 0.00030 -0.00041
Br30 -0.00025 0.00035 -0.00022
Br31 0.00026 -0.00076 -0.00045
Br32 0.00046 0.00042 -0.00057
Ba1 -0.00271 -0.00082 0.00080
Ba2 -0.00402 -0.00715 0.00244
Ba3 0.00201 0.00068 0.00000
Ba4 -0.00946 -0.00071 -0.00312

Br17 moved by 0.00000 0.01500 0.00000; energy -139035.558320
Ge1 -0.00169 0.00018 -0.00024
Ge2 -0.00002 0.00021 -0.00149
Ge3 -0.00017 -0.00087 0.00170
Ge4 -0.00185 0.00069 -0.00032
Ge5 -0.00056 -0.00037 0.00057
Ge6 0.00002 -0.00060 0.00167
Br1 -0.00049 0.00157 -0.00051
Br2 0.00225 0.01052 0.00391
Br3 -0.00184 0.00482 0.00153
Br4 -0.00017 -0.00020 0.00145
Br5 0.00038 -0.00016 -0.00054
Br6 0.00045 -0.00020 -0.00045
Br7 0.00073 -0.00016 0.00024
Br8 0.00048 0.00012 -0.00008
Br9 -0.00038 0.00029 -0.00007
Br10 0.00110 0.00028 -0.00049
Br11 0.00000 -0.00024 0.00088
Br12 -0.00015 -0.00054 0.00067
Br13 0.00004 0.00064 -0.00016
Br14 -0.00020 0.00051 0.00019
Br15 0.00017 0.00014 -0.00008
Br16 0.00005 -0.00071 -0.00070
Br17 -0.00900 -0.04514 0.00930
Br18 0.00135 -0.00062 -0.00227
Br19 -0.00238 0.00157 -0.00548
Br20 0.00111 -0.00135 -0.00071
Br21 0.00031 0.00026 -0.00076
Br22 0.00051 0.00012 -0.00026
Br23 0.00034 -0.00064 0.00018
Br24 0.00088 -0.00024 0.00015
Br25 -0.00057 0.00098 0.00113
Br26 -0.00003 0.00032 0.00043
Br27 0.00009 -0.00059 -0.00059
Br28 0.00009 0.00129 -0.00038
Br29 0.00017 0.00029 -0.00043
Br30 -0.00025 0.00034 -0.00023
Br31 0.00026 -0.00079 -0.00057
Br32 0.00043 0.00042 -0.00058
Ba1 0.00016 0.00187 0.00306
Ba2 0.00865 0.02322 -0.00876
Ba3 -0.00033 -0.00057 -0.00033
Ba4 0.00004 0.00331 -0.00055

Br17 moved by 0.00000 -0.01500 0.00000; energy -139035.558301
Ge1 -0.00212 0.00031 -0.00021
Ge2 -0.00017 0.00091 0.00226
Ge3 -0.00018 -0.00084 0.00134
Ge4 -0.00208 0.00075 -0.00109
Ge5 0.00137 0.00103 0.00028
Ge6 0.00000 -0.00065 0.00129
Br1 -0.00043 -0.00122 0.00244
Br2 -0.00314 -0.01149 -0.00283
Br3 0.00069 -0.00398 -0.00093
Br4 -0.00093 -0.00017 0.00094
Br5 0.00045 -0.00024 -0.00028
Br6 0.00050 -0.00031 -0.00037
Br7 0.00075 -0.00021 0.00024
Br8 0.00053 0.00019 -0.00013
Br9 -0.00052 -0.00141 0.00015
Br10 -0.00096 -0.00047 0.00002
Br11 0.00004 -0.00112 -0.00009
Br12 -0.00019 0.00011 -0.00001
Br13 0.00007 0.00065 -0.00008
Br14 -0.00026 0.00051 0.00032
Br15 0.00013 0.00022 -0.00003
Br16 0.00005 -0.00077 -0.00053
Br17 0.01009 0.04714 -0.01252
Br18 -0.00069 -0.00031 -0.00215
Br19 0.00349 -0.00093 0.00535
Br20 -0.00027 0.00057 0.00050
Br21 0.00051 0.00015 -0.00063
Br22 0.00045 0.00012 -0.00092
Br23 0.00036 -0.00045 0.00040
Br24 0.00093 -0.00042 0.00038
Br25 -0.00009 -0.00003 -0.00084
Br26 0.00009 -0.00016 -0.00135
Br27 -0.00023 0.00146 0.00156
Br28 -0.00020 -0.00050 0.00097
Br29 0.00024 0.00029 -0.00034
Br30 -0.00029 0.00034 -0.00017
Br31 0.00029 -0.00072 -0.00041
Br32 0.00048 0.00036 -0.00054
Ba1 -0.00007 -0.00348 -0.00246
Ba2 -0.00933 -0.02503 0.00954
Ba3 0.00093 0.00226 0.00028
Ba4 -0.00026 -0.00248 0.00064

Br17 moved by -0.00233 -0.00138 0.01475; energy -139035.558307
Ge1 -0.00153 0.00026 -0.00257
Ge2 -0.00071 0.00005 0.00017
Ge3 -0.00016 -0.00080 -0.00081
Ge4 -0.00215 0.00074 -0.00290
Ge5 0.00218 -0.00184 -0.00109
Ge6 0.00003 -0.00070 -0.00091
Br1 -0.00110 0.00152 0.00115
Br2 0.00058 0.00019 -0.00136
Br3 -0.00234 0.00072 -0.00074
Br4 0.00012 0.00001 0.00130
Br5 0.00059 -0.00026 0.00007
Br6 0.00037 -0.00032 0.00005
Br7 0.00073 0.00021 0.00087
Br8 0.00047 -0.00025 0.00050
Br9 0.00084 -0.00027 0.00266
Br10 -0.00455 0.00035 0.00321
Br11 0.00009 -0.00098 0.00006
Br12 -0.00014 0.00010 -0.00007
Br13 0.00039 0.00067 0.00044
Br14 -0.00059 0.00051 0.00086
Br15 0.00005 0.00063 0.00048
Br16 0.00008 -0.00120 0.00003
Br17 0.00361 0.01691 -0.04397
Br18 -0.00023 -0.00024 -0.00467
Br19 0.00621 -0.00564 0.00777
Br20 -0.00203 -0.00143 0.00054
Br21 0.00050 0.00020 -0.00030
Br22 0.00021 0.00003 0.00044
Br23 0.00037 -0.00015 0.00089
Br24 0.00095 -0.00073 0.00089
Br25 -0.00001 0.00108 0.00109
Br26 0.00003 0.00048 -0.00059
Br27 -0.00042 0.00223 0.00204
Br28 -0.00034 -0.00208 0.00304
Br29 0.00056 0.00028 0.00021
Br30 -0.00060 0.00034 0.00036
Br31 0.00020 -0.00031 0.00020
Br32 0.00054 -0.00005 -0.00001
Ba1 -0.00156 0.00120 0.01298
Ba2 -0.00419 -0.01393 0.00990
Ba3 -0.00014 0.00194 0.00109
Ba4 0.00313 0.00052 0.00669

Br17 moved by 0.00233 0.00138 -0.01475; energy -139035.558348
Ge1 -0.00228 0.00023 0.00213
Ge2 0.00053 0.00107 0.00055
Ge3 -0.00020 -0.00091 0.00387
Ge4 -0.00178 0.00070 0.00151
Ge5 -0.00140 0.00258 0.00195
Ge6 -0.00001 -0.00055 0.00388
Br1 0.00018 -0.00112 0.00072
Br2 -0.00164 -0.00145 0.00231
Br3 0.00128 0.00013 0.00130
Br4 -0.00121 -0.00038 0.00108
Br5 0.00023 -0.00014 -0.00090
Br6 0.00059 -0.00018 -0.00089
Br7 0.00075 -0.00058 -0.00039
Br8 0.00055 0.00057 -0.00072
Br9 -0.00180 -0.00084 -0.00265
Br10 0.00487 -0.00053 -0.00384
Br11 -0.00005 -0.00036 0.00075
Br12 -0.00020 -0.00053 0.00075
Br13 -0.00029 0.00062 -0.00068
Br14 0.00013 0.00052 -0.00036
Br15 0.00025 -0.00028 -0.00059
Br16 0.00002 -0.00027 -0.00126
Br17 -0.00304 -0.01597 0.04105
Br18 0.00089 -0.00071 0.00027
Br19 -0.00498 0.00609 -0.00775
Br20 0.00283 0.00061 -0.00073
Br21 0.00033 0.00021 -0.00110
Br22 0.00074 0.00021 -0.00161
Br23 0.00033 -0.00094 -0.00031
Br24 0.00086 0.00008 -0.00037
Br25 -0.00065 -0.00013 -0.00077
Br26 0.00003 -0.00031 -0.00031
Br27 0.00029 -0.00139 -0.00110
Br28 0.00025 0.00293 -0.00252
Br29 -0.00015 0.00030 -0.00099
Br30 0.00007 0.00034 -0.00076
Br31 0.00035 -0.00121 -0.00118
Br32 0.00038 0.00083 -0.00112
Ba1 0.00157 -0.00251 -0.01173
Ba2 0.00398 0.01318 -0.00973
Ba3 0.00074 -0.00024 -0.00109
Ba4 -0.00333 0.00032 -0.00664

Br18 moved by 0.01500 0.00000 0.00000; energy -139035.558400
Ge1 -0.00219 0.00029 -0.00039
Ge2 -0.00513 0.00016 0.00103
Ge3 -0.00017 -0.00082 0.00148
Ge4 -0.00188 0.00075 -0.00070
Ge5 0.00177 0.00047 0.00031
Ge6 0.00001 -0.00056 0.00136
Br1 -0.00057 -0.00019 0.00165
Br2 0.00382 0.00025 -0.00083
Br3 -0.00088 -0.00469 0.00173
Br4 -0.00036 -0.00021 0.00058
Br5 0.00029 -0.00025 -0.00051
Br6 0.00048 -0.00030 -0.00060
Br7 0.00078 -0.00018 0.00027
Br8 0.00053 0.00016 -0.00011
Br9 -0.00076 -0.00040 -0.00037
Br10 -0.00026 -0.00031 0.00034
Br11 0.00177 -0.00042 0.00048
Br12 0.00090 -0.00038 0.00055
Br13 0.00007 0.00064 -0.00009
Br14 -0.00025 0.00051 0.00028
Br15 0.00015 0.00019 -0.00006
Br16 0.00005 -0.00077 -0.00060
Br17 0.00222 0.00149 -0.00134
Br18 -0.03464 0.00935 -0.00569
Br19 0.00339 0.00012 -0.00128
Br20 0.00090 0.00238 0.00480
Br21 0.00060 0.00017 -0.00048
Br22 0.00052 0.00010 -0.00054
Br23 0.00035 -0.00052 0.00033
Br24 0.00089 -0.00035 0.00029
Br25 0.00480 0.00046 0.00251
Br26 0.00671 -0.00005 -0.00462
Br27 -0.00016 0.00041 0.00047
Br28 -0.00020 0.00040 0.00027
Br29 0.00021 0.00029 -0.00038
Br30 -0.00027 0.00033 -0.00019
Br31 0.00027 -0.00077 -0.00047
Br32 0.00047 0.00037 -0.00049
Ba1 -0.00164 -0.00100 0.00019
Ba2 0.01041 -0.00149 0.00372
Ba3 0.00310 0.00087 -0.00062
Ba4 0.00393 -0.00649 -0.00228

Br18 moved by -0.01500 0.00000 0.00000; energy -139035.558395
Ge1 -0.00161 0.00021 -0.00005
Ge2 0.00494 0.00093 -0.00036
Ge3 -0.00018 -0.00089 0.00158
Ge4 -0.00206 0.00070 -0.00069
Ge5 -0.00096 0.00023 0.00053
Ge6 0.00001 -0.00068 0.00162
Br1 -0.00035 0.00057 0.00025
Br2 -0.00487 -0.00158 0.00183
Br3 -0.00020 0.00553 -0.00115
Br4 -0.00072 -0.00014 0.00181
Br5 0.00053 -0.00015 -0.00032
Br6 0.00048 -0.00021 -0.00024
Br7 0.00070 -0.00020 0.00021
Br8 0.00048 0.00016 -0.00011
Br9 -0.00014 -0.00072 0.00046
Br10 0.00042 0.00010 -0.00082
Br11 -0.00173 -0.00098 0.00027
Br12 -0.00125 -0.00002 0.00010
Br13 0.00003 0.00065 -0.00016
Br14 -0.00021 0.00052 0.00022
Br15 0.00015 0.00017 -0.00005
Br16 0.00005 -0.00070 -0.00063
Br17 -0.00166 -0.00055 -0.00100
Br18 0.03440 -0.01006 0.00118
Br19 -0.00229 0.00049 0.00118
Br20 -0.00011 -0.00319 -0.00500
Br21 0.00023 0.00024 -0.00092
Br22 0.00043 0.00015 -0.00064
Br23 0.00035 -0.00058 0.00025
Br24 0.00092 -0.00031 0.00023
Br25 -0.00558 0.00048 -0.00230
Br26 -0.00654 0.00018 0.00362
Br27 0.00002 0.00046 0.00050
Br28 0.00009 0.00040 0.00030
Br29 0.00020 0.00029 -0.00040
Br30 -0.00026 0.00034 -0.00021
Br31 0.00028 -0.00075 -0.00051
Br32 0.00044 0.00042 -0.00063
Ba1 0.00177 -0.00066 0.00027
Ba2 -0.00954 0.00092 -0.00321
Ba3 -0.00251 0.00081 0.00059
Ba4 -0.00413 0.00740 0.00239

Br18 moved by 0.00000 0.01500 0.00000; energy -139035.558301
Ge1 -0.00202 0.00022 -0.00061
Ge2 0.00094 0.00007 0.00016
Ge3 -0.00017 -0.00088 0.00133
Ge4 -0.00218 0.00066 -0.00069
Ge5 0.00023 0.00000 0.00237
Ge6 0.00002 -0.00061 0.00131
Br1 -0.00084 0.00018 0.00069
Br2 0.00068 0.00379 -0.00073
Br3 -0.00312 0.01127 -0.00307
Br4 -0.00051 0.00122 0.00268
Br5 0.00051 -0.00015 -0.00035
Br6 0.00045 -0.00025 -0.00074
Br7 0.00076 -0.00010 0.00036
Br8 0.00051 0.00006 0.00001
Br9 -0.00021 -0.00008 -0.00093
Br10 0.00011 0.00025 -0.00123
Br11 -0.00030 0.00023 0.00114
Br12 -0.00016 -0.00123 0.00138
Br13 0.00009 0.00065 -0.00007
Br14 -0.00025 0.00051 0.00028
Br15 0.00015 0.00021 0.00002
Br16 0.00007 -0.00077 -0.00059
Br17 -0.00072 0.00030 -0.00111
Br18 0.01032 -0.04703 -0.01356
Br19 -0.00013 -0.00068 0.00051
Br20 0.00333 0.00081 0.00529
Br21 0.00044 0.00025 -0.00057
Br22 0.00050 0.00018 -0.00055
Br23 0.00037 -0.00058 0.00026
Br24 0.00092 -0.00030 0.00026
Br25 -0.00040 0.00143 0.00030
Br26 -0.00109 0.00019 -0.00010
Br27 -0.00002 0.00011 0.00013
Br28 -0.00008 0.00085 -0.00021
Br29 0.00022 0.00029 -0.00034
Br30 -0.00030 0.00034 -0.00013
Br31 0.00025 -0.00072 -0.00047
Br32 0.00044 0.00036 -0.00049
Ba1 0.00070 -0.00225 0.00053
Ba2 -0.00025 0.00268 0.00068
Ba3 0.00015 0.00348 -0.00261
Ba4 -0.00940 0.02506 0.00945

Br18 moved by 0.00000 -0.01500 0.00000; energy -139035.558321
Ge1 -0.00179 0.00028 0.00015
Ge2 -0.00111 0.00108 0.00057
Ge3 -0.00018 -0.00083 0.00171
Ge4 -0.00175 0.00078 -0.00072
Ge5 0.00057 0.00070 -0.00149
Ge6 0.00000 -0.00063 0.00165
Br1 -0.00008 0.00021 0.00120
Br2 -0.00181 -0.00499 0.00172
Br3 0.00222 -0.01066 0.00375
Br4 -0.00058 -0.00156 -0.00026
Br5 0.00031 -0.00025 -0.00048
Br6 0.00051 -0.00025 -0.00009
Br7 0.00072 -0.00028 0.00013
Br8 0.00050 0.00025 -0.00022
Br9 -0.00069 -0.00103 0.00099
Br10 0.00005 -0.00044 0.00073
Br11 0.00034 -0.00157 -0.00033
Br12 -0.00018 0.00080 -0.00071
Br13 0.00002 0.00065 -0.00017
Br14 -0.00021 0.00051 0.00022
Br15 0.00015 0.00015 -0.00013
Br16 0.00003 -0.00071 -0.00064
Br17 0.00127 0.00060 -0.00124
Br18 -0.00911 0.04499 0.00829
Br19 0.00124 0.00125 -0.00069
Br20 -0.00249 -0.00166 -0.00546
Br21 0.00038 0.00016 -0.00083
Br22 0.00046 0.00007 -0.00063
Br23 0.00033 -0.00051 0.00032
Br24 0.00089 -0.00035 0.00026
Br25 -0.00027 -0.00047 0.00001
Br26 0.00114 -0.00003 -0.00079
Br27 -0.00012 0.00076 0.00083
Br28 -0.00003 -0.00004 0.00077
Br29 0.00019 0.00029 -0.00043
Br30 -0.00023 0.00034 -0.00026
Br31 0.00030 -0.00079 -0.00050
Br32 0.00048 0.00042 -0.00062
Ba1 -0.00057 0.00058 -0.00008
Ba2 0.00014 -0.00311 -0.00049
Ba3 0.00041 -0.00184 0.00271
Ba4 0.00862 -0.02287 -0.00878

Br18 moved by -0.00233 -0.00138 0.01475; energy -139035.558331
Ge1 -0.00207 0.00023 -0.00233
Ge2 0.00135 0.00299 -0.00120
Ge3 -0.00021 -0.00091 -0.00076
Ge4 -0.00155 0.00072 -0.00303
Ge5 -0.00012 0.00091 -0.00020
Ge6 -0.00001 -0.00058 -0.00082
Br1 0.00027 0.00000 0.00109
Br2 -0.00255 -0.00171 -0.00031
Br3 0.00108 -0.00241 -0.00094
Br4 -0.00119 -0.00177 0.00113
Br5 0.00048 -0.00021 -0.00003
Br6 0.00022 -0.00016 0.00067
Br7 0.00078 0.00020 0.00085
Br8 0.00052 -0.00022 0.00047
Br9 -0.00018 -0.00124 0.00111
Br10 0.00007 -0.00063 -0.00009
Br11 -0.00056 0.00154 0.00301
Br12 -0.00011 -0.00174 0.00163
Br13 0.00040 0.00066 0.00046
Br14 -0.00055 0.00050 0.00080
Br15 0.00014 0.00064 0.00055
Br16 0.00016 -0.00117 -0.00008
Br17 -0.00008 0.00025 -0.00365
Br18 0.00144 -0.00835 -0.04250
Br19 -0.00174 0.00148 0.00042
Br20 0.00549 0.00528 0.00671
Br21 0.00059 0.00025 -0.00024
Br22 0.00037 0.00019 -0.00013
Br23 0.00031 -0.00013 0.00089
Br24 0.00088 -0.00072 0.00089
Br25 0.00095 0.00000 0.00264
Br26 -0.00406 -0.00048 0.00288
Br27 -0.00006 0.00019 0.00015
Br28 0.00001 0.00063 0.00005
Br29 0.00053 0.00029 0.00016
Br30 -0.00062 0.00035 0.00039
Br31 0.00020 -0.00032 0.00005
Br32 0.00051 -0.00006 0.00006
Ba1 -0.00049 -0.00166 0.00129
Ba2 0.00331 -0.00085 0.00663
Ba3 -0.00130 -0.00161 0.01312
Ba4 -0.00260 0.00963 0.00819

Br18 moved by 0.00233 0.00138 -0.01475; energy -139035.558400
Ge1 -0.00174 0.00027 0.00189
Ge2 -0.00154 -0.00192 0.00193
Ge3 -0.00015 -0.00080 0.00382
Ge4 -0.00238 0.00072 0.00162
Ge5 0.00093 -0.00022 0.00104
Ge6 0.00003 -0.00066 0.00379
Br1 -0.00118 0.00038 0.00079
Br2 0.00149 0.00048 0.00127
Br3 -0.00214 0.00328 0.00148
Br4 0.00009 0.00137 0.00123
Br5 0.00035 -0.00020 -0.00080
Br6 0.00074 -0.00034 -0.00149
Br7 0.00070 -0.00057 -0.00037
Br8 0.00049 0.00053 -0.00068
Br9 -0.00071 0.00013 -0.00104
Br10 0.00008 0.00044 -0.00040
Br11 0.00061 -0.00293 -0.00226
Br12 -0.00023 0.00133 -0.00098
Br13 -0.00030 0.00063 -0.00070
Br14 0.00010 0.00053 -0.00030
Br15 0.00016 -0.00028 -0.00066
Br16 -0.00006 -0.00031 -0.00115
Br17 0.00063 0.00066 0.00131
Br18 -0.00079 0.00771 0.03744
Br19 0.00280 -0.00088 -0.00057
Br20 -0.00455 -0.00595 -0.00679
Br21 0.00024 0.00016 -0.00116
Br22 0.00059 0.00006 -0.00105
Br23 0.00039 -0.00096 -0.00032
Br24 0.00092 0.00007 -0.00037
Br25 -0.00166 0.00095 -0.00239
Br26 0.00427 0.00062 -0.00392
Br27 -0.00008 0.00068 0.00082
Br28 -0.00012 0.00018 0.00053
Br29 -0.00013 0.00029 -0.00093
Br30 0.00009 0.00033 -0.00079
Br31 0.00035 -0.00119 -0.00103
Br32 0.00040 0.00084 -0.00118
Ba1 0.00061 -0.00001 -0.00079
Ba2 -0.00340 0.00041 -0.00647
Ba3 0.00176 0.00292 -0.01225
Ba4 0.00236 -0.00874 -0.00816

Br19 moved by 0.01500 0.00000 0.00000; energy -139035.558347
Ge1 -0.00259 0.00018 0.00007
Ge2 0.00018 0.00046 0.00024
Ge3 -0.00017 -0.00084 0.00141
Ge4 -0.00135 0.00088 -0.00146
Ge5 0.00022 0.00023 0.00049
Ge6 0.00001 -0.00063 0.00137
Br1 0.00386 0.00142 -0.00030
Br2 -0.00232 -0.00078 0.00013
Br3 0.00204 0.00070 -0.00015
Br4 -0.00091 0.00248 0.00253
Br5 0.00010 -0.00028 -0.00019
Br6 0.00015 -0.00016 0.00028
Br7 0.00084 -0.00021 0.00021
Br8 0.00055 0.00015 -0.00008
Br9 -0.00085 -0.00038 -0.00034
Br10 0.00044 0.00001 -0.00077
Br11 0.00002 -0.00076 0.00031
Br12 -0.00020 -0.00015 0.00029
Br13 0.00007 0.00065 -0.00009
Br14 -0.00025 0.00051 0.00028
Br15 0.00014 0.00020 -0.00003
Br16 0.00005 -0.00076 -0.00058
Br17 0.00082 -0.00247 0.00432
Br18 0.00318 -0.00116 -0.00414
Br19 -0.04179 0.00985 -0.00497
Br20 0.00843 0.00037 -0.00008
Br21 0.00036 0.00022 -0.00092
Br22 0.00105 0.00010 -0.00135
Br23 0.00031 -0.00053 0.00033
Br24 0.00080 -0.00033 0.00026
Br25 -0.00020 0.00057 0.00034
Br26 -0.00019 0.00026 0.00023
Br27 -0.00004 0.00058 0.00061
Br28 0.00000 0.00023 0.00047
Br29 0.00022 0.00029 -0.00036
Br30 -0.00029 0.00034 -0.00017
Br31 0.00027 -0.00073 -0.00046
Br32 0.00046 0.00037 -0.00054
Ba1 0.00369 -0.00394 0.00085
Ba2 0.00518 0.00188 0.00567
Ba3 0.01300 -0.01160 -0.00004
Ba4 0.00473 0.00280 -0.00367

Br19 moved by -0.01500 0.00000 0.00000; energy -139035.558332
Ge1 -0.00123 0.00031 -0.00053
Ge2 -0.00037 0.00066 0.00051
Ge3 -0.00018 -0.00086 0.00164
Ge4 -0.00256 0.00056 0.00006
Ge5 0.00058 0.00047 0.00038
Ge6 0.00001 -0.00061 0.00159
Br1 -0.00482 -0.00109 0.00222
Br2 0.00128 -0.00041 0.00085
Br3 -0.00309 0.00014 0.00072
Br4 -0.00023 -0.00286 -0.00013
Br5 0.00072 -0.00012 -0.00067
Br6 0.00080 -0.00034 -0.00111
Br7 0.00064 -0.00016 0.00027
Br8 0.00046 0.00017 -0.00014
Br9 -0.00005 -0.00075 0.00042
Br10 -0.00028 -0.00022 0.00028
Br11 0.00002 -0.00060 0.00049
Br12 -0.00014 -0.00027 0.00038
Br13 0.00004 0.00064 -0.00015
Br14 -0.00021 0.00051 0.00022
Br15 0.00016 0.00016 -0.00008
Br16 0.00005 -0.00071 -0.00065
Br17 -0.00021 0.00339 -0.00667
Br18 -0.00250 0.00021 -0.00029
Br19 0.04265 -0.00879 0.00540
Br20 -0.00760 -0.00114 -0.00013
Br21 0.00047 0.00019 -0.00048
Br22 -0.00009 0.00015 0.00017
Br23 0.00038 -0.00056 0.00024
Br24 0.00101 -0.00033 0.00026
Br25 -0.00046 0.00040 -0.00003
Br26 0.00025 -0.00009 -0.00114
Br27 -0.00009 0.00029 0.00036
Br28 -0.00010 0.00058 0.00010
Br29 0.00018 0.00029 -0.00041
Br30 -0.00025 0.00034 -0.00023
Br31 0.00028 -0.00078 -0.00052
Br32 0.00045 0.00041 -0.00058
Ba1 -0.00371 0.00251 -0.00039
Ba2 -0.00565 -0.00253 -0.00583
Ba3 -0.01182 0.01264 0.00000
Ba4 -0.00478 -0.00180 0.00357

Br19 moved by 0.00000 0.01500 0.00000; energy -139035.558288
Ge1 -0.00118 0.00023 -0.00097
Ge2 0.00003 0.00066 0.00002
Ge3 -0.00020 -0.00086 0.00162
Ge4 -0.00114 0.00070 0.00023
Ge5 0.00038 0.00050 0.00087
Ge6 0.00000 -0.00062 0.00162
Br1 0.00046 0.00458 0.00040
Br2 -0.00071 0.00478 0.00219
Br3 -0.00082 0.00273 0.00081
Br4 0.00463 0.01092 0.00391
Br5 0.00017 0.00053 -0.00257
Br6 0.00048 -0.00011 -0.00072
Br7 0.00065 0.00009 0.00052
Br8 0.00045 -0.00007 0.00015
Br9 -0.00007 -0.00078 0.00029
Br10 -0.00024 -0.00024 -0.00034
Br11 -0.00001 -0.00052 0.00056
Br12 -0.00017 -0.00036 0.00047
Br13 0.00005 0.00064 -0.00017
Br14 -0.00021 0.00051 0.00018
Br15 0.00016 0.00015 -0.00008
Br16 0.00005 -0.00071 -0.00066
Br17 -0.00251 0.00168 -0.00748
Br18 0.00014 -0.00144 -0.00112
Br19 0.00971 -0.04950 0.00336
Br20 -0.00033 -0.00189 -0.00026
Br21 0.00019 0.00034 -0.00080
Br22 0.00005 0.00026 0.00000
Br23 0.00029 -0.00083 0.00000
Br24 0.00076 -0.00002 -0.00005
Br25 -0.00039 0.00043 0.00011
Br26 0.00000 -0.00001 -0.00021
Br27 -0.00009 0.00021 0.00028
Br28 -0.00010 0.00068 0.00000
Br29 0.00018 0.00029 -0.00038
Br30 -0.00024 0.00034 -0.00020
Br31 0.00028 -0.00078 -0.00052
Br32 0.00045 0.00041 -0.00058
Ba1 -0.00481 0.00567 -0.00034
Ba2 0.00236 0.00461 0.00311
Ba3 -0.01113 0.01155 0.00095
Ba4 0.00245 0.00523 -0.00421

Br19 moved by 0.00000 -0.01500 0.00000; energy -139035.558281
Ge1 -0.00263 0.00027 0.00051
Ge2 -0.00021 0.00045 0.00072
Ge3 -0.00016 -0.00085 0.00143
Ge4 -0.00279 0.00074 -0.00163
Ge5 0.00043 0.00020 0.00000
Ge6 0.00002 -0.00063 0.00133
Br1 -0.00142 -0.00421 0.00153
Br2 -0.00033 -0.00609 -0.00129
Br3 -0.00023 -0.00187 -0.00026
Br4 -0.00559 -0.01103 -0.00143
Br5 0.00064 -0.00094 0.00177
Br6 0.00047 -0.00039 -0.00011
Br7 0.00083 -0.00046 -0.00004
Br8 0.00056 0.00039 -0.00036
Br9 -0.00083 -0.00035 -0.00021
Br10 0.00040 0.00003 -0.00015
Br11 0.00005 -0.00083 0.00024
Br12 -0.00017 -0.00006 0.00020
Br13 0.00006 0.00065 -0.00007
Br14 -0.00025 0.00051 0.00032
Br15 0.00014 0.00021 -0.00003
Br16 0.00005 -0.00076 -0.00057
Br17 0.00306 -0.00081 0.00510
Br18 0.00051 0.00050 -0.00328
Br19 -0.00895 0.04969 -0.00325
Br20 0.00116 0.00108 0.00006
Br21 0.00063 0.00007 -0.00059
Br22 0.00090 -0.00001 -0.00117
Br23 0.00041 -0.00026 0.00058
Br24 0.00105 -0.00064 0.00057
Br25 -0.00029 0.00054 0.00021
Br26 0.00006 0.00018 -0.00070
Br27 -0.00005 0.00066 0.00068
Br28 -0.00001 0.00012 0.00057
Br29 0.00023 0.00028 -0.00039
Br30 -0.00030 0.00034 -0.00020
Br31 0.00027 -0.00074 -0.00045
Br32 0.00046 0.00037 -0.00054
Ba1 0.00450 -0.00673 0.00080
Ba2 -0.00260 -0.00509 -0.00302
Ba3 0.01236 -0.01032 -0.00098
Ba4 -0.00246 -0.00421 0.00407

Br19 moved by -0.00233 -0.00138 0.01475; energy -139035.558422
Ge1 -0.00080 0.00053 -0.00128
Ge2 0.00000 0.00060 -0.00073
Ge3 -0.00018 -0.00085 0.00008
Ge4 -0.00399 0.00056 -0.00262
Ge5 0.00044 0.00028 -0.00093
Ge6 0.00003 -0.00063 0.00002
Br1 -0.00254 -0.00163 0.00008
Br2 -0.00058 0.00063 -0.00043
Br3 -0.00131 -0.00034 -0.00141
Br4 0.00044 0.00170 -0.00057
Br5 0.00119 -0.00167 0.00390
Br6 0.00056 -0.00026 -0.00030
Br7 0.00055 -0.00005 0.00059
Br8 0.00044 0.00007 0.00004
Br9 -0.00085 -0.00037 -0.00017
Br10 0.00032 -0.00003 -0.00001
Br11 -0.00004 -0.00040 0.00074
Br12 -0.00014 -0.00046 0.00064
Br13 0.00026 0.00066 0.00023
Br14 -0.00044 0.00050 0.00063
Br15 0.00011 0.00047 0.00031
Br16 0.00009 -0.00102 -0.00024
Br17 0.00522 -0.00446 0.00648
Br18 -0.00128 0.00030 -0.00166
Br19 0.00121 0.00651 -0.03069
Br20 -0.00074 -0.00023 -0.00182
Br21 0.00033 0.00007 -0.00057
Br22 -0.00048 0.00007 0.00029
Br23 0.00048 -0.00029 0.00061
Br24 0.00124 -0.00073 0.00084
Br25 -0.00031 0.00044 0.00024
Br26 -0.00009 -0.00002 -0.00023
Br27 -0.00007 0.00087 0.00096
Br28 0.00005 -0.00008 0.00083
Br29 0.00042 0.00028 -0.00004
Br30 -0.00049 0.00034 0.00013
Br31 0.00023 -0.00048 -0.00012
Br32 0.00049 0.00011 -0.00020
Ba1 0.00089 -0.00207 0.00399
Ba2 0.00482 0.00218 0.00900
Ba3 -0.00154 0.00279 0.00325
Ba4 -0.00393 -0.00388 0.01013

Br19 moved by 0.00233 0.00138 -0.01475; energy -139035.558426
Ge1 -0.00299 -0.00002 0.00082
Ge2 -0.00018 0.00052 0.00146
Ge3 -0.00018 -0.00086 0.00296
Ge4 0.00002 0.00088 0.00122
Ge5 0.00037 0.00042 0.00179
Ge6 -0.00001 -0.00061 0.00294
Br1 0.00160 0.00198 0.00180
Br2 -0.00047 -0.00185 0.00141
Br3 0.00027 0.00122 0.00199
Br4 -0.00154 -0.00209 0.00293
Br5 -0.00036 0.00119 -0.00458
Br6 0.00040 -0.00024 -0.00054
Br7 0.00093 -0.00032 -0.00010
Br8 0.00057 0.00025 -0.00026
Br9 -0.00005 -0.00076 0.00025
Br10 -0.00017 -0.00018 -0.00047
Br11 0.00008 -0.00095 0.00005
Br12 -0.00020 0.00003 0.00003
Br13 -0.00016 0.00063 -0.00047
Br14 -0.00002 0.00052 -0.00013
Br15 0.00019 -0.00011 -0.00041
Br16 0.00001 -0.00045 -0.00099
Br17 -0.00480 0.00551 -0.00902
Br18 0.00199 -0.00127 -0.00278
Br19 -0.00002 -0.00620 0.03092
Br20 0.00157 -0.00058 0.00162
Br21 0.00049 0.00034 -0.00083
Br22 0.00142 0.00019 -0.00144
Br23 0.00022 -0.00080 -0.00003
Br24 0.00057 0.00007 -0.00031
Br25 -0.00036 0.00053 0.00008
Br26 0.00015 0.00019 -0.00067
Br27 -0.00007 0.00000 0.00001
Br28 -0.00016 0.00089 -0.00026
Br29 -0.00001 0.00029 -0.00073
Br30 -0.00005 0.00034 -0.00053
Br31 0.00032 -0.00103 -0.00086
Br32 0.00042 0.00067 -0.00092
Ba1 -0.00074 0.00035 -0.00349
Ba2 -0.00513 -0.00271 -0.00890
Ba3 0.00205 -0.00100 -0.00324
Ba4 0.00403 0.00505 -0.01035

Br20 moved by 0.01500 0.00000 0.00000; energy -139035.558346
Ge1 -0.00129 0.00008 -0.00099
Ge2 -0.00027 0.00067 0.00042
Ge3 -0.00018 -0.00086 0.00141
Ge4 -0.00265 0.00079 -0.00040
Ge5 0.00067 0.00046 0.00029
Ge6 0.00001 -0.00061 0.00137
Br1 -0.00081 -0.00249 0.00228
Br2 0.00203 -0.00090 0.00005
Br3 -0.00233 0.00061 -0.00007
Br4 0.00377 -0.00140 -0.00005
Br5 0.00036 -0.00022 -0.00064
Br6 0.00105 -0.00023 -0.00117
Br7 0.00064 -0.00019 0.00024
Br8 0.00047 0.00014 -0.00006
Br9 -0.00032 -0.00065 0.00023
Br10 -0.00016 -0.00026 0.00047
Br11 0.00004 -0.00050 0.00058
Br12 -0.00012 -0.00036 0.00046
Br13 0.00007 0.00065 -0.00010
Br14 -0.00025 0.00051 0.00028
Br15 0.00015 0.00020 -0.00003
Br16 0.00006 -0.00076 -0.00059
Br17 0.00314 0.00114 -0.00314
Br18 0.00086 0.00244 0.00325
Br19 0.00856 -0.00047 -0.00007
Br20 -0.04184 -0.00990 -0.00504
Br21 0.00010 0.00028 -0.00047
Br22 0.00015 0.00003 0.00010
Br23 0.00040 -0.00054 0.00032
Br24 0.00100 -0.00030 0.00023
Br25 -0.00074 0.00031 -0.00023
Br26 0.00038 -0.00005 -0.00097
Br27 -0.00009 0.00036 0.00043
Br28 -0.00006 0.00049 0.00019
Br29 0.00022 0.00029 -0.00035
Br30 -0.00028 0.00034 -0.00017
Br31 0.00027 -0.00074 -0.00046
Br32 0.00046 0.00037 -0.00053
Ba1 0.01268 0.01155 0.00021
Ba2 0.00475 -0.00256 -0.00357
Ba3 0.00394 0.00397 0.00060
Ba4 0.00516 -0.00171 0.00565

Br20 moved by -0.01500 0.00000 0.00000; energy -139035.558334
Ge1 -0.00249 0.00041 0.00054
Ge2 0.00009 0.00045 0.00032
Ge3 -0.00017 -0.00085 0.00164
Ge4 -0.00129 0.00065 -0.00100
Ge5 0.00012 0.00024 0.00058
Ge6 0.00001 -0.00063 0.00160
Br1 -0.00015 0.00289 -0.00038
Br2 -0.00308 -0.00031 0.00091
Br3 0.00127 0.00023 0.00065
Br4 -0.00490 0.00109 0.00247
Br5 0.00047 -0.00018 -0.00019
Br6 -0.00009 -0.00028 0.00035
Br7 0.00084 -0.00019 0.00024
Br8 0.00054 0.00017 -0.00015
Br9 -0.00058 -0.00048 -0.00014
Br10 0.00032 0.00006 -0.00097
Br11 0.00000 -0.00085 0.00022
Br12 -0.00022 -0.00007 0.00021
Br13 0.00003 0.00065 -0.00014
Br14 -0.00021 0.00051 0.00022
Br15 0.00015 0.00016 -0.00008
Br16 0.00004 -0.00072 -0.00064
Br17 -0.00258 -0.00023 0.00077
Br18 -0.00015 -0.00339 -0.00766
Br19 -0.00747 0.00103 -0.00011
Br20 0.04244 0.00864 0.00543
Br21 0.00072 0.00012 -0.00096
Br22 0.00080 0.00021 -0.00128
Br23 0.00030 -0.00056 0.00026
Br24 0.00081 -0.00036 0.00029
Br25 0.00007 0.00065 0.00054
Br26 -0.00031 0.00022 0.00006
Br27 -0.00005 0.00050 0.00053
Br28 -0.00005 0.00032 0.00037
Br29 0.00019 0.00029 -0.00042
Br30 -0.00025 0.00034 -0.00023
Br31 0.00028 -0.00078 -0.00051
Br32 0.00045 0.00042 -0.00060
Ba1 -0.01197 -0.01256 0.00025
Ba2 -0.00469 0.00195 0.00357
Ba3 -0.00349 -0.00251 -0.00065
Ba4 -0.00574 0.00275 -0.00591

Br20 moved by 0.00000 0.01500 0.00000; energy -139035.558280
Ge1 -0.00272 0.00023 -0.00116
Ge2 -0.00008 0.00070 -0.00006
Ge3 -0.00017 -0.00086 0.00138
Ge4 -0.00269 0.00070 0.00004
Ge5 0.00029 0.00044 0.00077
Ge6 0.00002 -0.00061 0.00139
Br1 -0.00552 0.01106 -0.00170
Br2 -0.00024 0.00168 -0.00005
Br3 -0.00034 0.00594 -0.00150
Br4 -0.00149 0.00421 0.00176
Br5 0.00063 -0.00007 -0.00031
Br6 0.00090 -0.00012 -0.00099
Br7 0.00089 0.00012 0.00055
Br8 0.00057 -0.00013 0.00018
Br9 -0.00041 -0.00062 0.00009
Br10 0.00010 -0.00019 -0.00047
Br11 0.00003 -0.00040 0.00068
Br12 -0.00011 -0.00044 0.00054
Br13 0.00008 0.00065 -0.00013
Br14 -0.00026 0.00051 0.00025
Br15 0.00015 0.00020 -0.00002
Br16 0.00006 -0.00076 -0.00060
Br17 0.00048 -0.00051 -0.00226
Br18 0.00312 0.00078 0.00404
Br19 0.00130 -0.00118 0.00008
Br20 -0.00902 -0.04976 -0.00314
Br21 0.00064 0.00094 0.00148
Br22 0.00047 0.00026 -0.00028
Br23 0.00040 -0.00078 0.00004
Br24 0.00100 -0.00006 -0.00002
Br25 -0.00073 0.00029 -0.00011
Br26 0.00035 -0.00006 -0.00034
Br27 -0.00006 0.00028 0.00035
Br28 -0.00004 0.00056 0.00013
Br29 0.00021 0.00029 -0.00033
Br30 -0.00028 0.00034 -0.00013
Br31 0.00027 -0.00073 -0.00046
Br32 0.00046 0.00036 -0.00052
Ba1 0.01205 0.01029 -0.00074
Ba2 -0.00238 0.00436 0.00407
Ba3 0.00476 0.00677 0.00056
Ba4 -0.00268 0.00530 -0.00308

Br20 moved by 0.00000 -0.01500 0.00000; energy -139035.558290
Ge1 -0.00107 0.00027 0.00071
Ge2 -0.00011 0.00042 0.00080
Ge3 -0.00019 -0.00085 0.00166
Ge4 -0.00125 0.00074 -0.00144
Ge5 0.00052 0.00025 0.00009
Ge6 0.00000 -0.00063 0.00157
Br1 0.00474 -0.01093 0.00368
Br2 -0.00081 -0.00290 0.00100
Br3 -0.00071 -0.00499 0.00200
Br4 0.00035 -0.00457 0.00066
Br5 0.00019 -0.00034 -0.00052
Br6 0.00005 -0.00039 0.00017
Br7 0.00059 -0.00050 -0.00007
Br8 0.00045 0.00044 -0.00039
Br9 -0.00050 -0.00051 -0.00001
Br10 0.00005 -0.00001 -0.00002
Br11 0.00001 -0.00096 0.00011
Br12 -0.00023 0.00001 0.00013
Br13 0.00003 0.00064 -0.00012
Br14 -0.00020 0.00051 0.00025
Br15 0.00015 0.00016 -0.00009
Br16 0.00004 -0.00072 -0.00063
Br17 0.00007 0.00142 -0.00008
Br18 -0.00245 -0.00169 -0.00848
Br19 -0.00020 0.00179 -0.00024
Br20 0.00951 0.04936 0.00321
Br21 0.00017 -0.00052 -0.00285
Br22 0.00048 -0.00002 -0.00089
Br23 0.00030 -0.00031 0.00054
Br24 0.00081 -0.00060 0.00054
Br25 0.00006 0.00068 0.00042
Br26 -0.00029 0.00023 -0.00057
Br27 -0.00008 0.00059 0.00062
Br28 -0.00007 0.00024 0.00044
Br29 0.00020 0.00029 -0.00044
Br30 -0.00025 0.00034 -0.00027
Br31 0.00028 -0.00078 -0.00051
Br32 0.00046 0.00042 -0.00060
Ba1 -0.01129 -0.01148 0.00120
Ba2 0.00248 -0.00500 -0.00412
Ba3 -0.00460 -0.00568 -0.00059
Ba4 0.00233 -0.00443 0.00308

Br20 moved by -0.00233 -0.00138 0.01475; energy -139035.558428
Ge1 -0.00377 0.00042 -0.00198
Ge2 -0.00007 0.00059 -0.00090
Ge3 -0.00017 -0.00085 0.00009
Ge4 -0.00073 0.00044 -0.00189
Ge5 0.00053 0.00031 -0.00072
Ge6 0.00001 -0.00062 0.00005
Br1 0.00148 -0.00374 -0.00033
Br2 -0.00137 -0.00027 -0.00112
Br3 -0.00062 -0.00181 -0.00031
Br4 -0.00244 0.00082 0.00022
Br5 0.00029 -0.00009 -0.00030
Br6 -0.00056 -0.00022 0.00057
Br7 0.00105 0.00016 0.00076
Br8 0.00063 -0.00005 0.00016
Br9 -0.00044 -0.00050 0.00012
Br10 -0.00004 0.00000 0.00000
Br11 0.00002 -0.00024 0.00089
Br12 -0.00007 -0.00061 0.00079
Br13 0.00026 0.00066 0.00023
Br14 -0.00045 0.00050 0.00059
Br15 0.00011 0.00046 0.00030
Br16 0.00009 -0.00102 -0.00025
Br17 -0.00140 -0.00015 -0.00040
Br18 0.00477 0.00419 0.00431
Br19 -0.00074 0.00039 -0.00183
Br20 0.00276 0.00255 -0.03010
Br21 0.00115 0.00152 0.00318
Br22 0.00056 0.00011 -0.00052
Br23 0.00027 -0.00042 0.00048
Br24 0.00070 -0.00051 0.00066
Br25 -0.00068 0.00036 -0.00002
Br26 0.00021 0.00002 -0.00023
Br27 -0.00012 0.00071 0.00081
Br28 -0.00005 0.00009 0.00065
Br29 0.00041 0.00028 -0.00005
Br30 -0.00048 0.00034 0.00017
Br31 0.00023 -0.00048 -0.00013
Br32 0.00049 0.00011 -0.00019
Ba1 -0.00390 -0.00474 0.00369
Ba2 -0.00343 0.00321 0.00941
Ba3 0.00026 0.00094 0.00362
Ba4 0.00522 -0.00287 0.00952

Br20 moved by 0.00233 0.00138 -0.01475; energy -139035.558430
Ge1 -0.00007 0.00008 0.00153
Ge2 -0.00011 0.00053 0.00164
Ge3 -0.00019 -0.00086 0.00295
Ge4 -0.00318 0.00099 0.00049
Ge5 0.00027 0.00039 0.00158
Ge6 0.00001 -0.00062 0.00291
Br1 -0.00239 0.00411 0.00219
Br2 0.00032 -0.00096 0.00209
Br3 -0.00044 0.00270 0.00088
Br4 0.00134 -0.00116 0.00215
Br5 0.00053 -0.00031 -0.00052
Br6 0.00149 -0.00029 -0.00136
Br7 0.00043 -0.00053 -0.00027
Br8 0.00039 0.00036 -0.00038
Br9 -0.00047 -0.00063 -0.00003
Br10 0.00020 -0.00021 -0.00048
Br11 0.00002 -0.00112 -0.00009
Br12 -0.00027 0.00018 -0.00012
Br13 -0.00016 0.00063 -0.00047
Br14 -0.00001 0.00052 -0.00009
Br15 0.00018 -0.00010 -0.00041
Br16 0.00001 -0.00046 -0.00097
Br17 0.00200 0.00108 -0.00197
Br18 -0.00420 -0.00525 -0.00886
Br19 0.00184 0.00020 0.00166
Br20 -0.00178 -0.00318 0.03022
Br21 -0.00032 -0.00105 -0.00447
Br22 0.00040 0.00014 -0.00066
Br23 0.00042 -0.00068 0.00009
Br24 0.00111 -0.00014 -0.00013
Br25 0.00001 0.00061 0.00034
Br26 -0.00016 0.00015 -0.00067
Br27 -0.00002 0.00016 0.00016
Br28 -0.00006 0.00071 -0.00008
Br29 0.00000 0.00030 -0.00072
Br30 -0.00006 0.00034 -0.00056
Br31 0.00032 -0.00103 -0.00085
Br32 0.00042 0.00067 -0.00092
Ba1 0.00397 0.00303 -0.00316
Ba2 0.00355 -0.00390 -0.00943
Ba3 0.00036 0.00079 -0.00364
Ba4 -0.00570 0.00382 -0.00957

Br21 moved by 0.01500 0.00000 0.00000; energy -139035.557585
Ge1 0.12108 -0.00432 0.07945
Ge2 -0.00004 0.00057 0.00028
Ge3 -0.00001 -0.00089 0.00116
Ge4 -0.00445 0.00073 -0.00059
Ge5 0.00038 0.00034 0.00034
Ge6 -0.00032 -0.00066 0.00154
Br1 -0.00077 0.00041 0.00119
Br2 -0.00091 -0.00024 0.00006
Br3 -0.00040 0.00048 0.00033
Br4 0.00469 -0.00012 0.00334
Br5 0.00111 -0.00018 -0.00007
Br6 0.00154 -0.00036 -0.00084
Br7 0.00179 0.00080 0.00443
Br8 0.00045 -0.00021 0.00221
Br9 -0.00044 -0.00056 0.00006
Br10 0.00009 -0.00009 -0.00024
Br11 0.00001 -0.00064 0.00044
Br12 -0.00017 -0.00025 0.00037
Br13 0.00016 0.00068 -0.00019
Br14 -0.00003 0.00055 0.00021
Br15 0.00014 0.00019 -0.00003
Br16 0.00004 -0.00074 -0.00059
Br17 0.00016 0.00036 -0.00111
Br18 0.00052 -0.00044 -0.00199
Br19 0.00049 0.00007 -0.00019
Br20 0.00011 -0.00015 0.00064
Br21 -0.14432 0.00538 -0.09230
Br22 0.01504 -0.00087 0.00294
Br23 0.00092 -0.00011 -0.00011
Br24 0.00164 -0.00102 -0.00036
Br25 -0.00038 0.00047 0.00012
Br26 0.00003 0.00008 -0.00042
Br27 -0.00007 0.00046 0.00051
Br28 -0.00005 0.00038 0.00031
Br29 0.00017 0.00031 -0.00019
Br30 -0.00024 0.00038 0.00023
Br31 0.00031 -0.00075 -0.00047
Br32 0.00050 0.00038 -0.00053
Ba1 0.00234 -0.00069 0.00084
Ba2 0.00043 -0.00052 -0.00034
Ba3 -0.00088 -0.00031 -0.00076
Ba4 -0.00067 0.00107 0.00031

Br21 moved by -0.01500 0.00000 0.00000; energy -139035.557603
Ge1 -0.11936 0.00440 -0.07441
Ge2 -0.00014 0.00055 0.00045
Ge3 -0.00035 -0.00082 0.00187
Ge4 0.00050 0.00072 -0.00076
Ge5 0.00043 0.00036 0.00051
Ge6 0.00034 -0.00058 0.00140
Br1 -0.00015 -0.00005 0.00070
Br2 -0.00013 -0.00099 0.00092
Br3 -0.00066 0.00038 0.00024
Br4 -0.00590 -0.00021 -0.00109
Br5 -0.00028 -0.00023 -0.00076
Br6 -0.00057 -0.00015 0.00000
Br7 -0.00029 -0.00109 -0.00382
Br8 0.00059 0.00044 -0.00231
Br9 -0.00046 -0.00057 0.00003
Br10 0.00007 -0.00011 -0.00024
Br11 0.00002 -0.00071 0.00036
Br12 -0.00017 -0.00019 0.00030
Br13 -0.00005 0.00061 -0.00005
Br14 -0.00043 0.00048 0.00030
Br15 0.00016 0.00017 -0.00007
Br16 0.00006 -0.00074 -0.00063
Br17 0.00040 0.00056 -0.00123
Br18 0.00015 -0.00051 -0.00241
Br19 0.00061 0.00052 0.00003
Br20 0.00073 -0.00062 -0.00080
Br21 0.13902 -0.00459 0.08521
Br22 -0.01346 0.00108 -0.00408
Br23 -0.00023 -0.00101 0.00068
Br24 0.00016 0.00039 0.00089
Br25 -0.00029 0.00049 0.00019
Br26 0.00003 0.00009 -0.00048
Br27 -0.00007 0.00041 0.00046
Br28 -0.00006 0.00042 0.00026
Br29 0.00024 0.00027 -0.00058
Br30 -0.00030 0.00030 -0.00062
Br31 0.00024 -0.00076 -0.00050
Br32 0.00041 0.00040 -0.00059
Ba1 -0.00217 -0.00099 -0.00041
Ba2 -0.00054 0.00009 0.00052
Ba3 0.00147 0.00203 0.00074
Ba4 0.00044 -0.00026 -0.00024

Br21 moved by 0.00000 0.01500 0.00000; energy -139035.558497
Ge1 -0.00735 0.01465 -0.00463
Ge2 -0.00010 0.00056 0.00028
Ge3 -0.00018 -0.00111 0.00146
Ge4 -0.00189 0.00026 -0.00061
Ge5 0.00042 0.00035 0.00034
Ge6 -0.00003 -0.00090 0.00137
Br1 -0.00029 0.00070 0.00030
Br2 -0.00035 -0.00081 0.00066
Br3 -0.00061 0.00038 0.00033
Br4 -0.00054 0.00075 0.00154
Br5 0.00038 -0.00033 -0.00045
Br6 0.00036 0.00262 -0.00049
Br7 0.00642 0.00151 0.00814
Br8 -0.00476 0.00190 -0.00720
Br9 -0.00045 -0.00056 0.00006
Br10 0.00007 -0.00011 -0.00020
Br11 0.00002 -0.00066 0.00042
Br12 -0.00017 -0.00023 0.00036
Br13 0.00009 0.00102 -0.00009
Br14 -0.00022 0.00080 0.00026
Br15 0.00014 0.00024 -0.00001
Br16 0.00006 -0.00071 -0.00062
Br17 0.00033 0.00051 -0.00117
Br18 0.00030 -0.00044 -0.00216
Br19 0.00057 0.00043 -0.00020
Br20 0.00049 0.00033 0.00128
Br21 0.00588 -0.02154 0.00184
Br22 0.00039 -0.00300 -0.00089
Br23 0.00068 0.00007 0.00011
Br24 0.00042 0.00045 0.00059
Br25 -0.00033 0.00048 0.00018
Br26 0.00003 0.00008 -0.00044
Br27 -0.00008 0.00045 0.00051
Br28 -0.00006 0.00038 0.00031
Br29 0.00021 0.00038 -0.00038
Br30 -0.00030 0.00068 -0.00021
Br31 0.00027 -0.00076 -0.00053
Br32 0.00048 0.00033 -0.00045
Ba1 -0.00078 -0.00082 0.00054
Ba2 -0.00013 -0.00012 0.00028
Ba3 0.00053 0.00168 -0.00016
Ba4 0.00008 0.00008 -0.00026

Br21 moved by 0.00000 -0.01500 0.00000; energy -139035.558492
Ge1 0.00274 -0.01401 0.00354
Ge2 -0.00008 0.00056 0.00047
Ge3 -0.00018 -0.00060 0.00160
Ge4 -0.00204 0.00118 -0.00079
Ge5 0.00038 0.00035 0.00053
Ge6 0.00005 -0.00034 0.00159
Br1 -0.00062 -0.00030 0.00158
Br2 -0.00070 -0.00041 0.00030
Br3 -0.00044 0.00048 0.00024
Br4 -0.00061 -0.00107 0.00081
Br5 0.00044 -0.00008 -0.00038
Br6 0.00056 -0.00309 -0.00033
Br7 -0.00491 -0.00187 -0.00756
Br8 0.00582 -0.00160 0.00708
Br9 -0.00046 -0.00056 0.00002
Br10 0.00009 -0.00010 -0.00029
Br11 0.00002 -0.00070 0.00037
Br12 -0.00017 -0.00019 0.00031
Br13 0.00002 0.00027 -0.00015
Br14 -0.00024 0.00022 0.00024
Br15 0.00016 0.00012 -0.00010
Br16 0.00003 -0.00077 -0.00061
Br17 0.00023 0.00041 -0.00118
Br18 0.00037 -0.00052 -0.00225
Br19 0.00053 0.00016 0.00004
Br20 0.00033 -0.00113 -0.00150
Br21 -0.00414 0.02170 -0.00271
Br22 0.00049 0.00326 -0.00030
Br23 0.00000 -0.00117 0.00048
Br24 0.00138 -0.00109 -0.00005
Br25 -0.00034 0.00049 0.00013
Br26 0.00003 0.00009 -0.00047
Br27 -0.00006 0.00041 0.00046
Br28 -0.00005 0.00043 0.00026
Br29 0.00019 0.00020 -0.00040
Br30 -0.00024 -0.00001 -0.00020
Br31 0.00028 -0.00076 -0.00044
Br32 0.00043 0.00045 -0.00067
Ba1 0.00090 -0.00084 -0.00008
Ba2 0.00002 -0.00031 -0.00008
Ba3 0.00006 0.00001 0.00011
Ba4 -0.00030 0.00075 0.00036

Br21 moved by -0.00233 -0.00138 0.01475; energy -139035.558195
Ge1 0.05679 -0.00398 0.06084
Ge2 -0.00004 0.00057 -0.00020
Ge3 0.00043 -0.00083 0.00061
Ge4 -0.00297 0.00076 0.00107
Ge5 0.00040 0.00033 -0.00012
Ge6 -0.00008 -0.00061 0.00109
Br1 -0.00083 -0.00084 0.00190
Br2 -0.00085 -0.00040 0.00028
Br3 -0.00036 0.00047 0.00039
Br4 0.00108 -0.00040 0.00376
Br5 0.00065 -0.00016 -0.00056
Br6 0.00089 -0.00046 -0.00084
Br7 0.00682 0.00308 0.00385
Br8 0.00679 -0.00344 0.00391
Br9 -0.00044 -0.00054 0.00012
Br10 0.00006 -0.00008 -0.00012
Br11 0.00000 -0.00053 0.00058
Br12 -0.00015 -0.00035 0.00051
Br13 0.00016 0.00063 -0.00016
Br14 -0.00024 0.00050 0.00002
Br15 0.00007 0.00029 0.00009
Br16 0.00000 -0.00086 -0.00046
Br17 0.00019 0.00041 -0.00080
Br18 0.00052 -0.00036 -0.00174
Br19 0.00034 0.00021 0.00003
Br20 0.00069 0.00159 0.00366
Br21 -0.06641 0.00366 -0.07188
Br22 -0.00582 0.00058 -0.00392
Br23 0.00003 -0.00127 0.00030
Br24 0.00049 0.00047 0.00039
Br25 -0.00037 0.00046 0.00019
Br26 0.00001 0.00007 -0.00030
Br27 -0.00008 0.00057 0.00064
Br28 -0.00004 0.00027 0.00045
Br29 0.00016 0.00029 -0.00025
Br30 -0.00041 0.00031 0.00060
Br31 0.00026 -0.00064 -0.00033
Br32 0.00049 0.00028 -0.00041
Ba1 0.00252 -0.00039 -0.00241
Ba2 0.00028 -0.00040 -0.00066
Ba3 -0.00054 -0.00015 -0.00017
Ba4 -0.00050 0.00088 0.00005

Br21 moved by 0.00233 0.00138 -0.01475; energy -139035.558219
Ge1 -0.05849 0.00446 -0.06077
Ge2 -0.00014 0.00055 0.00094
Ge3 -0.00078 -0.00088 0.00243
Ge4 -0.00097 0.00068 -0.00250
Ge5 0.00041 0.00037 0.00099
Ge6 0.00010 -0.00063 0.00187
Br1 -0.00007 0.00125 -0.00003
Br2 -0.00019 -0.00082 0.00069
Br3 -0.00070 0.00038 0.00019
Br4 -0.00221 0.00005 -0.00146
Br5 0.00018 -0.00025 -0.00027
Br6 0.00006 -0.00005 0.00002
Br7 -0.00522 -0.00333 -0.00327
Br8 -0.00563 0.00361 -0.00400
Br9 -0.00046 -0.00058 -0.00004
Br10 0.00010 -0.00013 -0.00037
Br11 0.00004 -0.00083 0.00022
Br12 -0.00019 -0.00007 0.00016
Br13 -0.00005 0.00066 -0.00008
Br14 -0.00021 0.00053 0.00047
Br15 0.00023 0.00007 -0.00020
Br16 0.00009 -0.00062 -0.00077
Br17 0.00037 0.00051 -0.00155
Br18 0.00014 -0.00059 -0.00268
Br19 0.00076 0.00038 -0.00019
Br20 0.00014 -0.00247 -0.00398
Br21 0.06492 -0.00318 0.06997
Br22 0.00680 -0.00033 0.00272
Br23 0.00065 0.00016 0.00030
Br24 0.00130 -0.00111 0.00015
Br25 -0.00030 0.00050 0.00012
Br26 0.00005 0.00010 -0.00061
Br27 -0.00006 0.00030 0.00032
Br28 -0.00007 0.00054 0.00012
Br29 0.00025 0.00029 -0.00052
Br30 -0.00012 0.00037 -0.00100
Br31 0.00028 -0.00087 -0.00064
Br32 0.00043 0.00050 -0.00071
Ba1 -0.00244 -0.00129 0.00290
Ba2 -0.00039 -0.00002 0.00086
Ba3 0.00114 0.00186 0.00014
Ba4 0.00028 -0.00007 0.00003

Br22 moved by 0.01500 0.00000 0.00000; energy -139035.557637
Ge1 0.10855 -0.00222 -0.06231
Ge2 -0.00012 0.00055 0.00060
Ge3 0.00002 -0.00085 0.00205
Ge4 -0.00436 0.00105 -0.00122
Ge5 0.00041 0.00036 0.00068
Ge6 -0.00030 -0.00062 0.00156
Br1 -0.00080 0.00023 0.00089
Br2 -0.00018 -0.00093 0.00075
Br3 -0.00075 0.00046 0.00012
Br4 0.00632 0.00095 -0.00236
Br5 0.00146 -0.00013 0.00016
Br6 0.00111 -0.00027 -0.00068
Br7 0.00146 -0.00135 -0.00352
Br8 0.00100 0.00096 -0.00317
Br9 -0.00044 -0.00058 0.00002
Br10 0.00008 -0.00012 -0.00029
Br11 0.00003 -0.00073 0.00033
Br12 -0.00018 -0.00016 0.00027
Br13 0.00021 0.00063 -0.00011
Br14 -0.00011 0.00050 0.00029
Br15 0.00014 0.00014 -0.00011
Br16 0.00003 -0.00070 -0.00067
Br17 0.00028 0.00049 -0.00144
Br18 0.00038 -0.00045 -0.00231
Br19 0.00112 -0.00013 -0.00099
Br20 0.00010 -0.00040 -0.00007
Br21 0.01437 0.00016 -0.00485
Br22 -0.13545 0.00353 0.06951
Br23 0.00115 -0.00134 0.00111
Br24 0.00148 -0.00004 0.00083
Br25 -0.00033 0.00049 0.00014
Br26 0.00005 0.00009 -0.00052
Br27 -0.00007 0.00037 0.00041
Br28 -0.00006 0.00047 0.00020
Br29 0.00021 0.00028 -0.00088
Br30 -0.00029 0.00035 -0.00043
Br31 0.00032 -0.00079 -0.00054
Br32 0.00048 0.00043 -0.00062
Ba1 0.00253 -0.00217 0.00680
Ba2 0.00016 -0.00011 0.00045
Ba3 0.00023 0.00164 -0.00007
Ba4 -0.00022 -0.00003 -0.00001

Br22 moved by -0.01500 0.00000 0.00000; energy -139035.557593
Ge1 -0.11776 0.00278 0.06676
Ge2 -0.00006 0.00056 0.00013
Ge3 -0.00037 -0.00086 0.00098
Ge4 0.00044 0.00040 -0.00014
Ge5 0.00040 0.00033 0.00017
Ge6 0.00031 -0.00062 0.00139
Br1 -0.00011 0.00013 0.00100
Br2 -0.00087 -0.00030 0.00022
Br3 -0.00030 0.00040 0.00046
Br4 -0.00729 -0.00125 0.00458
Br5 -0.00065 -0.00027 -0.00100
Br6 -0.00016 -0.00023 -0.00016
Br7 0.00000 0.00105 0.00410
Br8 -0.00002 -0.00072 0.00306
Br9 -0.00046 -0.00055 0.00006
Br10 0.00008 -0.00008 -0.00020
Br11 0.00001 -0.00062 0.00047
Br12 -0.00016 -0.00027 0.00040
Br13 -0.00010 0.00066 -0.00013
Br14 -0.00035 0.00053 0.00021
Br15 0.00016 0.00023 0.00001
Br16 0.00007 -0.00078 -0.00055
Br17 0.00028 0.00043 -0.00090
Br18 0.00029 -0.00050 -0.00210
Br19 -0.00003 0.00073 0.00083
Br20 0.00075 -0.00039 -0.00013
Br21 -0.01414 0.00027 0.00348
Br22 0.14228 -0.00343 -0.07563
Br23 -0.00044 0.00021 -0.00053
Br24 0.00034 -0.00059 -0.00030
Br25 -0.00034 0.00048 0.00018
Br26 0.00001 0.00008 -0.00038
Br27 -0.00007 0.00051 0.00056
Br28 -0.00005 0.00033 0.00037
Br29 0.00020 0.00030 0.00011
Br30 -0.00025 0.00033 0.00004
Br31 0.00023 -0.00072 -0.00043
Br32 0.00043 0.00035 -0.00050
Ba1 -0.00238 0.00051 -0.00643
Ba2 -0.00027 -0.00032 -0.00027
Ba3 0.00037 0.00007 0.00005
Ba4 0.00000 0.00085 0.00010

Br22 moved by 0.00000 0.01500 0.00000; energy -139035.558518
Ge1 -0.00289 0.01303 0.00065
Ge2 -0.00009 0.00056 0.00026
Ge3 -0.00018 -0.00110 0.00139
Ge4 -0.00204 0.00060 -0.00069
Ge5 0.00042 0.00035 0.00031
Ge6 0.00000 -0.00088 0.00137
Br1 -0.00064 0.00048 0.00045
Br2 -0.00040 -0.00075 0.00057
Br3 -0.00069 0.00034 0.00037
Br4 -0.00028 0.00009 0.00171
Br5 0.00050 0.00265 -0.00046
Br6 0.00050 -0.00044 -0.00047
Br7 -0.00477 0.00200 0.00792
Br8 0.00573 0.00160 -0.00698
Br9 -0.00044 -0.00057 0.00007
Br10 0.00006 -0.00011 -0.00018
Br11 0.00001 -0.00065 0.00043
Br12 -0.00017 -0.00024 0.00037
Br13 0.00007 0.00092 -0.00011
Br14 -0.00022 0.00086 0.00025
Br15 0.00016 0.00024 -0.00001
Br16 0.00004 -0.00072 -0.00061
Br17 0.00032 0.00046 -0.00126
Br18 0.00031 -0.00042 -0.00214
Br19 0.00053 0.00043 -0.00013
Br20 0.00033 -0.00026 -0.00011
Br21 -0.00054 -0.00293 -0.00069
Br22 0.00350 -0.01861 -0.00077
Br23 -0.00022 0.00019 -0.00020
Br24 0.00124 0.00020 0.00044
Br25 -0.00033 0.00048 0.00017
Br26 0.00003 0.00008 -0.00043
Br27 -0.00008 0.00046 0.00051
Br28 -0.00006 0.00038 0.00032
Br29 0.00020 0.00062 -0.00033
Br30 -0.00028 0.00042 -0.00015
Br31 0.00028 -0.00075 -0.00052
Br32 0.00045 0.00034 -0.00045
Ba1 -0.00066 -0.00080 -0.00057
Ba2 0.00001 -0.00017 0.00018
Ba3 0.00049 0.00157 -0.00005
Ba4 -0.00020 0.00003 -0.00042

Br22 moved by 0.00000 -0.01500 0.00000; energy -139035.558514
Ge1 -0.00016 -0.01254 -0.00163
Ge2 -0.00009 0.00056 0.00049
Ge3 -0.00017 -0.00061 0.00167
Ge4 -0.00189 0.00084 -0.00071
Ge5 0.00038 0.00035 0.00056
Ge6 0.00002 -0.00036 0.00160
Br1 -0.00028 -0.00009 0.00144
Br2 -0.00065 -0.00047 0.00039
Br3 -0.00036 0.00052 0.00020
Br4 -0.00076 -0.00039 0.00066
Br5 0.00035 -0.00303 -0.00037
Br6 0.00046 -0.00006 -0.00036
Br7 0.00620 -0.00235 -0.00733
Br8 -0.00475 -0.00130 0.00685
Br9 -0.00046 -0.00056 0.00001
Br10 0.00010 -0.00010 -0.00031
Br11 0.00002 -0.00071 0.00036
Br12 -0.00017 -0.00018 0.00030
Br13 0.00004 0.00038 -0.00014
Br14 -0.00023 0.00016 0.00025
Br15 0.00014 0.00012 -0.00010
Br16 0.00005 -0.00076 -0.00062
Br17 0.00023 0.00046 -0.00109
Br18 0.00036 -0.00053 -0.00227
Br19 0.00058 0.00016 -0.00003
Br20 0.00050 -0.00054 -0.00009
Br21 0.00142 0.00333 -0.00073
Br22 -0.00342 0.01878 -0.00009
Br23 0.00093 -0.00129 0.00079
Br24 0.00058 -0.00085 0.00009
Br25 -0.00034 0.00049 0.00014
Br26 0.00004 0.00009 -0.00047
Br27 -0.00006 0.00041 0.00045
Br28 -0.00005 0.00043 0.00025
Br29 0.00021 -0.00004 -0.00045
Br30 -0.00025 0.00026 -0.00025
Br31 0.00026 -0.00076 -0.00045
Br32 0.00046 0.00045 -0.00067
Ba1 0.00081 -0.00090 0.00110
Ba2 -0.00012 -0.00027 0.00001
Ba3 0.00010 0.00011 0.00002
Ba4 -0.00002 0.00080 0.00052

Br22 moved by -0.00233 -0.00138 0.01475; energy -139035.557884
Ge1 -0.08164 0.00115 0.06983
Ge2 -0.00006 0.00057 -0.00073
Ge3 -0.00092 -0.00087 -0.00012
Ge4 -0.00049 0.00056 0.00178
Ge5 0.00043 0.00032 -0.00069
Ge6 0.00021 -0.00062 0.00061
Br1 0.00014 -0.00075 0.00108
Br2 -0.00109 -0.00065 0.00059
Br3 0.00020 0.00020 0.00065
Br4 -0.00564 -0.00067 0.00446
Br5 -0.00018 -0.00039 -0.00100
Br6 0.00012 -0.00018 -0.00068
Br7 -0.00617 0.00457 0.00601
Br8 -0.00700 -0.00424 0.00585
Br9 -0.00046 -0.00051 0.00017
Br10 0.00004 -0.00004 0.00000
Br11 -0.00001 -0.00041 0.00072
Br12 -0.00012 -0.00047 0.00065
Br13 0.00008 0.00065 -0.00029
Br14 -0.00045 0.00051 0.00028
Br15 0.00019 0.00041 0.00024
Br16 0.00016 -0.00096 -0.00031
Br17 0.00009 0.00077 -0.00010
Br18 0.00038 -0.00044 -0.00172
Br19 -0.00027 0.00092 0.00085
Br20 0.00115 -0.00011 0.00010
Br21 0.00173 0.00021 -0.00288
Br22 0.09558 0.00085 -0.08933
Br23 0.00080 -0.00160 0.00022
Br24 0.00101 0.00038 -0.00011
Br25 -0.00031 0.00047 0.00031
Br26 -0.00004 0.00006 -0.00016
Br27 -0.00010 0.00071 0.00081
Br28 -0.00002 0.00012 0.00063
Br29 0.00042 0.00030 0.00079
Br30 -0.00026 0.00034 0.00015
Br31 0.00021 -0.00054 -0.00019
Br32 0.00046 0.00017 -0.00027
Ba1 0.00204 -0.00112 0.00239
Ba2 -0.00019 -0.00033 -0.00080
Ba3 0.00004 -0.00014 0.00041
Ba4 -0.00005 0.00081 -0.00019

Br22 moved by 0.00233 0.00138 -0.01475; energy -139035.557917
Ge1 0.07338 -0.00053 -0.06816
Ge2 -0.00012 0.00055 0.00147
Ge3 0.00055 -0.00084 0.00315
Ge4 -0.00343 0.00087 -0.00319
Ge5 0.00038 0.00038 0.00155
Ge6 -0.00019 -0.00062 0.00235
Br1 -0.00106 0.00114 0.00081
Br2 0.00005 -0.00057 0.00039
Br3 -0.00128 0.00066 -0.00008
Br4 0.00467 0.00031 -0.00218
Br5 0.00099 -0.00001 0.00017
Br6 0.00083 -0.00033 -0.00014
Br7 0.00746 -0.00473 -0.00535
Br8 0.00777 0.00433 -0.00582
Br9 -0.00045 -0.00061 -0.00009
Br10 0.00012 -0.00016 -0.00048
Br11 0.00005 -0.00094 0.00008
Br12 -0.00022 0.00004 0.00002
Br13 0.00002 0.00064 0.00004
Br14 -0.00001 0.00051 0.00022
Br15 0.00011 -0.00005 -0.00034
Br16 -0.00006 -0.00051 -0.00092
Br17 0.00047 0.00014 -0.00226
Br18 0.00029 -0.00051 -0.00268
Br19 0.00139 -0.00034 -0.00104
Br20 -0.00033 -0.00069 -0.00030
Br21 -0.00093 0.00020 0.00143
Br22 -0.08972 -0.00079 0.08625
Br23 -0.00009 0.00050 0.00036
Br24 0.00081 -0.00103 0.00063
Br25 -0.00036 0.00049 0.00000
Br26 0.00010 0.00011 -0.00075
Br27 -0.00004 0.00016 0.00015
Br28 -0.00009 0.00069 -0.00006
Br29 -0.00001 0.00027 -0.00155
Br30 -0.00027 0.00034 -0.00054
Br31 0.00034 -0.00098 -0.00079
Br32 0.00045 0.00061 -0.00085
Ba1 -0.00205 -0.00050 -0.00231
Ba2 0.00008 -0.00009 0.00099
Ba3 0.00057 0.00188 -0.00046
Ba4 -0.00017 -0.00001 0.00025

Br23 moved by 0.01500 0.00000 0.00000; energy -139035.558521
Ge1 -0.00228 0.00022 -0.00017
Ge2 -0.00009 0.00059 0.00038
Ge3 -0.00109 -0.00084 0.00148
Ge4 0.01044 0.00040 -0.00055
Ge5 0.00040 0.00038 0.00043
Ge6 -0.00295 -0.00065 0.00143
Br1 0.00129 -0.00003 0.00080
Br2 -0.00053 -0.00063 0.00046
Br3 -0.00049 0.00046 0.00035
Br4 -0.00069 -0.00018 0.00124
Br5 0.00036 0.00510 0.00535
Br6 0.00096 -0.00552 -0.00739
Br7 0.00065 -0.00018 0.00024
Br8 0.00386 0.00021 -0.00014
Br9 -0.00045 -0.00056 0.00004
Br10 0.00008 -0.00010 -0.00024
Br11 0.00002 -0.00069 0.00039
Br12 -0.00017 -0.00022 0.00034
Br13 0.00121 0.00041 0.00043
Br14 0.00083 0.00066 -0.00036
Br15 0.00023 0.00015 -0.00007
Br16 0.00038 -0.00067 -0.00066
Br17 0.00030 0.00045 -0.00115
Br18 0.00033 -0.00045 -0.00224
Br19 0.00052 0.00023 0.00005
Br20 0.00046 -0.00035 -0.00016
Br21 0.00099 0.00055 -0.00090
Br22 0.00127 -0.00045 -0.00007
Br23 -0.01844 0.00037 0.00099
Br24 -0.00169 -0.00071 0.00020
Br25 -0.00033 0.00048 0.00016
Br26 0.00003 0.00008 -0.00046
Br27 -0.00007 0.00043 0.00048
Br28 -0.00005 0.00039 0.00029
Br29 0.00146 0.00020 0.00033
Br30 0.00127 0.00054 -0.00114
Br31 0.00062 -0.00073 -0.00047
Br32 0.00073 0.00038 -0.00054
Ba1 -0.00004 -0.00082 0.00010
Ba2 -0.00008 -0.00024 0.00009
Ba3 0.00081 0.00092 0.00066
Ba4 -0.00006 0.00042 0.00002

Br23 moved by -0.01500 0.00000 0.00000; energy -139035.558510
Ge1 -0.00153 0.00027 -0.00028
Ge2 -0.00009 0.00053 0.00036
Ge3 0.00074 -0.00088 0.00157
Ge4 -0.01439 0.00184 -0.00026
Ge5 0.00040 0.00033 0.00043
Ge6 0.00297 -0.00062 0.00151
Br1 -0.00220 0.00041 0.00111
Br2 -0.00052 -0.00059 0.00051
Br3 -0.00056 0.00040 0.00023
Br4 -0.00040 -0.00019 0.00115
Br5 0.00044 -0.00554 -0.00626
Br6 0.00002 0.00497 0.00646
Br7 0.00083 -0.00019 0.00025
Br8 -0.00284 0.00013 -0.00007
Br9 -0.00045 -0.00056 0.00004
Br10 0.00008 -0.00010 -0.00024
Br11 0.00002 -0.00066 0.00041
Br12 -0.00017 -0.00021 0.00033
Br13 -0.00112 0.00089 -0.00066
Br14 -0.00127 0.00037 0.00086
Br15 0.00007 0.00021 -0.00003
Br16 -0.00028 -0.00082 -0.00055
Br17 0.00025 0.00046 -0.00120
Br18 0.00034 -0.00050 -0.00217
Br19 0.00059 0.00036 -0.00020
Br20 0.00037 -0.00045 -0.00004
Br21 -0.00016 -0.00013 -0.00051
Br22 -0.00032 0.00071 -0.00112
Br23 0.01917 -0.00226 -0.00086
Br24 0.00349 0.00012 0.00033
Br25 -0.00034 0.00049 0.00016
Br26 0.00003 0.00009 -0.00045
Br27 -0.00007 0.00044 0.00049
Br28 -0.00006 0.00042 0.00028
Br29 -0.00103 0.00037 -0.00108
Br30 -0.00184 0.00013 0.00077
Br31 -0.00008 -0.00078 -0.00051
Br32 0.00018 0.00040 -0.00058
Ba1 0.00017 -0.00085 0.00037
Ba2 -0.00003 -0.00018 0.00009
Ba3 -0.00022 0.00078 -0.00070
Ba4 -0.00016 0.00040 0.00006

Br23 moved by 0.00000 0.01500 0.00000; energy -139035.557603
Ge1 -0.00183 -0.00245 0.00093
Ge2 -0.00004 0.00056 -0.00045
Ge3 -0.00008 -0.00122 0.00036
Ge4 -0.00231 0.11579 0.06990
Ge5 0.00041 0.00035 -0.00039
Ge6 -0.00013 -0.00142 0.00053
Br1 -0.00026 0.00100 0.00312
Br2 -0.00060 -0.00047 0.00071
Br3 -0.00037 0.00068 0.00071
Br4 -0.00055 0.00022 0.00091
Br5 0.00072 0.00154 0.00299
Br6 -0.00032 0.00121 0.00364
Br7 0.00074 0.00046 0.00035
Br8 0.00052 0.00145 -0.00091
Br9 -0.00042 -0.00054 0.00017
Br10 0.00004 -0.00008 -0.00004
Br11 -0.00002 -0.00047 0.00064
Br12 -0.00015 -0.00040 0.00057
Br13 -0.00059 0.00222 0.00140
Br14 0.00031 0.00184 0.00133
Br15 0.00013 0.00022 -0.00005
Br16 0.00006 -0.00082 -0.00038
Br17 0.00027 0.00037 -0.00078
Br18 0.00036 -0.00051 -0.00178
Br19 0.00056 0.00001 0.00015
Br20 0.00043 -0.00063 0.00001
Br21 0.00087 0.00083 -0.00130
Br22 -0.00031 0.00087 -0.00172
Br23 0.00166 -0.13881 -0.08011
Br24 0.00061 0.01426 0.00214
Br25 -0.00032 0.00047 0.00027
Br26 -0.00003 0.00006 -0.00022
Br27 -0.00009 0.00063 0.00072
Br28 -0.00004 0.00020 0.00052
Br29 -0.00025 0.00133 -0.00058
Br30 0.00038 0.00152 -0.00066
Br31 0.00027 -0.00048 -0.00022
Br32 0.00050 0.00044 -0.00046
Ba1 0.00032 -0.00161 0.00051
Ba2 -0.00002 0.00020 -0.00093
Ba3 -0.00025 0.00082 -0.00122
Ba4 -0.00018 0.00036 -0.00038

Br23 moved by 0.00000 -0.01500 0.00000; energy -139035.557587
Ge1 -0.00198 0.00297 -0.00141
Ge2 -0.00014 0.00056 0.00119
Ge3 -0.00028 -0.00047 0.00274
Ge4 -0.00158 -0.12037 -0.07662
Ge5 0.00039 0.00035 0.00126
Ge6 0.00015 0.00018 0.00238
Br1 -0.00065 -0.00062 -0.00121
Br2 -0.00045 -0.00075 0.00026
Br3 -0.00068 0.00018 -0.00013
Br4 -0.00055 -0.00059 0.00148
Br5 0.00005 -0.00196 -0.00392
Br6 0.00134 -0.00172 -0.00457
Br7 0.00074 -0.00084 0.00013
Br8 0.00049 -0.00116 0.00070
Br9 -0.00048 -0.00058 -0.00009
Br10 0.00012 -0.00012 -0.00045
Br11 0.00006 -0.00088 0.00016
Br12 -0.00019 -0.00002 0.00010
Br13 0.00067 -0.00089 -0.00157
Br14 -0.00075 -0.00078 -0.00077
Br15 0.00017 0.00013 -0.00007
Br16 0.00003 -0.00064 -0.00087
Br17 0.00028 0.00055 -0.00157
Br18 0.00031 -0.00044 -0.00263
Br19 0.00054 0.00058 -0.00031
Br20 0.00041 -0.00017 -0.00021
Br21 -0.00003 -0.00041 -0.00010
Br22 0.00124 -0.00061 0.00053
Br23 -0.00102 0.14424 0.08613
Br24 0.00122 -0.01547 -0.00165
Br25 -0.00035 0.00050 0.00004
Br26 0.00009 0.00011 -0.00068
Br27 -0.00005 0.00024 0.00025
Br28 -0.00007 0.00060 0.00004
Br29 0.00066 -0.00077 -0.00019
Br30 -0.00092 -0.00087 0.00027
Br31 0.00028 -0.00102 -0.00074
Br32 0.00041 0.00033 -0.00065
Ba1 -0.00019 -0.00007 -0.00003
Ba2 -0.00008 -0.00062 0.00112
Ba3 0.00084 0.00089 0.00119
Ba4 -0.00004 0.00046 0.00047

Br23 moved by -0.00233 -0.00138 0.01475; energy -139035.558198
Ge1 -0.00191 -0.00084 0.00209
Ge2 -0.00003 0.00054 -0.00076
Ge3 0.00011 -0.00224 0.00000
Ge4 -0.00386 0.05855 0.05699
Ge5 0.00043 0.00034 -0.00067
Ge6 0.00057 -0.00036 0.00165
Br1 -0.00061 0.00081 0.00345
Br2 -0.00060 -0.00047 0.00081
Br3 -0.00037 0.00068 0.00078
Br4 -0.00054 0.00024 0.00094
Br5 0.00257 0.00578 0.00198
Br6 -0.00248 0.00716 0.00490
Br7 0.00075 -0.00016 -0.00012
Br8 -0.00003 0.00082 -0.00076
Br9 -0.00042 -0.00053 0.00022
Br10 0.00003 -0.00007 0.00003
Br11 -0.00003 -0.00040 0.00075
Br12 -0.00013 -0.00047 0.00064
Br13 -0.00052 0.00147 0.00086
Br14 -0.00018 0.00111 0.00122
Br15 0.00007 0.00068 0.00033
Br16 0.00002 -0.00166 0.00057
Br17 0.00027 0.00036 -0.00062
Br18 0.00037 -0.00050 -0.00163
Br19 0.00060 0.00005 0.00018
Br20 0.00044 -0.00063 0.00008
Br21 -0.00010 -0.00008 -0.00070
Br22 0.00123 -0.00034 -0.00056
Br23 0.00414 -0.06826 -0.06806
Br24 0.00134 -0.00386 -0.00325
Br25 -0.00032 0.00047 0.00031
Br26 -0.00005 0.00006 -0.00014
Br27 -0.00011 0.00070 0.00078
Br28 -0.00004 0.00013 0.00061
Br29 0.00102 0.00084 0.00046
Br30 -0.00200 0.00078 0.00117
Br31 0.00020 -0.00074 -0.00046
Br32 0.00042 0.00033 -0.00073
Ba1 0.00033 -0.00167 0.00013
Ba2 -0.00004 0.00023 -0.00119
Ba3 -0.00033 0.00083 -0.00164
Ba4 -0.00019 0.00033 -0.00064

Br23 moved by 0.00233 0.00138 -0.01475; energy -139035.558188
Ge1 -0.00189 0.00134 -0.00250
Ge2 -0.00015 0.00058 0.00149
Ge3 -0.00046 0.00049 0.00304
Ge4 -0.00021 -0.05935 -0.05892
Ge5 0.00038 0.00036 0.00152
Ge6 -0.00054 -0.00087 0.00131
Br1 -0.00030 -0.00044 -0.00156
Br2 -0.00045 -0.00075 0.00017
Br3 -0.00068 0.00018 -0.00020
Br4 -0.00056 -0.00061 0.00146
Br5 -0.00185 -0.00628 -0.00286
Br6 0.00359 -0.00784 -0.00588
Br7 0.00073 -0.00022 0.00059
Br8 0.00104 -0.00051 0.00054
Br9 -0.00049 -0.00059 -0.00014
Br10 0.00013 -0.00013 -0.00051
Br11 0.00006 -0.00094 0.00005
Br12 -0.00021 0.00004 0.00003
Br13 0.00060 -0.00015 -0.00106
Br14 -0.00027 -0.00006 -0.00068
Br15 0.00023 -0.00032 -0.00044
Br16 0.00008 0.00016 -0.00177
Br17 0.00029 0.00056 -0.00172
Br18 0.00030 -0.00045 -0.00278
Br19 0.00050 0.00054 -0.00034
Br20 0.00040 -0.00017 -0.00027
Br21 0.00093 0.00050 -0.00072
Br22 -0.00028 0.00060 -0.00063
Br23 -0.00333 0.06959 0.06922
Br24 0.00047 0.00325 0.00378
Br25 -0.00035 0.00050 0.00001
Br26 0.00011 0.00011 -0.00077
Br27 -0.00003 0.00017 0.00019
Br28 -0.00007 0.00067 -0.00004
Br29 -0.00060 -0.00026 -0.00121
Br30 0.00141 -0.00010 -0.00152
Br31 0.00035 -0.00077 -0.00051
Br32 0.00050 0.00045 -0.00040
Ba1 -0.00020 0.00000 0.00033
Ba2 -0.00007 -0.00065 0.00136
Ba3 0.00093 0.00088 0.00160
Ba4 -0.00003 0.00048 0.00072

Br24 moved by 0.01500 0.00000 0.00000; energy -139035.558523
Ge1 -0.00231 0.00021 -0.00032
Ge2 -0.00009 0.00058 0.00034
Ge3 -0.00119 -0.00082 0.00157
Ge4 0.01050 -0.00345 0.00257
Ge5 0.00040 0.00038 0.00039
Ge6 -0.00295 -0.00058 0.00146
Br1 0.00061 0.00011 0.00098
Br2 -0.00055 -0.00062 0.00047
Br3 -0.00049 0.00047 0.00034
Br4 -0.00064 -0.00020 0.00121
Br5 0.00140 -0.00583 0.00635
Br6 0.00125 0.00527 -0.00780
Br7 0.00383 -0.00016 0.00030
Br8 0.00041 0.00016 -0.00010
Br9 -0.00045 -0.00056 0.00004
Br10 0.00008 -0.00010 -0.00024
Br11 0.00002 -0.00068 0.00041
Br12 -0.00017 -0.00023 0.00035
Br13 0.00107 0.00073 0.00052
Br14 0.00094 0.00031 -0.00031
Br15 0.00053 0.00028 0.00003
Br16 0.00015 -0.00078 -0.00058
Br17 0.00032 0.00044 -0.00112
Br18 0.00032 -0.00046 -0.00223
Br19 0.00045 0.00015 0.00023
Br20 0.00051 -0.00030 -0.00028
Br21 0.00116 -0.00029 -0.00105
Br22 0.00104 0.00044 -0.00037
Br23 -0.00224 -0.00088 0.00029
Br24 -0.01866 0.00419 -0.00336
Br25 -0.00033 0.00048 0.00016
Br26 0.00003 0.00008 -0.00044
Br27 -0.00007 0.00044 0.00048
Br28 -0.00005 0.00038 0.00031
Br29 0.00202 0.00057 0.00076
Br30 0.00119 0.00017 -0.00106
Br31 0.00055 -0.00077 -0.00050
Br32 0.00081 0.00042 -0.00058
Ba1 -0.00007 -0.00084 0.00014
Ba2 -0.00016 -0.00021 0.00004
Ba3 0.00082 0.00105 0.00059
Ba4 0.00001 0.00044 0.00001

Br24 moved by -0.01500 0.00000 0.00000; energy -139035.558497
Ge1 -0.00150 0.00029 -0.00013
Ge2 -0.00009 0.00053 0.00040
Ge3 0.00083 -0.00087 0.00149
Ge4 -0.01434 0.00412 -0.00338
Ge5 0.00040 0.00032 0.00047
Ge6 0.00298 -0.00063 0.00148
Br1 -0.00152 0.00027 0.00093
Br2 -0.00050 -0.00060 0.00050
Br3 -0.00057 0.00039 0.00023
Br4 -0.00046 -0.00017 0.00118
Br5 -0.00060 0.00546 -0.00728
Br6 -0.00028 -0.00574 0.00688
Br7 -0.00236 -0.00025 0.00019
Br8 0.00060 0.00015 -0.00011
Br9 -0.00045 -0.00056 0.00004
Br10 0.00008 -0.00010 -0.00025
Br11 0.00002 -0.00067 0.00039
Br12 -0.00017 -0.00020 0.00032
Br13 -0.00098 0.00055 -0.00076
Br14 -0.00138 0.00070 0.00082
Br15 -0.00023 0.00009 -0.00012
Br16 -0.00006 -0.00070 -0.00064
Br17 0.00023 0.00048 -0.00122
Br18 0.00035 -0.00049 -0.00218
Br19 0.00065 0.00044 -0.00039
Br20 0.00032 -0.00050 0.00008
Br21 -0.00032 0.00068 -0.00036
Br22 -0.00009 -0.00021 -0.00081
Br23 0.00294 -0.00027 0.00029
Br24 0.02036 -0.00409 0.00342
Br25 -0.00034 0.00049 0.00015
Br26 0.00003 0.00009 -0.00046
Br27 -0.00007 0.00043 0.00048
Br28 -0.00006 0.00043 0.00026
Br29 -0.00157 0.00002 -0.00149
Br30 -0.00175 0.00052 0.00069
Br31 0.00000 -0.00074 -0.00048
Br32 0.00011 0.00037 -0.00054
Ba1 0.00019 -0.00084 0.00033
Ba2 0.00005 -0.00021 0.00015
Ba3 -0.00023 0.00065 -0.00063
Ba4 -0.00023 0.00038 0.00007

Br24 moved by 0.00000 0.01500 0.00000; energy -139035.557602
Ge1 -0.00168 -0.00247 -0.00147
Ge2 -0.00012 0.00056 0.00115
Ge3 -0.00003 -0.00123 0.00282
Ge4 -0.00611 0.11807 -0.07736
Ge5 0.00041 0.00035 0.00121
Ge6 -0.00007 -0.00142 0.00222
Br1 -0.00058 -0.00072 -0.00056
Br2 -0.00046 -0.00075 0.00029
Br3 -0.00066 0.00023 -0.00008
Br4 -0.00053 -0.00047 0.00149
Br5 -0.00054 0.00147 -0.00402
Br6 0.00170 0.00192 -0.00518
Br7 0.00075 0.00116 0.00104
Br8 0.00051 0.00080 -0.00020
Br9 -0.00047 -0.00058 -0.00008
Br10 0.00012 -0.00012 -0.00044
Br11 0.00004 -0.00087 0.00017
Br12 -0.00020 -0.00003 0.00011
Br13 0.00056 0.00188 -0.00106
Br14 -0.00087 0.00202 -0.00107
Br15 0.00016 0.00007 -0.00031
Br16 0.00003 -0.00068 -0.00065
Br17 0.00028 0.00055 -0.00158
Br18 0.00031 -0.00045 -0.00261
Br19 0.00055 0.00060 -0.00046
Br20 0.00045 -0.00013 -0.00026
Br21 -0.00028 0.00097 0.00006
Br22 0.00074 0.00064 0.00022
Br23 -0.00008 0.01459 -0.00202
Br24 0.00517 -0.14121 0.08726
Br25 -0.00035 0.00050 0.00005
Br26 0.00008 0.00011 -0.00067
Br27 -0.00006 0.00025 0.00026
Br28 -0.00009 0.00060 0.00006
Br29 0.00100 0.00157 0.00021
Br30 -0.00089 0.00144 0.00012
Br31 0.00031 -0.00067 -0.00055
Br32 0.00045 0.00063 -0.00078
Ba1 -0.00019 -0.00025 0.00004
Ba2 -0.00005 -0.00049 0.00102
Ba3 0.00075 0.00116 0.00114
Ba4 -0.00006 0.00038 0.00046

Br24 moved by 0.00000 -0.01500 0.00000; energy -139035.557643
Ge1 -0.00213 0.00295 0.00099
Ge2 -0.00006 0.00056 -0.00041
Ge3 -0.00032 -0.00050 0.00027
Ge4 0.00190 -0.11096 0.07068
Ge5 0.00039 0.00035 -0.00035
Ge6 0.00009 0.00017 0.00069
Br1 -0.00033 0.00110 0.00245
Br2 -0.00058 -0.00047 0.00068
Br3 -0.00040 0.00063 0.00066
Br4 -0.00057 0.00010 0.00089
Br5 0.00131 -0.00189 0.00311
Br6 -0.00069 -0.00242 0.00426
Br7 0.00073 -0.00151 -0.00054
Br8 0.00051 -0.00049 -0.00001
Br9 -0.00043 -0.00054 0.00016
Br10 0.00004 -0.00008 -0.00005
Br11 0.00000 -0.00049 0.00063
Br12 -0.00014 -0.00039 0.00056
Br13 -0.00048 -0.00063 0.00088
Br14 0.00044 -0.00104 0.00164
Br15 0.00014 0.00027 0.00018
Br16 0.00007 -0.00078 -0.00059
Br17 0.00028 0.00037 -0.00077
Br18 0.00036 -0.00050 -0.00180
Br19 0.00055 -0.00002 0.00030
Br20 0.00039 -0.00067 0.00005
Br21 0.00113 -0.00057 -0.00147
Br22 0.00020 -0.00041 -0.00140
Br23 0.00076 -0.01513 0.00256
Br24 -0.00310 0.13440 -0.08134
Br25 -0.00032 0.00047 0.00026
Br26 -0.00002 0.00006 -0.00024
Br27 -0.00008 0.00062 0.00071
Br28 -0.00002 0.00021 0.00051
Br29 -0.00059 -0.00097 -0.00097
Br30 0.00034 -0.00074 -0.00052
Br31 0.00024 -0.00083 -0.00041
Br32 0.00046 0.00014 -0.00033
Ba1 0.00031 -0.00142 0.00043
Ba2 -0.00006 0.00006 -0.00083
Ba3 -0.00015 0.00054 -0.00117
Ba4 -0.00016 0.00044 -0.00036

Br24 moved by -0.00233 -0.00138 0.01475; energy -139035.557953
Ge1 -0.00201 0.00188 0.00238
Ge2 -0.00006 0.00055 -0.00089
Ge3 -0.00015 0.00070 -0.00020
Ge4 -0.00082 -0.07707 0.07197
Ge5 0.00041 0.00035 -0.00084
Ge6 0.00034 -0.00078 0.00155
Br1 -0.00049 0.00132 0.00252
Br2 -0.00057 -0.00047 0.00082
Br3 -0.00040 0.00064 0.00080
Br4 -0.00054 0.00018 0.00083
Br5 0.00430 -0.00713 0.00371
Br6 -0.00342 -0.00870 0.00686
Br7 0.00028 -0.00109 -0.00055
Br8 0.00052 0.00000 -0.00045
Br9 -0.00042 -0.00053 0.00023
Br10 0.00002 -0.00007 0.00007
Br11 0.00000 -0.00036 0.00078
Br12 -0.00010 -0.00051 0.00067
Br13 -0.00041 -0.00021 0.00082
Br14 0.00009 -0.00049 0.00159
Br15 0.00007 0.00120 0.00124
Br16 0.00012 -0.00128 -0.00020
Br17 0.00029 0.00034 -0.00052
Br18 0.00037 -0.00048 -0.00153
Br19 0.00056 -0.00002 0.00045
Br20 0.00037 -0.00071 0.00031
Br21 -0.00026 0.00052 -0.00068
Br22 0.00092 0.00019 -0.00097
Br23 0.00073 -0.00002 -0.00284
Br24 0.00039 0.09233 -0.08640
Br25 -0.00032 0.00046 0.00032
Br26 -0.00005 0.00005 -0.00010
Br27 -0.00010 0.00073 0.00083
Br28 -0.00001 0.00010 0.00068
Br29 0.00137 -0.00043 0.00065
Br30 -0.00152 -0.00037 0.00095
Br31 0.00022 -0.00071 -0.00065
Br32 0.00042 0.00034 -0.00051
Ba1 0.00035 -0.00140 0.00017
Ba2 -0.00007 0.00008 -0.00124
Ba3 -0.00022 0.00046 -0.00186
Ba4 -0.00021 0.00042 -0.00077

Br24 moved by 0.00233 0.00138 -0.01475; energy -139035.557937
Ge1 -0.00178 -0.00140 -0.00279
Ge2 -0.00013 0.00057 0.00162
Ge3 -0.00019 -0.00237 0.00324
Ge4 -0.00348 0.08274 -0.07525
Ge5 0.00040 0.00035 0.00170
Ge6 -0.00031 -0.00047 0.00141
Br1 -0.00042 -0.00094 -0.00063
Br2 -0.00048 -0.00075 0.00015
Br3 -0.00065 0.00022 -0.00023
Br4 -0.00055 -0.00054 0.00157
Br5 -0.00363 0.00686 -0.00465
Br6 0.00457 0.00842 -0.00791
Br7 0.00119 0.00072 0.00103
Br8 0.00049 0.00033 0.00023
Br9 -0.00048 -0.00060 -0.00015
Br10 0.00013 -0.00014 -0.00055
Br11 0.00004 -0.00099 0.00002
Br12 -0.00023 0.00008 0.00000
Br13 0.00048 0.00147 -0.00102
Br14 -0.00053 0.00147 -0.00104
Br15 0.00023 -0.00082 -0.00132
Br16 -0.00002 -0.00020 -0.00103
Br17 0.00027 0.00058 -0.00183
Br18 0.00030 -0.00047 -0.00288
Br19 0.00054 0.00061 -0.00061
Br20 0.00047 -0.00008 -0.00051
Br21 0.00108 -0.00013 -0.00074
Br22 0.00004 0.00005 -0.00022
Br23 -0.00003 -0.00111 0.00345
Br24 0.00174 -0.09746 0.08896
Br25 -0.00035 0.00051 -0.00001
Br26 0.00011 0.00012 -0.00080
Br27 -0.00004 0.00014 0.00014
Br28 -0.00010 0.00071 -0.00010
Br29 -0.00095 0.00100 -0.00140
Br30 0.00096 0.00105 -0.00132
Br31 0.00032 -0.00080 -0.00033
Br32 0.00049 0.00044 -0.00061
Ba1 -0.00023 -0.00027 0.00029
Ba2 -0.00004 -0.00050 0.00143
Ba3 0.00081 0.00125 0.00183
Ba4 -0.00001 0.00039 0.00085

Br25 moved by 0.01500 0.00000 0.00000; energy -139035.557601
Ge1 -0.00185 0.00024 -0.00028
Ge2 0.11748 0.00663 0.07434
Ge3 -0.00014 -0.00106 0.00153
Ge4 -0.00200 0.00073 -0.00074
Ge5 -0.00197 0.00035 0.00032
Ge6 0.00006 -0.00062 0.00130
Br1 -0.00058 0.00029 0.00099
Br2 -0.00082 -0.00083 0.00118
Br3 -0.00059 0.00066 0.00017
Br4 -0.00036 -0.00021 0.00139
Br5 0.00042 -0.00021 -0.00040
Br6 0.00049 -0.00027 -0.00043
Br7 0.00074 -0.00017 0.00027
Br8 0.00051 0.00014 -0.00008
Br9 0.00025 -0.00057 0.00042
Br10 0.00110 0.00020 -0.00063
Br11 -0.00020 -0.00021 0.00269
Br12 0.00117 -0.00144 0.00464
Br13 0.00010 0.00064 -0.00004
Br14 -0.00023 0.00052 0.00025
Br15 0.00016 0.00019 0.00003
Br16 0.00008 -0.00058 -0.00057
Br17 -0.00002 0.00021 -0.00092
Br18 0.00558 -0.00052 0.00000
Br19 0.00068 0.00024 -0.00004
Br20 0.00001 -0.00080 -0.00056
Br21 0.00037 0.00021 -0.00074
Br22 0.00048 0.00012 -0.00057
Br23 0.00035 -0.00053 0.00030
Br24 0.00091 -0.00034 0.00027
Br25 -0.13933 -0.00670 -0.08525
Br26 0.01408 0.00139 0.00290
Br27 0.00086 0.00121 -0.00023
Br28 0.00053 -0.00015 -0.00010
Br29 0.00016 0.00031 -0.00043
Br30 -0.00026 0.00037 -0.00019
Br31 0.00018 -0.00074 -0.00051
Br32 0.00043 0.00039 -0.00044
Ba1 0.00055 -0.00053 -0.00018
Ba2 0.00222 -0.00035 0.00072
Ba3 -0.00026 0.00017 0.00030
Ba4 -0.00130 0.00160 -0.00071

Br25 moved by -0.01500 0.00000 0.00000; energy -139035.557580
Ge1 -0.00195 0.00025 -0.00016
Ge2 -0.12318 -0.00604 -0.07908
Ge3 -0.00022 -0.00064 0.00154
Ge4 -0.00194 0.00071 -0.00064
Ge5 0.00280 0.00035 0.00049
Ge6 -0.00004 -0.00063 0.00168
Br1 -0.00033 0.00009 0.00090
Br2 -0.00023 -0.00036 -0.00026
Br3 -0.00047 0.00020 0.00040
Br4 -0.00073 -0.00015 0.00099
Br5 0.00040 -0.00020 -0.00043
Br6 0.00047 -0.00024 -0.00041
Br7 0.00074 -0.00020 0.00021
Br8 0.00051 0.00018 -0.00014
Br9 -0.00116 -0.00056 -0.00034
Br10 -0.00096 -0.00040 0.00016
Br11 0.00022 -0.00123 -0.00201
Br12 -0.00155 0.00111 -0.00410
Br13 0.00000 0.00065 -0.00020
Br14 -0.00022 0.00050 0.00024
Br15 0.00014 0.00016 -0.00014
Br16 0.00002 -0.00089 -0.00066
Br17 0.00059 0.00069 -0.00143
Br18 -0.00480 -0.00040 -0.00429
Br19 0.00042 0.00034 -0.00013
Br20 0.00082 -0.00001 0.00034
Br21 0.00045 0.00019 -0.00066
Br22 0.00048 0.00012 -0.00061
Br23 0.00035 -0.00056 0.00027
Br24 0.00090 -0.00031 0.00024
Br25 0.14480 0.00819 0.09126
Br26 -0.01464 -0.00127 -0.00383
Br27 -0.00098 -0.00030 0.00119
Br28 -0.00064 0.00093 0.00067
Br29 0.00025 0.00027 -0.00035
Br30 -0.00027 0.00031 -0.00021
Br31 0.00037 -0.00078 -0.00046
Br32 0.00048 0.00039 -0.00069
Ba1 -0.00043 -0.00114 0.00066
Ba2 -0.00237 -0.00008 -0.00050
Ba3 0.00086 0.00153 -0.00032
Ba4 0.00109 -0.00077 0.00079

Br25 moved by 0.00000 0.01500 0.00000; energy -139035.558492
Ge1 -0.00188 0.00025 -0.00015
Ge2 0.00719 0.01505 0.00619
Ge3 -0.00040 -0.00087 0.00174
Ge4 -0.00198 0.00072 -0.00062
Ge5 0.00027 -0.00019 0.00041
Ge6 -0.00026 -0.00055 0.00134
Br1 -0.00051 0.00024 0.00095
Br2 -0.00060 0.00010 -0.00085
Br3 -0.00054 0.00057 0.00040
Br4 -0.00051 -0.00014 0.00116
Br5 0.00041 -0.00020 -0.00043
Br6 0.00049 -0.00026 -0.00045
Br7 0.00073 -0.00020 0.00022
Br8 0.00050 0.00017 -0.00013
Br9 -0.00041 -0.00068 0.00008
Br10 0.00039 0.00303 -0.00018
Br11 0.00530 0.00179 0.00781
Br12 -0.00624 0.00189 -0.00762
Br13 0.00001 0.00063 -0.00021
Br14 -0.00018 0.00051 0.00023
Br15 0.00030 0.00019 -0.00014
Br16 0.00020 -0.00071 -0.00073
Br17 0.00011 0.00098 -0.00053
Br18 0.00035 0.00049 -0.00258
Br19 0.00063 0.00024 -0.00012
Br20 0.00025 -0.00059 -0.00027
Br21 0.00040 0.00020 -0.00072
Br22 0.00048 0.00012 -0.00060
Br23 0.00035 -0.00056 0.00027
Br24 0.00090 -0.00031 0.00024
Br25 -0.00819 -0.02248 -0.00429
Br26 0.00051 -0.00298 -0.00010
Br27 0.00047 0.00129 0.00014
Br28 -0.00046 0.00114 0.00049
Br29 0.00022 0.00029 -0.00041
Br30 -0.00026 0.00034 -0.00018
Br31 0.00052 -0.00081 -0.00035
Br32 0.00073 0.00049 -0.00030
Ba1 0.00014 -0.00074 0.00005
Ba2 0.00080 -0.00020 -0.00021
Ba3 0.00010 0.00052 0.00028
Ba4 -0.00033 0.00124 0.00018

Br25 moved by 0.00000 -0.01500 0.00000; energy -139035.558479
Ge1 -0.00193 0.00025 -0.00032
Ge2 -0.00659 -0.01375 -0.00482
Ge3 0.00004 -0.00084 0.00130
Ge4 -0.00196 0.00072 -0.00079
Ge5 0.00054 0.00089 0.00046
Ge6 0.00028 -0.00069 0.00162
Br1 -0.00041 0.00013 0.00095
Br2 -0.00044 -0.00133 0.00184
Br3 -0.00051 0.00029 0.00016
Br4 -0.00059 -0.00022 0.00124
Br5 0.00042 -0.00020 -0.00040
Br6 0.00046 -0.00025 -0.00038
Br7 0.00075 -0.00017 0.00027
Br8 0.00051 0.00014 -0.00008
Br9 -0.00049 -0.00045 0.00000
Br10 -0.00020 -0.00316 -0.00031
Br11 -0.00531 -0.00316 -0.00711
Br12 0.00586 -0.00230 0.00820
Br13 0.00009 0.00066 -0.00003
Br14 -0.00028 0.00051 0.00028
Br15 0.00000 0.00017 0.00004
Br16 -0.00010 -0.00076 -0.00049
Br17 0.00044 -0.00004 -0.00180
Br18 0.00037 -0.00141 -0.00179
Br19 0.00047 0.00035 -0.00004
Br20 0.00059 -0.00020 0.00008
Br21 0.00042 0.00021 -0.00068
Br22 0.00047 0.00013 -0.00058
Br23 0.00035 -0.00053 0.00031
Br24 0.00091 -0.00034 0.00028
Br25 0.00662 0.02312 0.00410
Br26 -0.00038 0.00316 -0.00079
Br27 -0.00059 -0.00041 0.00080
Br28 0.00037 -0.00035 0.00007
Br29 0.00019 0.00029 -0.00036
Br30 -0.00028 0.00034 -0.00022
Br31 0.00003 -0.00071 -0.00062
Br32 0.00018 0.00029 -0.00081
Ba1 -0.00002 -0.00093 0.00042
Ba2 -0.00091 -0.00022 0.00040
Ba3 0.00049 0.00119 -0.00032
Ba4 0.00013 -0.00044 -0.00008

Br25 moved by -0.00233 -0.00138 0.01475; energy -139035.558218
Ge1 -0.00186 0.00023 -0.00080
Ge2 0.05522 0.00313 0.05975
Ge3 -0.00016 -0.00079 0.00106
Ge4 -0.00197 0.00073 -0.00126
Ge5 -0.00063 0.00042 0.00215
Ge6 0.00007 -0.00032 0.00070
Br1 -0.00053 0.00023 0.00131
Br2 -0.00024 -0.00277 0.00455
Br3 -0.00074 0.00049 0.00037
Br4 -0.00037 -0.00031 0.00167
Br5 0.00043 -0.00022 -0.00034
Br6 0.00045 -0.00028 -0.00029
Br7 0.00075 -0.00007 0.00042
Br8 0.00051 0.00004 0.00007
Br9 -0.00020 -0.00059 -0.00010
Br10 0.00045 -0.00046 -0.00068
Br11 0.00530 0.00292 0.00315
Br12 0.00694 -0.00376 0.00520
Br13 0.00021 0.00061 0.00012
Br14 -0.00033 0.00048 0.00040
Br15 0.00018 0.00025 0.00003
Br16 0.00011 -0.00085 -0.00066
Br17 -0.00007 0.00143 -0.00031
Br18 0.00191 -0.00041 0.00045
Br19 0.00071 0.00026 0.00002
Br20 0.00011 -0.00058 -0.00029
Br21 0.00038 0.00022 -0.00066
Br22 0.00046 0.00014 -0.00044
Br23 0.00035 -0.00043 0.00045
Br24 0.00091 -0.00043 0.00042
Br25 -0.06322 -0.00029 -0.06957
Br26 -0.00637 0.00004 -0.00380
Br27 -0.00056 -0.00062 0.00072
Br28 -0.00039 0.00112 0.00030
Br29 0.00023 0.00028 -0.00031
Br30 -0.00034 0.00033 -0.00007
Br31 0.00014 -0.00077 -0.00044
Br32 0.00045 0.00020 -0.00018
Ba1 0.00039 -0.00066 -0.00049
Ba2 0.00231 -0.00067 -0.00250
Ba3 -0.00007 0.00042 -0.00003
Ba4 -0.00092 0.00129 -0.00012

Br25 moved by 0.00233 0.00138 -0.01475; energy -139035.558213
Ge1 -0.00195 0.00026 0.00034
Ge2 -0.05737 -0.00224 -0.05945
Ge3 -0.00020 -0.00092 0.00199
Ge4 -0.00196 0.00071 -0.00015
Ge5 0.00144 0.00029 -0.00126
Ge6 -0.00005 -0.00093 0.00226
Br1 -0.00038 0.00015 0.00059
Br2 -0.00081 0.00146 -0.00344
Br3 -0.00032 0.00037 0.00020
Br4 -0.00073 -0.00006 0.00073
Br5 0.00040 -0.00019 -0.00049
Br6 0.00050 -0.00023 -0.00054
Br7 0.00073 -0.00030 0.00007
Br8 0.00051 0.00028 -0.00028
Br9 -0.00071 -0.00053 0.00017
Br10 -0.00029 0.00024 0.00018
Br11 -0.00537 -0.00440 -0.00243
Br12 -0.00745 0.00347 -0.00466
Br13 -0.00010 0.00068 -0.00036
Br14 -0.00013 0.00054 0.00010
Br15 0.00011 0.00011 -0.00013
Br16 -0.00001 -0.00063 -0.00056
Br17 0.00062 -0.00049 -0.00203
Br18 -0.00120 -0.00054 -0.00477
Br19 0.00040 0.00033 -0.00018
Br20 0.00072 -0.00022 0.00008
Br21 0.00044 0.00018 -0.00074
Br22 0.00050 0.00011 -0.00074
Br23 0.00035 -0.00066 0.00013
Br24 0.00090 -0.00022 0.00011
Br25 0.06470 0.00151 0.07030
Br26 0.00642 0.00014 0.00292
Br27 0.00044 0.00151 0.00022
Br28 0.00030 -0.00032 0.00025
Br29 0.00018 0.00030 -0.00046
Br30 -0.00020 0.00035 -0.00033
Br31 0.00040 -0.00074 -0.00053
Br32 0.00047 0.00058 -0.00094
Ba1 -0.00026 -0.00101 0.00095
Ba2 -0.00238 0.00024 0.00267
Ba3 0.00066 0.00128 0.00001
Ba4 0.00069 -0.00047 0.00022

Br26 moved by 0.01500 0.00000 0.00000; energy -139035.557604
Ge1 -0.00193 0.00025 0.00001
Ge2 0.11517 0.00565 -0.06674
Ge3 -0.00017 -0.00081 0.00194
Ge4 -0.00196 0.00071 -0.00044
Ge5 -0.00192 0.00005 -0.00001
Ge6 0.00001 -0.00082 0.00167
Br1 -0.00046 0.00016 0.00067
Br2 -0.00086 -0.00060 0.00052
Br3 0.00008 0.00090 -0.00069
Br4 -0.00050 -0.00020 0.00109
Br5 0.00042 -0.00019 -0.00044
Br6 0.00048 -0.00023 -0.00047
Br7 0.00074 -0.00023 0.00017
Br8 0.00051 0.00021 -0.00017
Br9 0.00058 -0.00042 0.00060
Br10 0.00072 -0.00007 -0.00052
Br11 0.00081 -0.00186 -0.00304
Br12 0.00040 0.00142 -0.00367
Br13 0.00003 0.00067 -0.00019
Br14 -0.00024 0.00053 0.00024
Br15 0.00017 0.00014 -0.00027
Br16 -0.00002 -0.00069 -0.00065
Br17 -0.00007 0.00039 -0.00123
Br18 0.00690 -0.00156 -0.00541
Br19 0.00032 0.00026 -0.00024
Br20 0.00076 -0.00008 0.00017
Br21 0.00041 0.00020 -0.00072
Br22 0.00050 0.00012 -0.00066
Br23 0.00035 -0.00060 0.00020
Br24 0.00090 -0.00027 0.00018
Br25 0.01432 0.00095 -0.00405
Br26 -0.14129 -0.00683 0.07477
Br27 0.00052 0.00007 0.00107
Br28 0.00087 0.00114 0.00116
Br29 0.00017 0.00030 -0.00044
Br30 -0.00019 0.00033 -0.00032
Br31 0.00034 -0.00066 -0.00056
Br32 0.00049 0.00045 -0.00069
Ba1 0.00028 -0.00094 0.00059
Ba2 0.00235 0.00127 0.00666
Ba3 0.00018 0.00130 -0.00007
Ba4 -0.00019 -0.00038 -0.00004

Br26 moved by -0.01500 0.00000 0.00000; energy -139035.557632
Ge1 -0.00187 0.00025 -0.00045
Ge2 -0.10999 -0.00431 0.06258
Ge3 -0.00019 -0.00090 0.00112
Ge4 -0.00197 0.00073 -0.00095
Ge5 0.00271 0.00066 0.00082
Ge6 0.00001 -0.00043 0.00131
Br1 -0.00045 0.00022 0.00120
Br2 -0.00020 -0.00061 0.00044
Br3 -0.00113 -0.00004 0.00126
Br4 -0.00060 -0.00016 0.00130
Br5 0.00040 -0.00022 -0.00039
Br6 0.00048 -0.00027 -0.00037
Br7 0.00074 -0.00014 0.00030
Br8 0.00050 0.00011 -0.00004
Br9 -0.00146 -0.00071 -0.00051
Br10 -0.00056 -0.00013 0.00004
Br11 -0.00073 0.00043 0.00372
Br12 -0.00073 -0.00178 0.00425
Br13 0.00008 0.00063 -0.00006
Br14 -0.00022 0.00049 0.00026
Br15 0.00013 0.00022 0.00016
Br16 0.00011 -0.00078 -0.00058
Br17 0.00061 0.00051 -0.00111
Br18 -0.00634 0.00067 0.00117
Br19 0.00077 0.00033 0.00008
Br20 0.00007 -0.00072 -0.00038
Br21 0.00041 0.00021 -0.00068
Br22 0.00046 0.00013 -0.00052
Br23 0.00035 -0.00049 0.00037
Br24 0.00091 -0.00038 0.00034
Br25 -0.01440 0.00005 0.00433
Br26 0.13553 0.00668 -0.07073
Br27 -0.00067 0.00083 -0.00011
Br28 -0.00099 -0.00037 -0.00060
Br29 0.00023 0.00028 -0.00034
Br30 -0.00034 0.00035 -0.00008
Br31 0.00021 -0.00086 -0.00042
Br32 0.00043 0.00033 -0.00044
Ba1 -0.00016 -0.00073 -0.00011
Ba2 -0.00249 -0.00168 -0.00637
Ba3 0.00041 0.00040 0.00005
Ba4 -0.00003 0.00120 0.00012

Br26 moved by 0.00000 0.01500 0.00000; energy -139035.558515
Ge1 -0.00190 0.00025 -0.00010
Ge2 0.00349 0.01313 -0.00222
Ge3 -0.00043 -0.00081 0.00188
Ge4 -0.00198 0.00072 -0.00057
Ge5 0.00040 0.00015 0.00036
Ge6 -0.00019 -0.00063 0.00149
Br1 -0.00050 0.00019 0.00103
Br2 -0.00043 -0.00048 0.00049
Br3 -0.00050 0.00056 0.00034
Br4 -0.00052 -0.00013 0.00113
Br5 0.00040 -0.00021 -0.00044
Br6 0.00049 -0.00026 -0.00048
Br7 0.00073 -0.00021 0.00020
Br8 0.00050 0.00018 -0.00014
Br9 -0.00033 0.00221 0.00011
Br10 0.00007 -0.00029 -0.00019
Br11 -0.00542 0.00096 0.00728
Br12 0.00534 0.00281 -0.00769
Br13 0.00003 0.00064 -0.00019
Br14 -0.00019 0.00051 0.00023
Br15 0.00041 0.00024 -0.00034
Br16 0.00026 -0.00075 -0.00078
Br17 0.00044 0.00071 -0.00072
Br18 0.00020 -0.00034 -0.00277
Br19 0.00073 0.00020 -0.00017
Br20 0.00028 -0.00054 -0.00020
Br21 0.00041 0.00020 -0.00072
Br22 0.00048 0.00012 -0.00061
Br23 0.00035 -0.00057 0.00026
Br24 0.00090 -0.00031 0.00023
Br25 0.00096 -0.00259 0.00004
Br26 -0.00632 -0.01896 0.00203
Br27 -0.00050 0.00110 0.00024
Br28 0.00053 0.00118 0.00075
Br29 0.00022 0.00029 -0.00041
Br30 -0.00027 0.00033 -0.00018
Br31 0.00043 -0.00077 -0.00043
Br32 0.00059 0.00043 -0.00054
Ba1 -0.00001 -0.00077 0.00016
Ba2 0.00075 -0.00014 0.00110
Ba3 0.00040 0.00044 0.00047
Ba4 -0.00030 0.00118 0.00008

Br26 moved by 0.00000 -0.01500 0.00000; energy -139035.558512
Ge1 -0.00191 0.00025 -0.00036
Ge2 -0.00441 -0.01206 0.00349
Ge3 0.00008 -0.00090 0.00116
Ge4 -0.00196 0.00072 -0.00084
Ge5 0.00040 0.00055 0.00050
Ge6 0.00021 -0.00061 0.00147
Br1 -0.00042 0.00019 0.00086
Br2 -0.00061 -0.00074 0.00047
Br3 -0.00056 0.00029 0.00022
Br4 -0.00057 -0.00024 0.00127
Br5 0.00043 -0.00020 -0.00038
Br6 0.00046 -0.00025 -0.00035
Br7 0.00075 -0.00016 0.00028
Br8 0.00051 0.00013 -0.00007
Br9 -0.00060 -0.00336 -0.00003
Br10 0.00008 0.00008 -0.00030
Br11 0.00549 -0.00232 -0.00656
Br12 -0.00563 -0.00320 0.00824
Br13 0.00007 0.00065 -0.00005
Br14 -0.00027 0.00051 0.00028
Br15 -0.00011 0.00012 0.00024
Br16 -0.00016 -0.00073 -0.00044
Br17 0.00012 0.00023 -0.00162
Br18 0.00043 -0.00056 -0.00163
Br19 0.00037 0.00039 0.00001
Br20 0.00055 -0.00026 0.00000
Br21 0.00042 0.00021 -0.00068
Br22 0.00047 0.00013 -0.00056
Br23 0.00035 -0.00052 0.00032
Br24 0.00091 -0.00035 0.00030
Br25 -0.00169 0.00355 0.00030
Br26 0.00723 0.01914 -0.00322
Br27 0.00035 -0.00022 0.00071
Br28 -0.00065 -0.00038 -0.00020
Br29 0.00019 0.00029 -0.00036
Br30 -0.00027 0.00035 -0.00022
Br31 0.00012 -0.00074 -0.00054
Br32 0.00032 0.00035 -0.00058
Ba1 0.00014 -0.00090 0.00031
Ba2 -0.00089 -0.00032 -0.00097
Ba3 0.00020 0.00127 -0.00051
Ba4 0.00008 -0.00038 0.00001

Br26 moved by -0.00233 -0.00138 0.01475; energy -139035.557891
Ge1 -0.00187 0.00025 -0.00135
Ge2 -0.07576 -0.00444 0.06895
Ge3 -0.00016 -0.00125 0.00001
Ge4 -0.00194 0.00076 -0.00186
Ge5 0.00189 0.00052 0.00283
Ge6 0.00005 -0.00062 0.00048
Br1 -0.00063 -0.00013 0.00199
Br2 0.00020 -0.00094 0.00068
Br3 -0.00140 -0.00027 0.00129
Br4 -0.00052 -0.00023 0.00169
Br5 0.00041 -0.00025 -0.00028
Br6 0.00043 -0.00031 -0.00015
Br7 0.00075 0.00002 0.00056
Br8 0.00050 -0.00006 0.00021
Br9 -0.00102 -0.00094 -0.00054
Br10 -0.00031 -0.00014 -0.00050
Br11 -0.00657 0.00344 0.00510
Br12 -0.00786 -0.00612 0.00758
Br13 0.00021 0.00066 0.00017
Br14 -0.00033 0.00051 0.00045
Br15 0.00007 0.00048 0.00062
Br16 0.00016 -0.00082 -0.00040
Br17 0.00083 0.00132 -0.00119
Br18 -0.00480 0.00003 0.00120
Br19 0.00125 0.00055 0.00030
Br20 -0.00013 -0.00033 0.00001
Br21 0.00044 0.00022 -0.00053
Br22 0.00041 0.00014 -0.00029
Br23 0.00035 -0.00031 0.00064
Br24 0.00091 -0.00055 0.00061
Br25 0.00063 0.00104 -0.00195
Br26 0.09126 0.00537 -0.08792
Br27 0.00022 -0.00053 0.00022
Br28 0.00020 0.00141 0.00011
Br29 0.00038 0.00031 -0.00010
Br30 -0.00053 0.00039 0.00020
Br31 0.00013 -0.00058 -0.00044
Br32 0.00037 0.00019 -0.00032
Ba1 -0.00006 -0.00072 -0.00063
Ba2 0.00185 0.00015 0.00235
Ba3 0.00033 0.00053 -0.00034
Ba4 -0.00032 0.00126 0.00050

Br26 moved by 0.00233 0.00138 -0.01475; energy -139035.557891
Ge1 -0.00193 0.00024 0.00090
Ge2 0.08013 0.00558 -0.07041
Ge3 -0.00020 -0.00045 0.00305
Ge4 -0.00199 0.00068 0.00046
Ge5 -0.00110 0.00018 -0.00195
Ge6 -0.00003 -0.00063 0.00248
Br1 -0.00029 0.00050 -0.00009
Br2 -0.00124 -0.00029 0.00028
Br3 0.00032 0.00111 -0.00069
Br4 -0.00058 -0.00014 0.00070
Br5 0.00041 -0.00016 -0.00055
Br6 0.00053 -0.00019 -0.00068
Br7 0.00073 -0.00039 -0.00007
Br8 0.00051 0.00038 -0.00042
Br9 0.00012 -0.00018 0.00062
Br10 0.00048 -0.00006 0.00001
Br11 0.00681 -0.00498 -0.00448
Br12 0.00774 0.00595 -0.00715
Br13 -0.00010 0.00063 -0.00042
Br14 -0.00013 0.00051 0.00005
Br15 0.00023 -0.00012 -0.00073
Br16 -0.00006 -0.00066 -0.00082
Br17 -0.00027 -0.00040 -0.00117
Br18 0.00535 -0.00097 -0.00550
Br19 -0.00013 0.00004 -0.00046
Br20 0.00095 -0.00047 -0.00022
Br21 0.00038 0.00019 -0.00086
Br22 0.00055 0.00010 -0.00088
Br23 0.00035 -0.00078 -0.00006
Br24 0.00090 -0.00010 -0.00009
Br25 -0.00129 -0.00007 0.00232
Br26 -0.09615 -0.00536 0.08902
Br27 -0.00037 0.00140 0.00073
Br28 -0.00031 -0.00060 0.00045
Br29 0.00003 0.00026 -0.00068
Br30 -0.00001 0.00029 -0.00060
Br31 0.00042 -0.00093 -0.00053
Br32 0.00054 0.00059 -0.00080
Ba1 0.00018 -0.00094 0.00111
Ba2 -0.00184 -0.00052 -0.00180
Ba3 0.00026 0.00116 0.00033
Ba4 0.00010 -0.00041 -0.00039

Br27 moved by 0.01500 0.00000 0.00000; energy -139035.558498
Ge1 -0.00191 0.00029 -0.00013
Ge2 -0.00038 0.00089 -0.00018
Ge3 0.00002 -0.00277 0.00232
Ge4 -0.00197 0.00074 -0.00060
Ge5 0.01307 0.00184 0.00077
Ge6 0.00016 -0.00193 0.00099
Br1 -0.00041 0.00020 0.00093
Br2 -0.00043 -0.00072 0.00027
Br3 -0.00063 0.00056 0.00056
Br4 -0.00057 -0.00020 0.00111
Br5 0.00041 -0.00020 -0.00043
Br6 0.00049 -0.00025 -0.00044
Br7 0.00074 -0.00022 0.00020
Br8 0.00051 0.00017 -0.00012
Br9 0.00039 0.00516 0.00695
Br10 0.00111 -0.00599 -0.00776
Br11 -0.00009 -0.00072 0.00045
Br12 0.00355 -0.00085 0.00067
Br13 0.00009 0.00078 -0.00006
Br14 -0.00020 0.00078 0.00021
Br15 0.00177 -0.00069 0.00281
Br16 0.00005 0.00020 -0.00106
Br17 0.00137 0.00062 -0.00136
Br18 0.00025 -0.00043 -0.00220
Br19 0.00058 0.00028 -0.00008
Br20 0.00040 -0.00038 -0.00016
Br21 0.00041 0.00020 -0.00071
Br22 0.00048 0.00011 -0.00062
Br23 0.00035 -0.00056 0.00025
Br24 0.00091 -0.00032 0.00023
Br25 0.00058 0.00100 -0.00015
Br26 0.00063 -0.00035 -0.00009
Br27 -0.02099 0.00039 -0.00209
Br28 -0.00226 -0.00005 0.00029
Br29 0.00010 0.00052 -0.00053
Br30 -0.00017 0.00049 -0.00031
Br31 0.00053 -0.00012 -0.00025
Br32 0.00046 0.00155 -0.00095
Ba1 -0.00004 -0.00079 0.00032
Ba2 -0.00020 -0.00028 0.00006
Ba3 0.00042 0.00081 0.00005
Ba4 0.00047 0.00022 0.00082

Br27 moved by -0.01500 0.00000 0.00000; energy -139035.558500
Ge1 -0.00190 0.00021 -0.00032
Ge2 0.00021 0.00023 0.00092
Ge3 -0.00037 0.00107 0.00073
Ge4 -0.00196 0.00070 -0.00080
Ge5 -0.01231 -0.00192 -0.00050
Ge6 -0.00013 0.00068 0.00198
Br1 -0.00050 0.00017 0.00096
Br2 -0.00061 -0.00050 0.00070
Br3 -0.00042 0.00030 0.00000
Br4 -0.00053 -0.00017 0.00128
Br5 0.00042 -0.00020 -0.00040
Br6 0.00047 -0.00025 -0.00039
Br7 0.00074 -0.00015 0.00028
Br8 0.00051 0.00015 -0.00009
Br9 -0.00128 -0.00626 -0.00677
Br10 -0.00097 0.00582 0.00737
Br11 0.00013 -0.00064 0.00034
Br12 -0.00382 0.00038 0.00000
Br13 0.00002 0.00051 -0.00018
Br14 -0.00025 0.00025 0.00028
Br15 -0.00150 0.00107 -0.00299
Br16 0.00004 -0.00168 -0.00017
Br17 -0.00081 0.00030 -0.00100
Br18 0.00042 -0.00052 -0.00221
Br19 0.00052 0.00031 -0.00009
Br20 0.00044 -0.00041 -0.00005
Br21 0.00041 0.00021 -0.00069
Br22 0.00047 0.00013 -0.00056
Br23 0.00035 -0.00053 0.00033
Br24 0.00090 -0.00033 0.00029
Br25 -0.00126 -0.00005 0.00048
Br26 -0.00056 0.00050 -0.00080
Br27 0.02085 0.00125 0.00353
Br28 0.00216 0.00080 0.00028
Br29 0.00031 0.00006 -0.00024
Br30 -0.00037 0.00019 -0.00009
Br31 0.00001 -0.00140 -0.00073
Br32 0.00045 -0.00075 -0.00018
Ba1 0.00016 -0.00087 0.00016
Ba2 0.00009 -0.00015 0.00013
Ba3 0.00017 0.00089 -0.00008
Ba4 -0.00068 0.00059 -0.00073

Br27 moved by 0.00000 0.01500 0.00000; energy -139035.557626
Ge1 -0.00185 0.00024 -0.00122
Ge2 -0.00022 -0.00244 0.00183
Ge3 -0.00134 -0.00065 -0.00058
Ge4 -0.00195 0.00073 -0.00168
Ge5 0.00148 0.11798 0.07521
Ge6 -0.00041 -0.00064 0.00079
Br1 -0.00045 0.00029 0.00146
Br2 -0.00055 -0.00032 0.00068
Br3 -0.00053 0.00079 0.00076
Br4 -0.00053 -0.00016 0.00171
Br5 0.00044 -0.00023 -0.00027
Br6 0.00042 -0.00028 -0.00017
Br7 0.00073 0.00000 0.00052
Br8 0.00049 -0.00004 0.00018
Br9 0.00090 0.00197 0.00437
Br10 -0.00144 0.00247 0.00467
Br11 -0.00001 -0.00003 0.00049
Br12 -0.00078 0.00118 -0.00067
Br13 0.00019 0.00065 0.00007
Br14 -0.00036 0.00058 0.00056
Br15 -0.00079 0.00088 -0.00149
Br16 0.00125 0.00030 0.00110
Br17 0.00038 -0.00056 0.00058
Br18 0.00031 -0.00080 -0.00249
Br19 0.00070 0.00007 0.00037
Br20 0.00035 -0.00055 0.00015
Br21 0.00044 0.00022 -0.00055
Br22 0.00041 0.00015 -0.00032
Br23 0.00034 -0.00035 0.00057
Br24 0.00091 -0.00051 0.00055
Br25 0.00041 0.00132 -0.00072
Br26 -0.00033 0.00074 -0.00143
Br27 -0.00049 -0.13891 -0.08202
Br28 -0.00037 0.01400 0.00179
Br29 0.00034 0.00025 -0.00027
Br30 -0.00026 0.00035 0.00003
Br31 0.00092 -0.00079 -0.00071
Br32 0.00139 0.00125 -0.00130
Ba1 0.00004 -0.00116 -0.00090
Ba2 0.00021 0.00046 0.00023
Ba3 0.00024 0.00083 -0.00056
Ba4 -0.00059 0.00072 -0.00133

Br27 moved by 0.00000 -0.01500 0.00000; energy -139035.557645
Ge1 -0.00196 0.00026 0.00076
Ge2 0.00004 0.00353 -0.00105
Ge3 0.00098 -0.00114 0.00362
Ge4 -0.00199 0.00072 0.00028
Ge5 -0.00061 -0.11129 -0.06910
Ge6 0.00043 -0.00053 0.00217
Br1 -0.00047 0.00008 0.00044
Br2 -0.00050 -0.00090 0.00029
Br3 -0.00052 0.00007 -0.00019
Br4 -0.00057 -0.00021 0.00069
Br5 0.00039 -0.00018 -0.00056
Br6 0.00053 -0.00022 -0.00066
Br7 0.00075 -0.00037 -0.00003
Br8 0.00053 0.00035 -0.00039
Br9 -0.00174 -0.00310 -0.00418
Br10 0.00154 -0.00267 -0.00506
Br11 0.00005 -0.00132 0.00030
Br12 0.00044 -0.00158 0.00133
Br13 -0.00008 0.00063 -0.00032
Br14 -0.00010 0.00043 -0.00006
Br15 0.00109 -0.00051 0.00140
Br16 -0.00118 -0.00177 -0.00239
Br17 0.00018 0.00149 -0.00293
Br18 0.00036 -0.00015 -0.00192
Br19 0.00040 0.00053 -0.00053
Br20 0.00049 -0.00025 -0.00036
Br21 0.00039 0.00018 -0.00085
Br22 0.00055 0.00010 -0.00086
Br23 0.00035 -0.00074 0.00000
Br24 0.00090 -0.00015 -0.00002
Br25 -0.00110 -0.00037 0.00105
Br26 0.00042 -0.00058 0.00053
Br27 0.00032 0.13337 0.07756
Br28 0.00026 -0.01270 -0.00119
Br29 0.00007 0.00034 -0.00050
Br30 -0.00027 0.00034 -0.00043
Br31 -0.00038 -0.00076 -0.00028
Br32 -0.00045 -0.00050 0.00016
Ba1 0.00008 -0.00051 0.00136
Ba2 -0.00032 -0.00089 -0.00005
Ba3 0.00035 0.00087 0.00053
Ba4 0.00037 0.00009 0.00142

Br27 moved by -0.00233 -0.00138 0.01475; energy -139035.558194
Ge1 -0.00186 0.00023 -0.00134
Ge2 -0.00014 -0.00087 0.00270
Ge3 0.00000 -0.00209 0.00046
Ge4 -0.00194 0.00074 -0.00178
Ge5 -0.00137 0.05912 0.05752
Ge6 -0.00073 0.00064 0.00083
Br1 -0.00045 0.00029 0.00151
Br2 -0.00057 -0.00034 0.00084
Br3 -0.00052 0.00069 0.00074
Br4 -0.00052 -0.00018 0.00178
Br5 0.00044 -0.00023 -0.00025
Br6 0.00042 -0.00028 -0.00014
Br7 0.00074 0.00001 0.00058
Br8 0.00050 -0.00006 0.00021
Br9 0.00350 0.00643 0.00368
Br10 -0.00399 0.00826 0.00629
Br11 0.00009 -0.00062 0.00006
Br12 -0.00094 0.00074 -0.00057
Br13 0.00030 0.00056 0.00010
Br14 -0.00061 0.00018 0.00089
Br15 0.00274 -0.00110 0.00345
Br16 0.00032 -0.00017 0.00016
Br17 0.00013 -0.00053 0.00016
Br18 0.00034 -0.00079 -0.00255
Br19 0.00065 0.00012 0.00035
Br20 0.00038 -0.00052 0.00019
Br21 0.00043 0.00023 -0.00055
Br22 0.00041 0.00015 -0.00029
Br23 0.00034 -0.00033 0.00058
Br24 0.00091 -0.00053 0.00056
Br25 -0.00125 -0.00001 0.00041
Br26 0.00056 -0.00015 -0.00059
Br27 0.00046 -0.06668 -0.06934
Br28 0.00021 -0.00203 -0.00284
Br29 0.00033 0.00041 -0.00018
Br30 -0.00045 0.00041 -0.00014
Br31 0.00042 -0.00106 -0.00068
Br32 0.00084 -0.00141 0.00037
Ba1 0.00005 -0.00108 -0.00092
Ba2 0.00019 0.00027 0.00005
Ba3 0.00021 0.00084 -0.00072
Ba4 -0.00055 0.00074 -0.00160

Br27 moved by 0.00233 0.00138 -0.01475; energy -139035.558182
Ge1 -0.00195 0.00027 0.00090
Ge2 -0.00005 0.00199 -0.00201
Ge3 -0.00036 0.00037 0.00260
Ge4 -0.00199 0.00070 0.00039
Ge5 0.00235 -0.05623 -0.05615
Ge6 0.00078 -0.00189 0.00214
Br1 -0.00047 0.00009 0.00038
Br2 -0.00048 -0.00087 0.00013
Br3 -0.00054 0.00017 -0.00017
Br4 -0.00057 -0.00018 0.00061
Br5 0.00038 -0.00017 -0.00058
Br6 0.00054 -0.00022 -0.00070
Br7 0.00074 -0.00039 -0.00010
Br8 0.00051 0.00037 -0.00042
Br9 -0.00428 -0.00745 -0.00353
Br10 0.00399 -0.00829 -0.00663
Br11 -0.00005 -0.00073 0.00074
Br12 0.00060 -0.00118 0.00126
Br13 -0.00020 0.00073 -0.00035
Br14 0.00016 0.00085 -0.00041
Br15 -0.00253 0.00151 -0.00363
Br16 -0.00024 -0.00132 -0.00142
Br17 0.00043 0.00145 -0.00252
Br18 0.00033 -0.00016 -0.00187
Br19 0.00045 0.00047 -0.00052
Br20 0.00046 -0.00028 -0.00039
Br21 0.00039 0.00018 -0.00085
Br22 0.00055 0.00009 -0.00089
Br23 0.00035 -0.00076 -0.00001
Br24 0.00090 -0.00012 -0.00005
Br25 0.00057 0.00095 -0.00006
Br26 -0.00049 0.00030 -0.00030
Br27 -0.00064 0.06508 0.06973
Br28 -0.00032 0.00279 0.00339
Br29 0.00008 0.00017 -0.00059
Br30 -0.00008 0.00027 -0.00026
Br31 0.00011 -0.00046 -0.00030
Br32 0.00008 0.00224 -0.00152
Ba1 0.00007 -0.00058 0.00140
Ba2 -0.00030 -0.00070 0.00016
Ba3 0.00038 0.00086 0.00070
Ba4 0.00033 0.00008 0.00170

Br28 moved by 0.01500 0.00000 0.00000; energy -139035.558503
Ge1 -0.00190 0.00027 -0.00035
Ge2 -0.00037 0.00086 0.00084
Ge3 -0.00003 -0.00212 0.00197
Ge4 -0.00197 0.00076 -0.00081
Ge5 0.01326 -0.00022 0.00205
Ge6 0.00019 -0.00251 0.00069
Br1 -0.00043 0.00020 0.00103
Br2 -0.00047 -0.00065 0.00045
Br3 -0.00056 0.00051 0.00046
Br4 -0.00055 -0.00021 0.00122
Br5 0.00041 -0.00021 -0.00040
Br6 0.00047 -0.00026 -0.00038
Br7 0.00074 -0.00018 0.00028
Br8 0.00051 0.00014 -0.00006
Br9 -0.00024 -0.00617 0.00610
Br10 0.00038 0.00521 -0.00719
Br11 0.00380 -0.00120 0.00010
Br12 -0.00028 -0.00025 0.00028
Br13 0.00015 0.00080 0.00000
Br14 -0.00034 0.00073 0.00040
Br15 0.00010 0.00119 0.00023
Br16 0.00028 -0.00011 -0.00084
Br17 0.00209 0.00061 -0.00118
Br18 0.00019 -0.00050 -0.00217
Br19 0.00060 0.00025 0.00003
Br20 0.00041 -0.00038 -0.00010
Br21 0.00042 0.00020 -0.00068
Br22 0.00047 0.00012 -0.00056
Br23 0.00035 -0.00053 0.00031
Br24 0.00091 -0.00036 0.00030
Br25 0.00025 0.00007 -0.00014
Br26 0.00097 0.00069 0.00002
Br27 -0.00228 0.00015 0.00037
Br28 -0.02038 0.00213 0.00116
Br29 0.00021 0.00054 -0.00036
Br30 -0.00023 0.00047 -0.00026
Br31 0.00030 0.00022 -0.00007
Br32 0.00196 -0.00044 -0.00328
Ba1 0.00003 -0.00083 0.00012
Ba2 -0.00014 -0.00019 -0.00009
Ba3 0.00034 0.00085 -0.00012
Ba4 0.00039 0.00036 0.00061

Br28 moved by -0.01500 0.00000 0.00000; energy -139035.558504
Ge1 -0.00191 0.00023 -0.00010
Ge2 0.00018 0.00025 -0.00010
Ge3 -0.00034 0.00041 0.00108
Ge4 -0.00196 0.00068 -0.00058
Ge5 -0.01248 0.00170 -0.00177
Ge6 -0.00017 0.00126 0.00228
Br1 -0.00048 0.00017 0.00086
Br2 -0.00057 -0.00057 0.00051
Br3 -0.00050 0.00034 0.00011
Br4 -0.00055 -0.00016 0.00117
Br5 0.00041 -0.00019 -0.00043
Br6 0.00048 -0.00024 -0.00045
Br7 0.00074 -0.00020 0.00021
Br8 0.00051 0.00018 -0.00016
Br9 -0.00064 0.00500 -0.00592
Br10 -0.00024 -0.00545 0.00679
Br11 -0.00382 -0.00011 0.00070
Br12 -0.00006 -0.00018 0.00039
Br13 -0.00005 0.00050 -0.00024
Br14 -0.00012 0.00029 0.00010
Br15 0.00021 -0.00084 -0.00035
Br16 -0.00018 -0.00136 -0.00039
Br17 -0.00153 0.00032 -0.00119
Br18 0.00048 -0.00045 -0.00224
Br19 0.00050 0.00035 -0.00019
Br20 0.00043 -0.00041 -0.00011
Br21 0.00041 0.00020 -0.00072
Br22 0.00049 0.00012 -0.00062
Br23 0.00035 -0.00056 0.00027
Br24 0.00090 -0.00029 0.00022
Br25 -0.00092 0.00091 0.00046
Br26 -0.00090 -0.00050 -0.00090
Br27 0.00214 0.00078 0.00060
Br28 0.02033 -0.00211 -0.00013
Br29 0.00019 0.00004 -0.00042
Br30 -0.00030 0.00021 -0.00014
Br31 0.00025 -0.00173 -0.00091
Br32 -0.00103 0.00120 0.00210
Ba1 0.00009 -0.00083 0.00036
Ba2 0.00003 -0.00025 0.00028
Ba3 0.00025 0.00086 0.00009
Ba4 -0.00060 0.00046 -0.00052

Br28 moved by 0.00000 0.01500 0.00000; energy -139035.557644
Ge1 -0.00194 0.00026 0.00080
Ge2 -0.00006 -0.00241 -0.00104
Ge3 -0.00062 -0.00097 0.00223
Ge4 -0.00196 0.00071 0.00034
Ge5 -0.00190 0.11390 -0.06845
Ge6 -0.00112 -0.00022 0.00360
Br1 -0.00045 0.00008 0.00045
Br2 -0.00054 -0.00086 0.00033
Br3 -0.00054 0.00011 -0.00001
Br4 -0.00057 -0.00022 0.00067
Br5 0.00038 -0.00018 -0.00058
Br6 0.00054 -0.00022 -0.00069
Br7 0.00072 -0.00037 -0.00005
Br8 0.00050 0.00036 -0.00040
Br9 -0.00102 0.00143 -0.00346
Br10 0.00112 0.00207 -0.00495
Br11 -0.00053 0.00069 0.00141
Br12 -0.00020 0.00044 0.00022
Br13 0.00005 0.00063 -0.00036
Br14 -0.00008 0.00046 0.00012
Br15 0.00097 0.00093 0.00054
Br16 0.00072 -0.00068 -0.00040
Br17 0.00015 0.00135 -0.00366
Br18 0.00033 -0.00003 -0.00194
Br19 0.00038 0.00058 -0.00058
Br20 0.00050 -0.00024 -0.00039
Br21 0.00039 0.00018 -0.00084
Br22 0.00055 0.00010 -0.00087
Br23 0.00033 -0.00075 -0.00001
Br24 0.00088 -0.00013 -0.00003
Br25 -0.00089 0.00123 0.00088
Br26 0.00080 0.00087 0.00077
Br27 -0.00049 0.01354 -0.00078
Br28 0.00197 -0.13431 0.07637
Br29 0.00005 0.00038 -0.00072
Br30 -0.00012 0.00035 -0.00041
Br31 0.00152 0.00018 -0.00232
Br32 -0.00039 0.00107 0.00079
Ba1 0.00004 -0.00036 0.00147
Ba2 -0.00033 -0.00110 -0.00010
Ba3 0.00038 0.00078 0.00055
Ba4 0.00052 0.00039 0.00151

Br28 moved by 0.00000 -0.01500 0.00000; energy -139035.557598
Ge1 -0.00187 0.00024 -0.00125
Ge2 -0.00012 0.00355 0.00181
Ge3 0.00027 -0.00081 0.00082
Ge4 -0.00198 0.00073 -0.00174
Ge5 0.00287 -0.11940 0.07457
Ge6 0.00115 -0.00094 -0.00064
Br1 -0.00046 0.00030 0.00144
Br2 -0.00051 -0.00036 0.00064
Br3 -0.00051 0.00075 0.00058
Br4 -0.00052 -0.00015 0.00172
Br5 0.00045 -0.00023 -0.00025
Br6 0.00042 -0.00028 -0.00014
Br7 0.00075 0.00000 0.00054
Br8 0.00051 -0.00004 0.00019
Br9 0.00018 -0.00256 0.00364
Br10 -0.00104 -0.00229 0.00458
Br11 0.00058 -0.00207 -0.00062
Br12 -0.00014 -0.00087 0.00044
Br13 0.00005 0.00066 0.00012
Br14 -0.00037 0.00056 0.00038
Br15 -0.00070 -0.00054 -0.00066
Br16 -0.00061 -0.00076 -0.00084
Br17 0.00040 -0.00043 0.00131
Br18 0.00034 -0.00092 -0.00247
Br19 0.00072 0.00002 0.00042
Br20 0.00033 -0.00056 0.00019
Br21 0.00043 0.00022 -0.00055
Br22 0.00041 0.00015 -0.00030
Br23 0.00036 -0.00035 0.00058
Br24 0.00093 -0.00052 0.00056
Br25 0.00019 -0.00026 -0.00056
Br26 -0.00071 -0.00069 -0.00165
Br27 0.00036 -0.01317 0.00177
Br28 -0.00226 0.14176 -0.08124
Br29 0.00035 0.00021 -0.00005
Br30 -0.00042 0.00034 0.00001
Br31 -0.00094 -0.00170 0.00129
Br32 0.00131 -0.00031 -0.00190
Ba1 0.00009 -0.00131 -0.00100
Ba2 0.00022 0.00066 0.00029
Ba3 0.00022 0.00092 -0.00059
Ba4 -0.00073 0.00043 -0.00142

Br28 moved by -0.00233 -0.00138 0.01475; energy -139035.557988
Ge1 -0.00186 0.00023 -0.00149
Ge2 -0.00019 0.00240 0.00281
Ge3 0.00054 -0.00166 0.00057
Ge4 -0.00196 0.00073 -0.00200
Ge5 0.00119 -0.08027 0.06934
Ge6 0.00003 0.00110 0.00016
Br1 -0.00046 0.00031 0.00157
Br2 -0.00050 -0.00033 0.00067
Br3 -0.00048 0.00074 0.00059
Br4 -0.00051 -0.00014 0.00186
Br5 0.00045 -0.00023 -0.00022
Br6 0.00040 -0.00029 -0.00009
Br7 0.00076 0.00005 0.00060
Br8 0.00051 -0.00009 0.00023
Br9 0.00214 -0.00701 0.00325
Br10 -0.00329 -0.00842 0.00623
Br11 -0.00024 -0.00172 -0.00062
Br12 -0.00020 -0.00037 0.00003
Br13 0.00021 0.00054 -0.00004
Br14 -0.00037 0.00032 0.00046
Br15 -0.00043 0.00136 0.00054
Br16 -0.00027 -0.00066 -0.00075
Br17 0.00017 -0.00031 0.00180
Br18 0.00034 -0.00100 -0.00253
Br19 0.00074 0.00000 0.00049
Br20 0.00032 -0.00057 0.00026
Br21 0.00044 0.00023 -0.00052
Br22 0.00039 0.00016 -0.00023
Br23 0.00035 -0.00030 0.00066
Br24 0.00093 -0.00056 0.00065
Br25 -0.00076 0.00069 0.00013
Br26 0.00068 0.00039 -0.00062
Br27 0.00032 0.00074 -0.00237
Br28 0.00340 0.09236 -0.08194
Br29 0.00058 0.00049 0.00026
Br30 -0.00054 0.00039 0.00008
Br31 -0.00025 -0.00180 0.00052
Br32 -0.00227 0.00172 0.00339
Ba1 0.00008 -0.00137 -0.00125
Ba2 0.00026 0.00079 0.00007
Ba3 0.00020 0.00094 -0.00077
Ba4 -0.00085 0.00042 -0.00183

Br28 moved by 0.00233 0.00138 -0.01475; energy -139035.557991
Ge1 -0.00195 0.00027 0.00104
Ge2 0.00000 -0.00127 -0.00212
Ge3 -0.00091 -0.00006 0.00248
Ge4 -0.00198 0.00071 0.00061
Ge5 -0.00012 0.07705 -0.06697
Ge6 0.00000 -0.00237 0.00279
Br1 -0.00045 0.00007 0.00032
Br2 -0.00055 -0.00089 0.00029
Br3 -0.00058 0.00012 -0.00002
Br4 -0.00058 -0.00022 0.00053
Br5 0.00037 -0.00017 -0.00061
Br6 0.00055 -0.00022 -0.00075
Br7 0.00072 -0.00043 -0.00012
Br8 0.00051 0.00041 -0.00045
Br9 -0.00291 0.00576 -0.00307
Br10 0.00325 0.00799 -0.00651
Br11 0.00029 0.00037 0.00143
Br12 -0.00014 -0.00007 0.00064
Br13 -0.00011 0.00075 -0.00020
Br14 -0.00010 0.00070 0.00005
Br15 0.00073 -0.00100 -0.00066
Br16 0.00038 -0.00080 -0.00048
Br17 0.00038 0.00123 -0.00415
Br18 0.00033 0.00004 -0.00189
Br19 0.00037 0.00060 -0.00066
Br20 0.00051 -0.00023 -0.00047
Br21 0.00038 0.00018 -0.00088
Br22 0.00057 0.00009 -0.00095
Br23 0.00035 -0.00080 -0.00008
Br24 0.00088 -0.00009 -0.00013
Br25 0.00009 0.00029 0.00020
Br26 -0.00062 -0.00021 -0.00027
Br27 -0.00046 0.00017 0.00332
Br28 -0.00383 -0.08726 0.08088
Br29 -0.00018 0.00009 -0.00105
Br30 0.00001 0.00029 -0.00049
Br31 0.00082 0.00032 -0.00153
Br32 0.00328 -0.00101 -0.00461
Ba1 0.00004 -0.00030 0.00172
Ba2 -0.00037 -0.00122 0.00013
Ba3 0.00039 0.00076 0.00075
Ba4 0.00063 0.00040 0.00192

Br29 moved by 0.01500 0.00000 0.00000; energy -139035.557578
Ge1 -0.00227 0.00030 -0.00130
Ge2 -0.00005 0.00030 -0.00020
Ge3 0.12027 0.00250 0.07817
Ge4 -0.00268 0.00076 -0.00125
Ge5 0.00046 0.00040 -0.00037
Ge6 -0.00239 -0.00058 0.00225
Br1 -0.00045 0.00022 0.00129
Br2 -0.00051 -0.00062 0.00069
Br3 -0.00051 0.00045 0.00050
Br4 -0.00055 -0.00019 0.00152
Br5 0.00051 -0.00023 -0.00030
Br6 0.00064 -0.00027 -0.00037
Br7 0.00184 -0.00082 -0.00015
Br8 0.00161 0.00069 -0.00041
Br9 -0.00041 -0.00055 0.00020
Br10 0.00006 -0.00007 -0.00010
Br11 0.00004 -0.00051 0.00068
Br12 -0.00009 -0.00018 0.00051
Br13 0.00076 0.00065 0.00010
Br14 0.00089 0.00072 -0.00040
Br15 0.00151 0.00298 0.00480
Br16 0.00223 -0.00347 0.00468
Br17 0.00029 0.00043 -0.00081
Br18 0.00034 -0.00046 -0.00187
Br19 0.00057 0.00027 0.00014
Br20 0.00043 -0.00039 0.00011
Br21 0.00038 0.00021 -0.00075
Br22 0.00048 0.00012 -0.00036
Br23 0.00157 -0.00099 0.00124
Br24 0.00267 0.00045 0.00176
Br25 -0.00038 0.00050 0.00018
Br26 0.00000 0.00010 -0.00027
Br27 -0.00018 0.00057 0.00060
Br28 -0.00004 0.00026 0.00066
Br29 -0.14502 -0.00404 -0.08818
Br30 0.01555 0.00080 0.00167
Br31 0.00115 -0.00031 -0.00139
Br32 0.00119 -0.00019 -0.00140
Ba1 0.00004 -0.00092 -0.00032
Ba2 -0.00008 -0.00013 -0.00046
Ba3 0.00026 0.00091 -0.00062
Ba4 -0.00014 0.00034 -0.00051

Br29 moved by -0.01500 0.00000 0.00000; energy -139035.557604
Ge1 -0.00155 0.00019 0.00080
Ge2 -0.00013 0.00082 0.00094
Ge3 -0.11473 -0.00396 -0.06976
Ge4 -0.00125 0.00068 -0.00010
Ge5 0.00035 0.00030 0.00123
Ge6 0.00239 -0.00066 0.00075
Br1 -0.00046 0.00016 0.00060
Br2 -0.00054 -0.00060 0.00027
Br3 -0.00054 0.00041 0.00007
Br4 -0.00054 -0.00018 0.00088
Br5 0.00031 -0.00017 -0.00054
Br6 0.00032 -0.00024 -0.00047
Br7 -0.00034 0.00044 0.00062
Br8 -0.00058 -0.00037 0.00019
Br9 -0.00050 -0.00057 -0.00012
Br10 0.00009 -0.00013 -0.00038
Br11 0.00000 -0.00084 0.00011
Br12 -0.00025 -0.00024 0.00016
Br13 -0.00065 0.00064 -0.00034
Br14 -0.00133 0.00030 0.00089
Br15 -0.00121 -0.00257 -0.00482
Br16 -0.00212 0.00194 -0.00581
Br17 0.00026 0.00049 -0.00153
Br18 0.00033 -0.00049 -0.00254
Br19 0.00053 0.00032 -0.00030
Br20 0.00040 -0.00041 -0.00031
Br21 0.00045 0.00020 -0.00064
Br22 0.00047 0.00013 -0.00080
Br23 -0.00091 -0.00008 -0.00072
Br24 -0.00091 -0.00114 -0.00131
Br25 -0.00029 0.00047 0.00013
Br26 0.00006 0.00007 -0.00063
Br27 0.00004 0.00030 0.00036
Br28 -0.00007 0.00055 -0.00009
Br29 0.13905 0.00437 0.08192
Br30 -0.01553 -0.00010 -0.00204
Br31 -0.00062 -0.00123 0.00042
Br32 -0.00029 0.00100 0.00029
Ba1 0.00008 -0.00075 0.00078
Ba2 -0.00003 -0.00030 0.00065
Ba3 0.00033 0.00080 0.00058
Ba4 -0.00008 0.00048 0.00060

Br29 moved by 0.00000 0.01500 0.00000; energy -139035.558510
Ge1 -0.00198 -0.00061 -0.00031
Ge2 -0.00030 0.00054 0.00054
Ge3 0.00301 0.01105 0.00364
Ge4 -0.00198 -0.00240 -0.00066
Ge5 0.00015 0.00041 0.00021
Ge6 -0.00008 -0.00117 0.00152
Br1 -0.00046 0.00018 0.00096
Br2 -0.00053 -0.00061 0.00048
Br3 -0.00052 0.00043 0.00028
Br4 -0.00054 -0.00019 0.00117
Br5 0.00036 0.00018 -0.00046
Br6 0.00050 0.00002 -0.00044
Br7 0.00060 0.00123 0.00111
Br8 0.00070 0.00156 -0.00090
Br9 -0.00046 -0.00057 -0.00001
Br10 0.00011 -0.00011 -0.00025
Br11 0.00016 -0.00066 0.00032
Br12 -0.00003 -0.00020 0.00025
Br13 0.00007 0.00057 -0.00011
Br14 -0.00003 0.00337 0.00024
Br15 0.00571 0.00275 0.00765
Br16 -0.00574 0.00122 -0.00796
Br17 0.00027 0.00046 -0.00119
Br18 0.00033 -0.00048 -0.00221
Br19 0.00055 0.00030 -0.00009
Br20 0.00042 -0.00040 -0.00011
Br21 0.00043 0.00029 -0.00069
Br22 0.00047 0.00046 -0.00055
Br23 0.00026 0.00051 0.00094
Br24 0.00117 0.00093 -0.00030
Br25 -0.00031 0.00048 0.00015
Br26 0.00004 0.00008 -0.00043
Br27 0.00016 0.00039 0.00064
Br28 0.00019 0.00049 0.00054
Br29 -0.00358 -0.01975 -0.00327
Br30 0.00006 -0.00234 -0.00016
Br31 0.00078 0.00006 -0.00080
Br32 -0.00016 0.00131 -0.00013
Ba1 0.00006 -0.00083 0.00024
Ba2 -0.00006 -0.00022 0.00010
Ba3 0.00029 0.00085 0.00000
Ba4 -0.00011 0.00041 0.00005

Br29 moved by 0.00000 -0.01500 0.00000; energy -139035.558501
Ge1 -0.00181 0.00111 -0.00015
Ge2 0.00012 0.00058 0.00021
Ge3 -0.00416 -0.01284 -0.00118
Ge4 -0.00193 0.00383 -0.00072
Ge5 0.00066 0.00029 0.00066
Ge6 0.00010 -0.00008 0.00144
Br1 -0.00046 0.00020 0.00093
Br2 -0.00052 -0.00061 0.00049
Br3 -0.00053 0.00043 0.00029
Br4 -0.00055 -0.00017 0.00122
Br5 0.00046 -0.00058 -0.00036
Br6 0.00045 -0.00052 -0.00039
Br7 0.00089 -0.00163 -0.00066
Br8 0.00032 -0.00122 0.00066
Br9 -0.00044 -0.00055 0.00009
Br10 0.00005 -0.00010 -0.00024
Br11 -0.00012 -0.00070 0.00047
Br12 -0.00031 -0.00022 0.00042
Br13 0.00003 0.00072 -0.00014
Br14 -0.00046 -0.00239 0.00026
Br15 -0.00536 -0.00236 -0.00766
Br16 0.00588 -0.00271 0.00682
Br17 0.00029 0.00046 -0.00116
Br18 0.00034 -0.00048 -0.00220
Br19 0.00055 0.00029 -0.00008
Br20 0.00041 -0.00040 -0.00010
Br21 0.00039 0.00012 -0.00071
Br22 0.00049 -0.00021 -0.00064
Br23 0.00043 -0.00159 -0.00035
Br24 0.00062 -0.00161 0.00082
Br25 -0.00036 0.00048 0.00017
Br26 0.00002 0.00009 -0.00048
Br27 -0.00030 0.00048 0.00033
Br28 -0.00030 0.00032 0.00003
Br29 0.00476 0.02047 0.00293
Br30 -0.00066 0.00301 -0.00024
Br31 -0.00024 -0.00159 -0.00016
Br32 0.00106 -0.00052 -0.00097
Ba1 0.00006 -0.00084 0.00023
Ba2 -0.00005 -0.00021 0.00009
Ba3 0.00030 0.00085 -0.00003
Ba4 -0.00011 0.00040 0.00004

Br29 moved by -0.00233 -0.00138 0.01475; energy -139035.558237
Ge1 -0.00320 0.00042 -0.00149
Ge2 -0.00005 0.00058 -0.00046
Ge3 0.05269 -0.00037 0.05588
Ge4 -0.00163 0.00079 -0.00030
Ge5 0.00050 0.00067 -0.00072
Ge6 -0.00097 -0.00056 0.00347
Br1 -0.00044 0.00016 0.00133
Br2 -0.00049 -0.00065 0.00081
Br3 -0.00051 0.00044 0.00060
Br4 -0.00060 -0.00032 0.00187
Br5 0.00033 -0.00023 -0.00048
Br6 0.00046 -0.00027 -0.00058
Br7 0.00115 0.00098 0.00132
Br8 0.00093 -0.00122 0.00099
Br9 -0.00039 -0.00058 0.00026
Br10 0.00003 -0.00010 -0.00001
Br11 0.00005 -0.00048 0.00063
Br12 -0.00008 -0.00042 0.00038
Br13 0.00016 0.00064 -0.00039
Br14 0.00021 0.00023 -0.00021
Br15 0.00655 0.00511 0.00409
Br16 0.00787 -0.00548 0.00512
Br17 0.00030 0.00042 -0.00063
Br18 0.00034 -0.00044 -0.00171
Br19 0.00057 0.00030 0.00024
Br20 0.00045 -0.00035 0.00021
Br21 0.00060 0.00020 -0.00052
Br22 -0.00001 0.00015 0.00046
Br23 0.00085 -0.00076 0.00099
Br24 0.00169 0.00001 0.00131
Br25 -0.00037 0.00046 0.00022
Br26 -0.00001 0.00005 -0.00021
Br27 -0.00022 0.00053 0.00064
Br28 -0.00005 0.00009 0.00083
Br29 -0.06187 -0.00035 -0.06625
Br30 -0.00459 0.00049 -0.00394
Br31 -0.00018 -0.00184 -0.00036
Br32 -0.00009 0.00140 -0.00043
Ba1 -0.00005 -0.00090 -0.00072
Ba2 -0.00009 -0.00011 -0.00069
Ba3 0.00031 0.00102 -0.00073
Ba4 -0.00014 0.00027 -0.00082

Br29 moved by 0.00233 0.00138 -0.01475; energy -139035.558250
Ge1 -0.00057 0.00008 0.00104
Ge2 -0.00013 0.00054 0.00122
Ge3 -0.05128 -0.00121 -0.05255
Ge4 -0.00232 0.00065 -0.00111
Ge5 0.00031 0.00003 0.00159
Ge6 0.00099 -0.00069 -0.00055
Br1 -0.00048 0.00022 0.00055
Br2 -0.00056 -0.00057 0.00015
Br3 -0.00054 0.00042 -0.00003
Br4 -0.00049 -0.00004 0.00051
Br5 0.00049 -0.00017 -0.00035
Br6 0.00050 -0.00023 -0.00024
Br7 0.00033 -0.00138 -0.00086
Br8 0.00009 0.00158 -0.00124
Br9 -0.00051 -0.00055 -0.00018
Br10 0.00013 -0.00011 -0.00048
Br11 -0.00001 -0.00088 0.00016
Br12 -0.00026 -0.00001 0.00028
Br13 -0.00005 0.00065 0.00015
Br14 -0.00068 0.00080 0.00072
Br15 -0.00615 -0.00464 -0.00415
Br16 -0.00763 0.00388 -0.00626
Br17 0.00025 0.00050 -0.00172
Br18 0.00033 -0.00051 -0.00271
Br19 0.00053 0.00029 -0.00040
Br20 0.00039 -0.00045 -0.00042
Br21 0.00022 0.00020 -0.00087
Br22 0.00097 0.00010 -0.00166
Br23 -0.00017 -0.00032 -0.00044
Br24 0.00009 -0.00067 -0.00083
Br25 -0.00030 0.00051 0.00009
Br26 0.00008 0.00011 -0.00070
Br27 0.00007 0.00034 0.00032
Br28 -0.00006 0.00072 -0.00027
Br29 0.06036 0.00080 0.06519
Br30 0.00402 0.00019 0.00353
Br31 0.00070 0.00031 -0.00059
Br32 0.00098 -0.00061 -0.00067
Ba1 0.00017 -0.00077 0.00120
Ba2 -0.00001 -0.00032 0.00089
Ba3 0.00028 0.00068 0.00071
Ba4 -0.00008 0.00055 0.00093

Br30 moved by 0.01500 0.00000 0.00000; energy -139035.557604
Ge1 -0.00229 0.00028 0.00079
Ge2 -0.00008 0.00070 0.00121
Ge3 0.11425 0.00112 -0.06959
Ge4 -0.00276 0.00091 -0.00002
Ge5 0.00038 0.00017 0.00097
Ge6 -0.00237 -0.00064 0.00073
Br1 -0.00047 0.00016 0.00059
Br2 -0.00054 -0.00059 0.00027
Br3 -0.00054 0.00041 0.00007
Br4 -0.00057 -0.00018 0.00088
Br5 0.00061 -0.00022 -0.00040
Br6 0.00060 -0.00025 -0.00062
Br7 0.00182 0.00034 0.00053
Br8 0.00161 -0.00047 0.00029
Br9 -0.00045 -0.00056 -0.00006
Br10 0.00006 -0.00010 -0.00033
Br11 0.00005 -0.00084 -0.00002
Br12 -0.00027 -0.00009 0.00020
Br13 0.00115 0.00084 0.00052
Br14 0.00047 0.00053 0.00004
Br15 0.00224 -0.00253 -0.00510
Br16 0.00145 0.00198 -0.00552
Br17 0.00026 0.00048 -0.00151
Br18 0.00033 -0.00051 -0.00257
Br19 0.00053 0.00032 -0.00030
Br20 0.00040 -0.00042 -0.00032
Br21 0.00045 0.00017 -0.00083
Br22 0.00046 0.00011 -0.00058
Br23 0.00192 0.00012 -0.00117
Br24 0.00240 -0.00095 -0.00085
Br25 -0.00033 0.00049 0.00009
Br26 0.00010 0.00009 -0.00071
Br27 0.00003 0.00044 0.00031
Br28 -0.00002 0.00055 0.00002
Br29 0.01547 0.00064 -0.00225
Br30 -0.13896 -0.00240 0.08193
Br31 0.00097 -0.00128 0.00032
Br32 0.00139 0.00093 0.00040
Ba1 0.00007 -0.00075 0.00076
Ba2 -0.00002 -0.00029 0.00067
Ba3 0.00031 0.00079 0.00057
Ba4 -0.00009 0.00049 0.00059

Br30 moved by -0.01500 0.00000 0.00000; energy -139035.557580
Ge1 -0.00150 0.00022 -0.00129
Ge2 -0.00010 0.00042 -0.00047
Ge3 -0.12050 -0.00298 0.07799
Ge4 -0.00117 0.00053 -0.00133
Ge5 0.00042 0.00053 -0.00011
Ge6 0.00240 -0.00060 0.00227
Br1 -0.00045 0.00022 0.00130
Br2 -0.00051 -0.00063 0.00070
Br3 -0.00051 0.00045 0.00050
Br4 -0.00052 -0.00019 0.00152
Br5 0.00021 -0.00019 -0.00044
Br6 0.00036 -0.00025 -0.00022
Br7 -0.00036 -0.00072 -0.00005
Br8 -0.00062 0.00078 -0.00051
Br9 -0.00045 -0.00057 0.00014
Br10 0.00010 -0.00010 -0.00015
Br11 -0.00001 -0.00051 0.00082
Br12 -0.00007 -0.00033 0.00047
Br13 -0.00106 0.00045 -0.00077
Br14 -0.00093 0.00050 0.00046
Br15 -0.00195 0.00294 0.00509
Br16 -0.00135 -0.00351 0.00437
Br17 0.00029 0.00044 -0.00083
Br18 0.00034 -0.00044 -0.00184
Br19 0.00057 0.00027 0.00015
Br20 0.00043 -0.00038 0.00012
Br21 0.00039 0.00023 -0.00055
Br22 0.00049 0.00014 -0.00058
Br23 -0.00118 -0.00118 0.00168
Br24 -0.00055 0.00027 0.00131
Br25 -0.00034 0.00047 0.00022
Br26 -0.00004 0.00008 -0.00020
Br27 -0.00017 0.00043 0.00065
Br28 -0.00009 0.00025 0.00055
Br29 -0.01562 -0.00008 0.00151
Br30 0.14480 0.00324 -0.08782
Br31 -0.00041 -0.00026 -0.00128
Br32 -0.00047 -0.00012 -0.00151
Ba1 0.00005 -0.00092 -0.00030
Ba2 -0.00009 -0.00014 -0.00048
Ba3 0.00028 0.00092 -0.00060
Ba4 -0.00013 0.00033 -0.00050

Br30 moved by 0.00000 0.01500 0.00000; energy -139035.558512
Ge1 -0.00198 -0.00062 -0.00023
Ge2 -0.00035 0.00060 0.00062
Ge3 0.00251 0.01102 -0.00033
Ge4 -0.00195 -0.00239 -0.00063
Ge5 0.00020 0.00035 0.00029
Ge6 -0.00007 -0.00116 0.00142
Br1 -0.00046 0.00018 0.00097
Br2 -0.00053 -0.00061 0.00048
Br3 -0.00052 0.00043 0.00028
Br4 -0.00056 -0.00019 0.00117
Br5 0.00040 0.00009 -0.00043
Br6 0.00048 0.00010 -0.00042
Br7 0.00087 0.00114 0.00094
Br8 0.00030 0.00162 -0.00101
Br9 -0.00044 -0.00057 0.00001
Br10 0.00010 -0.00010 -0.00024
Br11 0.00029 -0.00057 0.00012
Br12 0.00005 -0.00025 0.00019
Br13 0.00027 0.00355 -0.00010
Br14 -0.00022 0.00044 0.00025
Br15 -0.00568 0.00225 0.00730
Br16 0.00551 0.00166 -0.00823
Br17 0.00027 0.00046 -0.00118
Br18 0.00033 -0.00047 -0.00220
Br19 0.00055 0.00030 -0.00008
Br20 0.00042 -0.00040 -0.00010
Br21 0.00045 0.00055 -0.00069
Br22 0.00048 0.00021 -0.00058
Br23 0.00056 0.00066 0.00088
Br24 0.00074 0.00075 -0.00038
Br25 -0.00031 0.00048 0.00015
Br26 0.00002 0.00008 -0.00040
Br27 0.00008 0.00044 0.00058
Br28 0.00007 0.00041 0.00035
Br29 0.00069 -0.00238 -0.00041
Br30 -0.00349 -0.01959 0.00229
Br31 -0.00027 0.00011 -0.00083
Br32 0.00101 0.00124 -0.00019
Ba1 0.00006 -0.00084 0.00024
Ba2 -0.00006 -0.00021 0.00010
Ba3 0.00029 0.00085 -0.00001
Ba4 -0.00011 0.00041 0.00005

Br30 moved by 0.00000 -0.01500 0.00000; energy -139035.558502
Ge1 -0.00184 0.00111 -0.00023
Ge2 0.00017 0.00052 0.00012
Ge3 -0.00207 -0.01269 0.00279
Ge4 -0.00201 0.00383 -0.00075
Ge5 0.00060 0.00035 0.00058
Ge6 0.00008 -0.00008 0.00154
Br1 -0.00046 0.00019 0.00092
Br2 -0.00052 -0.00061 0.00049
Br3 -0.00053 0.00043 0.00029
Br4 -0.00053 -0.00017 0.00122
Br5 0.00043 -0.00050 -0.00040
Br6 0.00047 -0.00060 -0.00040
Br7 0.00060 -0.00154 -0.00049
Br8 0.00070 -0.00128 0.00076
Br9 -0.00046 -0.00056 0.00007
Br10 0.00006 -0.00010 -0.00025
Br11 -0.00024 -0.00079 0.00067
Br12 -0.00039 -0.00017 0.00048
Br13 -0.00014 -0.00222 -0.00015
Br14 -0.00024 0.00058 0.00025
Br15 0.00594 -0.00187 -0.00732
Br16 -0.00547 -0.00316 0.00710
Br17 0.00028 0.00046 -0.00117
Br18 0.00034 -0.00048 -0.00221
Br19 0.00055 0.00030 -0.00008
Br20 0.00042 -0.00040 -0.00010
Br21 0.00037 -0.00014 -0.00071
Br22 0.00047 0.00004 -0.00060
Br23 0.00015 -0.00173 -0.00030
Br24 0.00108 -0.00142 0.00091
Br25 -0.00036 0.00048 0.00016
Br26 0.00004 0.00009 -0.00050
Br27 -0.00022 0.00043 0.00039
Br28 -0.00018 0.00040 0.00022
Br29 -0.00021 0.00297 -0.00036
Br30 0.00218 0.02018 -0.00227
Br31 0.00083 -0.00163 -0.00013
Br32 -0.00009 -0.00045 -0.00092
Ba1 0.00006 -0.00083 0.00023
Ba2 -0.00005 -0.00022 0.00010
Ba3 0.00030 0.00085 -0.00002
Ba4 -0.00011 0.00041 0.00005

Br30 moved by -0.00233 -0.00138 0.01475; energy -139035.557837
Ge1 -0.00039 0.00038 -0.00179
Ge2 -0.00006 0.00010 -0.00113
Ge3 -0.09160 -0.00350 0.08009
Ge4 -0.00202 0.00106 -0.00051
Ge5 0.00047 0.00032 -0.00052
Ge6 0.00175 -0.00056 0.00373
Br1 -0.00045 0.00017 0.00145
Br2 -0.00048 -0.00067 0.00089
Br3 -0.00051 0.00044 0.00067
Br4 -0.00044 -0.00030 0.00197
Br5 0.00034 -0.00025 -0.00064
Br6 0.00050 -0.00031 -0.00035
Br7 -0.00006 0.00066 0.00104
Br8 -0.00018 -0.00115 0.00103
Br9 -0.00044 -0.00052 0.00021
Br10 0.00008 -0.00006 -0.00005
Br11 -0.00007 -0.00031 0.00117
Br12 -0.00004 -0.00032 0.00058
Br13 -0.00078 0.00032 -0.00078
Br14 -0.00055 0.00052 0.00004
Br15 -0.00710 0.00541 0.00568
Br16 -0.00799 -0.00703 0.00680
Br17 0.00030 0.00043 -0.00057
Br18 0.00035 -0.00041 -0.00155
Br19 0.00058 0.00029 0.00029
Br20 0.00045 -0.00033 0.00031
Br21 0.00082 0.00018 0.00018
Br22 0.00025 0.00017 -0.00027
Br23 -0.00082 -0.00120 0.00158
Br24 -0.00015 -0.00003 0.00149
Br25 -0.00033 0.00050 0.00030
Br26 -0.00010 0.00010 -0.00003
Br27 -0.00021 0.00065 0.00056
Br28 -0.00013 0.00018 0.00058
Br29 -0.00041 0.00052 -0.00355
Br30 0.10820 0.00484 -0.09387
Br31 0.00064 -0.00170 -0.00060
Br32 0.00057 0.00120 -0.00075
Ba1 -0.00001 -0.00094 -0.00082
Ba2 -0.00011 -0.00010 -0.00091
Ba3 0.00029 0.00105 -0.00095
Ba4 -0.00014 0.00024 -0.00098

Br30 moved by 0.00233 0.00138 -0.01475; energy -139035.557859
Ge1 -0.00344 0.00011 0.00134
Ge2 -0.00012 0.00102 0.00188
Ge3 0.08619 0.00182 -0.07468
Ge4 -0.00191 0.00037 -0.00091
Ge5 0.00034 0.00038 0.00140
Ge6 -0.00171 -0.00068 -0.00081
Br1 -0.00046 0.00021 0.00044
Br2 -0.00057 -0.00055 0.00008
Br3 -0.00054 0.00042 -0.00010
Br4 -0.00066 -0.00006 0.00042
Br5 0.00049 -0.00015 -0.00018
Br6 0.00046 -0.00019 -0.00048
Br7 0.00154 -0.00104 -0.00056
Br8 0.00120 0.00149 -0.00126
Br9 -0.00046 -0.00060 -0.00013
Br10 0.00008 -0.00014 -0.00045
Br11 0.00011 -0.00104 -0.00038
Br12 -0.00030 -0.00010 0.00009
Br13 0.00088 0.00097 0.00055
Br14 0.00008 0.00050 0.00047
Br15 0.00723 -0.00488 -0.00565
Br16 0.00787 0.00532 -0.00780
Br17 0.00026 0.00049 -0.00179
Br18 0.00032 -0.00054 -0.00286
Br19 0.00052 0.00030 -0.00045
Br20 0.00039 -0.00047 -0.00051
Br21 0.00000 0.00023 -0.00159
Br22 0.00070 0.00008 -0.00090
Br23 0.00157 0.00014 -0.00106
Br24 0.00200 -0.00065 -0.00102
Br25 -0.00034 0.00047 0.00001
Br26 0.00016 0.00007 -0.00087
Br27 0.00007 0.00021 0.00040
Br28 0.00002 0.00063 -0.00001
Br29 0.00085 0.00006 0.00274
Br30 -0.10341 -0.00413 0.09095
Br31 -0.00009 0.00019 -0.00036
Br32 0.00034 -0.00042 -0.00035
Ba1 0.00013 -0.00073 0.00130
Ba2 0.00000 -0.00033 0.00110
Ba3 0.00030 0.00065 0.00092
Ba4 -0.00007 0.00058 0.00108

Br31 moved by 0.01500 0.00000 0.00000; energy -139035.558501
Ge1 -0.00215 0.00020 -0.00005
Ge2 0.00016 -0.00137 0.00118
Ge3 -0.00045 -0.00058 0.00108
Ge4 -0.00224 0.00067 -0.00060
Ge5 0.00051 -0.00097 -0.00010
Ge6 0.01242 -0.00158 -0.00011
Br1 -0.00047 0.00019 0.00088
Br2 -0.00053 -0.00060 0.00044
Br3 -0.00053 0.00043 0.00025
Br4 -0.00055 -0.00018 0.00113
Br5 0.00040 -0.00020 -0.00050
Br6 0.00047 -0.00023 -0.00037
Br7 0.00084 -0.00019 0.00019
Br8 0.00084 0.00017 -0.00021
Br9 -0.00041 -0.00041 0.00010
Br10 0.00010 0.00018 -0.00027
Br11 0.00155 -0.00143 0.00302
Br12 -0.00021 0.00079 -0.00013
Br13 0.00151 0.00617 0.00717
Br14 0.00188 -0.00526 -0.00743
Br15 0.00004 0.00014 -0.00001
Br16 0.00359 -0.00127 -0.00033
Br17 0.00029 0.00044 -0.00125
Br18 0.00033 -0.00050 -0.00229
Br19 0.00055 0.00030 -0.00012
Br20 0.00041 -0.00041 -0.00015
Br21 0.00045 0.00020 -0.00070
Br22 0.00052 0.00013 -0.00064
Br23 0.00070 -0.00055 0.00027
Br24 0.00118 -0.00029 0.00026
Br25 -0.00043 0.00073 0.00003
Br26 0.00010 0.00024 -0.00058
Br27 0.00019 0.00109 0.00075
Br28 -0.00003 0.00162 -0.00014
Br29 0.00110 0.00081 -0.00066
Br30 0.00041 -0.00021 0.00022
Br31 -0.02094 0.00181 -0.00061
Br32 -0.00183 -0.00029 -0.00052
Ba1 0.00006 -0.00082 0.00034
Ba2 -0.00004 -0.00023 0.00022
Ba3 0.00030 0.00083 0.00009
Ba4 -0.00010 0.00043 0.00014

Br31 moved by -0.01500 0.00000 0.00000; energy -139035.558493
Ge1 -0.00166 0.00029 -0.00041
Ge2 -0.00034 0.00248 -0.00043
Ge3 0.00009 -0.00114 0.00197
Ge4 -0.00170 0.00077 -0.00081
Ge5 0.00028 0.00168 0.00097
Ge6 -0.01243 0.00112 0.00366
Br1 -0.00044 0.00019 0.00102
Br2 -0.00052 -0.00062 0.00053
Br3 -0.00052 0.00043 0.00033
Br4 -0.00055 -0.00019 0.00127
Br5 0.00042 -0.00020 -0.00033
Br6 0.00048 -0.00027 -0.00046
Br7 0.00064 -0.00018 0.00030
Br8 0.00017 0.00014 0.00000
Br9 -0.00049 -0.00071 -0.00002
Br10 0.00005 -0.00038 -0.00021
Br11 -0.00148 0.00005 -0.00216
Br12 -0.00012 -0.00121 0.00080
Br13 -0.00142 -0.00491 -0.00749
Br14 -0.00232 0.00624 0.00783
Br15 0.00026 0.00022 -0.00010
Br16 -0.00356 -0.00017 -0.00090
Br17 0.00027 0.00047 -0.00110
Br18 0.00034 -0.00045 -0.00212
Br19 0.00055 0.00029 -0.00003
Br20 0.00042 -0.00039 -0.00005
Br21 0.00038 0.00021 -0.00069
Br22 0.00043 0.00011 -0.00053
Br23 0.00000 -0.00054 0.00031
Br24 0.00063 -0.00037 0.00027
Br25 -0.00024 0.00024 0.00028
Br26 -0.00003 -0.00007 -0.00033
Br27 -0.00033 -0.00021 0.00023
Br28 -0.00008 -0.00083 0.00072
Br29 -0.00068 -0.00021 -0.00013
Br30 -0.00096 0.00090 -0.00063
Br31 0.02155 -0.00411 -0.00083
Br32 0.00273 0.00113 -0.00060
Ba1 0.00006 -0.00085 0.00012
Ba2 -0.00006 -0.00020 -0.00004
Ba3 0.00030 0.00087 -0.00013
Ba4 -0.00011 0.00038 -0.00005

Br31 moved by 0.00000 0.01500 0.00000; energy -139035.557623
Ge1 -0.00188 0.00051 -0.00154
Ge2 -0.00119 0.00083 -0.00144
Ge3 -0.00009 -0.00374 0.00272
Ge4 -0.00195 0.00035 -0.00124
Ge5 0.00002 0.00030 -0.00013
Ge6 -0.00238 0.11257 0.07096
Br1 -0.00045 0.00022 0.00141
Br2 -0.00050 -0.00063 0.00076
Br3 -0.00051 0.00044 0.00057
Br4 -0.00053 -0.00022 0.00165
Br5 0.00041 -0.00018 -0.00030
Br6 0.00044 -0.00023 -0.00019
Br7 0.00074 -0.00014 0.00078
Br8 0.00051 0.00007 0.00081
Br9 -0.00044 -0.00053 0.00012
Br10 0.00006 0.00000 0.00004
Br11 -0.00078 -0.00004 -0.00082
Br12 0.00111 0.00089 0.00213
Br13 0.00274 0.00302 0.00534
Br14 -0.00287 0.00246 0.00525
Br15 0.00011 0.00092 0.00015
Br16 -0.00050 0.00054 -0.00151
Br17 0.00029 0.00043 -0.00072
Br18 0.00033 -0.00044 -0.00176
Br19 0.00057 0.00028 0.00020
Br20 0.00044 -0.00037 0.00018
Br21 0.00041 0.00020 -0.00058
Br22 0.00045 0.00013 -0.00037
Br23 0.00038 -0.00028 0.00033
Br24 0.00089 -0.00025 0.00031
Br25 -0.00031 0.00043 0.00014
Br26 0.00013 0.00007 -0.00026
Br27 0.00057 0.00044 0.00028
Br28 0.00090 0.00136 -0.00054
Br29 0.00068 0.00112 -0.00133
Br30 -0.00079 0.00121 -0.00117
Br31 0.00315 -0.13596 -0.07827
Br32 -0.00018 0.01402 0.00063
Ba1 0.00003 -0.00094 -0.00051
Ba2 -0.00010 -0.00012 -0.00068
Ba3 0.00026 0.00095 -0.00074
Ba4 -0.00015 0.00031 -0.00068

Br31 moved by 0.00000 -0.01500 0.00000; energy -139035.557613
Ge1 -0.00192 -0.00001 0.00108
Ge2 0.00101 0.00037 0.00219
Ge3 -0.00026 0.00205 0.00029
Ge4 -0.00199 0.00109 -0.00016
Ge5 0.00079 0.00032 0.00100
Ge6 0.00258 -0.11989 -0.07330
Br1 -0.00047 0.00016 0.00049
Br2 -0.00055 -0.00059 0.00020
Br3 -0.00054 0.00041 0.00000
Br4 -0.00056 -0.00014 0.00074
Br5 0.00041 -0.00023 -0.00053
Br6 0.00051 -0.00027 -0.00064
Br7 0.00074 -0.00024 -0.00030
Br8 0.00051 0.00025 -0.00101
Br9 -0.00046 -0.00058 -0.00004
Br10 0.00010 -0.00019 -0.00052
Br11 0.00082 -0.00132 0.00160
Br12 -0.00142 -0.00131 -0.00140
Br13 -0.00271 -0.00175 -0.00569
Br14 0.00247 -0.00144 -0.00484
Br15 0.00019 -0.00056 -0.00026
Br16 0.00061 -0.00204 0.00030
Br17 0.00027 0.00049 -0.00163
Br18 0.00034 -0.00051 -0.00265
Br19 0.00053 0.00032 -0.00036
Br20 0.00040 -0.00043 -0.00039
Br21 0.00041 0.00020 -0.00081
Br22 0.00051 0.00012 -0.00081
Br23 0.00032 -0.00081 0.00024
Br24 0.00092 -0.00041 0.00021
Br25 -0.00035 0.00053 0.00017
Br26 -0.00007 0.00010 -0.00064
Br27 -0.00070 0.00047 0.00069
Br28 -0.00105 -0.00052 0.00113
Br29 -0.00024 -0.00053 0.00055
Br30 0.00023 -0.00052 0.00075
Br31 -0.00282 0.14095 0.08277
Br32 0.00111 -0.01374 -0.00178
Ba1 0.00009 -0.00073 0.00098
Ba2 -0.00001 -0.00031 0.00088
Ba3 0.00033 0.00075 0.00071
Ba4 -0.00007 0.00051 0.00077

Br31 moved by -0.00233 -0.00138 0.01475; energy -139035.558180
Ge1 -0.00182 0.00089 -0.00171
Ge2 0.00009 -0.00060 -0.00058
Ge3 -0.00007 -0.00228 0.00374
Ge4 -0.00190 0.00057 -0.00144
Ge5 -0.00034 0.00171 -0.00007
Ge6 -0.00406 0.05683 0.05788
Br1 -0.00044 0.00023 0.00151
Br2 -0.00050 -0.00062 0.00083
Br3 -0.00050 0.00047 0.00063
Br4 -0.00053 -0.00022 0.00177
Br5 0.00043 -0.00020 -0.00026
Br6 0.00042 -0.00026 -0.00015
Br7 0.00072 -0.00016 0.00061
Br8 0.00043 -0.00008 0.00100
Br9 -0.00036 -0.00065 0.00012
Br10 -0.00014 -0.00041 0.00040
Br11 0.00242 -0.00176 0.00358
Br12 0.00017 0.00041 0.00118
Br13 0.00440 0.00702 0.00395
Br14 -0.00530 0.00838 0.00669
Br15 0.00022 0.00032 -0.00031
Br16 -0.00073 0.00013 -0.00144
Br17 0.00024 0.00038 -0.00053
Br18 0.00036 -0.00046 -0.00169
Br19 0.00058 0.00026 0.00027
Br20 0.00044 -0.00038 0.00025
Br21 0.00042 0.00016 -0.00056
Br22 0.00042 0.00009 -0.00031
Br23 0.00031 -0.00031 0.00034
Br24 0.00085 -0.00041 0.00009
Br25 -0.00035 0.00058 0.00023
Br26 -0.00006 0.00011 -0.00041
Br27 0.00007 0.00012 0.00029
Br28 0.00026 -0.00167 0.00137
Br29 -0.00086 -0.00016 -0.00033
Br30 0.00046 0.00001 -0.00021
Br31 0.00342 -0.06641 -0.06975
Br32 0.00081 -0.00186 -0.00369
Ba1 0.00002 -0.00097 -0.00070
Ba2 -0.00007 -0.00006 -0.00077
Ba3 0.00025 0.00098 -0.00090
Ba4 -0.00019 0.00029 -0.00092

Br31 moved by 0.00233 0.00138 -0.01475; energy -139035.558192
Ge1 -0.00199 -0.00040 0.00125
Ge2 -0.00027 0.00172 0.00132
Ge3 -0.00028 0.00057 -0.00064
Ge4 -0.00203 0.00087 0.00003
Ge5 0.00112 -0.00101 0.00094
Ge6 0.00398 -0.06031 -0.05544
Br1 -0.00047 0.00015 0.00039
Br2 -0.00055 -0.00060 0.00014
Br3 -0.00056 0.00039 -0.00005
Br4 -0.00056 -0.00014 0.00063
Br5 0.00039 -0.00020 -0.00057
Br6 0.00053 -0.00024 -0.00068
Br7 0.00076 -0.00021 -0.00012
Br8 0.00058 0.00039 -0.00121
Br9 -0.00054 -0.00047 -0.00004
Br10 0.00029 0.00020 -0.00087
Br11 -0.00230 0.00035 -0.00272
Br12 -0.00049 -0.00082 -0.00048
Br13 -0.00440 -0.00583 -0.00425
Br14 0.00499 -0.00753 -0.00632
Br15 0.00008 0.00003 0.00019
Br16 0.00082 -0.00160 0.00019
Br17 0.00032 0.00053 -0.00181
Br18 0.00031 -0.00049 -0.00272
Br19 0.00052 0.00033 -0.00043
Br20 0.00039 -0.00042 -0.00045
Br21 0.00041 0.00025 -0.00084
Br22 0.00054 0.00016 -0.00086
Br23 0.00039 -0.00078 0.00024
Br24 0.00096 -0.00025 0.00044
Br25 -0.00032 0.00038 0.00008
Br26 0.00012 0.00005 -0.00050
Br27 -0.00020 0.00075 0.00068
Br28 -0.00038 0.00243 -0.00076
Br29 0.00128 0.00077 -0.00047
Br30 -0.00100 0.00069 -0.00020
Br31 -0.00290 0.06740 0.06935
Br32 0.00010 0.00269 0.00258
Ba1 0.00010 -0.00070 0.00116
Ba2 -0.00004 -0.00037 0.00095
Ba3 0.00034 0.00073 0.00086
Ba4 -0.00003 0.00052 0.00100

Br32 moved by 0.01500 0.00000 0.00000; energy -139035.558503
Ge1 -0.00213 0.00019 -0.00038
Ge2 0.00014 -0.00075 0.00085
Ge3 -0.00043 -0.00055 0.00196
Ge4 -0.00223 0.00066 -0.00079
Ge5 0.00057 -0.00150 -0.00038
Ge6 0.01247 -0.00276 0.00393
Br1 -0.00047 0.00019 0.00101
Br2 -0.00052 -0.00061 0.00052
Br3 -0.00052 0.00044 0.00033
Br4 -0.00054 -0.00019 0.00126
Br5 0.00040 -0.00018 -0.00047
Br6 0.00046 -0.00026 -0.00031
Br7 0.00112 -0.00017 0.00035
Br8 0.00058 0.00015 -0.00006
Br9 -0.00038 -0.00040 0.00014
Br10 0.00001 0.00013 -0.00010
Br11 -0.00002 0.00040 0.00074
Br12 0.00003 0.00040 0.00015
Br13 0.00209 -0.00508 0.00729
Br14 0.00117 0.00605 -0.00701
Br15 0.00392 -0.00040 -0.00034
Br16 -0.00006 -0.00078 -0.00066
Br17 0.00028 0.00043 -0.00109
Br18 0.00035 -0.00050 -0.00215
Br19 0.00055 0.00029 -0.00004
Br20 0.00042 -0.00040 -0.00006
Br21 0.00046 0.00023 -0.00066
Br22 0.00051 0.00012 -0.00058
Br23 0.00062 -0.00050 0.00030
Br24 0.00125 -0.00033 0.00029
Br25 -0.00036 0.00076 0.00017
Br26 0.00006 0.00022 -0.00052
Br27 -0.00007 0.00135 0.00096
Br28 0.00143 -0.00043 -0.00235
Br29 0.00095 -0.00033 -0.00088
Br30 0.00066 0.00088 0.00010
Br31 -0.00200 -0.00143 -0.00055
Br32 -0.02091 0.00444 -0.00092
Ba1 0.00005 -0.00085 0.00012
Ba2 -0.00005 -0.00019 0.00002
Ba3 0.00029 0.00086 -0.00012
Ba4 -0.00012 0.00040 -0.00008

Br32 moved by -0.01500 0.00000 0.00000; energy -139035.558490
Ge1 -0.00168 0.00030 -0.00009
Ge2 -0.00031 0.00187 -0.00011
Ge3 0.00008 -0.00115 0.00109
Ge4 -0.00171 0.00078 -0.00061
Ge5 0.00025 0.00221 0.00125
Ge6 -0.01241 0.00074 -0.00039
Br1 -0.00045 0.00018 0.00089
Br2 -0.00052 -0.00061 0.00045
Br3 -0.00053 0.00042 0.00025
Br4 -0.00055 -0.00018 0.00113
Br5 0.00042 -0.00022 -0.00036
Br6 0.00049 -0.00025 -0.00051
Br7 0.00036 -0.00020 0.00014
Br8 0.00043 0.00016 -0.00015
Br9 -0.00052 -0.00072 -0.00006
Br10 0.00015 -0.00033 -0.00039
Br11 0.00006 -0.00173 0.00007
Br12 -0.00038 -0.00084 0.00053
Br13 -0.00201 0.00642 -0.00764
Br14 -0.00162 -0.00499 0.00743
Br15 -0.00355 0.00072 0.00023
Br16 0.00016 -0.00070 -0.00057
Br17 0.00028 0.00049 -0.00125
Br18 0.00032 -0.00046 -0.00226
Br19 0.00055 0.00030 -0.00012
Br20 0.00041 -0.00040 -0.00014
Br21 0.00037 0.00018 -0.00074
Br22 0.00045 0.00013 -0.00060
Br23 0.00008 -0.00059 0.00028
Br24 0.00056 -0.00032 0.00024
Br25 -0.00031 0.00021 0.00015
Br26 0.00000 -0.00005 -0.00038
Br27 -0.00008 -0.00049 0.00000
Br28 -0.00156 0.00127 0.00298
Br29 -0.00053 0.00089 0.00009
Br30 -0.00120 -0.00022 -0.00052
Br31 0.00255 -0.00014 -0.00042
Br32 0.02174 -0.00287 -0.00065
Ba1 0.00007 -0.00082 0.00034
Ba2 -0.00006 -0.00024 0.00017
Ba3 0.00030 0.00084 0.00008
Ba4 -0.00010 0.00042 0.00016

Br32 moved by 0.00000 0.01500 0.00000; energy -139035.557601
Ge1 -0.00193 0.00066 0.00111
Ge2 -0.00053 0.00054 0.00090
Ge3 -0.00009 -0.00373 0.00035
Ge4 -0.00200 0.00040 -0.00015
Ge5 -0.00075 0.00063 0.00232
Ge6 -0.00290 0.11949 -0.07286
Br1 -0.00047 0.00016 0.00049
Br2 -0.00054 -0.00058 0.00020
Br3 -0.00055 0.00040 -0.00001
Br4 -0.00056 -0.00014 0.00073
Br5 0.00040 -0.00014 -0.00054
Br6 0.00052 -0.00020 -0.00064
Br7 0.00073 -0.00028 -0.00077
Br8 0.00051 0.00021 -0.00061
Br9 -0.00031 -0.00058 -0.00005
Br10 0.00012 -0.00017 -0.00032
Br11 0.00088 0.00010 0.00105
Br12 0.00045 -0.00024 0.00059
Br13 -0.00268 0.00265 -0.00517
Br14 0.00255 0.00300 -0.00536
Br15 -0.00041 0.00143 0.00083
Br16 0.00001 -0.00001 -0.00082
Br17 0.00025 0.00049 -0.00163
Br18 0.00031 -0.00051 -0.00267
Br19 0.00053 0.00032 -0.00037
Br20 0.00039 -0.00043 -0.00039
Br21 0.00040 0.00015 -0.00082
Br22 0.00052 0.00007 -0.00081
Br23 0.00034 -0.00049 0.00023
Br24 0.00093 -0.00008 0.00023
Br25 -0.00033 0.00057 -0.00003
Br26 0.00009 0.00012 -0.00064
Br27 0.00107 0.00131 -0.00109
Br28 -0.00088 0.00110 0.00160
Br29 -0.00038 0.00120 0.00062
Br30 0.00024 0.00118 0.00078
Br31 -0.00044 0.01337 -0.00163
Br32 0.00423 -0.14216 0.08201
Ba1 0.00010 -0.00074 0.00099
Ba2 -0.00002 -0.00032 0.00082
Ba3 0.00033 0.00075 0.00072
Ba4 -0.00010 0.00051 0.00079

Br32 moved by 0.00000 -0.01500 0.00000; energy -139035.557623
Ge1 -0.00187 -0.00017 -0.00156
Ge2 0.00035 0.00065 -0.00016
Ge3 -0.00027 0.00200 0.00266
Ge4 -0.00194 0.00104 -0.00125
Ge5 0.00155 -0.00001 -0.00144
Ge6 0.00271 -0.11454 0.07052
Br1 -0.00044 0.00022 0.00141
Br2 -0.00050 -0.00064 0.00077
Br3 -0.00050 0.00046 0.00058
Br4 -0.00053 -0.00022 0.00166
Br5 0.00042 -0.00026 -0.00029
Br6 0.00043 -0.00031 -0.00019
Br7 0.00075 -0.00009 0.00125
Br8 0.00051 0.00011 0.00040
Br9 -0.00059 -0.00053 0.00013
Br10 0.00004 -0.00003 -0.00017
Br11 -0.00081 -0.00147 -0.00024
Br12 -0.00080 -0.00023 0.00009
Br13 0.00272 -0.00135 0.00484
Br14 -0.00294 -0.00196 0.00575
Br15 0.00071 -0.00104 -0.00093
Br16 0.00009 -0.00147 -0.00041
Br17 0.00031 0.00043 -0.00072
Br18 0.00036 -0.00044 -0.00174
Br19 0.00057 0.00027 0.00021
Br20 0.00044 -0.00037 0.00019
Br21 0.00042 0.00026 -0.00058
Br22 0.00044 0.00018 -0.00036
Br23 0.00036 -0.00060 0.00035
Br24 0.00088 -0.00057 0.00029
Br25 -0.00033 0.00038 0.00034
Br26 -0.00003 0.00004 -0.00026
Br27 -0.00124 -0.00044 0.00210
Br28 0.00077 -0.00028 -0.00104
Br29 0.00081 -0.00063 -0.00141
Br30 -0.00081 -0.00051 -0.00119
Br31 0.00097 -0.01439 0.00063
Br32 -0.00308 0.13632 -0.07764
Ba1 0.00003 -0.00093 -0.00052
Ba2 -0.00009 -0.00011 -0.00063
Ba3 0.00027 0.00095 -0.00075
Ba4 -0.00012 0.00030 -0.00070

Br32 moved by -0.00233 -0.00138 0.01475; energy -139035.557974
Ge1 -0.00185 -0.00058 -0.00191
Ge2 0.00069 -0.00026 -0.00035
Ge3 -0.00022 0.00097 0.00379
Ge4 -0.00189 0.00089 -0.00150
Ge5 0.00046 0.00206 -0.00068
Ge6 0.00069 -0.07770 0.06885
Br1 -0.00044 0.00023 0.00157
Br2 -0.00049 -0.00065 0.00087
Br3 -0.00049 0.00045 0.00066
Br4 -0.00053 -0.00024 0.00182
Br5 0.00043 -0.00025 -0.00024
Br6 0.00041 -0.00030 -0.00012
Br7 0.00071 0.00006 0.00158
Br8 0.00050 0.00014 0.00031
Br9 -0.00044 -0.00065 -0.00001
Br10 0.00007 -0.00025 -0.00008
Br11 -0.00052 0.00056 0.00106
Br12 -0.00044 -0.00016 0.00016
Br13 0.00487 -0.00575 0.00466
Br14 -0.00537 -0.00796 0.00743
Br15 -0.00012 -0.00072 -0.00093
Br16 0.00002 -0.00099 -0.00082
Br17 0.00029 0.00044 -0.00059
Br18 0.00040 -0.00041 -0.00153
Br19 0.00057 0.00027 0.00031
Br20 0.00045 -0.00036 0.00030
Br21 0.00043 0.00032 -0.00053
Br22 0.00041 0.00024 -0.00028
Br23 0.00032 -0.00046 0.00014
Br24 0.00083 -0.00058 0.00029
Br25 -0.00020 0.00068 0.00060
Br26 -0.00010 0.00008 -0.00020
Br27 -0.00057 -0.00052 0.00139
Br28 -0.00291 0.00183 0.00433
Br29 -0.00069 0.00070 -0.00039
Br30 0.00048 0.00053 -0.00036
Br31 0.00073 -0.00077 -0.00338
Br32 0.00349 0.08891 -0.08258
Ba1 0.00002 -0.00097 -0.00077
Ba2 -0.00010 -0.00009 -0.00092
Ba3 0.00025 0.00100 -0.00102
Ba4 -0.00014 0.00025 -0.00093

Br32 moved by 0.00233 0.00138 -0.01475; energy -139035.557984
Ge1 -0.00196 0.00108 0.00145
Ge2 -0.00085 0.00139 0.00109
Ge3 -0.00012 -0.00269 -0.00069
Ge4 -0.00205 0.00054 0.00008
Ge5 0.00034 -0.00134 0.00156
Ge6 -0.00097 0.08043 -0.06743
Br1 -0.00048 0.00015 0.00033
Br2 -0.00055 -0.00057 0.00010
Br3 -0.00056 0.00041 -0.00009
Br4 -0.00056 -0.00013 0.00058
Br5 0.00039 -0.00015 -0.00059
Br6 0.00054 -0.00021 -0.00070
Br7 0.00077 -0.00043 -0.00110
Br8 0.00051 0.00017 -0.00052
Br9 -0.00046 -0.00047 0.00009
Br10 0.00009 0.00004 -0.00041
Br11 0.00056 -0.00191 -0.00025
Br12 0.00009 -0.00027 0.00051
Br13 -0.00491 0.00717 -0.00500
Br14 0.00511 0.00921 -0.00714
Br15 0.00040 0.00108 0.00081
Br16 0.00007 -0.00048 -0.00041
Br17 0.00027 0.00048 -0.00176
Br18 0.00027 -0.00055 -0.00288
Br19 0.00053 0.00032 -0.00046
Br20 0.00038 -0.00044 -0.00049
Br21 0.00039 0.00009 -0.00087
Br22 0.00055 0.00001 -0.00090
Br23 0.00038 -0.00063 0.00044
Br24 0.00098 -0.00008 0.00024
Br25 -0.00046 0.00028 -0.00027
Br26 0.00016 0.00009 -0.00070
Br27 0.00041 0.00136 -0.00039
Br28 0.00270 -0.00095 -0.00366
Br29 0.00109 -0.00014 -0.00040
Br30 -0.00101 0.00014 -0.00005
Br31 -0.00019 -0.00078 0.00242
Br32 -0.00222 -0.09247 0.08313
Ba1 0.00010 -0.00071 0.00123
Ba2 -0.00001 -0.00034 0.00110
Ba3 0.00034 0.00071 0.00098
Ba4 -0.00008 0.00057 0.00101

Ba1 moved by 0.01500 0.00000 0.00000; energy -139035.558215
Ge1 -0.00698 0.00078 -0.00118
Ge2 -0.00095 0.00054 0.00039
Ge3 -0.00014 -0.00085 0.00175
Ge4 -0.00063 0.00091 -0.00056
Ge5 0.00120 0.00034 0.00077
Ge6 0.00003 -0.00063 0.00161
Br1 0.00355 -0.00877 -0.00175
Br2 0.00424 0.00184 -0.00257
Br3 0.00474 -0.00199 0.00630
Br4 0.00997 0.00007 0.00632
Br5 -0.00076 -0.00044 -0.00144
Br6 0.00041 -0.00045 -0.00069
Br7 0.00125 -0.00064 -0.00016
Br8 0.00103 0.00071 -0.00072
Br9 -0.00100 -0.00037 -0.00041
Br10 -0.00002 -0.00019 -0.00019
Br11 0.00008 -0.00076 0.00031
Br12 -0.00006 -0.00014 0.00025
Br13 0.00001 0.00065 -0.00012
Br14 -0.00022 0.00051 0.00024
Br15 0.00015 0.00014 -0.00010
Br16 0.00004 -0.00071 -0.00066
Br17 0.00305 0.00058 -0.00229
Br18 -0.00137 0.00017 -0.00297
Br19 0.00431 -0.00446 0.00090
Br20 0.01243 0.01092 -0.00107
Br21 0.00266 -0.00064 0.00210
Br22 0.00291 -0.00061 0.00183
Br23 0.00024 -0.00029 0.00057
Br24 0.00078 -0.00058 0.00051
Br25 0.00016 0.00056 0.00057
Br26 0.00025 0.00001 -0.00055
Br27 -0.00017 0.00041 0.00045
Br28 -0.00008 0.00038 0.00030
Br29 0.00018 0.00029 -0.00050
Br30 -0.00025 0.00034 -0.00026
Br31 0.00028 -0.00079 -0.00053
Br32 0.00045 0.00043 -0.00060
Ba1 -0.05892 0.00170 -0.00148
Ba2 -0.00710 -0.00026 0.00218
Ba3 0.00979 0.00358 -0.00135
Ba4 0.01447 -0.00231 -0.00521

Ba1 moved by -0.01500 0.00000 0.00000; energy -139035.558215
Ge1 0.00324 -0.00028 0.00072
Ge2 0.00078 0.00058 0.00035
Ge3 -0.00022 -0.00086 0.00130
Ge4 -0.00331 0.00054 -0.00084
Ge5 -0.00039 0.00036 0.00010
Ge6 -0.00001 -0.00061 0.00136
Br1 -0.00445 0.00924 0.00365
Br2 -0.00513 -0.00290 0.00339
Br3 -0.00617 0.00304 -0.00608
Br4 -0.01006 -0.00030 -0.00360
Br5 0.00158 0.00003 0.00060
Br6 0.00055 -0.00006 -0.00016
Br7 0.00022 0.00026 0.00064
Br8 -0.00002 -0.00039 0.00051
Br9 0.00011 -0.00076 0.00050
Br10 0.00018 -0.00002 -0.00029
Br11 -0.00004 -0.00059 0.00049
Br12 -0.00028 -0.00029 0.00042
Br13 0.00009 0.00064 -0.00012
Br14 -0.00024 0.00051 0.00026
Br15 0.00015 0.00021 0.00000
Br16 0.00006 -0.00077 -0.00057
Br17 -0.00250 0.00034 -0.00002
Br18 0.00204 -0.00110 -0.00143
Br19 -0.00309 0.00484 -0.00106
Br20 -0.01223 -0.01242 0.00085
Br21 -0.00185 0.00104 -0.00350
Br22 -0.00199 0.00085 -0.00295
Br23 0.00046 -0.00080 0.00001
Br24 0.00103 -0.00008 0.00001
Br25 -0.00083 0.00040 -0.00026
Br26 -0.00019 0.00016 -0.00036
Br27 0.00003 0.00046 0.00051
Br28 -0.00003 0.00043 0.00027
Br29 0.00023 0.00029 -0.00027
Br30 -0.00028 0.00034 -0.00013
Br31 0.00027 -0.00072 -0.00045
Br32 0.00046 0.00035 -0.00052
Ba1 0.05868 -0.00306 0.00219
Ba2 0.00702 -0.00016 -0.00197
Ba3 -0.00918 -0.00181 0.00130
Ba4 -0.01466 0.00306 0.00515

Ba1 moved by 0.00000 0.01500 0.00000; energy -139035.558096
Ge1 -0.00083 0.00017 -0.00132
Ge2 -0.00028 0.00055 0.00031
Ge3 -0.00020 -0.00086 0.00201
Ge4 -0.00205 0.00014 0.00017
Ge5 0.00020 0.00062 0.00086
Ge6 0.00000 -0.00061 0.00207
Br1 -0.00768 0.02500 0.01170
Br2 0.00177 0.00413 -0.00326
Br3 -0.00281 0.00531 -0.00306
Br4 0.00069 0.00271 0.00175
Br5 0.00158 0.00064 0.00071
Br6 -0.00031 0.00048 0.00042
Br7 0.00054 0.00013 0.00059
Br8 0.00043 0.00011 -0.00008
Br9 0.00023 -0.00092 0.00059
Br10 -0.00038 -0.00047 0.00010
Br11 0.00004 -0.00074 0.00032
Br12 -0.00015 -0.00024 0.00036
Br13 -0.00001 0.00063 -0.00031
Br14 -0.00016 0.00051 0.00006
Br15 0.00017 0.00008 -0.00018
Br16 0.00004 -0.00063 -0.00076
Br17 0.00028 0.00309 0.00090
Br18 0.00017 -0.00189 -0.00319
Br19 -0.00248 0.00618 -0.00124
Br20 0.01216 0.01025 -0.00113
Br21 0.00056 0.00022 -0.00022
Br22 -0.00087 0.00018 -0.00111
Br23 0.00036 -0.00132 -0.00063
Br24 0.00091 0.00026 -0.00026
Br25 -0.00003 0.00058 0.00039
Br26 -0.00008 0.00015 -0.00035
Br27 -0.00003 0.00011 0.00020
Br28 -0.00005 0.00088 -0.00021
Br29 0.00012 0.00029 -0.00047
Br30 -0.00019 0.00033 -0.00029
Br31 0.00029 -0.00086 -0.00063
Br32 0.00044 0.00049 -0.00069
Ba1 0.00284 -0.07392 -0.00594
Ba2 -0.00003 0.01568 -0.00071
Ba3 -0.00239 0.00952 -0.00056
Ba4 -0.00280 -0.00698 0.00308

Ba1 moved by 0.00000 -0.01500 0.00000; energy -139035.558124
Ge1 -0.00295 0.00032 0.00083
Ge2 0.00010 0.00057 0.00043
Ge3 -0.00016 -0.00085 0.00104
Ge4 -0.00187 0.00130 -0.00154
Ge5 0.00061 0.00008 0.00001
Ge6 0.00002 -0.00064 0.00090
Br1 0.00619 -0.02318 -0.00923
Br2 -0.00265 -0.00514 0.00403
Br3 0.00165 -0.00440 0.00355
Br4 -0.00176 -0.00308 0.00062
Br5 -0.00076 -0.00103 -0.00154
Br6 0.00127 -0.00097 -0.00126
Br7 0.00094 -0.00050 -0.00010
Br8 0.00058 0.00019 -0.00012
Br9 -0.00113 -0.00021 -0.00051
Br10 0.00053 0.00026 -0.00059
Br11 0.00000 -0.00061 0.00048
Br12 -0.00019 -0.00019 0.00031
Br13 0.00011 0.00066 0.00007
Br14 -0.00030 0.00051 0.00044
Br15 0.00013 0.00028 0.00007
Br16 0.00006 -0.00084 -0.00047
Br17 0.00029 -0.00225 -0.00336
Br18 0.00051 0.00094 -0.00120
Br19 0.00397 -0.00622 0.00109
Br20 -0.01196 -0.01153 0.00093
Br21 0.00026 0.00019 -0.00118
Br22 0.00181 0.00008 -0.00006
Br23 0.00033 0.00022 0.00120
Br24 0.00090 -0.00091 0.00078
Br25 -0.00064 0.00039 -0.00008
Br26 0.00014 0.00002 -0.00055
Br27 -0.00011 0.00076 0.00076
Br28 -0.00006 -0.00007 0.00078
Br29 0.00028 0.00029 -0.00031
Br30 -0.00035 0.00034 -0.00011
Br31 0.00026 -0.00066 -0.00034
Br32 0.00047 0.00029 -0.00043
Ba1 -0.00195 0.07167 0.00639
Ba2 -0.00012 -0.01611 0.00073
Ba3 0.00299 -0.00787 0.00051
Ba4 0.00255 0.00787 -0.00297

Ba1 moved by -0.00233 -0.00138 0.01475; energy -139035.558321
Ge1 -0.00698 0.00008 0.00855
Ge2 0.00019 0.00075 0.00352
Ge3 -0.00013 -0.00087 0.00526
Ge4 -0.00111 0.00058 -0.00021
Ge5 0.00032 0.00058 0.00404
Ge6 0.00002 -0.00060 0.00511
Br1 -0.00274 0.00838 0.00899
Br2 -0.00477 -0.00520 0.01033
Br3 0.00440 -0.00260 0.00969
Br4 0.00112 -0.00106 0.00750
Br5 -0.00026 -0.00011 -0.00065
Br6 0.00051 -0.00026 -0.00003
Br7 0.00127 -0.00128 -0.00138
Br8 0.00111 0.00127 -0.00165
Br9 -0.00014 -0.00090 0.00008
Br10 0.00003 -0.00050 -0.00049
Br11 0.00008 -0.00122 -0.00032
Br12 -0.00031 0.00032 -0.00043
Br13 -0.00054 0.00061 -0.00093
Br14 0.00034 0.00052 -0.00058
Br15 0.00024 -0.00053 -0.00095
Br16 -0.00006 -0.00003 -0.00156
Br17 -0.00065 0.00274 0.01093
Br18 0.00058 -0.00014 -0.00094
Br19 0.00086 -0.00009 0.00365
Br20 -0.00262 -0.00415 0.00344
Br21 0.00066 0.00064 -0.00373
Br22 0.00681 -0.00061 0.00260
Br23 0.00023 -0.00025 0.00024
Br24 0.00083 -0.00054 0.00018
Br25 -0.00085 0.00028 -0.00073
Br26 0.00035 0.00002 -0.00127
Br27 0.00002 -0.00064 -0.00073
Br28 -0.00017 0.00158 -0.00106
Br29 -0.00033 0.00029 -0.00141
Br30 0.00025 0.00034 -0.00116
Br31 0.00038 -0.00148 -0.00145
Br32 0.00035 0.00112 -0.00149
Ba1 0.00703 -0.00070 -0.04451
Ba2 0.00307 -0.00099 -0.00496
Ba3 -0.00221 0.00016 -0.00782
Ba4 -0.00718 0.00447 -0.00367

Ba1 moved by 0.00233 0.00138 -0.01475; energy -139035.558307
Ge1 0.00315 0.00040 -0.00892
Ge2 -0.00037 0.00037 -0.00277
Ge3 -0.00023 -0.00084 -0.00221
Ge4 -0.00281 0.00086 -0.00122
Ge5 0.00048 0.00013 -0.00317
Ge6 0.00000 -0.00064 -0.00214
Br1 0.00182 -0.00793 -0.00718
Br2 0.00405 0.00433 -0.00969
Br3 -0.00572 0.00358 -0.00928
Br4 -0.00225 0.00069 -0.00513
Br5 0.00107 -0.00030 -0.00018
Br6 0.00045 -0.00025 -0.00080
Br7 0.00021 0.00091 0.00185
Br8 -0.00010 -0.00095 0.00143
Br9 -0.00075 -0.00023 -0.00001
Br10 0.00013 0.00029 0.00000
Br11 -0.00004 -0.00013 0.00111
Br12 -0.00003 -0.00074 0.00109
Br13 0.00064 0.00068 0.00068
Br14 -0.00080 0.00050 0.00108
Br15 0.00006 0.00089 0.00085
Br16 0.00015 -0.00145 0.00033
Br17 0.00132 -0.00217 -0.01408
Br18 0.00009 -0.00081 -0.00349
Br19 0.00020 0.00073 -0.00384
Br20 0.00348 0.00338 -0.00372
Br21 0.00016 -0.00023 0.00229
Br22 -0.00568 0.00081 -0.00336
Br23 0.00047 -0.00084 0.00035
Br24 0.00098 -0.00012 0.00035
Br25 0.00018 0.00069 0.00104
Br26 -0.00029 0.00015 0.00036
Br27 -0.00016 0.00151 0.00170
Br28 0.00006 -0.00077 0.00163
Br29 0.00073 0.00029 0.00063
Br30 -0.00078 0.00034 0.00076
Br31 0.00017 -0.00003 0.00047
Br32 0.00056 -0.00034 0.00037
Ba1 -0.00724 -0.00119 0.04592
Ba2 -0.00320 0.00058 0.00522
Ba3 0.00282 0.00155 0.00780
Ba4 0.00704 -0.00369 0.00383

Ba2 moved by 0.01500 0.00000 0.00000; energy -139035.558215
Ge1 -0.00276 0.00026 -0.00020
Ge2 -0.00521 -0.00007 -0.00057
Ge3 -0.00017 -0.00080 0.00171
Ge4 -0.00117 0.00074 -0.00036
Ge5 0.00171 0.00017 0.00058
Ge6 0.00001 -0.00062 0.00164
Br1 0.00233 0.00006 -0.00019
Br2 0.01218 -0.01267 -0.00049
Br3 0.00313 0.00500 0.00125
Br4 -0.00225 -0.00080 0.00042
Br5 -0.00014 -0.00039 -0.00088
Br6 0.00037 -0.00016 -0.00038
Br7 0.00086 -0.00024 0.00016
Br8 0.00056 0.00023 -0.00019
Br9 -0.00162 -0.00032 -0.00097
Br10 0.00004 0.00010 -0.00052
Br11 0.00059 -0.00126 -0.00024
Br12 0.00032 0.00030 -0.00006
Br13 0.00002 0.00064 -0.00016
Br14 -0.00021 0.00051 0.00022
Br15 0.00014 0.00014 -0.00013
Br16 0.00003 -0.00073 -0.00065
Br17 0.00424 0.00949 -0.00386
Br18 0.00981 -0.00060 0.00260
Br19 0.00615 0.00288 0.00624
Br20 0.00506 -0.00275 -0.00305
Br21 0.00090 0.00013 -0.00029
Br22 0.00069 0.00019 -0.00069
Br23 0.00032 -0.00052 0.00030
Br24 0.00080 -0.00032 0.00023
Br25 0.00197 0.00134 0.00299
Br26 0.00247 0.00090 0.00185
Br27 -0.00022 0.00070 0.00073
Br28 -0.00014 0.00013 0.00057
Br29 0.00018 0.00028 -0.00043
Br30 -0.00024 0.00033 -0.00025
Br31 0.00028 -0.00080 -0.00051
Br32 0.00046 0.00043 -0.00061
Ba1 -0.00701 -0.00078 0.00230
Ba2 -0.05874 -0.00233 -0.00174
Ba3 0.01488 0.00349 -0.00511
Ba4 0.00936 -0.00226 -0.00127

Ba2 moved by -0.01500 0.00000 0.00000; energy -139035.558215
Ge1 -0.00105 0.00024 -0.00025
Ge2 0.00496 0.00120 0.00132
Ge3 -0.00019 -0.00091 0.00134
Ge4 -0.00276 0.00070 -0.00104
Ge5 -0.00091 0.00053 0.00028
Ge6 0.00001 -0.00062 0.00132
Br1 -0.00324 0.00031 0.00206
Br2 -0.01259 0.01076 0.00147
Br3 -0.00430 -0.00435 -0.00068
Br4 0.00115 0.00046 0.00196
Br5 0.00096 -0.00001 0.00005
Br6 0.00059 -0.00035 -0.00046
Br7 0.00062 -0.00013 0.00032
Br8 0.00045 0.00009 -0.00002
Br9 0.00072 -0.00081 0.00106
Br10 0.00011 -0.00031 0.00005
Br11 -0.00055 -0.00009 0.00104
Br12 -0.00065 -0.00073 0.00074
Br13 0.00008 0.00065 -0.00008
Br14 -0.00025 0.00051 0.00029
Br15 0.00016 0.00022 0.00002
Br16 0.00007 -0.00075 -0.00058
Br17 -0.00370 -0.00847 0.00150
Br18 -0.01015 -0.00022 -0.00735
Br19 -0.00467 -0.00210 -0.00605
Br20 -0.00439 0.00211 0.00300
Br21 -0.00007 0.00028 -0.00111
Br22 0.00026 0.00006 -0.00049
Br23 0.00037 -0.00058 0.00028
Br24 0.00101 -0.00034 0.00029
Br25 -0.00262 -0.00037 -0.00267
Br26 -0.00238 -0.00074 -0.00281
Br27 0.00008 0.00017 0.00023
Br28 0.00003 0.00068 0.00000
Br29 0.00023 0.00029 -0.00034
Br30 -0.00030 0.00035 -0.00015
Br31 0.00026 -0.00072 -0.00047
Br32 0.00045 0.00035 -0.00051
Ba1 0.00711 -0.00088 -0.00185
Ba2 0.05899 0.00222 0.00169
Ba3 -0.01432 -0.00186 0.00523
Ba4 -0.00960 0.00314 0.00138

Ba2 moved by 0.00000 0.01500 0.00000; energy -139035.558105
Ge1 -0.00169 0.00023 -0.00017
Ge2 -0.00134 0.00043 0.00151
Ge3 -0.00018 -0.00083 0.00103
Ge4 -0.00180 0.00100 -0.00112
Ge5 0.00055 -0.00022 -0.00046
Ge6 0.00001 -0.00063 0.00092
Br1 -0.00045 0.00281 -0.00109
Br2 -0.01231 0.01007 0.00154
Br3 0.00253 0.00634 0.00143
Br4 -0.00038 -0.00159 0.00219
Br5 -0.00026 -0.00054 -0.00097
Br6 0.00092 -0.00064 -0.00073
Br7 0.00071 -0.00022 0.00022
Br8 0.00050 0.00011 -0.00003
Br9 -0.00165 0.00030 -0.00106
Br10 0.00089 0.00060 -0.00113
Br11 0.00013 -0.00074 0.00034
Br12 0.00005 0.00016 -0.00004
Br13 0.00012 0.00065 0.00003
Br14 -0.00030 0.00051 0.00041
Br15 0.00013 0.00028 0.00005
Br16 0.00005 -0.00084 -0.00046
Br17 0.00746 0.02531 -0.01191
Br18 -0.00088 0.00242 -0.00276
Br19 0.00280 0.00517 0.00324
Br20 -0.00192 0.00439 0.00369
Br21 0.00010 0.00030 -0.00093
Br22 0.00058 0.00017 -0.00069
Br23 0.00032 -0.00014 0.00077
Br24 0.00091 -0.00061 0.00053
Br25 -0.00047 0.00050 -0.00033
Br26 0.00152 0.00018 0.00013
Br27 -0.00014 0.00112 0.00103
Br28 -0.00002 -0.00048 0.00124
Br29 0.00028 0.00029 -0.00027
Br30 -0.00034 0.00034 -0.00010
Br31 0.00026 -0.00066 -0.00032
Br32 0.00048 0.00029 -0.00044
Ba1 0.00003 0.01506 0.00100
Ba2 -0.00272 -0.07342 0.00615
Ba3 0.00299 -0.00656 -0.00305
Ba4 0.00256 0.00908 0.00058

Ba2 moved by 0.00000 -0.01500 0.00000; energy -139035.558114
Ge1 -0.00212 0.00026 -0.00028
Ge2 0.00112 0.00068 -0.00074
Ge3 -0.00018 -0.00087 0.00202
Ge4 -0.00214 0.00044 -0.00029
Ge5 0.00024 0.00091 0.00129
Ge6 0.00001 -0.00061 0.00204
Br1 -0.00048 -0.00251 0.00310
Br2 0.01189 -0.01177 -0.00057
Br3 -0.00397 -0.00611 -0.00086
Br4 -0.00072 0.00124 0.00019
Br5 0.00108 0.00013 0.00014
Br6 0.00004 0.00013 -0.00010
Br7 0.00077 -0.00016 0.00026
Br8 0.00052 0.00021 -0.00018
Br9 0.00075 -0.00142 0.00114
Br10 -0.00073 -0.00080 0.00066
Br11 -0.00008 -0.00063 0.00044
Br12 -0.00039 -0.00057 0.00070
Br13 -0.00002 0.00064 -0.00027
Br14 -0.00016 0.00051 0.00009
Br15 0.00017 0.00008 -0.00016
Br16 0.00005 -0.00064 -0.00077
Br17 -0.00633 -0.02294 0.00898
Br18 0.00153 -0.00337 -0.00164
Br19 -0.00159 -0.00453 -0.00333
Br20 0.00259 -0.00498 -0.00369
Br21 0.00072 0.00011 -0.00047
Br22 0.00037 0.00007 -0.00049
Br23 0.00038 -0.00096 -0.00019
Br24 0.00090 -0.00005 -0.00001
Br25 -0.00020 0.00047 0.00064
Br26 -0.00143 0.00000 -0.00104
Br27 0.00000 -0.00024 -0.00006
Br28 -0.00008 0.00128 -0.00066
Br29 0.00012 0.00029 -0.00051
Br30 -0.00020 0.00034 -0.00030
Br31 0.00029 -0.00085 -0.00065
Br32 0.00043 0.00049 -0.00068
Ba1 0.00013 -0.01673 -0.00036
Ba2 0.00185 0.07241 -0.00595
Ba3 -0.00236 0.00833 0.00300
Ba4 -0.00278 -0.00831 -0.00047

Ba2 moved by -0.00233 -0.00138 0.01475; energy -139035.558298
Ge1 -0.00167 0.00008 0.00291
Ge2 -0.00487 0.00064 0.00885
Ge3 -0.00018 -0.00085 0.00526
Ge4 -0.00208 0.00044 0.00301
Ge5 0.00119 0.00058 0.00109
Ge6 0.00000 -0.00056 0.00527
Br1 -0.00153 -0.00290 0.01424
Br2 -0.00140 0.00120 0.00390
Br3 -0.00079 -0.00032 0.00382
Br4 -0.00033 -0.00025 0.00230
Br5 0.00083 0.00017 -0.00026
Br6 0.00039 0.00022 -0.00065
Br7 0.00069 -0.00057 -0.00052
Br8 0.00049 0.00057 -0.00082
Br9 -0.00087 -0.00082 0.00002
Br10 -0.00003 -0.00022 0.00032
Br11 0.00074 -0.00198 -0.00119
Br12 0.00018 0.00106 -0.00122
Br13 -0.00050 0.00060 -0.00110
Br14 0.00031 0.00052 -0.00071
Br15 0.00023 -0.00055 -0.00103
Br16 -0.00007 0.00000 -0.00155
Br17 -0.00323 -0.01199 0.00883
Br18 0.00232 -0.00014 0.00422
Br19 0.00526 0.00253 0.00884
Br20 -0.00374 0.00371 0.00939
Br21 -0.00006 0.00039 -0.00155
Br22 0.00079 0.00019 -0.00140
Br23 0.00036 -0.00159 -0.00113
Br24 0.00087 0.00061 -0.00102
Br25 -0.00008 0.00005 -0.00274
Br26 0.00584 0.00093 0.00212
Br27 -0.00008 0.00047 0.00034
Br28 -0.00023 0.00034 0.00007
Br29 -0.00034 0.00030 -0.00127
Br30 0.00030 0.00034 -0.00112
Br31 0.00040 -0.00152 -0.00141
Br32 0.00038 0.00111 -0.00152
Ba1 0.00322 -0.00303 -0.00502
Ba2 0.00779 0.01265 -0.04647
Ba3 -0.00735 -0.00187 -0.00324
Ba4 -0.00312 -0.00050 -0.00787

Ba2 moved by 0.00233 0.00138 -0.01475; energy -139035.558298
Ge1 -0.00214 0.00042 -0.00337
Ge2 0.00471 0.00047 -0.00819
Ge3 -0.00017 -0.00086 -0.00222
Ge4 -0.00186 0.00100 -0.00441
Ge5 -0.00040 0.00012 -0.00021
Ge6 0.00002 -0.00068 -0.00232
Br1 0.00050 0.00289 -0.01141
Br2 0.00029 -0.00235 -0.00288
Br3 -0.00024 0.00119 -0.00323
Br4 -0.00076 -0.00011 0.00012
Br5 -0.00001 -0.00058 -0.00056
Br6 0.00056 -0.00073 -0.00017
Br7 0.00079 0.00021 0.00101
Br8 0.00053 -0.00026 0.00061
Br9 -0.00002 -0.00031 0.00007
Br10 0.00019 0.00002 -0.00081
Br11 -0.00070 0.00063 0.00199
Br12 -0.00053 -0.00148 0.00190
Br13 0.00061 0.00070 0.00086
Br14 -0.00077 0.00050 0.00121
Br15 0.00007 0.00091 0.00093
Br16 0.00017 -0.00148 0.00033
Br17 0.00388 0.01322 -0.01115
Br18 -0.00161 -0.00082 -0.00862
Br19 -0.00396 -0.00184 -0.00889
Br20 0.00434 -0.00425 -0.00936
Br21 0.00088 0.00002 0.00015
Br22 0.00017 0.00006 0.00022
Br23 0.00034 0.00050 0.00170
Br24 0.00094 -0.00126 0.00154
Br25 -0.00059 0.00093 0.00310
Br26 -0.00594 -0.00083 -0.00341
Br27 -0.00006 0.00040 0.00062
Br28 0.00012 0.00048 0.00049
Br29 0.00075 0.00028 0.00050
Br30 -0.00084 0.00034 0.00072
Br31 0.00014 0.00001 0.00043
Br32 0.00053 -0.00033 0.00040
Ba1 -0.00307 0.00133 0.00542
Ba2 -0.00759 -0.01334 0.04580
Ba3 0.00785 0.00355 0.00314
Ba4 0.00290 0.00133 0.00796

Ba3 moved by 0.01500 0.00000 0.00000; energy -139035.558219
Ge1 -0.00056 0.00006 -0.00009
Ge2 0.00071 0.00058 0.00072
Ge3 -0.00016 -0.00085 0.00164
Ge4 -0.00703 0.00020 -0.00166
Ge5 -0.00044 0.00035 0.00045
Ge6 0.00005 -0.00061 0.00170
Br1 0.00991 -0.00003 0.00602
Br2 0.00470 0.00178 0.00645
Br3 0.00435 -0.00217 -0.00290
Br4 0.00346 0.00878 -0.00152
Br5 0.00266 0.00064 0.00238
Br6 0.00290 0.00047 0.00201
Br7 0.00061 0.00006 0.00049
Br8 0.00040 -0.00010 0.00018
Br9 0.00004 -0.00064 0.00045
Br10 0.00028 -0.00004 -0.00034
Br11 -0.00001 -0.00065 0.00041
Br12 -0.00028 -0.00021 0.00031
Br13 0.00003 0.00064 -0.00024
Br14 -0.00022 0.00051 0.00019
Br15 0.00015 0.00015 -0.00009
Br16 0.00004 -0.00070 -0.00065
Br17 -0.00142 -0.00018 -0.00194
Br18 0.00314 -0.00060 -0.00331
Br19 0.01264 -0.01110 -0.00105
Br20 0.00419 0.00439 0.00088
Br21 -0.00076 0.00044 -0.00172
Br22 0.00041 0.00032 -0.00085
Br23 0.00086 -0.00110 -0.00033
Br24 0.00142 0.00013 -0.00014
Br25 -0.00089 0.00029 -0.00032
Br26 -0.00009 0.00019 -0.00042
Br27 0.00005 0.00038 0.00041
Br28 -0.00001 0.00048 0.00020
Br29 0.00017 0.00029 -0.00038
Br30 -0.00026 0.00034 -0.00021
Br31 0.00027 -0.00079 -0.00053
Br32 0.00045 0.00042 -0.00060
Ba1 0.00956 -0.00356 -0.00109
Ba2 0.01456 0.00249 -0.00515
Ba3 -0.05872 -0.00147 -0.00150
Ba4 -0.00717 0.00045 0.00213

Ba3 moved by -0.01500 0.00000 0.00000; energy -139035.558211
Ge1 -0.00324 0.00043 -0.00035
Ge2 -0.00089 0.00053 0.00003
Ge3 -0.00020 -0.00085 0.00141
Ge4 0.00316 0.00124 0.00025
Ge5 0.00125 0.00035 0.00041
Ge6 -0.00003 -0.00063 0.00126
Br1 -0.00982 0.00028 -0.00380
Br2 -0.00612 -0.00319 -0.00583
Br3 -0.00524 0.00286 0.00332
Br4 -0.00454 -0.00924 0.00392
Br5 -0.00185 -0.00104 -0.00322
Br6 -0.00199 -0.00097 -0.00279
Br7 0.00087 -0.00043 -0.00001
Br8 0.00062 0.00041 -0.00038
Br9 -0.00095 -0.00048 -0.00037
Br10 -0.00012 -0.00016 -0.00014
Br11 0.00005 -0.00071 0.00038
Br12 -0.00006 -0.00022 0.00036
Br13 0.00007 0.00065 -0.00001
Br14 -0.00024 0.00051 0.00031
Br15 0.00015 0.00021 -0.00002
Br16 0.00005 -0.00077 -0.00057
Br17 0.00198 0.00108 -0.00039
Br18 -0.00247 -0.00035 -0.00108
Br19 -0.01218 0.01239 0.00087
Br20 -0.00324 -0.00497 -0.00107
Br21 0.00158 -0.00003 0.00031
Br22 0.00055 -0.00007 -0.00033
Br23 -0.00017 0.00000 0.00090
Br24 0.00038 -0.00078 0.00066
Br25 0.00023 0.00068 0.00063
Br26 0.00015 -0.00001 -0.00047
Br27 -0.00019 0.00049 0.00055
Br28 -0.00010 0.00032 0.00037
Br29 0.00024 0.00029 -0.00039
Br30 -0.00028 0.00034 -0.00019
Br31 0.00027 -0.00072 -0.00044
Br32 0.00046 0.00036 -0.00052
Ba1 -0.00942 0.00182 0.00154
Ba2 -0.01464 -0.00285 0.00519
Ba3 0.05895 0.00286 0.00171
Ba4 0.00698 0.00035 -0.00202

Ba3 moved by 0.00000 0.01500 0.00000; energy -139035.558123
Ge1 -0.00180 -0.00033 -0.00105
Ge2 0.00005 0.00085 -0.00003
Ge3 -0.00018 -0.00086 0.00095
Ge4 -0.00299 0.00066 0.00036
Ge5 0.00065 0.00035 0.00047
Ge6 0.00002 -0.00061 0.00099
Br1 -0.00164 0.00308 0.00038
Br2 0.00162 0.00423 0.00373
Br3 -0.00279 0.00510 0.00397
Br4 0.00610 0.02314 -0.00900
Br5 0.00026 -0.00019 -0.00090
Br6 0.00179 -0.00022 0.00009
Br7 0.00074 0.00039 0.00075
Br8 0.00048 -0.00060 0.00080
Br9 -0.00077 -0.00046 -0.00019
Br10 0.00018 -0.00006 -0.00034
Br11 -0.00004 -0.00022 0.00089
Br12 -0.00013 -0.00053 0.00060
Br13 0.00013 0.00065 -0.00004
Br14 -0.00031 0.00050 0.00034
Br15 0.00014 0.00028 0.00008
Br16 0.00007 -0.00084 -0.00049
Br17 0.00045 -0.00096 -0.00017
Br18 0.00037 0.00222 -0.00431
Br19 -0.01189 0.01147 0.00096
Br20 0.00385 0.00614 0.00107
Br21 -0.00076 0.00103 -0.00183
Br22 0.00126 0.00085 -0.00143
Br23 0.00042 -0.00058 0.00028
Br24 0.00110 -0.00002 -0.00008
Br25 -0.00101 0.00015 -0.00041
Br26 0.00048 -0.00033 -0.00074
Br27 -0.00011 0.00041 0.00046
Br28 -0.00006 0.00034 0.00037
Br29 0.00026 0.00029 -0.00020
Br30 -0.00034 0.00034 -0.00001
Br31 0.00025 -0.00065 -0.00035
Br32 0.00047 0.00029 -0.00042
Ba1 0.00276 0.00788 0.00076
Ba2 0.00261 -0.00769 -0.00292
Ba3 -0.00149 -0.07181 0.00598
Ba4 -0.00018 0.01634 0.00063

Ba3 moved by 0.00000 -0.01500 0.00000; energy -139035.558095
Ge1 -0.00199 0.00084 0.00063
Ge2 -0.00023 0.00027 0.00078
Ge3 -0.00018 -0.00085 0.00210
Ge4 -0.00091 0.00079 -0.00179
Ge5 0.00016 0.00035 0.00039
Ge6 0.00000 -0.00063 0.00197
Br1 0.00075 -0.00271 0.00149
Br2 -0.00277 -0.00550 -0.00284
Br3 0.00191 -0.00445 -0.00360
Br4 -0.00777 -0.02495 0.01198
Br5 0.00056 -0.00021 0.00007
Br6 -0.00085 -0.00030 -0.00092
Br7 0.00073 -0.00077 -0.00028
Br8 0.00053 0.00093 -0.00103
Br9 -0.00013 -0.00067 0.00027
Br10 -0.00002 -0.00014 -0.00014
Br11 0.00008 -0.00113 -0.00010
Br12 -0.00021 0.00010 0.00007
Br13 -0.00003 0.00064 -0.00020
Br14 -0.00015 0.00052 0.00016
Br15 0.00016 0.00008 -0.00019
Br16 0.00003 -0.00064 -0.00074
Br17 0.00012 0.00187 -0.00217
Br18 0.00031 -0.00310 -0.00022
Br19 0.01236 -0.01040 -0.00111
Br20 -0.00263 -0.00631 -0.00127
Br21 0.00158 -0.00063 0.00043
Br22 -0.00030 -0.00061 0.00024
Br23 0.00027 -0.00051 0.00031
Br24 0.00070 -0.00064 0.00061
Br25 0.00035 0.00082 0.00073
Br26 -0.00042 0.00050 -0.00016
Br27 -0.00003 0.00046 0.00051
Br28 -0.00005 0.00047 0.00021
Br29 0.00015 0.00029 -0.00057
Br30 -0.00020 0.00034 -0.00039
Br31 0.00029 -0.00086 -0.00062
Br32 0.00044 0.00049 -0.00070
Ba1 -0.00263 -0.00951 -0.00031
Ba2 -0.00275 0.00720 0.00313
Ba3 0.00285 0.07409 -0.00603
Ba4 -0.00007 -0.01553 -0.00072

Ba3 moved by -0.00233 -0.00138 0.01475; energy -139035.558297
Ge1 -0.00106 0.00049 0.00043
Ge2 -0.00019 0.00028 0.00407
Ge3 -0.00015 -0.00085 0.00524
Ge4 -0.00686 0.00092 0.00786
Ge5 0.00064 0.00016 0.00357
Ge6 0.00006 -0.00064 0.00531
Br1 0.00142 0.00053 0.00737
Br2 0.00398 0.00153 0.00931
Br3 -0.00455 0.00439 0.00963
Br4 -0.00416 -0.01295 0.01121
Br5 0.00069 -0.00064 -0.00335
Br6 0.00656 0.00045 0.00266
Br7 0.00066 -0.00008 0.00007
Br8 0.00039 0.00000 -0.00033
Br9 -0.00091 -0.00040 -0.00080
Br10 0.00037 -0.00002 -0.00104
Br11 0.00016 -0.00193 -0.00105
Br12 -0.00035 0.00091 -0.00095
Br13 -0.00050 0.00061 -0.00116
Br14 0.00030 0.00054 -0.00074
Br15 0.00023 -0.00058 -0.00102
Br16 -0.00007 0.00001 -0.00158
Br17 0.00051 0.00038 -0.00010
Br18 -0.00064 -0.00313 0.01004
Br19 -0.00025 0.00203 0.00328
Br20 0.00015 -0.00114 0.00342
Br21 -0.00004 -0.00004 -0.00072
Br22 0.00036 -0.00001 -0.00005
Br23 0.00093 -0.00165 -0.00124
Br24 0.00141 0.00071 -0.00130
Br25 0.00012 0.00084 0.00034
Br26 -0.00005 0.00059 -0.00073
Br27 -0.00002 -0.00009 -0.00026
Br28 -0.00016 0.00096 -0.00043
Br29 -0.00039 0.00030 -0.00122
Br30 0.00031 0.00034 -0.00106
Br31 0.00038 -0.00147 -0.00142
Br32 0.00036 0.00112 -0.00151
Ba1 -0.00296 -0.00175 -0.00768
Ba2 -0.00761 -0.00291 -0.00306
Ba3 0.00793 0.01393 -0.04585
Ba4 0.00303 -0.00174 -0.00515

Ba3 moved by 0.00233 0.00138 -0.01475; energy -139035.558297
Ge1 -0.00273 0.00001 -0.00090
Ge2 0.00001 0.00083 -0.00333
Ge3 -0.00020 -0.00086 -0.00219
Ge4 0.00290 0.00053 -0.00919
Ge5 0.00017 0.00054 -0.00269
Ge6 -0.00004 -0.00060 -0.00234
Br1 -0.00238 -0.00015 -0.00549
Br2 -0.00522 -0.00285 -0.00845
Br3 0.00373 -0.00379 -0.00929
Br4 0.00297 0.01227 -0.00885
Br5 0.00014 0.00023 0.00248
Br6 -0.00545 -0.00090 -0.00309
Br7 0.00081 -0.00028 0.00042
Br8 0.00062 0.00030 0.00012
Br9 0.00001 -0.00073 0.00088
Br10 -0.00021 -0.00018 0.00056
Br11 -0.00012 0.00057 0.00185
Br12 0.00001 -0.00134 0.00161
Br13 0.00060 0.00068 0.00092
Br14 -0.00076 0.00048 0.00123
Br15 0.00007 0.00094 0.00091
Br16 0.00017 -0.00149 0.00035
Br17 0.00005 0.00053 -0.00227
Br18 0.00143 0.00256 -0.01538
Br19 0.00142 -0.00151 -0.00348
Br20 0.00067 0.00032 -0.00364
Br21 0.00086 0.00045 -0.00068
Br22 0.00060 0.00025 -0.00113
Br23 -0.00024 0.00055 0.00182
Br24 0.00040 -0.00136 0.00181
Br25 -0.00079 0.00013 -0.00003
Br26 0.00011 -0.00042 -0.00018
Br27 -0.00012 0.00096 0.00122
Br28 0.00005 -0.00015 0.00100
Br29 0.00079 0.00028 0.00044
Br30 -0.00085 0.00034 0.00066
Br31 0.00016 -0.00004 0.00045
Br32 0.00056 -0.00034 0.00039
Ba1 0.00309 0.00007 0.00815
Ba2 0.00760 0.00250 0.00332
Ba3 -0.00764 -0.01194 0.04667
Ba4 -0.00327 0.00259 0.00531

Ba4 moved by 0.01500 0.00000 0.00000; energy -139035.558215
Ge1 -0.00110 0.00023 0.00011
Ge2 0.00126 0.00075 0.00050
Ge3 -0.00018 -0.00086 0.00167
Ge4 -0.00282 0.00071 -0.00068
Ge5 -0.00477 0.00076 -0.00053
Ge6 0.00001 -0.00057 0.00167
Br1 -0.00216 0.00081 0.00017
Br2 0.00312 -0.00515 0.00147
Br3 0.01216 0.01249 -0.00064
Br4 0.00224 -0.00006 0.00006
Br5 0.00090 -0.00013 0.00000
Br6 0.00069 -0.00031 -0.00051
Br7 0.00064 -0.00019 0.00022
Br8 0.00048 0.00013 -0.00009
Br9 0.00182 -0.00140 0.00283
Br10 0.00254 -0.00075 0.00221
Br11 -0.00011 -0.00040 0.00069
Br12 -0.00028 -0.00049 0.00059
Br13 0.00003 0.00064 -0.00017
Br14 -0.00020 0.00050 0.00020
Br15 0.00017 0.00014 -0.00007
Br16 0.00006 -0.00070 -0.00066
Br17 0.00962 0.00055 0.00352
Br18 0.00436 -0.00953 -0.00494
Br19 0.00523 0.00267 -0.00307
Br20 0.00605 -0.00300 0.00626
Br21 -0.00015 0.00039 -0.00117
Br22 0.00037 0.00003 -0.00056
Br23 0.00040 -0.00062 0.00020
Br24 0.00102 -0.00027 0.00018
Br25 -0.00152 0.00026 -0.00087
Br26 -0.00005 -0.00010 -0.00069
Br27 0.00051 -0.00005 0.00008
Br28 0.00044 0.00103 -0.00033
Br29 0.00018 0.00029 -0.00042
Br30 -0.00025 0.00034 -0.00023
Br31 0.00028 -0.00080 -0.00057
Br32 0.00044 0.00040 -0.00059
Ba1 0.01461 -0.00348 -0.00486
Ba2 0.00942 0.00242 -0.00121
Ba3 -0.00679 0.00079 0.00205
Ba4 -0.05863 0.00251 -0.00183

Ba4 moved by -0.01500 0.00000 0.00000; energy -139035.558217
Ge1 -0.00270 0.00027 -0.00057
Ge2 -0.00144 0.00036 0.00024
Ge3 -0.00017 -0.00085 0.00137
Ge4 -0.00112 0.00073 -0.00072
Ge5 0.00551 -0.00006 0.00140
Ge6 0.00001 -0.00068 0.00129
Br1 0.00124 -0.00045 0.00171
Br2 -0.00428 0.00415 -0.00050
Br3 -0.01257 -0.01094 0.00122
Br4 -0.00333 -0.00031 0.00231
Br5 -0.00007 -0.00028 -0.00083
Br6 0.00026 -0.00019 -0.00032
Br7 0.00084 -0.00018 0.00027
Br8 0.00053 0.00019 -0.00012
Br9 -0.00271 0.00027 -0.00274
Br10 -0.00235 0.00055 -0.00276
Br11 0.00015 -0.00096 0.00010
Br12 -0.00006 0.00007 0.00007
Br13 0.00007 0.00065 -0.00008
Br14 -0.00026 0.00052 0.00030
Br15 0.00013 0.00022 -0.00003
Br16 0.00004 -0.00078 -0.00057
Br17 -0.01006 0.00024 -0.00620
Br18 -0.00370 0.00848 0.00051
Br19 -0.00429 -0.00224 0.00306
Br20 -0.00485 0.00201 -0.00611
Br21 0.00096 0.00002 -0.00023
Br22 0.00059 0.00022 -0.00063
Br23 0.00030 -0.00048 0.00037
Br24 0.00079 -0.00038 0.00034
Br25 0.00086 0.00072 0.00119
Br26 0.00011 0.00027 -0.00020
Br27 -0.00064 0.00092 0.00089
Br28 -0.00055 -0.00022 0.00091
Br29 0.00023 0.00029 -0.00035
Br30 -0.00029 0.00034 -0.00017
Br31 0.00027 -0.00072 -0.00041
Br32 0.00047 0.00038 -0.00053
Ba1 -0.01452 0.00188 0.00548
Ba2 -0.00954 -0.00292 0.00142
Ba3 0.00736 0.00090 -0.00210
Ba4 0.05877 -0.00200 0.00167

Ba4 moved by 0.00000 0.01500 0.00000; energy -139035.558118
Ge1 -0.00207 0.00053 0.00020
Ge2 -0.00014 -0.00004 0.00116
Ge3 -0.00017 -0.00085 0.00207
Ge4 -0.00218 0.00070 -0.00074
Ge5 0.00124 0.00029 -0.00057
Ge6 0.00001 -0.00064 0.00200
Br1 -0.00063 -0.00123 -0.00006
Br2 -0.00394 0.00591 -0.00070
Br3 0.01187 0.01158 -0.00071
Br4 -0.00057 0.00251 0.00333
Br5 0.00072 -0.00011 -0.00018
Br6 0.00038 -0.00020 -0.00032
Br7 0.00074 -0.00047 -0.00003
Br8 0.00054 0.00057 -0.00059
Br9 -0.00026 -0.00058 0.00053
Br10 -0.00110 -0.00013 -0.00070
Br11 0.00009 -0.00151 -0.00052
Br12 -0.00024 0.00042 -0.00017
Br13 -0.00003 0.00064 -0.00024
Br14 -0.00016 0.00052 0.00014
Br15 0.00015 0.00008 -0.00020
Br16 0.00002 -0.00063 -0.00073
Br17 0.00146 0.00335 -0.00061
Br18 -0.00633 0.02277 0.00799
Br19 0.00277 0.00491 -0.00372
Br20 -0.00176 0.00444 -0.00336
Br21 0.00108 -0.00013 -0.00014
Br22 0.00004 -0.00026 -0.00028
Br23 0.00036 -0.00060 0.00021
Br24 0.00093 -0.00035 0.00028
Br25 0.00085 0.00132 0.00132
Br26 -0.00077 0.00086 0.00035
Br27 -0.00025 0.00075 0.00082
Br28 -0.00010 0.00039 0.00028
Br29 0.00013 0.00029 -0.00054
Br30 -0.00019 0.00034 -0.00036
Br31 0.00030 -0.00086 -0.00061
Br32 0.00045 0.00050 -0.00072
Ba1 -0.00261 -0.00830 0.00326
Ba2 -0.00276 0.00850 -0.00044
Ba3 0.00036 0.01678 -0.00063
Ba4 0.00178 -0.07207 -0.00606

Ba4 moved by 0.00000 -0.01500 0.00000; energy -139035.558103
Ge1 -0.00174 -0.00004 -0.00065
Ge2 -0.00006 0.00116 -0.00045
Ge3 -0.00019 -0.00086 0.00097
Ge4 -0.00176 0.00073 -0.00066
Ge5 -0.00046 0.00042 0.00147
Ge6 0.00001 -0.00060 0.00096
Br1 -0.00029 0.00160 0.00194
Br2 0.00250 -0.00650 0.00166
Br3 -0.01229 -0.01024 0.00128
Br4 -0.00054 -0.00280 -0.00082
Br5 0.00010 -0.00029 -0.00064
Br6 0.00058 -0.00030 -0.00051
Br7 0.00074 0.00009 0.00051
Br8 0.00047 -0.00025 0.00038
Br9 -0.00063 -0.00055 -0.00045
Br10 0.00128 -0.00008 0.00021
Br11 -0.00005 0.00017 0.00133
Br12 -0.00010 -0.00086 0.00085
Br13 0.00014 0.00065 0.00000
Br14 -0.00030 0.00051 0.00036
Br15 0.00015 0.00028 0.00009
Br16 0.00008 -0.00084 -0.00050
Br17 -0.00092 -0.00244 -0.00172
Br18 0.00758 -0.02516 -0.01298
Br19 -0.00184 -0.00453 0.00376
Br20 0.00270 -0.00528 0.00324
Br21 -0.00026 0.00054 -0.00126
Br22 0.00092 0.00051 -0.00090
Br23 0.00034 -0.00050 0.00037
Br24 0.00088 -0.00030 0.00024
Br25 -0.00152 -0.00036 -0.00101
Br26 0.00082 -0.00070 -0.00124
Br27 0.00012 0.00011 0.00014
Br28 0.00000 0.00043 0.00027
Br29 0.00027 0.00028 -0.00024
Br30 -0.00035 0.00034 -0.00004
Br31 0.00025 -0.00066 -0.00036
Br32 0.00047 0.00028 -0.00040
Ba1 0.00276 0.00656 -0.00280
Ba2 0.00265 -0.00888 0.00065
Ba3 0.00026 -0.01509 0.00078
Ba4 -0.00276 0.07346 0.00615

Ba4 moved by -0.00233 -0.00138 0.01475; energy -139035.558311
Ge1 -0.00198 0.00048 0.00341
Ge2 0.00076 0.00047 0.00087
Ge3 -0.00018 -0.00082 0.00521
Ge4 -0.00169 0.00089 0.00245
Ge5 -0.00468 0.00010 0.00911
Ge6 0.00001 -0.00061 0.00515
Br1 -0.00021 0.00052 0.00223
Br2 -0.00016 -0.00106 0.00425
Br3 -0.00359 -0.00335 0.00388
Br4 -0.00160 0.00238 0.01396
Br5 -0.00011 -0.00040 -0.00131
Br6 0.00080 -0.00033 -0.00125
Br7 0.00069 -0.00107 -0.00099
Br8 0.00052 0.00113 -0.00143
Br9 -0.00018 -0.00013 -0.00294
Br10 0.00632 -0.00060 0.00268
Br11 -0.00005 -0.00046 0.00035
Br12 -0.00029 -0.00036 0.00027
Br13 -0.00049 0.00061 -0.00099
Br14 0.00033 0.00053 -0.00066
Br15 0.00026 -0.00058 -0.00094
Br16 -0.00004 -0.00004 -0.00157
Br17 0.00192 -0.00042 0.00516
Br18 -0.00194 0.00765 0.00595
Br19 -0.00412 -0.00476 0.01020
Br20 0.00559 -0.00355 0.00948
Br21 0.00070 -0.00010 -0.00065
Br22 0.00048 -0.00028 -0.00089
Br23 0.00032 -0.00095 -0.00041
Br24 0.00086 0.00007 -0.00051
Br25 -0.00099 0.00057 -0.00006
Br26 0.00004 0.00008 -0.00005
Br27 0.00062 -0.00087 -0.00114
Br28 0.00043 0.00174 -0.00127
Br29 -0.00033 0.00030 -0.00133
Br30 0.00026 0.00034 -0.00113
Br31 0.00036 -0.00145 -0.00147
Br32 0.00034 0.00111 -0.00146
Ba1 -0.00709 0.00326 -0.00355
Ba2 -0.00259 -0.00092 -0.00773
Ba3 0.00345 0.00005 -0.00515
Ba4 0.00728 0.00085 -0.04575

Ba4 moved by 0.00233 0.00138 -0.01475; energy -139035.558315
Ge1 -0.00182 0.00002 -0.00387
Ge2 -0.00095 0.00065 -0.00010
Ge3 -0.00018 -0.00089 -0.00217
Ge4 -0.00224 0.00054 -0.00386
Ge5 0.00551 0.00061 -0.00833
Ge6 0.00001 -0.00063 -0.00219
Br1 -0.00071 -0.00015 -0.00031
Br2 -0.00085 -0.00021 -0.00325
Br3 0.00251 0.00418 -0.00323
Br4 0.00040 -0.00240 -0.01077
Br5 0.00094 -0.00001 0.00048
Br6 0.00015 -0.00017 0.00042
Br7 0.00079 0.00070 0.00147
Br8 0.00049 -0.00082 0.00122
Br9 -0.00072 -0.00100 0.00307
Br10 -0.00635 0.00044 -0.00360
Br11 0.00010 -0.00091 0.00043
Br12 -0.00005 -0.00005 0.00038
Br13 0.00059 0.00068 0.00075
Br14 -0.00079 0.00049 0.00116
Br15 0.00004 0.00095 0.00084
Br16 0.00014 -0.00144 0.00034
Br17 -0.00133 0.00134 -0.00749
Br18 0.00262 -0.00867 -0.01028
Br19 0.00490 0.00501 -0.01003
Br20 -0.00449 0.00262 -0.00952
Br21 0.00012 0.00051 -0.00074
Br22 0.00048 0.00053 -0.00028
Br23 0.00038 -0.00014 0.00099
Br24 0.00096 -0.00072 0.00103
Br25 0.00033 0.00039 0.00038
Br26 0.00002 0.00009 -0.00086
Br27 -0.00076 0.00175 0.00211
Br28 -0.00054 -0.00094 0.00185
Br29 0.00074 0.00028 0.00056
Br30 -0.00079 0.00034 0.00073
Br31 0.00018 -0.00006 0.00050
Br32 0.00057 -0.00033 0.00034
Ba1 0.00713 -0.00489 0.00395
Ba2 0.00246 0.00048 0.00791
Ba3 -0.00283 0.00164 0.00505
Ba4 -0.00715 0.00020 0.04492
```

The force constants are Φ(iα, jβ) = −ΔF(jβ)/Δu(iα), with the forces at rest taken off. In the first cell the force on Ge1 changes by -0.25186 eV/Å along its shift, so its spring that way is 0.25186/0.015 = 16.791 eV/Å² from this one sense. The two senses are averaged, and symmetry supplies the other atoms.

An exact Φ is symmetric, and each row sums to zero over the atoms, since moving the whole crystal costs nothing. The raw one is asymmetric by 0.00022 eV/Å² in root mean square and 0.0029 at most, and its sums miss zero by up to 0.00022. Both faults were taken out. That repair, weighted by the masses and applied to a mode's eigenvector, measures the mode's noise, which is taken as no less than the root-mean-square asymmetry divided by the mode's mean mass, weighted by the squared displacements. For the lowest mode its size is 5.13e-06 eV/Å²/amu, which is worth 521.47 × √5.13e-06 = 1.2 cm⁻¹. A mode whose frequency is under its own noise can't be told from zero.

Each site's own block of Φ gives the springs that hold it when all other atoms stand still, and the frequencies at which it would rattle alone:

| Site | Atoms | Principal springs (eV/Å²) | Lone frequencies (cm⁻¹) |
| --- | --- | --- | --- |
| Ge1 | 1 | 16.32 17.01 18.78 | 247 252 265 |
| Ge2 | 1 | 16.21 17.12 18.40 | 246 253 262 |
| Ge3 | 1 | 17.11 17.31 17.59 | 253 255 257 |
| Ge4 | 1 | 16.32 17.01 18.78 | 247 252 265 |
| Ge5 | 1 | 16.23 17.15 18.41 | 247 253 263 |
| Ge6 | 1 | 17.11 17.29 17.62 | 253 254 257 |
| Br1 | 1 | 1.65 2.78 3.79 | 75 97 114 |
| Br2 | 1 | 1.96 2.45 3.80 | 82 91 114 |
| Br3 | 1 | 2.00 2.46 3.82 | 82 92 114 |
| Br4 | 1 | 1.65 2.78 3.79 | 75 97 114 |
| Br5 | 1 | 1.33 1.49 13.80 | 67 71 217 |
| Br6 | 1 | 1.23 1.99 12.48 | 65 82 206 |
| Br7 | 1 | 1.29 1.40 13.25 | 66 69 212 |
| Br8 | 1 | 1.25 1.36 13.24 | 65 68 212 |
| Br9 | 1 | 1.32 1.52 13.83 | 67 72 217 |
| Br10 | 1 | 1.31 2.03 12.47 | 67 83 206 |
| Br11 | 1 | 1.25 1.56 12.72 | 65 73 208 |
| Br12 | 1 | 1.31 1.59 12.75 | 67 73 208 |
| Br13 | 1 | 1.30 1.41 13.45 | 67 69 214 |
| Br14 | 1 | 1.31 1.41 13.42 | 67 69 214 |
| Br15 | 1 | 1.31 1.62 12.91 | 67 74 210 |
| Br16 | 1 | 1.32 1.59 12.90 | 67 74 210 |
| Br17 | 1 | 1.67 2.77 3.79 | 75 97 114 |
| Br18 | 1 | 1.63 2.78 3.78 | 74 97 113 |
| Br19 | 1 | 1.98 2.45 3.81 | 82 91 114 |
| Br20 | 1 | 1.97 2.46 3.81 | 82 91 114 |
| Br21 | 1 | 1.33 1.49 13.80 | 67 71 217 |
| Br22 | 1 | 1.23 1.99 12.48 | 65 82 206 |
| Br23 | 1 | 1.25 1.36 13.24 | 65 68 212 |
| Br24 | 1 | 1.29 1.40 13.25 | 66 69 212 |
| Br25 | 1 | 1.37 1.53 13.79 | 68 72 217 |
| Br26 | 1 | 1.24 1.99 12.49 | 65 82 206 |
| Br27 | 1 | 1.30 1.60 12.82 | 67 74 209 |
| Br28 | 1 | 1.28 1.53 12.76 | 66 72 208 |
| Br29 | 1 | 1.33 1.39 13.46 | 67 69 214 |
| Br30 | 1 | 1.32 1.39 13.43 | 67 69 214 |
| Br31 | 1 | 1.34 1.57 12.96 | 68 73 210 |
| Br32 | 1 | 1.32 1.59 12.92 | 67 74 210 |
| Ba1 | 1 | 3.00 3.93 4.96 | 77 88 99 |
| Ba2 | 1 | 3.00 3.93 4.96 | 77 88 99 |
| Ba3 | 1 | 3.01 3.93 4.96 | 77 88 99 |
| Ba4 | 1 | 3.01 3.92 4.96 | 77 88 99 |

### The modes

Dividing Φ by the square roots of the two masses gives the dynamical matrix, whose eigenvalues are the squared frequencies. Three are the crystal's rigid translations, which leaves 123 optical modes. The matrix was first split by the point group's representations, so that each mode has a label however close two frequencies lie. By symmetry the optical modes are 123A, allowed in both Raman and infrared spectra.

For the highest mode the eigenvalue is 0.4076 eV/Å²/amu, and 521.47 × √0.4076 = 332.9 cm⁻¹. These are transverse frequencies, without the field of a long polar wave. The number of atoms that take part is the inverse of the sum of the squares of their shares of the kinetic energy.

| Mode | cm⁻¹ | THz | Symmetry | Allowed in | Atoms taking part | Kinetic energy and motion |
| --- | --- | --- | --- | --- | --- | --- |
| 1 | 11.5 | 0.34 | A | Raman and infrared | 31.9 | Br 70%, Ba 20% |
| 2 | 14.2 | 0.43 | A | Raman and infrared | 22.5 | Br 77%; shifts GeBr₄ groups |
| 3 | 18.1 | 0.54 | A | Raman and infrared | 23.8 | Br 81%, Ge 16%; shifts GeBr₄ groups |
| 4 | 20.6 | 0.62 | A | Raman and infrared | 26.0 | Br 72%, Ba 17%; shifts GeBr₄ groups |
| 5 | 24.6 | 0.74 | A | Raman and infrared | 19.1 | Br 85%; shifts GeBr₄ groups |
| 6 | 25.2 | 0.75 | A | Raman and infrared | 11.8 | Br 95%; turns GeBr₄ groups |
| 7 | 26.4 | 0.79 | A | Raman and infrared | 17.7 | Br 89%; turns GeBr₄ groups |
| 8 | 26.9 | 0.81 | A | Raman and infrared | 14.6 | Br 93%; turns GeBr₄ groups |
| 9 | 27.1 | 0.81 | A | Raman and infrared | 14.9 | Br 86% |
| 10 | 27.7 | 0.83 | A | Raman and infrared | 24.8 | Br 82% |
| 11 | 28.7 | 0.86 | A | Raman and infrared | 12.5 | Br 84% |
| 12 | 29.7 | 0.89 | A | Raman and infrared | 23.6 | Br 79%; shifts GeBr₄ groups |
| 13 | 31.2 | 0.93 | A | Raman and infrared | 15.6 | Br 90%; turns GeBr₄ groups |
| 14 | 31.3 | 0.94 | A | Raman and infrared | 21.1 | Br 89% |
| 15 | 31.7 | 0.95 | A | Raman and infrared | 14.8 | Br 90%; turns GeBr₄ groups |
| 16 | 32.5 | 0.97 | A | Raman and infrared | 21.3 | Br 83%; shifts GeBr₄ groups |
| 17 | 33.1 | 0.99 | A | Raman and infrared | 21.9 | Br 80%, Ge 18%; shifts GeBr₄ groups |
| 18 | 33.9 | 1.02 | A | Raman and infrared | 17.7 | Br 86%; shifts GeBr₄ groups |
| 19 | 34.2 | 1.03 | A | Raman and infrared | 26.0 | Br 80%, Ge 18%; shifts GeBr₄ groups |
| 20 | 35.9 | 1.08 | A | Raman and infrared | 19.1 | Br 90%; turns GeBr₄ groups |
| 21 | 36.3 | 1.09 | A | Raman and infrared | 20.4 | Br 95%; turns GeBr₄ groups |
| 22 | 37.2 | 1.11 | A | Raman and infrared | 21.7 | Br 87% |
| 23 | 37.5 | 1.13 | A | Raman and infrared | 15.9 | Br 94%; turns GeBr₄ groups |
| 24 | 38.0 | 1.14 | A | Raman and infrared | 17.0 | Br 92%; turns GeBr₄ groups |
| 25 | 38.6 | 1.16 | A | Raman and infrared | 14.0 | Br 92%; turns GeBr₄ groups |
| 26 | 39.0 | 1.17 | A | Raman and infrared | 19.7 | Br 90%; turns GeBr₄ groups |
| 27 | 39.6 | 1.19 | A | Raman and infrared | 12.1 | Br 85%; shifts GeBr₄ groups |
| 28 | 41.5 | 1.24 | A | Raman and infrared | 16.5 | Br 87%; shifts GeBr₄ groups |
| 29 | 42.0 | 1.26 | A | Raman and infrared | 18.2 | Br 97%; turns GeBr₄ groups |
| 30 | 42.9 | 1.29 | A | Raman and infrared | 17.2 | Br 85% |
| 31 | 44.2 | 1.32 | A | Raman and infrared | 18.2 | Br 97%; turns GeBr₄ groups |
| 32 | 45.8 | 1.37 | A | Raman and infrared | 24.3 | Br 94%; turns GeBr₄ groups |
| 33 | 48.3 | 1.45 | A | Raman and infrared | 22.3 | Br 77% |
| 34 | 48.9 | 1.46 | A | Raman and infrared | 18.5 | Br 87% |
| 35 | 51.4 | 1.54 | A | Raman and infrared | 28.4 | Br 82% |
| 36 | 53.5 | 1.60 | A | Raman and infrared | 22.3 | Br 75%, Ba 22% |
| 37 | 55.8 | 1.67 | A | Raman and infrared | 9.0 | Ba 50%, Br 48% |
| 38 | 56.3 | 1.69 | A | Raman and infrared | 9.4 | Br 49%, Ba 49% |
| 39 | 57.6 | 1.73 | A | Raman and infrared | 14.3 | Br 91%; turns GeBr₄ groups |
| 40 | 61.3 | 1.84 | A | Raman and infrared | 13.0 | Br 67%, Ba 33% |
| 41 | 62.6 | 1.88 | A | Raman and infrared | 15.8 | Br 67%, Ba 31% |
| 42 | 65.4 | 1.96 | A | Raman and infrared | 8.0 | Ba 66%, Br 33% |
| 43 | 69.1 | 2.07 | A | Raman and infrared | 7.0 | Ba 72%, Br 28% |
| 44 | 69.3 | 2.08 | A | Raman and infrared | 11.0 | Br 84%, Ba 15% |
| 45 | 72.2 | 2.16 | A | Raman and infrared | 11.6 | Br 73%, Ba 27% |
| 46 | 72.8 | 2.18 | A | Raman and infrared | 8.4 | Br 99%; bends GeBr₄ groups |
| 47 | 74.6 | 2.24 | A | Raman and infrared | 8.1 | Br 100%; bends GeBr₄ groups |
| 48 | 74.8 | 2.24 | A | Raman and infrared | 10.4 | Br 96%; bends GeBr₄ groups |
| 49 | 77.5 | 2.32 | A | Raman and infrared | 8.6 | Br 92% |
| 50 | 78.9 | 2.37 | A | Raman and infrared | 7.5 | Br 89% |
| 51 | 79.1 | 2.37 | A | Raman and infrared | 5.4 | Br 93% |
| 52 | 79.7 | 2.39 | A | Raman and infrared | 9.4 | Br 75%, Ba 25% |
| 53 | 79.7 | 2.39 | A | Raman and infrared | 11.6 | Br 84%, Ba 15% |
| 54 | 81.3 | 2.44 | A | Raman and infrared | 10.0 | Br 98%; bends GeBr₄ groups |
| 55 | 82.5 | 2.47 | A | Raman and infrared | 11.8 | Br 97%; bends GeBr₄ groups |
| 56 | 83.2 | 2.49 | A | Raman and infrared | 12.2 | Br 78%, Ba 22% |
| 57 | 83.6 | 2.51 | A | Raman and infrared | 16.9 | Br 98%; bends GeBr₄ groups |
| 58 | 84.3 | 2.53 | A | Raman and infrared | 17.1 | Br 97%; bends GeBr₄ groups |
| 59 | 85.6 | 2.57 | A | Raman and infrared | 20.2 | Br 97%; bends GeBr₄ groups |
| 60 | 86.0 | 2.58 | A | Raman and infrared | 24.0 | Br 97%; bends GeBr₄ groups |
| 61 | 86.6 | 2.59 | A | Raman and infrared | 15.7 | Br 98%; bends GeBr₄ groups |
| 62 | 87.6 | 2.63 | A | Raman and infrared | 14.2 | Br 91%; bends GeBr₄ groups |
| 63 | 89.7 | 2.69 | A | Raman and infrared | 11.7 | Br 79%, Ba 20% |
| 64 | 89.9 | 2.69 | A | Raman and infrared | 12.3 | Br 66%, Ba 33% |
| 65 | 91.3 | 2.74 | A | Raman and infrared | 16.5 | Br 82%, Ba 17% |
| 66 | 93.8 | 2.81 | A | Raman and infrared | 16.2 | Br 98%; bends GeBr₄ groups |
| 67 | 98.9 | 2.97 | A | Raman and infrared | 13.2 | Br 70%, Ba 29% |
| 68 | 99.5 | 2.98 | A | Raman and infrared | 12.1 | Br 76%, Ba 24% |
| 69 | 104.4 | 3.13 | A | Raman and infrared | 12.3 | Br 91% |
| 70 | 105.3 | 3.16 | A | Raman and infrared | 11.4 | Br 94% |
| 71 | 106.6 | 3.20 | A | Raman and infrared | 15.9 | Br 80%, Ge 18%; bends GeBr₄ groups |
| 72 | 107.1 | 3.21 | A | Raman and infrared | 28.8 | Br 80%; bends GeBr₄ groups |
| 73 | 107.2 | 3.22 | A | Raman and infrared | 24.9 | Br 80%; bends GeBr₄ groups |
| 74 | 108.4 | 3.25 | A | Raman and infrared | 27.2 | Br 79%, Ge 19%; bends GeBr₄ groups |
| 75 | 108.8 | 3.26 | A | Raman and infrared | 23.4 | Br 79%, Ge 19%; bends GeBr₄ groups |
| 76 | 109.2 | 3.27 | A | Raman and infrared | 25.1 | Br 79%, Ge 17%; bends GeBr₄ groups |
| 77 | 109.6 | 3.29 | A | Raman and infrared | 14.2 | Br 84%, Ge 16%; bends GeBr₄ groups |
| 78 | 109.9 | 3.29 | A | Raman and infrared | 21.8 | Br 83%, Ge 16%; bends GeBr₄ groups |
| 79 | 110.8 | 3.32 | A | Raman and infrared | 20.1 | Br 82%, Ge 16%; bends GeBr₄ groups |
| 80 | 111.0 | 3.33 | A | Raman and infrared | 21.4 | Br 81%, Ge 15%; bends GeBr₄ groups |
| 81 | 111.2 | 3.33 | A | Raman and infrared | 16.5 | Br 82%, Ge 16%; bends GeBr₄ groups |
| 82 | 111.7 | 3.35 | A | Raman and infrared | 20.5 | Br 83%, Ge 16%; bends GeBr₄ groups |
| 83 | 112.1 | 3.36 | A | Raman and infrared | 28.6 | Br 83%, Ge 16%; bends GeBr₄ groups |
| 84 | 112.9 | 3.39 | A | Raman and infrared | 28.5 | Br 77%; bends GeBr₄ groups |
| 85 | 113.1 | 3.39 | A | Raman and infrared | 14.2 | Br 83%, Ge 17%; bends GeBr₄ groups |
| 86 | 114.0 | 3.42 | A | Raman and infrared | 17.3 | Br 55%, Ba 40% |
| 87 | 117.2 | 3.51 | A | Raman and infrared | 13.5 | Br 79%, Ge 17%; bends GeBr₄ groups |
| 88 | 118.5 | 3.55 | A | Raman and infrared | 15.2 | Br 80%; bends GeBr₄ groups |
| 89 | 119.0 | 3.57 | A | Raman and infrared | 21.5 | Br 64%, Ba 26%; bends GeBr₄ groups |
| 90 | 119.2 | 3.57 | A | Raman and infrared | 15.5 | Br 75%; bends GeBr₄ groups |
| 91 | 119.8 | 3.59 | A | Raman and infrared | 20.1 | Br 62%, Ba 30% |
| 92 | 125.4 | 3.76 | A | Raman and infrared | 10.3 | Br 70%, Ba 29% |
| 93 | 126.0 | 3.78 | A | Raman and infrared | 11.0 | Br 62%, Ba 38% |
| 94 | 128.7 | 3.86 | A | Raman and infrared | 10.5 | Br 77%, Ba 22% |
| 95 | 132.0 | 3.96 | A | Raman and infrared | 7.0 | Br 94% |
| 96 | 132.8 | 3.98 | A | Raman and infrared | 8.4 | Br 79%, Ba 20% |
| 97 | 133.3 | 4.00 | A | Raman and infrared | 8.0 | Br 94% |
| 98 | 135.7 | 4.07 | A | Raman and infrared | 8.4 | Br 52%, Ba 48% |
| 99 | 138.6 | 4.16 | A | Raman and infrared | 10.1 | Br 63%, Ba 37% |
| 100 | 220.2 | 6.60 | A | Raman and infrared | 7.7 | Br 100%; stretches Ge–Br symmetrically |
| 101 | 220.7 | 6.62 | A | Raman and infrared | 7.8 | Br 100%; stretches Ge–Br symmetrically |
| 102 | 221.6 | 6.64 | A | Raman and infrared | 8.0 | Br 100%; stretches Ge–Br symmetrically |
| 103 | 222.0 | 6.65 | A | Raman and infrared | 8.1 | Br 100%; stretches Ge–Br symmetrically |
| 104 | 225.5 | 6.76 | A | Raman and infrared | 7.4 | Br 100%; stretches Ge–Br symmetrically |
| 105 | 225.7 | 6.77 | A | Raman and infrared | 7.5 | Br 100%; stretches Ge–Br symmetrically |
| 106 | 306.4 | 9.18 | A | Raman and infrared | 9.0 | Ge 60%, Br 39%; stretches Ge–Br out of phase |
| 107 | 308.0 | 9.23 | A | Raman and infrared | 4.5 | Ge 61%, Br 39%; stretches Ge–Br out of phase |
| 108 | 309.1 | 9.27 | A | Raman and infrared | 9.0 | Ge 60%, Br 40%; stretches Ge–Br out of phase |
| 109 | 310.2 | 9.30 | A | Raman and infrared | 4.6 | Ge 61%, Br 39%; stretches Ge–Br out of phase |
| 110 | 311.2 | 9.33 | A | Raman and infrared | 5.4 | Ge 62%, Br 38%; stretches Ge–Br out of phase |
| 111 | 311.9 | 9.35 | A | Raman and infrared | 10.0 | Ge 61%, Br 39%; stretches Ge–Br out of phase |
| 112 | 314.7 | 9.43 | A | Raman and infrared | 9.1 | Ge 62%, Br 38%; stretches Ge–Br out of phase |
| 113 | 315.5 | 9.46 | A | Raman and infrared | 5.9 | Ge 61%, Br 39%; stretches Ge–Br out of phase |
| 114 | 316.1 | 9.48 | A | Raman and infrared | 5.9 | Ge 61%, Br 39%; stretches Ge–Br out of phase |
| 115 | 319.5 | 9.58 | A | Raman and infrared | 8.0 | Ge 62%, Br 38%; stretches Ge–Br out of phase |
| 116 | 320.1 | 9.60 | A | Raman and infrared | 8.2 | Ge 62%, Br 38%; stretches Ge–Br out of phase |
| 117 | 320.3 | 9.60 | A | Raman and infrared | 5.8 | Ge 62%, Br 38%; stretches Ge–Br out of phase |
| 118 | 321.3 | 9.63 | A | Raman and infrared | 12.2 | Ge 62%, Br 38%; stretches Ge–Br out of phase |
| 119 | 321.7 | 9.64 | A | Raman and infrared | 4.8 | Ge 62%, Br 38%; stretches Ge–Br out of phase |
| 120 | 326.7 | 9.79 | A | Raman and infrared | 4.4 | Ge 62%, Br 38%; stretches Ge–Br out of phase |
| 121 | 328.2 | 9.84 | A | Raman and infrared | 4.3 | Ge 62%, Br 38%; stretches Ge–Br out of phase |
| 122 | 329.8 | 9.89 | A | Raman and infrared | 8.6 | Ge 63%, Br 37%; stretches Ge–Br out of phase |
| 123 | 332.9 | 9.98 | A | Raman and infrared | 6.3 | Ge 63%, Br 37%; stretches Ge–Br out of phase |

The eigenvectors of the lowest and highest modes follow, weighted by mass and of unit length, with one partner of any degenerate set:

| Atom | 11 cm⁻¹ (A) | 14 cm⁻¹ (A) | 18 cm⁻¹ (A) | 330 cm⁻¹ (A) | 333 cm⁻¹ (A) |
| --- | --- | --- | --- | --- | --- |
| Ge1 | 0.008 -0.141 -0.010 | -0.017 0.095 0.002 | -0.182 -0.077 0.015 | 0.052 -0.018 0.106 | -0.187 0.054 -0.469 |
| Ge2 | -0.043 0.036 0.005 | 0.071 -0.233 0.013 | 0.189 0.047 -0.024 | 0.182 0.053 0.389 | 0.076 0.017 0.197 |
| Ge3 | 0.032 -0.153 0.002 | -0.054 -0.030 0.006 | -0.069 -0.011 0.006 | -0.004 -0.023 -0.308 | 0.017 -0.005 0.107 |
| Ge4 | 0.027 -0.139 0.009 | -0.036 0.093 0.002 | -0.165 -0.046 0.021 | 0.055 0.022 0.108 | -0.191 -0.054 -0.472 |
| Ge5 | -0.027 0.037 -0.004 | 0.024 -0.232 -0.017 | 0.195 0.079 -0.017 | 0.208 -0.053 0.410 | 0.081 -0.019 0.200 |
| Ge6 | 0.039 -0.152 -0.001 | -0.050 -0.030 0.000 | -0.066 -0.006 0.002 | -0.009 -0.014 -0.322 | 0.018 -0.005 0.106 |
| Br1 | 0.003 0.174 -0.021 | -0.007 0.111 0.000 | -0.069 -0.045 0.006 | 0.001 0.000 0.003 | -0.003 0.002 -0.003 |
| Br2 | -0.013 0.172 0.015 | 0.018 0.103 0.000 | 0.044 0.021 -0.073 | 0.000 -0.002 0.003 | 0.000 -0.001 0.000 |
| Br3 | -0.015 0.174 -0.004 | 0.028 0.099 -0.021 | 0.039 -0.005 -0.070 | 0.000 0.002 0.004 | 0.000 0.001 0.000 |
| Br4 | -0.003 0.165 0.019 | 0.010 0.124 -0.001 | -0.076 0.051 0.013 | 0.001 0.000 0.003 | -0.003 -0.002 -0.003 |
| Br5 | 0.047 -0.096 -0.022 | -0.045 0.117 0.013 | -0.201 -0.060 0.069 | -0.058 -0.003 -0.045 | 0.222 0.010 0.177 |
| Br6 | 0.042 -0.130 0.031 | -0.041 0.116 -0.004 | -0.186 -0.045 -0.003 | 0.006 0.000 -0.009 | -0.044 0.000 0.051 |
| Br7 | 0.043 -0.169 0.015 | -0.031 0.085 0.021 | -0.124 -0.080 0.012 | -0.002 -0.024 -0.021 | 0.008 0.118 0.100 |
| Br8 | 0.024 -0.166 -0.036 | -0.027 0.086 -0.018 | -0.145 -0.079 0.016 | -0.001 0.038 -0.029 | 0.002 -0.159 0.124 |
| Br9 | -0.023 0.093 -0.008 | -0.009 -0.226 0.032 | 0.254 0.054 -0.093 | -0.218 0.004 -0.172 | -0.094 0.001 -0.076 |
| Br10 | -0.023 0.081 0.003 | -0.001 -0.269 -0.058 | 0.236 0.081 0.034 | 0.023 0.001 -0.035 | 0.019 0.000 -0.023 |
| Br11 | -0.040 -0.005 0.072 | 0.042 -0.217 -0.028 | 0.156 0.053 -0.036 | 0.002 -0.131 -0.100 | 0.001 -0.063 -0.049 |
| Br12 | -0.042 -0.007 -0.062 | 0.025 -0.220 0.056 | 0.135 0.054 -0.008 | -0.011 0.094 -0.078 | -0.006 0.052 -0.043 |
| Br13 | 0.033 -0.186 0.009 | -0.055 0.023 0.003 | -0.097 0.005 0.041 | 0.102 0.002 0.082 | -0.039 0.000 -0.032 |
| Br14 | 0.035 -0.191 -0.011 | -0.054 0.030 0.000 | -0.094 -0.019 -0.033 | -0.094 -0.002 0.077 | 0.024 0.001 -0.021 |
| Br15 | 0.036 -0.131 -0.045 | -0.054 -0.085 0.089 | -0.055 -0.006 0.002 | -0.004 0.099 0.076 | 0.001 -0.029 -0.023 |
| Br16 | 0.043 -0.129 0.050 | -0.065 -0.086 -0.074 | -0.013 -0.008 0.007 | 0.004 -0.079 0.065 | -0.002 0.034 -0.027 |
| Br17 | -0.017 0.182 0.010 | 0.028 0.097 0.016 | 0.129 -0.039 -0.015 | 0.004 0.002 0.003 | 0.001 0.001 -0.002 |
| Br18 | -0.031 0.173 -0.008 | 0.046 0.108 -0.022 | 0.124 0.053 -0.007 | 0.003 -0.002 0.003 | 0.001 -0.001 -0.002 |
| Br19 | -0.016 0.166 0.006 | 0.025 0.114 0.011 | 0.026 -0.010 0.067 | 0.000 0.000 0.001 | 0.000 0.002 -0.004 |
| Br20 | -0.009 0.164 -0.017 | 0.016 0.119 0.000 | 0.029 0.017 0.066 | 0.000 0.000 0.001 | 0.000 -0.002 -0.004 |
| Br21 | -0.012 -0.095 0.021 | -0.009 0.115 -0.009 | -0.237 -0.060 0.090 | -0.056 0.003 -0.044 | 0.220 -0.011 0.175 |
| Br22 | -0.010 -0.130 -0.038 | -0.008 0.117 0.013 | -0.219 -0.096 -0.032 | 0.007 0.000 -0.009 | -0.045 0.000 0.051 |
| Br23 | 0.017 -0.163 0.033 | -0.030 0.081 0.025 | -0.145 -0.041 0.012 | -0.001 -0.041 -0.031 | 0.003 0.160 0.124 |
| Br24 | 0.001 -0.165 -0.015 | -0.033 0.081 -0.020 | -0.135 -0.040 0.030 | -0.002 0.023 -0.020 | 0.008 -0.119 0.101 |
| Br25 | -0.049 0.091 0.007 | 0.111 -0.227 -0.042 | 0.240 0.053 -0.090 | -0.200 -0.014 -0.157 | -0.091 -0.006 -0.073 |
| Br26 | -0.048 0.083 0.005 | 0.105 -0.276 0.057 | 0.227 0.029 0.020 | 0.029 0.001 -0.038 | 0.020 0.001 -0.024 |
| Br27 | -0.031 -0.003 0.060 | 0.079 -0.220 -0.054 | 0.138 0.094 -0.035 | -0.003 -0.096 -0.079 | -0.001 -0.050 -0.042 |
| Br28 | -0.036 -0.001 -0.067 | 0.049 -0.218 0.020 | 0.155 0.095 0.007 | -0.008 0.141 -0.108 | -0.003 0.066 -0.051 |
| Br29 | 0.031 -0.193 0.007 | -0.052 0.031 -0.003 | -0.102 -0.035 0.049 | 0.097 0.004 0.078 | -0.039 -0.001 -0.031 |
| Br30 | 0.029 -0.186 -0.005 | -0.053 0.023 0.012 | -0.102 -0.001 -0.034 | -0.092 -0.002 0.075 | 0.024 0.001 -0.021 |
| Br31 | 0.050 -0.128 -0.049 | -0.053 -0.086 0.081 | -0.021 -0.004 0.004 | -0.003 0.100 0.079 | 0.000 -0.029 -0.024 |
| Br32 | 0.043 -0.129 0.045 | -0.046 -0.085 -0.082 | -0.049 -0.009 -0.005 | 0.003 -0.086 0.070 | -0.002 0.033 -0.026 |
| Ba1 | -0.010 0.219 0.003 | 0.027 0.152 0.011 | 0.026 0.014 -0.085 | 0.000 0.001 -0.003 | -0.003 -0.001 0.003 |
| Ba2 | -0.022 0.227 -0.024 | 0.026 0.139 0.023 | 0.065 0.017 0.066 | 0.002 -0.002 -0.003 | 0.001 0.000 0.002 |
| Ba3 | -0.020 0.221 0.009 | 0.023 0.149 -0.033 | 0.024 -0.004 -0.068 | 0.001 -0.001 -0.003 | -0.003 0.001 0.003 |
| Ba4 | -0.017 0.228 0.013 | 0.038 0.136 -0.015 | 0.064 0.001 0.077 | 0.003 0.002 -0.003 | 0.001 0.000 0.002 |

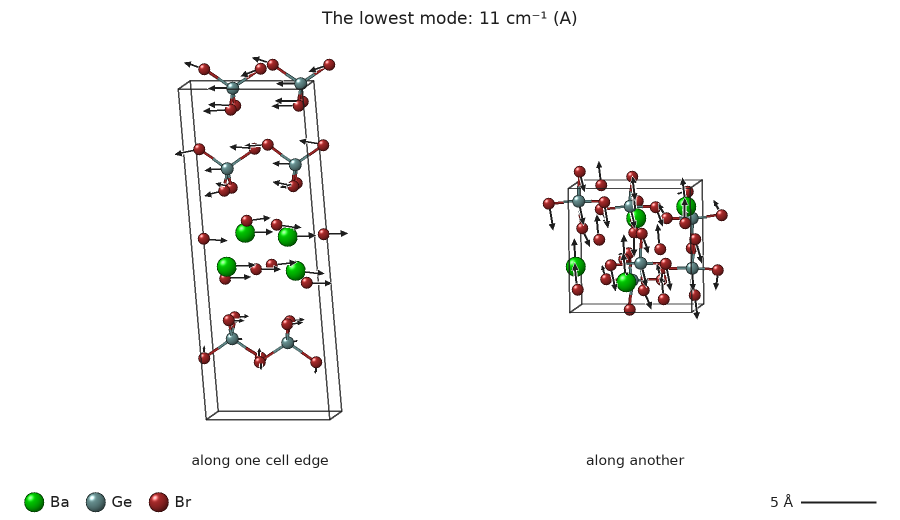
The lowest mode of polymorph S1 of Ba2Ge3Br16, at 11 cm⁻¹ (A). Its kinetic energy and motion: Br 70%, Ba 20%. The arrows give the atoms' displacements, much enlarged and seen along two edges of the cell. Those under 15% of the largest are left out.

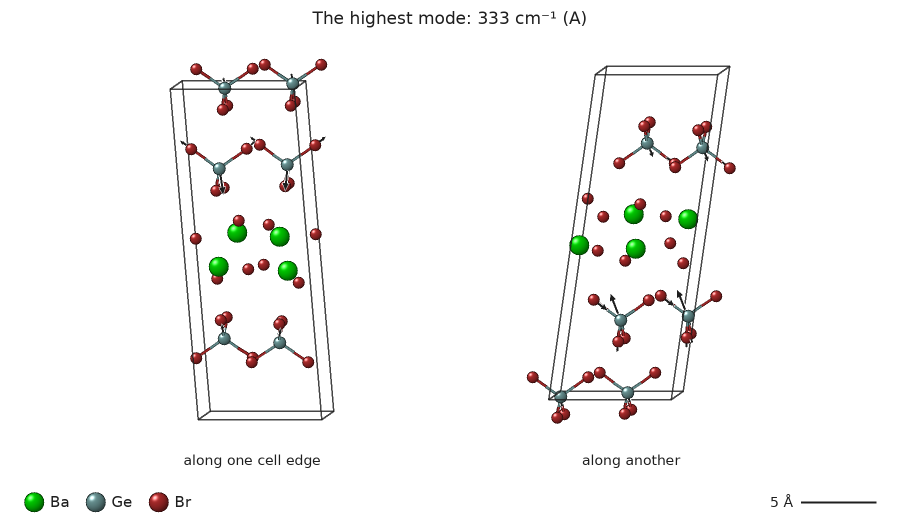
The highest mode of polymorph S1 of Ba2Ge3Br16, at 333 cm⁻¹ (A). Its kinetic energy and motion: Ge 63%, Br 37%; stretches Ge–Br out of phase. The arrows give the atoms' displacements, much enlarged and seen along two edges of the cell. Those under 15% of the largest are left out.

### Convergence and error bars

To test the settings, a mode was frozen in, by 0.03 Å for the atom that moves most, in both senses. The table has its normal coordinate Q in Å √amu, and the returned forces projected on it, in eV/(Å √amu). The frequency is 521.47 times the root of (F₋ − F₊)/2Q.

| Mode | k-mesh | Cutoff (eV) | Q | F₊ | F₋ | cm⁻¹ |
| --- | --- | --- | --- | --- | --- | --- |
| 126 cm⁻¹ (A) | 3×3×1 | 500 | 0.79659 | -0.046559 | 0.046708 | 126.17 |
| 126 cm⁻¹ (A) | 4×4×2 | 500 | 0.79659 | -0.046558 | 0.046710 | 126.17 |
| 126 cm⁻¹ (A) | 3×3×1 | 650 | 0.79659 | -0.046572 | 0.046724 | 126.19 |
| 333 cm⁻¹ (A) | 3×3×1 | 500 | 0.49985 | -0.199660 | 0.208660 | 333.27 |
| 333 cm⁻¹ (A) | 4×4×2 | 500 | 0.49985 | -0.199658 | 0.208656 | 333.27 |
| 333 cm⁻¹ (A) | 3×3×1 | 650 | 0.49985 | -0.199679 | 0.208671 | 333.28 |

So the mode at 126 cm⁻¹ (A) moves by 0.00 for the finer mesh, 0.02 for the higher cutoff, 0.19 for freezing the mode in place of single atoms and 0.01 for the noise in the force constants, which add in quadrature to ±0.2 cm⁻¹.

So the mode at 333 cm⁻¹ (A) moves by 0.00 for the finer mesh, 0.01 for the higher cutoff, 0.34 for freezing the mode in place of single atoms and 0.01 for the noise in the force constants, which add in quadrature to ±0.4 cm⁻¹.

The error bars are numerical, and rounded up. They leave out the functional's own error, which is usually the larger, and all effects of temperature.

### Against the learned potential

The search for structures calculated the same modes in its learned interatomic potential, which is neither PET-MAD nor PET-OMat, and returned the frequencies in the last column.

| Place | DFT (cm⁻¹) | Potential (cm⁻¹) |
| --- | --- | --- |
| 1 | 11 | 11 |
| 2 | 14 | 13 |
| 3 | 18 | 18 |
| 4 | 21 | 20 |
| 5 | 25 | 23 |
| 6 | 25 | 23 |
| 7 | 26 | 24 |
| 8 | 27 | 26 |
| 9 | 27 | 27 |
| 10 | 28 | 27 |
| 11 | 29 | 28 |
| 12 | 30 | 29 |
| 13 | 31 | 29 |
| 14 | 31 | 30 |
| 15 | 32 | 31 |
| 16 | 32 | 31 |
| 17 | 33 | 32 |
| 18 | 34 | 32 |
| 19 | 34 | 33 |
| 20 | 36 | 34 |
| 21 | 36 | 34 |
| 22 | 37 | 35 |
| 23 | 38 | 36 |
| 24 | 38 | 36 |
| 25 | 39 | 36 |
| 26 | 39 | 37 |
| 27 | 40 | 38 |
| 28 | 42 | 39 |
| 29 | 42 | 40 |
| 30 | 43 | 41 |
| 31 | 44 | 41 |
| 32 | 46 | 43 |
| 33 | 48 | 47 |
| 34 | 49 | 47 |
| 35 | 51 | 49 |
| 36 | 53 | 52 |
| 37 | 56 | 53 |
| 38 | 56 | 54 |
| 39 | 58 | 54 |
| 40 | 61 | 62 |
| 41 | 63 | 63 |
| 42 | 65 | 65 |
| 43 | 69 | 70 |
| 44 | 69 | 71 |
| 45 | 72 | 74 |
| 46 | 73 | 75 |
| 47 | 75 | 76 |
| 48 | 75 | 77 |
| 49 | 78 | 77 |
| 50 | 79 | 78 |
| 51 | 79 | 81 |
| 52 | 80 | 82 |
| 53 | 80 | 82 |
| 54 | 81 | 83 |
| 55 | 83 | 83 |
| 56 | 83 | 83 |
| 57 | 84 | 84 |
| 58 | 84 | 84 |
| 59 | 86 | 86 |
| 60 | 86 | 86 |
| 61 | 87 | 87 |
| 62 | 88 | 87 |
| 63 | 90 | 90 |
| 64 | 90 | 91 |
| 65 | 91 | 93 |
| 66 | 94 | 94 |
| 67 | 99 | 102 |
| 68 | 100 | 103 |
| 69 | 104 | 106 |
| 70 | 105 | 109 |
| 71 | 107 | 110 |
| 72 | 107 | 110 |
| 73 | 107 | 110 |
| 74 | 108 | 111 |
| 75 | 109 | 112 |
| 76 | 109 | 112 |
| 77 | 110 | 112 |
| 78 | 110 | 112 |
| 79 | 111 | 113 |
| 80 | 111 | 113 |
| 81 | 111 | 113 |
| 82 | 112 | 114 |
| 83 | 112 | 114 |
| 84 | 113 | 115 |
| 85 | 113 | 115 |
| 86 | 114 | 117 |
| 87 | 117 | 118 |
| 88 | 118 | 120 |
| 89 | 119 | 120 |
| 90 | 119 | 123 |
| 91 | 120 | 124 |
| 92 | 125 | 128 |
| 93 | 126 | 129 |
| 94 | 129 | 131 |
| 95 | 132 | 133 |
| 96 | 133 | 135 |
| 97 | 133 | 135 |
| 98 | 136 | 140 |
| 99 | 139 | 143 |
| 100 | 220 | 233 |
| 101 | 221 | 233 |
| 102 | 222 | 235 |
| 103 | 222 | 235 |
| 104 | 225 | 235 |
| 105 | 226 | 235 |
| 106 | 306 | 322 |
| 107 | 308 | 324 |
| 108 | 309 | 326 |
| 109 | 310 | 326 |
| 110 | 311 | 327 |
| 111 | 312 | 327 |
| 112 | 315 | 330 |
| 113 | 316 | 331 |
| 114 | 316 | 331 |
| 115 | 320 | 335 |
| 116 | 320 | 335 |
| 117 | 320 | 335 |
| 118 | 321 | 336 |
| 119 | 322 | 337 |
| 120 | 327 | 344 |
| 121 | 328 | 346 |
| 122 | 330 | 346 |
| 123 | 333 | 349 |

Paired in order of frequency, the learned potential's 123 optical modes differ from DFT's by 7 cm⁻¹ in root mean square, and by 18 at most. Above 100 cm⁻¹ the potential is 3.0% higher at the median. Its lowest is 11 cm⁻¹ and its highest 349. Each method is on its own relaxed cell.

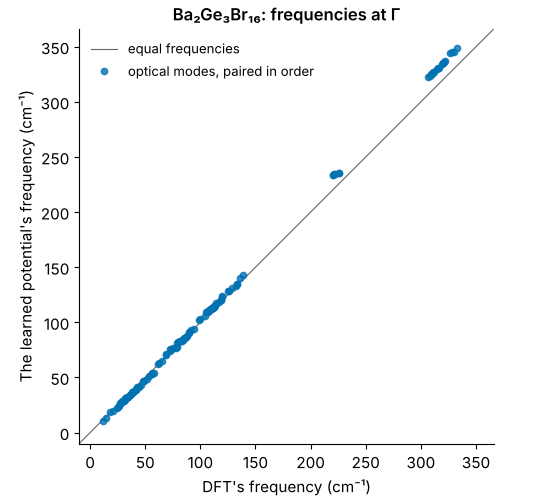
The optical frequencies at Γ of polymorph S1 of Ba2Ge3Br16, in the learned potential against DFT, paired in order of frequency and not by symmetry. An imaginary frequency is drawn as negative.


```
Our DFT code, r²SCAN+rVV10, a relaxation of the cell and the atoms: 42 atoms (P1 at rest), 3×3×1 k-points, 500 eV, 6 s on one NVIDIA H100 GPU
Our DFT code, r²SCAN+rVV10, the forces and stress at rest: 42 atoms (P1 at rest), 3×3×1 k-points, 500 eV, 4 s on one NVIDIA H100 GPU
Our DFT code, r²SCAN+rVV10, the forces of a displaced cell: 42 atoms (P1 at rest), 3×3×1 k-points, 500 eV, 4 s (median of 252 runs) on one NVIDIA H100 GPU
Our DFT code, r²SCAN+rVV10, the forces of a frozen mode: 42 atoms (P1 at rest), 3×3×1 k-points, 500 eV, 4 s (median of 4 runs) on one NVIDIA H100 GPU
Our DFT code, r²SCAN+rVV10, the forces of a frozen mode: 42 atoms (P1 at rest), 4×4×2 k-points, 500 eV, 5 s (median of 4 runs) on one NVIDIA H100 GPU
Our DFT code, r²SCAN+rVV10, the forces of a frozen mode: 42 atoms (P1 at rest), 3×3×1 k-points, 650 eV, 4 s (median of 4 runs) on one NVIDIA H100 GPU
```

### Limits

Only Γ was calculated, so these modes say nothing of distortions that enlarge the cell. They are harmonic, at 0 K.

## The vibrations under pressure: polymorph S1 of Ba2Ge3Br16

The modes are from r²SCAN+rVV10, in our DFT code.

Pressure shortens bonds and usually raises their frequencies, and a mode that falls instead may point to a coming distortion. The elastic constants and the atoms' shifts under strain, from strained cells, gave the cell and the atoms for a small pressure of each sign. Each of those cells then had its force constants calculated as the relaxed one had, by displacements of 0.015 Å in r²SCAN+rVV10, in our DFT code.

### The squeezed cell

Its vectors, as rows in Å, are:

```
 8.1997   0.0018   0.0051
 0.0012   8.2532  -0.0023
-3.4436  -2.0367  21.7613
```

It returned this stress in GPa, positive in tension:

```
-0.1244   0.0000  -0.0014
 0.0000  -0.1266  -0.0001
-0.0014  -0.0001  -0.1229
```

So its pressure is +0.1262 GPa from the relaxed cell's -0.0015, at a volume -1.20% from it. The largest force left on an atom is 2.1 meV/Å. Its displaced cells returned these forces in eV/Å, with the shifts in Å:

```
at rest
Ge1 -0.00174 0.00028 -0.00020
Ge2 -0.00024 0.00072 0.00032
Ge3 -0.00010 -0.00095 0.00157
Ge4 -0.00183 0.00066 -0.00066
Ge5 0.00026 0.00006 0.00033
Ge6 0.00006 -0.00058 0.00154
Br1 -0.00053 0.00022 0.00053
Br2 -0.00090 -0.00019 0.00084
Br3 -0.00088 0.00010 0.00064
Br4 -0.00066 -0.00020 0.00078
Br5 0.00070 -0.00029 -0.00016
Br6 0.00007 -0.00031 -0.00015
Br7 0.00076 -0.00047 -0.00033
Br8 0.00050 0.00044 -0.00068
Br9 -0.00082 -0.00073 -0.00023
Br10 0.00060 -0.00017 -0.00050
Br11 -0.00013 -0.00068 0.00128
Br12 -0.00009 -0.00036 0.00128
Br13 0.00013 0.00073 0.00039
Br14 -0.00036 0.00047 0.00080
Br15 0.00024 0.00006 -0.00090
Br16 -0.00001 -0.00053 -0.00148
Br17 0.00036 0.00048 -0.00075
Br18 0.00042 -0.00050 -0.00183
Br19 0.00093 -0.00012 -0.00045
Br20 0.00078 -0.00004 -0.00044
Br21 0.00070 0.00025 -0.00045
Br22 0.00006 0.00022 -0.00031
Br23 0.00041 -0.00085 -0.00027
Br24 0.00087 0.00001 -0.00033
Br25 -0.00063 0.00053 -0.00005
Br26 0.00048 0.00020 -0.00072
Br27 -0.00017 0.00073 0.00148
Br28 0.00001 0.00044 0.00112
Br29 0.00029 0.00030 0.00006
Br30 -0.00042 0.00028 0.00029
Br31 0.00037 -0.00083 -0.00135
Br32 0.00035 0.00041 -0.00142
Ba1 -0.00022 -0.00048 0.00019
Ba2 0.00016 0.00009 0.00015
Ba3 0.00008 0.00054 -0.00005
Ba4 0.00018 0.00005 0.00010

Ge1 moved by 0.01500 0.00000 0.00001
Ge1 -0.25399 0.00130 -0.00885
Ge2 -0.00025 0.00068 0.00022
Ge3 0.00255 -0.00080 0.00144
Ge4 0.00415 0.00029 -0.00030
Ge5 0.00027 0.00001 0.00019
Ge6 0.00206 -0.00045 0.00142
Br1 0.00082 0.00012 0.00016
Br2 -0.00108 -0.00020 0.00083
Br3 -0.00060 -0.00002 0.00080
Br4 -0.00582 -0.00120 0.00162
Br5 -0.00180 -0.00034 -0.00157
Br6 -0.00236 -0.00023 0.00098
Br7 0.01301 0.00349 0.00263
Br8 0.01278 0.00194 -0.00151
Br9 -0.00085 -0.00071 -0.00024
Br10 0.00061 -0.00015 -0.00048
Br11 -0.00014 -0.00066 0.00130
Br12 -0.00009 -0.00035 0.00129
Br13 -0.00061 0.00064 0.00065
Br14 -0.00117 0.00034 0.00059
Br15 -0.00004 0.00007 -0.00087
Br16 -0.00029 -0.00057 -0.00145
Br17 0.00045 0.00070 -0.00033
Br18 0.00012 -0.00062 -0.00206
Br19 0.00025 0.00060 0.00065
Br20 0.00135 -0.00088 -0.00233
Br21 0.11804 -0.00451 0.07436
Br22 0.11680 -0.00128 -0.06388
Br23 0.00003 -0.00075 -0.00032
Br24 0.00046 0.00021 -0.00048
Br25 -0.00058 0.00056 0.00000
Br26 0.00045 0.00021 -0.00069
Br27 -0.00017 0.00079 0.00154
Br28 0.00001 0.00040 0.00117
Br29 -0.00006 0.00022 -0.00142
Br30 -0.00080 0.00020 0.00186
Br31 0.00012 -0.00081 -0.00129
Br32 0.00012 0.00038 -0.00140
Ba1 -0.00545 0.00058 -0.00564
Ba2 -0.00069 0.00031 0.00027
Ba3 0.00144 0.00063 0.00102
Ba4 0.00098 -0.00012 0.00012

Ge1 moved by -0.01500 0.00000 -0.00001
Ge1 0.25049 -0.00104 0.01986
Ge2 -0.00022 0.00077 0.00042
Ge3 -0.00276 -0.00111 0.00167
Ge4 -0.00780 0.00102 -0.00108
Ge5 0.00025 0.00011 0.00047
Ge6 -0.00195 -0.00070 0.00166
Br1 -0.00187 0.00032 0.00093
Br2 -0.00073 -0.00017 0.00083
Br3 -0.00115 0.00022 0.00048
Br4 0.00450 0.00086 -0.00016
Br5 0.00319 -0.00024 0.00125
Br6 0.00250 -0.00039 -0.00126
Br7 -0.01158 -0.00530 -0.00395
Br8 -0.01175 -0.00016 -0.00051
Br9 -0.00079 -0.00075 -0.00022
Br10 0.00059 -0.00019 -0.00053
Br11 -0.00013 -0.00069 0.00126
Br12 -0.00009 -0.00037 0.00127
Br13 0.00086 0.00081 0.00013
Br14 0.00046 0.00061 0.00100
Br15 0.00052 0.00006 -0.00093
Br16 0.00026 -0.00048 -0.00151
Br17 0.00027 0.00027 -0.00116
Br18 0.00071 -0.00038 -0.00160
Br19 0.00161 -0.00084 -0.00153
Br20 0.00021 0.00081 0.00148
Br21 -0.12213 0.00536 -0.08052
Br22 -0.11112 0.00159 0.05854
Br23 0.00079 -0.00092 -0.00022
Br24 0.00127 -0.00022 -0.00018
Br25 -0.00068 0.00051 -0.00011
Br26 0.00051 0.00020 -0.00074
Br27 -0.00017 0.00067 0.00143
Br28 0.00000 0.00047 0.00108
Br29 0.00063 0.00038 0.00156
Br30 -0.00004 0.00036 -0.00129
Br31 0.00062 -0.00085 -0.00140
Br32 0.00058 0.00044 -0.00143
Ba1 0.00504 -0.00154 0.00599
Ba2 0.00103 -0.00012 0.00002
Ba3 -0.00130 0.00042 -0.00112
Ba4 -0.00063 0.00023 0.00009

Ge1 moved by 0.00000 0.01500 0.00000
Ge1 -0.00069 -0.25547 -0.00277
Ge2 -0.00026 0.00072 0.00035
Ge3 -0.00013 0.00111 0.00139
Ge4 -0.00150 0.00721 -0.00079
Ge5 0.00021 0.00006 0.00039
Ge6 0.00023 0.00207 0.00166
Br1 -0.00043 -0.00013 0.00109
Br2 -0.00102 -0.00004 0.00076
Br3 -0.00077 0.00019 0.00061
Br4 -0.00053 -0.00083 -0.00169
Br5 0.00069 -0.00073 -0.00017
Br6 -0.00025 -0.00040 -0.00002
Br7 0.00496 0.11754 0.07332
Br8 0.00187 0.11550 -0.06921
Br9 -0.00083 -0.00073 -0.00024
Br10 0.00061 -0.00016 -0.00053
Br11 -0.00011 -0.00068 0.00128
Br12 -0.00005 -0.00035 0.00127
Br13 0.00004 -0.00249 0.00033
Br14 -0.00055 -0.00274 0.00094
Br15 0.00022 -0.00026 -0.00104
Br16 -0.00002 -0.00090 -0.00128
Br17 0.00034 0.00042 -0.00074
Br18 0.00045 -0.00053 -0.00185
Br19 0.00087 -0.00015 -0.00018
Br20 0.00061 -0.00007 -0.00028
Br21 -0.00311 0.01443 -0.00370
Br22 -0.00293 0.01292 0.00170
Br23 0.00039 -0.00353 -0.00163
Br24 0.00083 -0.00269 0.00105
Br25 -0.00063 0.00053 -0.00007
Br26 0.00048 0.00021 -0.00071
Br27 -0.00012 0.00072 0.00146
Br28 0.00003 0.00045 0.00110
Br29 0.00033 -0.00060 0.00017
Br30 -0.00039 -0.00062 0.00036
Br31 0.00032 -0.00056 -0.00065
Br32 0.00029 0.00083 -0.00226
Ba1 0.00033 -0.00058 0.00012
Ba2 0.00018 0.00008 -0.00003
Ba3 -0.00012 -0.00007 0.00010
Ba4 0.00015 0.00034 0.00036

Ge1 moved by 0.00000 -0.01500 0.00000
Ge1 -0.00306 0.25641 -0.00929
Ge2 -0.00021 0.00072 0.00029
Ge3 -0.00008 -0.00302 0.00171
Ge4 -0.00216 -0.00589 -0.00047
Ge5 0.00031 0.00006 0.00027
Ge6 -0.00012 -0.00322 0.00145
Br1 -0.00063 0.00058 0.00000
Br2 -0.00079 -0.00033 0.00091
Br3 -0.00099 0.00000 0.00067
Br4 -0.00078 0.00045 0.00325
Br5 0.00068 0.00015 -0.00017
Br6 0.00041 -0.00022 -0.00027
Br7 -0.00316 -0.11271 -0.06883
Br8 -0.00096 -0.12068 0.07306
Br9 -0.00082 -0.00073 -0.00021
Br10 0.00059 -0.00017 -0.00047
Br11 -0.00015 -0.00067 0.00128
Br12 -0.00014 -0.00037 0.00128
Br13 0.00018 0.00395 0.00041
Br14 -0.00012 0.00369 0.00061
Br15 0.00025 0.00039 -0.00076
Br16 0.00000 -0.00016 -0.00167
Br17 0.00039 0.00055 -0.00075
Br18 0.00038 -0.00047 -0.00182
Br19 0.00100 -0.00010 -0.00071
Br20 0.00094 -0.00002 -0.00059
Br21 0.00540 -0.01406 0.00350
Br22 0.00222 -0.01248 -0.00174
Br23 0.00043 0.00184 0.00107
Br24 0.00090 0.00271 -0.00173
Br25 -0.00063 0.00053 -0.00004
Br26 0.00047 0.00020 -0.00072
Br27 -0.00022 0.00074 0.00150
Br28 -0.00001 0.00043 0.00114
Br29 0.00023 0.00120 -0.00002
Br30 -0.00045 0.00118 0.00023
Br31 0.00041 -0.00110 -0.00205
Br32 0.00041 -0.00002 -0.00057
Ba1 -0.00076 -0.00041 0.00031
Ba2 0.00015 0.00012 0.00032
Ba3 0.00027 0.00114 -0.00022
Ba4 0.00020 -0.00024 -0.00016

Ge1 moved by -0.00233 -0.00138 0.01475
Ge1 0.02206 0.02780 -0.26794
Ge2 -0.00033 0.00066 0.00446
Ge3 -0.00048 -0.00116 0.00579
Ge4 -0.00238 0.00026 -0.00933
Ge5 0.00013 0.00013 0.00446
Ge6 -0.00035 -0.00083 0.00588
Br1 -0.00086 0.00216 0.00015
Br2 -0.00082 0.00023 -0.00049
Br3 -0.00106 0.00045 -0.00055
Br4 0.00070 0.00018 -0.00062
Br5 0.00113 -0.00035 0.00187
Br6 -0.00001 -0.00031 0.00206
Br7 0.00180 0.06205 0.05975
Br8 -0.00222 -0.08493 0.07179
Br9 -0.00087 -0.00086 -0.00080
Br10 0.00079 -0.00029 -0.00156
Br11 0.00001 -0.00169 0.00006
Br12 -0.00027 0.00062 0.00005
Br13 -0.00034 0.00096 0.00071
Br14 0.00043 0.00081 0.00118
Br15 0.00037 -0.00044 -0.00163
Br16 -0.00009 0.00004 -0.00227
Br17 0.00037 0.00046 -0.00319
Br18 0.00029 -0.00086 -0.00400
Br19 0.00134 -0.00096 -0.00172
Br20 -0.00005 -0.00082 -0.00212
Br21 0.05720 -0.00425 0.06037
Br22 -0.07879 0.00039 0.06680
Br23 0.00053 0.00053 0.00228
Br24 0.00083 -0.00096 0.00201
Br25 -0.00068 0.00062 -0.00063
Br26 0.00069 0.00034 -0.00179
Br27 -0.00007 -0.00026 0.00028
Br28 -0.00012 0.00146 -0.00008
Br29 -0.00072 0.00031 -0.00116
Br30 0.00068 0.00038 -0.00138
Br31 0.00060 -0.00217 -0.00302
Br32 0.00024 0.00170 -0.00294
Ba1 -0.00040 -0.00171 0.00970
Ba2 0.00033 0.00011 0.00333
Ba3 0.00001 -0.00027 0.00041
Ba4 0.00039 0.00048 0.00384

Ge1 moved by 0.00233 0.00138 -0.01475
Ge1 -0.02834 -0.02521 0.26783
Ge2 -0.00014 0.00078 -0.00382
Ge3 0.00027 -0.00075 -0.00269
Ge4 -0.00125 0.00104 0.00801
Ge5 0.00039 -0.00001 -0.00380
Ge6 0.00045 -0.00032 -0.00278
Br1 -0.00019 -0.00173 0.00093
Br2 -0.00099 -0.00060 0.00216
Br3 -0.00069 -0.00025 0.00184
Br4 -0.00200 -0.00055 0.00212
Br5 0.00024 -0.00023 -0.00219
Br6 0.00016 -0.00030 -0.00234
Br7 -0.00003 -0.06079 -0.05976
Br8 0.00336 0.08172 -0.07138
Br9 -0.00078 -0.00060 0.00035
Br10 0.00040 -0.00004 0.00056
Br11 -0.00027 0.00034 0.00250
Br12 0.00008 -0.00134 0.00250
Br13 0.00059 0.00050 0.00006
Br14 -0.00113 0.00015 0.00041
Br15 0.00010 0.00057 -0.00016
Br16 0.00006 -0.00110 -0.00068
Br17 0.00035 0.00051 0.00170
Br18 0.00055 -0.00013 0.00033
Br19 0.00052 0.00072 0.00083
Br20 0.00161 0.00074 0.00126
Br21 -0.05782 0.00476 -0.06181
Br22 0.08329 -0.00014 -0.06954
Br23 0.00029 -0.00220 -0.00283
Br24 0.00090 0.00097 -0.00268
Br25 -0.00058 0.00045 0.00053
Br26 0.00026 0.00007 0.00036
Br27 -0.00027 0.00172 0.00269
Br28 0.00014 -0.00058 0.00233
Br29 0.00128 0.00028 0.00131
Br30 -0.00152 0.00018 0.00196
Br31 0.00014 0.00050 0.00032
Br32 0.00046 -0.00088 0.00010
Ba1 -0.00001 0.00074 -0.00935
Ba2 0.00001 0.00008 -0.00304
Ba3 0.00013 0.00133 -0.00050
Ba4 -0.00004 -0.00037 -0.00364

Ge2 moved by 0.01500 0.00000 0.00001
Ge1 -0.00175 0.00025 -0.00030
Ge2 -0.25296 0.00077 -0.01975
Ge3 -0.00024 0.00113 0.00181
Ge4 -0.00181 0.00063 -0.00080
Ge5 0.00588 0.00038 0.00077
Ge6 -0.00006 0.00147 0.00106
Br1 -0.00043 0.00002 0.00094
Br2 -0.00032 0.00066 -0.00106
Br3 -0.00157 -0.00065 0.00177
Br4 -0.00096 -0.00008 0.00056
Br5 0.00067 -0.00030 -0.00017
Br6 0.00008 -0.00032 -0.00012
Br7 0.00076 -0.00046 -0.00030
Br8 0.00049 0.00044 -0.00068
Br9 -0.00324 -0.00077 -0.00168
Br10 -0.00175 -0.00032 0.00064
Br11 0.01262 -0.00372 -0.00119
Br12 0.01299 -0.00816 0.00745
Br13 0.00017 0.00046 0.00044
Br14 -0.00036 0.00026 0.00084
Br15 0.00047 -0.00037 -0.00166
Br16 0.00030 -0.00178 -0.00157
Br17 0.00166 0.00054 -0.00117
Br18 -0.00466 0.00057 -0.00097
Br19 0.00121 0.00000 -0.00029
Br20 0.00060 -0.00003 -0.00044
Br21 0.00075 0.00024 -0.00040
Br22 0.00002 0.00022 -0.00028
Br23 0.00041 -0.00080 -0.00021
Br24 0.00087 -0.00002 -0.00030
Br25 0.12238 0.00763 0.07979
Br26 0.11104 0.00411 -0.05961
Br27 -0.00045 0.00061 0.00139
Br28 -0.00027 0.00050 0.00097
Br29 0.00033 0.00008 0.00009
Br30 -0.00041 0.00001 0.00029
Br31 0.00065 -0.00200 -0.00121
Br32 0.00061 -0.00004 -0.00056
Ba1 -0.00109 -0.00068 0.00033
Ba2 -0.00505 -0.00114 -0.00558
Ba3 0.00089 0.00069 -0.00003
Ba4 0.00157 -0.00002 0.00118

Ge2 moved by -0.01500 0.00000 -0.00001
Ge1 -0.00173 0.00031 -0.00010
Ge2 0.25242 0.00041 0.00908
Ge3 0.00003 -0.00303 0.00133
Ge4 -0.00184 0.00068 -0.00052
Ge5 -0.00535 -0.00026 -0.00004
Ge6 0.00017 -0.00263 0.00202
Br1 -0.00062 0.00042 0.00012
Br2 -0.00149 -0.00102 0.00270
Br3 -0.00018 0.00084 -0.00050
Br4 -0.00036 -0.00031 0.00101
Br5 0.00073 -0.00028 -0.00016
Br6 0.00006 -0.00030 -0.00017
Br7 0.00076 -0.00048 -0.00036
Br8 0.00050 0.00043 -0.00068
Br9 0.00159 -0.00069 0.00122
Br10 0.00295 -0.00002 -0.00166
Br11 -0.01296 0.00325 0.00438
Br12 -0.01302 0.00658 -0.00428
Br13 0.00009 0.00100 0.00034
Br14 -0.00036 0.00069 0.00076
Br15 0.00000 0.00049 -0.00014
Br16 -0.00032 0.00072 -0.00138
Br17 -0.00094 0.00042 -0.00034
Br18 0.00550 -0.00152 -0.00259
Br19 0.00065 -0.00024 -0.00060
Br20 0.00096 -0.00005 -0.00043
Br21 0.00065 0.00027 -0.00050
Br22 0.00009 0.00022 -0.00034
Br23 0.00041 -0.00090 -0.00034
Br24 0.00087 0.00004 -0.00037
Br25 -0.11815 -0.00610 -0.07464
Br26 -0.11560 -0.00399 0.06289
Br27 0.00011 0.00083 0.00156
Br28 0.00028 0.00041 0.00126
Br29 0.00025 0.00052 0.00004
Br30 -0.00043 0.00055 0.00028
Br31 0.00009 0.00034 -0.00148
Br32 0.00010 0.00086 -0.00227
Ba1 0.00065 -0.00029 0.00007
Ba2 0.00536 0.00133 0.00592
Ba3 -0.00073 0.00040 -0.00008
Ba4 -0.00120 0.00009 -0.00097

Ge2 moved by 0.00000 0.01500 0.00000
Ge1 -0.00179 0.00028 -0.00027
Ge2 0.00014 -0.25619 0.00286
Ge3 0.00199 -0.00071 0.00003
Ge4 -0.00185 0.00066 -0.00066
Ge5 -0.00011 0.00734 0.00042
Ge6 0.00215 -0.00062 0.00302
Br1 -0.00050 0.00015 0.00053
Br2 -0.00073 -0.00020 0.00066
Br3 -0.00082 0.00006 0.00036
Br4 -0.00070 -0.00023 0.00079
Br5 0.00070 -0.00029 -0.00016
Br6 0.00006 -0.00030 -0.00012
Br7 0.00079 -0.00046 -0.00030
Br8 0.00053 0.00043 -0.00065
Br9 -0.00079 -0.00127 -0.00021
Br10 0.00093 -0.00033 -0.00064
Br11 -0.00287 0.11230 0.06762
Br12 -0.00633 0.11691 -0.06998
Br13 0.00032 0.00082 0.00091
Br14 -0.00065 0.00048 0.00085
Br15 -0.00118 -0.00014 0.00017
Br16 -0.00199 -0.00033 0.00002
Br17 0.00028 0.00014 -0.00132
Br18 0.00002 -0.00101 0.00064
Br19 0.00083 -0.00001 -0.00041
Br20 0.00088 0.00010 -0.00037
Br21 0.00071 0.00025 -0.00044
Br22 0.00005 0.00022 -0.00030
Br23 0.00044 -0.00084 -0.00029
Br24 0.00090 0.00001 -0.00035
Br25 0.00517 0.01474 0.00464
Br26 0.00605 0.01272 -0.00427
Br27 0.00019 -0.00222 -0.00017
Br28 0.00034 -0.00250 0.00275
Br29 0.00000 0.00028 0.00003
Br30 -0.00025 0.00032 -0.00021
Br31 -0.00165 -0.00054 -0.00282
Br32 -0.00105 0.00031 -0.00252
Ba1 -0.00024 -0.00050 0.00039
Ba2 -0.00049 -0.00005 0.00011
Ba3 0.00010 0.00083 -0.00031
Ba4 0.00038 -0.00058 -0.00001

Ge2 moved by 0.00000 -0.01500 0.00000
Ge1 -0.00169 0.00028 -0.00013
Ge2 -0.00031 0.25790 0.00930
Ge3 -0.00220 -0.00116 0.00310
Ge4 -0.00180 0.00066 -0.00066
Ge5 0.00064 -0.00722 0.00018
Ge6 -0.00204 -0.00057 0.00005
Br1 -0.00055 0.00029 0.00054
Br2 -0.00107 -0.00018 0.00101
Br3 -0.00094 0.00013 0.00092
Br4 -0.00061 -0.00017 0.00077
Br5 0.00070 -0.00029 -0.00016
Br6 0.00007 -0.00031 -0.00017
Br7 0.00073 -0.00048 -0.00036
Br8 0.00046 0.00044 -0.00071
Br9 -0.00084 -0.00019 -0.00023
Br10 0.00024 -0.00001 -0.00036
Br11 0.00290 -0.11987 -0.07020
Br12 0.00562 -0.11158 0.06743
Br13 -0.00006 0.00064 -0.00013
Br14 -0.00007 0.00047 0.00075
Br15 0.00165 0.00026 -0.00198
Br16 0.00195 -0.00074 -0.00293
Br17 0.00044 0.00084 -0.00019
Br18 0.00080 0.00003 -0.00430
Br19 0.00104 -0.00022 -0.00048
Br20 0.00067 -0.00018 -0.00050
Br21 0.00068 0.00025 -0.00046
Br22 0.00006 0.00021 -0.00032
Br23 0.00038 -0.00085 -0.00026
Br24 0.00084 0.00001 -0.00032
Br25 -0.00731 -0.01384 -0.00543
Br26 -0.00429 -0.01224 0.00227
Br27 -0.00053 0.00369 0.00315
Br28 -0.00033 0.00338 -0.00049
Br29 0.00057 0.00032 0.00010
Br30 -0.00059 0.00024 0.00078
Br31 0.00241 -0.00111 0.00017
Br32 0.00176 0.00051 -0.00032
Ba1 -0.00020 -0.00046 0.00001
Ba2 0.00081 0.00022 0.00015
Ba3 0.00005 0.00024 0.00021
Ba4 -0.00002 0.00067 0.00023

Ge2 moved by -0.00233 -0.00138 0.01475
Ge1 -0.00183 0.00031 0.00394
Ge2 0.02665 0.02016 -0.25920
Ge3 0.00004 -0.00292 0.00597
Ge4 -0.00197 0.00063 0.00349
Ge5 -0.00020 -0.00079 -0.00769
Ge6 -0.00046 0.00074 0.00570
Br1 -0.00054 0.00026 -0.00190
Br2 -0.00177 0.00060 -0.00085
Br3 -0.00047 0.00094 -0.00058
Br4 -0.00077 0.00017 -0.00139
Br5 0.00064 -0.00019 -0.00074
Br6 0.00030 -0.00018 -0.00124
Br7 0.00071 -0.00124 -0.00152
Br8 0.00051 0.00125 -0.00190
Br9 -0.00052 -0.00047 0.00173
Br10 0.00060 -0.00019 0.00160
Br11 -0.00458 0.05832 0.05685
Br12 0.00363 -0.07804 0.06840
Br13 -0.00072 0.00047 -0.00102
Br14 0.00022 0.00037 -0.00012
Br15 -0.00011 -0.00038 -0.00150
Br16 -0.00072 0.00149 -0.00260
Br17 0.00002 -0.00136 -0.00100
Br18 0.00191 -0.00078 -0.00362
Br19 0.00076 -0.00049 -0.00163
Br20 0.00085 -0.00048 -0.00176
Br21 0.00062 0.00016 -0.00105
Br22 0.00028 0.00009 -0.00138
Br23 0.00042 -0.00166 -0.00150
Br24 0.00084 0.00078 -0.00152
Br25 0.05661 0.00368 0.06010
Br26 -0.08355 -0.00451 0.06935
Br27 -0.00072 0.00241 0.00403
Br28 0.00052 -0.00067 0.00342
Br29 -0.00025 0.00050 -0.00085
Br30 0.00039 0.00057 -0.00104
Br31 0.00135 -0.00247 -0.00218
Br32 0.00094 0.00102 -0.00203
Ba1 -0.00006 -0.00051 0.00333
Ba2 0.00006 0.00143 0.00965
Ba3 0.00029 0.00009 0.00371
Ba4 0.00008 0.00090 0.00054

Ge2 moved by 0.00233 0.00138 -0.01475
Ge1 -0.00165 0.00025 -0.00435
Ge2 -0.02395 -0.02062 0.25913
Ge3 -0.00025 0.00107 -0.00284
Ge4 -0.00169 0.00069 -0.00481
Ge5 0.00071 0.00092 0.00835
Ge6 0.00058 -0.00194 -0.00262
Br1 -0.00052 0.00018 0.00296
Br2 -0.00005 -0.00096 0.00251
Br3 -0.00128 -0.00075 0.00186
Br4 -0.00055 -0.00057 0.00295
Br5 0.00075 -0.00040 0.00041
Br6 -0.00016 -0.00043 0.00095
Br7 0.00081 0.00031 0.00087
Br8 0.00049 -0.00037 0.00053
Br9 -0.00111 -0.00099 -0.00220
Br10 0.00059 -0.00015 -0.00261
Br11 0.00425 -0.06170 -0.05474
Br12 -0.00430 0.08111 -0.06740
Br13 0.00097 0.00100 0.00180
Br14 -0.00093 0.00058 0.00172
Br15 0.00059 0.00048 -0.00031
Br16 0.00069 -0.00257 -0.00034
Br17 0.00069 0.00232 -0.00050
Br18 -0.00109 -0.00019 0.00001
Br19 0.00110 0.00025 0.00074
Br20 0.00071 0.00040 0.00089
Br21 0.00077 0.00034 0.00015
Br22 -0.00017 0.00034 0.00076
Br23 0.00040 -0.00003 0.00095
Br24 0.00090 -0.00077 0.00086
Br25 -0.05599 -0.00240 -0.05974
Br26 0.08004 0.00482 -0.06858
Br27 0.00039 -0.00096 -0.00106
Br28 -0.00050 0.00156 -0.00116
Br29 0.00082 0.00010 0.00098
Br30 -0.00123 -0.00002 0.00161
Br31 -0.00062 0.00083 -0.00050
Br32 -0.00023 -0.00019 -0.00081
Ba1 -0.00038 -0.00046 -0.00293
Ba2 0.00024 -0.00124 -0.00932
Ba3 -0.00013 0.00099 -0.00382
Ba4 0.00028 -0.00082 -0.00035

Ge3 moved by 0.01500 0.00000 0.00001
Ge1 0.00091 0.00025 -0.00018
Ge2 -0.00038 0.00281 0.00064
Ge3 -0.25809 0.00042 0.00716
Ge4 0.00017 0.00017 -0.00073
Ge5 0.00026 0.00215 0.00001
Ge6 0.00569 -0.00056 0.00151
Br1 -0.00053 0.00022 0.00054
Br2 -0.00090 -0.00019 0.00084
Br3 -0.00088 0.00010 0.00064
Br4 -0.00052 -0.00018 0.00077
Br5 0.00037 -0.00022 -0.00031
Br6 -0.00024 -0.00027 0.00001
Br7 -0.00230 -0.00054 -0.00043
Br8 -0.00258 0.00035 -0.00059
Br9 -0.00084 -0.00102 -0.00022
Br10 0.00062 -0.00038 -0.00051
Br11 0.00009 -0.00111 0.00044
Br12 0.00020 -0.00157 0.00120
Br13 -0.00225 0.00064 -0.00099
Br14 -0.00275 0.00037 0.00219
Br15 0.01263 -0.00386 -0.00416
Br16 0.01228 -0.00345 0.00117
Br17 0.00037 0.00049 -0.00072
Br18 0.00042 -0.00049 -0.00187
Br19 0.00094 -0.00014 -0.00045
Br20 0.00077 -0.00003 -0.00043
Br21 0.00086 0.00025 0.00021
Br22 0.00026 0.00021 -0.00106
Br23 -0.00054 -0.00075 -0.00013
Br24 -0.00018 0.00014 -0.00047
Br25 -0.00059 0.00030 -0.00004
Br26 0.00049 -0.00007 -0.00072
Br27 0.00005 -0.00050 0.00161
Br28 0.00018 -0.00003 0.00191
Br29 0.11513 0.00383 0.06940
Br30 0.12038 0.00272 -0.07396
Br31 0.00011 -0.00072 -0.00126
Br32 0.00010 0.00049 -0.00151
Ba1 -0.00017 -0.00050 0.00025
Ba2 0.00018 0.00010 0.00015
Ba3 0.00010 0.00054 -0.00002
Ba4 0.00017 0.00006 0.00010

Ge3 moved by -0.01500 0.00000 -0.00001
Ge1 -0.00439 0.00030 -0.00026
Ge2 -0.00010 -0.00138 -0.00001
Ge3 0.25786 -0.00223 0.00771
Ge4 -0.00383 0.00114 -0.00056
Ge5 0.00027 -0.00202 0.00065
Ge6 -0.00557 -0.00059 0.00150
Br1 -0.00052 0.00022 0.00053
Br2 -0.00090 -0.00018 0.00083
Br3 -0.00088 0.00009 0.00064
Br4 -0.00080 -0.00021 0.00079
Br5 0.00103 -0.00036 -0.00002
Br6 0.00038 -0.00035 -0.00030
Br7 0.00382 -0.00035 -0.00019
Br8 0.00357 0.00048 -0.00072
Br9 -0.00081 -0.00044 -0.00023
Br10 0.00058 0.00005 -0.00049
Br11 -0.00035 -0.00023 0.00212
Br12 -0.00039 0.00086 0.00136
Br13 0.00252 0.00081 0.00179
Br14 0.00202 0.00058 -0.00057
Br15 -0.01208 0.00308 0.00172
Br16 -0.01237 0.00330 -0.00477
Br17 0.00035 0.00048 -0.00077
Br18 0.00041 -0.00050 -0.00180
Br19 0.00093 -0.00010 -0.00045
Br20 0.00078 -0.00005 -0.00045
Br21 0.00052 0.00025 -0.00112
Br22 -0.00014 0.00022 0.00044
Br23 0.00136 -0.00094 -0.00043
Br24 0.00191 -0.00013 -0.00022
Br25 -0.00067 0.00077 -0.00006
Br26 0.00047 0.00048 -0.00071
Br27 -0.00039 0.00196 0.00136
Br28 -0.00017 0.00090 0.00033
Br29 -0.12050 -0.00345 -0.07451
Br30 -0.11527 -0.00202 0.06931
Br31 0.00063 -0.00092 -0.00142
Br32 0.00060 0.00029 -0.00132
Ba1 -0.00026 -0.00047 0.00014
Ba2 0.00015 0.00009 0.00015
Ba3 0.00006 0.00053 -0.00008
Ba4 0.00018 0.00004 0.00009

Ge3 moved by 0.00000 0.01500 0.00000
Ge1 -0.00159 0.00234 -0.00020
Ge2 0.00184 0.00093 -0.00135
Ge3 0.00126 -0.26020 -0.00473
Ge4 -0.00177 0.00327 -0.00066
Ge5 0.00233 0.00013 0.00197
Ge6 0.00002 0.00639 0.00166
Br1 -0.00053 0.00023 0.00052
Br2 -0.00089 -0.00020 0.00085
Br3 -0.00089 0.00011 0.00065
Br4 -0.00065 -0.00019 0.00081
Br5 0.00073 -0.00057 -0.00013
Br6 0.00005 -0.00057 -0.00013
Br7 0.00063 -0.00128 -0.00008
Br8 0.00039 -0.00039 -0.00088
Br9 -0.00077 -0.00065 0.00017
Br10 0.00037 -0.00015 -0.00050
Br11 -0.00156 -0.00093 0.00241
Br12 -0.00199 -0.00008 0.00265
Br13 0.00011 0.00021 0.00036
Br14 -0.00027 -0.00005 0.00078
Br15 -0.00238 0.12081 0.07107
Br16 -0.00210 0.11245 -0.06859
Br17 0.00042 0.00046 -0.00068
Br18 0.00046 -0.00053 -0.00190
Br19 0.00094 -0.00013 -0.00044
Br20 0.00077 -0.00005 -0.00044
Br21 0.00066 -0.00001 -0.00045
Br22 0.00006 -0.00003 -0.00035
Br23 0.00043 -0.00120 -0.00177
Br24 0.00089 -0.00034 0.00126
Br25 -0.00086 0.00052 -0.00003
Br26 0.00054 0.00026 -0.00116
Br27 -0.00219 0.00103 -0.00010
Br28 -0.00135 0.00030 0.00006
Br29 0.00398 0.01208 0.00244
Br30 0.00130 0.01191 -0.00073
Br31 0.00068 -0.00369 -0.00301
Br32 0.00068 -0.00241 0.00020
Ba1 -0.00021 -0.00049 0.00018
Ba2 0.00023 0.00012 0.00017
Ba3 0.00008 0.00053 -0.00004
Ba4 0.00017 0.00005 0.00013

Ge3 moved by 0.00000 -0.01500 0.00000
Ge1 -0.00189 -0.00179 -0.00022
Ge2 -0.00232 0.00048 0.00201
Ge3 -0.00145 0.25809 -0.00383
Ge4 -0.00188 -0.00196 -0.00064
Ge5 -0.00180 0.00003 -0.00129
Ge6 0.00010 -0.00754 0.00147
Br1 -0.00053 0.00021 0.00055
Br2 -0.00091 -0.00017 0.00082
Br3 -0.00087 0.00008 0.00063
Br4 -0.00067 -0.00021 0.00075
Br5 0.00067 -0.00001 -0.00019
Br6 0.00008 -0.00005 -0.00016
Br7 0.00089 0.00035 -0.00058
Br8 0.00060 0.00125 -0.00047
Br9 -0.00087 -0.00082 -0.00063
Br10 0.00083 -0.00018 -0.00050
Br11 0.00130 -0.00042 0.00016
Br12 0.00183 -0.00063 -0.00013
Br13 0.00012 0.00125 0.00042
Br14 -0.00042 0.00100 0.00081
Br15 0.00258 -0.11436 -0.06768
Br16 0.00233 -0.11966 0.07081
Br17 0.00030 0.00050 -0.00082
Br18 0.00037 -0.00047 -0.00177
Br19 0.00092 -0.00011 -0.00046
Br20 0.00079 -0.00004 -0.00044
Br21 0.00073 0.00051 -0.00045
Br22 0.00005 0.00046 -0.00027
Br23 0.00039 -0.00049 0.00121
Br24 0.00084 0.00035 -0.00194
Br25 -0.00040 0.00055 -0.00007
Br26 0.00041 0.00015 -0.00027
Br27 0.00183 0.00042 0.00302
Br28 0.00136 0.00057 0.00219
Br29 -0.00250 -0.01140 -0.00164
Br30 -0.00306 -0.01140 0.00197
Br31 0.00006 0.00202 0.00031
Br32 0.00003 0.00323 -0.00305
Ba1 -0.00022 -0.00048 0.00021
Ba2 0.00010 0.00007 0.00013
Ba3 0.00008 0.00054 -0.00005
Ba4 0.00018 0.00004 0.00007

Ge3 moved by -0.00233 -0.00138 0.01475
Ge1 -0.00228 -0.00006 0.00398
Ge2 -0.00017 -0.00116 0.00473
Ge3 0.03797 0.02319 -0.25647
Ge4 -0.00226 0.00039 0.00368
Ge5 -0.00040 0.00160 0.00448
Ge6 -0.00078 -0.00129 -0.00602
Br1 -0.00059 0.00009 -0.00171
Br2 -0.00104 -0.00005 -0.00064
Br3 -0.00096 0.00000 -0.00084
Br4 -0.00077 0.00007 -0.00175
Br5 0.00084 -0.00017 -0.00052
Br6 0.00017 -0.00017 -0.00101
Br7 0.00114 -0.00113 -0.00014
Br8 0.00103 0.00143 -0.00054
Br9 -0.00106 -0.00111 -0.00117
Br10 0.00076 -0.00042 -0.00144
Br11 -0.00048 -0.00138 0.00049
Br12 -0.00080 0.00177 -0.00007
Br13 0.00120 0.00092 0.00274
Br14 -0.00073 0.00042 0.00275
Br15 -0.00405 0.06095 0.05443
Br16 0.00093 -0.08316 0.06765
Br17 0.00026 0.00068 -0.00313
Br18 0.00036 -0.00070 -0.00417
Br19 0.00082 -0.00003 -0.00191
Br20 0.00067 -0.00018 -0.00191
Br21 0.00033 0.00020 -0.00154
Br22 0.00055 0.00009 -0.00176
Br23 0.00051 -0.00200 -0.00182
Br24 0.00107 0.00128 -0.00208
Br25 -0.00060 0.00080 -0.00049
Br26 0.00086 0.00061 -0.00210
Br27 0.00081 -0.00121 0.00049
Br28 0.00057 0.00122 0.00029
Br29 0.05367 0.00099 0.05443
Br30 -0.08914 -0.00274 0.07591
Br31 -0.00009 0.00059 0.00101
Br32 0.00081 -0.00047 0.00064
Ba1 0.00001 0.00001 0.00405
Ba2 0.00034 -0.00040 0.00391
Ba3 0.00019 -0.00004 0.00366
Ba4 0.00033 0.00060 0.00390

Ge3 moved by 0.00233 0.00138 -0.01475
Ge1 -0.00120 0.00063 -0.00442
Ge2 -0.00030 0.00255 -0.00408
Ge3 -0.04188 -0.02307 0.26024
Ge4 -0.00139 0.00093 -0.00497
Ge5 0.00093 -0.00143 -0.00382
Ge6 0.00091 0.00013 0.00909
Br1 -0.00047 0.00035 0.00277
Br2 -0.00077 -0.00032 0.00232
Br3 -0.00079 0.00020 0.00212
Br4 -0.00055 -0.00047 0.00332
Br5 0.00055 -0.00041 0.00019
Br6 -0.00003 -0.00045 0.00071
Br7 0.00038 0.00021 -0.00051
Br8 -0.00004 -0.00057 -0.00082
Br9 -0.00058 -0.00035 0.00072
Br10 0.00044 0.00008 0.00044
Br11 0.00022 0.00004 0.00208
Br12 0.00061 -0.00246 0.00261
Br13 -0.00096 0.00054 -0.00195
Br14 0.00002 0.00053 -0.00114
Br15 0.00459 -0.05882 -0.05581
Br16 -0.00062 0.07822 -0.06900
Br17 0.00046 0.00029 0.00164
Br18 0.00047 -0.00029 0.00051
Br19 0.00105 -0.00021 0.00102
Br20 0.00088 0.00010 0.00104
Br21 0.00106 0.00030 0.00064
Br22 -0.00043 0.00034 0.00115
Br23 0.00031 0.00032 0.00126
Br24 0.00067 -0.00126 0.00140
Br25 -0.00066 0.00027 0.00039
Br26 0.00009 -0.00019 0.00067
Br27 -0.00115 0.00265 0.00246
Br28 -0.00056 -0.00036 0.00196
Br29 -0.05472 -0.00052 -0.05457
Br30 0.09323 0.00328 -0.07771
Br31 0.00082 -0.00223 -0.00371
Br32 -0.00011 0.00127 -0.00349
Ba1 -0.00044 -0.00097 -0.00366
Ba2 -0.00001 0.00059 -0.00361
Ba3 -0.00003 0.00111 -0.00376
Ba4 0.00003 -0.00050 -0.00371

Ge4 moved by 0.01500 0.00000 0.00001
Ge1 0.00423 0.00061 0.00016
Ge2 -0.00022 0.00070 0.00018
Ge3 0.00190 -0.00090 0.00146
Ge4 -0.25417 -0.00074 -0.00939
Ge5 0.00025 0.00004 0.00023
Ge6 0.00271 -0.00064 0.00141
Br1 -0.00570 0.00121 0.00137
Br2 -0.00062 -0.00007 0.00100
Br3 -0.00106 0.00011 0.00064
Br4 0.00069 -0.00009 0.00041
Br5 0.11818 0.00420 0.07470
Br6 0.11680 0.00076 -0.06372
Br7 0.00035 -0.00068 -0.00048
Br8 0.00012 0.00033 -0.00073
Br9 -0.00077 -0.00074 -0.00017
Br10 0.00057 -0.00017 -0.00047
Br11 -0.00014 -0.00061 0.00134
Br12 -0.00009 -0.00039 0.00132
Br13 -0.00022 0.00072 -0.00109
Br14 -0.00074 0.00046 0.00239
Br15 0.00000 0.00007 -0.00087
Br16 -0.00025 -0.00056 -0.00145
Br17 0.00007 0.00060 -0.00097
Br18 0.00051 -0.00071 -0.00142
Br19 0.00151 0.00072 -0.00234
Br20 0.00010 -0.00076 0.00065
Br21 -0.00180 0.00032 -0.00186
Br22 -0.00237 0.00015 0.00082
Br23 0.01268 -0.00168 -0.00053
Br24 0.01309 -0.00332 0.00208
Br25 -0.00066 0.00052 -0.00006
Br26 0.00049 0.00019 -0.00069
Br27 -0.00017 0.00075 0.00151
Br28 0.00000 0.00045 0.00113
Br29 -0.00045 0.00027 0.00032
Br30 -0.00123 0.00031 0.00007
Br31 0.00009 -0.00081 -0.00132
Br32 0.00008 0.00038 -0.00138
Ba1 0.00115 -0.00058 0.00126
Ba2 0.00096 0.00027 0.00017
Ba3 -0.00513 -0.00050 -0.00589
Ba4 -0.00068 -0.00017 0.00022

Ge4 moved by -0.01500 0.00000 -0.00001
Ge1 -0.00771 -0.00005 -0.00063
Ge2 -0.00025 0.00075 0.00046
Ge3 -0.00211 -0.00101 0.00169
Ge4 0.25052 0.00236 0.01949
Ge5 0.00028 0.00008 0.00043
Ge6 -0.00259 -0.00051 0.00164
Br1 0.00464 -0.00083 -0.00041
Br2 -0.00118 -0.00031 0.00067
Br3 -0.00070 0.00007 0.00064
Br4 -0.00201 -0.00030 0.00117
Br5 -0.12228 -0.00511 -0.08029
Br6 -0.11110 -0.00128 0.05871
Br7 0.00117 -0.00024 -0.00017
Br8 0.00088 0.00051 -0.00063
Br9 -0.00088 -0.00071 -0.00028
Br10 0.00063 -0.00017 -0.00053
Br11 -0.00012 -0.00074 0.00122
Br12 -0.00010 -0.00033 0.00124
Br13 0.00048 0.00074 0.00188
Br14 0.00003 0.00049 -0.00079
Br15 0.00047 0.00005 -0.00093
Br16 0.00023 -0.00049 -0.00151
Br17 0.00066 0.00036 -0.00052
Br18 0.00032 -0.00029 -0.00224
Br19 0.00036 -0.00097 0.00147
Br20 0.00145 0.00068 -0.00152
Br21 0.00319 0.00019 0.00097
Br22 0.00248 0.00028 -0.00142
Br23 -0.01184 -0.00092 -0.00067
Br24 -0.01143 0.00422 -0.00341
Br25 -0.00060 0.00054 -0.00004
Br26 0.00047 0.00021 -0.00074
Br27 -0.00016 0.00071 0.00146
Br28 0.00001 0.00043 0.00112
Br29 0.00101 0.00033 -0.00020
Br30 0.00039 0.00026 0.00049
Br31 0.00065 -0.00085 -0.00137
Br32 0.00062 0.00044 -0.00145
Ba1 -0.00160 -0.00036 -0.00088
Ba2 -0.00064 -0.00009 0.00013
Ba3 0.00531 0.00157 0.00576
Ba4 0.00104 0.00027 -0.00003

Ge4 moved by 0.00000 0.01500 0.00000
Ge1 -0.00210 0.00683 -0.00001
Ge2 -0.00026 0.00072 0.00028
Ge3 -0.00059 0.00166 0.00148
Ge4 -0.00348 -0.25550 -0.00954
Ge5 0.00021 0.00006 0.00028
Ge6 0.00048 0.00149 0.00168
Br1 -0.00060 -0.00045 0.00300
Br2 -0.00101 -0.00009 0.00087
Br3 -0.00076 0.00024 0.00072
Br4 -0.00076 -0.00056 0.00025
Br5 0.00509 0.01398 0.00354
Br6 0.00189 0.01240 -0.00137
Br7 0.00079 -0.00317 -0.00173
Br8 0.00051 -0.00225 0.00066
Br9 -0.00082 -0.00073 -0.00022
Br10 0.00060 -0.00017 -0.00050
Br11 -0.00009 -0.00066 0.00129
Br12 -0.00007 -0.00037 0.00128
Br13 -0.00001 -0.00017 0.00019
Br14 -0.00046 -0.00044 0.00086
Br15 0.00030 0.00050 -0.00006
Br16 0.00006 -0.00026 -0.00217
Br17 0.00032 0.00045 -0.00073
Br18 0.00044 -0.00056 -0.00184
Br19 0.00109 -0.00014 -0.00060
Br20 0.00085 -0.00006 -0.00071
Br21 0.00068 -0.00019 -0.00046
Br22 0.00041 0.00012 -0.00043
Br23 -0.00044 0.12039 0.07338
Br24 -0.00255 0.11220 -0.06891
Br25 -0.00062 0.00054 -0.00004
Br26 0.00047 0.00021 -0.00068
Br27 -0.00015 0.00074 0.00150
Br28 0.00005 0.00043 0.00114
Br29 0.00029 -0.00292 -0.00019
Br30 -0.00021 -0.00293 0.00036
Br31 0.00031 -0.00120 -0.00154
Br32 0.00029 0.00008 -0.00128
Ba1 -0.00003 -0.00108 0.00002
Ba2 0.00018 0.00038 -0.00012
Ba3 -0.00045 0.00047 0.00008
Ba4 0.00017 0.00003 0.00027

Ge4 moved by 0.00000 -0.01500 0.00000
Ge1 -0.00138 -0.00627 -0.00033
Ge2 -0.00021 0.00072 0.00036
Ge3 0.00038 -0.00357 0.00170
Ge4 -0.00044 0.25640 -0.00344
Ge5 0.00031 0.00005 0.00038
Ge6 -0.00036 -0.00264 0.00136
Br1 -0.00044 0.00087 -0.00193
Br2 -0.00079 -0.00028 0.00081
Br3 -0.00099 -0.00005 0.00056
Br4 -0.00055 0.00016 0.00134
Br5 -0.00280 -0.01444 -0.00317
Br6 -0.00258 -0.01303 0.00165
Br7 0.00073 0.00223 0.00105
Br8 0.00049 0.00312 -0.00204
Br9 -0.00083 -0.00073 -0.00023
Br10 0.00060 -0.00017 -0.00050
Br11 -0.00018 -0.00069 0.00128
Br12 -0.00012 -0.00035 0.00128
Br13 0.00026 0.00163 0.00062
Br14 -0.00025 0.00138 0.00076
Br15 0.00018 -0.00037 -0.00174
Br16 -0.00008 -0.00080 -0.00078
Br17 0.00040 0.00051 -0.00076
Br18 0.00039 -0.00043 -0.00183
Br19 0.00077 -0.00009 -0.00030
Br20 0.00071 -0.00001 -0.00017
Br21 0.00068 0.00069 -0.00045
Br22 -0.00027 0.00031 -0.00019
Br23 0.00121 -0.11603 -0.06872
Br24 0.00453 -0.11794 0.07341
Br25 -0.00064 0.00053 -0.00006
Br26 0.00049 0.00020 -0.00075
Br27 -0.00019 0.00073 0.00146
Br28 -0.00004 0.00045 0.00110
Br29 0.00023 0.00352 0.00027
Br30 -0.00059 0.00350 0.00017
Br31 0.00042 -0.00046 -0.00115
Br32 0.00041 0.00073 -0.00156
Ba1 -0.00041 0.00012 0.00035
Ba2 0.00015 -0.00019 0.00042
Ba3 0.00061 0.00062 -0.00014
Ba4 0.00019 0.00006 -0.00008

Ge4 moved by -0.00233 -0.00138 0.01475
Ge1 -0.00224 -0.00054 -0.00890
Ge2 -0.00037 0.00073 0.00448
Ge3 -0.00047 -0.00121 0.00592
Ge4 0.02204 0.02250 -0.26783
Ge5 0.00017 0.00005 0.00446
Ge6 -0.00038 -0.00077 0.00573
Br1 0.00085 -0.00003 -0.00131
Br2 -0.00108 -0.00055 -0.00036
Br3 -0.00081 -0.00035 -0.00071
Br4 -0.00097 -0.00208 0.00049
Br5 0.05650 0.00133 0.05999
Br6 -0.07921 -0.00258 0.06728
Br7 0.00075 0.00101 0.00227
Br8 0.00058 -0.00044 0.00162
Br9 -0.00089 -0.00084 -0.00083
Br10 0.00078 -0.00027 -0.00154
Br11 0.00000 -0.00172 0.00001
Br12 -0.00027 0.00061 0.00010
Br13 -0.00085 0.00091 -0.00080
Br14 0.00077 0.00053 -0.00086
Br15 0.00043 -0.00132 -0.00258
Br16 -0.00014 0.00077 -0.00303
Br17 0.00028 0.00086 -0.00294
Br18 0.00038 -0.00046 -0.00425
Br19 0.00007 0.00066 -0.00210
Br20 0.00117 0.00080 -0.00167
Br21 0.00113 0.00038 0.00159
Br22 -0.00009 0.00025 0.00192
Br23 -0.00156 0.06163 0.05828
Br24 0.00217 -0.08482 0.07368
Br25 -0.00066 0.00062 -0.00060
Br26 0.00071 0.00034 -0.00182
Br27 -0.00006 -0.00024 0.00032
Br28 -0.00012 0.00147 -0.00012
Br29 -0.00017 0.00062 0.00042
Br30 0.00033 0.00063 0.00067
Br31 0.00052 -0.00132 -0.00209
Br32 0.00031 0.00097 -0.00218
Ba1 -0.00031 0.00044 0.00068
Ba2 0.00037 -0.00038 0.00393
Ba3 -0.00002 0.00177 0.00942
Ba4 0.00034 0.00005 0.00325

Ge4 moved by 0.00233 0.00138 -0.01475
Ge1 -0.00122 0.00108 0.00850
Ge2 -0.00010 0.00072 -0.00383
Ge3 0.00024 -0.00070 -0.00275
Ge4 -0.02873 -0.01896 0.26673
Ge5 0.00035 0.00007 -0.00380
Ge6 0.00050 -0.00038 -0.00270
Br1 -0.00188 0.00044 0.00232
Br2 -0.00073 0.00018 0.00203
Br3 -0.00095 0.00054 0.00198
Br4 -0.00034 0.00169 0.00108
Br5 -0.05702 -0.00209 -0.06080
Br6 0.08376 0.00192 -0.06972
Br7 0.00076 -0.00193 -0.00294
Br8 0.00041 0.00130 -0.00299
Br9 -0.00076 -0.00061 0.00037
Br10 0.00042 -0.00006 0.00054
Br11 -0.00027 0.00036 0.00255
Br12 0.00009 -0.00133 0.00246
Br13 0.00111 0.00054 0.00160
Br14 -0.00148 0.00041 0.00248
Br15 0.00005 0.00144 0.00077
Br16 0.00011 -0.00182 0.00007
Br17 0.00045 0.00011 0.00144
Br18 0.00045 -0.00053 0.00059
Br19 0.00180 -0.00091 0.00122
Br20 0.00037 -0.00088 0.00080
Br21 0.00024 0.00013 -0.00248
Br22 0.00021 0.00018 -0.00253
Br23 0.00253 -0.06119 -0.05828
Br24 -0.00009 0.08072 -0.07244
Br25 -0.00060 0.00045 0.00050
Br26 0.00024 0.00007 0.00039
Br27 -0.00028 0.00170 0.00265
Br28 0.00013 -0.00059 0.00236
Br29 0.00073 -0.00003 -0.00030
Br30 -0.00116 -0.00006 -0.00011
Br31 0.00021 -0.00034 -0.00059
Br32 0.00040 -0.00016 -0.00064
Ba1 -0.00014 -0.00139 -0.00029
Ba2 -0.00005 0.00055 -0.00363
Ba3 0.00020 -0.00071 -0.00956
Ba4 0.00002 0.00004 -0.00306

Ge5 moved by 0.01500 0.00000 0.00001
Ge1 -0.00173 0.00023 -0.00034
Ge2 0.00538 0.00035 0.00074
Ge3 -0.00011 0.00110 0.00109
Ge4 -0.00184 0.00061 -0.00076
Ge5 -0.25243 0.00283 -0.01962
Ge6 0.00008 0.00151 0.00178
Br1 -0.00083 0.00009 0.00029
Br2 -0.00155 0.00051 0.00186
Br3 -0.00032 -0.00078 -0.00133
Br4 -0.00057 0.00003 0.00120
Br5 0.00075 -0.00027 -0.00011
Br6 0.00004 -0.00030 -0.00012
Br7 0.00076 -0.00042 -0.00027
Br8 0.00050 0.00041 -0.00065
Br9 0.12190 -0.00245 0.07999
Br10 0.11209 0.00106 -0.05918
Br11 -0.00039 -0.00050 0.00132
Br12 -0.00038 -0.00003 0.00101
Br13 0.00015 0.00052 0.00041
Br14 -0.00034 0.00020 0.00077
Br15 0.00044 -0.00109 -0.00081
Br16 0.00016 -0.00096 -0.00057
Br17 -0.00483 -0.00053 0.00028
Br18 0.00178 -0.00065 -0.00218
Br19 0.00076 -0.00015 -0.00044
Br20 0.00105 -0.00016 -0.00027
Br21 0.00067 0.00027 -0.00046
Br22 0.00006 0.00023 -0.00028
Br23 0.00041 -0.00084 -0.00025
Br24 0.00087 0.00002 -0.00033
Br25 -0.00302 0.00040 -0.00151
Br26 -0.00185 0.00019 0.00045
Br27 0.01241 0.00180 0.00170
Br28 0.01279 -0.00252 0.00402
Br29 0.00034 0.00003 0.00015
Br30 -0.00044 0.00007 0.00033
Br31 0.00051 -0.00124 -0.00218
Br32 0.00054 -0.00082 -0.00146
Ba1 0.00058 -0.00071 0.00020
Ba2 0.00151 0.00028 0.00118
Ba3 -0.00078 0.00079 0.00008
Ba4 -0.00511 0.00087 -0.00575

Ge5 moved by -0.01500 0.00000 -0.00001
Ge1 -0.00175 0.00033 -0.00007
Ge2 -0.00585 0.00109 -0.00004
Ge3 -0.00010 -0.00302 0.00205
Ge4 -0.00181 0.00071 -0.00056
Ge5 0.25301 -0.00248 0.00891
Ge6 0.00004 -0.00265 0.00130
Br1 -0.00023 0.00035 0.00077
Br2 -0.00025 -0.00088 -0.00020
Br3 -0.00144 0.00096 0.00258
Br4 -0.00074 -0.00042 0.00037
Br5 0.00065 -0.00031 -0.00022
Br6 0.00010 -0.00032 -0.00017
Br7 0.00076 -0.00052 -0.00039
Br8 0.00050 0.00047 -0.00072
Br9 -0.11807 0.00087 -0.07517
Br10 -0.11648 -0.00144 0.06288
Br11 0.00013 -0.00088 0.00123
Br12 0.00019 -0.00067 0.00154
Br13 0.00012 0.00094 0.00038
Br14 -0.00038 0.00074 0.00082
Br15 0.00004 0.00122 -0.00099
Br16 -0.00018 -0.00009 -0.00239
Br17 0.00556 0.00145 -0.00166
Br18 -0.00095 -0.00034 -0.00150
Br19 0.00111 -0.00010 -0.00045
Br20 0.00050 0.00008 -0.00061
Br21 0.00072 0.00023 -0.00044
Br22 0.00005 0.00020 -0.00034
Br23 0.00041 -0.00086 -0.00030
Br24 0.00087 0.00000 -0.00034
Br25 0.00176 0.00067 0.00140
Br26 0.00281 0.00021 -0.00190
Br27 -0.01273 0.00056 0.00191
Br28 -0.01273 0.00251 -0.00114
Br29 0.00023 0.00057 -0.00002
Br30 -0.00041 0.00049 0.00024
Br31 0.00022 -0.00043 -0.00051
Br32 0.00016 0.00162 -0.00138
Ba1 -0.00101 -0.00028 0.00017
Ba2 -0.00117 -0.00007 -0.00087
Ba3 0.00093 0.00029 -0.00017
Ba4 0.00544 -0.00079 0.00599

Ge5 moved by 0.00000 0.01500 0.00000
Ge1 -0.00179 0.00028 -0.00014
Ge2 0.00008 0.00800 0.00016
Ge3 0.00197 -0.00092 0.00344
Ge4 -0.00185 0.00066 -0.00067
Ge5 0.00308 -0.25794 0.00835
Ge6 0.00214 -0.00074 -0.00030
Br1 -0.00049 0.00019 0.00053
Br2 -0.00097 -0.00021 0.00110
Br3 -0.00103 0.00005 0.00077
Br4 -0.00069 -0.00025 0.00080
Br5 0.00070 -0.00029 -0.00017
Br6 0.00006 -0.00031 -0.00013
Br7 0.00080 -0.00048 -0.00035
Br8 0.00053 0.00045 -0.00070
Br9 -0.00220 0.01301 -0.00172
Br10 0.00109 0.01253 -0.00064
Br11 0.00019 -0.00362 -0.00033
Br12 0.00019 -0.00333 0.00296
Br13 -0.00008 0.00075 0.00043
Br14 -0.00026 0.00058 0.00039
Br15 -0.00167 0.00038 -0.00239
Br16 -0.00144 -0.00070 -0.00267
Br17 0.00014 -0.00025 -0.00315
Br18 0.00054 -0.00085 -0.00128
Br19 0.00081 0.00003 -0.00053
Br20 0.00089 0.00005 -0.00045
Br21 0.00069 0.00025 -0.00047
Br22 0.00007 0.00022 -0.00034
Br23 0.00044 -0.00084 -0.00027
Br24 0.00090 0.00001 -0.00032
Br25 -0.00060 0.00001 -0.00003
Br26 0.00016 0.00003 -0.00061
Br27 0.00125 0.11272 0.06820
Br28 -0.00111 0.12024 -0.07051
Br29 0.00036 0.00037 0.00045
Br30 -0.00063 0.00028 0.00024
Br31 -0.00105 -0.00090 -0.00013
Br32 -0.00162 0.00077 0.00010
Ba1 -0.00023 -0.00022 0.00045
Ba2 -0.00002 -0.00048 0.00031
Ba3 0.00008 0.00053 -0.00024
Ba4 0.00058 -0.00002 -0.00014

Ge5 moved by 0.00000 -0.01500 0.00000
Ge1 -0.00169 0.00028 -0.00027
Ge2 -0.00056 -0.00655 0.00042
Ge3 -0.00218 -0.00103 -0.00031
Ge4 -0.00180 0.00065 -0.00065
Ge5 -0.00228 0.25781 0.00391
Ge6 -0.00202 -0.00037 0.00336
Br1 -0.00056 0.00025 0.00054
Br2 -0.00083 -0.00016 0.00057
Br3 -0.00072 0.00015 0.00051
Br4 -0.00063 -0.00014 0.00077
Br5 0.00070 -0.00029 -0.00016
Br6 0.00007 -0.00031 -0.00017
Br7 0.00073 -0.00046 -0.00031
Br8 0.00047 0.00042 -0.00067
Br9 -0.00036 -0.01441 0.00055
Br10 0.00094 -0.01283 -0.00094
Br11 -0.00045 0.00227 0.00291
Br12 -0.00038 0.00261 -0.00039
Br13 0.00034 0.00070 0.00036
Br14 -0.00045 0.00037 0.00121
Br15 0.00216 -0.00024 0.00063
Br16 0.00142 -0.00034 -0.00029
Br17 0.00058 0.00121 0.00167
Br18 0.00029 -0.00015 -0.00241
Br19 0.00105 -0.00027 -0.00036
Br20 0.00066 -0.00014 -0.00042
Br21 0.00070 0.00025 -0.00043
Br22 0.00004 0.00021 -0.00028
Br23 0.00038 -0.00085 -0.00028
Br24 0.00083 0.00001 -0.00035
Br25 -0.00063 0.00106 -0.00006
Br26 0.00077 0.00038 -0.00083
Br27 -0.00159 -0.11736 -0.07037
Br28 0.00095 -0.11309 0.06760
Br29 0.00021 0.00024 -0.00033
Br30 -0.00022 0.00029 0.00033
Br31 0.00179 -0.00077 -0.00257
Br32 0.00230 0.00003 -0.00289
Ba1 -0.00020 -0.00075 -0.00006
Ba2 0.00035 0.00068 0.00000
Ba3 0.00008 0.00054 0.00015
Ba4 -0.00023 0.00013 0.00030

Ge5 moved by -0.00233 -0.00138 0.01475
Ge1 -0.00188 0.00035 0.00393
Ge2 -0.00074 0.00023 -0.00768
Ge3 -0.00061 0.00030 0.00572
Ge4 -0.00192 0.00062 0.00346
Ge5 0.02693 0.02456 -0.26000
Ge6 0.00022 -0.00257 0.00596
Br1 -0.00064 -0.00014 -0.00162
Br2 -0.00048 -0.00102 -0.00042
Br3 -0.00172 -0.00067 -0.00099
Br4 -0.00067 -0.00023 -0.00163
Br5 0.00062 -0.00019 -0.00076
Br6 0.00029 -0.00020 -0.00121
Br7 0.00072 -0.00124 -0.00154
Br8 0.00051 0.00125 -0.00187
Br9 0.05755 -0.00320 0.06113
Br10 -0.08274 -0.00199 0.06856
Br11 -0.00055 0.00096 0.00386
Br12 0.00032 -0.00153 0.00359
Br13 -0.00040 0.00088 -0.00051
Br14 0.00045 0.00079 -0.00053
Br15 0.00117 -0.00159 -0.00185
Br16 0.00060 0.00016 -0.00214
Br17 0.00161 0.00080 -0.00206
Br18 0.00009 0.00148 -0.00229
Br19 0.00103 0.00030 -0.00176
Br20 0.00057 0.00030 -0.00162
Br21 0.00064 0.00015 -0.00103
Br22 0.00029 0.00008 -0.00140
Br23 0.00041 -0.00166 -0.00146
Br24 0.00083 0.00077 -0.00154
Br25 -0.00036 0.00058 0.00187
Br26 0.00050 0.00014 0.00139
Br27 -0.00208 0.05966 0.05774
Br28 -0.00008 -0.07813 0.06792
Br29 -0.00052 0.00011 -0.00131
Br30 0.00013 0.00017 -0.00060
Br31 -0.00008 -0.00133 -0.00196
Br32 -0.00034 0.00242 -0.00258
Ba1 -0.00001 -0.00006 0.00389
Ba2 0.00013 -0.00074 0.00059
Ba3 0.00023 0.00053 0.00312
Ba4 -0.00003 -0.00109 0.00964

Ge5 moved by 0.00233 0.00138 -0.01475
Ge1 -0.00160 0.00021 -0.00433
Ge2 0.00025 0.00122 0.00831
Ge3 0.00040 -0.00225 -0.00258
Ge4 -0.00173 0.00070 -0.00478
Ge5 -0.02353 -0.02630 0.25994
Ge6 -0.00010 0.00149 -0.00290
Br1 -0.00042 0.00058 0.00269
Br2 -0.00132 0.00065 0.00209
Br3 -0.00005 0.00086 0.00226
Br4 -0.00065 -0.00016 0.00320
Br5 0.00077 -0.00039 0.00043
Br6 -0.00015 -0.00042 0.00092
Br7 0.00080 0.00030 0.00088
Br8 0.00048 -0.00038 0.00051
Br9 -0.05720 0.00179 -0.06104
Br10 0.07954 0.00173 -0.06745
Br11 0.00029 -0.00234 -0.00129
Br12 -0.00051 0.00082 -0.00102
Br13 0.00066 0.00057 0.00129
Br14 -0.00117 0.00015 0.00213
Br15 -0.00070 0.00174 0.00006
Br16 -0.00062 -0.00120 -0.00082
Br17 -0.00091 0.00014 0.00062
Br18 0.00074 -0.00246 -0.00139
Br19 0.00084 -0.00054 0.00087
Br20 0.00097 -0.00039 0.00074
Br21 0.00075 0.00035 0.00013
Br22 -0.00018 0.00035 0.00077
Br23 0.00041 -0.00003 0.00091
Br24 0.00091 -0.00076 0.00088
Br25 -0.00088 0.00049 -0.00198
Br26 0.00045 0.00026 -0.00283
Br27 0.00160 -0.06024 -0.05526
Br28 -0.00021 0.08283 -0.06719
Br29 0.00109 0.00049 0.00143
Br30 -0.00097 0.00040 0.00117
Br31 0.00081 -0.00035 -0.00075
Br32 0.00105 -0.00164 -0.00023
Ba1 -0.00042 -0.00092 -0.00351
Ba2 0.00020 0.00094 -0.00030
Ba3 -0.00008 0.00054 -0.00321
Ba4 0.00036 0.00119 -0.00940

Ge6 moved by 0.01500 0.00000 0.00001
Ge1 0.00027 0.00045 -0.00026
Ge2 -0.00035 0.00283 -0.00003
Ge3 0.00553 -0.00099 0.00156
Ge4 0.00082 0.00108 -0.00067
Ge5 0.00028 0.00213 0.00069
Ge6 -0.25773 0.00060 0.00698
Br1 -0.00039 0.00021 0.00053
Br2 -0.00090 -0.00019 0.00083
Br3 -0.00088 0.00010 0.00065
Br4 -0.00066 -0.00019 0.00079
Br5 0.00088 -0.00037 0.00051
Br6 0.00026 -0.00038 -0.00088
Br7 -0.00028 -0.00053 -0.00039
Br8 -0.00045 0.00041 -0.00064
Br9 -0.00084 -0.00096 -0.00024
Br10 0.00062 -0.00044 -0.00055
Br11 0.00011 -0.00188 0.00134
Br12 0.00016 -0.00077 0.00217
Br13 0.11524 0.00240 0.06966
Br14 0.12008 0.00313 -0.07345
Br15 -0.00001 0.00020 -0.00079
Br16 -0.00027 -0.00040 -0.00158
Br17 0.00037 0.00049 -0.00073
Br18 0.00042 -0.00048 -0.00185
Br19 0.00093 -0.00014 -0.00043
Br20 0.00078 -0.00003 -0.00043
Br21 0.00036 0.00021 -0.00060
Br22 -0.00025 0.00021 -0.00015
Br23 -0.00268 -0.00097 -0.00016
Br24 -0.00220 -0.00010 -0.00046
Br25 -0.00057 0.00024 -0.00001
Br26 0.00048 -0.00001 -0.00070
Br27 0.00001 0.00030 0.00063
Br28 0.00022 -0.00076 0.00104
Br29 -0.00210 0.00020 -0.00132
Br30 -0.00281 0.00020 0.00167
Br31 0.01268 -0.00390 -0.00412
Br32 0.01262 -0.00210 0.00093
Ba1 -0.00020 -0.00049 0.00021
Ba2 0.00017 0.00009 0.00014
Ba3 0.00012 0.00055 0.00001
Ba4 0.00018 0.00005 0.00010

Ge6 moved by -0.01500 0.00000 -0.00001
Ge1 -0.00375 0.00011 -0.00012
Ge2 -0.00012 -0.00137 0.00067
Ge3 -0.00573 -0.00092 0.00151
Ge4 -0.00448 0.00024 -0.00070
Ge5 0.00024 -0.00202 -0.00003
Ge6 0.25791 -0.00181 0.00784
Br1 -0.00067 0.00023 0.00054
Br2 -0.00090 -0.00018 0.00084
Br3 -0.00088 0.00009 0.00063
Br4 -0.00066 -0.00020 0.00078
Br5 0.00051 -0.00021 -0.00084
Br6 -0.00012 -0.00024 0.00059
Br7 0.00180 -0.00040 -0.00029
Br8 0.00145 0.00045 -0.00075
Br9 -0.00081 -0.00050 -0.00021
Br10 0.00057 0.00011 -0.00045
Br11 -0.00038 0.00052 0.00123
Br12 -0.00035 0.00004 0.00039
Br13 -0.12095 -0.00107 -0.07412
Br14 -0.11488 -0.00201 0.06983
Br15 0.00049 -0.00004 -0.00100
Br16 0.00024 -0.00067 -0.00136
Br17 0.00035 0.00047 -0.00077
Br18 0.00041 -0.00051 -0.00181
Br19 0.00093 -0.00011 -0.00046
Br20 0.00077 -0.00005 -0.00044
Br21 0.00103 0.00029 -0.00031
Br22 0.00036 0.00022 -0.00047
Br23 0.00349 -0.00068 -0.00034
Br24 0.00394 0.00007 -0.00016
Br25 -0.00069 0.00083 -0.00009
Br26 0.00047 0.00042 -0.00074
Br27 -0.00034 0.00117 0.00234
Br28 -0.00020 0.00165 0.00121
Br29 0.00268 0.00040 0.00146
Br30 0.00196 0.00036 -0.00109
Br31 -0.01189 0.00133 0.00078
Br32 -0.01198 0.00382 -0.00440
Ba1 -0.00024 -0.00048 0.00018
Ba2 0.00016 0.00009 0.00016
Ba3 0.00003 0.00052 -0.00011
Ba4 0.00018 0.00004 0.00010

Ge6 moved by 0.00000 0.01500 0.00000
Ge1 -0.00161 0.00292 -0.00018
Ge2 0.00182 0.00071 0.00201
Ge3 -0.00009 0.00601 0.00153
Ge4 -0.00189 0.00272 -0.00068
Ge5 0.00235 -0.00014 -0.00141
Ge6 0.00128 -0.25966 -0.00414
Br1 -0.00053 0.00023 0.00050
Br2 -0.00091 -0.00020 0.00084
Br3 -0.00087 0.00010 0.00065
Br4 -0.00066 -0.00019 0.00080
Br5 0.00073 -0.00055 -0.00014
Br6 0.00006 -0.00056 -0.00012
Br7 0.00067 -0.00081 -0.00195
Br8 0.00043 0.00008 0.00082
Br9 -0.00104 -0.00070 -0.00020
Br10 0.00066 -0.00007 -0.00094
Br11 -0.00203 -0.00037 -0.00014
Br12 -0.00153 -0.00053 0.00009
Br13 0.00240 0.01238 0.00201
Br14 0.00169 0.01211 -0.00057
Br15 0.00056 -0.00278 -0.00255
Br16 0.00029 -0.00338 0.00017
Br17 0.00041 0.00052 -0.00083
Br18 0.00048 -0.00048 -0.00177
Br19 0.00092 -0.00012 -0.00045
Br20 0.00079 -0.00003 -0.00043
Br21 0.00065 -0.00003 -0.00047
Br22 0.00006 -0.00005 -0.00033
Br23 0.00039 -0.00166 -0.00006
Br24 0.00089 -0.00081 -0.00058
Br25 -0.00061 0.00061 0.00031
Br26 0.00026 0.00019 -0.00073
Br27 -0.00157 0.00063 0.00260
Br28 -0.00197 0.00086 0.00263
Br29 0.00032 -0.00023 0.00008
Br30 -0.00042 -0.00024 0.00029
Br31 -0.00126 0.11880 0.07120
Br32 -0.00138 0.11452 -0.06834
Ba1 -0.00023 -0.00047 0.00022
Ba2 0.00016 0.00008 0.00020
Ba3 0.00009 0.00054 -0.00007
Ba4 0.00024 0.00002 0.00013

Ge6 moved by 0.00000 -0.01500 0.00000
Ge1 -0.00186 -0.00236 -0.00020
Ge2 -0.00229 0.00077 -0.00136
Ge3 -0.00012 -0.00792 0.00166
Ge4 -0.00176 -0.00141 -0.00065
Ge5 -0.00182 0.00022 0.00209
Ge6 -0.00119 0.25864 -0.00450
Br1 -0.00053 0.00021 0.00056
Br2 -0.00090 -0.00017 0.00083
Br3 -0.00088 0.00009 0.00063
Br4 -0.00066 -0.00020 0.00076
Br5 0.00066 -0.00003 -0.00019
Br6 0.00007 -0.00006 -0.00017
Br7 0.00085 -0.00013 0.00128
Br8 0.00057 0.00079 -0.00219
Br9 -0.00060 -0.00075 -0.00026
Br10 0.00054 -0.00026 -0.00006
Br11 0.00174 -0.00100 0.00266
Br12 0.00134 -0.00019 0.00247
Br13 -0.00122 -0.01089 -0.00055
Br14 -0.00332 -0.01122 0.00283
Br15 -0.00009 0.00290 0.00073
Br16 -0.00031 0.00233 -0.00314
Br17 0.00031 0.00045 -0.00067
Br18 0.00035 -0.00051 -0.00190
Br19 0.00094 -0.00013 -0.00044
Br20 0.00077 -0.00005 -0.00044
Br21 0.00074 0.00054 -0.00043
Br22 0.00005 0.00048 -0.00029
Br23 0.00043 -0.00003 -0.00048
Br24 0.00085 0.00081 -0.00008
Br25 -0.00065 0.00046 -0.00041
Br26 0.00069 0.00021 -0.00071
Br27 0.00123 0.00084 0.00037
Br28 0.00201 0.00004 -0.00042
Br29 0.00023 0.00083 0.00004
Br30 -0.00040 0.00080 0.00028
Br31 0.00179 -0.11430 -0.06870
Br32 0.00231 -0.11999 0.07070
Ba1 -0.00021 -0.00050 0.00017
Ba2 0.00017 0.00011 0.00010
Ba3 0.00007 0.00053 -0.00003
Ba4 0.00011 0.00007 0.00007

Ge6 moved by -0.00233 -0.00138 0.01475
Ge1 -0.00218 0.00012 0.00415
Ge2 -0.00088 0.00188 0.00444
Ge3 -0.00096 -0.00151 -0.00597
Ge4 -0.00235 0.00056 0.00353
Ge5 0.00030 -0.00208 0.00474
Ge6 0.03796 0.02412 -0.25698
Br1 -0.00063 -0.00005 -0.00200
Br2 -0.00100 -0.00009 -0.00062
Br3 -0.00101 -0.00004 -0.00084
Br4 -0.00072 -0.00008 -0.00146
Br5 0.00032 -0.00017 -0.00126
Br6 0.00056 -0.00014 -0.00161
Br7 0.00093 -0.00168 -0.00180
Br8 0.00066 0.00164 -0.00250
Br9 -0.00079 -0.00062 -0.00068
Br10 0.00093 0.00001 -0.00184
Br11 0.00080 -0.00253 0.00014
Br12 0.00043 0.00051 0.00052
Br13 0.05355 0.00068 0.05460
Br14 -0.08911 -0.00284 0.07668
Br15 -0.00019 0.00143 0.00143
Br16 0.00044 -0.00149 0.00063
Br17 0.00035 0.00068 -0.00316
Br18 0.00027 -0.00068 -0.00421
Br19 0.00082 0.00003 -0.00193
Br20 0.00066 -0.00013 -0.00191
Br21 0.00084 0.00017 -0.00081
Br22 0.00016 0.00013 -0.00118
Br23 0.00085 -0.00165 -0.00016
Br24 0.00134 0.00084 -0.00008
Br25 -0.00081 0.00043 -0.00092
Br26 0.00065 0.00025 -0.00167
Br27 -0.00058 0.00013 0.00074
Br28 -0.00068 0.00272 -0.00023
Br29 0.00135 0.00041 0.00241
Br30 -0.00077 0.00028 0.00221
Br31 -0.00336 0.06059 0.05530
Br32 0.00097 -0.08209 0.06674
Ba1 -0.00010 0.00011 0.00392
Ba2 0.00032 -0.00046 0.00395
Ba3 0.00029 0.00005 0.00380
Ba4 0.00036 0.00058 0.00388

Ge6 moved by 0.00233 0.00138 -0.01475
Ge1 -0.00129 0.00044 -0.00451
Ge2 0.00040 -0.00039 -0.00380
Ge3 0.00077 -0.00041 0.00911
Ge4 -0.00130 0.00076 -0.00489
Ge5 0.00022 0.00214 -0.00407
Ge6 -0.04156 -0.02341 0.26071
Br1 -0.00042 0.00050 0.00307
Br2 -0.00080 -0.00028 0.00230
Br3 -0.00075 0.00024 0.00212
Br4 -0.00060 -0.00032 0.00302
Br5 0.00107 -0.00041 0.00093
Br6 -0.00042 -0.00048 0.00131
Br7 0.00060 0.00075 0.00112
Br8 0.00034 -0.00078 0.00112
Br9 -0.00085 -0.00083 0.00023
Br10 0.00027 -0.00033 0.00085
Br11 -0.00106 0.00115 0.00241
Br12 -0.00062 -0.00125 0.00205
Br13 -0.05491 0.00067 -0.05407
Br14 0.09334 0.00379 -0.07749
Br15 0.00066 -0.00129 -0.00324
Br16 -0.00047 0.00043 -0.00360
Br17 0.00037 0.00028 0.00166
Br18 0.00056 -0.00031 0.00054
Br19 0.00104 -0.00027 0.00103
Br20 0.00089 0.00005 0.00104
Br21 0.00054 0.00033 -0.00010
Br22 -0.00005 0.00030 0.00055
Br23 -0.00003 -0.00003 -0.00037
Br24 0.00040 -0.00085 -0.00057
Br25 -0.00045 0.00063 0.00082
Br26 0.00030 0.00015 0.00024
Br27 0.00024 0.00135 0.00224
Br28 0.00069 -0.00181 0.00246
Br29 -0.00080 0.00019 -0.00228
Br30 -0.00006 0.00029 -0.00163
Br31 0.00418 -0.06018 -0.05750
Br32 0.00004 0.07907 -0.06804
Ba1 -0.00034 -0.00108 -0.00353
Ba2 0.00001 0.00065 -0.00366
Ba3 -0.00014 0.00102 -0.00390
Ba4 -0.00001 -0.00048 -0.00368

Br1 moved by 0.01500 0.00000 0.00001
Ge1 -0.00039 0.00037 -0.00031
Ge2 -0.00014 0.00075 0.00032
Ge3 -0.00011 -0.00095 0.00150
Ge4 -0.00699 0.00060 -0.00006
Ge5 -0.00004 0.00009 0.00017
Ge6 0.00019 -0.00057 0.00144
Br1 -0.03574 0.01000 -0.00269
Br2 0.00192 -0.00040 -0.00044
Br3 -0.00031 0.00289 0.00557
Br4 0.00126 0.00080 0.00062
Br5 0.00632 -0.00028 0.00265
Br6 0.00715 -0.00060 -0.00447
Br7 0.00067 -0.00049 -0.00034
Br8 0.00036 0.00044 -0.00070
Br9 -0.00063 -0.00077 -0.00001
Br10 0.00064 -0.00019 -0.00046
Br11 -0.00014 -0.00064 0.00132
Br12 -0.00011 -0.00038 0.00131
Br13 0.00013 0.00072 0.00034
Br14 -0.00038 0.00048 0.00092
Br15 0.00024 0.00008 -0.00088
Br16 -0.00001 -0.00054 -0.00146
Br17 0.00053 0.00045 -0.00136
Br18 0.00033 -0.00086 -0.00116
Br19 0.00544 0.00102 -0.00188
Br20 0.00053 -0.00531 0.00106
Br21 0.00039 0.00043 -0.00089
Br22 -0.00028 0.00003 0.00022
Br23 0.00221 -0.00063 -0.00010
Br24 0.00196 -0.00014 -0.00019
Br25 -0.00075 0.00048 -0.00015
Br26 0.00047 0.00016 -0.00089
Br27 -0.00012 0.00075 0.00151
Br28 0.00003 0.00044 0.00112
Br29 0.00029 0.00030 0.00009
Br30 -0.00044 0.00028 0.00029
Br31 0.00035 -0.00082 -0.00133
Br32 0.00034 0.00039 -0.00140
Ba1 0.00375 -0.00777 -0.00224
Ba2 0.00293 0.00013 -0.00041
Ba3 0.00972 -0.00059 0.00327
Ba4 -0.00154 -0.00012 0.00007

Br1 moved by -0.01500 0.00000 -0.00001
Ge1 -0.00308 0.00018 -0.00007
Ge2 -0.00033 0.00070 0.00031
Ge3 -0.00010 -0.00095 0.00163
Ge4 0.00335 0.00075 -0.00118
Ge5 0.00056 0.00002 0.00048
Ge6 -0.00008 -0.00058 0.00162
Br1 0.03561 -0.00983 0.00383
Br2 -0.00373 0.00001 0.00205
Br3 -0.00139 -0.00269 -0.00429
Br4 -0.00258 -0.00122 0.00094
Br5 -0.00480 -0.00027 -0.00287
Br6 -0.00713 0.00002 0.00428
Br7 0.00085 -0.00045 -0.00032
Br8 0.00064 0.00044 -0.00067
Br9 -0.00101 -0.00069 -0.00044
Br10 0.00056 -0.00014 -0.00054
Br11 -0.00013 -0.00071 0.00125
Br12 -0.00008 -0.00034 0.00125
Br13 0.00014 0.00074 0.00045
Br14 -0.00034 0.00047 0.00068
Br15 0.00024 0.00005 -0.00092
Br16 -0.00002 -0.00051 -0.00150
Br17 0.00019 0.00051 -0.00013
Br18 0.00051 -0.00013 -0.00251
Br19 -0.00357 -0.00114 0.00095
Br20 0.00105 0.00525 -0.00194
Br21 0.00100 0.00007 -0.00002
Br22 0.00040 0.00040 -0.00085
Br23 -0.00139 -0.00102 -0.00041
Br24 -0.00022 0.00013 -0.00046
Br25 -0.00051 0.00059 0.00005
Br26 0.00048 0.00025 -0.00054
Br27 -0.00021 0.00072 0.00146
Br28 -0.00002 0.00044 0.00113
Br29 0.00028 0.00030 0.00004
Br30 -0.00041 0.00028 0.00028
Br31 0.00039 -0.00085 -0.00136
Br32 0.00036 0.00042 -0.00144
Ba1 -0.00421 0.00670 0.00261
Ba2 -0.00259 0.00007 0.00070
Ba3 -0.01056 0.00180 -0.00369
Ba4 0.00188 0.00021 0.00013

Br1 moved by 0.00000 0.01500 0.00000
Ge1 -0.00184 -0.00007 0.00172
Ge2 -0.00044 0.00065 0.00032
Ge3 -0.00011 -0.00094 0.00144
Ge4 -0.00081 -0.00002 -0.00079
Ge5 0.00014 0.00003 -0.00005
Ge6 0.00004 -0.00056 0.00126
Br1 0.00913 -0.04666 -0.01037
Br2 -0.00159 -0.00111 0.00145
Br3 0.00205 0.00140 0.00603
Br4 -0.00167 -0.00034 0.00084
Br5 0.00069 0.00062 0.00002
Br6 -0.00109 -0.00005 0.00018
Br7 0.00077 -0.00076 -0.00067
Br8 0.00049 0.00084 -0.00116
Br9 -0.00079 -0.00069 -0.00009
Br10 0.00063 -0.00011 -0.00047
Br11 -0.00011 -0.00070 0.00126
Br12 -0.00008 -0.00034 0.00128
Br13 0.00014 0.00073 0.00054
Br14 -0.00036 0.00046 0.00094
Br15 0.00023 0.00010 -0.00085
Br16 -0.00001 -0.00057 -0.00142
Br17 0.00039 0.00183 0.00071
Br18 0.00005 -0.00052 -0.00207
Br19 0.00233 0.00447 -0.00177
Br20 -0.00215 0.01128 -0.00402
Br21 0.00094 0.00077 -0.00146
Br22 0.00010 0.00050 -0.00123
Br23 0.00018 -0.00001 0.00041
Br24 0.00078 -0.00093 0.00074
Br25 -0.00053 0.00059 0.00001
Br26 0.00044 0.00020 -0.00104
Br27 -0.00015 0.00084 0.00160
Br28 0.00002 0.00033 0.00124
Br29 0.00032 0.00029 0.00004
Br30 -0.00045 0.00028 0.00026
Br31 0.00037 -0.00080 -0.00130
Br32 0.00036 0.00037 -0.00138
Ba1 -0.00920 0.02385 0.00944
Ba2 0.00004 0.00275 -0.00259
Ba3 -0.00007 0.00340 0.00058
Ba4 0.00081 -0.00136 0.00042

Br1 moved by 0.00000 -0.01500 0.00000
Ge1 -0.00163 0.00063 -0.00214
Ge2 -0.00003 0.00080 0.00032
Ge3 -0.00010 -0.00097 0.00170
Ge4 -0.00285 0.00130 -0.00051
Ge5 0.00039 0.00009 0.00072
Ge6 0.00007 -0.00059 0.00182
Br1 -0.01073 0.04823 0.01233
Br2 -0.00022 0.00076 0.00023
Br3 -0.00381 -0.00116 -0.00478
Br4 0.00037 -0.00004 0.00073
Br5 0.00071 -0.00120 -0.00034
Br6 0.00124 -0.00055 -0.00049
Br7 0.00075 -0.00018 0.00001
Br8 0.00050 0.00003 -0.00020
Br9 -0.00086 -0.00077 -0.00036
Br10 0.00057 -0.00022 -0.00053
Br11 -0.00015 -0.00065 0.00131
Br12 -0.00011 -0.00038 0.00127
Br13 0.00013 0.00073 0.00024
Br14 -0.00036 0.00049 0.00066
Br15 0.00024 0.00002 -0.00095
Br16 -0.00002 -0.00048 -0.00153
Br17 0.00033 -0.00088 -0.00223
Br18 0.00079 -0.00048 -0.00158
Br19 -0.00037 -0.00473 0.00085
Br20 0.00354 -0.01110 0.00303
Br21 0.00044 -0.00029 0.00058
Br22 0.00001 -0.00008 0.00063
Br23 0.00064 -0.00169 -0.00098
Br24 0.00095 0.00095 -0.00141
Br25 -0.00073 0.00048 -0.00012
Br26 0.00052 0.00021 -0.00040
Br27 -0.00018 0.00062 0.00136
Br28 -0.00001 0.00055 0.00100
Br29 0.00025 0.00031 0.00009
Br30 -0.00039 0.00029 0.00031
Br31 0.00037 -0.00086 -0.00140
Br32 0.00034 0.00044 -0.00146
Ba1 0.00934 -0.02624 -0.00965
Ba2 0.00032 -0.00251 0.00276
Ba3 0.00023 -0.00232 -0.00067
Ba4 -0.00047 0.00144 -0.00020

Br1 moved by -0.00233 -0.00138 0.01475
Ge1 -0.00232 0.00084 -0.00075
Ge2 0.00017 0.00072 -0.00205
Ge3 -0.00010 -0.00097 -0.00065
Ge4 -0.00023 0.00318 -0.00218
Ge5 0.00009 0.00005 -0.00181
Ge6 0.00003 -0.00061 -0.00097
Br1 0.00096 -0.00828 -0.03996
Br2 -0.00317 0.00100 0.00136
Br3 0.00411 0.00565 0.00736
Br4 -0.00102 -0.00039 -0.00171
Br5 0.00228 -0.00068 0.00267
Br6 -0.00471 -0.00074 0.00363
Br7 0.00079 -0.00075 -0.00065
Br8 0.00057 0.00070 -0.00093
Br9 -0.00066 -0.00067 0.00024
Br10 0.00051 -0.00011 -0.00006
Br11 -0.00024 -0.00015 0.00192
Br12 -0.00004 -0.00087 0.00191
Br13 0.00044 0.00079 0.00115
Br14 -0.00067 0.00048 0.00152
Br15 0.00018 0.00052 -0.00032
Br16 0.00006 -0.00098 -0.00087
Br17 -0.00027 -0.00106 -0.00076
Br18 0.00114 -0.00068 -0.00164
Br19 -0.00120 -0.00130 -0.00118
Br20 0.00246 -0.00302 -0.00159
Br21 0.00095 -0.00049 0.00068
Br22 0.00004 -0.00028 -0.00023
Br23 -0.00003 0.00124 0.00241
Br24 0.00071 -0.00141 0.00102
Br25 -0.00058 0.00053 0.00033
Br26 0.00023 0.00029 0.00035
Br27 -0.00020 0.00123 0.00209
Br28 0.00009 -0.00005 0.00172
Br29 0.00063 0.00031 0.00051
Br30 -0.00077 0.00031 0.00074
Br31 0.00030 -0.00038 -0.00076
Br32 0.00042 -0.00004 -0.00083
Ba1 -0.00266 0.00887 0.00835
Ba2 -0.00125 -0.00194 0.01237
Ba3 0.00335 -0.00006 0.00650
Ba4 -0.00038 -0.00079 0.00107

Br1 moved by 0.00233 0.00138 -0.01475
Ge1 -0.00116 -0.00028 0.00037
Ge2 -0.00065 0.00073 0.00269
Ge3 -0.00011 -0.00093 0.00378
Ge4 -0.00340 -0.00181 0.00087
Ge5 0.00044 0.00007 0.00246
Ge6 0.00008 -0.00054 0.00403
Br1 -0.00198 0.00840 0.04166
Br2 0.00140 -0.00138 0.00030
Br3 -0.00596 -0.00558 -0.00620
Br4 -0.00030 0.00000 0.00327
Br5 -0.00083 0.00011 -0.00293
Br6 0.00468 0.00015 -0.00378
Br7 0.00073 -0.00020 -0.00002
Br8 0.00043 0.00018 -0.00044
Br9 -0.00099 -0.00079 -0.00070
Br10 0.00069 -0.00022 -0.00094
Br11 -0.00002 -0.00120 0.00064
Br12 -0.00015 0.00015 0.00064
Br13 -0.00018 0.00067 -0.00036
Br14 -0.00005 0.00047 0.00008
Br15 0.00030 -0.00039 -0.00148
Br16 -0.00008 -0.00007 -0.00208
Br17 0.00101 0.00206 -0.00070
Br18 -0.00032 -0.00032 -0.00201
Br19 0.00308 0.00107 0.00029
Br20 -0.00090 0.00293 0.00075
Br21 0.00043 0.00098 -0.00157
Br22 0.00008 0.00070 -0.00039
Br23 0.00083 -0.00290 -0.00292
Br24 0.00102 0.00141 -0.00167
Br25 -0.00068 0.00053 -0.00043
Br26 0.00073 0.00011 -0.00179
Br27 -0.00014 0.00024 0.00088
Br28 -0.00008 0.00092 0.00053
Br29 -0.00005 0.00029 -0.00038
Br30 -0.00008 0.00025 -0.00017
Br31 0.00044 -0.00128 -0.00193
Br32 0.00029 0.00086 -0.00200
Ba1 0.00224 -0.00991 -0.00789
Ba2 0.00171 0.00252 -0.01299
Ba3 -0.00321 0.00114 -0.00657
Ba4 0.00073 0.00088 -0.00090

Br2 moved by 0.01500 0.00000 0.00001
Ge1 -0.00192 0.00016 -0.00016
Ge2 0.00033 0.00089 -0.00045
Ge3 -0.00010 -0.00094 0.00143
Ge4 -0.00155 0.00055 -0.00081
Ge5 -0.00038 -0.00001 0.00065
Ge6 0.00006 -0.00058 0.00143
Br1 0.00229 -0.00047 -0.00140
Br2 -0.04415 0.00958 -0.00486
Br3 0.00718 0.00084 0.00069
Br4 -0.00016 -0.00310 0.00623
Br5 0.00083 -0.00021 0.00003
Br6 -0.00016 -0.00014 0.00058
Br7 0.00080 -0.00034 -0.00020
Br8 0.00053 0.00028 -0.00050
Br9 -0.00090 -0.00070 -0.00046
Br10 0.00114 -0.00019 -0.00127
Br11 -0.00017 -0.00066 0.00133
Br12 -0.00019 -0.00037 0.00128
Br13 0.00015 0.00073 0.00041
Br14 -0.00038 0.00047 0.00081
Br15 0.00024 0.00008 -0.00087
Br16 -0.00001 -0.00055 -0.00145
Br17 0.00013 0.00334 0.00064
Br18 0.00494 0.00087 -0.00318
Br19 -0.00087 -0.00035 -0.00082
Br20 0.00334 0.00025 -0.00087
Br21 0.00029 0.00043 -0.00083
Br22 0.00040 0.00034 -0.00083
Br23 0.00040 -0.00092 -0.00036
Br24 0.00084 0.00007 -0.00038
Br25 -0.00092 0.00045 0.00022
Br26 0.00016 0.00030 -0.00002
Br27 -0.00008 0.00071 0.00146
Br28 0.00006 0.00042 0.00116
Br29 0.00030 0.00030 0.00011
Br30 -0.00044 0.00028 0.00033
Br31 0.00036 -0.00081 -0.00132
Br32 0.00035 0.00039 -0.00139
Ba1 0.00444 0.00171 -0.00333
Ba2 0.01271 -0.01214 0.00018
Ba3 0.00582 0.00293 0.00606
Ba4 0.00427 -0.00389 0.00075

Br2 moved by -0.01500 0.00000 -0.00001
Ge1 -0.00156 0.00039 -0.00025
Ge2 -0.00083 0.00055 0.00109
Ge3 -0.00010 -0.00096 0.00170
Ge4 -0.00210 0.00077 -0.00052
Ge5 0.00092 0.00013 0.00002
Ge6 0.00006 -0.00057 0.00164
Br1 -0.00335 0.00091 0.00249
Br2 0.04258 -0.01044 0.00594
Br3 -0.00893 -0.00068 0.00061
Br4 -0.00120 0.00270 -0.00466
Br5 0.00056 -0.00038 -0.00035
Br6 0.00029 -0.00048 -0.00086
Br7 0.00072 -0.00060 -0.00046
Br8 0.00047 0.00059 -0.00086
Br9 -0.00075 -0.00075 0.00001
Br10 0.00005 -0.00014 0.00027
Br11 -0.00009 -0.00070 0.00123
Br12 0.00001 -0.00035 0.00128
Br13 0.00011 0.00073 0.00038
Br14 -0.00034 0.00048 0.00078
Br15 0.00024 0.00004 -0.00093
Br16 -0.00002 -0.00050 -0.00151
Br17 0.00064 -0.00236 -0.00214
Br18 -0.00406 -0.00181 -0.00052
Br19 0.00274 0.00008 -0.00009
Br20 -0.00179 -0.00032 0.00000
Br21 0.00110 0.00007 -0.00006
Br22 -0.00029 0.00009 0.00021
Br23 0.00041 -0.00077 -0.00018
Br24 0.00089 -0.00006 -0.00029
Br25 -0.00033 0.00061 -0.00029
Br26 0.00081 0.00011 -0.00141
Br27 -0.00026 0.00075 0.00151
Br28 -0.00004 0.00046 0.00109
Br29 0.00027 0.00030 0.00003
Br30 -0.00041 0.00028 0.00024
Br31 0.00037 -0.00086 -0.00137
Br32 0.00035 0.00043 -0.00144
Ba1 -0.00504 -0.00286 0.00391
Ba2 -0.01299 0.01301 0.00012
Ba3 -0.00530 -0.00164 -0.00579
Ba4 -0.00378 0.00373 -0.00054

Br2 moved by 0.00000 0.01500 0.00000
Ge1 -0.00175 0.00042 0.00023
Ge2 0.00059 0.00071 0.00124
Ge3 -0.00011 -0.00097 0.00171
Ge4 -0.00171 0.00075 -0.00100
Ge5 0.00096 0.00003 -0.00041
Ge6 0.00005 -0.00059 0.00164
Br1 -0.00072 -0.00072 0.00162
Br2 0.00928 -0.05130 0.00386
Br3 -0.00165 -0.00138 0.00047
Br4 -0.00341 0.00108 -0.00544
Br5 0.00065 -0.00034 -0.00021
Br6 0.00004 -0.00040 0.00009
Br7 0.00072 -0.00067 -0.00053
Br8 0.00047 0.00069 -0.00096
Br9 -0.00105 -0.00059 -0.00033
Br10 0.00023 -0.00003 0.00006
Br11 -0.00018 -0.00099 0.00099
Br12 -0.00026 -0.00002 0.00096
Br13 0.00011 0.00073 0.00038
Br14 -0.00034 0.00048 0.00079
Br15 0.00023 0.00005 -0.00094
Br16 -0.00002 -0.00049 -0.00149
Br17 0.00557 0.01154 0.00200
Br18 0.00149 0.00409 -0.00244
Br19 0.00072 0.00548 0.00140
Br20 0.00047 0.00222 0.00008
Br21 0.00108 0.00005 -0.00020
Br22 -0.00027 0.00008 -0.00041
Br23 0.00039 -0.00070 -0.00012
Br24 0.00086 -0.00013 -0.00021
Br25 -0.00086 0.00128 -0.00229
Br26 0.00048 0.00034 -0.00103
Br27 -0.00028 0.00102 0.00176
Br28 -0.00003 0.00018 0.00138
Br29 0.00028 0.00030 0.00002
Br30 -0.00041 0.00029 0.00023
Br31 0.00038 -0.00086 -0.00136
Br32 0.00036 0.00043 -0.00146
Ba1 0.00217 0.00412 -0.00385
Ba2 -0.01233 0.01153 0.00107
Ba3 0.00272 0.00541 0.00318
Ba4 -0.00492 0.00687 -0.00048

Br2 moved by 0.00000 -0.01500 0.00000
Ge1 -0.00172 0.00013 -0.00064
Ge2 -0.00108 0.00073 -0.00061
Ge3 -0.00010 -0.00094 0.00143
Ge4 -0.00195 0.00056 -0.00031
Ge5 -0.00043 0.00009 0.00108
Ge6 0.00006 -0.00056 0.00144
Br1 -0.00032 0.00115 -0.00056
Br2 -0.01076 0.05136 -0.00245
Br3 -0.00010 0.00158 0.00080
Br4 0.00210 -0.00142 0.00703
Br5 0.00075 -0.00024 -0.00011
Br6 0.00009 -0.00022 -0.00038
Br7 0.00080 -0.00026 -0.00013
Br8 0.00053 0.00018 -0.00040
Br9 -0.00060 -0.00087 -0.00013
Br10 0.00097 -0.00031 -0.00108
Br11 -0.00009 -0.00036 0.00158
Br12 0.00008 -0.00070 0.00159
Br13 0.00016 0.00073 0.00040
Br14 -0.00038 0.00047 0.00080
Br15 0.00024 0.00008 -0.00086
Br16 0.00000 -0.00056 -0.00146
Br17 -0.00499 -0.01083 -0.00359
Br18 -0.00061 -0.00508 -0.00126
Br19 0.00114 -0.00562 -0.00222
Br20 0.00109 -0.00230 -0.00094
Br21 0.00031 0.00045 -0.00070
Br22 0.00038 0.00035 -0.00021
Br23 0.00043 -0.00099 -0.00043
Br24 0.00088 0.00015 -0.00046
Br25 -0.00039 -0.00021 0.00216
Br26 0.00047 0.00007 -0.00040
Br27 -0.00006 0.00044 0.00121
Br28 0.00004 0.00070 0.00086
Br29 0.00029 0.00030 0.00011
Br30 -0.00044 0.00028 0.00034
Br31 0.00036 -0.00081 -0.00133
Br32 0.00035 0.00038 -0.00137
Ba1 -0.00281 -0.00529 0.00447
Ba2 0.01201 -0.01086 -0.00078
Ba3 -0.00244 -0.00429 -0.00318
Ba4 0.00573 -0.00743 0.00068

Br2 moved by -0.00233 -0.00138 0.01475
Ge1 -0.00171 0.00021 -0.00158
Ge2 -0.00224 0.00053 -0.00163
Ge3 -0.00010 -0.00094 0.00010
Ge4 -0.00172 0.00069 -0.00176
Ge5 0.00130 0.00033 -0.00072
Ge6 0.00006 -0.00057 0.00009
Br1 -0.00219 0.00102 0.00114
Br2 -0.00041 0.00621 -0.03020
Br3 -0.00204 0.00027 -0.00108
Br4 0.00439 -0.00520 0.00863
Br5 0.00072 -0.00034 -0.00008
Br6 -0.00006 -0.00041 0.00006
Br7 0.00082 -0.00010 0.00016
Br8 0.00055 0.00002 -0.00014
Br9 -0.00090 -0.00086 -0.00010
Br10 -0.00028 -0.00022 0.00032
Br11 -0.00004 -0.00034 0.00162
Br12 0.00029 -0.00083 0.00186
Br13 0.00035 0.00074 0.00075
Br14 -0.00057 0.00047 0.00115
Br15 0.00021 0.00035 -0.00054
Br16 0.00003 -0.00082 -0.00112
Br17 0.00139 0.00246 -0.00247
Br18 -0.00175 -0.00240 -0.00264
Br19 0.00088 0.00118 -0.00136
Br20 -0.00002 -0.00080 -0.00217
Br21 0.00028 0.00042 -0.00067
Br22 0.00031 0.00030 -0.00007
Br23 0.00038 -0.00063 0.00007
Br24 0.00086 -0.00018 -0.00002
Br25 0.00015 -0.00090 0.00423
Br26 0.00056 0.00019 -0.00059
Br27 -0.00039 0.00090 0.00180
Br28 -0.00002 0.00031 0.00127
Br29 0.00049 0.00029 0.00043
Br30 -0.00063 0.00028 0.00066
Br31 0.00032 -0.00056 -0.00099
Br32 0.00039 0.00013 -0.00105
Ba1 -0.00434 -0.00509 0.01059
Ba2 -0.00153 0.00192 0.00328
Ba3 0.00526 0.00309 0.00905
Ba4 0.00098 -0.00110 0.00375

Br2 moved by 0.00233 0.00138 -0.01475
Ge1 -0.00177 0.00035 0.00117
Ge2 0.00180 0.00093 0.00227
Ge3 -0.00011 -0.00097 0.00304
Ge4 -0.00193 0.00062 0.00045
Ge5 -0.00079 -0.00022 0.00138
Ge6 0.00006 -0.00058 0.00299
Br1 0.00110 -0.00057 -0.00005
Br2 -0.00149 -0.00631 0.03147
Br3 0.00029 -0.00007 0.00236
Br4 -0.00557 0.00468 -0.00687
Br5 0.00067 -0.00024 -0.00025
Br6 0.00019 -0.00021 -0.00036
Br7 0.00070 -0.00083 -0.00082
Br8 0.00045 0.00085 -0.00122
Br9 -0.00075 -0.00059 -0.00035
Br10 0.00149 -0.00012 -0.00135
Br11 -0.00022 -0.00101 0.00095
Br12 -0.00049 0.00012 0.00069
Br13 -0.00009 0.00071 0.00003
Br14 -0.00015 0.00048 0.00044
Br15 0.00027 -0.00022 -0.00126
Br16 -0.00006 -0.00023 -0.00184
Br17 -0.00065 -0.00146 0.00101
Br18 0.00261 0.00144 -0.00101
Br19 0.00099 -0.00142 0.00045
Br20 0.00156 0.00071 0.00129
Br21 0.00111 0.00008 -0.00024
Br22 -0.00019 0.00013 -0.00055
Br23 0.00044 -0.00107 -0.00062
Br24 0.00088 0.00020 -0.00065
Br25 -0.00141 0.00204 -0.00448
Br26 0.00039 0.00022 -0.00084
Br27 0.00005 0.00057 0.00116
Br28 0.00004 0.00057 0.00098
Br29 0.00008 0.00031 -0.00030
Br30 -0.00021 0.00029 -0.00009
Br31 0.00041 -0.00111 -0.00171
Br32 0.00032 0.00069 -0.00178
Ba1 0.00359 0.00378 -0.00988
Ba2 0.00195 -0.00183 -0.00302
Ba3 -0.00490 -0.00191 -0.00906
Ba4 -0.00066 0.00125 -0.00358

Br3 moved by 0.01500 0.00000 0.00001
Ge1 -0.00146 0.00039 -0.00034
Ge2 -0.00093 0.00078 0.00062
Ge3 -0.00010 -0.00096 0.00148
Ge4 -0.00201 0.00077 -0.00061
Ge5 0.00081 -0.00010 -0.00045
Ge6 0.00006 -0.00057 0.00141
Br1 -0.00001 0.00316 0.00602
Br2 0.00716 -0.00095 0.00086
Br3 -0.04432 -0.00945 -0.00492
Br4 0.00219 0.00051 -0.00117
Br5 0.00029 -0.00047 -0.00055
Br6 0.00042 -0.00044 -0.00067
Br7 0.00074 -0.00053 -0.00038
Br8 0.00049 0.00051 -0.00077
Br9 -0.00116 -0.00062 0.00007
Br10 0.00028 -0.00027 0.00020
Br11 -0.00009 -0.00066 0.00131
Br12 0.00001 -0.00032 0.00124
Br13 0.00015 0.00073 0.00043
Br14 -0.00037 0.00047 0.00084
Br15 0.00024 0.00009 -0.00088
Br16 -0.00001 -0.00055 -0.00145
Br17 0.00489 -0.00091 -0.00211
Br18 0.00016 -0.00332 -0.00043
Br19 0.00350 -0.00043 -0.00088
Br20 -0.00103 0.00019 -0.00081
Br21 0.00083 0.00017 -0.00026
Br22 -0.00017 0.00004 0.00041
Br23 0.00045 -0.00069 -0.00010
Br24 0.00091 -0.00012 -0.00021
Br25 -0.00070 0.00051 -0.00029
Br26 0.00108 0.00024 -0.00152
Br27 -0.00027 0.00073 0.00148
Br28 -0.00002 0.00042 0.00117
Br29 0.00030 0.00030 0.00008
Br30 -0.00044 0.00028 0.00030
Br31 0.00037 -0.00082 -0.00131
Br32 0.00036 0.00038 -0.00138
Ba1 0.00560 -0.00293 0.00639
Ba2 0.00426 0.00402 0.00077
Ba3 0.00488 -0.00182 -0.00374
Ba4 0.01268 0.01223 0.00015

Br3 moved by -0.01500 0.00000 -0.00001
Ge1 -0.00201 0.00017 -0.00007
Ge2 0.00047 0.00066 0.00002
Ge3 -0.00011 -0.00094 0.00166
Ge4 -0.00164 0.00054 -0.00072
Ge5 -0.00031 0.00022 0.00111
Ge6 0.00006 -0.00058 0.00167
Br1 -0.00109 -0.00272 -0.00495
Br2 -0.00896 0.00061 0.00083
Br3 0.04280 0.01012 0.00560
Br4 -0.00351 -0.00090 0.00275
Br5 0.00110 -0.00011 0.00023
Br6 -0.00029 -0.00018 0.00038
Br7 0.00078 -0.00040 -0.00028
Br8 0.00050 0.00036 -0.00059
Br9 -0.00049 -0.00083 -0.00049
Br10 0.00092 -0.00007 -0.00121
Br11 -0.00018 -0.00069 0.00125
Br12 -0.00020 -0.00040 0.00132
Br13 0.00012 0.00073 0.00035
Br14 -0.00035 0.00047 0.00076
Br15 0.00024 0.00004 -0.00092
Br16 -0.00001 -0.00051 -0.00150
Br17 -0.00413 0.00183 0.00059
Br18 0.00072 0.00231 -0.00323
Br19 -0.00164 0.00018 -0.00001
Br20 0.00258 -0.00024 -0.00008
Br21 0.00056 0.00034 -0.00064
Br22 0.00028 0.00039 -0.00102
Br23 0.00037 -0.00100 -0.00045
Br24 0.00083 0.00014 -0.00046
Br25 -0.00056 0.00056 0.00018
Br26 -0.00013 0.00017 0.00008
Br27 -0.00007 0.00074 0.00149
Br28 0.00004 0.00045 0.00108
Br29 0.00027 0.00030 0.00005
Br30 -0.00041 0.00028 0.00027
Br31 0.00037 -0.00085 -0.00138
Br32 0.00035 0.00043 -0.00145
Ba1 -0.00567 0.00174 -0.00564
Ba2 -0.00379 -0.00358 -0.00046
Ba3 -0.00489 0.00308 0.00384
Ba4 -0.01293 -0.01282 0.00005

Br3 moved by 0.00000 0.01500 0.00000
Ge1 -0.00186 0.00038 0.00015
Ge2 -0.00098 0.00069 0.00106
Ge3 -0.00010 -0.00094 0.00147
Ge4 -0.00181 0.00080 -0.00110
Ge5 -0.00061 0.00001 -0.00059
Ge6 0.00006 -0.00057 0.00140
Br1 0.00226 0.00148 0.00682
Br2 -0.00014 -0.00167 0.00099
Br3 -0.01050 -0.05167 -0.00283
Br4 -0.00044 -0.00113 -0.00032
Br5 0.00031 -0.00050 -0.00042
Br6 0.00040 -0.00045 -0.00004
Br7 0.00077 -0.00061 -0.00046
Br8 0.00052 0.00058 -0.00084
Br9 -0.00056 0.00005 0.00211
Br10 0.00060 -0.00001 -0.00021
Br11 -0.00006 -0.00093 0.00102
Br12 -0.00001 -0.00004 0.00098
Br13 0.00014 0.00073 0.00044
Br14 -0.00038 0.00047 0.00086
Br15 0.00023 0.00008 -0.00089
Br16 -0.00002 -0.00055 -0.00143
Br17 -0.00072 0.00509 -0.00016
Br18 -0.00492 0.01079 -0.00468
Br19 0.00122 0.00215 -0.00096
Br20 0.00099 0.00549 -0.00222
Br21 0.00075 0.00020 -0.00040
Br22 0.00008 0.00012 -0.00055
Br23 0.00044 -0.00059 0.00000
Br24 0.00090 -0.00020 -0.00014
Br25 -0.00040 0.00069 0.00006
Br26 0.00095 0.00036 -0.00136
Br27 -0.00003 0.00110 0.00181
Br28 0.00009 0.00012 0.00142
Br29 0.00031 0.00030 0.00008
Br30 -0.00044 0.00028 0.00029
Br31 0.00037 -0.00082 -0.00131
Br32 0.00036 0.00038 -0.00140
Ba1 -0.00278 0.00434 -0.00297
Ba2 0.00570 0.00752 0.00068
Ba3 -0.00270 0.00552 0.00444
Ba4 0.01200 0.01097 -0.00081

Br3 moved by 0.00000 -0.01500 0.00000
Ge1 -0.00162 0.00018 -0.00055
Ge2 0.00051 0.00076 -0.00042
Ge3 -0.00011 -0.00097 0.00167
Ge4 -0.00184 0.00051 -0.00022
Ge5 0.00113 0.00011 0.00125
Ge6 0.00005 -0.00058 0.00168
Br1 -0.00331 -0.00108 -0.00572
Br2 -0.00166 0.00129 0.00068
Br3 0.00906 0.05143 0.00385
Br4 -0.00086 0.00075 0.00187
Br5 0.00109 -0.00009 0.00009
Br6 -0.00026 -0.00017 -0.00025
Br7 0.00075 -0.00033 -0.00020
Br8 0.00047 0.00029 -0.00053
Br9 -0.00108 -0.00151 -0.00259
Br10 0.00060 -0.00032 -0.00079
Br11 -0.00020 -0.00042 0.00155
Br12 -0.00018 -0.00068 0.00157
Br13 0.00012 0.00073 0.00035
Br14 -0.00034 0.00048 0.00074
Br15 0.00025 0.00004 -0.00092
Br16 -0.00001 -0.00050 -0.00153
Br17 0.00150 -0.00413 -0.00137
Br18 0.00561 -0.01152 0.00092
Br19 0.00065 -0.00239 0.00009
Br20 0.00055 -0.00567 0.00142
Br21 0.00065 0.00030 -0.00050
Br22 0.00003 0.00031 -0.00007
Br23 0.00038 -0.00110 -0.00056
Br24 0.00083 0.00021 -0.00053
Br25 -0.00086 0.00039 -0.00016
Br26 0.00001 0.00005 -0.00008
Br27 -0.00030 0.00037 0.00116
Br28 -0.00008 0.00076 0.00082
Br29 0.00026 0.00030 0.00005
Br30 -0.00041 0.00028 0.00028
Br31 0.00037 -0.00085 -0.00139
Br32 0.00034 0.00044 -0.00143
Ba1 0.00247 -0.00536 0.00345
Ba2 -0.00491 -0.00669 -0.00038
Ba3 0.00264 -0.00424 -0.00430
Ba4 -0.01229 -0.01136 0.00100

Br3 moved by -0.00233 -0.00138 0.01475
Ge1 -0.00161 0.00022 -0.00138
Ge2 0.00104 0.00045 -0.00087
Ge3 -0.00011 -0.00095 0.00011
Ge4 -0.00180 0.00070 -0.00196
Ge5 -0.00165 0.00021 -0.00138
Ge6 0.00006 -0.00057 0.00009
Br1 0.00402 0.00502 0.00721
Br2 -0.00219 -0.00009 -0.00091
Br3 0.00157 0.00298 -0.03041
Br4 -0.00238 -0.00083 0.00160
Br5 0.00035 -0.00043 -0.00034
Br6 0.00026 -0.00036 0.00007
Br7 0.00075 -0.00025 0.00001
Br8 0.00046 0.00019 -0.00031
Br9 -0.00007 0.00065 0.00386
Br10 0.00068 -0.00019 -0.00046
Br11 -0.00024 -0.00049 0.00149
Br12 -0.00028 -0.00062 0.00169
Br13 0.00034 0.00074 0.00075
Br14 -0.00057 0.00046 0.00117
Br15 0.00020 0.00034 -0.00053
Br16 0.00003 -0.00080 -0.00109
Br17 -0.00163 0.00156 -0.00166
Br18 0.00241 -0.00456 -0.00303
Br19 0.00008 0.00024 -0.00209
Br20 0.00068 -0.00239 -0.00101
Br21 0.00071 0.00031 -0.00038
Br22 -0.00008 0.00034 -0.00005
Br23 0.00046 -0.00048 0.00022
Br24 0.00091 -0.00032 0.00012
Br25 -0.00075 0.00064 0.00005
Br26 -0.00062 0.00022 0.00033
Br27 0.00011 0.00117 0.00201
Br28 0.00017 0.00017 0.00140
Br29 0.00050 0.00029 0.00042
Br30 -0.00063 0.00028 0.00064
Br31 0.00033 -0.00056 -0.00099
Br32 0.00039 0.00012 -0.00107
Ba1 0.00555 -0.00396 0.00993
Ba2 -0.00003 -0.00010 0.00370
Ba3 -0.00371 0.00444 0.00969
Ba4 -0.00371 -0.00379 0.00337

Br3 moved by 0.00233 0.00138 -0.01475
Ge1 -0.00187 0.00034 0.00098
Ge2 -0.00154 0.00101 0.00151
Ge3 -0.00010 -0.00096 0.00303
Ge4 -0.00185 0.00061 0.00065
Ge5 0.00220 -0.00010 0.00204
Ge6 0.00005 -0.00058 0.00299
Br1 -0.00498 -0.00447 -0.00601
Br2 0.00039 -0.00028 0.00259
Br3 -0.00348 -0.00296 0.03139
Br4 0.00102 0.00043 -0.00001
Br5 0.00103 -0.00015 0.00001
Br6 -0.00012 -0.00025 -0.00037
Br7 0.00077 -0.00069 -0.00067
Br8 0.00053 0.00069 -0.00106
Br9 -0.00158 -0.00217 -0.00443
Br10 0.00052 -0.00014 -0.00054
Br11 -0.00002 -0.00087 0.00107
Br12 0.00010 -0.00010 0.00087
Br13 -0.00008 0.00072 0.00003
Br14 -0.00015 0.00048 0.00042
Br15 0.00028 -0.00021 -0.00127
Br16 -0.00006 -0.00025 -0.00186
Br17 0.00236 -0.00061 0.00019
Br18 -0.00159 0.00358 -0.00059
Br19 0.00179 -0.00047 0.00119
Br20 0.00088 0.00228 0.00013
Br21 0.00068 0.00019 -0.00053
Br22 0.00019 0.00010 -0.00057
Br23 0.00036 -0.00121 -0.00077
Br24 0.00082 0.00034 -0.00079
Br25 -0.00050 0.00043 -0.00016
Br26 0.00161 0.00020 -0.00181
Br27 -0.00046 0.00029 0.00096
Br28 -0.00016 0.00070 0.00085
Br29 0.00008 0.00031 -0.00029
Br30 -0.00021 0.00028 -0.00007
Br31 0.00041 -0.00111 -0.00170
Br32 0.00031 0.00070 -0.00177
Ba1 -0.00571 0.00286 -0.00940
Ba2 0.00034 0.00025 -0.00341
Ba3 0.00364 -0.00310 -0.00958
Ba4 0.00412 0.00393 -0.00324

Br4 moved by 0.01500 0.00000 0.00001
Ge1 -0.00689 0.00039 0.00040
Ge2 -0.00054 0.00068 0.00016
Ge3 0.00003 -0.00094 0.00147
Ge4 -0.00048 0.00056 -0.00077
Ge5 0.00035 0.00003 0.00033
Ge6 0.00005 -0.00057 0.00147
Br1 0.00139 -0.00079 0.00037
Br2 -0.00036 -0.00295 0.00573
Br3 0.00197 0.00032 -0.00064
Br4 -0.03597 -0.01007 -0.00239
Br5 0.00039 -0.00047 -0.00060
Br6 -0.00027 -0.00012 0.00039
Br7 0.00185 -0.00032 -0.00017
Br8 0.00229 0.00021 -0.00051
Br9 -0.00095 -0.00067 -0.00032
Br10 0.00060 -0.00012 -0.00069
Br11 -0.00011 -0.00067 0.00128
Br12 -0.00005 -0.00037 0.00130
Br13 0.00014 0.00073 0.00042
Br14 -0.00037 0.00047 0.00080
Br15 0.00022 0.00008 -0.00088
Br16 -0.00003 -0.00055 -0.00146
Br17 0.00028 0.00085 -0.00007
Br18 0.00058 -0.00046 -0.00244
Br19 0.00068 0.00513 0.00104
Br20 0.00528 -0.00116 -0.00186
Br21 0.00628 0.00024 0.00234
Br22 0.00711 0.00050 -0.00462
Br23 0.00027 -0.00085 -0.00029
Br24 0.00078 0.00003 -0.00035
Br25 -0.00044 0.00057 0.00017
Br26 0.00053 0.00023 -0.00068
Br27 -0.00019 0.00076 0.00151
Br28 0.00001 0.00041 0.00116
Br29 0.00028 0.00031 0.00001
Br30 -0.00045 0.00027 0.00041
Br31 0.00037 -0.00082 -0.00133
Br32 0.00035 0.00039 -0.00140
Ba1 0.00956 0.00068 0.00354
Ba2 -0.00155 0.00026 0.00012
Ba3 0.00406 0.00783 -0.00250
Ba4 0.00293 0.00001 -0.00045

Br4 moved by -0.01500 0.00000 -0.00001
Ge1 0.00342 0.00014 -0.00073
Ge2 0.00006 0.00077 0.00048
Ge3 -0.00024 -0.00096 0.00165
Ge4 -0.00317 0.00077 -0.00053
Ge5 0.00018 0.00009 0.00033
Ge6 0.00006 -0.00058 0.00160
Br1 -0.00245 0.00125 0.00069
Br2 -0.00140 0.00257 -0.00405
Br3 -0.00373 -0.00010 0.00187
Br4 0.03558 0.00994 0.00402
Br5 0.00100 -0.00011 0.00026
Br6 0.00041 -0.00050 -0.00069
Br7 -0.00033 -0.00059 -0.00047
Br8 -0.00129 0.00062 -0.00081
Br9 -0.00070 -0.00078 -0.00013
Br10 0.00060 -0.00021 -0.00031
Br11 -0.00016 -0.00068 0.00128
Br12 -0.00014 -0.00035 0.00126
Br13 0.00013 0.00073 0.00037
Br14 -0.00035 0.00047 0.00080
Br15 0.00025 0.00005 -0.00092
Br16 0.00000 -0.00051 -0.00150
Br17 0.00046 0.00011 -0.00143
Br18 0.00025 -0.00053 -0.00122
Br19 0.00122 -0.00539 -0.00194
Br20 -0.00372 0.00096 0.00095
Br21 -0.00477 0.00023 -0.00313
Br22 -0.00712 -0.00010 0.00411
Br23 0.00055 -0.00085 -0.00026
Br24 0.00096 -0.00002 -0.00033
Br25 -0.00082 0.00049 -0.00027
Br26 0.00043 0.00018 -0.00076
Br27 -0.00015 0.00071 0.00146
Br28 0.00001 0.00047 0.00109
Br29 0.00029 0.00029 0.00012
Br30 -0.00040 0.00030 0.00017
Br31 0.00037 -0.00085 -0.00136
Br32 0.00035 0.00042 -0.00143
Ba1 -0.01100 -0.00179 -0.00347
Ba2 0.00187 -0.00007 0.00018
Ba3 -0.00392 -0.00666 0.00239
Ba4 -0.00258 0.00007 0.00064

Br4 moved by 0.00000 0.01500 0.00000
Ge1 -0.00277 -0.00035 -0.00005
Ge2 -0.00012 0.00069 0.00072
Ge3 -0.00009 -0.00094 0.00185
Ge4 -0.00171 0.00030 -0.00260
Ge5 0.00048 0.00000 0.00033
Ge6 0.00006 -0.00057 0.00166
Br1 0.00049 0.00006 0.00048
Br2 -0.00380 0.00104 -0.00454
Br3 -0.00018 -0.00085 0.00003
Br4 -0.01094 -0.04805 0.01257
Br5 0.00044 0.00025 0.00086
Br6 0.00003 -0.00001 0.00080
Br7 0.00084 -0.00141 -0.00140
Br8 0.00074 0.00128 -0.00139
Br9 -0.00093 -0.00068 -0.00029
Br10 0.00063 -0.00017 -0.00017
Br11 -0.00013 -0.00079 0.00116
Br12 -0.00013 -0.00025 0.00116
Br13 0.00009 0.00072 0.00042
Br14 -0.00033 0.00047 0.00083
Br15 0.00024 0.00003 -0.00095
Br16 -0.00002 -0.00049 -0.00152
Br17 0.00073 0.00046 -0.00050
Br18 0.00038 0.00087 -0.00331
Br19 0.00367 0.01090 0.00300
Br20 -0.00052 0.00456 0.00086
Br21 0.00072 0.00116 -0.00062
Br22 0.00124 0.00044 -0.00067
Br23 0.00042 -0.00044 0.00020
Br24 0.00085 -0.00028 0.00001
Br25 -0.00066 0.00058 -0.00018
Br26 0.00046 0.00026 -0.00076
Br27 -0.00018 0.00075 0.00148
Br28 -0.00002 0.00041 0.00115
Br29 0.00028 0.00029 -0.00009
Br30 -0.00042 0.00027 0.00015
Br31 0.00038 -0.00087 -0.00139
Br32 0.00035 0.00045 -0.00147
Ba1 -0.00004 0.00237 -0.00042
Ba2 -0.00048 -0.00130 -0.00015
Ba3 0.00965 0.02621 -0.00992
Ba4 0.00032 0.00264 0.00269

Br4 moved by 0.00000 -0.01500 0.00000
Ge1 -0.00071 0.00094 -0.00034
Ge2 -0.00035 0.00075 -0.00007
Ge3 -0.00012 -0.00096 0.00129
Ge4 -0.00193 0.00101 0.00126
Ge5 0.00004 0.00012 0.00034
Ge6 0.00005 -0.00058 0.00142
Br1 -0.00153 0.00036 0.00059
Br2 0.00199 -0.00146 0.00619
Br3 -0.00158 0.00102 0.00126
Br4 0.00908 0.04654 -0.01012
Br5 0.00095 -0.00081 -0.00117
Br6 0.00011 -0.00060 -0.00107
Br7 0.00068 0.00047 0.00074
Br8 0.00025 -0.00040 0.00001
Br9 -0.00072 -0.00078 -0.00017
Br10 0.00057 -0.00017 -0.00083
Br11 -0.00014 -0.00057 0.00140
Br12 -0.00006 -0.00047 0.00140
Br13 0.00017 0.00074 0.00037
Br14 -0.00039 0.00048 0.00077
Br15 0.00024 0.00009 -0.00086
Br16 0.00000 -0.00056 -0.00144
Br17 0.00000 0.00051 -0.00099
Br18 0.00045 -0.00184 -0.00039
Br19 -0.00196 -0.01140 -0.00401
Br20 0.00217 -0.00462 -0.00176
Br21 0.00068 -0.00066 -0.00027
Br22 -0.00112 -0.00002 0.00003
Br23 0.00040 -0.00125 -0.00075
Br24 0.00088 0.00030 -0.00067
Br25 -0.00060 0.00049 0.00008
Br26 0.00050 0.00015 -0.00067
Br27 -0.00015 0.00071 0.00149
Br28 0.00003 0.00047 0.00110
Br29 0.00029 0.00031 0.00022
Br30 -0.00043 0.00029 0.00042
Br31 0.00036 -0.00079 -0.00130
Br32 0.00036 0.00037 -0.00136
Ba1 -0.00039 -0.00334 0.00081
Ba2 0.00080 0.00150 0.00046
Ba3 -0.00892 -0.02372 0.00922
Ba4 0.00006 -0.00260 -0.00262

Br4 moved by -0.00233 -0.00138 0.01475
Ge1 0.00005 -0.00213 -0.00176
Ge2 -0.00042 0.00074 -0.00190
Ge3 -0.00014 -0.00093 -0.00098
Ge4 -0.00242 0.00017 -0.00086
Ge5 0.00064 0.00008 -0.00202
Ge6 0.00006 -0.00056 -0.00071
Br1 -0.00107 0.00044 -0.00195
Br2 0.00457 -0.00593 0.00850
Br3 -0.00329 -0.00092 0.00129
Br4 0.00269 0.01684 -0.04175
Br5 0.00100 0.00035 0.00077
Br6 0.00006 0.00013 -0.00023
Br7 0.00062 0.00112 0.00121
Br8 -0.00001 -0.00180 0.00213
Br9 -0.00075 -0.00072 0.00017
Br10 0.00036 -0.00026 0.00053
Br11 -0.00018 -0.00017 0.00191
Br12 0.00003 -0.00088 0.00192
Br13 0.00048 0.00072 0.00084
Br14 -0.00071 0.00044 0.00126
Br15 0.00018 0.00053 -0.00031
Br16 0.00006 -0.00099 -0.00087
Br17 0.00099 0.00067 -0.00060
Br18 -0.00020 0.00080 -0.00157
Br19 0.00209 0.00079 -0.00225
Br20 -0.00111 0.00029 -0.00141
Br21 0.00226 0.00048 0.00240
Br22 -0.00493 0.00060 0.00353
Br23 0.00047 -0.00118 -0.00061
Br24 0.00090 0.00034 -0.00072
Br25 -0.00047 0.00048 0.00043
Br26 0.00038 0.00012 -0.00025
Br27 -0.00026 0.00124 0.00211
Br28 0.00004 -0.00008 0.00175
Br29 0.00059 0.00027 0.00084
Br30 -0.00073 0.00026 0.00103
Br31 0.00029 -0.00038 -0.00074
Br32 0.00042 -0.00006 -0.00082
Ba1 0.00305 -0.00040 0.00685
Ba2 -0.00028 0.00118 0.00118
Ba3 -0.00406 -0.01329 0.00987
Ba4 -0.00127 0.00160 0.01181

Br4 moved by 0.00233 0.00138 -0.01475
Ge1 -0.00350 0.00264 0.00136
Ge2 -0.00005 0.00071 0.00253
Ge3 -0.00007 -0.00098 0.00410
Ge4 -0.00123 0.00114 -0.00044
Ge5 -0.00011 0.00003 0.00268
Ge6 0.00005 -0.00059 0.00377
Br1 0.00002 -0.00001 0.00301
Br2 -0.00650 0.00570 -0.00701
Br3 0.00158 0.00113 -0.00002
Br4 -0.00402 -0.01726 0.04388
Br5 0.00038 -0.00092 -0.00110
Br6 0.00008 -0.00075 -0.00007
Br7 0.00090 -0.00203 -0.00185
Br8 0.00099 0.00263 -0.00345
Br9 -0.00090 -0.00073 -0.00063
Br10 0.00084 -0.00008 -0.00153
Br11 -0.00008 -0.00118 0.00066
Br12 -0.00021 0.00015 0.00064
Br13 -0.00022 0.00073 -0.00005
Br14 -0.00001 0.00051 0.00034
Br15 0.00030 -0.00040 -0.00149
Br16 -0.00009 -0.00007 -0.00208
Br17 -0.00027 0.00030 -0.00088
Br18 0.00104 -0.00182 -0.00206
Br19 -0.00021 -0.00099 0.00139
Br20 0.00267 -0.00036 0.00055
Br21 -0.00081 0.00001 -0.00322
Br22 0.00486 -0.00021 -0.00399
Br23 0.00035 -0.00052 0.00005
Br24 0.00084 -0.00032 0.00004
Br25 -0.00079 0.00058 -0.00053
Br26 0.00058 0.00029 -0.00118
Br27 -0.00008 0.00023 0.00086
Br28 -0.00002 0.00096 0.00050
Br29 -0.00002 0.00033 -0.00070
Br30 -0.00012 0.00030 -0.00045
Br31 0.00044 -0.00129 -0.00195
Br32 0.00029 0.00087 -0.00201
Ba1 -0.00349 -0.00058 -0.00642
Ba2 0.00060 -0.00100 -0.00091
Ba3 0.00432 0.01470 -0.00994
Ba4 0.00173 -0.00186 -0.01240

Br5 moved by 0.01500 0.00000 0.00001
Ge1 -0.00424 0.00028 -0.00012
Ge2 -0.00027 0.00072 0.00025
Ge3 -0.00044 -0.00092 0.00166
Ge4 0.12115 0.00481 0.07927
Ge5 0.00031 0.00006 0.00025
Ge6 0.00024 -0.00054 0.00118
Br1 0.00497 0.00019 0.00293
Br2 -0.00077 -0.00023 0.00088
Br3 -0.00128 -0.00029 0.00020
Br4 -0.00096 -0.00044 0.00103
Br5 -0.14417 -0.00497 -0.09221
Br6 0.01457 0.00063 0.00350
Br7 0.00152 0.00026 -0.00098
Br8 0.00109 -0.00003 -0.00110
Br9 -0.00087 -0.00072 -0.00027
Br10 0.00060 -0.00016 -0.00047
Br11 -0.00013 -0.00065 0.00131
Br12 -0.00009 -0.00038 0.00130
Br13 0.00009 0.00072 0.00059
Br14 -0.00032 0.00040 0.00125
Br15 0.00028 0.00007 -0.00088
Br16 0.00002 -0.00053 -0.00147
Br17 0.00055 0.00045 -0.00053
Br18 0.00029 -0.00040 -0.00178
Br19 0.00062 -0.00037 0.00030
Br20 0.00071 0.00018 -0.00055
Br21 0.00139 0.00023 -0.00010
Br22 0.00112 0.00027 -0.00073
Br23 0.00033 -0.00055 0.00198
Br24 0.00184 -0.00092 0.00381
Br25 -0.00062 0.00053 -0.00004
Br26 0.00049 0.00019 -0.00072
Br27 -0.00017 0.00076 0.00151
Br28 0.00001 0.00040 0.00116
Br29 0.00039 0.00025 -0.00001
Br30 -0.00022 0.00026 0.00024
Br31 0.00036 -0.00083 -0.00133
Br32 0.00034 0.00040 -0.00140
Ba1 -0.00142 0.00073 -0.00056
Ba2 -0.00039 -0.00059 0.00044
Ba3 0.00242 0.00038 0.00055
Ba4 0.00067 0.00036 -0.00033

Br5 moved by -0.01500 0.00000 -0.00001
Ge1 0.00075 0.00027 -0.00023
Ge2 -0.00021 0.00072 0.00038
Ge3 0.00023 -0.00098 0.00146
Ge4 -0.11931 -0.00311 -0.07509
Ge5 0.00021 0.00006 0.00039
Ge6 -0.00013 -0.00061 0.00187
Br1 -0.00615 0.00021 -0.00200
Br2 -0.00104 -0.00013 0.00079
Br3 -0.00047 0.00049 0.00109
Br4 -0.00036 0.00007 0.00054
Br5 0.13946 0.00403 0.08618
Br6 -0.01381 -0.00122 -0.00375
Br7 -0.00001 -0.00123 0.00032
Br8 -0.00010 0.00093 -0.00027
Br9 -0.00078 -0.00074 -0.00019
Br10 0.00060 -0.00017 -0.00052
Br11 -0.00013 -0.00069 0.00126
Br12 -0.00010 -0.00035 0.00126
Br13 0.00017 0.00074 0.00021
Br14 -0.00040 0.00055 0.00035
Br15 0.00020 0.00006 -0.00092
Br16 -0.00005 -0.00053 -0.00148
Br17 0.00018 0.00052 -0.00095
Br18 0.00054 -0.00060 -0.00188
Br19 0.00125 0.00010 -0.00114
Br20 0.00084 -0.00027 -0.00033
Br21 0.00001 0.00028 -0.00080
Br22 -0.00099 0.00016 0.00010
Br23 0.00052 -0.00106 -0.00242
Br24 -0.00008 0.00085 -0.00435
Br25 -0.00064 0.00054 -0.00006
Br26 0.00047 0.00022 -0.00071
Br27 -0.00016 0.00071 0.00146
Br28 0.00001 0.00047 0.00109
Br29 0.00019 0.00035 0.00015
Br30 -0.00063 0.00030 0.00033
Br31 0.00038 -0.00083 -0.00136
Br32 0.00036 0.00041 -0.00143
Ba1 0.00099 -0.00171 0.00097
Ba2 0.00072 0.00078 -0.00016
Ba3 -0.00221 0.00069 -0.00067
Ba4 -0.00031 -0.00027 0.00051

Br5 moved by 0.00000 0.01500 0.00000
Ge1 -0.00178 -0.00016 -0.00032
Ge2 -0.00025 0.00073 0.00043
Ge3 -0.00003 -0.00124 0.00168
Ge4 0.00241 0.01479 0.00281
Ge5 0.00029 0.00006 0.00044
Ge6 -0.00002 -0.00084 0.00163
Br1 -0.00056 0.00111 0.00020
Br2 -0.00082 -0.00024 0.00079
Br3 -0.00106 -0.00011 0.00045
Br4 -0.00083 0.00032 0.00145
Br5 -0.00333 -0.02207 -0.00172
Br6 0.00001 -0.00346 0.00014
Br7 0.00126 0.00032 -0.00067
Br8 0.00014 0.00107 -0.00047
Br9 -0.00083 -0.00073 -0.00025
Br10 0.00060 -0.00017 -0.00051
Br11 -0.00013 -0.00070 0.00125
Br12 -0.00010 -0.00034 0.00125
Br13 0.00013 0.00082 0.00040
Br14 -0.00034 0.00085 0.00073
Br15 0.00022 0.00000 -0.00102
Br16 -0.00001 -0.00052 -0.00144
Br17 0.00040 0.00053 -0.00080
Br18 0.00036 -0.00045 -0.00184
Br19 0.00085 0.00065 -0.00195
Br20 0.00075 0.00011 -0.00032
Br21 0.00072 0.00012 -0.00041
Br22 0.00009 0.00326 -0.00022
Br23 0.00571 0.00090 0.00690
Br24 -0.00477 0.00173 -0.00820
Br25 -0.00063 0.00053 -0.00007
Br26 0.00049 0.00020 -0.00076
Br27 -0.00017 0.00071 0.00145
Br28 0.00000 0.00046 0.00109
Br29 0.00026 0.00069 0.00007
Br30 -0.00044 0.00059 0.00026
Br31 0.00037 -0.00081 -0.00135
Br32 0.00037 0.00047 -0.00146
Ba1 -0.00046 0.00039 0.00033
Ba2 -0.00003 -0.00025 0.00048
Ba3 0.00094 0.00055 -0.00037
Ba4 0.00025 0.00014 -0.00008

Br5 moved by 0.00000 -0.01500 0.00000
Ge1 -0.00169 0.00072 -0.00009
Ge2 -0.00023 0.00072 0.00022
Ge3 -0.00017 -0.00067 0.00146
Ge4 -0.00687 -0.01362 -0.00477
Ge5 0.00024 0.00006 0.00023
Ge6 0.00013 -0.00031 0.00146
Br1 -0.00055 -0.00071 0.00084
Br2 -0.00099 -0.00013 0.00088
Br3 -0.00070 0.00030 0.00082
Br4 -0.00048 -0.00074 0.00011
Br5 0.00564 0.02172 0.00192
Br6 0.00005 0.00283 -0.00045
Br7 0.00025 -0.00126 0.00003
Br8 0.00085 -0.00019 -0.00088
Br9 -0.00081 -0.00072 -0.00020
Br10 0.00060 -0.00016 -0.00049
Br11 -0.00013 -0.00065 0.00131
Br12 -0.00009 -0.00038 0.00130
Br13 0.00013 0.00064 0.00039
Br14 -0.00038 0.00010 0.00086
Br15 0.00026 0.00012 -0.00078
Br16 -0.00001 -0.00053 -0.00152
Br17 0.00032 0.00044 -0.00069
Br18 0.00047 -0.00055 -0.00182
Br19 0.00101 -0.00088 0.00103
Br20 0.00080 -0.00019 -0.00056
Br21 0.00067 0.00038 -0.00049
Br22 -0.00001 -0.00285 -0.00040
Br23 -0.00485 -0.00258 -0.00736
Br24 0.00654 -0.00173 0.00762
Br25 -0.00063 0.00053 -0.00003
Br26 0.00047 0.00021 -0.00067
Br27 -0.00017 0.00076 0.00151
Br28 0.00002 0.00042 0.00115
Br29 0.00031 -0.00009 0.00006
Br30 -0.00041 -0.00002 0.00031
Br31 0.00037 -0.00086 -0.00135
Br32 0.00033 0.00035 -0.00137
Ba1 0.00002 -0.00134 0.00004
Ba2 0.00036 0.00043 -0.00017
Ba3 -0.00078 0.00051 0.00027
Ba4 0.00010 -0.00004 0.00028

Br5 moved by -0.00233 -0.00138 0.01475
Ge1 -0.00274 0.00032 0.00160
Ge2 -0.00024 0.00072 -0.00026
Ge3 -0.00020 -0.00090 0.00117
Ge4 0.05619 0.00214 0.05998
Ge5 0.00031 0.00005 -0.00025
Ge6 0.00070 -0.00054 0.00060
Br1 0.00130 0.00031 0.00338
Br2 -0.00075 -0.00022 0.00094
Br3 -0.00118 -0.00008 0.00047
Br4 -0.00101 0.00078 0.00164
Br5 -0.06556 0.00052 -0.07173
Br6 -0.00626 -0.00017 -0.00354
Br7 0.00022 -0.00144 -0.00010
Br8 0.00022 0.00107 -0.00068
Br9 -0.00086 -0.00070 -0.00019
Br10 0.00059 -0.00015 -0.00035
Br11 -0.00015 -0.00052 0.00146
Br12 -0.00007 -0.00049 0.00144
Br13 0.00008 0.00072 0.00052
Br14 -0.00050 0.00039 0.00165
Br15 0.00024 0.00019 -0.00073
Br16 0.00002 -0.00064 -0.00133
Br17 0.00054 0.00035 -0.00026
Br18 0.00034 -0.00045 -0.00146
Br19 0.00124 -0.00235 0.00378
Br20 0.00056 0.00002 -0.00035
Br21 0.00093 0.00023 -0.00060
Br22 0.00045 -0.00013 -0.00075
Br23 0.00567 0.00237 0.00239
Br24 0.00800 -0.00360 0.00474
Br25 -0.00062 0.00052 0.00003
Br26 0.00046 0.00017 -0.00058
Br27 -0.00019 0.00088 0.00166
Br28 0.00003 0.00028 0.00131
Br29 0.00039 0.00022 0.00001
Br30 -0.00043 0.00024 0.00005
Br31 0.00029 -0.00072 -0.00119
Br32 0.00030 0.00028 -0.00126
Ba1 -0.00103 0.00039 0.00001
Ba2 -0.00019 -0.00032 0.00010
Ba3 0.00243 0.00007 -0.00270
Ba4 0.00050 0.00022 -0.00063

Br5 moved by 0.00233 0.00138 -0.01475
Ge1 -0.00074 0.00023 -0.00203
Ge2 -0.00023 0.00072 0.00090
Ge3 -0.00001 -0.00100 0.00197
Ge4 -0.05782 -0.00064 -0.06082
Ge5 0.00022 0.00006 0.00092
Ge6 -0.00059 -0.00061 0.00248
Br1 -0.00241 0.00012 -0.00241
Br2 -0.00106 -0.00015 0.00073
Br3 -0.00057 0.00027 0.00081
Br4 -0.00029 -0.00119 -0.00009
Br5 0.06475 -0.00130 0.07096
Br6 0.00642 -0.00046 0.00322
Br7 0.00128 0.00049 -0.00054
Br8 0.00077 -0.00019 -0.00066
Br9 -0.00079 -0.00075 -0.00027
Br10 0.00061 -0.00018 -0.00065
Br11 -0.00011 -0.00083 0.00111
Br12 -0.00012 -0.00023 0.00111
Br13 0.00018 0.00074 0.00026
Br14 -0.00022 0.00056 -0.00005
Br15 0.00024 -0.00006 -0.00107
Br16 -0.00004 -0.00041 -0.00162
Br17 0.00018 0.00062 -0.00124
Br18 0.00049 -0.00054 -0.00221
Br19 0.00062 0.00220 -0.00482
Br20 0.00099 -0.00010 -0.00053
Br21 0.00046 0.00028 -0.00030
Br22 -0.00034 0.00056 0.00014
Br23 -0.00474 -0.00394 -0.00286
Br24 -0.00610 0.00347 -0.00527
Br25 -0.00064 0.00055 -0.00013
Br26 0.00050 0.00023 -0.00085
Br27 -0.00015 0.00059 0.00131
Br28 -0.00001 0.00060 0.00094
Br29 0.00018 0.00038 0.00011
Br30 -0.00041 0.00032 0.00051
Br31 0.00045 -0.00094 -0.00150
Br32 0.00041 0.00054 -0.00157
Ba1 0.00060 -0.00137 0.00037
Ba2 0.00052 0.00051 0.00019
Ba3 -0.00231 0.00101 0.00262
Ba4 -0.00015 -0.00012 0.00083

Br6 moved by 0.01500 0.00000 0.00001
Ge1 -0.00416 -0.00005 -0.00068
Ge2 -0.00023 0.00072 0.00055
Ge3 -0.00041 -0.00097 0.00161
Ge4 0.10940 0.00283 -0.06280
Ge5 0.00023 0.00005 0.00054
Ge6 0.00025 -0.00058 0.00205
Br1 0.00667 -0.00097 -0.00331
Br2 -0.00112 -0.00021 0.00067
Br3 -0.00052 0.00043 0.00092
Br4 -0.00099 -0.00023 0.00071
Br5 0.01459 -0.00032 -0.00435
Br6 -0.13703 -0.00331 0.07003
Br7 0.00137 -0.00081 0.00027
Br8 0.00134 0.00129 0.00019
Br9 -0.00082 -0.00073 -0.00024
Br10 0.00062 -0.00017 -0.00056
Br11 -0.00013 -0.00074 0.00120
Br12 -0.00011 -0.00030 0.00121
Br13 0.00015 0.00070 -0.00011
Br14 -0.00038 0.00048 0.00057
Br15 0.00028 0.00003 -0.00096
Br16 0.00002 -0.00050 -0.00153
Br17 0.00041 0.00046 -0.00084
Br18 0.00041 -0.00054 -0.00208
Br19 0.00062 -0.00012 -0.00041
Br20 0.00134 0.00037 -0.00136
Br21 0.00175 0.00017 0.00012
Br22 0.00069 0.00023 -0.00058
Br23 0.00084 -0.00158 -0.00327
Br24 0.00164 0.00115 -0.00411
Br25 -0.00062 0.00055 -0.00007
Br26 0.00048 0.00022 -0.00076
Br27 -0.00016 0.00069 0.00142
Br28 0.00000 0.00049 0.00106
Br29 0.00045 0.00033 0.00008
Br30 -0.00031 0.00029 0.00034
Br31 0.00036 -0.00087 -0.00140
Br32 0.00033 0.00044 -0.00147
Ba1 -0.00028 -0.00130 0.00016
Ba2 0.00006 0.00055 0.00006
Ba3 0.00258 0.00188 0.00666
Ba4 0.00039 -0.00005 0.00045

Br6 moved by -0.01500 0.00000 -0.00001
Ge1 0.00070 0.00060 0.00032
Ge2 -0.00024 0.00073 0.00008
Ge3 0.00020 -0.00094 0.00151
Ge4 -0.11850 -0.00156 0.06640
Ge5 0.00030 0.00006 0.00011
Ge6 -0.00014 -0.00057 0.00100
Br1 -0.00760 0.00135 0.00419
Br2 -0.00068 -0.00016 0.00100
Br3 -0.00123 -0.00023 0.00037
Br4 -0.00031 -0.00015 0.00085
Br5 -0.01379 -0.00027 0.00406
Br6 0.14308 0.00280 -0.07527
Br7 0.00016 -0.00016 -0.00093
Br8 -0.00033 -0.00039 -0.00154
Br9 -0.00083 -0.00072 -0.00021
Br10 0.00058 -0.00016 -0.00044
Br11 -0.00014 -0.00061 0.00137
Br12 -0.00008 -0.00042 0.00135
Br13 0.00011 0.00076 0.00090
Br14 -0.00034 0.00047 0.00104
Br15 0.00020 0.00010 -0.00084
Br16 -0.00004 -0.00056 -0.00143
Br17 0.00032 0.00051 -0.00064
Br18 0.00042 -0.00046 -0.00157
Br19 0.00126 -0.00013 -0.00048
Br20 0.00020 -0.00046 0.00048
Br21 -0.00037 0.00034 -0.00103
Br22 -0.00059 0.00020 -0.00005
Br23 -0.00006 -0.00003 0.00283
Br24 0.00008 -0.00121 0.00353
Br25 -0.00064 0.00052 -0.00003
Br26 0.00048 0.00018 -0.00067
Br27 -0.00018 0.00078 0.00155
Br28 0.00001 0.00038 0.00119
Br29 0.00012 0.00027 0.00006
Br30 -0.00054 0.00028 0.00024
Br31 0.00038 -0.00080 -0.00129
Br32 0.00037 0.00037 -0.00136
Ba1 -0.00016 0.00032 0.00025
Ba2 0.00027 -0.00035 0.00022
Ba3 -0.00240 -0.00082 -0.00686
Ba4 -0.00004 0.00015 -0.00026

Br6 moved by 0.00000 0.01500 0.00000
Ge1 -0.00166 0.00018 -0.00020
Ge2 -0.00025 0.00073 0.00045
Ge3 -0.00007 -0.00122 0.00169
Ge4 -0.00040 0.01337 -0.00190
Ge5 0.00027 0.00006 0.00045
Ge6 -0.00001 -0.00082 0.00168
Br1 -0.00081 0.00044 0.00004
Br2 -0.00073 -0.00028 0.00075
Br3 -0.00100 -0.00004 0.00055
Br4 -0.00047 0.00009 0.00129
Br5 0.00165 -0.00343 -0.00018
Br6 -0.00346 -0.01933 0.00003
Br7 0.00041 0.00008 -0.00053
Br8 0.00113 0.00122 -0.00012
Br9 -0.00083 -0.00073 -0.00024
Br10 0.00060 -0.00017 -0.00052
Br11 -0.00013 -0.00070 0.00125
Br12 -0.00010 -0.00033 0.00125
Br13 0.00013 0.00108 0.00039
Br14 -0.00034 0.00056 0.00073
Br15 0.00025 0.00001 -0.00101
Br16 -0.00003 -0.00052 -0.00144
Br17 0.00039 0.00054 -0.00081
Br18 0.00037 -0.00050 -0.00175
Br19 0.00103 0.00002 -0.00043
Br20 0.00081 0.00011 -0.00041
Br21 0.00062 0.00331 -0.00040
Br22 0.00004 0.00002 -0.00025
Br23 -0.00486 0.00063 0.00670
Br24 0.00641 0.00222 -0.00794
Br25 -0.00064 0.00053 -0.00008
Br26 0.00050 0.00020 -0.00078
Br27 -0.00017 0.00070 0.00145
Br28 0.00000 0.00047 0.00109
Br29 0.00027 0.00058 0.00007
Br30 -0.00042 0.00064 0.00026
Br31 0.00039 -0.00081 -0.00135
Br32 0.00035 0.00047 -0.00146
Ba1 -0.00042 0.00027 0.00022
Ba2 0.00026 -0.00029 0.00063
Ba3 0.00084 0.00058 0.00083
Ba4 0.00011 0.00010 0.00002

Br6 moved by 0.00000 -0.01500 0.00000
Ge1 -0.00182 0.00037 -0.00020
Ge2 -0.00023 0.00072 0.00020
Ge3 -0.00014 -0.00069 0.00145
Ge4 -0.00249 -0.01207 0.00004
Ge5 0.00025 0.00006 0.00022
Ge6 0.00013 -0.00033 0.00140
Br1 -0.00019 -0.00006 0.00100
Br2 -0.00107 -0.00009 0.00092
Br3 -0.00075 0.00023 0.00073
Br4 -0.00085 -0.00050 0.00027
Br5 -0.00020 0.00285 -0.00018
Br6 0.00272 0.01880 0.00000
Br7 0.00112 -0.00102 -0.00011
Br8 -0.00012 -0.00033 -0.00123
Br9 -0.00082 -0.00072 -0.00021
Br10 0.00060 -0.00016 -0.00048
Br11 -0.00013 -0.00065 0.00131
Br12 -0.00009 -0.00039 0.00131
Br13 0.00013 0.00038 0.00039
Br14 -0.00038 0.00039 0.00087
Br15 0.00023 0.00012 -0.00079
Br16 0.00001 -0.00053 -0.00151
Br17 0.00034 0.00043 -0.00068
Br18 0.00046 -0.00049 -0.00192
Br19 0.00083 -0.00027 -0.00047
Br20 0.00074 -0.00019 -0.00046
Br21 0.00080 -0.00284 -0.00050
Br22 0.00008 0.00041 -0.00037
Br23 0.00564 -0.00231 -0.00717
Br24 -0.00472 -0.00223 0.00738
Br25 -0.00062 0.00054 -0.00002
Br26 0.00046 0.00021 -0.00066
Br27 -0.00017 0.00076 0.00152
Br28 0.00002 0.00041 0.00116
Br29 0.00030 0.00002 0.00006
Br30 -0.00042 -0.00008 0.00031
Br31 0.00035 -0.00086 -0.00134
Br32 0.00036 0.00035 -0.00137
Ba1 -0.00001 -0.00122 0.00016
Ba2 0.00007 0.00047 -0.00032
Ba3 -0.00065 0.00051 -0.00086
Ba4 0.00024 0.00000 0.00018

Br6 moved by -0.00233 -0.00138 0.01475
Ge1 -0.00026 0.00046 0.00226
Ge2 -0.00021 0.00075 -0.00082
Ge3 0.00010 -0.00091 0.00071
Ge4 -0.08212 -0.00226 0.06937
Ge5 0.00029 0.00008 -0.00077
Ge6 -0.00069 -0.00053 -0.00014
Br1 -0.00585 0.00070 0.00415
Br2 -0.00019 0.00005 0.00122
Br3 -0.00143 0.00016 0.00076
Br4 -0.00009 0.00070 0.00084
Br5 0.00196 0.00029 -0.00233
Br6 0.09608 0.00190 -0.08934
Br7 0.00096 -0.00130 -0.00062
Br8 0.00089 0.00139 -0.00078
Br9 -0.00080 -0.00071 -0.00007
Br10 0.00054 -0.00015 -0.00022
Br11 -0.00017 -0.00038 0.00164
Br12 -0.00004 -0.00063 0.00162
Br13 0.00033 0.00072 0.00161
Br14 -0.00035 0.00045 0.00115
Br15 0.00018 0.00029 -0.00059
Br16 0.00000 -0.00074 -0.00119
Br17 0.00039 0.00044 -0.00025
Br18 0.00025 -0.00080 -0.00078
Br19 0.00165 -0.00043 -0.00026
Br20 -0.00007 -0.00070 0.00051
Br21 0.00012 -0.00010 -0.00105
Br22 -0.00031 0.00018 -0.00057
Br23 -0.00607 0.00324 0.00428
Br24 -0.00709 -0.00512 0.00682
Br25 -0.00064 0.00049 0.00008
Br26 0.00043 0.00014 -0.00046
Br27 -0.00020 0.00098 0.00179
Br28 0.00004 0.00016 0.00144
Br29 0.00030 0.00024 -0.00012
Br30 -0.00064 0.00024 0.00030
Br31 0.00041 -0.00061 -0.00105
Br32 0.00046 0.00017 -0.00112
Ba1 -0.00045 0.00041 0.00061
Ba2 0.00021 -0.00025 -0.00014
Ba3 0.00203 0.00085 0.00229
Ba4 0.00005 0.00015 -0.00079

Br6 moved by 0.00233 0.00138 -0.01475
Ge1 -0.00320 0.00009 -0.00268
Ge2 -0.00026 0.00070 0.00146
Ge3 -0.00030 -0.00100 0.00243
Ge4 0.07399 0.00368 -0.06858
Ge5 0.00023 0.00004 0.00144
Ge6 0.00080 -0.00062 0.00320
Br1 0.00492 -0.00027 -0.00321
Br2 -0.00164 -0.00043 0.00046
Br3 -0.00031 0.00003 0.00053
Br4 -0.00123 -0.00110 0.00073
Br5 -0.00059 -0.00087 0.00194
Br6 -0.09105 -0.00252 0.08717
Br7 0.00057 0.00036 -0.00003
Br8 0.00011 -0.00051 -0.00057
Br9 -0.00085 -0.00074 -0.00039
Br10 0.00065 -0.00018 -0.00078
Br11 -0.00009 -0.00097 0.00093
Br12 -0.00014 -0.00009 0.00094
Br13 -0.00007 0.00073 -0.00081
Br14 -0.00037 0.00050 0.00045
Br15 0.00029 -0.00017 -0.00121
Br16 -0.00002 -0.00031 -0.00177
Br17 0.00034 0.00052 -0.00124
Br18 0.00059 -0.00018 -0.00290
Br19 0.00020 0.00020 -0.00063
Br20 0.00165 0.00064 -0.00142
Br21 0.00126 0.00061 0.00015
Br22 0.00041 0.00026 -0.00004
Br23 0.00670 -0.00474 -0.00465
Br24 0.00860 0.00490 -0.00726
Br25 -0.00061 0.00057 -0.00018
Br26 0.00052 0.00027 -0.00097
Br27 -0.00014 0.00048 0.00118
Br28 -0.00003 0.00071 0.00080
Br29 0.00026 0.00036 0.00025
Br30 -0.00021 0.00033 0.00026
Br31 0.00033 -0.00105 -0.00164
Br32 0.00025 0.00064 -0.00171
Ba1 0.00002 -0.00142 -0.00024
Ba2 0.00011 0.00045 0.00041
Ba3 -0.00201 0.00016 -0.00277
Ba4 0.00030 -0.00006 0.00098

Br7 moved by 0.01500 0.00000 0.00001
Ge1 0.01060 0.00480 0.00341
Ge2 -0.00024 0.00076 0.00027
Ge3 -0.00316 -0.00110 0.00144
Ge4 -0.00224 0.00069 -0.00072
Ge5 0.00027 0.00009 0.00029
Ge6 -0.00099 -0.00067 0.00153
Br1 -0.00062 0.00023 0.00055
Br2 -0.00086 -0.00023 0.00090
Br3 -0.00090 0.00010 0.00063
Br4 0.00043 -0.00012 0.00083
Br5 0.00146 0.00022 -0.00055
Br6 0.00066 -0.00066 0.00011
Br7 -0.01913 -0.00532 -0.00392
Br8 -0.00205 0.00085 -0.00067
Br9 -0.00082 -0.00073 -0.00022
Br10 0.00059 -0.00017 -0.00049
Br11 -0.00013 -0.00067 0.00129
Br12 -0.00009 -0.00039 0.00130
Br13 0.00195 0.00044 0.00160
Br14 0.00130 0.00071 -0.00019
Br15 0.00060 0.00008 -0.00090
Br16 0.00027 -0.00052 -0.00146
Br17 0.00034 0.00047 -0.00076
Br18 0.00046 -0.00047 -0.00177
Br19 0.00103 -0.00021 -0.00063
Br20 0.00068 0.00011 -0.00012
Br21 0.00168 0.00591 0.00629
Br22 0.00081 -0.00534 -0.00767
Br23 0.00032 -0.00085 -0.00028
Br24 0.00411 0.00004 -0.00031
Br25 -0.00063 0.00053 -0.00004
Br26 0.00048 0.00020 -0.00071
Br27 -0.00017 0.00073 0.00148
Br28 0.00001 0.00042 0.00114
Br29 0.00142 0.00010 0.00061
Br30 0.00072 0.00047 -0.00032
Br31 0.00047 -0.00083 -0.00135
Br32 0.00075 0.00040 -0.00138
Ba1 0.00031 -0.00068 0.00079
Ba2 0.00028 0.00007 0.00011
Ba3 -0.00005 0.00054 -0.00014
Ba4 0.00007 0.00004 0.00003

Br7 moved by -0.01500 0.00000 -0.00001
Ge1 -0.01399 -0.00346 -0.00322
Ge2 -0.00024 0.00069 0.00036
Ge3 0.00296 -0.00083 0.00167
Ge4 -0.00142 0.00063 -0.00059
Ge5 0.00026 0.00002 0.00036
Ge6 0.00110 -0.00050 0.00155
Br1 -0.00044 0.00021 0.00052
Br2 -0.00094 -0.00015 0.00078
Br3 -0.00085 0.00009 0.00065
Br4 -0.00175 -0.00028 0.00075
Br5 -0.00006 -0.00079 0.00020
Br6 -0.00054 0.00005 -0.00041
Br7 0.02054 0.00362 0.00280
Br8 0.00306 0.00008 -0.00069
Br9 -0.00083 -0.00072 -0.00024
Br10 0.00060 -0.00016 -0.00051
Br11 -0.00013 -0.00068 0.00128
Br12 -0.00010 -0.00033 0.00126
Br13 -0.00165 0.00100 -0.00078
Br14 -0.00205 0.00023 0.00182
Br15 -0.00012 0.00004 -0.00091
Br16 -0.00030 -0.00053 -0.00149
Br17 0.00038 0.00050 -0.00073
Br18 0.00037 -0.00052 -0.00188
Br19 0.00084 -0.00003 -0.00026
Br20 0.00087 -0.00019 -0.00076
Br21 -0.00031 -0.00544 -0.00729
Br22 -0.00068 0.00574 0.00696
Br23 0.00050 -0.00084 -0.00027
Br24 -0.00237 0.00002 -0.00036
Br25 -0.00063 0.00054 -0.00006
Br26 0.00048 0.00021 -0.00073
Br27 -0.00017 0.00074 0.00149
Br28 0.00001 0.00045 0.00110
Br29 -0.00087 0.00050 -0.00048
Br30 -0.00155 0.00010 0.00090
Br31 0.00027 -0.00084 -0.00134
Br32 -0.00005 0.00041 -0.00144
Ba1 -0.00075 -0.00028 -0.00040
Ba2 0.00005 0.00012 0.00018
Ba3 0.00021 0.00054 0.00005
Ba4 0.00028 0.00005 0.00016

Br7 moved by 0.00000 0.01500 0.00000
Ge1 0.00245 0.11254 0.07109
Ge2 -0.00023 0.00073 -0.00046
Ge3 -0.00020 -0.00177 0.00077
Ge4 -0.00205 -0.00203 0.00053
Ge5 0.00031 0.00005 -0.00044
Ge6 -0.00001 -0.00091 0.00029
Br1 -0.00055 -0.00007 0.00022
Br2 -0.00077 -0.00039 0.00121
Br3 -0.00094 -0.00004 0.00084
Br4 -0.00052 -0.00114 0.00232
Br5 0.00146 0.00051 -0.00096
Br6 -0.00027 0.00025 -0.00100
Br7 -0.00348 -0.13614 -0.08185
Br8 0.00096 0.01490 0.00156
Br9 -0.00081 -0.00070 -0.00011
Br10 0.00056 -0.00015 -0.00030
Br11 -0.00016 -0.00048 0.00151
Br12 -0.00007 -0.00054 0.00151
Br13 -0.00067 0.00195 -0.00018
Br14 0.00040 0.00166 0.00033
Br15 0.00023 0.00032 -0.00067
Br16 0.00003 -0.00045 -0.00140
Br17 0.00038 0.00051 -0.00034
Br18 0.00043 -0.00040 -0.00143
Br19 0.00090 0.00015 -0.00029
Br20 0.00077 0.00027 -0.00005
Br21 0.00157 0.00200 0.00308
Br22 -0.00110 0.00244 0.00437
Br23 0.00041 -0.00021 -0.00019
Br24 0.00092 0.00131 -0.00110
Br25 -0.00062 0.00052 0.00006
Br26 0.00044 0.00018 -0.00052
Br27 -0.00020 0.00092 0.00170
Br28 0.00002 0.00025 0.00135
Br29 -0.00045 0.00188 0.00147
Br30 0.00020 0.00176 0.00151
Br31 0.00036 -0.00079 -0.00133
Br32 0.00036 0.00034 -0.00120
Ba1 -0.00068 -0.00016 -0.00096
Ba2 0.00011 0.00006 -0.00026
Ba3 0.00033 0.00113 0.00016
Ba4 0.00017 -0.00024 -0.00084

Br7 moved by 0.00000 -0.01500 0.00000
Ge1 -0.00621 -0.11771 -0.07678
Ge2 -0.00025 0.00071 0.00111
Ge3 -0.00001 -0.00014 0.00231
Ge4 -0.00161 0.00336 -0.00188
Ge5 0.00022 0.00007 0.00111
Ge6 0.00012 -0.00022 0.00284
Br1 -0.00051 0.00051 0.00084
Br2 -0.00103 0.00002 0.00046
Br3 -0.00081 0.00023 0.00044
Br4 -0.00079 0.00074 -0.00076
Br5 -0.00004 -0.00108 0.00062
Br6 0.00038 -0.00086 0.00070
Br7 0.00530 0.14140 0.08659
Br8 0.00002 -0.01458 -0.00296
Br9 -0.00084 -0.00075 -0.00034
Br10 0.00064 -0.00019 -0.00071
Br11 -0.00011 -0.00087 0.00105
Br12 -0.00012 -0.00018 0.00105
Br13 0.00094 -0.00052 0.00098
Br14 -0.00113 -0.00074 0.00127
Br15 0.00024 -0.00018 -0.00113
Br16 -0.00005 -0.00061 -0.00154
Br17 0.00035 0.00046 -0.00116
Br18 0.00041 -0.00059 -0.00224
Br19 0.00096 -0.00039 -0.00060
Br20 0.00078 -0.00035 -0.00082
Br21 -0.00023 -0.00149 -0.00406
Br22 0.00127 -0.00202 -0.00508
Br23 0.00041 -0.00149 -0.00036
Br24 0.00081 -0.00132 0.00044
Br25 -0.00064 0.00055 -0.00017
Br26 0.00052 0.00023 -0.00091
Br27 -0.00013 0.00055 0.00127
Br28 0.00000 0.00063 0.00089
Br29 0.00100 -0.00124 -0.00127
Br30 -0.00102 -0.00115 -0.00087
Br31 0.00038 -0.00088 -0.00137
Br32 0.00034 0.00049 -0.00166
Ba1 0.00024 -0.00080 0.00135
Ba2 0.00022 0.00012 0.00056
Ba3 -0.00017 -0.00006 -0.00025
Ba4 0.00018 0.00033 0.00103

Br7 moved by -0.00233 -0.00138 0.01475
Ge1 -0.00099 0.05777 0.05897
Ge2 -0.00021 0.00075 -0.00079
Ge3 0.00027 -0.00061 0.00185
Ge4 -0.00190 -0.00046 0.00171
Ge5 0.00032 0.00003 -0.00080
Ge6 0.00018 -0.00214 0.00004
Br1 -0.00052 -0.00009 0.00022
Br2 -0.00080 -0.00036 0.00129
Br3 -0.00092 -0.00002 0.00095
Br4 -0.00069 -0.00117 0.00210
Br5 -0.00013 -0.00078 0.00004
Br6 0.00059 -0.00051 -0.00034
Br7 0.00112 -0.06858 -0.07212
Br8 0.00078 -0.00288 -0.00425
Br9 -0.00081 -0.00070 -0.00008
Br10 0.00054 -0.00014 -0.00020
Br11 -0.00019 -0.00040 0.00159
Br12 -0.00006 -0.00063 0.00161
Br13 0.00146 0.00117 0.00162
Br14 -0.00199 0.00097 0.00213
Br15 0.00018 0.00006 -0.00091
Br16 -0.00004 -0.00059 -0.00167
Br17 0.00038 0.00048 -0.00013
Br18 0.00043 -0.00039 -0.00124
Br19 0.00089 0.00014 -0.00006
Br20 0.00079 0.00022 0.00004
Br21 0.00443 0.00694 0.00305
Br22 -0.00363 0.00831 0.00604
Br23 0.00042 -0.00081 -0.00063
Br24 0.00041 0.00065 -0.00096
Br25 -0.00061 0.00051 0.00012
Br26 0.00042 0.00016 -0.00044
Br27 -0.00021 0.00099 0.00183
Br28 0.00004 0.00017 0.00144
Br29 -0.00030 0.00118 0.00109
Br30 -0.00030 0.00093 0.00129
Br31 0.00029 -0.00030 -0.00094
Br32 0.00040 -0.00062 -0.00013
Ba1 -0.00065 -0.00015 -0.00144
Ba2 0.00008 0.00008 -0.00060
Ba3 0.00032 0.00100 -0.00016
Ba4 0.00017 -0.00020 -0.00108

Br7 moved by 0.00233 0.00138 -0.01475
Ge1 -0.00273 -0.05953 -0.06000
Ge2 -0.00027 0.00070 0.00142
Ge3 -0.00046 -0.00129 0.00129
Ge4 -0.00175 0.00178 -0.00299
Ge5 0.00021 0.00009 0.00145
Ge6 -0.00006 0.00095 0.00303
Br1 -0.00054 0.00053 0.00086
Br2 -0.00101 -0.00002 0.00039
Br3 -0.00084 0.00021 0.00034
Br4 -0.00062 0.00078 -0.00052
Br5 0.00153 0.00022 -0.00040
Br6 -0.00046 -0.00010 0.00003
Br7 0.00061 0.07014 0.07214
Br8 0.00022 0.00379 0.00289
Br9 -0.00083 -0.00076 -0.00038
Br10 0.00066 -0.00020 -0.00079
Br11 -0.00008 -0.00095 0.00098
Br12 -0.00012 -0.00009 0.00095
Br13 -0.00118 0.00029 -0.00081
Br14 0.00122 -0.00002 -0.00048
Br15 0.00029 0.00007 -0.00090
Br16 0.00001 -0.00047 -0.00129
Br17 0.00034 0.00049 -0.00135
Br18 0.00040 -0.00060 -0.00241
Br19 0.00098 -0.00038 -0.00083
Br20 0.00077 -0.00030 -0.00090
Br21 -0.00316 -0.00653 -0.00402
Br22 0.00389 -0.00806 -0.00681
Br23 0.00040 -0.00089 0.00007
Br24 0.00132 -0.00063 0.00029
Br25 -0.00065 0.00056 -0.00022
Br26 0.00053 0.00024 -0.00099
Br27 -0.00013 0.00048 0.00114
Br28 -0.00003 0.00071 0.00081
Br29 0.00085 -0.00055 -0.00092
Br30 -0.00054 -0.00034 -0.00068
Br31 0.00044 -0.00136 -0.00175
Br32 0.00030 0.00141 -0.00268
Ba1 0.00022 -0.00082 0.00183
Ba2 0.00025 0.00011 0.00088
Ba3 -0.00017 0.00008 0.00005
Ba4 0.00019 0.00029 0.00127

Br8 moved by 0.01500 0.00000 0.00001
Ge1 0.01051 0.00127 -0.00064
Ge2 -0.00024 0.00076 0.00033
Ge3 -0.00318 -0.00105 0.00160
Ge4 -0.00221 0.00067 -0.00063
Ge5 0.00027 0.00009 0.00035
Ge6 -0.00089 -0.00064 0.00154
Br1 -0.00067 0.00022 0.00058
Br2 -0.00087 -0.00022 0.00089
Br3 -0.00088 0.00012 0.00061
Br4 0.00114 0.00004 0.00059
Br5 0.00130 -0.00065 -0.00039
Br6 0.00090 0.00030 0.00043
Br7 -0.00180 -0.00002 -0.00040
Br8 -0.01858 -0.00124 0.00026
Br9 -0.00082 -0.00073 -0.00023
Br10 0.00060 -0.00017 -0.00051
Br11 -0.00013 -0.00068 0.00127
Br12 -0.00009 -0.00037 0.00129
Br13 0.00159 0.00089 0.00124
Br14 0.00120 0.00026 -0.00020
Br15 0.00052 0.00007 -0.00091
Br16 0.00035 -0.00051 -0.00148
Br17 0.00036 0.00046 -0.00079
Br18 0.00044 -0.00049 -0.00181
Br19 0.00098 -0.00017 -0.00051
Br20 0.00075 0.00002 -0.00031
Br21 0.00055 -0.00499 0.00528
Br22 0.00057 0.00548 -0.00727
Br23 0.00391 -0.00084 -0.00028
Br24 0.00078 0.00001 -0.00033
Br25 -0.00063 0.00053 -0.00005
Br26 0.00048 0.00020 -0.00072
Br27 -0.00017 0.00071 0.00148
Br28 0.00001 0.00044 0.00113
Br29 0.00143 0.00054 0.00066
Br30 0.00076 0.00002 -0.00022
Br31 0.00072 -0.00083 -0.00136
Br32 0.00043 0.00041 -0.00141
Ba1 0.00032 -0.00056 0.00088
Ba2 0.00022 0.00008 0.00013
Ba3 -0.00004 0.00051 -0.00019
Ba4 0.00015 0.00008 0.00011

Br8 moved by -0.01500 0.00000 -0.00001
Ge1 -0.01402 -0.00152 0.00083
Ge2 -0.00023 0.00069 0.00031
Ge3 0.00297 -0.00084 0.00151
Ge4 -0.00144 0.00065 -0.00068
Ge5 0.00026 0.00003 0.00031
Ge6 0.00101 -0.00050 0.00153
Br1 -0.00039 0.00022 0.00049
Br2 -0.00094 -0.00016 0.00078
Br3 -0.00087 0.00007 0.00067
Br4 -0.00245 -0.00044 0.00099
Br5 0.00010 0.00006 0.00005
Br6 -0.00077 -0.00094 -0.00075
Br7 0.00331 -0.00098 -0.00025
Br8 0.01962 0.00291 -0.00208
Br9 -0.00083 -0.00072 -0.00023
Br10 0.00060 -0.00016 -0.00049
Br11 -0.00014 -0.00067 0.00130
Br12 -0.00010 -0.00035 0.00127
Br13 -0.00130 0.00058 -0.00042
Br14 -0.00194 0.00070 0.00183
Br15 -0.00005 0.00005 -0.00090
Br16 -0.00037 -0.00054 -0.00148
Br17 0.00037 0.00051 -0.00070
Br18 0.00039 -0.00050 -0.00185
Br19 0.00089 -0.00007 -0.00038
Br20 0.00081 -0.00010 -0.00056
Br21 0.00082 0.00553 -0.00627
Br22 -0.00043 -0.00501 0.00655
Br23 -0.00309 -0.00088 -0.00027
Br24 0.00096 0.00001 -0.00034
Br25 -0.00063 0.00054 -0.00005
Br26 0.00047 0.00021 -0.00071
Br27 -0.00017 0.00076 0.00149
Br28 0.00001 0.00044 0.00112
Br29 -0.00087 0.00005 -0.00053
Br30 -0.00159 0.00053 0.00079
Br31 0.00002 -0.00083 -0.00132
Br32 0.00027 0.00041 -0.00142
Ba1 -0.00076 -0.00041 -0.00050
Ba2 0.00011 0.00011 0.00016
Ba3 0.00019 0.00057 0.00009
Ba4 0.00020 0.00001 0.00008

Br8 moved by 0.00000 0.01500 0.00000
Ge1 -0.00062 0.12138 -0.07641
Ge2 -0.00023 0.00072 0.00115
Ge3 -0.00017 -0.00178 0.00247
Ge4 -0.00191 -0.00204 -0.00183
Ge5 0.00023 0.00007 0.00115
Ge6 0.00003 -0.00094 0.00276
Br1 -0.00052 0.00063 0.00083
Br2 -0.00106 0.00006 0.00042
Br3 -0.00080 0.00024 0.00041
Br4 -0.00086 0.00064 -0.00142
Br5 0.00023 0.00033 0.00045
Br6 0.00089 0.00046 0.00102
Br7 0.00116 0.01454 -0.00229
Br8 -0.00165 -0.14461 0.08549
Br9 -0.00084 -0.00075 -0.00035
Br10 0.00064 -0.00019 -0.00072
Br11 -0.00012 -0.00087 0.00104
Br12 -0.00014 -0.00016 0.00104
Br13 0.00074 0.00190 0.00075
Br14 -0.00103 0.00167 0.00127
Br15 0.00027 0.00012 -0.00099
Br16 -0.00003 -0.00026 -0.00174
Br17 0.00034 0.00045 -0.00118
Br18 0.00041 -0.00059 -0.00223
Br19 0.00092 -0.00035 -0.00056
Br20 0.00076 -0.00032 -0.00068
Br21 0.00042 0.00200 -0.00394
Br22 0.00088 0.00167 -0.00440
Br23 0.00045 0.00045 0.00052
Br24 0.00087 0.00065 -0.00043
Br25 -0.00065 0.00055 -0.00018
Br26 0.00052 0.00023 -0.00093
Br27 -0.00016 0.00054 0.00125
Br28 -0.00002 0.00064 0.00088
Br29 0.00090 0.00180 -0.00125
Br30 -0.00114 0.00185 -0.00114
Br31 0.00038 -0.00091 -0.00159
Br32 0.00035 0.00046 -0.00143
Ba1 0.00034 -0.00052 0.00141
Ba2 0.00024 0.00005 0.00058
Ba3 -0.00018 -0.00024 -0.00032
Ba4 0.00015 0.00046 0.00113

Br8 moved by 0.00000 -0.01500 0.00000
Ge1 -0.00276 -0.11481 0.07069
Ge2 -0.00025 0.00073 -0.00050
Ge3 -0.00004 -0.00013 0.00061
Ge4 -0.00174 0.00333 0.00048
Ge5 0.00029 0.00005 -0.00049
Ge6 0.00008 -0.00023 0.00037
Br1 -0.00053 -0.00019 0.00023
Br2 -0.00075 -0.00044 0.00126
Br3 -0.00096 -0.00005 0.00087
Br4 -0.00046 -0.00104 0.00299
Br5 0.00119 -0.00092 -0.00079
Br6 -0.00078 -0.00109 -0.00133
Br7 0.00038 -0.01493 0.00160
Br8 0.00254 0.13898 -0.08141
Br9 -0.00081 -0.00071 -0.00011
Br10 0.00055 -0.00015 -0.00028
Br11 -0.00015 -0.00048 0.00153
Br12 -0.00004 -0.00056 0.00151
Br13 -0.00047 -0.00042 0.00004
Br14 0.00031 -0.00069 0.00034
Br15 0.00020 0.00001 -0.00080
Br16 0.00000 -0.00080 -0.00121
Br17 0.00038 0.00052 -0.00032
Br18 0.00042 -0.00040 -0.00144
Br19 0.00095 0.00011 -0.00033
Br20 0.00079 0.00025 -0.00020
Br21 0.00091 -0.00149 0.00294
Br22 -0.00070 -0.00123 0.00369
Br23 0.00037 -0.00212 -0.00106
Br24 0.00086 -0.00063 -0.00023
Br25 -0.00061 0.00052 0.00007
Br26 0.00043 0.00018 -0.00050
Br27 -0.00018 0.00092 0.00172
Br28 0.00003 0.00024 0.00136
Br29 -0.00035 -0.00125 0.00145
Br30 0.00032 -0.00133 0.00178
Br31 0.00036 -0.00077 -0.00113
Br32 0.00036 0.00037 -0.00141
Ba1 -0.00078 -0.00044 -0.00101
Ba2 0.00009 0.00014 -0.00028
Ba3 0.00034 0.00132 0.00023
Ba4 0.00021 -0.00037 -0.00094

Br8 moved by -0.00233 -0.00138 0.01475
Ge1 -0.00433 -0.07864 0.07078
Ge2 -0.00024 0.00075 -0.00097
Ge3 0.00045 -0.00107 0.00161
Ge4 -0.00181 0.00223 0.00189
Ge5 0.00030 0.00004 -0.00094
Ge6 0.00026 0.00096 -0.00024
Br1 -0.00052 -0.00028 0.00021
Br2 -0.00072 -0.00048 0.00141
Br3 -0.00097 -0.00007 0.00101
Br4 -0.00077 -0.00099 0.00376
Br5 0.00024 -0.00010 -0.00025
Br6 0.00071 0.00006 -0.00027
Br7 0.00114 0.00031 -0.00348
Br8 0.00489 0.09363 -0.08460
Br9 -0.00080 -0.00069 -0.00005
Br10 0.00053 -0.00014 -0.00015
Br11 -0.00017 -0.00037 0.00165
Br12 -0.00003 -0.00066 0.00168
Br13 0.00102 -0.00006 0.00125
Br14 -0.00198 -0.00013 0.00217
Br15 0.00017 0.00011 -0.00106
Br16 -0.00006 -0.00059 -0.00141
Br17 0.00039 0.00051 -0.00007
Br18 0.00042 -0.00037 -0.00120
Br19 0.00096 0.00016 -0.00024
Br20 0.00083 0.00026 -0.00013
Br21 0.00282 -0.00605 0.00256
Br22 -0.00302 -0.00743 0.00569
Br23 -0.00018 -0.00175 -0.00107
Br24 0.00089 -0.00013 -0.00067
Br25 -0.00060 0.00051 0.00014
Br26 0.00041 0.00016 -0.00040
Br27 -0.00018 0.00104 0.00185
Br28 0.00006 0.00013 0.00147
Br29 -0.00034 -0.00078 0.00123
Br30 -0.00004 -0.00084 0.00178
Br31 0.00020 0.00011 -0.00010
Br32 0.00039 -0.00010 -0.00104
Ba1 -0.00097 -0.00045 -0.00167
Ba2 0.00007 0.00018 -0.00063
Ba3 0.00040 0.00153 -0.00012
Ba4 0.00020 -0.00048 -0.00140

Br8 moved by 0.00233 0.00138 -0.01475
Ge1 0.00071 0.08337 -0.07291
Ge2 -0.00024 0.00070 0.00160
Ge3 -0.00065 -0.00085 0.00153
Ge4 -0.00184 -0.00092 -0.00316
Ge5 0.00023 0.00008 0.00159
Ge6 -0.00014 -0.00208 0.00330
Br1 -0.00053 0.00073 0.00086
Br2 -0.00109 0.00011 0.00027
Br3 -0.00078 0.00027 0.00027
Br4 -0.00054 0.00061 -0.00220
Br5 0.00115 -0.00050 -0.00009
Br6 -0.00058 -0.00069 -0.00003
Br7 0.00038 -0.00128 0.00285
Br8 -0.00379 -0.09717 0.08508
Br9 -0.00084 -0.00076 -0.00040
Br10 0.00067 -0.00020 -0.00085
Br11 -0.00009 -0.00098 0.00092
Br12 -0.00016 -0.00007 0.00088
Br13 -0.00075 0.00150 -0.00045
Br14 0.00122 0.00108 -0.00054
Br15 0.00030 0.00002 -0.00074
Br16 0.00003 -0.00046 -0.00155
Br17 0.00033 0.00045 -0.00142
Br18 0.00042 -0.00062 -0.00246
Br19 0.00091 -0.00040 -0.00065
Br20 0.00073 -0.00034 -0.00075
Br21 -0.00156 0.00669 -0.00356
Br22 0.00333 0.00807 -0.00651
Br23 0.00099 0.00005 0.00051
Br24 0.00085 0.00016 0.00000
Br25 -0.00066 0.00056 -0.00024
Br26 0.00054 0.00025 -0.00103
Br27 -0.00015 0.00043 0.00112
Br28 -0.00004 0.00075 0.00078
Br29 0.00088 0.00134 -0.00105
Br30 -0.00078 0.00136 -0.00115
Br31 0.00053 -0.00176 -0.00258
Br32 0.00031 0.00091 -0.00179
Ba1 0.00053 -0.00052 0.00206
Ba2 0.00026 0.00001 0.00091
Ba3 -0.00025 -0.00046 0.00000
Ba4 0.00016 0.00057 0.00158

Br9 moved by 0.01500 0.00000 0.00001
Ge1 -0.00177 0.00028 -0.00025
Ge2 -0.00264 0.00075 0.00021
Ge3 -0.00012 -0.00091 0.00134
Ge4 -0.00178 0.00066 -0.00071
Ge5 0.11751 -0.00076 0.07490
Ge6 0.00004 -0.00079 0.00156
Br1 -0.00034 0.00025 0.00073
Br2 -0.00098 -0.00041 0.00073
Br3 -0.00121 0.00034 0.00136
Br4 -0.00078 -0.00030 0.00082
Br5 0.00065 -0.00030 -0.00021
Br6 0.00007 -0.00031 -0.00013
Br7 0.00076 -0.00046 -0.00032
Br8 0.00050 0.00042 -0.00067
Br9 -0.13961 -0.00006 -0.08683
Br10 0.01457 -0.00065 0.00319
Br11 0.00057 -0.00020 0.00081
Br12 0.00072 -0.00128 0.00059
Br13 0.00009 0.00075 0.00035
Br14 -0.00035 0.00050 0.00081
Br15 0.00020 0.00007 -0.00090
Br16 0.00006 -0.00050 -0.00127
Br17 0.00595 0.00051 0.00173
Br18 0.00012 -0.00023 -0.00159
Br19 0.00052 0.00027 -0.00091
Br20 0.00091 0.00001 -0.00040
Br21 0.00070 0.00026 -0.00044
Br22 0.00007 0.00023 -0.00032
Br23 0.00041 -0.00083 -0.00024
Br24 0.00086 -0.00001 -0.00031
Br25 0.00007 0.00057 0.00033
Br26 0.00149 0.00038 -0.00111
Br27 0.00061 0.00198 0.00563
Br28 0.00013 -0.00004 0.00354
Br29 0.00033 0.00029 0.00013
Br30 -0.00042 0.00029 0.00029
Br31 0.00041 -0.00082 -0.00125
Br32 0.00042 0.00057 -0.00139
Ba1 -0.00077 0.00022 0.00052
Ba2 -0.00104 -0.00116 -0.00060
Ba3 0.00058 0.00021 -0.00045
Ba4 0.00248 0.00024 0.00075

Br9 moved by -0.01500 0.00000 -0.00001
Ge1 -0.00171 0.00028 -0.00014
Ge2 0.00219 0.00069 0.00038
Ge3 -0.00009 -0.00101 0.00182
Ge4 -0.00188 0.00065 -0.00059
Ge5 -0.12246 0.00108 -0.07974
Ge6 0.00007 -0.00035 0.00154
Br1 -0.00072 0.00018 0.00032
Br2 -0.00083 0.00004 0.00095
Br3 -0.00055 -0.00018 -0.00013
Br4 -0.00053 -0.00009 0.00073
Br5 0.00074 -0.00028 -0.00012
Br6 0.00006 -0.00031 -0.00017
Br7 0.00076 -0.00048 -0.00034
Br8 0.00050 0.00045 -0.00070
Br9 0.14404 -0.00153 0.09209
Br10 -0.01400 0.00033 -0.00423
Br11 -0.00082 -0.00112 0.00176
Br12 -0.00089 0.00052 0.00196
Br13 0.00017 0.00071 0.00043
Br14 -0.00037 0.00045 0.00078
Br15 0.00028 0.00006 -0.00090
Br16 -0.00009 -0.00054 -0.00169
Br17 -0.00511 0.00042 -0.00308
Br18 0.00072 -0.00075 -0.00208
Br19 0.00134 -0.00050 0.00000
Br20 0.00064 -0.00009 -0.00047
Br21 0.00069 0.00025 -0.00046
Br22 0.00005 0.00020 -0.00030
Br23 0.00041 -0.00087 -0.00031
Br24 0.00087 0.00003 -0.00036
Br25 -0.00134 0.00050 -0.00043
Br26 -0.00055 0.00003 -0.00031
Br27 -0.00097 -0.00060 -0.00278
Br28 -0.00016 0.00100 -0.00141
Br29 0.00024 0.00031 0.00000
Br30 -0.00042 0.00027 0.00028
Br31 0.00032 -0.00085 -0.00145
Br32 0.00028 0.00025 -0.00145
Ba1 0.00034 -0.00118 -0.00012
Ba2 0.00137 0.00134 0.00088
Ba3 -0.00043 0.00086 0.00037
Ba4 -0.00218 -0.00014 -0.00052

Br9 moved by 0.00000 0.01500 0.00000
Ge1 -0.00172 0.00028 -0.00034
Ge2 -0.00028 0.00019 0.00053
Ge3 -0.00039 -0.00087 0.00114
Ge4 -0.00184 0.00066 -0.00078
Ge5 -0.00099 0.01373 -0.00087
Ge6 -0.00017 -0.00055 0.00160
Br1 -0.00057 0.00026 0.00060
Br2 -0.00088 -0.00004 0.00071
Br3 -0.00077 0.00088 0.00218
Br4 -0.00060 -0.00014 0.00080
Br5 0.00071 -0.00029 -0.00014
Br6 0.00006 -0.00032 -0.00013
Br7 0.00076 -0.00045 -0.00029
Br8 0.00049 0.00041 -0.00065
Br9 -0.00055 -0.02277 -0.00175
Br10 0.00108 -0.00330 -0.00069
Br11 0.00022 -0.00001 0.00109
Br12 -0.00072 0.00061 0.00170
Br13 0.00017 0.00073 0.00041
Br14 -0.00037 0.00047 0.00086
Br15 0.00047 0.00003 -0.00071
Br16 0.00031 -0.00042 -0.00110
Br17 0.00053 0.00131 -0.00038
Br18 0.00058 0.00000 -0.00248
Br19 0.00112 -0.00034 -0.00023
Br20 0.00069 -0.00010 -0.00039
Br21 0.00070 0.00025 -0.00043
Br22 0.00004 0.00021 -0.00026
Br23 0.00041 -0.00082 -0.00024
Br24 0.00087 -0.00002 -0.00030
Br25 -0.00063 0.00042 -0.00009
Br26 0.00068 0.00324 -0.00083
Br27 0.00553 0.00336 0.00972
Br28 -0.00558 0.00245 -0.00611
Br29 0.00029 0.00029 0.00005
Br30 -0.00042 0.00028 0.00032
Br31 0.00053 -0.00080 -0.00141
Br32 0.00052 0.00038 -0.00149
Ba1 -0.00002 -0.00085 -0.00016
Ba2 0.00042 0.00100 0.00001
Ba3 -0.00001 0.00064 0.00012
Ba4 -0.00068 0.00004 0.00041

Br9 moved by 0.00000 -0.01500 0.00000
Ge1 -0.00176 0.00028 -0.00008
Ge2 -0.00020 0.00126 0.00011
Ge3 0.00018 -0.00104 0.00199
Ge4 -0.00181 0.00066 -0.00055
Ge5 0.00233 -0.01369 0.00219
Ge6 0.00028 -0.00060 0.00146
Br1 -0.00049 0.00018 0.00047
Br2 -0.00093 -0.00033 0.00096
Br3 -0.00098 -0.00068 -0.00087
Br4 -0.00071 -0.00025 0.00076
Br5 0.00069 -0.00029 -0.00019
Br6 0.00007 -0.00030 -0.00016
Br7 0.00076 -0.00049 -0.00036
Br8 0.00050 0.00046 -0.00071
Br9 -0.00203 0.02145 0.00077
Br10 0.00019 0.00296 -0.00029
Br11 -0.00047 -0.00133 0.00146
Br12 0.00055 -0.00134 0.00084
Br13 0.00010 0.00073 0.00038
Br14 -0.00035 0.00048 0.00074
Br15 0.00001 0.00009 -0.00109
Br16 -0.00033 -0.00063 -0.00185
Br17 0.00024 -0.00039 -0.00108
Br18 0.00024 -0.00101 -0.00117
Br19 0.00075 0.00009 -0.00065
Br20 0.00086 0.00001 -0.00049
Br21 0.00069 0.00025 -0.00047
Br22 0.00007 0.00022 -0.00036
Br23 0.00041 -0.00087 -0.00031
Br24 0.00087 0.00003 -0.00037
Br25 -0.00063 0.00065 -0.00001
Br26 0.00031 -0.00281 -0.00061
Br27 -0.00591 -0.00192 -0.00686
Br28 0.00556 -0.00156 0.00828
Br29 0.00028 0.00031 0.00009
Br30 -0.00043 0.00029 0.00025
Br31 0.00021 -0.00086 -0.00128
Br32 0.00018 0.00043 -0.00134
Ba1 -0.00041 -0.00013 0.00054
Ba2 -0.00008 -0.00079 0.00030
Ba3 0.00016 0.00043 -0.00022
Ba4 0.00103 0.00005 -0.00021

Br9 moved by -0.00233 -0.00138 0.01475
Ge1 -0.00174 0.00026 -0.00076
Ge2 -0.00128 0.00078 0.00207
Ge3 -0.00007 -0.00058 0.00074
Ge4 -0.00178 0.00066 -0.00123
Ge5 0.05691 -0.00219 0.06122
Ge6 0.00006 -0.00051 0.00107
Br1 -0.00034 0.00034 0.00101
Br2 -0.00113 -0.00026 0.00094
Br3 -0.00056 0.00233 0.00485
Br4 -0.00074 -0.00024 0.00116
Br5 0.00066 -0.00031 -0.00013
Br6 0.00005 -0.00033 0.00000
Br7 0.00077 -0.00036 -0.00017
Br8 0.00050 0.00032 -0.00052
Br9 -0.06557 -0.00005 -0.07197
Br10 -0.00567 0.00008 -0.00386
Br11 -0.00040 -0.00148 0.00131
Br12 -0.00068 0.00066 0.00153
Br13 0.00016 0.00072 0.00047
Br14 -0.00042 0.00046 0.00093
Br15 0.00013 0.00004 -0.00084
Br16 0.00002 -0.00071 -0.00100
Br17 0.00231 0.00024 0.00218
Br18 0.00002 -0.00158 -0.00086
Br19 0.00060 0.00008 -0.00065
Br20 0.00095 0.00000 -0.00034
Br21 0.00071 0.00027 -0.00037
Br22 0.00003 0.00024 -0.00019
Br23 0.00041 -0.00072 -0.00009
Br24 0.00087 -0.00010 -0.00016
Br25 -0.00036 0.00058 -0.00018
Br26 0.00085 -0.00003 -0.00114
Br27 0.00585 0.00446 0.00511
Br28 0.00631 -0.00304 0.00509
Br29 0.00044 0.00025 0.00030
Br30 -0.00052 0.00025 0.00043
Br31 0.00041 -0.00076 -0.00126
Br32 0.00042 0.00030 -0.00147
Ba1 -0.00060 -0.00001 0.00022
Ba2 -0.00069 -0.00092 0.00000
Ba3 0.00042 0.00035 -0.00080
Ba4 0.00271 0.00051 -0.00263

Br9 moved by 0.00233 0.00138 -0.01475
Ge1 -0.00173 0.00029 0.00035
Ge2 0.00081 0.00067 -0.00140
Ge3 -0.00014 -0.00133 0.00240
Ge4 -0.00187 0.00065 -0.00009
Ge5 -0.05850 0.00227 -0.06110
Ge6 0.00005 -0.00063 0.00200
Br1 -0.00071 0.00010 0.00006
Br2 -0.00068 -0.00011 0.00073
Br3 -0.00119 -0.00206 -0.00344
Br4 -0.00058 -0.00015 0.00041
Br5 0.00073 -0.00027 -0.00020
Br6 0.00008 -0.00029 -0.00030
Br7 0.00075 -0.00058 -0.00049
Br8 0.00050 0.00055 -0.00084
Br9 0.06623 -0.00139 0.07203
Br10 0.00685 -0.00042 0.00289
Br11 0.00015 0.00015 0.00124
Br12 0.00052 -0.00140 0.00100
Br13 0.00011 0.00073 0.00032
Br14 -0.00030 0.00049 0.00066
Br15 0.00035 0.00009 -0.00096
Br16 -0.00005 -0.00034 -0.00195
Br17 -0.00153 0.00071 -0.00358
Br18 0.00080 0.00056 -0.00279
Br19 0.00126 -0.00032 -0.00025
Br20 0.00060 -0.00008 -0.00054
Br21 0.00068 0.00023 -0.00053
Br22 0.00008 0.00019 -0.00043
Br23 0.00041 -0.00097 -0.00046
Br24 0.00086 0.00012 -0.00051
Br25 -0.00090 0.00049 0.00007
Br26 0.00011 0.00044 -0.00030
Br27 -0.00632 -0.00313 -0.00223
Br28 -0.00644 0.00406 -0.00295
Br29 0.00013 0.00035 -0.00017
Br30 -0.00033 0.00031 0.00014
Br31 0.00032 -0.00091 -0.00143
Br32 0.00028 0.00051 -0.00136
Ba1 0.00017 -0.00095 0.00018
Ba2 0.00101 0.00109 0.00030
Ba3 -0.00025 0.00072 0.00070
Ba4 -0.00232 -0.00041 0.00281

Br10 moved by 0.01500 0.00000 0.00001
Ge1 -0.00173 0.00029 0.00000
Ge2 -0.00259 0.00106 -0.00004
Ge3 -0.00008 -0.00118 0.00172
Ge4 -0.00186 0.00066 -0.00048
Ge5 0.11729 0.00015 -0.06652
Ge6 0.00008 -0.00051 0.00189
Br1 -0.00049 0.00025 0.00045
Br2 -0.00035 -0.00056 -0.00001
Br3 -0.00121 0.00009 0.00067
Br4 -0.00065 -0.00017 0.00054
Br5 0.00070 -0.00029 -0.00018
Br6 0.00009 -0.00031 -0.00020
Br7 0.00076 -0.00051 -0.00040
Br8 0.00050 0.00048 -0.00075
Br9 0.01376 -0.00028 -0.00431
Br10 -0.14320 -0.00006 0.07413
Br11 0.00070 -0.00161 0.00217
Br12 0.00066 -0.00001 0.00197
Br13 0.00011 0.00073 0.00035
Br14 -0.00029 0.00047 0.00069
Br15 0.00029 0.00019 -0.00098
Br16 0.00000 -0.00049 -0.00162
Br17 0.00757 0.00155 -0.00453
Br18 0.00007 -0.00047 -0.00189
Br19 0.00130 -0.00045 -0.00016
Br20 0.00054 -0.00002 -0.00060
Br21 0.00071 0.00024 -0.00047
Br22 0.00005 0.00020 -0.00034
Br23 0.00041 -0.00089 -0.00033
Br24 0.00087 0.00004 -0.00038
Br25 0.00041 0.00083 0.00052
Br26 0.00112 0.00020 -0.00102
Br27 0.00091 -0.00078 -0.00260
Br28 0.00031 0.00150 -0.00207
Br29 0.00027 0.00033 0.00002
Br30 -0.00045 0.00030 0.00029
Br31 0.00040 -0.00086 -0.00157
Br32 0.00027 0.00044 -0.00142
Ba1 -0.00031 -0.00095 0.00006
Ba2 0.00014 0.00093 0.00011
Ba3 0.00027 0.00063 0.00029
Ba4 0.00266 -0.00116 0.00702

Br10 moved by -0.01500 0.00000 -0.00001
Ge1 -0.00175 0.00027 -0.00039
Ge2 0.00210 0.00038 0.00063
Ge3 -0.00013 -0.00073 0.00143
Ge4 -0.00179 0.00066 -0.00083
Ge5 -0.11129 0.00006 0.06226
Ge6 0.00003 -0.00063 0.00120
Br1 -0.00057 0.00019 0.00061
Br2 -0.00144 0.00018 0.00168
Br3 -0.00056 0.00009 0.00061
Br4 -0.00066 -0.00023 0.00101
Br5 0.00069 -0.00029 -0.00015
Br6 0.00005 -0.00031 -0.00010
Br7 0.00076 -0.00043 -0.00027
Br8 0.00050 0.00039 -0.00062
Br9 -0.01482 -0.00117 0.00382
Br10 0.13846 -0.00031 -0.07018
Br11 -0.00098 0.00030 0.00039
Br12 -0.00086 -0.00074 0.00058
Br13 0.00015 0.00072 0.00043
Br14 -0.00042 0.00048 0.00091
Br15 0.00019 -0.00007 -0.00083
Br16 -0.00003 -0.00056 -0.00134
Br17 -0.00697 -0.00064 0.00322
Br18 0.00075 -0.00051 -0.00177
Br19 0.00057 0.00021 -0.00074
Br20 0.00101 -0.00006 -0.00028
Br21 0.00069 0.00026 -0.00044
Br22 0.00006 0.00023 -0.00028
Br23 0.00041 -0.00081 -0.00023
Br24 0.00086 -0.00002 -0.00029
Br25 -0.00165 0.00024 -0.00061
Br26 -0.00016 0.00020 -0.00040
Br27 -0.00122 0.00217 0.00547
Br28 -0.00026 -0.00054 0.00421
Br29 0.00029 0.00027 0.00011
Br30 -0.00040 0.00026 0.00027
Br31 0.00033 -0.00081 -0.00113
Br32 0.00043 0.00038 -0.00141
Ba1 -0.00012 -0.00002 0.00033
Ba2 0.00019 -0.00075 0.00017
Ba3 -0.00012 0.00044 -0.00037
Ba4 -0.00233 0.00125 -0.00672

Br10 moved by 0.00000 0.01500 0.00000
Ge1 -0.00172 0.00028 -0.00033
Ge2 -0.00039 0.00056 0.00026
Ge3 -0.00032 -0.00094 0.00128
Ge4 -0.00183 0.00066 -0.00077
Ge5 0.00116 0.01271 0.00007
Ge6 -0.00022 -0.00048 0.00167
Br1 -0.00055 0.00028 0.00059
Br2 -0.00093 -0.00004 0.00080
Br3 -0.00098 0.00025 0.00061
Br4 -0.00061 -0.00020 0.00070
Br5 0.00070 -0.00030 -0.00015
Br6 0.00006 -0.00032 -0.00013
Br7 0.00076 -0.00045 -0.00030
Br8 0.00049 0.00042 -0.00065
Br9 -0.00134 -0.00386 -0.00033
Br10 0.00113 -0.02033 0.00135
Br11 -0.00088 0.00026 0.00063
Br12 0.00029 0.00026 0.00148
Br13 0.00017 0.00072 0.00041
Br14 -0.00040 0.00046 0.00089
Br15 0.00037 0.00009 -0.00079
Br16 0.00014 -0.00054 -0.00136
Br17 0.00072 0.00083 -0.00024
Br18 0.00021 -0.00016 -0.00238
Br19 0.00105 -0.00026 -0.00036
Br20 0.00061 -0.00014 -0.00036
Br21 0.00071 0.00025 -0.00042
Br22 0.00004 0.00021 -0.00025
Br23 0.00041 -0.00083 -0.00024
Br24 0.00087 -0.00001 -0.00030
Br25 -0.00035 0.00382 -0.00008
Br26 0.00051 0.00001 -0.00077
Br27 -0.00613 0.00336 0.00918
Br28 0.00539 0.00267 -0.00626
Br29 0.00032 0.00029 0.00007
Br30 -0.00042 0.00028 0.00032
Br31 0.00067 -0.00071 -0.00162
Br32 0.00059 0.00033 -0.00153
Ba1 -0.00030 -0.00086 -0.00027
Ba2 0.00038 0.00082 0.00012
Ba3 0.00013 0.00058 0.00004
Ba4 -0.00051 0.00002 -0.00060

Br10 moved by 0.00000 -0.01500 0.00000
Ge1 -0.00176 0.00028 -0.00008
Ge2 -0.00009 0.00088 0.00038
Ge3 0.00011 -0.00097 0.00185
Ge4 -0.00182 0.00066 -0.00056
Ge5 -0.00140 -0.01264 0.00113
Ge6 0.00033 -0.00067 0.00139
Br1 -0.00050 0.00016 0.00048
Br2 -0.00088 -0.00033 0.00087
Br3 -0.00077 -0.00006 0.00067
Br4 -0.00070 -0.00020 0.00087
Br5 0.00069 -0.00029 -0.00018
Br6 0.00007 -0.00030 -0.00016
Br7 0.00076 -0.00049 -0.00036
Br8 0.00050 0.00045 -0.00071
Br9 -0.00037 0.00240 -0.00010
Br10 0.00095 0.02019 -0.00266
Br11 0.00059 -0.00160 0.00191
Br12 -0.00048 -0.00099 0.00106
Br13 0.00009 0.00074 0.00037
Br14 -0.00033 0.00049 0.00071
Br15 0.00010 0.00004 -0.00101
Br16 -0.00017 -0.00052 -0.00159
Br17 -0.00006 0.00008 -0.00122
Br18 0.00063 -0.00085 -0.00127
Br19 0.00082 0.00001 -0.00053
Br20 0.00093 0.00005 -0.00051
Br21 0.00068 0.00026 -0.00048
Br22 0.00007 0.00022 -0.00037
Br23 0.00041 -0.00087 -0.00031
Br24 0.00087 0.00003 -0.00037
Br25 -0.00094 -0.00282 -0.00002
Br26 0.00045 0.00039 -0.00066
Br27 0.00584 -0.00193 -0.00632
Br28 -0.00533 -0.00178 0.00842
Br29 0.00026 0.00031 0.00006
Br30 -0.00043 0.00028 0.00025
Br31 0.00007 -0.00096 -0.00107
Br32 0.00011 0.00048 -0.00130
Ba1 -0.00013 -0.00012 0.00065
Ba2 -0.00005 -0.00061 0.00018
Ba3 0.00002 0.00049 -0.00014
Ba4 0.00082 0.00010 0.00073

Br10 moved by -0.00233 -0.00138 0.01475
Ge1 -0.00172 0.00025 -0.00128
Ge2 0.00126 0.00055 0.00265
Ge3 -0.00010 -0.00092 0.00064
Ge4 -0.00179 0.00066 -0.00171
Ge5 -0.07546 -0.00096 0.06787
Ge6 0.00003 -0.00102 0.00008
Br1 -0.00049 0.00024 0.00099
Br2 -0.00175 0.00043 0.00175
Br3 -0.00012 0.00037 0.00082
Br4 -0.00085 0.00013 0.00186
Br5 0.00072 -0.00030 -0.00001
Br6 0.00000 -0.00033 0.00013
Br7 0.00077 -0.00026 -0.00001
Br8 0.00049 0.00021 -0.00034
Br9 0.00066 -0.00071 -0.00238
Br10 0.09104 0.00364 -0.08785
Br11 0.00052 -0.00195 0.00135
Br12 -0.00004 0.00047 0.00097
Br13 0.00030 0.00077 0.00066
Br14 -0.00061 0.00052 0.00119
Br15 0.00012 0.00021 -0.00086
Br16 -0.00007 -0.00070 -0.00124
Br17 -0.00522 0.00000 0.00296
Br18 0.00106 -0.00151 -0.00161
Br19 0.00033 -0.00014 -0.00037
Br20 0.00157 -0.00026 -0.00009
Br21 0.00068 0.00030 -0.00033
Br22 0.00002 0.00028 -0.00008
Br23 0.00041 -0.00064 0.00002
Br24 0.00087 -0.00018 -0.00004
Br25 -0.00120 0.00025 -0.00062
Br26 0.00009 0.00028 -0.00095
Br27 -0.00713 0.00537 0.00696
Br28 -0.00728 -0.00447 0.00695
Br29 0.00041 0.00029 0.00033
Br30 -0.00050 0.00028 0.00046
Br31 0.00029 -0.00056 -0.00060
Br32 0.00049 0.00036 -0.00124
Ba1 -0.00014 -0.00002 0.00010
Ba2 -0.00014 -0.00104 0.00060
Ba3 -0.00006 0.00042 -0.00093
Ba4 0.00249 -0.00028 0.00317

Br10 moved by 0.00233 0.00138 -0.01475
Ge1 -0.00176 0.00031 0.00088
Ge2 -0.00176 0.00090 -0.00200
Ge3 -0.00011 -0.00099 0.00251
Ge4 -0.00186 0.00066 0.00039
Ge5 0.08044 0.00104 -0.06930
Ge6 0.00008 -0.00012 0.00300
Br1 -0.00057 0.00020 0.00007
Br2 -0.00007 -0.00078 -0.00006
Br3 -0.00162 -0.00017 0.00046
Br4 -0.00047 -0.00051 -0.00029
Br5 0.00067 -0.00028 -0.00032
Br6 0.00013 -0.00029 -0.00042
Br7 0.00075 -0.00068 -0.00065
Br8 0.00051 0.00066 -0.00102
Br9 -0.00228 -0.00075 0.00198
Br10 -0.09476 -0.00393 0.08868
Br11 -0.00080 0.00061 0.00120
Br12 -0.00015 -0.00120 0.00158
Br13 -0.00004 0.00069 0.00012
Br14 -0.00011 0.00042 0.00040
Br15 0.00036 -0.00009 -0.00094
Br16 0.00004 -0.00035 -0.00172
Br17 0.00581 0.00096 -0.00433
Br18 -0.00022 0.00050 -0.00205
Br19 0.00152 -0.00010 -0.00053
Br20 0.00001 0.00017 -0.00079
Br21 0.00071 0.00021 -0.00057
Br22 0.00009 0.00015 -0.00054
Br23 0.00041 -0.00105 -0.00057
Br24 0.00086 0.00020 -0.00063
Br25 -0.00005 0.00083 0.00052
Br26 0.00087 0.00013 -0.00049
Br27 0.00698 -0.00411 -0.00417
Br28 0.00753 0.00560 -0.00495
Br29 0.00016 0.00031 -0.00020
Br30 -0.00035 0.00028 0.00011
Br31 0.00045 -0.00111 -0.00210
Br32 0.00021 0.00046 -0.00159
Ba1 -0.00029 -0.00093 0.00033
Ba2 0.00046 0.00118 -0.00028
Ba3 0.00021 0.00065 0.00084
Ba4 -0.00199 0.00033 -0.00255

Br11 moved by 0.01500 0.00000 0.00001
Ge1 -0.00175 0.00030 -0.00006
Ge2 0.01259 -0.00248 -0.00265
Ge3 0.00013 -0.00239 0.00112
Ge4 -0.00183 0.00070 -0.00052
Ge5 0.00001 0.00038 -0.00011
Ge6 0.00030 -0.00245 0.00234
Br1 -0.00053 0.00024 0.00042
Br2 -0.00094 -0.00023 0.00092
Br3 -0.00083 0.00017 0.00054
Br4 -0.00063 -0.00019 0.00073
Br5 0.00070 -0.00029 -0.00018
Br6 0.00007 -0.00031 -0.00019
Br7 0.00076 -0.00049 -0.00039
Br8 0.00050 0.00045 -0.00072
Br9 -0.00013 -0.00039 -0.00036
Br10 0.00144 -0.00091 0.00024
Br11 -0.02125 0.00526 0.00246
Br12 -0.00214 -0.00149 0.00129
Br13 0.00002 0.00095 0.00025
Br14 -0.00027 0.00062 0.00068
Br15 0.00049 0.00072 -0.00076
Br16 -0.00006 0.00077 -0.00196
Br17 0.00023 0.00047 -0.00069
Br18 0.00222 -0.00083 -0.00222
Br19 0.00093 -0.00015 -0.00052
Br20 0.00080 -0.00003 -0.00043
Br21 0.00069 0.00025 -0.00047
Br22 0.00007 0.00021 -0.00034
Br23 0.00042 -0.00089 -0.00033
Br24 0.00087 0.00003 -0.00036
Br25 -0.00089 0.00583 0.00585
Br26 0.00123 -0.00525 -0.00784
Br27 -0.00028 0.00070 0.00154
Br28 0.00408 -0.00018 0.00144
Br29 0.00031 0.00045 0.00011
Br30 -0.00038 0.00057 0.00020
Br31 0.00204 -0.00177 0.00141
Br32 0.00034 0.00135 -0.00184
Ba1 -0.00016 -0.00046 0.00027
Ba2 0.00075 0.00020 0.00098
Ba3 0.00005 0.00047 0.00010
Ba4 0.00004 0.00013 0.00001

Br11 moved by -0.01500 0.00000 -0.00001
Ge1 -0.00173 0.00026 -0.00034
Ge2 -0.01300 0.00315 0.00271
Ge3 -0.00032 0.00048 0.00203
Ge4 -0.00182 0.00061 -0.00079
Ge5 0.00052 -0.00025 0.00077
Ge6 -0.00018 0.00132 0.00073
Br1 -0.00052 0.00020 0.00064
Br2 -0.00087 -0.00014 0.00075
Br3 -0.00092 0.00003 0.00074
Br4 -0.00068 -0.00020 0.00083
Br5 0.00070 -0.00029 -0.00015
Br6 0.00006 -0.00031 -0.00011
Br7 0.00076 -0.00045 -0.00028
Br8 0.00050 0.00042 -0.00064
Br9 -0.00153 -0.00108 -0.00008
Br10 -0.00024 0.00056 -0.00122
Br11 0.02088 -0.00584 0.00056
Br12 0.00196 0.00072 0.00127
Br13 0.00024 0.00051 0.00053
Br14 -0.00045 0.00033 0.00092
Br15 -0.00002 -0.00060 -0.00105
Br16 0.00002 -0.00181 -0.00101
Br17 0.00049 0.00050 -0.00080
Br18 -0.00139 -0.00017 -0.00147
Br19 0.00093 -0.00009 -0.00038
Br20 0.00075 -0.00005 -0.00044
Br21 0.00070 0.00026 -0.00043
Br22 0.00005 0.00022 -0.00028
Br23 0.00040 -0.00081 -0.00022
Br24 0.00087 -0.00001 -0.00031
Br25 -0.00035 -0.00473 -0.00588
Br26 -0.00030 0.00571 0.00652
Br27 -0.00006 0.00077 0.00143
Br28 -0.00399 0.00102 0.00082
Br29 0.00026 0.00015 0.00002
Br30 -0.00047 -0.00001 0.00036
Br31 -0.00133 0.00013 -0.00417
Br32 0.00036 -0.00054 -0.00098
Ba1 -0.00028 -0.00050 0.00012
Ba2 -0.00042 -0.00001 -0.00068
Ba3 0.00010 0.00060 -0.00019
Ba4 0.00031 -0.00003 0.00019

Br11 moved by 0.00000 0.01500 0.00000
Ge1 -0.00172 0.00027 -0.00123
Ge2 -0.00394 0.11989 0.07428
Ge3 -0.00054 -0.00117 0.00075
Ge4 -0.00176 0.00067 -0.00171
Ge5 0.00045 -0.00289 0.00178
Ge6 -0.00114 -0.00030 -0.00049
Br1 -0.00050 0.00019 0.00107
Br2 -0.00088 -0.00050 0.00115
Br3 -0.00086 -0.00016 0.00081
Br4 -0.00066 -0.00031 0.00128
Br5 0.00072 -0.00031 -0.00001
Br6 0.00000 -0.00034 0.00014
Br7 0.00076 -0.00028 -0.00003
Br8 0.00049 0.00024 -0.00039
Br9 -0.00038 -0.00007 -0.00092
Br10 -0.00034 0.00075 -0.00185
Br11 0.00567 -0.14159 -0.07951
Br12 -0.00112 0.01289 0.00248
Br13 0.00025 0.00069 0.00049
Br14 -0.00033 0.00047 0.00101
Br15 0.00089 0.00022 -0.00100
Br16 0.00100 0.00060 -0.00237
Br17 0.00036 0.00093 -0.00103
Br18 0.00071 0.00044 0.00063
Br19 0.00085 0.00004 -0.00016
Br20 0.00095 0.00024 0.00007
Br21 0.00072 0.00027 -0.00029
Br22 0.00000 0.00025 -0.00005
Br23 0.00039 -0.00064 0.00002
Br24 0.00086 -0.00018 -0.00003
Br25 -0.00017 0.00304 0.00401
Br26 -0.00066 0.00187 0.00355
Br27 -0.00021 0.00136 0.00158
Br28 -0.00058 0.00179 0.00011
Br29 0.00046 0.00032 0.00030
Br30 -0.00059 0.00041 0.00065
Br31 -0.00052 -0.00010 -0.00267
Br32 0.00156 0.00134 0.00024
Ba1 -0.00030 -0.00055 -0.00038
Ba2 -0.00043 0.00003 -0.00128
Ba3 0.00011 0.00099 -0.00129
Ba4 0.00046 -0.00080 0.00030

Br11 moved by 0.00000 -0.01500 0.00000
Ge1 -0.00176 0.00029 0.00082
Ge2 0.00317 -0.11228 -0.06841
Ge3 0.00033 -0.00066 0.00238
Ge4 -0.00189 0.00065 0.00039
Ge5 0.00007 0.00299 -0.00109
Ge6 0.00125 -0.00093 0.00356
Br1 -0.00056 0.00025 -0.00001
Br2 -0.00092 0.00013 0.00053
Br3 -0.00089 0.00035 0.00047
Br4 -0.00066 -0.00009 0.00028
Br5 0.00068 -0.00027 -0.00032
Br6 0.00014 -0.00028 -0.00043
Br7 0.00076 -0.00066 -0.00063
Br8 0.00051 0.00063 -0.00097
Br9 -0.00129 -0.00139 0.00047
Br10 0.00157 -0.00110 0.00087
Br11 -0.00559 0.13365 0.07667
Br12 0.00090 -0.01312 0.00010
Br13 0.00001 0.00077 0.00030
Br14 -0.00039 0.00048 0.00058
Br15 -0.00042 -0.00014 -0.00082
Br16 -0.00099 -0.00167 -0.00060
Br17 0.00037 0.00004 -0.00046
Br18 0.00012 -0.00144 -0.00430
Br19 0.00101 -0.00028 -0.00073
Br20 0.00060 -0.00032 -0.00094
Br21 0.00067 0.00023 -0.00061
Br22 0.00011 0.00018 -0.00057
Br23 0.00043 -0.00105 -0.00057
Br24 0.00088 0.00020 -0.00064
Br25 -0.00102 -0.00195 -0.00399
Br26 0.00155 -0.00146 -0.00488
Br27 -0.00013 0.00010 0.00138
Br28 0.00059 -0.00088 0.00213
Br29 0.00011 0.00027 -0.00017
Br30 -0.00025 0.00014 -0.00008
Br31 0.00126 -0.00155 -0.00001
Br32 -0.00089 -0.00052 -0.00313
Ba1 -0.00013 -0.00042 0.00077
Ba2 0.00077 0.00015 0.00157
Ba3 0.00005 0.00007 0.00119
Ba4 -0.00011 0.00091 -0.00011

Br11 moved by -0.00233 -0.00138 0.01475
Ge1 -0.00172 0.00028 -0.00134
Ge2 -0.00465 0.05931 0.05610
Ge3 -0.00091 0.00040 0.00089
Ge4 -0.00177 0.00065 -0.00184
Ge5 0.00032 -0.00131 0.00267
Ge6 0.00018 -0.00169 0.00035
Br1 -0.00049 0.00019 0.00114
Br2 -0.00085 -0.00044 0.00111
Br3 -0.00086 -0.00015 0.00083
Br4 -0.00066 -0.00030 0.00135
Br5 0.00072 -0.00032 0.00000
Br6 -0.00001 -0.00034 0.00017
Br7 0.00077 -0.00026 -0.00002
Br8 0.00049 0.00021 -0.00036
Br9 -0.00145 -0.00103 -0.00018
Br10 0.00143 -0.00078 -0.00032
Br11 0.00365 -0.06687 -0.06628
Br12 0.00026 -0.00273 -0.00180
Br13 0.00026 0.00085 0.00061
Br14 -0.00055 0.00053 0.00087
Br15 0.00029 -0.00020 -0.00101
Br16 0.00037 -0.00255 -0.00039
Br17 0.00037 0.00093 -0.00104
Br18 0.00022 0.00022 0.00079
Br19 0.00085 0.00003 -0.00011
Br20 0.00093 0.00021 0.00006
Br21 0.00073 0.00028 -0.00027
Br22 -0.00001 0.00025 -0.00002
Br23 0.00040 -0.00063 0.00009
Br24 0.00087 -0.00020 0.00000
Br25 0.00167 0.00689 0.00253
Br26 -0.00292 0.00780 0.00493
Br27 -0.00009 0.00076 0.00115
Br28 -0.00088 0.00139 0.00020
Br29 0.00055 0.00020 0.00031
Br30 -0.00084 -0.00006 0.00098
Br31 0.00291 -0.00211 0.00191
Br32 0.00067 0.00094 -0.00062
Ba1 -0.00031 -0.00056 -0.00050
Ba2 -0.00051 0.00003 -0.00155
Ba3 0.00009 0.00099 -0.00137
Ba4 0.00046 -0.00081 0.00001

Br11 moved by 0.00233 0.00138 -0.01475
Ge1 -0.00176 0.00028 0.00095
Ge2 0.00425 -0.05572 -0.05501
Ge3 0.00073 -0.00231 0.00224
Ge4 -0.00188 0.00066 0.00053
Ge5 0.00020 0.00143 -0.00207
Ge6 -0.00007 0.00053 0.00273
Br1 -0.00056 0.00024 -0.00008
Br2 -0.00095 0.00007 0.00056
Br3 -0.00090 0.00034 0.00045
Br4 -0.00065 -0.00009 0.00020
Br5 0.00068 -0.00027 -0.00033
Br6 0.00014 -0.00028 -0.00047
Br7 0.00075 -0.00068 -0.00064
Br8 0.00051 0.00066 -0.00100
Br9 -0.00021 -0.00044 -0.00024
Br10 -0.00023 0.00042 -0.00066
Br11 -0.00387 0.06310 0.06834
Br12 -0.00044 0.00196 0.00434
Br13 0.00000 0.00061 0.00018
Br14 -0.00017 0.00042 0.00073
Br15 0.00018 0.00032 -0.00079
Br16 -0.00039 0.00155 -0.00260
Br17 0.00035 0.00004 -0.00045
Br18 0.00061 -0.00121 -0.00446
Br19 0.00102 -0.00027 -0.00078
Br20 0.00062 -0.00029 -0.00095
Br21 0.00066 0.00023 -0.00063
Br22 0.00012 0.00018 -0.00060
Br23 0.00042 -0.00107 -0.00064
Br24 0.00086 0.00022 -0.00067
Br25 -0.00282 -0.00573 -0.00257
Br26 0.00372 -0.00723 -0.00622
Br27 -0.00025 0.00071 0.00183
Br28 0.00090 -0.00052 0.00207
Br29 0.00001 0.00040 -0.00018
Br30 0.00001 0.00063 -0.00043
Br31 -0.00226 0.00050 -0.00467
Br32 0.00001 -0.00013 -0.00224
Ba1 -0.00013 -0.00041 0.00091
Ba2 0.00084 0.00015 0.00185
Ba3 0.00006 0.00008 0.00129
Ba4 -0.00011 0.00091 0.00020

Br12 moved by 0.01500 0.00000 0.00001
Ge1 -0.00174 0.00032 -0.00038
Ge2 0.01270 -0.00490 0.00559
Ge3 0.00019 -0.00287 0.00072
Ge4 -0.00182 0.00068 -0.00084
Ge5 -0.00002 0.00035 0.00074
Ge6 0.00030 -0.00201 0.00198
Br1 -0.00054 0.00024 0.00059
Br2 -0.00100 -0.00036 0.00120
Br3 -0.00077 0.00018 0.00047
Br4 -0.00061 -0.00023 0.00091
Br5 0.00070 -0.00030 -0.00014
Br6 0.00005 -0.00031 -0.00010
Br7 0.00076 -0.00045 -0.00030
Br8 0.00050 0.00039 -0.00062
Br9 -0.00002 -0.00136 -0.00076
Br10 0.00136 0.00022 -0.00028
Br11 -0.00219 -0.00166 0.00122
Br12 -0.02201 0.00776 -0.00193
Br13 0.00021 0.00103 0.00051
Br14 -0.00035 0.00063 0.00076
Br15 0.00019 0.00098 -0.00044
Br16 0.00181 -0.00154 -0.00447
Br17 0.00028 0.00051 -0.00073
Br18 0.00152 -0.00049 -0.00161
Br19 0.00091 -0.00012 -0.00042
Br20 0.00083 0.00002 -0.00032
Br21 0.00069 0.00025 -0.00043
Br22 0.00005 0.00022 -0.00026
Br23 0.00041 -0.00082 -0.00023
Br24 0.00087 -0.00002 -0.00027
Br25 0.00072 -0.00558 0.00696
Br26 0.00106 0.00573 -0.00801
Br27 0.00370 0.00010 0.00120
Br28 -0.00010 0.00041 0.00107
Br29 0.00037 0.00045 0.00018
Br30 -0.00053 0.00051 0.00043
Br31 0.00035 0.00059 -0.00079
Br32 0.00059 0.00105 -0.00158
Ba1 -0.00011 -0.00047 0.00007
Ba2 0.00066 0.00031 0.00060
Ba3 -0.00003 0.00058 -0.00025
Ba4 0.00006 -0.00002 -0.00005

Br12 moved by -0.01500 0.00000 -0.00001
Ge1 -0.00174 0.00024 -0.00002
Ge2 -0.01331 0.00708 -0.00551
Ge3 -0.00041 0.00095 0.00241
Ge4 -0.00183 0.00064 -0.00048
Ge5 0.00054 -0.00023 -0.00007
Ge6 -0.00020 0.00086 0.00110
Br1 -0.00051 0.00020 0.00048
Br2 -0.00080 -0.00002 0.00047
Br3 -0.00098 0.00001 0.00080
Br4 -0.00071 -0.00016 0.00065
Br5 0.00069 -0.00029 -0.00019
Br6 0.00008 -0.00030 -0.00020
Br7 0.00076 -0.00049 -0.00037
Br8 0.00049 0.00049 -0.00075
Br9 -0.00164 -0.00008 0.00032
Br10 -0.00015 -0.00055 -0.00071
Br11 0.00191 0.00036 0.00134
Br12 0.02200 -0.00921 0.00493
Br13 0.00005 0.00042 0.00027
Br14 -0.00036 0.00032 0.00083
Br15 0.00029 -0.00085 -0.00136
Br16 -0.00181 0.00045 0.00145
Br17 0.00044 0.00046 -0.00077
Br18 -0.00069 -0.00051 -0.00207
Br19 0.00096 -0.00012 -0.00048
Br20 0.00072 -0.00010 -0.00056
Br21 0.00070 0.00025 -0.00047
Br22 0.00006 0.00021 -0.00036
Br23 0.00041 -0.00087 -0.00032
Br24 0.00086 0.00004 -0.00040
Br25 -0.00195 0.00661 -0.00694
Br26 -0.00011 -0.00535 0.00665
Br27 -0.00412 0.00140 0.00177
Br28 0.00012 0.00047 0.00118
Br29 0.00021 0.00016 -0.00005
Br30 -0.00031 0.00006 0.00015
Br31 0.00040 -0.00227 -0.00191
Br32 0.00012 -0.00023 -0.00127
Ba1 -0.00033 -0.00050 0.00033
Ba2 -0.00033 -0.00012 -0.00030
Ba3 0.00019 0.00049 0.00016
Ba4 0.00029 0.00012 0.00025

Br12 moved by 0.00000 0.01500 0.00000
Ge1 -0.00173 0.00029 0.00080
Ge2 -0.00733 0.11197 -0.06851
Ge3 -0.00132 -0.00064 0.00354
Ge4 -0.00186 0.00064 0.00032
Ge5 0.00059 -0.00290 -0.00108
Ge6 -0.00035 -0.00078 0.00235
Br1 -0.00055 0.00024 0.00002
Br2 -0.00091 0.00016 0.00038
Br3 -0.00084 0.00041 0.00041
Br4 -0.00067 -0.00009 0.00027
Br5 0.00068 -0.00027 -0.00030
Br6 0.00013 -0.00028 -0.00041
Br7 0.00073 -0.00065 -0.00062
Br8 0.00049 0.00063 -0.00096
Br9 -0.00174 0.00025 0.00078
Br10 0.00097 0.00047 0.00047
Br11 -0.00122 0.01209 -0.00004
Br12 0.00811 -0.13321 0.07719
Br13 -0.00002 0.00085 0.00006
Br14 -0.00020 0.00050 0.00057
Br15 0.00144 0.00101 -0.00254
Br16 -0.00098 0.00017 -0.00005
Br17 0.00037 0.00015 -0.00044
Br18 0.00022 -0.00155 -0.00356
Br19 0.00100 -0.00027 -0.00070
Br20 0.00063 -0.00027 -0.00089
Br21 0.00067 0.00023 -0.00060
Br22 0.00011 0.00018 -0.00056
Br23 0.00041 -0.00104 -0.00055
Br24 0.00086 0.00019 -0.00062
Br25 -0.00185 0.00272 -0.00370
Br26 0.00204 0.00330 -0.00626
Br27 -0.00082 0.00206 0.00247
Br28 -0.00003 0.00108 0.00104
Br29 0.00033 0.00031 -0.00013
Br30 -0.00031 0.00023 0.00020
Br31 0.00146 0.00044 -0.00032
Br32 0.00100 0.00051 -0.00132
Ba1 -0.00014 -0.00051 0.00075
Ba2 0.00069 0.00047 0.00156
Ba3 0.00008 0.00022 0.00108
Ba4 -0.00011 0.00071 -0.00006

Br12 moved by 0.00000 -0.01500 0.00000
Ge1 -0.00175 0.00027 -0.00120
Ge2 0.00738 -0.11652 0.07435
Ge3 0.00111 -0.00119 -0.00042
Ge4 -0.00179 0.00067 -0.00164
Ge5 -0.00006 0.00304 0.00177
Ge6 0.00046 -0.00044 0.00072
Br1 -0.00051 0.00020 0.00105
Br2 -0.00089 -0.00053 0.00129
Br3 -0.00092 -0.00022 0.00087
Br4 -0.00065 -0.00031 0.00130
Br5 0.00071 -0.00031 -0.00003
Br6 0.00001 -0.00034 0.00012
Br7 0.00079 -0.00028 -0.00004
Br8 0.00051 0.00024 -0.00040
Br9 0.00006 -0.00170 -0.00121
Br10 0.00024 -0.00079 -0.00146
Br11 0.00099 -0.01392 0.00264
Br12 -0.00884 0.13891 -0.08002
Br13 0.00028 0.00062 0.00073
Br14 -0.00052 0.00045 0.00103
Br15 -0.00093 -0.00089 0.00069
Br16 0.00096 -0.00123 -0.00290
Br17 0.00035 0.00081 -0.00105
Br18 0.00060 0.00055 -0.00010
Br19 0.00087 0.00003 -0.00019
Br20 0.00092 0.00019 0.00001
Br21 0.00072 0.00027 -0.00030
Br22 0.00000 0.00025 -0.00006
Br23 0.00041 -0.00066 0.00000
Br24 0.00088 -0.00017 -0.00005
Br25 0.00065 -0.00164 0.00368
Br26 -0.00115 -0.00291 0.00496
Br27 0.00049 -0.00062 0.00049
Br28 0.00004 -0.00020 0.00121
Br29 0.00024 0.00029 0.00026
Br30 -0.00053 0.00032 0.00037
Br31 -0.00076 -0.00209 -0.00240
Br32 -0.00028 0.00035 -0.00153
Ba1 -0.00029 -0.00046 -0.00036
Ba2 -0.00036 -0.00028 -0.00127
Ba3 0.00007 0.00085 -0.00118
Ba4 0.00046 -0.00061 0.00025

Br12 moved by -0.00233 -0.00138 0.01475
Ge1 -0.00173 0.00027 -0.00148
Ge2 0.00440 -0.07833 0.06928
Ge3 -0.00011 0.00068 0.00029
Ge4 -0.00179 0.00065 -0.00189
Ge5 0.00001 0.00194 0.00279
Ge6 0.00092 -0.00152 0.00066
Br1 -0.00050 0.00022 0.00121
Br2 -0.00089 -0.00050 0.00137
Br3 -0.00094 -0.00024 0.00106
Br4 -0.00065 -0.00032 0.00144
Br5 0.00072 -0.00032 0.00001
Br6 -0.00001 -0.00034 0.00019
Br7 0.00078 -0.00023 0.00004
Br8 0.00051 0.00020 -0.00029
Br9 -0.00154 -0.00028 -0.00003
Br10 0.00113 -0.00007 -0.00079
Br11 0.00030 -0.00053 -0.00155
Br12 -0.00106 0.09023 -0.08284
Br13 0.00058 0.00101 0.00114
Br14 -0.00066 0.00053 0.00109
Br15 -0.00028 -0.00090 0.00004
Br16 -0.00307 0.00097 0.00251
Br17 0.00037 0.00085 -0.00117
Br18 0.00049 0.00066 -0.00026
Br19 0.00088 0.00002 -0.00012
Br20 0.00091 0.00017 0.00008
Br21 0.00073 0.00028 -0.00026
Br22 -0.00001 0.00026 0.00001
Br23 0.00042 -0.00060 0.00007
Br24 0.00088 -0.00022 0.00000
Br25 0.00364 -0.00663 0.00414
Br26 -0.00377 -0.00895 0.00702
Br27 -0.00036 -0.00026 0.00050
Br28 -0.00003 0.00028 0.00082
Br29 0.00044 0.00019 0.00012
Br30 -0.00053 0.00011 0.00047
Br31 -0.00013 0.00075 -0.00048
Br32 0.00009 0.00051 -0.00155
Ba1 -0.00032 -0.00046 -0.00061
Ba2 -0.00036 -0.00034 -0.00171
Ba3 0.00007 0.00082 -0.00138
Ba4 0.00048 -0.00051 0.00008

Br12 moved by 0.00233 0.00138 -0.01475
Ge1 -0.00175 0.00029 0.00109
Ge2 -0.00441 0.07589 -0.06712
Ge3 -0.00009 -0.00260 0.00284
Ge4 -0.00187 0.00066 0.00058
Ge5 0.00051 -0.00181 -0.00218
Ge6 -0.00083 0.00035 0.00242
Br1 -0.00056 0.00022 -0.00015
Br2 -0.00092 0.00013 0.00030
Br3 -0.00082 0.00043 0.00022
Br4 -0.00067 -0.00007 0.00012
Br5 0.00068 -0.00026 -0.00034
Br6 0.00014 -0.00028 -0.00049
Br7 0.00074 -0.00071 -0.00071
Br8 0.00049 0.00068 -0.00107
Br9 -0.00011 -0.00115 -0.00040
Br10 0.00007 -0.00025 -0.00020
Br11 -0.00057 -0.00079 0.00410
Br12 0.00034 -0.08669 0.08373
Br13 -0.00032 0.00045 -0.00037
Br14 -0.00005 0.00043 0.00050
Br15 0.00078 0.00106 -0.00188
Br16 0.00315 -0.00210 -0.00557
Br17 0.00035 0.00012 -0.00033
Br18 0.00034 -0.00165 -0.00341
Br19 0.00098 -0.00026 -0.00078
Br20 0.00064 -0.00025 -0.00096
Br21 0.00067 0.00022 -0.00064
Br22 0.00012 0.00018 -0.00063
Br23 0.00040 -0.00110 -0.00062
Br24 0.00085 0.00024 -0.00067
Br25 -0.00475 0.00758 -0.00413
Br26 0.00454 0.00912 -0.00822
Br27 0.00003 0.00172 0.00248
Br28 0.00004 0.00058 0.00144
Br29 0.00013 0.00041 0.00001
Br30 -0.00032 0.00045 0.00011
Br31 0.00087 -0.00243 -0.00222
Br32 0.00062 0.00032 -0.00129
Ba1 -0.00011 -0.00051 0.00101
Ba2 0.00068 0.00052 0.00201
Ba3 0.00008 0.00025 0.00130
Ba4 -0.00013 0.00061 0.00013

Br13 moved by 0.01500 0.00000 0.00001
Ge1 -0.00248 0.00021 -0.00077
Ge2 -0.00019 0.00092 -0.00052
Ge3 -0.00250 -0.00096 0.00231
Ge4 -0.00219 0.00052 -0.00175
Ge5 0.00028 -0.00015 -0.00022
Ge6 0.12112 0.00130 0.07830
Br1 -0.00053 0.00023 0.00085
Br2 -0.00089 -0.00021 0.00106
Br3 -0.00086 0.00010 0.00086
Br4 -0.00065 -0.00023 0.00114
Br5 0.00066 -0.00029 -0.00022
Br6 0.00008 -0.00031 0.00007
Br7 0.00254 -0.00125 0.00118
Br8 0.00192 0.00103 0.00047
Br9 -0.00086 -0.00069 -0.00020
Br10 0.00058 -0.00013 -0.00033
Br11 -0.00024 -0.00056 0.00141
Br12 -0.00001 -0.00051 0.00173
Br13 -0.14612 -0.00128 -0.08740
Br14 0.01533 0.00082 0.00267
Br15 0.00120 0.00062 -0.00189
Br16 0.00074 -0.00115 -0.00237
Br17 0.00036 0.00047 -0.00041
Br18 0.00044 -0.00046 -0.00147
Br19 0.00095 -0.00013 -0.00023
Br20 0.00080 -0.00002 -0.00022
Br21 0.00080 0.00029 -0.00033
Br22 0.00022 0.00023 -0.00026
Br23 0.00165 -0.00159 -0.00083
Br24 0.00195 0.00061 -0.00064
Br25 -0.00058 0.00049 0.00011
Br26 0.00046 0.00018 -0.00057
Br27 -0.00013 0.00087 0.00176
Br28 0.00011 0.00045 0.00130
Br29 0.00099 0.00032 0.00028
Br30 0.00069 0.00050 -0.00036
Br31 0.00185 0.00193 0.00368
Br32 0.00245 -0.00233 0.00369
Ba1 -0.00026 -0.00054 -0.00042
Ba2 0.00014 0.00016 -0.00041
Ba3 0.00006 0.00062 -0.00061
Ba4 0.00016 -0.00004 -0.00046

Br13 moved by -0.01500 0.00000 -0.00001
Ge1 -0.00100 0.00035 0.00042
Ge2 -0.00028 0.00053 0.00115
Ge3 0.00227 -0.00095 0.00087
Ge4 -0.00148 0.00079 0.00038
Ge5 0.00025 0.00027 0.00088
Ge6 -0.11506 -0.00233 -0.06984
Br1 -0.00052 0.00022 0.00022
Br2 -0.00092 -0.00016 0.00061
Br3 -0.00089 0.00009 0.00043
Br4 -0.00066 -0.00016 0.00043
Br5 0.00074 -0.00029 -0.00010
Br6 0.00004 -0.00031 -0.00035
Br7 -0.00106 0.00035 -0.00192
Br8 -0.00097 -0.00018 -0.00190
Br9 -0.00078 -0.00076 -0.00025
Br10 0.00062 -0.00021 -0.00068
Br11 -0.00002 -0.00079 0.00116
Br12 -0.00018 -0.00021 0.00082
Br13 0.13996 0.00261 0.08268
Br14 -0.01550 0.00014 -0.00104
Br15 -0.00074 -0.00052 0.00010
Br16 -0.00078 0.00013 -0.00057
Br17 0.00036 0.00050 -0.00109
Br18 0.00039 -0.00053 -0.00219
Br19 0.00092 -0.00012 -0.00066
Br20 0.00076 -0.00007 -0.00066
Br21 0.00059 0.00022 -0.00058
Br22 -0.00011 0.00020 -0.00036
Br23 -0.00081 -0.00011 0.00027
Br24 -0.00019 -0.00058 -0.00003
Br25 -0.00068 0.00058 -0.00021
Br26 0.00050 0.00023 -0.00086
Br27 -0.00020 0.00059 0.00121
Br28 -0.00009 0.00043 0.00095
Br29 -0.00042 0.00028 -0.00016
Br30 -0.00151 0.00007 0.00092
Br31 -0.00111 -0.00354 -0.00629
Br32 -0.00173 0.00308 -0.00643
Ba1 -0.00018 -0.00043 0.00081
Ba2 0.00019 0.00003 0.00071
Ba3 0.00010 0.00045 0.00050
Ba4 0.00020 0.00013 0.00066

Br13 moved by 0.00000 0.01500 0.00000
Ge1 -0.00181 -0.00295 -0.00028
Ge2 -0.00051 0.00081 0.00002
Ge3 -0.00019 -0.00148 0.00170
Ge4 -0.00183 -0.00024 -0.00056
Ge5 0.00005 0.00008 0.00046
Ge6 0.00138 0.01105 0.00260
Br1 -0.00054 0.00022 0.00059
Br2 -0.00090 -0.00018 0.00085
Br3 -0.00087 0.00010 0.00065
Br4 -0.00066 -0.00021 0.00078
Br5 0.00069 -0.00020 -0.00017
Br6 0.00004 0.00004 -0.00013
Br7 0.00047 0.00078 0.00019
Br8 0.00065 0.00159 -0.00134
Br9 -0.00080 -0.00073 -0.00023
Br10 0.00060 -0.00017 -0.00046
Br11 0.00009 -0.00072 0.00143
Br12 0.00021 -0.00025 0.00162
Br13 -0.00141 -0.01964 -0.00164
Br14 0.00003 -0.00216 0.00080
Br15 0.00082 0.00091 -0.00131
Br16 -0.00067 0.00045 -0.00103
Br17 0.00036 0.00048 -0.00072
Br18 0.00041 -0.00050 -0.00182
Br19 0.00093 -0.00012 -0.00043
Br20 0.00078 -0.00004 -0.00042
Br21 0.00074 0.00064 -0.00042
Br22 0.00004 0.00050 -0.00028
Br23 0.00011 0.00084 0.00078
Br24 0.00101 0.00139 -0.00116
Br25 -0.00063 0.00052 -0.00009
Br26 0.00050 0.00020 -0.00070
Br27 -0.00003 0.00075 0.00142
Br28 0.00016 0.00042 0.00104
Br29 0.00029 0.00023 0.00005
Br30 -0.00023 0.00336 0.00026
Br31 0.00594 0.00163 0.00638
Br32 -0.00540 0.00243 -0.00867
Ba1 -0.00021 -0.00050 0.00016
Ba2 0.00016 0.00010 0.00010
Ba3 0.00007 0.00054 -0.00008
Ba4 0.00017 0.00005 0.00006

Br13 moved by 0.00000 -0.01500 0.00000
Ge1 -0.00164 0.00350 -0.00011
Ge2 0.00003 0.00063 0.00063
Ge3 -0.00002 -0.00043 0.00144
Ge4 -0.00181 0.00156 -0.00077
Ge5 0.00048 0.00004 0.00021
Ge6 -0.00207 -0.01223 -0.00012
Br1 -0.00052 0.00022 0.00047
Br2 -0.00090 -0.00019 0.00082
Br3 -0.00088 0.00009 0.00063
Br4 -0.00066 -0.00019 0.00079
Br5 0.00070 -0.00038 -0.00016
Br6 0.00010 -0.00066 -0.00018
Br7 0.00104 -0.00170 -0.00084
Br8 0.00034 -0.00073 -0.00002
Br9 -0.00084 -0.00073 -0.00022
Br10 0.00059 -0.00016 -0.00055
Br11 -0.00035 -0.00064 0.00113
Br12 -0.00040 -0.00047 0.00094
Br13 0.00246 0.02118 0.00285
Br14 -0.00081 0.00311 0.00079
Br15 -0.00035 -0.00080 -0.00048
Br16 0.00062 -0.00149 -0.00191
Br17 0.00037 0.00049 -0.00078
Br18 0.00042 -0.00050 -0.00185
Br19 0.00093 -0.00012 -0.00046
Br20 0.00078 -0.00004 -0.00045
Br21 0.00066 -0.00014 -0.00048
Br22 0.00007 -0.00006 -0.00034
Br23 0.00072 -0.00257 -0.00137
Br24 0.00074 -0.00134 0.00047
Br25 -0.00063 0.00055 -0.00001
Br26 0.00046 0.00021 -0.00073
Br27 -0.00031 0.00071 0.00155
Br28 -0.00015 0.00046 0.00121
Br29 0.00028 0.00037 0.00008
Br30 -0.00064 -0.00284 0.00031
Br31 -0.00516 -0.00327 -0.00897
Br32 0.00614 -0.00164 0.00593
Ba1 -0.00022 -0.00047 0.00023
Ba2 0.00017 0.00008 0.00020
Ba3 0.00009 0.00053 -0.00001
Ba4 0.00018 0.00005 0.00014

Br13 moved by -0.00233 -0.00138 0.01475
Ge1 -0.00137 0.00054 0.00026
Ge2 -0.00017 0.00120 -0.00087
Ge3 -0.00109 -0.00093 0.00355
Ge4 -0.00321 0.00055 -0.00195
Ge5 0.00030 0.00013 -0.00048
Ge6 0.05303 -0.00061 0.05566
Br1 -0.00058 0.00037 0.00123
Br2 -0.00089 -0.00019 0.00116
Br3 -0.00084 0.00014 0.00097
Br4 -0.00064 -0.00016 0.00117
Br5 0.00089 -0.00029 0.00001
Br6 -0.00043 -0.00034 0.00094
Br7 0.00166 -0.00102 0.00071
Br8 0.00106 0.00058 0.00019
Br9 -0.00086 -0.00072 -0.00016
Br10 0.00057 -0.00015 -0.00027
Br11 -0.00027 -0.00060 0.00145
Br12 -0.00002 -0.00068 0.00192
Br13 -0.06194 0.00065 -0.06577
Br14 -0.00467 0.00064 -0.00293
Br15 -0.00033 -0.00111 -0.00067
Br16 -0.00060 0.00055 -0.00131
Br17 0.00036 0.00044 -0.00024
Br18 0.00045 -0.00045 -0.00129
Br19 0.00096 -0.00017 -0.00013
Br20 0.00080 -0.00005 -0.00012
Br21 0.00060 0.00024 -0.00053
Br22 0.00004 0.00020 -0.00050
Br23 0.00074 0.00072 0.00101
Br24 0.00130 -0.00125 0.00078
Br25 -0.00056 0.00045 0.00017
Br26 0.00042 0.00013 -0.00047
Br27 -0.00013 0.00091 0.00169
Br28 0.00010 0.00021 0.00117
Br29 0.00040 0.00032 -0.00020
Br30 0.00001 -0.00001 -0.00016
Br31 0.00691 0.00403 0.00295
Br32 0.00799 -0.00434 0.00403
Ba1 -0.00021 -0.00066 -0.00053
Ba2 0.00013 0.00023 -0.00074
Ba3 -0.00004 0.00060 -0.00102
Ba4 0.00014 -0.00006 -0.00070

Br13 moved by 0.00233 0.00138 -0.01475
Ge1 -0.00212 0.00000 -0.00067
Ge2 -0.00030 0.00025 0.00153
Ge3 0.00088 -0.00098 -0.00046
Ge4 -0.00040 0.00076 0.00063
Ge5 0.00023 -0.00001 0.00116
Ge6 -0.05115 -0.00044 -0.05232
Br1 -0.00047 0.00007 -0.00018
Br2 -0.00092 -0.00018 0.00051
Br3 -0.00091 0.00005 0.00030
Br4 -0.00068 -0.00023 0.00039
Br5 0.00050 -0.00029 -0.00033
Br6 0.00058 -0.00028 -0.00126
Br7 -0.00017 0.00010 -0.00141
Br8 -0.00009 0.00028 -0.00159
Br9 -0.00079 -0.00074 -0.00029
Br10 0.00063 -0.00018 -0.00074
Br11 0.00001 -0.00075 0.00111
Br12 -0.00017 -0.00004 0.00063
Br13 0.06029 0.00072 0.06628
Br14 0.00392 0.00031 0.00453
Br15 0.00078 0.00122 -0.00110
Br16 0.00056 -0.00159 -0.00162
Br17 0.00036 0.00052 -0.00126
Br18 0.00038 -0.00054 -0.00238
Br19 0.00090 -0.00007 -0.00077
Br20 0.00076 -0.00003 -0.00076
Br21 0.00079 0.00027 -0.00037
Br22 0.00007 0.00023 -0.00012
Br23 0.00008 -0.00245 -0.00159
Br24 0.00044 0.00131 -0.00148
Br25 -0.00070 0.00062 -0.00028
Br26 0.00054 0.00028 -0.00097
Br27 -0.00021 0.00056 0.00127
Br28 -0.00008 0.00067 0.00107
Br29 0.00018 0.00028 0.00034
Br30 -0.00086 0.00058 0.00074
Br31 -0.00607 -0.00559 -0.00559
Br32 -0.00714 0.00503 -0.00677
Ba1 -0.00023 -0.00030 0.00093
Ba2 0.00020 -0.00004 0.00105
Ba3 0.00019 0.00047 0.00094
Ba4 0.00022 0.00016 0.00091

Br14 moved by 0.01500 0.00000 0.00001
Ge1 -0.00255 0.00006 0.00046
Ge2 -0.00024 0.00043 0.00088
Ge3 -0.00248 -0.00088 0.00084
Ge4 -0.00220 0.00055 0.00039
Ge5 0.00028 0.00015 0.00117
Ge6 0.11459 0.00180 -0.06969
Br1 -0.00055 0.00022 0.00022
Br2 -0.00092 -0.00017 0.00062
Br3 -0.00089 0.00008 0.00043
Br4 -0.00067 -0.00016 0.00042
Br5 0.00074 -0.00027 -0.00029
Br6 0.00004 -0.00029 -0.00014
Br7 0.00246 0.00031 -0.00165
Br8 0.00209 -0.00025 -0.00215
Br9 -0.00082 -0.00074 -0.00029
Br10 0.00066 -0.00020 -0.00075
Br11 -0.00004 -0.00064 0.00111
Br12 -0.00009 -0.00020 0.00099
Br13 0.01527 0.00114 -0.00148
Br14 -0.13952 -0.00217 0.08292
Br15 0.00106 -0.00068 0.00005
Br16 0.00089 -0.00006 -0.00054
Br17 0.00036 0.00052 -0.00111
Br18 0.00040 -0.00052 -0.00216
Br19 0.00092 -0.00011 -0.00066
Br20 0.00076 -0.00007 -0.00066
Br21 0.00090 0.00026 -0.00043
Br22 0.00018 0.00022 -0.00051
Br23 0.00151 -0.00023 0.00006
Br24 0.00207 -0.00074 0.00019
Br25 -0.00063 0.00058 -0.00015
Br26 0.00046 0.00024 -0.00081
Br27 -0.00013 0.00060 0.00106
Br28 -0.00011 0.00058 0.00100
Br29 0.00138 0.00053 0.00070
Br30 0.00028 0.00029 0.00007
Br31 0.00251 -0.00349 -0.00646
Br32 0.00176 0.00313 -0.00625
Ba1 -0.00020 -0.00042 0.00078
Ba2 0.00018 0.00002 0.00069
Ba3 0.00009 0.00045 0.00048
Ba4 0.00021 0.00012 0.00068

Br14 moved by -0.01500 0.00000 -0.00001
Ge1 -0.00092 0.00049 -0.00082
Ge2 -0.00023 0.00102 -0.00024
Ge3 0.00229 -0.00103 0.00234
Ge4 -0.00143 0.00077 -0.00176
Ge5 0.00024 -0.00004 -0.00051
Ge6 -0.12037 -0.00313 0.07813
Br1 -0.00051 0.00023 0.00085
Br2 -0.00089 -0.00020 0.00106
Br3 -0.00086 0.00011 0.00086
Br4 -0.00065 -0.00023 0.00114
Br5 0.00066 -0.00031 -0.00002
Br6 0.00009 -0.00033 -0.00015
Br7 -0.00089 -0.00122 0.00092
Br8 -0.00105 0.00109 0.00072
Br9 -0.00083 -0.00072 -0.00016
Br10 0.00053 -0.00013 -0.00025
Br11 -0.00022 -0.00071 0.00146
Br12 -0.00010 -0.00052 0.00157
Br13 -0.01556 0.00031 0.00230
Br14 0.14517 0.00332 -0.08681
Br15 -0.00057 0.00077 -0.00184
Br16 -0.00090 -0.00096 -0.00240
Br17 0.00036 0.00045 -0.00038
Br18 0.00044 -0.00047 -0.00150
Br19 0.00095 -0.00014 -0.00023
Br20 0.00079 -0.00001 -0.00021
Br21 0.00049 0.00024 -0.00047
Br22 -0.00006 0.00021 -0.00012
Br23 -0.00071 -0.00147 -0.00062
Br24 -0.00036 0.00077 -0.00087
Br25 -0.00063 0.00048 0.00005
Br26 0.00049 0.00016 -0.00062
Br27 -0.00021 0.00087 0.00190
Br28 0.00013 0.00030 0.00125
Br29 -0.00083 0.00006 -0.00058
Br30 -0.00113 0.00027 0.00050
Br31 -0.00178 0.00188 0.00386
Br32 -0.00106 -0.00237 0.00350
Ba1 -0.00023 -0.00055 -0.00039
Ba2 0.00015 0.00017 -0.00040
Ba3 0.00006 0.00062 -0.00058
Ba4 0.00014 -0.00003 -0.00048

Br14 moved by 0.00000 0.01500 0.00000
Ge1 -0.00188 -0.00293 -0.00018
Ge2 -0.00045 0.00073 0.00019
Ge3 -0.00021 -0.00148 0.00145
Ge4 -0.00185 -0.00025 -0.00069
Ge5 -0.00001 0.00017 0.00062
Ge6 0.00306 0.01112 -0.00066
Br1 -0.00052 0.00020 0.00053
Br2 -0.00090 -0.00018 0.00083
Br3 -0.00088 0.00009 0.00063
Br4 -0.00066 -0.00021 0.00075
Br5 0.00062 0.00008 -0.00023
Br6 0.00008 -0.00022 -0.00017
Br7 0.00101 0.00074 0.00032
Br8 0.00028 0.00161 -0.00122
Br9 -0.00080 -0.00074 -0.00024
Br10 0.00059 -0.00018 -0.00045
Br11 0.00001 -0.00068 0.00136
Br12 0.00006 -0.00034 0.00136
Br13 0.00051 -0.00191 0.00037
Br14 -0.00353 -0.02007 0.00376
Br15 -0.00046 0.00107 -0.00140
Br16 0.00050 0.00028 -0.00114
Br17 0.00035 0.00048 -0.00075
Br18 0.00041 -0.00050 -0.00185
Br19 0.00093 -0.00012 -0.00046
Br20 0.00077 -0.00004 -0.00045
Br21 0.00073 0.00056 -0.00043
Br22 0.00004 0.00057 -0.00028
Br23 0.00060 0.00057 0.00056
Br24 0.00060 0.00170 -0.00136
Br25 -0.00062 0.00053 -0.00008
Br26 0.00050 0.00020 -0.00072
Br27 0.00012 0.00082 0.00118
Br28 0.00024 0.00039 0.00096
Br29 0.00052 0.00343 0.00008
Br30 -0.00041 0.00021 0.00029
Br31 -0.00543 0.00117 0.00606
Br32 0.00587 0.00293 -0.00903
Ba1 -0.00021 -0.00048 0.00021
Ba2 0.00017 0.00009 0.00016
Ba3 0.00007 0.00053 -0.00002
Ba4 0.00017 0.00005 0.00012

Br14 moved by 0.00000 -0.01500 0.00000
Ge1 -0.00162 0.00350 -0.00021
Ge2 -0.00002 0.00071 0.00046
Ge3 0.00000 -0.00043 0.00169
Ge4 -0.00182 0.00157 -0.00064
Ge5 0.00053 -0.00005 0.00005
Ge6 -0.00215 -0.01221 0.00314
Br1 -0.00054 0.00024 0.00053
Br2 -0.00090 -0.00019 0.00084
Br3 -0.00088 0.00010 0.00065
Br4 -0.00066 -0.00019 0.00082
Br5 0.00077 -0.00067 -0.00010
Br6 0.00006 -0.00040 -0.00013
Br7 0.00053 -0.00166 -0.00098
Br8 0.00072 -0.00075 -0.00014
Br9 -0.00085 -0.00072 -0.00022
Br10 0.00061 -0.00015 -0.00055
Br11 -0.00028 -0.00067 0.00120
Br12 -0.00025 -0.00038 0.00120
Br13 -0.00018 0.00337 0.00042
Br14 0.00204 0.02090 -0.00174
Br15 0.00095 -0.00095 -0.00038
Br16 -0.00052 -0.00132 -0.00181
Br17 0.00037 0.00049 -0.00074
Br18 0.00042 -0.00050 -0.00181
Br19 0.00093 -0.00012 -0.00044
Br20 0.00078 -0.00004 -0.00043
Br21 0.00066 -0.00005 -0.00047
Br22 0.00007 -0.00014 -0.00034
Br23 0.00021 -0.00229 -0.00114
Br24 0.00112 -0.00165 0.00066
Br25 -0.00064 0.00054 -0.00002
Br26 0.00046 0.00020 -0.00072
Br27 -0.00045 0.00064 0.00179
Br28 -0.00022 0.00049 0.00128
Br29 0.00008 -0.00278 0.00005
Br30 -0.00044 0.00036 0.00028
Br31 0.00612 -0.00281 -0.00867
Br32 -0.00522 -0.00214 0.00630
Ba1 -0.00022 -0.00049 0.00018
Ba2 0.00016 0.00009 0.00014
Ba3 0.00008 0.00054 -0.00008
Ba4 0.00018 0.00004 0.00008

Br14 moved by -0.00233 -0.00138 0.01475
Ge1 -0.00180 0.00076 0.00006
Ge2 -0.00018 0.00082 -0.00066
Ge3 0.00164 -0.00093 0.00383
Ge4 -0.00022 0.00080 -0.00224
Ge5 0.00026 -0.00037 -0.00120
Ge6 -0.09149 -0.00368 0.08018
Br1 -0.00041 0.00036 0.00133
Br2 -0.00089 -0.00019 0.00123
Br3 -0.00083 0.00016 0.00106
Br4 -0.00066 -0.00017 0.00130
Br5 0.00113 -0.00039 0.00077
Br6 -0.00016 -0.00039 0.00017
Br7 -0.00048 -0.00114 0.00089
Br8 -0.00070 0.00087 0.00080
Br9 -0.00081 -0.00067 -0.00007
Br10 0.00048 -0.00007 -0.00008
Br11 -0.00028 -0.00047 0.00137
Br12 -0.00014 -0.00061 0.00158
Br13 -0.00046 0.00091 -0.00277
Br14 0.10822 0.00548 -0.09359
Br15 0.00077 -0.00104 -0.00088
Br16 0.00007 0.00026 -0.00170
Br17 0.00036 0.00041 -0.00008
Br18 0.00045 -0.00046 -0.00121
Br19 0.00096 -0.00019 -0.00003
Br20 0.00081 -0.00004 -0.00006
Br21 0.00061 0.00023 -0.00069
Br22 0.00009 0.00018 -0.00026
Br23 -0.00036 0.00008 0.00065
Br24 0.00018 -0.00150 0.00088
Br25 -0.00063 0.00050 0.00011
Br26 0.00047 0.00017 -0.00051
Br27 -0.00025 0.00107 0.00229
Br28 0.00016 0.00031 0.00136
Br29 -0.00053 -0.00003 -0.00059
Br30 -0.00075 0.00028 0.00008
Br31 -0.00706 0.00446 0.00461
Br32 -0.00762 -0.00587 0.00581
Ba1 -0.00023 -0.00069 -0.00075
Ba2 0.00013 0.00026 -0.00090
Ba3 0.00001 0.00064 -0.00113
Ba4 0.00012 -0.00007 -0.00092

Br14 moved by 0.00233 0.00138 -0.01475
Ge1 -0.00167 -0.00022 -0.00048
Ge2 -0.00030 0.00063 0.00131
Ge3 -0.00183 -0.00098 -0.00074
Ge4 -0.00346 0.00051 0.00093
Ge5 0.00027 0.00049 0.00186
Ge6 0.08653 0.00253 -0.07473
Br1 -0.00065 0.00008 -0.00027
Br2 -0.00092 -0.00018 0.00044
Br3 -0.00092 0.00003 0.00022
Br4 -0.00066 -0.00022 0.00026
Br5 0.00025 -0.00019 -0.00112
Br6 0.00030 -0.00023 -0.00046
Br7 0.00206 0.00024 -0.00160
Br8 0.00175 -0.00003 -0.00223
Br9 -0.00084 -0.00079 -0.00038
Br10 0.00072 -0.00026 -0.00092
Br11 0.00001 -0.00088 0.00119
Br12 -0.00005 -0.00011 0.00097
Br13 0.00075 0.00055 0.00352
Br14 -0.10360 -0.00448 0.09267
Br15 -0.00027 0.00117 -0.00091
Br16 -0.00009 -0.00132 -0.00124
Br17 0.00036 0.00056 -0.00142
Br18 0.00038 -0.00053 -0.00246
Br19 0.00090 -0.00005 -0.00087
Br20 0.00075 -0.00004 -0.00082
Br21 0.00078 0.00028 -0.00020
Br22 0.00002 0.00025 -0.00036
Br23 0.00118 -0.00178 -0.00121
Br24 0.00156 0.00154 -0.00157
Br25 -0.00063 0.00057 -0.00022
Br26 0.00048 0.00024 -0.00092
Br27 -0.00009 0.00040 0.00068
Br28 -0.00015 0.00057 0.00089
Br29 0.00110 0.00063 0.00073
Br30 -0.00011 0.00028 0.00050
Br31 0.00762 -0.00595 -0.00716
Br32 0.00810 0.00645 -0.00843
Ba1 -0.00021 -0.00028 0.00115
Ba2 0.00020 -0.00008 0.00121
Ba3 0.00014 0.00043 0.00104
Ba4 0.00023 0.00017 0.00113

Br15 moved by 0.01500 0.00000 0.00001
Ge1 -0.00202 0.00027 -0.00011
Ge2 -0.00001 -0.00069 -0.00014
Ge3 0.01222 -0.00297 -0.00076
Ge4 -0.00206 0.00072 -0.00051
Ge5 0.00046 -0.00186 0.00114
Ge6 -0.00020 -0.00025 0.00109
Br1 -0.00053 0.00021 0.00047
Br2 -0.00091 -0.00019 0.00080
Br3 -0.00088 0.00009 0.00060
Br4 -0.00067 -0.00019 0.00072
Br5 0.00074 -0.00031 -0.00016
Br6 0.00011 -0.00030 -0.00019
Br7 0.00112 -0.00047 -0.00033
Br8 0.00078 0.00047 -0.00070
Br9 -0.00087 -0.00050 -0.00032
Br10 0.00065 -0.00003 -0.00060
Br11 0.00013 -0.00002 0.00144
Br12 -0.00014 0.00082 0.00085
Br13 0.00111 0.00132 0.00003
Br14 0.00045 -0.00022 0.00138
Br15 -0.02187 0.00434 -0.00092
Br16 -0.00220 -0.00125 -0.00141
Br17 0.00035 0.00050 -0.00086
Br18 0.00042 -0.00049 -0.00184
Br19 0.00092 -0.00011 -0.00048
Br20 0.00078 -0.00004 -0.00047
Br21 0.00068 0.00024 -0.00054
Br22 0.00005 0.00023 -0.00026
Br23 0.00049 -0.00086 -0.00035
Br24 0.00127 0.00002 -0.00035
Br25 -0.00062 0.00069 0.00000
Br26 0.00051 0.00049 -0.00078
Br27 0.00166 -0.00038 0.00460
Br28 -0.00002 0.00137 0.00064
Br29 0.00165 0.00583 0.00724
Br30 0.00172 -0.00557 -0.00728
Br31 0.00026 -0.00088 -0.00130
Br32 0.00425 -0.00017 -0.00112
Ba1 -0.00022 -0.00046 0.00029
Ba2 0.00016 0.00007 0.00023
Ba3 0.00008 0.00053 0.00003
Ba4 0.00019 0.00004 0.00021

Br15 moved by -0.01500 0.00000 -0.00001
Ge1 -0.00146 0.00029 -0.00030
Ge2 -0.00048 0.00213 0.00077
Ge3 -0.01248 0.00185 0.00447
Ge4 -0.00159 0.00060 -0.00082
Ge5 0.00006 0.00197 -0.00047
Ge6 0.00030 -0.00090 0.00198
Br1 -0.00053 0.00023 0.00060
Br2 -0.00090 -0.00018 0.00087
Br3 -0.00087 0.00010 0.00068
Br4 -0.00064 -0.00020 0.00084
Br5 0.00066 -0.00027 -0.00017
Br6 0.00003 -0.00032 -0.00010
Br7 0.00040 -0.00046 -0.00033
Br8 0.00022 0.00040 -0.00066
Br9 -0.00078 -0.00096 -0.00013
Br10 0.00055 -0.00030 -0.00040
Br11 -0.00039 -0.00133 0.00113
Br12 -0.00004 -0.00156 0.00172
Br13 -0.00083 0.00015 0.00074
Br14 -0.00118 0.00119 0.00020
Br15 0.02245 -0.00499 -0.00133
Br16 0.00216 0.00025 -0.00155
Br17 0.00037 0.00046 -0.00064
Br18 0.00041 -0.00050 -0.00182
Br19 0.00094 -0.00013 -0.00041
Br20 0.00077 -0.00004 -0.00040
Br21 0.00071 0.00026 -0.00036
Br22 0.00006 0.00021 -0.00035
Br23 0.00033 -0.00083 -0.00020
Br24 0.00047 0.00000 -0.00030
Br25 -0.00064 0.00038 -0.00011
Br26 0.00045 -0.00008 -0.00065
Br27 -0.00196 0.00181 -0.00156
Br28 0.00004 -0.00049 0.00160
Br29 -0.00109 -0.00527 -0.00719
Br30 -0.00255 0.00608 0.00774
Br31 0.00048 -0.00079 -0.00139
Br32 -0.00363 0.00102 -0.00172
Ba1 -0.00022 -0.00051 0.00009
Ba2 0.00017 0.00012 0.00006
Ba3 0.00008 0.00054 -0.00013
Ba4 0.00016 0.00005 -0.00002

Br15 moved by 0.00000 0.01500 0.00000
Ge1 -0.00173 -0.00005 -0.00075
Ge2 -0.00067 0.00048 -0.00020
Ge3 -0.00351 0.11350 0.07028
Ge4 -0.00181 0.00109 -0.00202
Ge5 -0.00089 0.00041 -0.00151
Ge6 0.00018 -0.00340 0.00266
Br1 -0.00051 0.00026 0.00100
Br2 -0.00089 -0.00020 0.00113
Br3 -0.00085 0.00012 0.00093
Br4 -0.00064 -0.00023 0.00125
Br5 0.00070 -0.00035 -0.00004
Br6 0.00004 -0.00036 0.00007
Br7 0.00078 -0.00022 -0.00031
Br8 0.00051 0.00049 -0.00063
Br9 -0.00082 -0.00076 -0.00026
Br10 0.00073 -0.00015 -0.00033
Br11 0.00053 -0.00047 0.00115
Br12 0.00081 0.00060 0.00052
Br13 0.00072 0.00159 -0.00063
Br14 -0.00110 0.00149 -0.00036
Br15 0.00483 -0.13666 -0.07720
Br16 -0.00082 0.01269 -0.00046
Br17 0.00034 0.00045 -0.00029
Br18 0.00043 -0.00046 -0.00135
Br19 0.00095 -0.00015 -0.00015
Br20 0.00080 -0.00002 -0.00014
Br21 0.00070 0.00031 -0.00033
Br22 0.00001 0.00028 -0.00008
Br23 0.00038 -0.00080 0.00024
Br24 0.00097 -0.00007 0.00073
Br25 -0.00061 0.00055 0.00003
Br26 0.00043 0.00029 -0.00040
Br27 -0.00120 0.00151 -0.00013
Br28 0.00119 0.00132 0.00275
Br29 0.00302 0.00289 0.00567
Br30 -0.00313 0.00237 0.00523
Br31 0.00033 -0.00011 -0.00115
Br32 -0.00023 0.00159 -0.00229
Ba1 -0.00025 -0.00059 -0.00055
Ba2 0.00012 0.00019 -0.00060
Ba3 0.00005 0.00064 -0.00082
Ba4 0.00013 -0.00005 -0.00070

Br15 moved by 0.00000 -0.01500 0.00000
Ge1 -0.00174 0.00061 0.00034
Ge2 0.00019 0.00089 0.00085
Ge3 0.00357 -0.12168 -0.07244
Ge4 -0.00184 0.00023 0.00070
Ge5 0.00142 -0.00020 0.00218
Ge6 -0.00006 0.00227 0.00038
Br1 -0.00054 0.00018 0.00006
Br2 -0.00092 -0.00017 0.00055
Br3 -0.00090 0.00007 0.00035
Br4 -0.00067 -0.00017 0.00031
Br5 0.00069 -0.00023 -0.00028
Br6 0.00010 -0.00025 -0.00037
Br7 0.00074 -0.00072 -0.00035
Br8 0.00049 0.00038 -0.00074
Br9 -0.00083 -0.00070 -0.00020
Br10 0.00047 -0.00019 -0.00068
Br11 -0.00079 -0.00083 0.00143
Br12 -0.00103 -0.00130 0.00205
Br13 -0.00043 -0.00012 0.00140
Br14 0.00035 -0.00053 0.00193
Br15 -0.00466 0.14348 0.08088
Br16 0.00082 -0.01423 -0.00252
Br17 0.00038 0.00052 -0.00120
Br18 0.00040 -0.00054 -0.00232
Br19 0.00091 -0.00010 -0.00074
Br20 0.00075 -0.00006 -0.00073
Br21 0.00069 0.00019 -0.00057
Br22 0.00010 0.00015 -0.00054
Br23 0.00044 -0.00089 -0.00079
Br24 0.00077 0.00009 -0.00139
Br25 -0.00065 0.00053 -0.00013
Br26 0.00052 0.00013 -0.00103
Br27 0.00087 -0.00006 0.00309
Br28 -0.00114 -0.00045 -0.00045
Br29 -0.00252 -0.00231 -0.00566
Br30 0.00235 -0.00181 -0.00475
Br31 0.00041 -0.00156 -0.00155
Br32 0.00094 -0.00080 -0.00053
Ba1 -0.00018 -0.00038 0.00094
Ba2 0.00021 -0.00001 0.00090
Ba3 0.00011 0.00043 0.00072
Ba4 0.00022 0.00015 0.00090

Br15 moved by -0.00233 -0.00138 0.01475
Ge1 -0.00166 0.00017 -0.00092
Ge2 -0.00099 0.00202 -0.00018
Ge3 -0.00469 0.05575 0.05624
Ge4 -0.00176 0.00144 -0.00216
Ge5 0.00043 -0.00115 -0.00071
Ge6 0.00019 -0.00198 0.00373
Br1 -0.00051 0.00027 0.00109
Br2 -0.00087 -0.00022 0.00118
Br3 -0.00086 0.00011 0.00100
Br4 -0.00064 -0.00024 0.00134
Br5 0.00071 -0.00040 -0.00001
Br6 0.00001 -0.00042 0.00013
Br7 0.00071 -0.00026 -0.00031
Br8 0.00045 0.00033 -0.00085
Br9 -0.00082 -0.00058 -0.00013
Br10 0.00050 -0.00008 -0.00046
Br11 -0.00009 -0.00088 0.00117
Br12 0.00028 -0.00225 0.00231
Br13 -0.00104 0.00017 0.00055
Br14 0.00051 0.00000 0.00091
Br15 0.00349 -0.06430 -0.06872
Br16 0.00035 -0.00278 -0.00459
Br17 0.00038 0.00046 -0.00023
Br18 0.00041 -0.00042 -0.00124
Br19 0.00096 -0.00014 -0.00010
Br20 0.00080 -0.00001 -0.00009
Br21 0.00071 0.00029 -0.00029
Br22 0.00000 0.00026 -0.00005
Br23 0.00038 -0.00084 0.00007
Br24 0.00087 -0.00021 0.00088
Br25 -0.00055 0.00042 0.00002
Br26 0.00025 -0.00016 -0.00008
Br27 0.00277 -0.00083 0.00521
Br28 0.00030 0.00094 0.00189
Br29 0.00451 0.00671 0.00398
Br30 -0.00546 0.00811 0.00646
Br31 0.00044 -0.00070 -0.00160
Br32 -0.00051 0.00125 -0.00222
Ba1 -0.00026 -0.00060 -0.00069
Ba2 0.00009 0.00019 -0.00080
Ba3 0.00005 0.00066 -0.00097
Ba4 0.00016 -0.00009 -0.00076

Br15 moved by 0.00233 0.00138 -0.01475
Ge1 -0.00181 0.00039 0.00050
Ge2 0.00049 -0.00057 0.00082
Ge3 0.00440 -0.05979 -0.05353
Ge4 -0.00189 -0.00012 0.00082
Ge5 0.00011 0.00128 0.00137
Ge6 -0.00007 0.00082 -0.00060
Br1 -0.00054 0.00017 -0.00002
Br2 -0.00093 -0.00015 0.00050
Br3 -0.00090 0.00008 0.00029
Br4 -0.00068 -0.00015 0.00023
Br5 0.00068 -0.00018 -0.00031
Br6 0.00013 -0.00020 -0.00042
Br7 0.00081 -0.00067 -0.00034
Br8 0.00055 0.00054 -0.00051
Br9 -0.00083 -0.00088 -0.00033
Br10 0.00069 -0.00025 -0.00054
Br11 -0.00017 -0.00046 0.00139
Br12 -0.00047 0.00148 0.00028
Br13 0.00132 0.00132 0.00020
Br14 -0.00123 0.00096 0.00066
Br15 -0.00307 0.06682 0.06739
Br16 -0.00038 0.00178 0.00165
Br17 0.00034 0.00051 -0.00126
Br18 0.00042 -0.00058 -0.00241
Br19 0.00091 -0.00010 -0.00079
Br20 0.00075 -0.00007 -0.00078
Br21 0.00068 0.00021 -0.00060
Br22 0.00011 0.00017 -0.00056
Br23 0.00044 -0.00085 -0.00062
Br24 0.00086 0.00023 -0.00154
Br25 -0.00071 0.00065 -0.00012
Br26 0.00070 0.00056 -0.00134
Br27 -0.00302 0.00223 -0.00217
Br28 -0.00027 -0.00005 0.00039
Br29 -0.00404 -0.00622 -0.00390
Br30 0.00476 -0.00771 -0.00602
Br31 0.00030 -0.00097 -0.00110
Br32 0.00121 -0.00043 -0.00063
Ba1 -0.00017 -0.00037 0.00106
Ba2 0.00023 0.00000 0.00108
Ba3 0.00011 0.00041 0.00086
Ba4 0.00019 0.00018 0.00095

Br16 moved by 0.01500 0.00000 0.00001
Ge1 -0.00201 0.00027 -0.00032
Ge2 0.00008 -0.00124 -0.00053
Ge3 0.01224 -0.00357 0.00441
Ge4 -0.00207 0.00073 -0.00083
Ge5 0.00044 -0.00137 0.00084
Ge6 -0.00020 -0.00027 0.00199
Br1 -0.00052 0.00022 0.00061
Br2 -0.00090 -0.00020 0.00088
Br3 -0.00088 0.00009 0.00069
Br4 -0.00067 -0.00021 0.00086
Br5 0.00074 -0.00029 -0.00013
Br6 0.00010 -0.00033 -0.00013
Br7 0.00104 -0.00043 -0.00030
Br8 0.00086 0.00042 -0.00067
Br9 -0.00075 -0.00041 -0.00015
Br10 0.00061 -0.00001 -0.00054
Br11 -0.00018 0.00032 0.00175
Br12 0.00170 -0.00131 -0.00165
Br13 0.00089 0.00008 -0.00015
Br14 0.00053 0.00098 0.00106
Br15 -0.00194 -0.00078 -0.00095
Br16 -0.02211 0.00409 -0.00211
Br17 0.00036 0.00048 -0.00072
Br18 0.00042 -0.00048 -0.00171
Br19 0.00093 -0.00012 -0.00040
Br20 0.00078 -0.00003 -0.00039
Br21 0.00069 0.00027 -0.00050
Br22 0.00003 0.00021 -0.00020
Br23 0.00076 -0.00083 -0.00024
Br24 0.00097 -0.00001 -0.00024
Br25 -0.00060 0.00069 0.00003
Br26 0.00041 0.00042 -0.00059
Br27 -0.00015 0.00211 0.00200
Br28 0.00027 0.00112 0.00091
Br29 0.00248 -0.00551 0.00772
Br30 0.00101 0.00581 -0.00710
Br31 0.00419 -0.00144 -0.00165
Br32 0.00024 0.00037 -0.00147
Ba1 -0.00023 -0.00049 0.00008
Ba2 0.00015 0.00009 0.00002
Ba3 0.00007 0.00056 -0.00018
Ba4 0.00019 0.00002 0.00000

Br16 moved by -0.01500 0.00000 -0.00001
Ge1 -0.00147 0.00029 -0.00009
Ge2 -0.00054 0.00270 0.00118
Ge3 -0.01240 0.00089 -0.00069
Ge4 -0.00158 0.00059 -0.00050
Ge5 0.00010 0.00149 -0.00018
Ge6 0.00032 -0.00087 0.00109
Br1 -0.00053 0.00022 0.00046
Br2 -0.00091 -0.00018 0.00079
Br3 -0.00088 0.00010 0.00060
Br4 -0.00065 -0.00019 0.00071
Br5 0.00066 -0.00029 -0.00020
Br6 0.00004 -0.00029 -0.00016
Br7 0.00048 -0.00051 -0.00036
Br8 0.00014 0.00045 -0.00069
Br9 -0.00090 -0.00105 -0.00030
Br10 0.00058 -0.00032 -0.00046
Br11 -0.00009 -0.00167 0.00081
Br12 -0.00192 0.00062 0.00428
Br13 -0.00062 0.00137 0.00092
Br14 -0.00126 -0.00004 0.00052
Br15 0.00242 0.00085 -0.00085
Br16 0.02199 -0.00438 -0.00131
Br17 0.00036 0.00049 -0.00077
Br18 0.00041 -0.00052 -0.00195
Br19 0.00093 -0.00012 -0.00049
Br20 0.00077 -0.00005 -0.00048
Br21 0.00070 0.00024 -0.00040
Br22 0.00008 0.00022 -0.00042
Br23 0.00006 -0.00086 -0.00030
Br24 0.00076 0.00003 -0.00042
Br25 -0.00066 0.00038 -0.00013
Br26 0.00055 -0.00001 -0.00085
Br27 -0.00020 -0.00063 0.00098
Br28 -0.00026 -0.00025 0.00134
Br29 -0.00193 0.00615 -0.00769
Br30 -0.00185 -0.00521 0.00759
Br31 -0.00338 -0.00026 -0.00105
Br32 0.00046 0.00045 -0.00137
Ba1 -0.00021 -0.00048 0.00030
Ba2 0.00018 0.00009 0.00028
Ba3 0.00008 0.00052 0.00008
Ba4 0.00017 0.00008 0.00019

Br16 moved by 0.00000 0.01500 0.00000
Ge1 -0.00178 -0.00009 0.00034
Ge2 -0.00149 0.00088 0.00221
Ge3 -0.00359 0.11816 -0.07284
Ge4 -0.00187 0.00092 0.00068
Ge5 -0.00017 -0.00008 0.00094
Ge6 0.00019 -0.00344 0.00030
Br1 -0.00054 0.00018 0.00006
Br2 -0.00093 -0.00015 0.00053
Br3 -0.00090 0.00007 0.00036
Br4 -0.00068 -0.00016 0.00031
Br5 0.00070 -0.00029 -0.00028
Br6 0.00010 -0.00031 -0.00036
Br7 0.00076 -0.00039 -0.00038
Br8 0.00051 0.00071 -0.00072
Br9 -0.00080 -0.00063 -0.00040
Br10 0.00064 -0.00018 -0.00068
Br11 0.00114 0.00046 -0.00046
Br12 -0.00109 0.00035 0.00274
Br13 -0.00050 0.00169 0.00147
Br14 0.00008 0.00127 0.00175
Br15 -0.00053 0.01376 -0.00209
Br16 0.00434 -0.14224 0.08099
Br17 0.00034 0.00052 -0.00123
Br18 0.00038 -0.00053 -0.00228
Br19 0.00091 -0.00009 -0.00074
Br20 0.00076 -0.00006 -0.00073
Br21 0.00070 0.00028 -0.00057
Br22 0.00009 0.00023 -0.00053
Br23 0.00049 -0.00092 -0.00123
Br24 0.00083 0.00005 -0.00089
Br25 -0.00046 0.00056 -0.00013
Br26 0.00052 0.00020 -0.00077
Br27 0.00090 0.00191 0.00247
Br28 0.00064 0.00055 0.00126
Br29 -0.00246 0.00232 -0.00499
Br30 0.00237 0.00276 -0.00542
Br31 -0.00022 0.00043 -0.00045
Br32 0.00031 0.00113 -0.00160
Ba1 -0.00019 -0.00038 0.00094
Ba2 0.00017 -0.00001 0.00090
Ba3 0.00011 0.00044 0.00071
Ba4 0.00021 0.00015 0.00083

Br16 moved by 0.00000 -0.01500 0.00000
Ge1 -0.00170 0.00065 -0.00074
Ge2 0.00102 0.00048 -0.00156
Ge3 0.00313 -0.11396 0.07069
Ge4 -0.00179 0.00039 -0.00200
Ge5 0.00070 0.00027 -0.00027
Ge6 -0.00008 0.00227 0.00274
Br1 -0.00052 0.00026 0.00100
Br2 -0.00088 -0.00022 0.00114
Br3 -0.00086 0.00012 0.00092
Br4 -0.00064 -0.00023 0.00125
Br5 0.00069 -0.00029 -0.00005
Br6 0.00004 -0.00031 0.00007
Br7 0.00076 -0.00055 -0.00028
Br8 0.00048 0.00017 -0.00064
Br9 -0.00084 -0.00084 -0.00005
Br10 0.00056 -0.00016 -0.00033
Br11 -0.00144 -0.00181 0.00309
Br12 0.00090 -0.00105 -0.00019
Br13 0.00079 -0.00025 -0.00070
Br14 -0.00082 -0.00033 -0.00016
Br15 0.00098 -0.01316 0.00026
Br16 -0.00409 0.13467 -0.07849
Br17 0.00038 0.00045 -0.00027
Br18 0.00046 -0.00047 -0.00138
Br19 0.00096 -0.00015 -0.00015
Br20 0.00079 -0.00002 -0.00015
Br21 0.00069 0.00022 -0.00033
Br22 0.00002 0.00020 -0.00009
Br23 0.00033 -0.00077 0.00068
Br24 0.00091 -0.00004 0.00022
Br25 -0.00080 0.00051 0.00003
Br26 0.00044 0.00022 -0.00066
Br27 -0.00120 -0.00046 0.00052
Br28 -0.00064 0.00029 0.00100
Br29 0.00297 -0.00172 0.00503
Br30 -0.00314 -0.00218 0.00588
Br31 0.00095 -0.00207 -0.00224
Br32 0.00039 -0.00031 -0.00123
Ba1 -0.00025 -0.00059 -0.00055
Ba2 0.00016 0.00020 -0.00060
Ba3 0.00004 0.00063 -0.00080
Ba4 0.00014 -0.00006 -0.00063

Br16 moved by -0.00233 -0.00138 0.01475
Ge1 -0.00166 0.00050 -0.00101
Ge2 -0.00027 0.00247 -0.00072
Ge3 0.00102 -0.07779 0.06936
Ge4 -0.00175 -0.00006 -0.00237
Ge5 0.00119 -0.00087 -0.00044
Ge6 -0.00002 0.00127 0.00385
Br1 -0.00051 0.00028 0.00118
Br2 -0.00087 -0.00020 0.00122
Br3 -0.00085 0.00015 0.00105
Br4 -0.00064 -0.00024 0.00142
Br5 0.00070 -0.00025 -0.00001
Br6 0.00001 -0.00027 0.00016
Br7 0.00073 -0.00041 -0.00051
Br8 0.00044 0.00015 -0.00063
Br9 -0.00063 -0.00042 0.00033
Br10 0.00045 -0.00007 -0.00025
Br11 -0.00072 -0.00182 0.00235
Br12 -0.00325 0.00117 0.00536
Br13 -0.00081 0.00117 0.00042
Br14 0.00037 0.00065 0.00061
Br15 0.00072 -0.00005 -0.00379
Br16 0.00285 0.08774 -0.08490
Br17 0.00042 0.00039 -0.00005
Br18 0.00044 -0.00048 -0.00127
Br19 0.00097 -0.00017 -0.00004
Br20 0.00080 -0.00002 -0.00005
Br21 0.00071 0.00024 -0.00028
Br22 0.00000 0.00023 -0.00001
Br23 0.00029 -0.00061 0.00103
Br24 0.00088 -0.00001 0.00012
Br25 -0.00061 0.00039 -0.00013
Br26 0.00047 0.00000 -0.00056
Br27 -0.00066 0.00231 0.00233
Br28 -0.00030 0.00048 0.00103
Br29 0.00529 -0.00621 0.00509
Br30 -0.00568 -0.00826 0.00765
Br31 0.00013 -0.00173 -0.00223
Br32 0.00032 0.00016 -0.00163
Ba1 -0.00027 -0.00064 -0.00084
Ba2 0.00014 0.00026 -0.00084
Ba3 0.00004 0.00066 -0.00107
Ba4 0.00013 -0.00007 -0.00094

Br16 moved by 0.00233 0.00138 -0.01475
Ge1 -0.00181 0.00005 0.00059
Ge2 -0.00021 -0.00101 0.00138
Ge3 -0.00156 0.07989 -0.06780
Ge4 -0.00190 0.00138 0.00104
Ge5 -0.00064 0.00100 0.00109
Ge6 0.00014 -0.00243 -0.00073
Br1 -0.00055 0.00016 -0.00011
Br2 -0.00094 -0.00017 0.00045
Br3 -0.00090 0.00004 0.00023
Br4 -0.00068 -0.00015 0.00015
Br5 0.00070 -0.00033 -0.00032
Br6 0.00012 -0.00035 -0.00045
Br7 0.00079 -0.00052 -0.00014
Br8 0.00055 0.00072 -0.00073
Br9 -0.00102 -0.00103 -0.00077
Br10 0.00074 -0.00026 -0.00075
Br11 0.00043 0.00044 0.00026
Br12 0.00296 -0.00181 -0.00271
Br13 0.00107 0.00027 0.00034
Br14 -0.00109 0.00029 0.00098
Br15 -0.00024 0.00014 0.00201
Br16 -0.00250 -0.09317 0.08365
Br17 0.00031 0.00057 -0.00144
Br18 0.00040 -0.00052 -0.00239
Br19 0.00089 -0.00008 -0.00085
Br20 0.00075 -0.00006 -0.00082
Br21 0.00068 0.00026 -0.00062
Br22 0.00011 0.00021 -0.00060
Br23 0.00053 -0.00108 -0.00158
Br24 0.00085 0.00003 -0.00078
Br25 -0.00065 0.00068 0.00002
Br26 0.00049 0.00040 -0.00087
Br27 0.00032 -0.00083 0.00065
Br28 0.00031 0.00038 0.00122
Br29 -0.00487 0.00693 -0.00506
Br30 0.00504 0.00906 -0.00730
Br31 0.00059 0.00007 -0.00047
Br32 0.00038 0.00067 -0.00122
Ba1 -0.00017 -0.00033 0.00122
Ba2 0.00019 -0.00007 0.00113
Ba3 0.00012 0.00041 0.00097
Ba4 0.00022 0.00017 0.00113

Br17 moved by 0.01500 0.00000 0.00001
Ge1 -0.00165 0.00025 -0.00017
Ge2 0.00106 0.00064 0.00016
Ge3 -0.00010 -0.00089 0.00148
Ge4 -0.00212 0.00062 -0.00079
Ge5 -0.00493 -0.00015 0.00073
Ge6 0.00006 -0.00052 0.00154
Br1 -0.00036 0.00025 -0.00009
Br2 -0.00118 0.00511 0.00233
Br3 0.00363 -0.00096 -0.00076
Br4 -0.00076 0.00017 0.00145
Br5 0.00088 -0.00025 0.00005
Br6 0.00011 -0.00028 -0.00011
Br7 0.00074 -0.00045 -0.00031
Br8 0.00050 0.00042 -0.00065
Br9 0.00464 -0.00057 0.00256
Br10 0.00793 0.00024 -0.00497
Br11 -0.00026 -0.00068 0.00127
Br12 -0.00018 -0.00035 0.00128
Br13 0.00013 0.00072 0.00039
Br14 -0.00036 0.00047 0.00080
Br15 0.00023 0.00004 -0.00089
Br16 -0.00001 -0.00055 -0.00142
Br17 -0.03583 -0.00951 -0.00372
Br18 0.00234 -0.00151 -0.00198
Br19 0.00144 -0.00289 0.00447
Br20 0.00362 0.00017 -0.00168
Br21 0.00057 0.00030 -0.00055
Br22 0.00005 0.00026 -0.00050
Br23 0.00043 -0.00085 -0.00028
Br24 0.00091 0.00001 -0.00032
Br25 -0.00093 0.00036 -0.00047
Br26 0.00014 0.00037 -0.00020
Br27 0.00095 0.00082 0.00151
Br28 0.00188 0.00033 0.00129
Br29 0.00030 0.00029 0.00009
Br30 -0.00044 0.00027 0.00030
Br31 0.00038 -0.00083 -0.00139
Br32 0.00035 0.00038 -0.00141
Ba1 0.00253 -0.00049 -0.00033
Ba2 0.00413 0.00724 -0.00228
Ba3 -0.00162 0.00070 -0.00007
Ba4 0.01075 0.00132 0.00365

Br17 moved by -0.01500 0.00000 -0.00001
Ge1 -0.00183 0.00031 -0.00022
Ge2 -0.00154 0.00080 0.00045
Ge3 -0.00011 -0.00102 0.00167
Ge4 -0.00153 0.00070 -0.00052
Ge5 0.00545 0.00030 -0.00015
Ge6 0.00005 -0.00063 0.00155
Br1 -0.00069 0.00018 0.00115
Br2 -0.00066 -0.00546 -0.00065
Br3 -0.00539 0.00126 0.00208
Br4 -0.00057 -0.00056 0.00012
Br5 0.00051 -0.00033 -0.00038
Br6 0.00002 -0.00033 -0.00018
Br7 0.00078 -0.00049 -0.00035
Br8 0.00050 0.00046 -0.00071
Br9 -0.00641 -0.00086 -0.00312
Br10 -0.00661 -0.00053 0.00386
Br11 0.00000 -0.00067 0.00130
Br12 -0.00001 -0.00037 0.00128
Br13 0.00013 0.00073 0.00039
Br14 -0.00036 0.00048 0.00079
Br15 0.00025 0.00008 -0.00092
Br16 -0.00001 -0.00050 -0.00154
Br17 0.03562 0.01021 0.00216
Br18 -0.00150 0.00049 -0.00168
Br19 0.00037 0.00266 -0.00536
Br20 -0.00207 -0.00027 0.00086
Br21 0.00082 0.00020 -0.00035
Br22 0.00006 0.00017 -0.00013
Br23 0.00039 -0.00084 -0.00027
Br24 0.00082 0.00001 -0.00035
Br25 -0.00033 0.00071 0.00038
Br26 0.00081 0.00004 -0.00123
Br27 -0.00129 0.00061 0.00144
Br28 -0.00186 0.00060 0.00092
Br29 0.00027 0.00031 0.00003
Br30 -0.00041 0.00029 0.00026
Br31 0.00036 -0.00084 -0.00131
Br32 0.00035 0.00044 -0.00142
Ba1 -0.00296 -0.00046 0.00072
Ba2 -0.00378 -0.00715 0.00259
Ba3 0.00180 0.00037 -0.00003
Ba4 -0.00940 -0.00108 -0.00314

Br17 moved by 0.00000 0.01500 0.00000
Ge1 -0.00153 0.00021 -0.00020
Ge2 -0.00018 0.00037 -0.00156
Ge3 -0.00010 -0.00097 0.00176
Ge4 -0.00171 0.00063 -0.00027
Ge5 -0.00072 -0.00069 0.00044
Ge6 0.00007 -0.00054 0.00174
Br1 -0.00056 0.00157 -0.00092
Br2 0.00202 0.01113 0.00439
Br3 -0.00230 0.00469 0.00197
Br4 -0.00029 -0.00022 0.00102
Br5 0.00066 -0.00025 -0.00030
Br6 0.00004 -0.00025 -0.00018
Br7 0.00075 -0.00045 -0.00034
Br8 0.00048 0.00040 -0.00066
Br9 -0.00078 0.00013 -0.00038
Br10 0.00169 0.00021 -0.00077
Br11 -0.00015 -0.00023 0.00177
Br12 -0.00007 -0.00069 0.00162
Br13 0.00011 0.00072 0.00035
Br14 -0.00032 0.00047 0.00073
Br15 0.00026 0.00002 -0.00093
Br16 -0.00002 -0.00049 -0.00157
Br17 -0.00923 -0.04636 0.01008
Br18 0.00144 -0.00064 -0.00188
Br19 -0.00199 0.00117 -0.00584
Br20 0.00148 -0.00096 -0.00106
Br21 0.00059 0.00030 -0.00051
Br22 0.00009 0.00021 0.00001
Br23 0.00040 -0.00094 -0.00039
Br24 0.00084 0.00010 -0.00045
Br25 -0.00088 0.00106 0.00096
Br26 0.00043 0.00043 0.00016
Br27 0.00001 -0.00033 0.00038
Br28 0.00016 0.00136 0.00044
Br29 0.00025 0.00030 0.00002
Br30 -0.00040 0.00028 0.00026
Br31 0.00036 -0.00087 -0.00144
Br32 0.00032 0.00044 -0.00144
Ba1 -0.00010 0.00219 0.00298
Ba2 0.00912 0.02444 -0.00911
Ba3 -0.00055 -0.00087 -0.00037
Ba4 0.00032 0.00291 -0.00053

Br17 moved by 0.00000 -0.01500 0.00000
Ge1 -0.00195 0.00034 -0.00020
Ge2 -0.00030 0.00107 0.00222
Ge3 -0.00011 -0.00093 0.00137
Ge4 -0.00194 0.00069 -0.00106
Ge5 0.00126 0.00077 0.00021
Ge6 0.00005 -0.00061 0.00133
Br1 -0.00049 -0.00115 0.00202
Br2 -0.00367 -0.01124 -0.00260
Br3 0.00044 -0.00452 -0.00067
Br4 -0.00103 -0.00018 0.00054
Br5 0.00073 -0.00034 -0.00003
Br6 0.00009 -0.00037 -0.00011
Br7 0.00077 -0.00049 -0.00032
Br8 0.00052 0.00047 -0.00070
Br9 -0.00087 -0.00157 -0.00008
Br10 -0.00051 -0.00053 -0.00021
Br11 -0.00011 -0.00112 0.00079
Br12 -0.00012 -0.00003 0.00093
Br13 0.00015 0.00073 0.00044
Br14 -0.00040 0.00048 0.00087
Br15 0.00022 0.00010 -0.00087
Br16 -0.00001 -0.00056 -0.00139
Br17 0.01050 0.04844 -0.01247
Br18 -0.00062 -0.00034 -0.00179
Br19 0.00386 -0.00137 0.00497
Br20 0.00008 0.00090 0.00017
Br21 0.00080 0.00020 -0.00039
Br22 0.00002 0.00022 -0.00063
Br23 0.00042 -0.00075 -0.00016
Br24 0.00089 -0.00009 -0.00021
Br25 -0.00037 -0.00001 -0.00108
Br26 0.00053 -0.00004 -0.00161
Br27 -0.00034 0.00180 0.00259
Br28 -0.00014 -0.00049 0.00183
Br29 0.00032 0.00030 0.00011
Br30 -0.00045 0.00028 0.00032
Br31 0.00038 -0.00080 -0.00126
Br32 0.00038 0.00037 -0.00140
Ba1 -0.00036 -0.00309 -0.00247
Ba2 -0.00937 -0.02567 0.01001
Ba3 0.00072 0.00193 0.00025
Ba4 0.00003 -0.00281 0.00073

Br17 moved by -0.00233 -0.00138 0.01475
Ge1 -0.00136 0.00029 -0.00258
Ge2 -0.00086 0.00022 0.00013
Ge3 -0.00008 -0.00089 -0.00080
Ge4 -0.00202 0.00068 -0.00289
Ge5 0.00211 -0.00219 -0.00116
Ge6 0.00007 -0.00066 -0.00089
Br1 -0.00116 0.00155 0.00076
Br2 0.00023 0.00069 -0.00100
Br3 -0.00278 0.00044 -0.00035
Br4 0.00000 -0.00001 0.00092
Br5 0.00087 -0.00035 0.00033
Br6 -0.00004 -0.00038 0.00032
Br7 0.00075 -0.00007 0.00031
Br8 0.00046 0.00002 -0.00006
Br9 0.00065 -0.00047 0.00259
Br10 -0.00436 0.00024 0.00322
Br11 -0.00006 -0.00100 0.00093
Br12 -0.00006 -0.00004 0.00087
Br13 0.00047 0.00076 0.00096
Br14 -0.00072 0.00047 0.00141
Br15 0.00013 0.00052 -0.00036
Br16 0.00001 -0.00100 -0.00082
Br17 0.00396 0.01747 -0.04414
Br18 -0.00014 -0.00027 -0.00431
Br19 0.00657 -0.00603 0.00741
Br20 -0.00169 -0.00108 0.00023
Br21 0.00077 0.00025 -0.00004
Br22 -0.00020 0.00012 0.00073
Br23 0.00043 -0.00045 0.00034
Br24 0.00091 -0.00040 0.00031
Br25 -0.00031 0.00116 0.00089
Br26 0.00046 0.00060 -0.00086
Br27 -0.00056 0.00257 0.00307
Br28 -0.00029 -0.00211 0.00395
Br29 0.00064 0.00029 0.00067
Br30 -0.00076 0.00028 0.00085
Br31 0.00029 -0.00038 -0.00064
Br32 0.00044 -0.00003 -0.00086
Ba1 -0.00178 0.00148 0.01284
Ba2 -0.00402 -0.01402 0.01001
Ba3 -0.00036 0.00163 0.00101
Ba4 0.00338 0.00014 0.00672

Br17 moved by 0.00233 0.00138 -0.01475
Ge1 -0.00211 0.00026 0.00219
Ge2 0.00038 0.00123 0.00048
Ge3 -0.00013 -0.00102 0.00395
Ge4 -0.00164 0.00063 0.00158
Ge5 -0.00160 0.00235 0.00181
Ge6 0.00004 -0.00048 0.00398
Br1 0.00010 -0.00108 0.00028
Br2 -0.00206 -0.00110 0.00264
Br3 0.00102 -0.00026 0.00162
Br4 -0.00131 -0.00038 0.00063
Br5 0.00052 -0.00023 -0.00066
Br6 0.00017 -0.00024 -0.00062
Br7 0.00077 -0.00087 -0.00097
Br8 0.00054 0.00085 -0.00131
Br9 -0.00235 -0.00096 -0.00312
Br10 0.00574 -0.00054 -0.00438
Br11 -0.00021 -0.00035 0.00164
Br12 -0.00012 -0.00069 0.00170
Br13 -0.00021 0.00070 -0.00018
Br14 0.00001 0.00048 0.00018
Br15 0.00035 -0.00040 -0.00144
Br16 -0.00004 -0.00005 -0.00214
Br17 -0.00324 -0.01647 0.04209
Br18 0.00097 -0.00071 0.00066
Br19 -0.00457 0.00565 -0.00812
Br20 0.00320 0.00098 -0.00109
Br21 0.00062 0.00026 -0.00086
Br22 0.00031 0.00030 -0.00135
Br23 0.00039 -0.00125 -0.00089
Br24 0.00082 0.00042 -0.00098
Br25 -0.00095 -0.00010 -0.00100
Br26 0.00049 -0.00020 -0.00057
Br27 0.00023 -0.00114 -0.00013
Br28 0.00032 0.00304 -0.00176
Br29 -0.00007 0.00031 -0.00055
Br30 -0.00009 0.00029 -0.00028
Br31 0.00045 -0.00129 -0.00206
Br32 0.00027 0.00085 -0.00198
Ba1 0.00123 -0.00209 -0.01165
Ba2 0.00425 0.01388 -0.00973
Ba3 0.00052 -0.00056 -0.00108
Ba4 -0.00301 -0.00003 -0.00656

Br18 moved by 0.01500 0.00000 0.00001
Ge1 -0.00203 0.00032 -0.00038
Ge2 -0.00532 0.00032 0.00096
Ge3 -0.00010 -0.00091 0.00152
Ge4 -0.00174 0.00068 -0.00067
Ge5 0.00163 0.00019 0.00022
Ge6 0.00006 -0.00051 0.00140
Br1 -0.00063 -0.00015 0.00123
Br2 0.00359 0.00081 -0.00056
Br3 -0.00117 -0.00517 0.00214
Br4 -0.00049 -0.00023 0.00017
Br5 0.00058 -0.00034 -0.00026
Br6 0.00006 -0.00036 -0.00033
Br7 0.00081 -0.00046 -0.00030
Br8 0.00052 0.00044 -0.00068
Br9 -0.00112 -0.00056 -0.00065
Br10 0.00026 -0.00038 0.00008
Br11 0.00168 -0.00041 0.00138
Br12 0.00101 -0.00054 0.00151
Br13 0.00015 0.00072 0.00043
Br14 -0.00038 0.00047 0.00083
Br15 0.00024 0.00007 -0.00091
Br16 -0.00001 -0.00057 -0.00146
Br17 0.00228 0.00152 -0.00091
Br18 -0.03559 0.00967 -0.00530
Br19 0.00376 -0.00030 -0.00166
Br20 0.00128 0.00273 0.00446
Br21 0.00088 0.00021 -0.00023
Br22 0.00010 0.00019 -0.00026
Br23 0.00041 -0.00082 -0.00024
Br24 0.00085 -0.00001 -0.00031
Br25 0.00471 0.00054 0.00251
Br26 0.00745 0.00002 -0.00511
Br27 -0.00025 0.00070 0.00147
Br28 -0.00013 0.00044 0.00111
Br29 0.00029 0.00030 0.00007
Br30 -0.00043 0.00028 0.00030
Br31 0.00036 -0.00084 -0.00132
Br32 0.00037 0.00038 -0.00134
Ba1 -0.00192 -0.00065 0.00015
Ba2 0.01093 -0.00119 0.00387
Ba3 0.00286 0.00057 -0.00062
Ba4 0.00419 -0.00716 -0.00231

Br18 moved by -0.01500 0.00000 -0.00001
Ge1 -0.00144 0.00024 -0.00002
Ge2 0.00484 0.00110 -0.00040
Ge3 -0.00011 -0.00099 0.00163
Ge4 -0.00192 0.00063 -0.00064
Ge5 -0.00110 -0.00006 0.00042
Ge6 0.00005 -0.00064 0.00168
Br1 -0.00044 0.00059 -0.00015
Br2 -0.00541 -0.00129 0.00226
Br3 -0.00062 0.00535 -0.00086
Br4 -0.00082 -0.00015 0.00138
Br5 0.00082 -0.00024 -0.00007
Br6 0.00007 -0.00026 0.00003
Br7 0.00071 -0.00048 -0.00036
Br8 0.00047 0.00044 -0.00069
Br9 -0.00052 -0.00090 0.00020
Br10 0.00094 0.00004 -0.00107
Br11 -0.00194 -0.00099 0.00114
Br12 -0.00120 -0.00015 0.00103
Br13 0.00011 0.00074 0.00035
Br14 -0.00034 0.00048 0.00077
Br15 0.00024 0.00005 -0.00090
Br16 -0.00002 -0.00048 -0.00150
Br17 -0.00155 -0.00053 -0.00057
Br18 0.03550 -0.01041 0.00156
Br19 -0.00189 0.00009 0.00082
Br20 0.00022 -0.00282 -0.00534
Br21 0.00051 0.00029 -0.00067
Br22 0.00001 0.00024 -0.00036
Br23 0.00041 -0.00088 -0.00032
Br24 0.00089 0.00003 -0.00037
Br25 -0.00610 0.00050 -0.00272
Br26 -0.00638 0.00035 0.00357
Br27 -0.00008 0.00077 0.00150
Br28 0.00015 0.00043 0.00114
Br29 0.00028 0.00030 0.00005
Br30 -0.00042 0.00029 0.00027
Br31 0.00038 -0.00082 -0.00137
Br32 0.00034 0.00043 -0.00150
Ba1 0.00150 -0.00031 0.00023
Ba2 -0.00960 0.00123 -0.00326
Ba3 -0.00270 0.00048 0.00053
Ba4 -0.00382 0.00735 0.00253

Br18 moved by 0.00000 0.01500 0.00000
Ge1 -0.00186 0.00025 -0.00060
Ge2 0.00081 0.00022 0.00013
Ge3 -0.00010 -0.00098 0.00136
Ge4 -0.00204 0.00059 -0.00066
Ge5 0.00010 -0.00029 0.00229
Ge6 0.00007 -0.00056 0.00135
Br1 -0.00090 0.00020 0.00029
Br2 0.00038 0.00441 -0.00046
Br3 -0.00362 0.01112 -0.00284
Br4 -0.00062 0.00117 0.00226
Br5 0.00080 -0.00024 -0.00010
Br6 0.00003 -0.00031 -0.00047
Br7 0.00078 -0.00038 -0.00021
Br8 0.00050 0.00034 -0.00056
Br9 -0.00056 -0.00022 -0.00123
Br10 0.00062 0.00018 -0.00150
Br11 -0.00046 0.00027 0.00205
Br12 -0.00008 -0.00141 0.00235
Br13 0.00017 0.00073 0.00045
Br14 -0.00038 0.00047 0.00083
Br15 0.00024 0.00010 -0.00082
Br16 0.00001 -0.00056 -0.00146
Br17 -0.00064 0.00033 -0.00070
Br18 0.01075 -0.04836 -0.01359
Br19 0.00024 -0.00107 0.00016
Br20 0.00368 0.00120 0.00493
Br21 0.00073 0.00029 -0.00032
Br22 0.00008 0.00027 -0.00027
Br23 0.00043 -0.00088 -0.00030
Br24 0.00088 0.00003 -0.00033
Br25 -0.00066 0.00148 0.00013
Br26 -0.00071 0.00029 -0.00032
Br27 -0.00012 0.00040 0.00113
Br28 -0.00002 0.00089 0.00063
Br29 0.00030 0.00030 0.00011
Br30 -0.00046 0.00028 0.00036
Br31 0.00034 -0.00079 -0.00133
Br32 0.00033 0.00037 -0.00134
Ba1 0.00043 -0.00188 0.00050
Ba2 -0.00002 0.00295 0.00076
Ba3 -0.00008 0.00313 -0.00260
Ba4 -0.00939 0.02565 0.00994

Br18 moved by 0.00000 -0.01500 0.00000
Ge1 -0.00162 0.00031 0.00019
Ge2 -0.00128 0.00126 0.00049
Ge3 -0.00011 -0.00092 0.00178
Ge4 -0.00161 0.00072 -0.00066
Ge5 0.00042 0.00041 -0.00161
Ge6 0.00004 -0.00059 0.00172
Br1 -0.00016 0.00025 0.00078
Br2 -0.00229 -0.00476 0.00216
Br3 0.00202 -0.01119 0.00424
Br4 -0.00069 -0.00154 -0.00066
Br5 0.00060 -0.00034 -0.00023
Br6 0.00010 -0.00031 0.00018
Br7 0.00074 -0.00056 -0.00045
Br8 0.00049 0.00053 -0.00080
Br9 -0.00108 -0.00122 0.00076
Br10 0.00058 -0.00050 0.00048
Br11 0.00020 -0.00161 0.00053
Br12 -0.00010 0.00069 0.00020
Br13 0.00009 0.00073 0.00034
Br14 -0.00034 0.00048 0.00077
Br15 0.00024 0.00002 -0.00098
Br16 -0.00003 -0.00050 -0.00150
Br17 0.00135 0.00062 -0.00080
Br18 -0.00937 0.04624 0.00904
Br19 0.00163 0.00080 -0.00106
Br20 -0.00213 -0.00133 -0.00578
Br21 0.00066 0.00021 -0.00058
Br22 0.00003 0.00016 -0.00035
Br23 0.00039 -0.00082 -0.00025
Br24 0.00085 -0.00001 -0.00034
Br25 -0.00060 -0.00042 -0.00024
Br26 0.00166 0.00010 -0.00109
Br27 -0.00022 0.00107 0.00183
Br28 0.00004 -0.00001 0.00162
Br29 0.00027 0.00030 0.00002
Br30 -0.00039 0.00028 0.00022
Br31 0.00040 -0.00087 -0.00136
Br32 0.00037 0.00044 -0.00149
Ba1 -0.00086 0.00092 -0.00012
Ba2 0.00035 -0.00277 -0.00047
Ba3 0.00020 -0.00212 0.00263
Ba4 0.00916 -0.02414 -0.00914

Br18 moved by -0.00233 -0.00138 0.01475
Ge1 -0.00191 0.00026 -0.00234
Ge2 0.00125 0.00323 -0.00123
Ge3 -0.00014 -0.00102 -0.00075
Ge4 -0.00141 0.00065 -0.00301
Ge5 -0.00026 0.00063 -0.00029
Ge6 0.00004 -0.00052 -0.00079
Br1 0.00019 0.00004 0.00070
Br2 -0.00304 -0.00136 0.00010
Br3 0.00080 -0.00286 -0.00054
Br4 -0.00129 -0.00177 0.00074
Br5 0.00076 -0.00030 0.00023
Br6 -0.00018 -0.00022 0.00094
Br7 0.00080 -0.00008 0.00028
Br8 0.00051 0.00006 -0.00010
Br9 -0.00056 -0.00144 0.00087
Br10 0.00058 -0.00071 -0.00034
Br11 -0.00074 0.00160 0.00396
Br12 -0.00003 -0.00192 0.00259
Br13 0.00048 0.00075 0.00098
Br14 -0.00068 0.00046 0.00136
Br15 0.00023 0.00053 -0.00028
Br16 0.00010 -0.00096 -0.00094
Br17 0.00001 0.00029 -0.00323
Br18 0.00167 -0.00868 -0.04258
Br19 -0.00137 0.00107 0.00008
Br20 0.00582 0.00560 0.00637
Br21 0.00086 0.00030 0.00002
Br22 -0.00005 0.00028 0.00014
Br23 0.00037 -0.00043 0.00034
Br24 0.00085 -0.00039 0.00030
Br25 0.00082 0.00008 0.00263
Br26 -0.00390 -0.00031 0.00286
Br27 -0.00016 0.00048 0.00114
Br28 0.00007 0.00067 0.00087
Br29 0.00061 0.00030 0.00061
Br30 -0.00078 0.00029 0.00089
Br31 0.00029 -0.00040 -0.00081
Br32 0.00041 -0.00005 -0.00078
Ba1 -0.00077 -0.00131 0.00120
Ba2 0.00351 -0.00052 0.00665
Ba3 -0.00145 -0.00183 0.01294
Ba4 -0.00232 0.00951 0.00822

Br18 moved by 0.00233 0.00138 -0.01475
Ge1 -0.00157 0.00030 0.00194
Ge2 -0.00174 -0.00184 0.00187
Ge3 -0.00007 -0.00089 0.00389
Ge4 -0.00224 0.00066 0.00170
Ge5 0.00079 -0.00051 0.00094
Ge6 0.00007 -0.00063 0.00388
Br1 -0.00123 0.00040 0.00035
Br2 0.00122 0.00098 0.00157
Br3 -0.00256 0.00307 0.00179
Br4 -0.00003 0.00134 0.00079
Br5 0.00064 -0.00028 -0.00056
Br6 0.00031 -0.00040 -0.00123
Br7 0.00072 -0.00086 -0.00094
Br8 0.00049 0.00081 -0.00127
Br9 -0.00108 0.00000 -0.00133
Br10 0.00061 0.00038 -0.00066
Br11 0.00050 -0.00299 -0.00144
Br12 -0.00015 0.00122 -0.00005
Br13 -0.00022 0.00071 -0.00020
Br14 -0.00004 0.00049 0.00024
Br15 0.00025 -0.00041 -0.00152
Br16 -0.00013 -0.00009 -0.00201
Br17 0.00071 0.00067 0.00175
Br18 -0.00086 0.00800 0.03829
Br19 0.00319 -0.00130 -0.00096
Br20 -0.00417 -0.00556 -0.00712
Br21 0.00053 0.00020 -0.00092
Br22 0.00016 0.00015 -0.00077
Br23 0.00045 -0.00126 -0.00089
Br24 0.00089 0.00041 -0.00097
Br25 -0.00213 0.00097 -0.00279
Br26 0.00501 0.00068 -0.00443
Br27 -0.00018 0.00099 0.00183
Br28 -0.00005 0.00020 0.00138
Br29 -0.00004 0.00030 -0.00049
Br30 -0.00007 0.00027 -0.00032
Br31 0.00045 -0.00127 -0.00189
Br32 0.00029 0.00086 -0.00205
Ba1 0.00034 0.00034 -0.00078
Ba2 -0.00316 0.00069 -0.00639
Ba3 0.00148 0.00252 -0.01213
Ba4 0.00265 -0.00934 -0.00809

Br19 moved by 0.01500 0.00000 0.00001
Ge1 -0.00242 0.00021 0.00010
Ge2 0.00003 0.00062 0.00018
Ge3 -0.00010 -0.00094 0.00145
Ge4 -0.00124 0.00082 -0.00143
Ge5 0.00009 -0.00006 0.00039
Ge6 0.00006 -0.00059 0.00143
Br1 0.00395 0.00154 -0.00079
Br2 -0.00271 -0.00038 0.00048
Br3 0.00169 0.00037 0.00020
Br4 -0.00095 0.00261 0.00218
Br5 0.00038 -0.00037 0.00008
Br6 -0.00026 -0.00021 0.00055
Br7 0.00086 -0.00050 -0.00036
Br8 0.00054 0.00042 -0.00065
Br9 -0.00123 -0.00054 -0.00061
Br10 0.00096 -0.00005 -0.00104
Br11 -0.00013 -0.00076 0.00119
Br12 -0.00012 -0.00030 0.00123
Br13 0.00014 0.00073 0.00043
Br14 -0.00038 0.00048 0.00083
Br15 0.00023 0.00008 -0.00087
Br16 -0.00001 -0.00055 -0.00144
Br17 0.00092 -0.00244 0.00473
Br18 0.00325 -0.00119 -0.00378
Br19 -0.04269 0.01010 -0.00545
Br20 0.00883 0.00074 -0.00042
Br21 0.00063 0.00027 -0.00068
Br22 0.00063 0.00019 -0.00109
Br23 0.00038 -0.00084 -0.00023
Br24 0.00077 0.00001 -0.00034
Br25 -0.00049 0.00062 0.00014
Br26 0.00026 0.00039 -0.00002
Br27 -0.00015 0.00088 0.00161
Br28 0.00006 0.00026 0.00131
Br29 0.00031 0.00030 0.00009
Br30 -0.00044 0.00028 0.00031
Br31 0.00037 -0.00081 -0.00131
Br32 0.00036 0.00039 -0.00139
Ba1 0.00373 -0.00418 0.00081
Ba2 0.00555 0.00227 0.00591
Ba3 0.01326 -0.01240 0.00000
Ba4 0.00508 0.00252 -0.00371

Br19 moved by -0.01500 0.00000 -0.00001
Ge1 -0.00107 0.00035 -0.00051
Ge2 -0.00052 0.00083 0.00046
Ge3 -0.00011 -0.00096 0.00169
Ge4 -0.00239 0.00050 0.00012
Ge5 0.00044 0.00018 0.00028
Ge6 0.00006 -0.00056 0.00165
Br1 -0.00505 -0.00116 0.00189
Br2 0.00090 0.00004 0.00121
Br3 -0.00345 -0.00019 0.00107
Br4 -0.00041 -0.00303 -0.00061
Br5 0.00101 -0.00020 -0.00044
Br6 0.00039 -0.00041 -0.00084
Br7 0.00066 -0.00044 -0.00030
Br8 0.00045 0.00045 -0.00072
Br9 -0.00042 -0.00092 0.00016
Br10 0.00024 -0.00028 0.00003
Br11 -0.00013 -0.00059 0.00137
Br12 -0.00007 -0.00042 0.00133
Br13 0.00012 0.00073 0.00036
Br14 -0.00034 0.00047 0.00077
Br15 0.00025 0.00004 -0.00093
Br16 -0.00001 -0.00050 -0.00152
Br17 -0.00015 0.00342 -0.00623
Br18 -0.00241 0.00020 0.00009
Br19 0.04431 -0.00986 0.00515
Br20 -0.00729 -0.00080 -0.00048
Br21 0.00076 0.00023 -0.00022
Br22 -0.00051 0.00025 0.00047
Br23 0.00044 -0.00086 -0.00032
Br24 0.00096 0.00001 -0.00033
Br25 -0.00076 0.00045 -0.00024
Br26 0.00070 0.00002 -0.00142
Br27 -0.00019 0.00058 0.00136
Br28 -0.00004 0.00061 0.00094
Br29 0.00026 0.00030 0.00004
Br30 -0.00040 0.00028 0.00026
Br31 0.00037 -0.00086 -0.00138
Br32 0.00035 0.00043 -0.00144
Ba1 -0.00431 0.00346 -0.00044
Ba2 -0.00558 -0.00231 -0.00597
Ba3 -0.01250 0.01279 -0.00010
Ba4 -0.00456 -0.00224 0.00372

Br19 moved by 0.00000 0.01500 0.00000
Ge1 -0.00102 0.00025 -0.00094
Ge2 -0.00012 0.00083 -0.00003
Ge3 -0.00012 -0.00096 0.00166
Ge4 -0.00098 0.00063 0.00027
Ge5 0.00024 0.00021 0.00077
Ge6 0.00004 -0.00057 0.00168
Br1 0.00053 0.00482 -0.00005
Br2 -0.00112 0.00531 0.00261
Br3 -0.00118 0.00237 0.00115
Br4 0.00467 0.01108 0.00362
Br5 0.00046 0.00047 -0.00243
Br6 0.00007 -0.00017 -0.00045
Br7 0.00067 -0.00020 -0.00005
Br8 0.00045 0.00020 -0.00043
Br9 -0.00044 -0.00095 0.00002
Br10 0.00027 -0.00030 -0.00059
Br11 -0.00017 -0.00052 0.00144
Br12 -0.00009 -0.00051 0.00141
Br13 0.00013 0.00073 0.00034
Br14 -0.00034 0.00048 0.00073
Br15 0.00025 0.00004 -0.00093
Br16 -0.00001 -0.00050 -0.00152
Br17 -0.00241 0.00173 -0.00702
Br18 0.00021 -0.00143 -0.00074
Br19 0.01075 -0.05181 0.00297
Br20 0.00001 -0.00153 -0.00060
Br21 0.00047 0.00040 -0.00056
Br22 -0.00037 0.00037 0.00030
Br23 0.00035 -0.00113 -0.00056
Br24 0.00072 0.00032 -0.00065
Br25 -0.00068 0.00048 -0.00010
Br26 0.00045 0.00011 -0.00047
Br27 -0.00019 0.00050 0.00128
Br28 -0.00004 0.00072 0.00083
Br29 0.00026 0.00031 0.00007
Br30 -0.00039 0.00028 0.00029
Br31 0.00037 -0.00085 -0.00138
Br32 0.00035 0.00043 -0.00144
Ba1 -0.00577 0.00698 -0.00035
Ba2 0.00268 0.00491 0.00328
Ba3 -0.01181 0.01151 0.00086
Ba4 0.00287 0.00495 -0.00430

Br19 moved by 0.00000 -0.01500 0.00000
Ge1 -0.00246 0.00030 0.00054
Ge2 -0.00036 0.00062 0.00067
Ge3 -0.00009 -0.00094 0.00147
Ge4 -0.00266 0.00068 -0.00158
Ge5 0.00029 -0.00009 -0.00011
Ge6 0.00007 -0.00058 0.00139
Br1 -0.00163 -0.00438 0.00116
Br2 -0.00068 -0.00579 -0.00101
Br3 -0.00058 -0.00218 0.00011
Br4 -0.00584 -0.01122 -0.00195
Br5 0.00093 -0.00106 0.00212
Br6 0.00006 -0.00045 0.00016
Br7 0.00085 -0.00074 -0.00061
Br8 0.00055 0.00067 -0.00093
Br9 -0.00121 -0.00051 -0.00047
Br10 0.00093 -0.00003 -0.00041
Br11 -0.00010 -0.00083 0.00112
Br12 -0.00010 -0.00021 0.00115
Br13 0.00014 0.00073 0.00045
Br14 -0.00038 0.00047 0.00087
Br15 0.00023 0.00009 -0.00088
Br16 -0.00002 -0.00055 -0.00143
Br17 0.00313 -0.00081 0.00550
Br18 0.00060 0.00044 -0.00291
Br19 -0.00922 0.05113 -0.00360
Br20 0.00154 0.00143 -0.00028
Br21 0.00092 0.00011 -0.00034
Br22 0.00048 0.00007 -0.00091
Br23 0.00047 -0.00056 0.00001
Br24 0.00101 -0.00031 -0.00002
Br25 -0.00058 0.00059 0.00000
Br26 0.00051 0.00030 -0.00096
Br27 -0.00015 0.00096 0.00168
Br28 0.00006 0.00016 0.00141
Br29 0.00031 0.00030 0.00006
Br30 -0.00045 0.00028 0.00028
Br31 0.00037 -0.00081 -0.00131
Br32 0.00036 0.00039 -0.00140
Ba1 0.00487 -0.00730 0.00074
Ba2 -0.00248 -0.00478 -0.00307
Ba3 0.01261 -0.01092 -0.00096
Ba4 -0.00231 -0.00465 0.00426

Br19 moved by -0.00233 -0.00138 0.01475
Ge1 -0.00062 0.00056 -0.00127
Ge2 -0.00014 0.00076 -0.00079
Ge3 -0.00010 -0.00095 0.00011
Ge4 -0.00388 0.00048 -0.00259
Ge5 0.00030 -0.00002 -0.00104
Ge6 0.00008 -0.00058 0.00006
Br1 -0.00273 -0.00172 -0.00029
Br2 -0.00096 0.00111 -0.00006
Br3 -0.00167 -0.00067 -0.00109
Br4 0.00036 0.00177 -0.00097
Br5 0.00147 -0.00185 0.00436
Br6 0.00015 -0.00032 -0.00003
Br7 0.00057 -0.00034 0.00002
Br8 0.00043 0.00035 -0.00053
Br9 -0.00124 -0.00053 -0.00044
Br10 0.00085 -0.00009 -0.00027
Br11 -0.00020 -0.00039 0.00163
Br12 -0.00006 -0.00061 0.00159
Br13 0.00034 0.00075 0.00075
Br14 -0.00057 0.00047 0.00118
Br15 0.00020 0.00035 -0.00054
Br16 0.00003 -0.00081 -0.00110
Br17 0.00530 -0.00443 0.00692
Br18 -0.00120 0.00029 -0.00126
Br19 0.00164 0.00615 -0.03138
Br20 -0.00038 0.00013 -0.00216
Br21 0.00062 0.00012 -0.00032
Br22 -0.00092 0.00019 0.00060
Br23 0.00055 -0.00059 0.00005
Br24 0.00121 -0.00040 0.00025
Br25 -0.00061 0.00049 0.00003
Br26 0.00036 0.00009 -0.00049
Br27 -0.00017 0.00117 0.00196
Br28 0.00012 -0.00005 0.00167
Br29 0.00050 0.00029 0.00042
Br30 -0.00065 0.00028 0.00062
Br31 0.00032 -0.00055 -0.00097
Br32 0.00039 0.00012 -0.00105
Ba1 0.00061 -0.00166 0.00387
Ba2 0.00515 0.00255 0.00914
Ba3 -0.00169 0.00244 0.00311
Ba4 -0.00374 -0.00434 0.01029

Br19 moved by 0.00233 0.00138 -0.01475
Ge1 -0.00284 0.00000 0.00086
Ge2 -0.00034 0.00068 0.00142
Ge3 -0.00011 -0.00096 0.00302
Ge4 0.00020 0.00083 0.00127
Ge5 0.00023 0.00013 0.00170
Ge6 0.00004 -0.00057 0.00301
Br1 0.00165 0.00213 0.00134
Br2 -0.00085 -0.00148 0.00175
Br3 -0.00007 0.00087 0.00238
Br4 -0.00169 -0.00219 0.00250
Br5 -0.00008 0.00119 -0.00453
Br6 -0.00001 -0.00030 -0.00026
Br7 0.00095 -0.00060 -0.00068
Br8 0.00056 0.00053 -0.00084
Br9 -0.00040 -0.00093 -0.00001
Br10 0.00034 -0.00024 -0.00073
Br11 -0.00007 -0.00096 0.00093
Br12 -0.00013 -0.00012 0.00097
Br13 -0.00008 0.00071 0.00004
Br14 -0.00015 0.00048 0.00041
Br15 0.00028 -0.00023 -0.00127
Br16 -0.00005 -0.00024 -0.00186
Br17 -0.00471 0.00552 -0.00860
Br18 0.00207 -0.00130 -0.00243
Br19 0.00032 -0.00667 0.03088
Br20 0.00194 -0.00022 0.00128
Br21 0.00077 0.00038 -0.00058
Br22 0.00101 0.00025 -0.00120
Br23 0.00028 -0.00110 -0.00060
Br24 0.00053 0.00041 -0.00091
Br25 -0.00065 0.00058 -0.00012
Br26 0.00060 0.00032 -0.00094
Br27 -0.00017 0.00029 0.00100
Br28 -0.00010 0.00093 0.00057
Br29 0.00007 0.00031 -0.00029
Br30 -0.00020 0.00028 -0.00005
Br31 0.00041 -0.00111 -0.00172
Br32 0.00031 0.00069 -0.00178
Ba1 -0.00101 0.00064 -0.00345
Ba2 -0.00503 -0.00247 -0.00894
Ba3 0.00175 -0.00128 -0.00317
Ba4 0.00442 0.00479 -0.01041

Br20 moved by 0.01500 0.00000 0.00001
Ge1 -0.00116 0.00011 -0.00097
Ge2 -0.00042 0.00083 0.00037
Ge3 -0.00011 -0.00096 0.00146
Ge4 -0.00250 0.00073 -0.00035
Ge5 0.00053 0.00017 0.00018
Ge6 0.00006 -0.00056 0.00142
Br1 -0.00081 -0.00262 0.00193
Br2 0.00166 -0.00049 0.00040
Br3 -0.00268 0.00030 0.00028
Br4 0.00382 -0.00151 -0.00054
Br5 0.00063 -0.00031 -0.00040
Br6 0.00064 -0.00028 -0.00093
Br7 0.00066 -0.00047 -0.00033
Br8 0.00047 0.00042 -0.00064
Br9 -0.00069 -0.00081 -0.00004
Br10 0.00036 -0.00033 0.00023
Br11 -0.00011 -0.00050 0.00146
Br12 -0.00004 -0.00051 0.00141
Br13 0.00015 0.00073 0.00042
Br14 -0.00038 0.00047 0.00083
Br15 0.00024 0.00009 -0.00087
Br16 -0.00001 -0.00054 -0.00146
Br17 0.00321 0.00118 -0.00273
Br18 0.00097 0.00241 0.00361
Br19 0.00899 -0.00090 -0.00043
Br20 -0.04275 -0.01010 -0.00548
Br21 0.00038 0.00033 -0.00020
Br22 -0.00027 0.00012 0.00039
Br23 0.00046 -0.00083 -0.00024
Br24 0.00096 0.00004 -0.00036
Br25 -0.00104 0.00036 -0.00045
Br26 0.00083 0.00006 -0.00124
Br27 -0.00019 0.00066 0.00143
Br28 0.00000 0.00053 0.00103
Br29 0.00030 0.00030 0.00010
Br30 -0.00044 0.00028 0.00031
Br31 0.00036 -0.00081 -0.00132
Br32 0.00035 0.00038 -0.00138
Ba1 0.01285 0.01235 0.00023
Ba2 0.00504 -0.00235 -0.00363
Ba3 0.00403 0.00421 0.00058
Ba4 0.00562 -0.00217 0.00591

Br20 moved by -0.01500 0.00000 -0.00001
Ge1 -0.00229 0.00044 0.00057
Ge2 -0.00006 0.00061 0.00027
Ge3 -0.00010 -0.00094 0.00168
Ge4 -0.00116 0.00059 -0.00097
Ge5 -0.00002 -0.00005 0.00048
Ge6 0.00005 -0.00059 0.00166
Br1 -0.00029 0.00308 -0.00086
Br2 -0.00346 0.00013 0.00126
Br3 0.00093 -0.00014 0.00101
Br4 -0.00518 0.00118 0.00213
Br5 0.00077 -0.00027 0.00007
Br6 -0.00050 -0.00034 0.00064
Br7 0.00086 -0.00047 -0.00033
Br8 0.00053 0.00045 -0.00073
Br9 -0.00096 -0.00064 -0.00042
Br10 0.00084 -0.00001 -0.00124
Br11 -0.00015 -0.00085 0.00110
Br12 -0.00015 -0.00021 0.00115
Br13 0.00011 0.00073 0.00037
Br14 -0.00034 0.00048 0.00077
Br15 0.00024 0.00004 -0.00093
Br16 -0.00002 -0.00051 -0.00150
Br17 -0.00248 -0.00021 0.00121
Br18 -0.00009 -0.00341 -0.00727
Br19 -0.00713 0.00063 -0.00048
Br20 0.04406 0.00954 0.00521
Br21 0.00100 0.00016 -0.00073
Br22 0.00037 0.00031 -0.00100
Br23 0.00036 -0.00086 -0.00031
Br24 0.00077 -0.00002 -0.00030
Br25 -0.00022 0.00071 0.00034
Br26 0.00013 0.00034 -0.00020
Br27 -0.00015 0.00080 0.00153
Br28 0.00002 0.00035 0.00122
Br29 0.00027 0.00030 0.00003
Br30 -0.00041 0.00028 0.00026
Br31 0.00037 -0.00085 -0.00137
Br32 0.00035 0.00043 -0.00145
Ba1 -0.01268 -0.01264 0.00016
Ba2 -0.00455 0.00235 0.00374
Ba3 -0.00402 -0.00339 -0.00069
Ba4 -0.00563 0.00248 -0.00608

Br20 moved by 0.00000 0.01500 0.00000
Ge1 -0.00258 0.00026 -0.00113
Ge2 -0.00023 0.00087 -0.00011
Ge3 -0.00009 -0.00096 0.00142
Ge4 -0.00254 0.00063 0.00008
Ge5 0.00015 0.00015 0.00067
Ge6 0.00007 -0.00057 0.00145
Br1 -0.00574 0.01128 -0.00223
Br2 -0.00062 0.00207 0.00032
Br3 -0.00066 0.00573 -0.00121
Br4 -0.00174 0.00440 0.00139
Br5 0.00092 -0.00015 -0.00006
Br6 0.00048 -0.00016 -0.00074
Br7 0.00091 -0.00016 -0.00002
Br8 0.00056 0.00015 -0.00039
Br9 -0.00077 -0.00078 -0.00018
Br10 0.00062 -0.00026 -0.00073
Br11 -0.00012 -0.00039 0.00157
Br12 -0.00003 -0.00059 0.00148
Br13 0.00016 0.00073 0.00039
Br14 -0.00039 0.00047 0.00079
Br15 0.00024 0.00008 -0.00087
Br16 -0.00001 -0.00055 -0.00146
Br17 0.00057 -0.00045 -0.00185
Br18 0.00318 0.00079 0.00438
Br19 0.00170 -0.00159 -0.00028
Br20 -0.00920 -0.05122 -0.00346
Br21 0.00093 0.00102 0.00183
Br22 0.00005 0.00036 0.00000
Br23 0.00046 -0.00108 -0.00053
Br24 0.00096 0.00028 -0.00061
Br25 -0.00103 0.00033 -0.00032
Br26 0.00081 0.00006 -0.00061
Br27 -0.00015 0.00058 0.00135
Br28 0.00002 0.00060 0.00096
Br29 0.00029 0.00030 0.00012
Br30 -0.00044 0.00028 0.00036
Br31 0.00036 -0.00081 -0.00132
Br32 0.00035 0.00038 -0.00137
Ba1 0.01220 0.01089 -0.00072
Ba2 -0.00230 0.00476 0.00428
Ba3 0.00516 0.00733 0.00051
Ba4 -0.00251 0.00493 -0.00315

Br20 moved by 0.00000 -0.01500 0.00000
Ge1 -0.00089 0.00030 0.00073
Ge2 -0.00025 0.00058 0.00076
Ge3 -0.00012 -0.00095 0.00171
Ge4 -0.00111 0.00068 -0.00140
Ge5 0.00038 -0.00004 -0.00001
Ge6 0.00004 -0.00058 0.00163
Br1 0.00482 -0.01110 0.00339
Br2 -0.00119 -0.00245 0.00134
Br3 -0.00109 -0.00544 0.00242
Br4 0.00038 -0.00479 0.00021
Br5 0.00047 -0.00044 -0.00027
Br6 -0.00035 -0.00047 0.00046
Br7 0.00061 -0.00078 -0.00064
Br8 0.00044 0.00072 -0.00097
Br9 -0.00088 -0.00067 -0.00028
Br10 0.00058 -0.00007 -0.00028
Br11 -0.00014 -0.00096 0.00100
Br12 -0.00015 -0.00013 0.00107
Br13 0.00011 0.00073 0.00040
Br14 -0.00033 0.00047 0.00080
Br15 0.00024 0.00004 -0.00093
Br16 -0.00002 -0.00051 -0.00150
Br17 0.00013 0.00141 0.00036
Br18 -0.00236 -0.00174 -0.00807
Br19 0.00016 0.00137 -0.00061
Br20 0.01043 0.05157 0.00285
Br21 0.00045 -0.00051 -0.00271
Br22 0.00006 0.00007 -0.00062
Br23 0.00036 -0.00061 -0.00002
Br24 0.00077 -0.00026 -0.00006
Br25 -0.00023 0.00073 0.00021
Br26 0.00015 0.00035 -0.00083
Br27 -0.00018 0.00089 0.00162
Br28 -0.00001 0.00028 0.00128
Br29 0.00028 0.00030 0.00001
Br30 -0.00041 0.00028 0.00022
Br31 0.00038 -0.00086 -0.00137
Br32 0.00035 0.00043 -0.00146
Ba1 -0.01199 -0.01138 0.00111
Ba2 0.00284 -0.00478 -0.00422
Ba3 -0.00546 -0.00690 -0.00060
Ba4 0.00273 -0.00478 0.00325

Br20 moved by -0.00233 -0.00138 0.01475
Ge1 -0.00363 0.00046 -0.00197
Ge2 -0.00021 0.00076 -0.00097
Ge3 -0.00009 -0.00095 0.00012
Ge4 -0.00058 0.00038 -0.00187
Ge5 0.00040 0.00002 -0.00084
Ge6 0.00006 -0.00057 0.00009
Br1 0.00148 -0.00384 -0.00070
Br2 -0.00175 0.00015 -0.00080
Br3 -0.00098 -0.00223 0.00007
Br4 -0.00265 0.00089 -0.00015
Br5 0.00058 -0.00018 -0.00005
Br6 -0.00098 -0.00031 0.00088
Br7 0.00108 -0.00012 0.00020
Br8 0.00062 0.00023 -0.00041
Br9 -0.00082 -0.00066 -0.00015
Br10 0.00048 -0.00006 -0.00026
Br11 -0.00013 -0.00023 0.00178
Br12 0.00001 -0.00076 0.00174
Br13 0.00034 0.00074 0.00075
Br14 -0.00058 0.00047 0.00114
Br15 0.00020 0.00035 -0.00054
Br16 0.00003 -0.00081 -0.00111
Br17 -0.00133 -0.00014 0.00005
Br18 0.00484 0.00415 0.00469
Br19 -0.00037 -0.00002 -0.00220
Br20 0.00328 0.00318 -0.03080
Br21 0.00143 0.00166 0.00362
Br22 0.00014 0.00020 -0.00025
Br23 0.00034 -0.00071 -0.00008
Br24 0.00066 -0.00018 0.00007
Br25 -0.00099 0.00041 -0.00024
Br26 0.00067 0.00014 -0.00050
Br27 -0.00023 0.00101 0.00181
Br28 0.00001 0.00012 0.00150
Br29 0.00049 0.00029 0.00041
Br30 -0.00063 0.00028 0.00066
Br31 0.00032 -0.00056 -0.00098
Br32 0.00039 0.00012 -0.00105
Ba1 -0.00418 -0.00440 0.00355
Ba2 -0.00330 0.00362 0.00957
Ba3 -0.00008 0.00040 0.00351
Ba4 0.00566 -0.00330 0.00971

Br20 moved by 0.00233 0.00138 -0.01475
Ge1 0.00013 0.00010 0.00157
Ge2 -0.00026 0.00069 0.00160
Ge3 -0.00012 -0.00095 0.00301
Ge4 -0.00305 0.00093 0.00054
Ge5 0.00012 0.00010 0.00149
Ge6 0.00005 -0.00058 0.00298
Br1 -0.00252 0.00427 0.00174
Br2 -0.00005 -0.00053 0.00248
Br3 -0.00078 0.00245 0.00121
Br4 0.00132 -0.00126 0.00170
Br5 0.00082 -0.00040 -0.00028
Br6 0.00109 -0.00032 -0.00113
Br7 0.00045 -0.00082 -0.00085
Br8 0.00038 0.00064 -0.00096
Br9 -0.00083 -0.00079 -0.00030
Br10 0.00072 -0.00028 -0.00074
Br11 -0.00013 -0.00112 0.00078
Br12 -0.00020 0.00004 0.00082
Br13 -0.00008 0.00072 0.00004
Br14 -0.00014 0.00048 0.00046
Br15 0.00027 -0.00022 -0.00126
Br16 -0.00006 -0.00025 -0.00184
Br17 0.00210 0.00112 -0.00158
Br18 -0.00411 -0.00526 -0.00848
Br19 0.00223 -0.00021 0.00130
Br20 -0.00156 -0.00310 0.03025
Br21 -0.00004 -0.00109 -0.00440
Br22 -0.00003 0.00023 -0.00037
Br23 0.00048 -0.00098 -0.00048
Br24 0.00107 0.00019 -0.00073
Br25 -0.00027 0.00066 0.00014
Br26 0.00028 0.00027 -0.00093
Br27 -0.00011 0.00045 0.00115
Br28 0.00000 0.00075 0.00075
Br29 0.00008 0.00031 -0.00028
Br30 -0.00021 0.00028 -0.00009
Br31 0.00042 -0.00111 -0.00171
Br32 0.00031 0.00069 -0.00179
Ba1 0.00370 0.00338 -0.00309
Ba2 0.00386 -0.00370 -0.00949
Ba3 0.00026 0.00070 -0.00360
Ba4 -0.00558 0.00353 -0.00965

Br21 moved by 0.01500 0.00000 0.00001
Ge1 0.12109 -0.00418 0.07970
Ge2 -0.00019 0.00074 0.00024
Ge3 0.00007 -0.00099 0.00121
Ge4 -0.00433 0.00066 -0.00057
Ge5 0.00023 0.00005 0.00026
Ge6 -0.00027 -0.00062 0.00162
Br1 -0.00083 0.00047 0.00078
Br2 -0.00130 0.00020 0.00039
Br3 -0.00075 0.00015 0.00069
Br4 0.00481 -0.00016 0.00315
Br5 0.00140 -0.00027 0.00018
Br6 0.00114 -0.00040 -0.00057
Br7 0.00177 0.00048 0.00383
Br8 0.00038 0.00015 0.00155
Br9 -0.00082 -0.00072 -0.00021
Br10 0.00061 -0.00015 -0.00051
Br11 -0.00014 -0.00065 0.00132
Br12 -0.00009 -0.00039 0.00131
Br13 0.00024 0.00077 0.00032
Br14 -0.00016 0.00051 0.00075
Br15 0.00023 0.00007 -0.00089
Br16 -0.00002 -0.00053 -0.00146
Br17 0.00024 0.00038 -0.00069
Br18 0.00061 -0.00046 -0.00162
Br19 0.00087 -0.00035 -0.00056
Br20 0.00047 0.00022 0.00031
Br21 -0.14400 0.00529 -0.09243
Br22 0.01456 -0.00078 0.00332
Br23 0.00100 -0.00038 -0.00069
Br24 0.00162 -0.00072 -0.00098
Br25 -0.00068 0.00052 -0.00009
Br26 0.00048 0.00020 -0.00069
Br27 -0.00017 0.00075 0.00151
Br28 0.00001 0.00042 0.00115
Br29 0.00025 0.00032 0.00026
Br30 -0.00038 0.00032 0.00072
Br31 0.00040 -0.00083 -0.00134
Br32 0.00040 0.00040 -0.00139
Ba1 0.00213 -0.00033 0.00079
Ba2 0.00066 -0.00022 -0.00028
Ba3 -0.00113 -0.00067 -0.00080
Ba4 -0.00039 0.00073 0.00039

Br21 moved by -0.01500 0.00000 -0.00001
Ge1 -0.11908 0.00433 -0.07462
Ge2 -0.00029 0.00071 0.00038
Ge3 -0.00027 -0.00092 0.00190
Ge4 0.00066 0.00066 -0.00069
Ge5 0.00029 0.00007 0.00039
Ge6 0.00039 -0.00053 0.00143
Br1 -0.00023 -0.00004 0.00029
Br2 -0.00050 -0.00058 0.00129
Br3 -0.00101 0.00004 0.00060
Br4 -0.00624 -0.00020 -0.00173
Br5 0.00001 -0.00031 -0.00052
Br6 -0.00098 -0.00022 0.00026
Br7 -0.00022 -0.00133 -0.00437
Br8 0.00065 0.00064 -0.00281
Br9 -0.00083 -0.00073 -0.00024
Br10 0.00059 -0.00018 -0.00049
Br11 -0.00013 -0.00070 0.00125
Br12 -0.00009 -0.00034 0.00125
Br13 0.00003 0.00069 0.00047
Br14 -0.00057 0.00044 0.00085
Br15 0.00025 0.00006 -0.00091
Br16 -0.00001 -0.00053 -0.00149
Br17 0.00048 0.00059 -0.00079
Br18 0.00023 -0.00053 -0.00203
Br19 0.00100 0.00011 -0.00034
Br20 0.00109 -0.00027 -0.00114
Br21 0.13931 -0.00441 0.08584
Br22 -0.01383 0.00117 -0.00391
Br23 -0.00019 -0.00134 0.00014
Br24 0.00010 0.00077 0.00032
Br25 -0.00058 0.00054 -0.00001
Br26 0.00048 0.00021 -0.00074
Br27 -0.00017 0.00071 0.00147
Br28 0.00001 0.00045 0.00110
Br29 0.00032 0.00028 -0.00012
Br30 -0.00047 0.00024 -0.00015
Br31 0.00033 -0.00083 -0.00135
Br32 0.00031 0.00041 -0.00144
Ba1 -0.00252 -0.00064 -0.00043
Ba2 -0.00033 0.00041 0.00056
Ba3 0.00128 0.00176 0.00072
Ba4 0.00073 -0.00064 -0.00021

Br21 moved by 0.00000 0.01500 0.00000
Ge1 -0.00707 0.01460 -0.00456
Ge2 -0.00025 0.00072 0.00023
Ge3 -0.00011 -0.00121 0.00150
Ge4 -0.00176 0.00022 -0.00057
Ge5 0.00028 0.00006 0.00024
Ge6 0.00002 -0.00086 0.00143
Br1 -0.00034 0.00076 -0.00014
Br2 -0.00073 -0.00038 0.00101
Br3 -0.00096 0.00004 0.00068
Br4 -0.00068 0.00074 0.00109
Br5 0.00067 -0.00042 -0.00020
Br6 -0.00003 0.00278 -0.00023
Br7 0.00644 0.00128 0.00762
Br8 -0.00474 0.00217 -0.00778
Br9 -0.00082 -0.00073 -0.00021
Br10 0.00059 -0.00017 -0.00046
Br11 -0.00014 -0.00065 0.00131
Br12 -0.00009 -0.00038 0.00131
Br13 0.00017 0.00112 0.00042
Br14 -0.00035 0.00078 0.00080
Br15 0.00023 0.00012 -0.00086
Br16 0.00000 -0.00050 -0.00148
Br17 0.00041 0.00054 -0.00074
Br18 0.00038 -0.00046 -0.00178
Br19 0.00096 0.00002 -0.00056
Br20 0.00086 0.00072 0.00103
Br21 0.00602 -0.02184 0.00198
Br22 -0.00001 -0.00292 -0.00062
Br23 0.00076 -0.00022 -0.00047
Br24 0.00036 0.00080 0.00002
Br25 -0.00062 0.00053 -0.00003
Br26 0.00048 0.00020 -0.00071
Br27 -0.00018 0.00075 0.00151
Br28 0.00001 0.00042 0.00115
Br29 0.00029 0.00039 0.00007
Br30 -0.00045 0.00065 0.00028
Br31 0.00036 -0.00083 -0.00139
Br32 0.00038 0.00035 -0.00130
Ba1 -0.00107 -0.00046 0.00051
Ba2 0.00009 0.00019 0.00033
Ba3 0.00031 0.00139 -0.00020
Ba4 0.00037 -0.00029 -0.00022

Br21 moved by 0.00000 -0.01500 0.00000
Ge1 0.00280 -0.01389 0.00352
Ge2 -0.00022 0.00072 0.00042
Ge3 -0.00011 -0.00069 0.00165
Ge4 -0.00189 0.00110 -0.00076
Ge5 0.00024 0.00006 0.00044
Ge6 0.00009 -0.00029 0.00165
Br1 -0.00070 -0.00030 0.00120
Br2 -0.00108 0.00002 0.00065
Br3 -0.00079 0.00015 0.00060
Br4 -0.00069 -0.00109 0.00044
Br5 0.00072 -0.00016 -0.00012
Br6 0.00014 -0.00337 -0.00006
Br7 -0.00489 -0.00220 -0.00819
Br8 0.00577 -0.00131 0.00651
Br9 -0.00083 -0.00073 -0.00025
Br10 0.00061 -0.00016 -0.00054
Br11 -0.00013 -0.00070 0.00126
Br12 -0.00010 -0.00034 0.00125
Br13 0.00009 0.00034 0.00036
Br14 -0.00037 0.00017 0.00079
Br15 0.00025 0.00000 -0.00094
Br16 -0.00003 -0.00055 -0.00148
Br17 0.00031 0.00043 -0.00076
Br18 0.00045 -0.00054 -0.00188
Br19 0.00091 -0.00027 -0.00032
Br20 0.00069 -0.00081 -0.00193
Br21 -0.00370 0.02209 -0.00234
Br22 0.00005 0.00336 -0.00002
Br23 0.00005 -0.00148 -0.00006
Br24 0.00136 -0.00077 -0.00067
Br25 -0.00064 0.00054 -0.00007
Br26 0.00048 0.00021 -0.00073
Br27 -0.00016 0.00071 0.00146
Br28 0.00001 0.00046 0.00110
Br29 0.00028 0.00021 0.00005
Br30 -0.00039 -0.00009 0.00028
Br31 0.00038 -0.00084 -0.00130
Br32 0.00033 0.00047 -0.00153
Ba1 0.00064 -0.00050 -0.00013
Ba2 0.00024 0.00000 -0.00003
Ba3 -0.00017 -0.00033 0.00009
Ba4 -0.00002 0.00039 0.00043

Br21 moved by -0.00233 -0.00138 0.01475
Ge1 0.05718 -0.00391 0.06124
Ge2 -0.00019 0.00073 -0.00025
Ge3 0.00052 -0.00093 0.00064
Ge4 -0.00284 0.00069 0.00112
Ge5 0.00026 0.00004 -0.00023
Ge6 -0.00003 -0.00057 0.00116
Br1 -0.00091 -0.00085 0.00151
Br2 -0.00123 0.00002 0.00064
Br3 -0.00070 0.00014 0.00074
Br4 0.00115 -0.00045 0.00355
Br5 0.00094 -0.00024 -0.00030
Br6 0.00048 -0.00053 -0.00058
Br7 0.00682 0.00280 0.00327
Br8 0.00676 -0.00314 0.00334
Br9 -0.00082 -0.00071 -0.00015
Br10 0.00058 -0.00014 -0.00038
Br11 -0.00015 -0.00052 0.00147
Br12 -0.00007 -0.00050 0.00145
Br13 0.00023 0.00071 0.00034
Br14 -0.00037 0.00046 0.00056
Br15 0.00016 0.00018 -0.00075
Br16 -0.00006 -0.00065 -0.00132
Br17 0.00028 0.00043 -0.00037
Br18 0.00061 -0.00038 -0.00135
Br19 0.00071 -0.00020 -0.00033
Br20 0.00107 0.00205 0.00351
Br21 -0.06645 0.00367 -0.07243
Br22 -0.00627 0.00067 -0.00365
Br23 0.00006 -0.00159 -0.00023
Br24 0.00042 0.00083 -0.00018
Br25 -0.00067 0.00051 -0.00002
Br26 0.00046 0.00019 -0.00056
Br27 -0.00018 0.00087 0.00164
Br28 0.00002 0.00030 0.00129
Br29 0.00023 0.00030 0.00020
Br30 -0.00056 0.00025 0.00112
Br31 0.00036 -0.00072 -0.00119
Br32 0.00038 0.00029 -0.00127
Ba1 0.00230 -0.00003 -0.00252
Ba2 0.00050 -0.00009 -0.00062
Ba3 -0.00077 -0.00049 -0.00020
Ba4 -0.00022 0.00052 0.00011

Br21 moved by 0.00233 0.00138 -0.01475
Ge1 -0.05853 0.00445 -0.06111
Ge2 -0.00028 0.00071 0.00089
Ge3 -0.00073 -0.00098 0.00249
Ge4 -0.00082 0.00062 -0.00247
Ge5 0.00027 0.00008 0.00089
Ge6 0.00014 -0.00058 0.00192
Br1 -0.00012 0.00132 -0.00046
Br2 -0.00057 -0.00039 0.00104
Br3 -0.00105 0.00005 0.00054
Br4 -0.00251 0.00007 -0.00208
Br5 0.00046 -0.00034 -0.00002
Br6 -0.00034 -0.00009 0.00029
Br7 -0.00518 -0.00362 -0.00384
Br8 -0.00562 0.00387 -0.00458
Br9 -0.00083 -0.00075 -0.00030
Br10 0.00061 -0.00019 -0.00062
Br11 -0.00011 -0.00083 0.00110
Br12 -0.00012 -0.00022 0.00111
Br13 0.00003 0.00074 0.00044
Br14 -0.00035 0.00049 0.00103
Br15 0.00032 -0.00005 -0.00105
Br16 0.00003 -0.00040 -0.00163
Br17 0.00045 0.00054 -0.00113
Br18 0.00022 -0.00062 -0.00231
Br19 0.00116 -0.00004 -0.00056
Br20 0.00048 -0.00221 -0.00451
Br21 0.06552 -0.00309 0.07102
Br22 0.00640 -0.00024 0.00300
Br23 0.00074 -0.00011 -0.00029
Br24 0.00129 -0.00081 -0.00047
Br25 -0.00059 0.00055 -0.00008
Br26 0.00050 0.00022 -0.00087
Br27 -0.00016 0.00059 0.00132
Br28 -0.00001 0.00058 0.00096
Br29 0.00034 0.00030 -0.00007
Br30 -0.00029 0.00032 -0.00055
Br31 0.00038 -0.00094 -0.00150
Br32 0.00032 0.00052 -0.00157
Ba1 -0.00277 -0.00095 0.00293
Ba2 -0.00018 0.00029 0.00092
Ba3 0.00094 0.00158 0.00010
Ba4 0.00057 -0.00044 0.00008

Br22 moved by 0.01500 0.00000 0.00001
Ge1 0.10950 -0.00229 -0.06233
Ge2 -0.00027 0.00072 0.00053
Ge3 0.00010 -0.00094 0.00209
Ge4 -0.00425 0.00100 -0.00113
Ge5 0.00027 0.00007 0.00056
Ge6 -0.00025 -0.00057 0.00159
Br1 -0.00086 0.00025 0.00046
Br2 -0.00056 -0.00052 0.00112
Br3 -0.00109 0.00012 0.00048
Br4 0.00652 0.00101 -0.00304
Br5 0.00174 -0.00024 0.00041
Br6 0.00070 -0.00033 -0.00042
Br7 0.00149 -0.00162 -0.00409
Br8 0.00097 0.00119 -0.00370
Br9 -0.00082 -0.00074 -0.00025
Br10 0.00059 -0.00018 -0.00054
Br11 -0.00012 -0.00073 0.00122
Br12 -0.00010 -0.00031 0.00122
Br13 0.00030 0.00072 0.00040
Br14 -0.00024 0.00046 0.00085
Br15 0.00023 0.00002 -0.00096
Br16 -0.00003 -0.00049 -0.00153
Br17 0.00036 0.00052 -0.00100
Br18 0.00046 -0.00047 -0.00193
Br19 0.00150 -0.00054 -0.00138
Br20 0.00046 -0.00004 -0.00040
Br21 0.01460 0.00022 -0.00463
Br22 -0.13706 0.00374 0.06986
Br23 0.00126 -0.00171 0.00061
Br24 0.00147 0.00035 0.00026
Br25 -0.00063 0.00054 -0.00007
Br26 0.00050 0.00021 -0.00078
Br27 -0.00016 0.00067 0.00141
Br28 0.00000 0.00050 0.00105
Br29 0.00031 0.00029 -0.00045
Br30 -0.00045 0.00029 0.00005
Br31 0.00041 -0.00086 -0.00140
Br32 0.00038 0.00044 -0.00147
Ba1 0.00230 -0.00185 0.00690
Ba2 0.00038 0.00020 0.00050
Ba3 0.00001 0.00134 -0.00009
Ba4 0.00007 -0.00040 0.00002

Br22 moved by -0.01500 0.00000 -0.00001
Ge1 -0.11843 0.00292 0.06685
Ge2 -0.00021 0.00073 0.00009
Ge3 -0.00030 -0.00096 0.00103
Ge4 0.00061 0.00032 -0.00014
Ge5 0.00026 0.00004 0.00009
Ge6 0.00036 -0.00058 0.00147
Br1 -0.00018 0.00017 0.00060
Br2 -0.00125 0.00014 0.00056
Br3 -0.00065 0.00007 0.00081
Br4 -0.00771 -0.00134 0.00443
Br5 -0.00037 -0.00034 -0.00074
Br6 -0.00058 -0.00029 0.00012
Br7 0.00001 0.00075 0.00353
Br8 -0.00001 -0.00039 0.00245
Br9 -0.00083 -0.00071 -0.00021
Br10 0.00060 -0.00015 -0.00046
Br11 -0.00014 -0.00062 0.00135
Br12 -0.00009 -0.00042 0.00134
Br13 -0.00003 0.00074 0.00039
Br14 -0.00048 0.00049 0.00075
Br15 0.00025 0.00010 -0.00084
Br16 0.00001 -0.00056 -0.00142
Br17 0.00036 0.00045 -0.00048
Br18 0.00037 -0.00052 -0.00173
Br19 0.00035 0.00031 0.00048
Br20 0.00110 -0.00004 -0.00047
Br21 -0.01380 0.00030 0.00377
Br22 0.14309 -0.00345 -0.07542
Br23 -0.00043 -0.00002 -0.00115
Br24 0.00028 -0.00031 -0.00093
Br25 -0.00063 0.00053 -0.00003
Br26 0.00046 0.00020 -0.00065
Br27 -0.00017 0.00080 0.00156
Br28 0.00002 0.00037 0.00121
Br29 0.00027 0.00031 0.00058
Br30 -0.00040 0.00028 0.00052
Br31 0.00032 -0.00080 -0.00129
Br32 0.00032 0.00037 -0.00136
Ba1 -0.00271 0.00089 -0.00661
Ba2 -0.00005 -0.00001 -0.00021
Ba3 0.00014 -0.00027 0.00001
Ba4 0.00028 0.00049 0.00017

Br22 moved by 0.00000 0.01500 0.00000
Ge1 -0.00276 0.01298 0.00073
Ge2 -0.00024 0.00073 0.00020
Ge3 -0.00011 -0.00120 0.00142
Ge4 -0.00189 0.00057 -0.00064
Ge5 0.00028 0.00006 0.00020
Ge6 0.00005 -0.00084 0.00142
Br1 -0.00071 0.00051 0.00003
Br2 -0.00078 -0.00032 0.00093
Br3 -0.00105 0.00000 0.00072
Br4 -0.00033 0.00006 0.00125
Br5 0.00077 0.00277 -0.00022
Br6 0.00009 -0.00051 -0.00020
Br7 -0.00480 0.00178 0.00738
Br8 0.00573 0.00188 -0.00756
Br9 -0.00081 -0.00073 -0.00020
Br10 0.00058 -0.00017 -0.00044
Br11 -0.00014 -0.00065 0.00132
Br12 -0.00009 -0.00039 0.00132
Br13 0.00015 0.00101 0.00041
Br14 -0.00035 0.00083 0.00080
Br15 0.00025 0.00012 -0.00085
Br16 -0.00002 -0.00051 -0.00147
Br17 0.00041 0.00048 -0.00083
Br18 0.00039 -0.00044 -0.00176
Br19 0.00090 0.00003 -0.00047
Br20 0.00068 0.00010 -0.00046
Br21 -0.00025 -0.00289 -0.00045
Br22 0.00317 -0.01883 -0.00046
Br23 -0.00021 -0.00008 -0.00083
Br24 0.00123 0.00057 -0.00012
Br25 -0.00063 0.00053 -0.00003
Br26 0.00047 0.00020 -0.00070
Br27 -0.00018 0.00076 0.00152
Br28 0.00001 0.00041 0.00116
Br29 0.00028 0.00065 0.00013
Br30 -0.00044 0.00037 0.00034
Br31 0.00038 -0.00083 -0.00138
Br32 0.00035 0.00035 -0.00130
Ba1 -0.00096 -0.00046 -0.00065
Ba2 0.00023 0.00015 0.00023
Ba3 0.00028 0.00128 -0.00008
Ba4 0.00008 -0.00034 -0.00038

Br22 moved by 0.00000 -0.01500 0.00000
Ge1 0.00004 -0.01242 -0.00167
Ge2 -0.00024 0.00072 0.00045
Ge3 -0.00010 -0.00071 0.00172
Ge4 -0.00176 0.00075 -0.00068
Ge5 0.00024 0.00006 0.00047
Ge6 0.00006 -0.00031 0.00166
Br1 -0.00035 -0.00006 0.00103
Br2 -0.00103 -0.00005 0.00074
Br3 -0.00071 0.00019 0.00055
Br4 -0.00093 -0.00040 0.00029
Br5 0.00066 -0.00334 -0.00011
Br6 0.00005 -0.00011 -0.00009
Br7 0.00628 -0.00269 -0.00793
Br8 -0.00477 -0.00101 0.00627
Br9 -0.00084 -0.00072 -0.00026
Br10 0.00062 -0.00016 -0.00056
Br11 -0.00013 -0.00071 0.00124
Br12 -0.00009 -0.00033 0.00124
Br13 0.00012 0.00045 0.00038
Br14 -0.00037 0.00012 0.00080
Br15 0.00023 0.00000 -0.00095
Br16 -0.00001 -0.00054 -0.00149
Br17 0.00032 0.00049 -0.00066
Br18 0.00044 -0.00055 -0.00190
Br19 0.00097 -0.00027 -0.00042
Br20 0.00087 -0.00018 -0.00042
Br21 0.00170 0.00339 -0.00048
Br22 -0.00394 0.01919 0.00016
Br23 0.00105 -0.00163 0.00030
Br24 0.00051 -0.00054 -0.00054
Br25 -0.00063 0.00054 -0.00007
Br26 0.00048 0.00021 -0.00074
Br27 -0.00016 0.00070 0.00145
Br28 0.00001 0.00047 0.00109
Br29 0.00029 -0.00005 0.00000
Br30 -0.00041 0.00020 0.00023
Br31 0.00036 -0.00084 -0.00131
Br32 0.00036 0.00046 -0.00153
Ba1 0.00056 -0.00054 0.00111
Ba2 0.00010 0.00004 0.00007
Ba3 -0.00013 -0.00022 -0.00002
Ba4 0.00027 0.00044 0.00058

Br22 moved by -0.00233 -0.00138 0.01475
Ge1 -0.08179 0.00130 0.06959
Ge2 -0.00021 0.00073 -0.00077
Ge3 -0.00087 -0.00097 -0.00008
Ge4 -0.00033 0.00049 0.00180
Ge5 0.00029 0.00003 -0.00078
Ge6 0.00026 -0.00057 0.00070
Br1 0.00006 -0.00072 0.00067
Br2 -0.00147 -0.00022 0.00093
Br3 -0.00013 -0.00013 0.00101
Br4 -0.00603 -0.00074 0.00431
Br5 0.00011 -0.00049 -0.00075
Br6 -0.00030 -0.00023 -0.00040
Br7 -0.00614 0.00426 0.00537
Br8 -0.00699 -0.00391 0.00520
Br9 -0.00084 -0.00068 -0.00010
Br10 0.00057 -0.00011 -0.00027
Br11 -0.00017 -0.00041 0.00160
Br12 -0.00005 -0.00062 0.00159
Br13 0.00015 0.00073 0.00021
Br14 -0.00057 0.00047 0.00081
Br15 0.00028 0.00029 -0.00061
Br16 0.00010 -0.00075 -0.00118
Br17 0.00018 0.00079 0.00033
Br18 0.00046 -0.00047 -0.00135
Br19 0.00009 0.00052 0.00052
Br20 0.00151 0.00025 -0.00024
Br21 0.00212 0.00025 -0.00262
Br22 0.09545 0.00097 -0.08943
Br23 0.00093 -0.00195 -0.00027
Br24 0.00100 0.00074 -0.00066
Br25 -0.00061 0.00052 0.00010
Br26 0.00041 0.00018 -0.00043
Br27 -0.00020 0.00101 0.00181
Br28 0.00004 0.00015 0.00147
Br29 0.00049 0.00031 0.00128
Br30 -0.00041 0.00028 0.00063
Br31 0.00030 -0.00062 -0.00105
Br32 0.00036 0.00019 -0.00113
Ba1 0.00186 -0.00083 0.00269
Ba2 0.00003 -0.00002 -0.00075
Ba3 -0.00019 -0.00049 0.00037
Ba4 0.00024 0.00046 -0.00011

Br22 moved by 0.00233 0.00138 -0.01475
Ge1 0.07387 -0.00061 -0.06790
Ge2 -0.00027 0.00072 0.00141
Ge3 0.00066 -0.00093 0.00320
Ge4 -0.00330 0.00082 -0.00313
Ge5 0.00024 0.00009 0.00144
Ge6 -0.00014 -0.00058 0.00238
Br1 -0.00113 0.00117 0.00040
Br2 -0.00032 -0.00015 0.00075
Br3 -0.00164 0.00033 0.00027
Br4 0.00484 0.00035 -0.00286
Br5 0.00127 -0.00009 0.00042
Br6 0.00043 -0.00039 0.00011
Br7 0.00747 -0.00500 -0.00585
Br8 0.00774 0.00456 -0.00633
Br9 -0.00081 -0.00078 -0.00035
Br10 0.00063 -0.00023 -0.00073
Br11 -0.00010 -0.00093 0.00097
Br12 -0.00014 -0.00011 0.00097
Br13 0.00011 0.00072 0.00057
Br14 -0.00015 0.00047 0.00078
Br15 0.00019 -0.00016 -0.00119
Br16 -0.00013 -0.00030 -0.00178
Br17 0.00055 0.00017 -0.00184
Br18 0.00037 -0.00053 -0.00231
Br19 0.00180 -0.00078 -0.00144
Br20 0.00003 -0.00033 -0.00063
Br21 -0.00076 0.00026 0.00166
Br22 -0.09044 -0.00072 0.08696
Br23 -0.00010 0.00025 -0.00027
Br24 0.00074 -0.00072 0.00000
Br25 -0.00065 0.00054 -0.00020
Br26 0.00054 0.00023 -0.00100
Br27 -0.00014 0.00046 0.00116
Br28 -0.00002 0.00073 0.00078
Br29 0.00008 0.00029 -0.00114
Br30 -0.00043 0.00028 -0.00005
Br31 0.00043 -0.00105 -0.00164
Br32 0.00034 0.00062 -0.00170
Ba1 -0.00244 -0.00009 -0.00270
Ba2 0.00030 0.00021 0.00104
Ba3 0.00035 0.00160 -0.00049
Ba4 0.00011 -0.00038 0.00028

Br23 moved by 0.01500 0.00000 0.00001
Ge1 -0.00212 0.00026 -0.00014
Ge2 -0.00024 0.00076 0.00033
Ge3 -0.00105 -0.00094 0.00152
Ge4 0.01043 0.00030 -0.00053
Ge5 0.00026 0.00009 0.00033
Ge6 -0.00303 -0.00060 0.00148
Br1 0.00127 0.00000 0.00038
Br2 -0.00091 -0.00021 0.00081
Br3 -0.00084 0.00013 0.00070
Br4 -0.00080 -0.00019 0.00083
Br5 0.00059 0.00498 0.00556
Br6 0.00054 -0.00558 -0.00711
Br7 0.00067 -0.00047 -0.00034
Br8 0.00400 0.00049 -0.00072
Br9 -0.00083 -0.00073 -0.00023
Br10 0.00060 -0.00017 -0.00050
Br11 -0.00013 -0.00069 0.00127
Br12 -0.00009 -0.00037 0.00129
Br13 0.00135 0.00043 0.00090
Br14 0.00076 0.00068 0.00021
Br15 0.00032 0.00004 -0.00092
Br16 0.00033 -0.00045 -0.00153
Br17 0.00039 0.00048 -0.00072
Br18 0.00041 -0.00047 -0.00187
Br19 0.00090 -0.00019 -0.00032
Br20 0.00082 0.00001 -0.00050
Br21 0.00129 0.00061 -0.00068
Br22 0.00090 -0.00041 0.00028
Br23 -0.01868 0.00015 0.00046
Br24 -0.00169 -0.00035 -0.00039
Br25 -0.00063 0.00053 -0.00005
Br26 0.00048 0.00020 -0.00072
Br27 -0.00017 0.00073 0.00148
Br28 0.00001 0.00042 0.00113
Br29 0.00164 0.00017 0.00087
Br30 0.00123 0.00053 -0.00075
Br31 0.00073 -0.00081 -0.00133
Br32 0.00064 0.00040 -0.00140
Ba1 -0.00033 -0.00047 0.00006
Ba2 0.00014 0.00006 0.00015
Ba3 0.00060 0.00061 0.00063
Ba4 0.00023 0.00006 0.00008

Br23 moved by -0.01500 0.00000 -0.00001
Ge1 -0.00136 0.00030 -0.00026
Ge2 -0.00024 0.00069 0.00031
Ge3 0.00085 -0.00098 0.00162
Ge4 -0.01410 0.00182 -0.00020
Ge5 0.00026 0.00003 0.00033
Ge6 0.00314 -0.00057 0.00157
Br1 -0.00233 0.00045 0.00071
Br2 -0.00090 -0.00016 0.00087
Br3 -0.00091 0.00006 0.00058
Br4 -0.00052 -0.00020 0.00074
Br5 0.00078 -0.00559 -0.00598
Br6 -0.00037 0.00492 0.00671
Br7 0.00085 -0.00047 -0.00032
Br8 -0.00300 0.00041 -0.00064
Br9 -0.00082 -0.00073 -0.00023
Br10 0.00060 -0.00016 -0.00050
Br11 -0.00014 -0.00066 0.00130
Br12 -0.00010 -0.00036 0.00127
Br13 -0.00111 0.00104 -0.00011
Br14 -0.00146 0.00028 0.00138
Br15 0.00016 0.00009 -0.00088
Br16 -0.00036 -0.00061 -0.00141
Br17 0.00034 0.00049 -0.00077
Br18 0.00042 -0.00052 -0.00179
Br19 0.00096 -0.00006 -0.00057
Br20 0.00073 -0.00009 -0.00037
Br21 0.00010 -0.00010 -0.00023
Br22 -0.00080 0.00085 -0.00092
Br23 0.01953 -0.00264 -0.00147
Br24 0.00343 0.00042 -0.00027
Br25 -0.00063 0.00054 -0.00005
Br26 0.00048 0.00021 -0.00071
Br27 -0.00017 0.00074 0.00149
Br28 0.00001 0.00046 0.00112
Br29 -0.00104 0.00042 -0.00072
Br30 -0.00211 0.00003 0.00135
Br31 0.00001 -0.00086 -0.00137
Br32 0.00007 0.00042 -0.00143
Ba1 -0.00011 -0.00051 0.00033
Ba2 0.00019 0.00013 0.00014
Ba3 -0.00045 0.00046 -0.00073
Ba4 0.00012 0.00004 0.00012

Br23 moved by 0.00000 0.01500 0.00000
Ge1 -0.00165 -0.00240 0.00093
Ge2 -0.00019 0.00073 -0.00050
Ge3 -0.00001 -0.00130 0.00040
Ge4 -0.00225 0.11585 0.07014
Ge5 0.00027 0.00006 -0.00049
Ge6 -0.00009 -0.00139 0.00058
Br1 -0.00033 0.00106 0.00275
Br2 -0.00098 -0.00004 0.00106
Br3 -0.00072 0.00035 0.00106
Br4 -0.00066 0.00021 0.00048
Br5 0.00092 0.00144 0.00320
Br6 -0.00068 0.00116 0.00387
Br7 0.00076 0.00017 -0.00023
Br8 0.00052 0.00171 -0.00147
Br9 -0.00080 -0.00071 -0.00010
Br10 0.00056 -0.00015 -0.00030
Br11 -0.00017 -0.00047 0.00152
Br12 -0.00007 -0.00055 0.00152
Br13 -0.00063 0.00246 0.00209
Br14 0.00027 0.00193 0.00201
Br15 0.00022 0.00010 -0.00090
Br16 0.00000 -0.00059 -0.00126
Br17 0.00036 0.00039 -0.00035
Br18 0.00045 -0.00053 -0.00141
Br19 0.00094 -0.00041 -0.00021
Br20 0.00079 -0.00028 -0.00032
Br21 0.00119 0.00089 -0.00107
Br22 -0.00081 0.00100 -0.00150
Br23 0.00186 -0.13955 -0.08093
Br24 0.00059 0.01446 0.00159
Br25 -0.00062 0.00052 0.00007
Br26 0.00043 0.00018 -0.00049
Br27 -0.00019 0.00092 0.00172
Br28 0.00002 0.00024 0.00136
Br29 -0.00024 0.00138 -0.00019
Br30 0.00031 0.00151 -0.00026
Br31 0.00036 -0.00056 -0.00108
Br32 0.00040 0.00046 -0.00131
Ba1 0.00004 -0.00127 0.00048
Ba2 0.00019 0.00051 -0.00088
Ba3 -0.00048 0.00050 -0.00126
Ba4 0.00011 0.00000 -0.00033

Br23 moved by 0.00000 -0.01500 0.00000
Ge1 -0.00183 0.00297 -0.00137
Ge2 -0.00029 0.00072 0.00114
Ge3 -0.00020 -0.00059 0.00279
Ge4 -0.00135 -0.12056 -0.07678
Ge5 0.00025 0.00006 0.00115
Ge6 0.00020 0.00024 0.00244
Br1 -0.00072 -0.00062 -0.00168
Br2 -0.00083 -0.00033 0.00061
Br3 -0.00103 -0.00016 0.00022
Br4 -0.00066 -0.00060 0.00108
Br5 0.00041 -0.00204 -0.00362
Br6 0.00088 -0.00178 -0.00426
Br7 0.00077 -0.00111 -0.00043
Br8 0.00048 -0.00086 0.00011
Br9 -0.00085 -0.00075 -0.00036
Br10 0.00064 -0.00019 -0.00070
Br11 -0.00009 -0.00088 0.00104
Br12 -0.00012 -0.00017 0.00104
Br13 0.00086 -0.00095 -0.00123
Br14 -0.00097 -0.00094 -0.00035
Br15 0.00026 0.00001 -0.00091
Br16 -0.00003 -0.00044 -0.00172
Br17 0.00037 0.00058 -0.00114
Br18 0.00039 -0.00047 -0.00226
Br19 0.00092 0.00016 -0.00069
Br20 0.00076 0.00019 -0.00055
Br21 0.00023 -0.00037 0.00016
Br22 0.00089 -0.00055 0.00086
Br23 -0.00110 0.14437 0.08582
Br24 0.00116 -0.01500 -0.00229
Br25 -0.00064 0.00055 -0.00017
Br26 0.00053 0.00023 -0.00094
Br27 -0.00015 0.00054 0.00125
Br28 -0.00001 0.00064 0.00088
Br29 0.00081 -0.00081 0.00033
Br30 -0.00117 -0.00097 0.00084
Br31 0.00037 -0.00110 -0.00160
Br32 0.00031 0.00035 -0.00151
Ba1 -0.00047 0.00030 -0.00008
Ba2 0.00014 -0.00032 0.00118
Ba3 0.00063 0.00058 0.00116
Ba4 0.00025 0.00010 0.00053

Br23 moved by -0.00233 -0.00138 0.01475
Ge1 -0.00174 -0.00080 0.00213
Ge2 -0.00018 0.00070 -0.00083
Ge3 0.00019 -0.00241 0.00003
Ge4 -0.00374 0.05864 0.05716
Ge5 0.00029 0.00006 -0.00078
Ge6 0.00064 -0.00028 0.00177
Br1 -0.00067 0.00086 0.00311
Br2 -0.00098 -0.00004 0.00116
Br3 -0.00072 0.00034 0.00114
Br4 -0.00065 0.00023 0.00052
Br5 0.00280 0.00570 0.00222
Br6 -0.00286 0.00711 0.00511
Br7 0.00077 -0.00045 -0.00069
Br8 -0.00006 0.00109 -0.00132
Br9 -0.00079 -0.00070 -0.00005
Br10 0.00055 -0.00014 -0.00023
Br11 -0.00018 -0.00040 0.00165
Br12 -0.00005 -0.00062 0.00159
Br13 -0.00054 0.00169 0.00150
Br14 -0.00025 0.00116 0.00186
Br15 0.00015 0.00058 -0.00052
Br16 -0.00004 -0.00148 -0.00025
Br17 0.00035 0.00038 -0.00018
Br18 0.00045 -0.00052 -0.00124
Br19 0.00098 -0.00037 -0.00018
Br20 0.00080 -0.00027 -0.00025
Br21 0.00016 -0.00006 -0.00042
Br22 0.00086 -0.00030 -0.00022
Br23 0.00432 -0.06877 -0.06932
Br24 0.00130 -0.00352 -0.00386
Br25 -0.00062 0.00052 0.00010
Br26 0.00040 0.00017 -0.00040
Br27 -0.00021 0.00100 0.00178
Br28 0.00002 0.00016 0.00145
Br29 0.00119 0.00084 0.00098
Br30 -0.00230 0.00069 0.00176
Br31 0.00029 -0.00082 -0.00133
Br32 0.00031 0.00035 -0.00160
Ba1 0.00005 -0.00134 0.00008
Ba2 0.00018 0.00054 -0.00115
Ba3 -0.00056 0.00051 -0.00168
Ba4 0.00009 -0.00003 -0.00060

Br23 moved by 0.00233 0.00138 -0.01475
Ge1 -0.00173 0.00136 -0.00249
Ge2 -0.00030 0.00075 0.00145
Ge3 -0.00039 0.00046 0.00310
Ge4 -0.00004 -0.05957 -0.05902
Ge5 0.00024 0.00006 0.00143
Ge6 -0.00051 -0.00086 0.00131
Br1 -0.00038 -0.00042 -0.00204
Br2 -0.00082 -0.00033 0.00051
Br3 -0.00103 -0.00015 0.00015
Br4 -0.00066 -0.00063 0.00105
Br5 -0.00151 -0.00638 -0.00260
Br6 0.00315 -0.00791 -0.00555
Br7 0.00075 -0.00050 0.00002
Br8 0.00105 -0.00022 -0.00005
Br9 -0.00085 -0.00076 -0.00041
Br10 0.00065 -0.00020 -0.00077
Br11 -0.00008 -0.00095 0.00092
Br12 -0.00014 -0.00011 0.00098
Br13 0.00078 -0.00020 -0.00067
Br14 -0.00046 -0.00019 -0.00023
Br15 0.00032 -0.00045 -0.00128
Br16 0.00001 0.00041 -0.00268
Br17 0.00037 0.00059 -0.00130
Br18 0.00038 -0.00047 -0.00242
Br19 0.00089 0.00013 -0.00071
Br20 0.00075 0.00019 -0.00062
Br21 0.00124 0.00058 -0.00050
Br22 -0.00076 0.00075 -0.00042
Br23 -0.00339 0.06950 0.06934
Br24 0.00044 0.00357 0.00320
Br25 -0.00064 0.00055 -0.00020
Br26 0.00055 0.00023 -0.00103
Br27 -0.00013 0.00047 0.00119
Br28 -0.00001 0.00071 0.00080
Br29 -0.00061 -0.00023 -0.00083
Br30 0.00139 -0.00013 -0.00114
Br31 0.00045 -0.00084 -0.00136
Br32 0.00039 0.00046 -0.00124
Ba1 -0.00049 0.00037 0.00030
Ba2 0.00015 -0.00035 0.00144
Ba3 0.00072 0.00056 0.00158
Ba4 0.00026 0.00013 0.00078

Br24 moved by 0.01500 0.00000 0.00001
Ge1 -0.00215 0.00024 -0.00030
Ge2 -0.00024 0.00075 0.00029
Ge3 -0.00115 -0.00092 0.00161
Ge4 0.01048 -0.00329 0.00242
Ge5 0.00026 0.00009 0.00029
Ge6 -0.00301 -0.00054 0.00152
Br1 0.00056 0.00014 0.00055
Br2 -0.00093 -0.00019 0.00082
Br3 -0.00084 0.00013 0.00070
Br4 -0.00075 -0.00021 0.00080
Br5 0.00164 -0.00593 0.00658
Br6 0.00086 0.00526 -0.00752
Br7 0.00400 -0.00043 -0.00027
Br8 0.00041 0.00044 -0.00068
Br9 -0.00083 -0.00073 -0.00022
Br10 0.00060 -0.00017 -0.00049
Br11 -0.00013 -0.00069 0.00129
Br12 -0.00009 -0.00037 0.00129
Br13 0.00120 0.00086 0.00101
Br14 0.00087 0.00021 0.00027
Br15 0.00064 0.00017 -0.00082
Br16 0.00009 -0.00057 -0.00145
Br17 0.00041 0.00046 -0.00069
Br18 0.00040 -0.00048 -0.00185
Br19 0.00083 -0.00027 -0.00013
Br20 0.00087 0.00005 -0.00063
Br21 0.00146 -0.00026 -0.00083
Br22 0.00065 0.00057 -0.00005
Br23 -0.00215 -0.00116 -0.00027
Br24 -0.01900 0.00423 -0.00380
Br25 -0.00063 0.00053 -0.00004
Br26 0.00047 0.00020 -0.00071
Br27 -0.00017 0.00074 0.00148
Br28 0.00002 0.00041 0.00115
Br29 0.00222 0.00063 0.00132
Br30 0.00114 0.00008 -0.00066
Br31 0.00065 -0.00085 -0.00136
Br32 0.00071 0.00043 -0.00144
Ba1 -0.00035 -0.00048 0.00010
Ba2 0.00006 0.00009 0.00009
Ba3 0.00061 0.00074 0.00056
Ba4 0.00029 0.00008 0.00007

Br24 moved by -0.01500 0.00000 -0.00001
Ge1 -0.00133 0.00032 -0.00010
Ge2 -0.00024 0.00069 0.00035
Ge3 0.00094 -0.00097 0.00153
Ge4 -0.01404 0.00383 -0.00314
Ge5 0.00026 0.00002 0.00037
Ge6 0.00313 -0.00058 0.00153
Br1 -0.00162 0.00031 0.00053
Br2 -0.00088 -0.00018 0.00085
Br3 -0.00091 0.00006 0.00059
Br4 -0.00057 -0.00018 0.00077
Br5 -0.00027 0.00538 -0.00701
Br6 -0.00070 -0.00585 0.00714
Br7 -0.00248 -0.00054 -0.00039
Br8 0.00059 0.00043 -0.00069
Br9 -0.00082 -0.00073 -0.00023
Br10 0.00059 -0.00017 -0.00051
Br11 -0.00013 -0.00066 0.00128
Br12 -0.00010 -0.00035 0.00127
Br13 -0.00095 0.00059 -0.00023
Br14 -0.00157 0.00073 0.00133
Br15 -0.00016 -0.00003 -0.00097
Br16 -0.00012 -0.00049 -0.00151
Br17 0.00032 0.00051 -0.00080
Br18 0.00043 -0.00051 -0.00181
Br19 0.00103 0.00002 -0.00076
Br20 0.00068 -0.00014 -0.00025
Br21 -0.00006 0.00075 -0.00009
Br22 -0.00055 -0.00015 -0.00058
Br23 0.00297 -0.00059 -0.00027
Br24 0.02063 -0.00346 0.00267
Br25 -0.00063 0.00054 -0.00006
Br26 0.00048 0.00021 -0.00072
Br27 -0.00017 0.00073 0.00149
Br28 0.00000 0.00046 0.00110
Br29 -0.00161 -0.00001 -0.00114
Br30 -0.00201 0.00050 0.00127
Br31 0.00008 -0.00082 -0.00133
Br32 -0.00001 0.00038 -0.00140
Ba1 -0.00008 -0.00049 0.00029
Ba2 0.00027 0.00010 0.00020
Ba3 -0.00046 0.00034 -0.00066
Ba4 0.00006 0.00002 0.00012

Br24 moved by 0.00000 0.01500 0.00000
Ge1 -0.00152 -0.00242 -0.00142
Ge2 -0.00026 0.00072 0.00110
Ge3 0.00003 -0.00131 0.00287
Ge4 -0.00571 0.11859 -0.07733
Ge5 0.00027 0.00006 0.00111
Ge6 -0.00003 -0.00139 0.00228
Br1 -0.00066 -0.00072 -0.00101
Br2 -0.00084 -0.00032 0.00064
Br3 -0.00101 -0.00011 0.00027
Br4 -0.00063 -0.00049 0.00109
Br5 -0.00022 0.00144 -0.00378
Br6 0.00128 0.00192 -0.00490
Br7 0.00077 0.00086 0.00045
Br8 0.00050 0.00108 -0.00077
Br9 -0.00084 -0.00075 -0.00035
Br10 0.00063 -0.00019 -0.00069
Br11 -0.00012 -0.00087 0.00105
Br12 -0.00013 -0.00018 0.00106
Br13 0.00071 0.00207 -0.00065
Br14 -0.00110 0.00212 -0.00067
Br15 0.00025 -0.00003 -0.00114
Br16 -0.00003 -0.00048 -0.00150
Br17 0.00036 0.00058 -0.00116
Br18 0.00039 -0.00048 -0.00224
Br19 0.00093 0.00019 -0.00083
Br20 0.00080 0.00023 -0.00059
Br21 -0.00003 0.00103 0.00033
Br22 0.00037 0.00077 0.00053
Br23 0.00002 0.01416 -0.00258
Br24 0.00482 -0.14180 0.08671
Br25 -0.00064 0.00055 -0.00016
Br26 0.00053 0.00023 -0.00093
Br27 -0.00016 0.00055 0.00126
Br28 -0.00003 0.00064 0.00090
Br29 0.00118 0.00163 0.00074
Br30 -0.00111 0.00143 0.00067
Br31 0.00041 -0.00075 -0.00141
Br32 0.00035 0.00065 -0.00164
Ba1 -0.00047 0.00011 -0.00001
Ba2 0.00017 -0.00019 0.00108
Ba3 0.00054 0.00085 0.00110
Ba4 0.00023 0.00002 0.00051

Br24 moved by 0.00000 -0.01500 0.00000
Ge1 -0.00196 0.00297 0.00098
Ge2 -0.00021 0.00073 -0.00046
Ge3 -0.00024 -0.00062 0.00031
Ge4 0.00180 -0.11155 0.07073
Ge5 0.00025 0.00006 -0.00045
Ge6 0.00014 0.00024 0.00074
Br1 -0.00040 0.00116 0.00208
Br2 -0.00097 -0.00005 0.00103
Br3 -0.00075 0.00030 0.00102
Br4 -0.00068 0.00009 0.00047
Br5 0.00156 -0.00203 0.00336
Br6 -0.00109 -0.00253 0.00451
Br7 0.00075 -0.00177 -0.00110
Br8 0.00050 -0.00020 -0.00059
Br9 -0.00081 -0.00070 -0.00011
Br10 0.00057 -0.00015 -0.00031
Br11 -0.00015 -0.00049 0.00151
Br12 -0.00006 -0.00054 0.00150
Br13 -0.00048 -0.00066 0.00150
Br14 0.00041 -0.00122 0.00234
Br15 0.00023 0.00013 -0.00068
Br16 0.00001 -0.00057 -0.00146
Br17 0.00036 0.00039 -0.00034
Br18 0.00044 -0.00052 -0.00143
Br19 0.00093 -0.00044 -0.00006
Br20 0.00075 -0.00031 -0.00028
Br21 0.00145 -0.00054 -0.00125
Br22 -0.00028 -0.00035 -0.00116
Br23 0.00079 -0.01530 0.00199
Br24 -0.00283 0.13562 -0.08197
Br25 -0.00062 0.00052 0.00006
Br26 0.00043 0.00018 -0.00050
Br27 -0.00018 0.00091 0.00171
Br28 0.00005 0.00024 0.00135
Br29 -0.00060 -0.00101 -0.00060
Br30 0.00025 -0.00084 -0.00010
Br31 0.00033 -0.00091 -0.00127
Br32 0.00036 0.00016 -0.00118
Ba1 0.00003 -0.00108 0.00041
Ba2 0.00016 0.00038 -0.00079
Ba3 -0.00038 0.00022 -0.00120
Ba4 0.00012 0.00007 -0.00031

Br24 moved by -0.00233 -0.00138 0.01475
Ge1 -0.00184 0.00189 0.00240
Ge2 -0.00020 0.00071 -0.00094
Ge3 -0.00007 0.00066 -0.00017
Ge4 -0.00089 -0.07722 0.07173
Ge5 0.00027 0.00007 -0.00095
Ge6 0.00040 -0.00075 0.00167
Br1 -0.00055 0.00138 0.00214
Br2 -0.00095 -0.00005 0.00117
Br3 -0.00075 0.00030 0.00116
Br4 -0.00066 0.00017 0.00041
Br5 0.00456 -0.00729 0.00396
Br6 -0.00382 -0.00880 0.00706
Br7 0.00028 -0.00136 -0.00110
Br8 0.00052 0.00028 -0.00102
Br9 -0.00080 -0.00069 -0.00003
Br10 0.00055 -0.00013 -0.00020
Br11 -0.00015 -0.00035 0.00167
Br12 -0.00003 -0.00065 0.00162
Br13 -0.00041 -0.00024 0.00143
Br14 0.00005 -0.00065 0.00226
Br15 0.00015 0.00111 0.00043
Br16 0.00006 -0.00107 -0.00106
Br17 0.00037 0.00036 -0.00008
Br18 0.00045 -0.00049 -0.00115
Br19 0.00094 -0.00043 0.00010
Br20 0.00073 -0.00035 -0.00002
Br21 0.00000 0.00059 -0.00040
Br22 0.00052 0.00031 -0.00065
Br23 0.00078 -0.00027 -0.00341
Br24 0.00060 0.09285 -0.08717
Br25 -0.00062 0.00051 0.00011
Br26 0.00040 0.00017 -0.00037
Br27 -0.00020 0.00103 0.00183
Br28 0.00005 0.00013 0.00152
Br29 0.00154 -0.00040 0.00116
Br30 -0.00179 -0.00040 0.00152
Br31 0.00032 -0.00079 -0.00153
Br32 0.00032 0.00036 -0.00138
Ba1 0.00007 -0.00106 0.00012
Ba2 0.00015 0.00039 -0.00121
Ba3 -0.00044 0.00014 -0.00190
Ba4 0.00008 0.00006 -0.00073

Br24 moved by 0.00233 0.00138 -0.01475
Ge1 -0.00162 -0.00135 -0.00276
Ge2 -0.00027 0.00074 0.00157
Ge3 -0.00013 -0.00254 0.00330
Ge4 -0.00312 0.08275 -0.07491
Ge5 0.00026 0.00005 0.00160
Ge6 -0.00028 -0.00040 0.00141
Br1 -0.00050 -0.00094 -0.00107
Br2 -0.00086 -0.00033 0.00050
Br3 -0.00100 -0.00011 0.00012
Br4 -0.00066 -0.00056 0.00117
Br5 -0.00333 0.00684 -0.00441
Br6 0.00416 0.00840 -0.00757
Br7 0.00124 0.00042 0.00044
Br8 0.00048 0.00060 -0.00035
Br9 -0.00085 -0.00076 -0.00042
Br10 0.00065 -0.00020 -0.00080
Br11 -0.00011 -0.00099 0.00090
Br12 -0.00016 -0.00007 0.00094
Br13 0.00064 0.00166 -0.00059
Br14 -0.00075 0.00156 -0.00061
Br15 0.00032 -0.00097 -0.00221
Br16 -0.00009 0.00002 -0.00189
Br17 0.00035 0.00061 -0.00141
Br18 0.00038 -0.00050 -0.00251
Br19 0.00092 0.00019 -0.00098
Br20 0.00082 0.00027 -0.00085
Br21 0.00139 -0.00010 -0.00052
Br22 -0.00041 0.00011 0.00002
Br23 0.00004 -0.00146 0.00289
Br24 0.00144 -0.09730 0.08850
Br25 -0.00064 0.00056 -0.00021
Br26 0.00056 0.00024 -0.00106
Br27 -0.00014 0.00044 0.00114
Br28 -0.00004 0.00074 0.00073
Br29 -0.00096 0.00100 -0.00102
Br30 0.00091 0.00097 -0.00092
Br31 0.00042 -0.00088 -0.00117
Br32 0.00038 0.00045 -0.00146
Ba1 -0.00051 0.00009 0.00025
Ba2 0.00018 -0.00020 0.00149
Ba3 0.00060 0.00094 0.00180
Ba4 0.00027 0.00003 0.00091

Br25 moved by 0.01500 0.00000 0.00001
Ge1 -0.00169 0.00027 -0.00023
Ge2 0.11728 0.00672 0.07451
Ge3 -0.00006 -0.00118 0.00159
Ge4 -0.00186 0.00066 -0.00068
Ge5 -0.00212 0.00008 0.00019
Ge6 0.00011 -0.00056 0.00138
Br1 -0.00065 0.00032 0.00057
Br2 -0.00120 -0.00041 0.00154
Br3 -0.00095 0.00033 0.00053
Br4 -0.00047 -0.00022 0.00097
Br5 0.00070 -0.00030 -0.00016
Br6 0.00008 -0.00032 -0.00016
Br7 0.00076 -0.00046 -0.00031
Br8 0.00050 0.00042 -0.00066
Br9 -0.00013 -0.00073 0.00016
Br10 0.00162 0.00013 -0.00089
Br11 -0.00041 -0.00029 0.00351
Br12 0.00122 -0.00156 0.00557
Br13 0.00017 0.00073 0.00047
Br14 -0.00036 0.00049 0.00079
Br15 0.00025 0.00008 -0.00082
Br16 0.00002 -0.00036 -0.00144
Br17 0.00007 0.00022 -0.00049
Br18 0.00588 -0.00051 0.00060
Br19 0.00107 -0.00017 -0.00041
Br20 0.00036 -0.00045 -0.00092
Br21 0.00065 0.00026 -0.00050
Br22 0.00006 0.00022 -0.00029
Br23 0.00041 -0.00084 -0.00027
Br24 0.00087 0.00000 -0.00033
Br25 -0.13975 -0.00654 -0.08580
Br26 0.01448 0.00150 0.00273
Br27 0.00079 0.00154 0.00073
Br28 0.00063 -0.00018 0.00070
Br29 0.00024 0.00032 0.00002
Br30 -0.00041 0.00031 0.00029
Br31 0.00027 -0.00082 -0.00139
Br32 0.00033 0.00041 -0.00129
Ba1 0.00028 -0.00017 -0.00021
Ba2 0.00250 -0.00005 0.00076
Ba3 -0.00049 -0.00016 0.00030
Ba4 -0.00105 0.00129 -0.00066

Br25 moved by -0.01500 0.00000 -0.00001
Ge1 -0.00179 0.00028 -0.00015
Ge2 -0.12325 -0.00579 -0.07936
Ge3 -0.00015 -0.00072 0.00157
Ge4 -0.00179 0.00065 -0.00062
Ge5 0.00267 0.00004 0.00042
Ge6 0.00000 -0.00060 0.00172
Br1 -0.00040 0.00012 0.00049
Br2 -0.00061 0.00007 0.00009
Br3 -0.00081 -0.00014 0.00076
Br4 -0.00085 -0.00016 0.00058
Br5 0.00069 -0.00029 -0.00017
Br6 0.00006 -0.00030 -0.00013
Br7 0.00076 -0.00048 -0.00035
Br8 0.00050 0.00046 -0.00071
Br9 -0.00153 -0.00073 -0.00061
Br10 -0.00044 -0.00047 -0.00010
Br11 0.00012 -0.00114 -0.00106
Br12 -0.00145 0.00093 -0.00315
Br13 0.00008 0.00073 0.00031
Br14 -0.00036 0.00046 0.00080
Br15 0.00023 0.00004 -0.00099
Br16 -0.00005 -0.00069 -0.00152
Br17 0.00066 0.00073 -0.00100
Br18 -0.00493 -0.00045 -0.00412
Br19 0.00080 -0.00007 -0.00049
Br20 0.00119 0.00036 0.00002
Br21 0.00074 0.00024 -0.00041
Br22 0.00005 0.00021 -0.00033
Br23 0.00041 -0.00086 -0.00029
Br24 0.00086 0.00002 -0.00035
Br25 0.14458 0.00812 0.09141
Br26 -0.01414 -0.00115 -0.00419
Br27 -0.00111 -0.00004 0.00222
Br28 -0.00061 0.00102 0.00155
Br29 0.00033 0.00028 0.00011
Br30 -0.00043 0.00025 0.00028
Br31 0.00047 -0.00085 -0.00131
Br32 0.00038 0.00041 -0.00155
Ba1 -0.00072 -0.00079 0.00061
Ba2 -0.00222 0.00023 -0.00043
Ba3 0.00065 0.00123 -0.00038
Ba4 0.00140 -0.00118 0.00084

Br25 moved by 0.00000 0.01500 0.00000
Ge1 -0.00172 0.00028 -0.00012
Ge2 0.00700 0.01510 0.00613
Ge3 -0.00034 -0.00097 0.00179
Ge4 -0.00184 0.00066 -0.00058
Ge5 0.00013 -0.00047 0.00031
Ge6 -0.00024 -0.00050 0.00139
Br1 -0.00058 0.00027 0.00053
Br2 -0.00098 0.00056 -0.00059
Br3 -0.00090 0.00025 0.00076
Br4 -0.00062 -0.00016 0.00074
Br5 0.00069 -0.00029 -0.00018
Br6 0.00008 -0.00031 -0.00018
Br7 0.00075 -0.00048 -0.00036
Br8 0.00049 0.00045 -0.00071
Br9 -0.00079 -0.00084 -0.00019
Br10 0.00091 0.00319 -0.00044
Br11 0.00512 0.00181 0.00872
Br12 -0.00620 0.00183 -0.00674
Br13 0.00009 0.00072 0.00030
Br14 -0.00031 0.00047 0.00077
Br15 0.00039 0.00007 -0.00099
Br16 0.00015 -0.00050 -0.00160
Br17 0.00018 0.00103 -0.00008
Br18 0.00047 0.00047 -0.00217
Br19 0.00102 -0.00017 -0.00049
Br20 0.00061 -0.00024 -0.00061
Br21 0.00069 0.00025 -0.00047
Br22 0.00006 0.00021 -0.00032
Br23 0.00041 -0.00086 -0.00029
Br24 0.00087 0.00002 -0.00035
Br25 -0.00839 -0.02283 -0.00445
Br26 0.00095 -0.00286 -0.00035
Br27 0.00039 0.00160 0.00112
Br28 -0.00044 0.00121 0.00137
Br29 0.00030 0.00030 0.00004
Br30 -0.00041 0.00028 0.00031
Br31 0.00062 -0.00089 -0.00121
Br32 0.00066 0.00052 -0.00114
Ba1 -0.00014 -0.00039 0.00001
Ba2 0.00104 0.00012 -0.00017
Ba3 -0.00012 0.00020 0.00026
Ba4 -0.00005 0.00091 0.00024

Br25 moved by 0.00000 -0.01500 0.00000
Ge1 -0.00176 0.00028 -0.00030
Ge2 -0.00669 -0.01348 -0.00486
Ge3 0.00013 -0.00094 0.00134
Ge4 -0.00181 0.00066 -0.00075
Ge5 0.00039 0.00058 0.00036
Ge6 0.00035 -0.00065 0.00168
Br1 -0.00048 0.00017 0.00054
Br2 -0.00082 -0.00094 0.00228
Br3 -0.00085 -0.00005 0.00052
Br4 -0.00070 -0.00024 0.00083
Br5 0.00070 -0.00029 -0.00015
Br6 0.00006 -0.00031 -0.00010
Br7 0.00077 -0.00045 -0.00030
Br8 0.00050 0.00042 -0.00065
Br9 -0.00086 -0.00061 -0.00026
Br10 0.00032 -0.00345 -0.00057
Br11 -0.00543 -0.00318 -0.00625
Br12 0.00598 -0.00254 0.00922
Br13 0.00018 0.00074 0.00049
Br14 -0.00041 0.00048 0.00083
Br15 0.00008 0.00005 -0.00081
Br16 -0.00017 -0.00055 -0.00135
Br17 0.00053 -0.00004 -0.00140
Br18 0.00042 -0.00143 -0.00146
Br19 0.00085 -0.00007 -0.00040
Br20 0.00095 0.00016 -0.00026
Br21 0.00071 0.00025 -0.00043
Br22 0.00005 0.00022 -0.00030
Br23 0.00041 -0.00083 -0.00025
Br24 0.00087 -0.00001 -0.00031
Br25 0.00623 0.02357 0.00384
Br26 0.00007 0.00328 -0.00107
Br27 -0.00071 -0.00012 0.00183
Br28 0.00047 -0.00034 0.00086
Br29 0.00027 0.00030 0.00009
Br30 -0.00043 0.00028 0.00027
Br31 0.00011 -0.00078 -0.00148
Br32 0.00005 0.00029 -0.00169
Ba1 -0.00030 -0.00058 0.00038
Ba2 -0.00072 0.00008 0.00047
Ba3 0.00028 0.00088 -0.00037
Ba4 0.00042 -0.00083 -0.00004

Br25 moved by -0.00233 -0.00138 0.01475
Ge1 -0.00169 0.00026 -0.00078
Ge2 0.05528 0.00329 0.06001
Ge3 -0.00008 -0.00089 0.00111
Ge4 -0.00183 0.00066 -0.00122
Ge5 -0.00078 0.00013 0.00206
Ge6 0.00012 -0.00023 0.00075
Br1 -0.00060 0.00026 0.00090
Br2 -0.00060 -0.00245 0.00512
Br3 -0.00110 0.00016 0.00073
Br4 -0.00047 -0.00032 0.00126
Br5 0.00071 -0.00031 -0.00009
Br6 0.00005 -0.00034 -0.00002
Br7 0.00077 -0.00036 -0.00015
Br8 0.00050 0.00031 -0.00050
Br9 -0.00056 -0.00076 -0.00036
Br10 0.00096 -0.00055 -0.00093
Br11 0.00514 0.00290 0.00403
Br12 0.00701 -0.00393 0.00615
Br13 0.00029 0.00069 0.00064
Br14 -0.00046 0.00044 0.00095
Br15 0.00027 0.00014 -0.00082
Br16 0.00005 -0.00064 -0.00154
Br17 0.00000 0.00149 0.00013
Br18 0.00217 -0.00039 0.00101
Br19 0.00109 -0.00016 -0.00035
Br20 0.00047 -0.00022 -0.00062
Br21 0.00066 0.00027 -0.00041
Br22 0.00004 0.00023 -0.00016
Br23 0.00041 -0.00073 -0.00011
Br24 0.00087 -0.00010 -0.00018
Br25 -0.06381 -0.00016 -0.07053
Br26 -0.00595 0.00016 -0.00407
Br27 -0.00069 -0.00036 0.00176
Br28 -0.00038 0.00121 0.00118
Br29 0.00031 0.00029 0.00014
Br30 -0.00049 0.00027 0.00042
Br31 0.00023 -0.00086 -0.00132
Br32 0.00035 0.00021 -0.00101
Ba1 0.00011 -0.00031 -0.00053
Ba2 0.00258 -0.00038 -0.00251
Ba3 -0.00029 0.00010 -0.00006
Ba4 -0.00065 0.00096 -0.00006

Br25 moved by 0.00233 0.00138 -0.01475
Ge1 -0.00178 0.00029 0.00037
Ge2 -0.05775 -0.00206 -0.05983
Ge3 -0.00013 -0.00101 0.00203
Ge4 -0.00182 0.00065 -0.00011
Ge5 0.00131 0.00000 -0.00137
Ge6 -0.00001 -0.00092 0.00233
Br1 -0.00045 0.00018 0.00017
Br2 -0.00120 0.00199 -0.00330
Br3 -0.00066 0.00003 0.00055
Br4 -0.00084 -0.00007 0.00031
Br5 0.00069 -0.00027 -0.00024
Br6 0.00009 -0.00028 -0.00027
Br7 0.00075 -0.00058 -0.00051
Br8 0.00050 0.00056 -0.00086
Br9 -0.00109 -0.00070 -0.00010
Br10 0.00023 0.00021 -0.00007
Br11 -0.00551 -0.00437 -0.00154
Br12 -0.00737 0.00335 -0.00372
Br13 -0.00003 0.00077 0.00015
Br14 -0.00026 0.00051 0.00065
Br15 0.00020 -0.00001 -0.00098
Br16 -0.00007 -0.00042 -0.00141
Br17 0.00071 -0.00050 -0.00161
Br18 -0.00129 -0.00059 -0.00458
Br19 0.00077 -0.00008 -0.00055
Br20 0.00108 0.00014 -0.00025
Br21 0.00073 0.00023 -0.00049
Br22 0.00007 0.00020 -0.00046
Br23 0.00041 -0.00096 -0.00043
Br24 0.00086 0.00011 -0.00049
Br25 0.06472 0.00148 0.07085
Br26 0.00689 0.00026 0.00266
Br27 0.00038 0.00184 0.00118
Br28 0.00041 -0.00034 0.00105
Br29 0.00026 0.00031 -0.00001
Br30 -0.00036 0.00029 0.00015
Br31 0.00051 -0.00081 -0.00138
Br32 0.00035 0.00061 -0.00182
Ba1 -0.00054 -0.00066 0.00092
Ba2 -0.00221 0.00056 0.00279
Ba3 0.00044 0.00096 -0.00003
Ba4 0.00099 -0.00086 0.00027

Br26 moved by 0.01500 0.00000 0.00001
Ge1 -0.00177 0.00028 0.00002
Ge2 0.11579 0.00598 -0.06687
Ge3 -0.00009 -0.00089 0.00197
Ge4 -0.00182 0.00065 -0.00042
Ge5 -0.00208 -0.00024 -0.00007
Ge6 0.00006 -0.00079 0.00170
Br1 -0.00053 0.00019 0.00027
Br2 -0.00124 -0.00018 0.00087
Br3 -0.00027 0.00057 -0.00035
Br4 -0.00061 -0.00022 0.00068
Br5 0.00071 -0.00028 -0.00018
Br6 0.00007 -0.00029 -0.00019
Br7 0.00076 -0.00051 -0.00039
Br8 0.00050 0.00048 -0.00074
Br9 0.00020 -0.00054 0.00033
Br10 0.00124 -0.00014 -0.00079
Br11 0.00065 -0.00182 -0.00212
Br12 0.00050 0.00127 -0.00275
Br13 0.00011 0.00075 0.00033
Br14 -0.00037 0.00050 0.00079
Br15 0.00027 0.00002 -0.00113
Br16 -0.00009 -0.00049 -0.00149
Br17 0.00002 0.00043 -0.00082
Br18 0.00728 -0.00165 -0.00529
Br19 0.00071 -0.00015 -0.00061
Br20 0.00113 0.00029 -0.00016
Br21 0.00070 0.00025 -0.00047
Br22 0.00008 0.00021 -0.00037
Br23 0.00041 -0.00090 -0.00036
Br24 0.00086 0.00006 -0.00041
Br25 0.01398 0.00099 -0.00429
Br26 -0.14202 -0.00691 0.07458
Br27 0.00046 0.00029 0.00212
Br28 0.00099 0.00125 0.00207
Br29 0.00026 0.00031 0.00002
Br30 -0.00035 0.00027 0.00017
Br31 0.00043 -0.00072 -0.00141
Br32 0.00038 0.00047 -0.00154
Ba1 0.00001 -0.00059 0.00055
Ba2 0.00262 0.00162 0.00686
Ba3 -0.00004 0.00099 -0.00012
Ba4 0.00010 -0.00077 0.00002

Br26 moved by -0.01500 0.00000 -0.00001
Ge1 -0.00171 0.00028 -0.00041
Ge2 -0.11086 -0.00430 0.06259
Ge3 -0.00012 -0.00102 0.00118
Ge4 -0.00183 0.00067 -0.00089
Ge5 0.00259 0.00037 0.00068
Ge6 0.00005 -0.00036 0.00139
Br1 -0.00052 0.00026 0.00078
Br2 -0.00058 -0.00019 0.00080
Br3 -0.00148 -0.00037 0.00163
Br4 -0.00071 -0.00017 0.00088
Br5 0.00069 -0.00030 -0.00015
Br6 0.00007 -0.00033 -0.00010
Br7 0.00076 -0.00043 -0.00027
Br8 0.00049 0.00039 -0.00062
Br9 -0.00184 -0.00091 -0.00078
Br10 -0.00004 -0.00020 -0.00021
Br11 -0.00087 0.00039 0.00457
Br12 -0.00067 -0.00192 0.00521
Br13 0.00015 0.00071 0.00045
Br14 -0.00035 0.00045 0.00080
Br15 0.00021 0.00010 -0.00067
Br16 0.00006 -0.00056 -0.00146
Br17 0.00069 0.00052 -0.00067
Br18 -0.00656 0.00072 0.00180
Br19 0.00115 -0.00009 -0.00029
Br20 0.00043 -0.00038 -0.00073
Br21 0.00069 0.00025 -0.00043
Br22 0.00003 0.00022 -0.00025
Br23 0.00041 -0.00080 -0.00020
Br24 0.00087 -0.00004 -0.00026
Br25 -0.01465 0.00012 0.00415
Br26 0.13712 0.00699 -0.07106
Br27 -0.00081 0.00120 0.00085
Br28 -0.00099 -0.00041 0.00017
Br29 0.00031 0.00029 0.00011
Br30 -0.00049 0.00029 0.00040
Br31 0.00030 -0.00095 -0.00128
Br32 0.00032 0.00035 -0.00129
Ba1 -0.00044 -0.00037 -0.00015
Ba2 -0.00232 -0.00141 -0.00646
Ba3 0.00019 0.00008 0.00003
Ba4 0.00025 0.00087 0.00016

Br26 moved by 0.00000 0.01500 0.00000
Ge1 -0.00173 0.00028 -0.00007
Ge2 0.00347 0.01318 -0.00238
Ge3 -0.00038 -0.00090 0.00194
Ge4 -0.00184 0.00066 -0.00052
Ge5 0.00025 -0.00012 0.00025
Ge6 -0.00016 -0.00059 0.00155
Br1 -0.00057 0.00022 0.00062
Br2 -0.00081 -0.00005 0.00085
Br3 -0.00084 0.00025 0.00067
Br4 -0.00064 -0.00014 0.00071
Br5 0.00068 -0.00029 -0.00020
Br6 0.00009 -0.00032 -0.00021
Br7 0.00075 -0.00050 -0.00037
Br8 0.00049 0.00046 -0.00072
Br9 -0.00066 0.00228 -0.00015
Br10 0.00060 -0.00036 -0.00044
Br11 -0.00560 0.00099 0.00818
Br12 0.00548 0.00276 -0.00681
Br13 0.00011 0.00072 0.00032
Br14 -0.00032 0.00047 0.00077
Br15 0.00052 0.00015 -0.00121
Br16 0.00020 -0.00053 -0.00165
Br17 0.00053 0.00073 -0.00029
Br18 0.00023 -0.00037 -0.00235
Br19 0.00111 -0.00021 -0.00054
Br20 0.00064 -0.00018 -0.00054
Br21 0.00069 0.00025 -0.00047
Br22 0.00006 0.00021 -0.00033
Br23 0.00041 -0.00087 -0.00031
Br24 0.00086 0.00003 -0.00037
Br25 0.00067 -0.00254 -0.00017
Br26 -0.00608 -0.01923 0.00182
Br27 -0.00065 0.00145 0.00119
Br28 0.00064 0.00124 0.00165
Br29 0.00030 0.00030 0.00004
Br30 -0.00043 0.00028 0.00031
Br31 0.00053 -0.00085 -0.00129
Br32 0.00050 0.00045 -0.00140
Ba1 -0.00029 -0.00042 0.00012
Ba2 0.00100 0.00016 0.00121
Ba3 0.00018 0.00012 0.00045
Ba4 -0.00002 0.00084 0.00014

Br26 moved by 0.00000 -0.01500 0.00000
Ge1 -0.00175 0.00028 -0.00034
Ge2 -0.00469 -0.01178 0.00355
Ge3 0.00017 -0.00101 0.00119
Ge4 -0.00182 0.00065 -0.00080
Ge5 0.00027 0.00024 0.00041
Ge6 0.00027 -0.00056 0.00152
Br1 -0.00048 0.00022 0.00045
Br2 -0.00100 -0.00032 0.00082
Br3 -0.00091 -0.00006 0.00061
Br4 -0.00068 -0.00025 0.00086
Br5 0.00071 -0.00029 -0.00013
Br6 0.00005 -0.00030 -0.00008
Br7 0.00077 -0.00044 -0.00029
Br8 0.00050 0.00041 -0.00064
Br9 -0.00102 -0.00376 -0.00030
Br10 0.00060 0.00002 -0.00056
Br11 0.00537 -0.00234 -0.00568
Br12 -0.00561 -0.00345 0.00924
Br13 0.00016 0.00073 0.00047
Br14 -0.00040 0.00047 0.00083
Br15 -0.00005 -0.00002 -0.00059
Br16 -0.00023 -0.00052 -0.00131
Br17 0.00020 0.00026 -0.00120
Br18 0.00056 -0.00056 -0.00130
Br19 0.00075 -0.00003 -0.00035
Br20 0.00092 0.00010 -0.00034
Br21 0.00070 0.00026 -0.00043
Br22 0.00005 0.00022 -0.00028
Br23 0.00041 -0.00082 -0.00024
Br24 0.00087 -0.00001 -0.00030
Br25 -0.00198 0.00360 0.00009
Br26 0.00789 0.01965 -0.00354
Br27 0.00030 0.00003 0.00176
Br28 -0.00065 -0.00038 0.00058
Br29 0.00027 0.00030 0.00009
Br30 -0.00042 0.00029 0.00026
Br31 0.00020 -0.00082 -0.00140
Br32 0.00021 0.00036 -0.00143
Ba1 -0.00014 -0.00055 0.00027
Ba2 -0.00071 0.00000 -0.00098
Ba3 -0.00003 0.00096 -0.00055
Ba4 0.00037 -0.00076 0.00006

Br26 moved by -0.00233 -0.00138 0.01475
Ge1 -0.00171 0.00028 -0.00131
Ge2 -0.07624 -0.00441 0.06871
Ge3 -0.00009 -0.00140 0.00005
Ge4 -0.00180 0.00069 -0.00181
Ge5 0.00177 0.00023 0.00271
Ge6 0.00010 -0.00056 0.00056
Br1 -0.00070 -0.00009 0.00159
Br2 -0.00017 -0.00051 0.00103
Br3 -0.00178 -0.00063 0.00170
Br4 -0.00063 -0.00024 0.00127
Br5 0.00069 -0.00034 -0.00003
Br6 0.00002 -0.00037 0.00011
Br7 0.00077 -0.00027 -0.00002
Br8 0.00050 0.00022 -0.00037
Br9 -0.00139 -0.00115 -0.00082
Br10 0.00020 -0.00021 -0.00074
Br11 -0.00671 0.00340 0.00592
Br12 -0.00780 -0.00628 0.00848
Br13 0.00028 0.00074 0.00069
Br14 -0.00045 0.00047 0.00099
Br15 0.00014 0.00037 -0.00019
Br16 0.00010 -0.00059 -0.00129
Br17 0.00091 0.00135 -0.00077
Br18 -0.00498 0.00007 0.00183
Br19 0.00165 0.00014 -0.00006
Br20 0.00022 0.00003 -0.00033
Br21 0.00072 0.00026 -0.00029
Br22 -0.00001 0.00024 -0.00002
Br23 0.00041 -0.00061 0.00008
Br24 0.00088 -0.00021 0.00001
Br25 0.00043 0.00110 -0.00214
Br26 0.09202 0.00559 -0.08867
Br27 0.00018 -0.00028 0.00128
Br28 0.00031 0.00148 0.00101
Br29 0.00046 0.00033 0.00035
Br30 -0.00068 0.00034 0.00069
Br31 0.00022 -0.00067 -0.00132
Br32 0.00026 0.00020 -0.00118
Ba1 -0.00034 -0.00037 -0.00067
Ba2 0.00217 0.00053 0.00275
Ba3 0.00012 0.00021 -0.00035
Ba4 -0.00004 0.00093 0.00055

Br26 moved by 0.00233 0.00138 -0.01475
Ge1 -0.00177 0.00027 0.00091
Ge2 0.08031 0.00587 -0.07025
Ge3 -0.00012 -0.00050 0.00309
Ge4 -0.00185 0.00062 0.00049
Ge5 -0.00126 -0.00011 -0.00203
Ge6 0.00001 -0.00060 0.00251
Br1 -0.00036 0.00052 -0.00051
Br2 -0.00162 0.00014 0.00064
Br3 0.00000 0.00080 -0.00038
Br4 -0.00069 -0.00015 0.00029
Br5 0.00070 -0.00025 -0.00030
Br6 0.00011 -0.00025 -0.00040
Br7 0.00075 -0.00067 -0.00064
Br8 0.00050 0.00065 -0.00099
Br9 -0.00025 -0.00031 0.00036
Br10 0.00101 -0.00013 -0.00026
Br11 0.00665 -0.00494 -0.00353
Br12 0.00784 0.00582 -0.00616
Br13 -0.00002 0.00072 0.00010
Br14 -0.00027 0.00048 0.00060
Br15 0.00033 -0.00025 -0.00162
Br16 -0.00013 -0.00047 -0.00167
Br17 -0.00018 -0.00037 -0.00074
Br18 0.00569 -0.00104 -0.00538
Br19 0.00023 -0.00037 -0.00083
Br20 0.00132 -0.00011 -0.00055
Br21 0.00067 0.00024 -0.00061
Br22 0.00012 0.00019 -0.00060
Br23 0.00041 -0.00108 -0.00063
Br24 0.00086 0.00023 -0.00068
Br25 -0.00168 -0.00003 0.00210
Br26 -0.09601 -0.00535 0.08919
Br27 -0.00053 0.00175 0.00167
Br28 -0.00030 -0.00061 0.00123
Br29 0.00011 0.00027 -0.00022
Br30 -0.00016 0.00022 -0.00012
Br31 0.00052 -0.00099 -0.00137
Br32 0.00044 0.00061 -0.00165
Ba1 -0.00010 -0.00059 0.00106
Ba2 -0.00172 -0.00028 -0.00208
Ba3 0.00004 0.00085 0.00028
Ba4 0.00039 -0.00080 -0.00034

Br27 moved by 0.01500 0.00000 0.00001
Ge1 -0.00174 0.00033 -0.00009
Ge2 -0.00051 0.00109 -0.00025
Ge3 0.00012 -0.00296 0.00241
Ge4 -0.00183 0.00068 -0.00055
Ge5 0.01281 0.00116 0.00034
Ge6 0.00023 -0.00198 0.00102
Br1 -0.00048 0.00023 0.00051
Br2 -0.00081 -0.00029 0.00062
Br3 -0.00098 0.00023 0.00093
Br4 -0.00068 -0.00021 0.00069
Br5 0.00069 -0.00029 -0.00018
Br6 0.00008 -0.00031 -0.00017
Br7 0.00076 -0.00050 -0.00037
Br8 0.00050 0.00045 -0.00070
Br9 -0.00003 0.00501 0.00667
Br10 0.00165 -0.00613 -0.00801
Br11 -0.00024 -0.00072 0.00134
Br12 0.00385 -0.00104 0.00164
Br13 0.00017 0.00087 0.00045
Br14 -0.00032 0.00076 0.00075
Br15 0.00203 -0.00096 0.00220
Br16 0.00001 0.00052 -0.00188
Br17 0.00148 0.00066 -0.00096
Br18 0.00033 -0.00045 -0.00183
Br19 0.00096 -0.00014 -0.00045
Br20 0.00076 -0.00002 -0.00050
Br21 0.00070 0.00024 -0.00046
Br22 0.00006 0.00021 -0.00034
Br23 0.00041 -0.00087 -0.00032
Br24 0.00087 0.00002 -0.00036
Br25 0.00031 0.00107 -0.00038
Br26 0.00111 -0.00028 -0.00030
Br27 -0.02169 0.00124 -0.00094
Br28 -0.00212 -0.00006 0.00113
Br29 0.00017 0.00054 -0.00009
Br30 -0.00032 0.00044 0.00017
Br31 0.00066 -0.00018 -0.00113
Br32 0.00038 0.00172 -0.00192
Ba1 -0.00032 -0.00044 0.00029
Ba2 0.00001 0.00001 0.00012
Ba3 0.00020 0.00049 0.00002
Ba4 0.00077 -0.00014 0.00088

Br27 moved by -0.01500 0.00000 -0.00001
Ge1 -0.00174 0.00023 -0.00030
Ge2 0.00005 0.00037 0.00089
Ge3 -0.00032 0.00107 0.00072
Ge4 -0.00182 0.00064 -0.00077
Ge5 -0.01232 -0.00181 -0.00027
Ge6 -0.00011 0.00082 0.00206
Br1 -0.00057 0.00020 0.00055
Br2 -0.00099 -0.00008 0.00105
Br3 -0.00078 -0.00004 0.00035
Br4 -0.00064 -0.00018 0.00087
Br5 0.00070 -0.00029 -0.00015
Br6 0.00006 -0.00031 -0.00012
Br7 0.00076 -0.00044 -0.00029
Br8 0.00050 0.00042 -0.00067
Br9 -0.00161 -0.00644 -0.00703
Br10 -0.00048 0.00584 0.00711
Br11 -0.00002 -0.00063 0.00123
Br12 -0.00396 0.00028 0.00092
Br13 0.00009 0.00059 0.00033
Br14 -0.00039 0.00019 0.00084
Br15 -0.00159 0.00111 -0.00407
Br16 -0.00004 -0.00158 -0.00108
Br17 -0.00076 0.00031 -0.00055
Br18 0.00050 -0.00055 -0.00184
Br19 0.00091 -0.00010 -0.00045
Br20 0.00079 -0.00006 -0.00038
Br21 0.00069 0.00026 -0.00044
Br22 0.00005 0.00022 -0.00028
Br23 0.00041 -0.00083 -0.00023
Br24 0.00087 0.00000 -0.00030
Br25 -0.00159 -0.00002 0.00030
Br26 -0.00015 0.00067 -0.00113
Br27 0.02134 0.00100 0.00438
Br28 0.00214 0.00088 0.00111
Br29 0.00040 0.00006 0.00022
Br30 -0.00052 0.00013 0.00040
Br31 0.00008 -0.00149 -0.00158
Br32 0.00032 -0.00089 -0.00093
Ba1 -0.00011 -0.00053 0.00011
Ba2 0.00032 0.00017 0.00018
Ba3 -0.00005 0.00058 -0.00012
Ba4 -0.00041 0.00023 -0.00068

Br27 moved by 0.00000 0.01500 0.00000
Ge1 -0.00168 0.00027 -0.00120
Ge2 -0.00035 -0.00224 0.00175
Ge3 -0.00133 -0.00070 -0.00056
Ge4 -0.00181 0.00066 -0.00164
Ge5 0.00083 0.11813 0.07479
Ge6 -0.00038 -0.00065 0.00084
Br1 -0.00051 0.00033 0.00105
Br2 -0.00092 0.00011 0.00103
Br3 -0.00088 0.00046 0.00112
Br4 -0.00064 -0.00018 0.00130
Br5 0.00072 -0.00032 -0.00002
Br6 0.00002 -0.00034 0.00010
Br7 0.00075 -0.00028 -0.00005
Br8 0.00048 0.00024 -0.00039
Br9 0.00049 0.00191 0.00413
Br10 -0.00091 0.00248 0.00438
Br11 -0.00017 -0.00004 0.00136
Br12 -0.00075 0.00100 0.00029
Br13 0.00027 0.00074 0.00059
Br14 -0.00050 0.00056 0.00112
Br15 -0.00086 0.00086 -0.00255
Br16 0.00134 0.00066 0.00042
Br17 0.00046 -0.00058 0.00106
Br18 0.00038 -0.00083 -0.00212
Br19 0.00108 -0.00035 0.00001
Br20 0.00070 -0.00019 -0.00018
Br21 0.00072 0.00027 -0.00030
Br22 -0.00001 0.00024 -0.00004
Br23 0.00040 -0.00065 0.00001
Br24 0.00087 -0.00017 -0.00005
Br25 0.00015 0.00139 -0.00096
Br26 0.00003 0.00091 -0.00175
Br27 0.00003 -0.13942 -0.08044
Br28 -0.00037 0.01371 0.00259
Br29 0.00042 0.00025 0.00017
Br30 -0.00040 0.00029 0.00051
Br31 0.00104 -0.00079 -0.00153
Br32 0.00139 0.00142 -0.00229
Ba1 -0.00024 -0.00082 -0.00095
Ba2 0.00043 0.00079 0.00030
Ba3 0.00002 0.00052 -0.00060
Ba4 -0.00031 0.00037 -0.00128

Br27 moved by 0.00000 -0.01500 0.00000
Ge1 -0.00180 0.00029 0.00079
Ge2 -0.00013 0.00367 -0.00108
Ge3 0.00112 -0.00130 0.00369
Ge4 -0.00184 0.00065 0.00032
Ge5 -0.00028 -0.11196 -0.06889
Ge6 0.00049 -0.00043 0.00224
Br1 -0.00054 0.00011 0.00002
Br2 -0.00088 -0.00048 0.00065
Br3 -0.00087 -0.00027 0.00015
Br4 -0.00068 -0.00022 0.00027
Br5 0.00068 -0.00027 -0.00031
Br6 0.00012 -0.00028 -0.00039
Br7 0.00077 -0.00066 -0.00061
Br8 0.00052 0.00063 -0.00097
Br9 -0.00207 -0.00337 -0.00448
Br10 0.00204 -0.00281 -0.00528
Br11 -0.00010 -0.00131 0.00120
Br12 0.00055 -0.00169 0.00226
Br13 -0.00001 0.00071 0.00019
Br14 -0.00022 0.00037 0.00047
Br15 0.00134 -0.00072 0.00076
Br16 -0.00140 -0.00171 -0.00344
Br17 0.00026 0.00155 -0.00255
Br18 0.00045 -0.00016 -0.00154
Br19 0.00078 0.00011 -0.00090
Br20 0.00085 0.00011 -0.00069
Br21 0.00068 0.00023 -0.00060
Br22 0.00012 0.00019 -0.00058
Br23 0.00042 -0.00104 -0.00056
Br24 0.00086 0.00019 -0.00062
Br25 -0.00144 -0.00033 0.00087
Br26 0.00095 -0.00051 0.00033
Br27 -0.00036 0.13442 0.07799
Br28 0.00038 -0.01235 -0.00031
Br29 0.00016 0.00036 -0.00004
Br30 -0.00044 0.00028 0.00006
Br31 -0.00031 -0.00092 -0.00118
Br32 -0.00065 -0.00063 -0.00056
Ba1 -0.00019 -0.00015 0.00134
Ba2 -0.00010 -0.00061 -0.00001
Ba3 0.00013 0.00055 0.00050
Ba4 0.00067 -0.00027 0.00148

Br27 moved by -0.00233 -0.00138 0.01475
Ge1 -0.00169 0.00025 -0.00132
Ge2 -0.00027 -0.00069 0.00263
Ge3 0.00009 -0.00220 0.00053
Ge4 -0.00180 0.00067 -0.00174
Ge5 -0.00182 0.05845 0.05677
Ge6 -0.00076 0.00075 0.00090
Br1 -0.00052 0.00032 0.00110
Br2 -0.00094 0.00008 0.00119
Br3 -0.00087 0.00036 0.00110
Br4 -0.00063 -0.00020 0.00137
Br5 0.00072 -0.00032 0.00000
Br6 0.00001 -0.00034 0.00013
Br7 0.00076 -0.00027 0.00002
Br8 0.00049 0.00022 -0.00036
Br9 0.00312 0.00634 0.00343
Br10 -0.00348 0.00823 0.00595
Br11 -0.00006 -0.00063 0.00095
Br12 -0.00092 0.00059 0.00038
Br13 0.00038 0.00064 0.00061
Br14 -0.00076 0.00012 0.00148
Br15 0.00304 -0.00140 0.00275
Br16 0.00035 0.00015 -0.00061
Br17 0.00021 -0.00053 0.00062
Br18 0.00042 -0.00082 -0.00219
Br19 0.00104 -0.00029 -0.00001
Br20 0.00073 -0.00016 -0.00014
Br21 0.00071 0.00028 -0.00030
Br22 -0.00001 0.00025 -0.00002
Br23 0.00040 -0.00063 0.00002
Br24 0.00087 -0.00020 -0.00003
Br25 -0.00159 0.00001 0.00024
Br26 0.00105 -0.00008 -0.00080
Br27 0.00059 -0.06581 -0.06822
Br28 0.00026 -0.00196 -0.00198
Br29 0.00040 0.00042 0.00025
Br30 -0.00061 0.00035 0.00033
Br31 0.00050 -0.00111 -0.00151
Br32 0.00068 -0.00160 -0.00034
Ba1 -0.00023 -0.00074 -0.00097
Ba2 0.00041 0.00058 0.00009
Ba3 -0.00001 0.00052 -0.00076
Ba4 -0.00027 0.00038 -0.00155

Br27 moved by 0.00233 0.00138 -0.01475
Ge1 -0.00179 0.00030 0.00093
Ge2 -0.00021 0.00214 -0.00205
Ge3 -0.00031 0.00029 0.00261
Ge4 -0.00185 0.00064 0.00043
Ge5 0.00250 -0.05617 -0.05563
Ge6 0.00090 -0.00190 0.00217
Br1 -0.00054 0.00011 -0.00005
Br2 -0.00087 -0.00045 0.00048
Br3 -0.00088 -0.00017 0.00017
Br4 -0.00068 -0.00019 0.00018
Br5 0.00067 -0.00026 -0.00033
Br6 0.00012 -0.00028 -0.00042
Br7 0.00076 -0.00067 -0.00068
Br8 0.00050 0.00065 -0.00100
Br9 -0.00465 -0.00770 -0.00382
Br10 0.00453 -0.00840 -0.00681
Br11 -0.00021 -0.00072 0.00163
Br12 0.00074 -0.00132 0.00220
Br13 -0.00012 0.00082 0.00017
Br14 0.00005 0.00083 0.00010
Br15 -0.00266 0.00159 -0.00462
Br16 -0.00039 -0.00122 -0.00238
Br17 0.00051 0.00150 -0.00212
Br18 0.00042 -0.00018 -0.00148
Br19 0.00083 0.00005 -0.00089
Br20 0.00082 0.00008 -0.00074
Br21 0.00068 0.00023 -0.00061
Br22 0.00012 0.00018 -0.00061
Br23 0.00042 -0.00106 -0.00057
Br24 0.00087 0.00022 -0.00064
Br25 0.00032 0.00103 -0.00031
Br26 -0.00009 0.00047 -0.00062
Br27 -0.00096 0.06483 0.07066
Br28 -0.00025 0.00280 0.00422
Br29 0.00018 0.00018 -0.00012
Br30 -0.00024 0.00021 0.00024
Br31 0.00023 -0.00057 -0.00118
Br32 0.00003 0.00247 -0.00253
Ba1 -0.00020 -0.00023 0.00137
Ba2 -0.00008 -0.00040 0.00022
Ba3 0.00016 0.00055 0.00068
Ba4 0.00063 -0.00028 0.00175

Br28 moved by 0.01500 0.00000 0.00001
Ge1 -0.00173 0.00030 -0.00033
Ge2 -0.00052 0.00106 0.00082
Ge3 0.00007 -0.00231 0.00205
Ge4 -0.00183 0.00070 -0.00078
Ge5 0.01301 -0.00059 0.00205
Ge6 0.00026 -0.00257 0.00069
Br1 -0.00050 0.00024 0.00062
Br2 -0.00086 -0.00022 0.00081
Br3 -0.00090 0.00018 0.00081
Br4 -0.00066 -0.00022 0.00081
Br5 0.00070 -0.00030 -0.00014
Br6 0.00006 -0.00032 -0.00011
Br7 0.00076 -0.00046 -0.00029
Br8 0.00050 0.00041 -0.00063
Br9 -0.00067 -0.00632 0.00581
Br10 0.00088 0.00517 -0.00743
Br11 0.00387 -0.00124 0.00096
Br12 -0.00020 -0.00040 0.00122
Br13 0.00023 0.00089 0.00052
Br14 -0.00048 0.00071 0.00096
Br15 0.00021 0.00122 -0.00052
Br16 0.00025 0.00012 -0.00169
Br17 0.00223 0.00063 -0.00076
Br18 0.00027 -0.00053 -0.00179
Br19 0.00098 -0.00017 -0.00033
Br20 0.00077 -0.00002 -0.00043
Br21 0.00070 0.00025 -0.00043
Br22 0.00005 0.00022 -0.00028
Br23 0.00041 -0.00083 -0.00026
Br24 0.00087 -0.00003 -0.00029
Br25 -0.00002 0.00009 -0.00039
Br26 0.00148 0.00086 -0.00017
Br27 -0.00231 0.00039 0.00137
Br28 -0.02092 0.00229 0.00208
Br29 0.00030 0.00057 0.00010
Br30 -0.00038 0.00042 0.00022
Br31 0.00043 0.00026 -0.00098
Br32 0.00203 -0.00058 -0.00438
Ba1 -0.00024 -0.00048 0.00007
Ba2 0.00008 0.00012 -0.00004
Ba3 0.00012 0.00053 -0.00016
Ba4 0.00068 0.00000 0.00065

Br28 moved by -0.01500 0.00000 -0.00001
Ge1 -0.00174 0.00026 -0.00007
Ge2 0.00003 0.00038 -0.00019
Ge3 -0.00029 0.00041 0.00109
Ge4 -0.00182 0.00061 -0.00053
Ge5 -0.01251 0.00149 -0.00197
Ge6 -0.00016 0.00141 0.00239
Br1 -0.00055 0.00020 0.00044
Br2 -0.00095 -0.00015 0.00086
Br3 -0.00085 0.00001 0.00047
Br4 -0.00066 -0.00017 0.00075
Br5 0.00069 -0.00028 -0.00018
Br6 0.00007 -0.00030 -0.00018
Br7 0.00076 -0.00048 -0.00037
Br8 0.00050 0.00046 -0.00073
Br9 -0.00095 0.00482 -0.00616
Br10 0.00030 -0.00554 0.00652
Br11 -0.00421 -0.00007 0.00161
Br12 0.00002 -0.00032 0.00134
Br13 0.00003 0.00057 0.00027
Br14 -0.00024 0.00024 0.00064
Br15 0.00027 -0.00111 -0.00130
Br16 -0.00027 -0.00117 -0.00128
Br17 -0.00151 0.00034 -0.00076
Br18 0.00056 -0.00047 -0.00187
Br19 0.00088 -0.00007 -0.00056
Br20 0.00078 -0.00006 -0.00045
Br21 0.00069 0.00025 -0.00047
Br22 0.00006 0.00022 -0.00034
Br23 0.00041 -0.00086 -0.00029
Br24 0.00086 0.00005 -0.00038
Br25 -0.00125 0.00099 0.00030
Br26 -0.00051 -0.00043 -0.00124
Br27 0.00196 0.00113 0.00160
Br28 0.02100 -0.00220 0.00063
Br29 0.00026 0.00003 0.00002
Br30 -0.00046 0.00014 0.00035
Br31 0.00032 -0.00192 -0.00171
Br32 -0.00130 0.00137 0.00148
Ba1 -0.00019 -0.00048 0.00033
Ba2 0.00025 0.00006 0.00034
Ba3 0.00003 0.00054 0.00006
Ba4 -0.00033 0.00010 -0.00045

Br28 moved by 0.00000 0.01500 0.00000
Ge1 -0.00177 0.00029 0.00083
Ge2 -0.00019 -0.00221 -0.00107
Ge3 -0.00057 -0.00113 0.00228
Ge4 -0.00182 0.00065 0.00039
Ge5 -0.00215 0.11362 -0.06841
Ge6 -0.00115 -0.00012 0.00368
Br1 -0.00053 0.00011 0.00003
Br2 -0.00092 -0.00045 0.00068
Br3 -0.00089 -0.00023 0.00034
Br4 -0.00069 -0.00023 0.00025
Br5 0.00066 -0.00027 -0.00033
Br6 0.00012 -0.00028 -0.00041
Br7 0.00074 -0.00066 -0.00062
Br8 0.00050 0.00063 -0.00098
Br9 -0.00131 0.00127 -0.00368
Br10 0.00158 0.00205 -0.00519
Br11 -0.00073 0.00064 0.00228
Br12 -0.00013 0.00028 0.00118
Br13 0.00014 0.00071 0.00016
Br14 -0.00022 0.00042 0.00068
Br15 0.00115 0.00096 -0.00018
Br16 0.00068 -0.00038 -0.00131
Br17 0.00023 0.00141 -0.00331
Br18 0.00042 -0.00004 -0.00155
Br19 0.00076 0.00016 -0.00095
Br20 0.00086 0.00012 -0.00073
Br21 0.00068 0.00023 -0.00060
Br22 0.00012 0.00019 -0.00059
Br23 0.00039 -0.00105 -0.00057
Br24 0.00084 0.00021 -0.00063
Br25 -0.00124 0.00131 0.00072
Br26 0.00132 0.00102 0.00056
Br27 -0.00064 0.01352 0.00022
Br28 0.00213 -0.13460 0.07681
Br29 0.00013 0.00041 -0.00029
Br30 -0.00027 0.00030 0.00007
Br31 0.00178 0.00027 -0.00338
Br32 -0.00065 0.00119 0.00014
Ba1 -0.00024 0.00000 0.00145
Ba2 -0.00012 -0.00081 -0.00006
Ba3 0.00016 0.00047 0.00052
Ba4 0.00082 0.00003 0.00156

Br28 moved by 0.00000 -0.01500 0.00000
Ge1 -0.00170 0.00027 -0.00123
Ge2 -0.00028 0.00368 0.00174
Ge3 0.00036 -0.00085 0.00085
Ge4 -0.00184 0.00067 -0.00170
Ge5 0.00285 -0.11971 0.07431
Ge6 0.00126 -0.00094 -0.00062
Br1 -0.00053 0.00033 0.00104
Br2 -0.00089 0.00007 0.00099
Br3 -0.00086 0.00042 0.00094
Br4 -0.00063 -0.00016 0.00132
Br5 0.00073 -0.00032 0.00000
Br6 0.00001 -0.00034 0.00012
Br7 0.00078 -0.00028 -0.00004
Br8 0.00050 0.00024 -0.00039
Br9 -0.00027 -0.00274 0.00332
Br10 -0.00046 -0.00240 0.00431
Br11 0.00047 -0.00203 0.00027
Br12 -0.00006 -0.00100 0.00138
Br13 0.00012 0.00074 0.00063
Br14 -0.00050 0.00052 0.00091
Br15 -0.00071 -0.00081 -0.00164
Br16 -0.00070 -0.00063 -0.00166
Br17 0.00049 -0.00044 0.00180
Br18 0.00041 -0.00095 -0.00211
Br19 0.00111 -0.00040 0.00006
Br20 0.00069 -0.00020 -0.00015
Br21 0.00071 0.00027 -0.00030
Br22 -0.00001 0.00024 -0.00003
Br23 0.00043 -0.00065 0.00002
Br24 0.00089 -0.00019 -0.00004
Br25 -0.00004 -0.00023 -0.00081
Br26 -0.00034 -0.00060 -0.00198
Br27 0.00031 -0.01254 0.00277
Br28 -0.00231 0.14212 -0.07998
Br29 0.00044 0.00020 0.00041
Br30 -0.00058 0.00027 0.00050
Br31 -0.00101 -0.00194 0.00062
Br32 0.00136 -0.00039 -0.00297
Ba1 -0.00019 -0.00096 -0.00105
Ba2 0.00045 0.00099 0.00035
Ba3 0.00000 0.00060 -0.00062
Ba4 -0.00046 0.00007 -0.00137

Br28 moved by -0.00233 -0.00138 0.01475
Ge1 -0.00169 0.00026 -0.00147
Ge2 -0.00034 0.00254 0.00276
Ge3 0.00068 -0.00179 0.00062
Ge4 -0.00182 0.00067 -0.00197
Ge5 0.00116 -0.08034 0.06893
Ge6 0.00006 0.00119 0.00025
Br1 -0.00053 0.00035 0.00117
Br2 -0.00088 0.00010 0.00103
Br3 -0.00083 0.00041 0.00095
Br4 -0.00062 -0.00016 0.00145
Br5 0.00073 -0.00032 0.00004
Br6 0.00000 -0.00035 0.00018
Br7 0.00078 -0.00023 0.00003
Br8 0.00050 0.00019 -0.00034
Br9 0.00171 -0.00719 0.00295
Br10 -0.00273 -0.00853 0.00592
Br11 -0.00039 -0.00170 0.00026
Br12 -0.00013 -0.00050 0.00098
Br13 0.00029 0.00062 0.00046
Br14 -0.00048 0.00029 0.00099
Br15 -0.00032 0.00137 -0.00021
Br16 -0.00032 -0.00051 -0.00158
Br17 0.00026 -0.00031 0.00231
Br18 0.00042 -0.00102 -0.00217
Br19 0.00112 -0.00042 0.00013
Br20 0.00068 -0.00022 -0.00007
Br21 0.00072 0.00028 -0.00027
Br22 -0.00003 0.00025 0.00005
Br23 0.00041 -0.00060 0.00010
Br24 0.00089 -0.00022 0.00006
Br25 -0.00109 0.00079 -0.00003
Br26 0.00118 0.00056 -0.00083
Br27 0.00022 0.00103 -0.00136
Br28 0.00364 0.09201 -0.08140
Br29 0.00068 0.00051 0.00076
Br30 -0.00071 0.00033 0.00057
Br31 -0.00029 -0.00205 -0.00017
Br32 -0.00262 0.00195 0.00272
Ba1 -0.00020 -0.00102 -0.00131
Ba2 0.00049 0.00112 0.00011
Ba3 -0.00002 0.00062 -0.00081
Ba4 -0.00058 0.00006 -0.00179

Br28 moved by 0.00233 0.00138 -0.01475
Ge1 -0.00179 0.00030 0.00108
Ge2 -0.00014 -0.00108 -0.00217
Ge3 -0.00091 -0.00013 0.00252
Ge4 -0.00183 0.00064 0.00066
Ge5 -0.00037 0.07655 -0.06679
Ge6 0.00006 -0.00236 0.00282
Br1 -0.00052 0.00009 -0.00011
Br2 -0.00093 -0.00047 0.00064
Br3 -0.00092 -0.00022 0.00033
Br4 -0.00070 -0.00023 0.00011
Br5 0.00066 -0.00026 -0.00037
Br6 0.00014 -0.00027 -0.00047
Br7 0.00074 -0.00071 -0.00069
Br8 0.00050 0.00069 -0.00103
Br9 -0.00322 0.00560 -0.00332
Br10 0.00373 0.00797 -0.00671
Br11 0.00014 0.00035 0.00231
Br12 -0.00006 -0.00023 0.00159
Br13 -0.00002 0.00084 0.00033
Br14 -0.00024 0.00066 0.00061
Br15 0.00080 -0.00126 -0.00160
Br16 0.00031 -0.00053 -0.00138
Br17 0.00046 0.00127 -0.00380
Br18 0.00041 0.00003 -0.00150
Br19 0.00074 0.00018 -0.00103
Br20 0.00088 0.00013 -0.00081
Br21 0.00067 0.00022 -0.00063
Br22 0.00014 0.00018 -0.00067
Br23 0.00041 -0.00110 -0.00065
Br24 0.00084 0.00024 -0.00074
Br25 -0.00017 0.00029 -0.00005
Br26 -0.00022 -0.00014 -0.00059
Br27 -0.00055 0.00047 0.00430
Br28 -0.00396 -0.08686 0.08205
Br29 -0.00012 0.00009 -0.00064
Br30 -0.00014 0.00024 0.00000
Br31 0.00106 0.00043 -0.00257
Br32 0.00343 -0.00122 -0.00565
Ba1 -0.00024 0.00006 0.00171
Ba2 -0.00016 -0.00094 0.00020
Ba3 0.00018 0.00045 0.00073
Ba4 0.00093 0.00004 0.00198

Br29 moved by 0.01500 0.00000 0.00001
Ge1 -0.00209 0.00033 -0.00130
Ge2 -0.00020 0.00044 -0.00024
Ge3 0.12067 0.00241 0.07838
Ge4 -0.00256 0.00069 -0.00121
Ge5 0.00032 0.00014 -0.00047
Ge6 -0.00234 -0.00053 0.00228
Br1 -0.00052 0.00025 0.00088
Br2 -0.00089 -0.00019 0.00105
Br3 -0.00086 0.00012 0.00086
Br4 -0.00067 -0.00020 0.00110
Br5 0.00079 -0.00032 -0.00005
Br6 0.00024 -0.00032 -0.00011
Br7 0.00192 -0.00120 -0.00081
Br8 0.00166 0.00107 -0.00107
Br9 -0.00078 -0.00072 -0.00007
Br10 0.00059 -0.00014 -0.00037
Br11 -0.00011 -0.00050 0.00158
Br12 -0.00001 -0.00032 0.00145
Br13 0.00084 0.00073 0.00061
Br14 0.00076 0.00070 0.00016
Br15 0.00161 0.00287 0.00397
Br16 0.00220 -0.00327 0.00383
Br17 0.00038 0.00045 -0.00039
Br18 0.00042 -0.00048 -0.00149
Br19 0.00095 -0.00014 -0.00023
Br20 0.00079 -0.00004 -0.00022
Br21 0.00066 0.00026 -0.00050
Br22 0.00007 0.00021 -0.00009
Br23 0.00173 -0.00136 0.00077
Br24 0.00276 0.00088 0.00128
Br25 -0.00068 0.00055 -0.00003
Br26 0.00045 0.00022 -0.00054
Br27 -0.00028 0.00086 0.00159
Br28 0.00003 0.00028 0.00152
Br29 -0.14563 -0.00406 -0.08783
Br30 0.01526 0.00074 0.00218
Br31 0.00130 -0.00032 -0.00230
Br32 0.00113 -0.00025 -0.00231
Ba1 -0.00024 -0.00057 -0.00036
Ba2 0.00014 0.00018 -0.00040
Ba3 0.00004 0.00059 -0.00065
Ba4 0.00015 -0.00002 -0.00046

Br29 moved by -0.01500 0.00000 -0.00001
Ge1 -0.00140 0.00023 0.00084
Ge2 -0.00028 0.00100 0.00088
Ge3 -0.11496 -0.00408 -0.06987
Ge4 -0.00110 0.00063 -0.00007
Ge5 0.00020 -0.00002 0.00113
Ge6 0.00244 -0.00062 0.00084
Br1 -0.00053 0.00018 0.00018
Br2 -0.00092 -0.00018 0.00063
Br3 -0.00089 0.00007 0.00042
Br4 -0.00065 -0.00019 0.00047
Br5 0.00059 -0.00026 -0.00029
Br6 -0.00010 -0.00029 -0.00019
Br7 -0.00037 0.00025 0.00014
Br8 -0.00064 -0.00019 -0.00030
Br9 -0.00087 -0.00073 -0.00039
Br10 0.00061 -0.00020 -0.00063
Br11 -0.00015 -0.00085 0.00099
Br12 -0.00018 -0.00040 0.00110
Br13 -0.00058 0.00072 0.00017
Br14 -0.00145 0.00025 0.00143
Br15 -0.00113 -0.00268 -0.00568
Br16 -0.00222 0.00216 -0.00669
Br17 0.00034 0.00052 -0.00110
Br18 0.00041 -0.00052 -0.00217
Br19 0.00091 -0.00010 -0.00066
Br20 0.00076 -0.00004 -0.00065
Br21 0.00074 0.00024 -0.00039
Br22 0.00003 0.00022 -0.00051
Br23 -0.00095 -0.00031 -0.00139
Br24 -0.00107 -0.00090 -0.00203
Br25 -0.00058 0.00052 -0.00007
Br26 0.00050 0.00019 -0.00089
Br27 -0.00005 0.00060 0.00138
Br28 -0.00001 0.00059 0.00073
Br29 0.13981 0.00441 0.08246
Br30 -0.01556 -0.00016 -0.00158
Br31 -0.00058 -0.00137 -0.00038
Br32 -0.00044 0.00110 -0.00051
Ba1 -0.00020 -0.00040 0.00074
Ba2 0.00019 0.00001 0.00070
Ba3 0.00012 0.00048 0.00055
Ba4 0.00020 0.00012 0.00065

Br29 moved by 0.00000 0.01500 0.00000
Ge1 -0.00181 -0.00062 -0.00029
Ge2 -0.00046 0.00070 0.00049
Ge3 0.00313 0.01074 0.00370
Ge4 -0.00184 -0.00257 -0.00063
Ge5 -0.00001 0.00012 0.00010
Ge6 -0.00004 -0.00110 0.00158
Br1 -0.00053 0.00021 0.00055
Br2 -0.00091 -0.00018 0.00083
Br3 -0.00087 0.00010 0.00063
Br4 -0.00065 -0.00020 0.00075
Br5 0.00065 0.00010 -0.00021
Br6 0.00009 -0.00003 -0.00018
Br7 0.00056 0.00107 0.00065
Br8 0.00075 0.00198 -0.00160
Br9 -0.00083 -0.00074 -0.00028
Br10 0.00063 -0.00017 -0.00051
Br11 0.00002 -0.00065 0.00120
Br12 0.00005 -0.00035 0.00119
Br13 0.00015 0.00066 0.00041
Br14 -0.00014 0.00356 0.00079
Br15 0.00581 0.00268 0.00684
Br16 -0.00582 0.00148 -0.00885
Br17 0.00035 0.00049 -0.00076
Br18 0.00041 -0.00050 -0.00184
Br19 0.00093 -0.00012 -0.00045
Br20 0.00078 -0.00004 -0.00045
Br21 0.00072 0.00034 -0.00044
Br22 0.00005 0.00057 -0.00027
Br23 0.00028 0.00026 0.00036
Br24 0.00118 0.00132 -0.00088
Br25 -0.00061 0.00053 -0.00006
Br26 0.00049 0.00020 -0.00069
Br27 0.00007 0.00068 0.00164
Br28 0.00028 0.00054 0.00139
Br29 -0.00355 -0.02027 -0.00288
Br30 -0.00009 -0.00236 0.00033
Br31 0.00092 0.00002 -0.00171
Br32 -0.00032 0.00137 -0.00093
Ba1 -0.00021 -0.00048 0.00020
Ba2 0.00016 0.00009 0.00016
Ba3 0.00007 0.00053 -0.00003
Ba4 0.00018 0.00005 0.00011

Br29 moved by 0.00000 -0.01500 0.00000
Ge1 -0.00165 0.00118 -0.00012
Ge2 -0.00002 0.00074 0.00015
Ge3 -0.00413 -0.01273 -0.00116
Ge4 -0.00179 0.00387 -0.00068
Ge5 0.00053 0.00000 0.00057
Ge6 0.00015 -0.00005 0.00149
Br1 -0.00053 0.00023 0.00052
Br2 -0.00090 -0.00019 0.00084
Br3 -0.00088 0.00010 0.00065
Br4 -0.00066 -0.00019 0.00081
Br5 0.00075 -0.00068 -0.00011
Br6 0.00004 -0.00059 -0.00012
Br7 0.00097 -0.00204 -0.00134
Br8 0.00026 -0.00108 0.00020
Br9 -0.00082 -0.00072 -0.00017
Br10 0.00057 -0.00016 -0.00050
Br11 -0.00028 -0.00070 0.00136
Br12 -0.00024 -0.00037 0.00137
Br13 0.00011 0.00080 0.00038
Br14 -0.00061 -0.00266 0.00081
Br15 -0.00528 -0.00252 -0.00854
Br16 0.00584 -0.00255 0.00598
Br17 0.00037 0.00048 -0.00073
Br18 0.00042 -0.00050 -0.00183
Br19 0.00093 -0.00013 -0.00044
Br20 0.00077 -0.00004 -0.00043
Br21 0.00067 0.00016 -0.00046
Br22 0.00007 -0.00014 -0.00036
Br23 0.00053 -0.00194 -0.00090
Br24 0.00054 -0.00132 0.00020
Br25 -0.00065 0.00053 -0.00004
Br26 0.00047 0.00020 -0.00075
Br27 -0.00041 0.00078 0.00133
Br28 -0.00026 0.00034 0.00085
Br29 0.00489 0.02102 0.00344
Br30 -0.00082 0.00292 0.00024
Br31 -0.00019 -0.00170 -0.00097
Br32 0.00101 -0.00055 -0.00189
Ba1 -0.00022 -0.00049 0.00019
Ba2 0.00017 0.00010 0.00014
Ba3 0.00008 0.00054 -0.00006
Ba4 0.00018 0.00004 0.00009

Br29 moved by -0.00233 -0.00138 0.01475
Ge1 -0.00312 0.00045 -0.00148
Ge2 -0.00020 0.00074 -0.00051
Ge3 0.05280 -0.00045 0.05583
Ge4 -0.00146 0.00072 -0.00020
Ge5 0.00036 0.00042 -0.00084
Ge6 -0.00093 -0.00052 0.00353
Br1 -0.00051 0.00019 0.00092
Br2 -0.00087 -0.00023 0.00117
Br3 -0.00086 0.00010 0.00096
Br4 -0.00071 -0.00034 0.00148
Br5 0.00061 -0.00032 -0.00024
Br6 0.00005 -0.00033 -0.00033
Br7 0.00113 0.00083 0.00085
Br8 0.00088 -0.00110 0.00055
Br9 -0.00076 -0.00075 0.00000
Br10 0.00055 -0.00017 -0.00027
Br11 -0.00010 -0.00047 0.00152
Br12 0.00000 -0.00056 0.00131
Br13 0.00024 0.00072 0.00013
Br14 0.00007 0.00017 0.00035
Br15 0.00666 0.00501 0.00325
Br16 0.00783 -0.00528 0.00425
Br17 0.00039 0.00044 -0.00019
Br18 0.00042 -0.00046 -0.00133
Br19 0.00095 -0.00011 -0.00013
Br20 0.00081 0.00001 -0.00012
Br21 0.00089 0.00025 -0.00028
Br22 -0.00045 0.00025 0.00078
Br23 0.00098 -0.00112 0.00049
Br24 0.00173 0.00040 0.00078
Br25 -0.00067 0.00051 0.00001
Br26 0.00044 0.00017 -0.00047
Br27 -0.00032 0.00081 0.00163
Br28 0.00002 0.00011 0.00171
Br29 -0.06173 -0.00032 -0.06628
Br30 -0.00473 0.00043 -0.00345
Br31 -0.00015 -0.00198 -0.00115
Br32 -0.00026 0.00150 -0.00122
Ba1 -0.00033 -0.00055 -0.00078
Ba2 0.00012 0.00020 -0.00065
Ba3 0.00009 0.00071 -0.00077
Ba4 0.00014 -0.00009 -0.00079

Br29 moved by 0.00233 0.00138 -0.01475
Ge1 -0.00031 0.00010 0.00109
Ge2 -0.00028 0.00071 0.00117
Ge3 -0.05125 -0.00132 -0.05242
Ge4 -0.00220 0.00059 -0.00112
Ge5 0.00016 -0.00030 0.00151
Ge6 0.00104 -0.00064 -0.00050
Br1 -0.00055 0.00025 0.00014
Br2 -0.00094 -0.00014 0.00050
Br3 -0.00089 0.00009 0.00032
Br4 -0.00060 -0.00005 0.00007
Br5 0.00079 -0.00026 -0.00009
Br6 0.00009 -0.00029 0.00004
Br7 0.00039 -0.00180 -0.00154
Br8 0.00012 0.00203 -0.00195
Br9 -0.00088 -0.00071 -0.00045
Br10 0.00064 -0.00017 -0.00074
Br11 -0.00016 -0.00088 0.00104
Br12 -0.00018 -0.00015 0.00124
Br13 0.00003 0.00073 0.00067
Br14 -0.00080 0.00078 0.00126
Br15 -0.00608 -0.00478 -0.00501
Br16 -0.00771 0.00411 -0.00711
Br17 0.00034 0.00053 -0.00131
Br18 0.00041 -0.00054 -0.00234
Br19 0.00091 -0.00013 -0.00077
Br20 0.00075 -0.00009 -0.00076
Br21 0.00050 0.00025 -0.00062
Br22 0.00057 0.00018 -0.00142
Br23 -0.00019 -0.00056 -0.00107
Br24 -0.00003 -0.00040 -0.00149
Br25 -0.00059 0.00056 -0.00012
Br26 0.00052 0.00023 -0.00097
Br27 -0.00002 0.00065 0.00134
Br28 0.00000 0.00077 0.00053
Br29 0.06039 0.00080 0.06614
Br30 0.00384 0.00013 0.00402
Br31 0.00086 0.00030 -0.00151
Br32 0.00095 -0.00067 -0.00158
Ba1 -0.00010 -0.00042 0.00118
Ba2 0.00021 -0.00002 0.00096
Ba3 0.00006 0.00035 0.00068
Ba4 0.00021 0.00019 0.00100

Br30 moved by 0.01500 0.00000 0.00001
Ge1 -0.00211 0.00031 0.00083
Ge2 -0.00023 0.00089 0.00116
Ge3 0.11476 0.00112 -0.06959
Ge4 -0.00263 0.00084 0.00001
Ge5 0.00024 -0.00015 0.00086
Ge6 -0.00232 -0.00059 0.00082
Br1 -0.00054 0.00019 0.00018
Br2 -0.00092 -0.00017 0.00062
Br3 -0.00089 0.00008 0.00042
Br4 -0.00068 -0.00019 0.00047
Br5 0.00090 -0.00031 -0.00015
Br6 0.00019 -0.00031 -0.00035
Br7 0.00188 0.00014 0.00002
Br8 0.00166 -0.00029 -0.00019
Br9 -0.00082 -0.00072 -0.00033
Br10 0.00057 -0.00016 -0.00058
Br11 -0.00009 -0.00085 0.00084
Br12 -0.00020 -0.00025 0.00116
Br13 0.00122 0.00093 0.00102
Br14 0.00034 0.00049 0.00058
Br15 0.00236 -0.00264 -0.00596
Br16 0.00142 0.00220 -0.00640
Br17 0.00035 0.00051 -0.00108
Br18 0.00041 -0.00053 -0.00220
Br19 0.00091 -0.00009 -0.00067
Br20 0.00076 -0.00005 -0.00065
Br21 0.00074 0.00022 -0.00058
Br22 0.00003 0.00020 -0.00030
Br23 0.00210 -0.00009 -0.00185
Br24 0.00247 -0.00069 -0.00155
Br25 -0.00062 0.00054 -0.00011
Br26 0.00055 0.00020 -0.00097
Br27 -0.00007 0.00075 0.00132
Br28 0.00005 0.00059 0.00085
Br29 0.01542 0.00065 -0.00180
Br30 -0.13994 -0.00254 0.08238
Br31 0.00111 -0.00145 -0.00048
Br32 0.00134 0.00101 -0.00040
Ba1 -0.00020 -0.00040 0.00072
Ba2 0.00020 0.00002 0.00072
Ba3 0.00009 0.00047 0.00054
Ba4 0.00019 0.00012 0.00064

Br30 moved by -0.01500 0.00000 -0.00001
Ge1 -0.00135 0.00025 -0.00129
Ge2 -0.00025 0.00055 -0.00052
Ge3 -0.12089 -0.00317 0.07809
Ge4 -0.00102 0.00047 -0.00128
Ge5 0.00028 0.00027 -0.00020
Ge6 0.00245 -0.00056 0.00230
Br1 -0.00052 0.00025 0.00089
Br2 -0.00089 -0.00020 0.00105
Br3 -0.00086 0.00011 0.00086
Br4 -0.00064 -0.00020 0.00110
Br5 0.00049 -0.00028 -0.00019
Br6 -0.00005 -0.00031 0.00005
Br7 -0.00038 -0.00109 -0.00069
Br8 -0.00069 0.00117 -0.00118
Br9 -0.00083 -0.00073 -0.00013
Br10 0.00062 -0.00017 -0.00042
Br11 -0.00018 -0.00050 0.00172
Br12 0.00002 -0.00047 0.00139
Br13 -0.00098 0.00052 -0.00025
Br14 -0.00106 0.00046 0.00101
Br15 -0.00190 0.00283 0.00425
Br16 -0.00144 -0.00331 0.00353
Br17 0.00038 0.00046 -0.00041
Br18 0.00042 -0.00046 -0.00147
Br19 0.00095 -0.00015 -0.00022
Br20 0.00079 -0.00002 -0.00022
Br21 0.00066 0.00028 -0.00031
Br22 0.00008 0.00023 -0.00031
Br23 -0.00124 -0.00157 0.00123
Br24 -0.00069 0.00068 0.00082
Br25 -0.00064 0.00052 0.00001
Br26 0.00041 0.00020 -0.00046
Br27 -0.00027 0.00071 0.00165
Br28 -0.00003 0.00028 0.00139
Br29 -0.01540 -0.00007 0.00197
Br30 0.14550 0.00327 -0.08730
Br31 -0.00036 -0.00025 -0.00220
Br32 -0.00062 -0.00017 -0.00242
Ba1 -0.00023 -0.00057 -0.00034
Ba2 0.00013 0.00017 -0.00043
Ba3 0.00007 0.00060 -0.00063
Ba4 0.00016 -0.00003 -0.00045

Br30 moved by 0.00000 0.01500 0.00000
Ge1 -0.00183 -0.00062 -0.00020
Ge2 -0.00051 0.00076 0.00058
Ge3 0.00270 0.01072 -0.00036
Ge4 -0.00181 -0.00256 -0.00060
Ge5 0.00005 0.00006 0.00019
Ge6 -0.00002 -0.00109 0.00147
Br1 -0.00053 0.00021 0.00056
Br2 -0.00091 -0.00018 0.00083
Br3 -0.00088 0.00010 0.00064
Br4 -0.00067 -0.00021 0.00075
Br5 0.00068 0.00001 -0.00018
Br6 0.00007 0.00005 -0.00015
Br7 0.00094 0.00097 0.00047
Br8 0.00024 0.00204 -0.00171
Br9 -0.00082 -0.00073 -0.00026
Br10 0.00062 -0.00017 -0.00050
Br11 0.00016 -0.00054 0.00099
Br12 0.00013 -0.00040 0.00113
Br13 0.00036 0.00386 0.00042
Br14 -0.00035 0.00040 0.00079
Br15 -0.00561 0.00216 0.00646
Br16 0.00547 0.00193 -0.00913
Br17 0.00035 0.00048 -0.00076
Br18 0.00041 -0.00049 -0.00183
Br19 0.00093 -0.00012 -0.00045
Br20 0.00078 -0.00004 -0.00044
Br21 0.00073 0.00062 -0.00045
Br22 0.00006 0.00030 -0.00030
Br23 0.00066 0.00041 0.00029
Br24 0.00066 0.00113 -0.00096
Br25 -0.00060 0.00053 -0.00005
Br26 0.00047 0.00020 -0.00066
Br27 -0.00001 0.00074 0.00158
Br28 0.00014 0.00045 0.00119
Br29 0.00077 -0.00233 0.00004
Br30 -0.00376 -0.02018 0.00294
Br31 -0.00024 0.00008 -0.00176
Br32 0.00095 0.00129 -0.00099
Ba1 -0.00021 -0.00049 0.00020
Ba2 0.00016 0.00009 0.00015
Ba3 0.00007 0.00053 -0.00005
Ba4 0.00017 0.00005 0.00010

Br30 moved by 0.00000 -0.01500 0.00000
Ge1 -0.00167 0.00118 -0.00021
Ge2 0.00004 0.00068 0.00006
Ge3 -0.00211 -0.01258 0.00290
Ge4 -0.00187 0.00388 -0.00070
Ge5 0.00047 0.00006 0.00048
Ge6 0.00013 -0.00005 0.00160
Br1 -0.00053 0.00023 0.00051
Br2 -0.00090 -0.00019 0.00084
Br3 -0.00088 0.00009 0.00064
Br4 -0.00064 -0.00018 0.00081
Br5 0.00072 -0.00060 -0.00015
Br6 0.00006 -0.00067 -0.00013
Br7 0.00057 -0.00194 -0.00116
Br8 0.00075 -0.00114 0.00031
Br9 -0.00083 -0.00072 -0.00020
Br10 0.00058 -0.00017 -0.00051
Br11 -0.00042 -0.00081 0.00158
Br12 -0.00032 -0.00032 0.00142
Br13 -0.00007 -0.00235 0.00037
Br14 -0.00037 0.00055 0.00080
Br15 0.00604 -0.00202 -0.00817
Br16 -0.00555 -0.00301 0.00628
Br17 0.00037 0.00048 -0.00074
Br18 0.00042 -0.00050 -0.00184
Br19 0.00093 -0.00012 -0.00044
Br20 0.00078 -0.00004 -0.00044
Br21 0.00065 -0.00012 -0.00046
Br22 0.00005 0.00013 -0.00032
Br23 0.00017 -0.00208 -0.00085
Br24 0.00108 -0.00113 0.00029
Br25 -0.00066 0.00054 -0.00005
Br26 0.00049 0.00021 -0.00078
Br27 -0.00032 0.00073 0.00139
Br28 -0.00013 0.00043 0.00105
Br29 -0.00014 0.00294 0.00009
Br30 0.00214 0.02064 -0.00194
Br31 0.00099 -0.00176 -0.00092
Br32 -0.00024 -0.00047 -0.00182
Ba1 -0.00022 -0.00048 0.00020
Ba2 0.00017 0.00009 0.00015
Ba3 0.00008 0.00054 -0.00005
Ba4 0.00018 0.00005 0.00010

Br30 moved by -0.00233 -0.00138 0.01475
Ge1 -0.00014 0.00042 -0.00178
Ge2 -0.00020 0.00020 -0.00120
Ge3 -0.09167 -0.00364 0.07992
Ge4 -0.00190 0.00101 -0.00041
Ge5 0.00033 0.00005 -0.00062
Ge6 0.00180 -0.00052 0.00377
Br1 -0.00053 0.00020 0.00104
Br2 -0.00086 -0.00025 0.00125
Br3 -0.00086 0.00010 0.00103
Br4 -0.00054 -0.00033 0.00157
Br5 0.00062 -0.00034 -0.00040
Br6 0.00010 -0.00037 -0.00009
Br7 -0.00003 0.00047 0.00053
Br8 -0.00016 -0.00102 0.00057
Br9 -0.00082 -0.00069 -0.00006
Br10 0.00061 -0.00013 -0.00031
Br11 -0.00024 -0.00030 0.00211
Br12 0.00004 -0.00045 0.00150
Br13 -0.00069 0.00038 -0.00026
Br14 -0.00069 0.00048 0.00059
Br15 -0.00704 0.00529 0.00482
Br16 -0.00808 -0.00685 0.00592
Br17 0.00039 0.00045 -0.00013
Br18 0.00043 -0.00042 -0.00117
Br19 0.00096 -0.00012 -0.00007
Br20 0.00081 0.00003 -0.00002
Br21 0.00111 0.00022 0.00047
Br22 -0.00017 0.00026 0.00000
Br23 -0.00088 -0.00160 0.00112
Br24 -0.00028 0.00038 0.00098
Br25 -0.00063 0.00055 0.00009
Br26 0.00035 0.00023 -0.00029
Br27 -0.00032 0.00094 0.00154
Br28 -0.00007 0.00020 0.00141
Br29 -0.00029 0.00053 -0.00309
Br30 0.10819 0.00499 -0.09370
Br31 0.00081 -0.00184 -0.00140
Br32 0.00051 0.00125 -0.00157
Ba1 -0.00028 -0.00059 -0.00088
Ba2 0.00011 0.00021 -0.00086
Ba3 0.00007 0.00074 -0.00099
Ba4 0.00014 -0.00013 -0.00094

Br30 moved by 0.00233 0.00138 -0.01475
Ge1 -0.00337 0.00014 0.00139
Ge2 -0.00027 0.00124 0.00185
Ge3 0.08641 0.00176 -0.07444
Ge4 -0.00174 0.00029 -0.00093
Ge5 0.00020 0.00008 0.00129
Ge6 -0.00167 -0.00063 -0.00075
Br1 -0.00053 0.00024 0.00003
Br2 -0.00095 -0.00012 0.00042
Br3 -0.00089 0.00009 0.00025
Br4 -0.00078 -0.00006 -0.00001
Br5 0.00077 -0.00024 0.00008
Br6 0.00004 -0.00025 -0.00020
Br7 0.00156 -0.00141 -0.00120
Br8 0.00116 0.00192 -0.00196
Br9 -0.00083 -0.00077 -0.00040
Br10 0.00059 -0.00020 -0.00070
Br11 -0.00002 -0.00105 0.00046
Br12 -0.00023 -0.00027 0.00105
Br13 0.00095 0.00107 0.00105
Br14 -0.00004 0.00047 0.00101
Br15 0.00734 -0.00500 -0.00648
Br16 0.00784 0.00557 -0.00866
Br17 0.00034 0.00052 -0.00137
Br18 0.00040 -0.00057 -0.00250
Br19 0.00090 -0.00012 -0.00082
Br20 0.00074 -0.00011 -0.00085
Br21 0.00027 0.00028 -0.00138
Br22 0.00028 0.00017 -0.00062
Br23 0.00176 -0.00006 -0.00173
Br24 0.00207 -0.00039 -0.00171
Br25 -0.00063 0.00051 -0.00020
Br26 0.00060 0.00018 -0.00114
Br27 -0.00002 0.00051 0.00142
Br28 0.00009 0.00068 0.00083
Br29 0.00089 0.00007 0.00319
Br30 -0.10372 -0.00440 0.09178
Br31 -0.00006 0.00017 -0.00128
Br32 0.00020 -0.00044 -0.00125
Ba1 -0.00015 -0.00038 0.00127
Ba2 0.00022 -0.00002 0.00117
Ba3 0.00008 0.00033 0.00090
Ba4 0.00021 0.00023 0.00115

Br31 moved by 0.01500 0.00000 0.00001
Ge1 -0.00199 0.00023 -0.00002
Ge2 0.00003 -0.00131 0.00118
Ge3 -0.00037 -0.00065 0.00110
Ge4 -0.00210 0.00060 -0.00056
Ge5 0.00040 -0.00136 -0.00023
Ge6 0.01232 -0.00164 -0.00015
Br1 -0.00054 0.00022 0.00046
Br2 -0.00091 -0.00018 0.00079
Br3 -0.00088 0.00010 0.00060
Br4 -0.00066 -0.00019 0.00071
Br5 0.00069 -0.00029 -0.00025
Br6 0.00006 -0.00029 -0.00010
Br7 0.00086 -0.00048 -0.00039
Br8 0.00085 0.00045 -0.00079
Br9 -0.00078 -0.00057 -0.00016
Br10 0.00063 0.00013 -0.00054
Br11 0.00157 -0.00158 0.00413
Br12 -0.00011 0.00075 0.00087
Br13 0.00161 0.00627 0.00771
Br14 0.00180 -0.00532 -0.00691
Br15 0.00013 0.00002 -0.00085
Br16 0.00374 -0.00109 -0.00117
Br17 0.00037 0.00047 -0.00083
Br18 0.00041 -0.00053 -0.00192
Br19 0.00093 -0.00012 -0.00049
Br20 0.00077 -0.00005 -0.00049
Br21 0.00073 0.00024 -0.00045
Br22 0.00010 0.00023 -0.00037
Br23 0.00077 -0.00085 -0.00030
Br24 0.00115 0.00005 -0.00034
Br25 -0.00073 0.00079 -0.00018
Br26 0.00055 0.00037 -0.00084
Br27 0.00012 0.00141 0.00173
Br28 0.00006 0.00182 0.00059
Br29 0.00123 0.00086 -0.00026
Br30 0.00031 -0.00032 0.00078
Br31 -0.02149 0.00189 -0.00153
Br32 -0.00186 -0.00030 -0.00137
Ba1 -0.00021 -0.00047 0.00031
Ba2 0.00018 0.00008 0.00028
Ba3 0.00008 0.00051 0.00006
Ba4 0.00018 0.00007 0.00020

Br31 moved by -0.01500 0.00000 -0.00001
Ge1 -0.00149 0.00033 -0.00040
Ge2 -0.00052 0.00275 -0.00053
Ge3 0.00015 -0.00126 0.00204
Ge4 -0.00155 0.00071 -0.00077
Ge5 0.00011 0.00148 0.00089
Ge6 -0.01225 0.00127 0.00381
Br1 -0.00051 0.00022 0.00061
Br2 -0.00090 -0.00020 0.00088
Br3 -0.00087 0.00009 0.00068
Br4 -0.00066 -0.00020 0.00086
Br5 0.00071 -0.00029 -0.00008
Br6 0.00007 -0.00033 -0.00019
Br7 0.00066 -0.00046 -0.00027
Br8 0.00015 0.00042 -0.00057
Br9 -0.00087 -0.00089 -0.00029
Br10 0.00056 -0.00047 -0.00045
Br11 -0.00180 0.00020 -0.00150
Br12 -0.00007 -0.00146 0.00169
Br13 -0.00135 -0.00485 -0.00700
Br14 -0.00249 0.00623 0.00840
Br15 0.00035 0.00010 -0.00095
Br16 -0.00384 0.00008 -0.00179
Br17 0.00035 0.00050 -0.00066
Br18 0.00042 -0.00047 -0.00174
Br19 0.00094 -0.00012 -0.00040
Br20 0.00078 -0.00003 -0.00039
Br21 0.00066 0.00026 -0.00045
Br22 0.00001 0.00020 -0.00025
Br23 0.00005 -0.00084 -0.00025
Br24 0.00058 -0.00003 -0.00033
Br25 -0.00053 0.00028 0.00008
Br26 0.00041 0.00004 -0.00059
Br27 -0.00046 0.00006 0.00124
Br28 -0.00004 -0.00097 0.00168
Br29 -0.00065 -0.00025 0.00037
Br30 -0.00116 0.00090 -0.00022
Br31 0.02230 -0.00434 -0.00162
Br32 0.00255 0.00117 -0.00146
Ba1 -0.00022 -0.00050 0.00007
Ba2 0.00015 0.00011 0.00001
Ba3 0.00008 0.00056 -0.00017
Ba4 0.00017 0.00002 -0.00001

Br31 moved by 0.00000 0.01500 0.00000
Ge1 -0.00172 0.00055 -0.00152
Ge2 -0.00141 0.00105 -0.00151
Ge3 -0.00001 -0.00380 0.00273
Ge4 -0.00180 0.00028 -0.00119
Ge5 -0.00014 -0.00004 -0.00023
Ge6 -0.00253 0.11292 0.07080
Br1 -0.00052 0.00025 0.00100
Br2 -0.00088 -0.00021 0.00112
Br3 -0.00086 0.00011 0.00093
Br4 -0.00065 -0.00024 0.00124
Br5 0.00069 -0.00027 -0.00005
Br6 0.00003 -0.00029 0.00008
Br7 0.00076 -0.00042 0.00022
Br8 0.00050 0.00036 0.00026
Br9 -0.00081 -0.00069 -0.00015
Br10 0.00057 -0.00004 -0.00022
Br11 -0.00108 0.00004 -0.00013
Br12 0.00135 0.00091 0.00327
Br13 0.00283 0.00317 0.00589
Br14 -0.00301 0.00246 0.00580
Br15 0.00019 0.00079 -0.00070
Br16 -0.00060 0.00071 -0.00236
Br17 0.00037 0.00045 -0.00029
Br18 0.00040 -0.00046 -0.00139
Br19 0.00096 -0.00014 -0.00016
Br20 0.00080 -0.00002 -0.00015
Br21 0.00069 0.00025 -0.00034
Br22 0.00003 0.00022 -0.00010
Br23 0.00044 -0.00058 -0.00024
Br24 0.00085 0.00009 -0.00029
Br25 -0.00061 0.00048 -0.00008
Br26 0.00059 0.00018 -0.00054
Br27 0.00049 0.00082 0.00133
Br28 0.00108 0.00155 0.00015
Br29 0.00082 0.00116 -0.00093
Br30 -0.00104 0.00121 -0.00075
Br31 0.00345 -0.13675 -0.07863
Br32 -0.00031 0.01374 -0.00026
Ba1 -0.00025 -0.00059 -0.00056
Ba2 0.00012 0.00019 -0.00063
Ba3 0.00004 0.00064 -0.00077
Ba4 0.00014 -0.00005 -0.00063

Br31 moved by 0.00000 -0.01500 0.00000
Ge1 -0.00176 0.00001 0.00112
Ge2 0.00093 0.00048 0.00216
Ge3 -0.00020 0.00191 0.00037
Ge4 -0.00185 0.00103 -0.00013
Ge5 0.00067 0.00009 0.00090
Ge6 0.00284 -0.12019 -0.07302
Br1 -0.00054 0.00019 0.00007
Br2 -0.00093 -0.00016 0.00055
Br3 -0.00089 0.00008 0.00035
Br4 -0.00067 -0.00016 0.00032
Br5 0.00070 -0.00032 -0.00028
Br6 0.00010 -0.00033 -0.00037
Br7 0.00076 -0.00051 -0.00088
Br8 0.00050 0.00051 -0.00162
Br9 -0.00084 -0.00076 -0.00031
Br10 0.00062 -0.00028 -0.00078
Br11 0.00082 -0.00141 0.00269
Br12 -0.00150 -0.00162 -0.00065
Br13 -0.00264 -0.00173 -0.00521
Br14 0.00236 -0.00152 -0.00429
Br15 0.00028 -0.00067 -0.00110
Br16 0.00058 -0.00179 -0.00058
Br17 0.00035 0.00052 -0.00121
Br18 0.00043 -0.00054 -0.00227
Br19 0.00091 -0.00010 -0.00073
Br20 0.00076 -0.00007 -0.00072
Br21 0.00070 0.00025 -0.00056
Br22 0.00008 0.00021 -0.00052
Br23 0.00038 -0.00111 -0.00031
Br24 0.00088 -0.00007 -0.00038
Br25 -0.00064 0.00058 -0.00002
Br26 0.00036 0.00022 -0.00090
Br27 -0.00082 0.00069 0.00165
Br28 -0.00110 -0.00065 0.00212
Br29 -0.00023 -0.00055 0.00105
Br30 0.00016 -0.00063 0.00131
Br31 -0.00294 0.14162 0.08141
Br32 0.00103 -0.01341 -0.00261
Ba1 -0.00018 -0.00038 0.00095
Ba2 0.00021 0.00000 0.00093
Ba3 0.00011 0.00043 0.00068
Ba4 0.00022 0.00015 0.00083

Br31 moved by -0.00233 -0.00138 0.01475
Ge1 -0.00165 0.00095 -0.00171
Ge2 -0.00003 -0.00045 -0.00060
Ge3 0.00001 -0.00237 0.00378
Ge4 -0.00176 0.00051 -0.00140
Ge5 -0.00056 0.00149 -0.00015
Ge6 -0.00412 0.05660 0.05744
Br1 -0.00051 0.00027 0.00110
Br2 -0.00088 -0.00020 0.00118
Br3 -0.00085 0.00013 0.00099
Br4 -0.00064 -0.00024 0.00136
Br5 0.00071 -0.00029 0.00000
Br6 0.00002 -0.00032 0.00012
Br7 0.00074 -0.00045 0.00003
Br8 0.00042 0.00021 0.00047
Br9 -0.00074 -0.00082 -0.00015
Br10 0.00037 -0.00049 0.00018
Br11 0.00248 -0.00194 0.00461
Br12 0.00034 0.00038 0.00223
Br13 0.00450 0.00714 0.00447
Br14 -0.00545 0.00835 0.00721
Br15 0.00031 0.00020 -0.00116
Br16 -0.00084 0.00033 -0.00230
Br17 0.00032 0.00040 -0.00008
Br18 0.00044 -0.00048 -0.00131
Br19 0.00096 -0.00016 -0.00009
Br20 0.00080 -0.00002 -0.00008
Br21 0.00070 0.00021 -0.00031
Br22 0.00000 0.00018 -0.00004
Br23 0.00037 -0.00061 -0.00023
Br24 0.00081 -0.00008 -0.00052
Br25 -0.00066 0.00063 0.00001
Br26 0.00039 0.00023 -0.00070
Br27 -0.00005 0.00045 0.00132
Br28 0.00025 -0.00188 0.00239
Br29 -0.00085 -0.00021 0.00018
Br30 0.00036 -0.00011 0.00033
Br31 0.00358 -0.06595 -0.07075
Br32 0.00069 -0.00180 -0.00452
Ba1 -0.00025 -0.00063 -0.00075
Ba2 0.00015 0.00026 -0.00072
Ba3 0.00003 0.00066 -0.00094
Ba4 0.00009 -0.00007 -0.00088

Br31 moved by 0.00233 0.00138 -0.01475
Ge1 -0.00183 -0.00039 0.00129
Ge2 -0.00043 0.00190 0.00124
Ge3 -0.00021 0.00046 -0.00059
Ge4 -0.00189 0.00081 0.00006
Ge5 0.00106 -0.00137 0.00082
Ge6 0.00413 -0.05996 -0.05486
Br1 -0.00054 0.00018 -0.00003
Br2 -0.00093 -0.00017 0.00049
Br3 -0.00091 0.00006 0.00030
Br4 -0.00068 -0.00015 0.00021
Br5 0.00068 -0.00029 -0.00032
Br6 0.00012 -0.00030 -0.00040
Br7 0.00078 -0.00048 -0.00069
Br8 0.00058 0.00066 -0.00183
Br9 -0.00091 -0.00064 -0.00031
Br10 0.00082 0.00016 -0.00116
Br11 -0.00266 0.00053 -0.00198
Br12 -0.00051 -0.00109 0.00036
Br13 -0.00434 -0.00578 -0.00373
Br14 0.00489 -0.00757 -0.00575
Br15 0.00017 -0.00008 -0.00066
Br16 0.00081 -0.00138 -0.00068
Br17 0.00040 0.00057 -0.00140
Br18 0.00039 -0.00051 -0.00234
Br19 0.00090 -0.00009 -0.00080
Br20 0.00075 -0.00006 -0.00079
Br21 0.00070 0.00030 -0.00059
Br22 0.00011 0.00025 -0.00058
Br23 0.00045 -0.00108 -0.00031
Br24 0.00092 0.00009 -0.00014
Br25 -0.00060 0.00044 -0.00011
Br26 0.00056 0.00017 -0.00074
Br27 -0.00028 0.00102 0.00165
Br28 -0.00025 0.00269 -0.00010
Br29 0.00143 0.00084 -0.00009
Br30 -0.00122 0.00069 0.00022
Br31 -0.00287 0.06677 0.06860
Br32 0.00001 0.00266 0.00170
Ba1 -0.00018 -0.00034 0.00113
Ba2 0.00018 -0.00006 0.00101
Ba3 0.00012 0.00041 0.00083
Ba4 0.00026 0.00016 0.00107

Br32 moved by 0.01500 0.00000 0.00001
Ge1 -0.00197 0.00022 -0.00036
Ge2 0.00003 -0.00068 0.00082
Ge3 -0.00035 -0.00062 0.00203
Ge4 -0.00210 0.00060 -0.00076
Ge5 0.00046 -0.00189 -0.00053
Ge6 0.01238 -0.00282 0.00409
Br1 -0.00054 0.00023 0.00060
Br2 -0.00090 -0.00018 0.00087
Br3 -0.00087 0.00011 0.00068
Br4 -0.00066 -0.00020 0.00085
Br5 0.00068 -0.00027 -0.00022
Br6 0.00005 -0.00032 -0.00004
Br7 0.00116 -0.00045 -0.00021
Br8 0.00058 0.00043 -0.00063
Br9 -0.00076 -0.00056 -0.00013
Br10 0.00052 0.00007 -0.00035
Br11 -0.00015 0.00056 0.00174
Br12 0.00014 0.00027 0.00111
Br13 0.00221 -0.00502 0.00783
Br14 0.00106 0.00603 -0.00649
Br15 0.00422 -0.00055 -0.00121
Br16 -0.00012 -0.00057 -0.00153
Br17 0.00036 0.00045 -0.00066
Br18 0.00043 -0.00052 -0.00177
Br19 0.00094 -0.00013 -0.00040
Br20 0.00078 -0.00004 -0.00040
Br21 0.00074 0.00028 -0.00041
Br22 0.00008 0.00021 -0.00030
Br23 0.00069 -0.00080 -0.00027
Br24 0.00123 0.00000 -0.00031
Br25 -0.00065 0.00084 -0.00002
Br26 0.00051 0.00035 -0.00079
Br27 -0.00015 0.00175 0.00191
Br28 0.00166 -0.00055 -0.00175
Br29 0.00108 -0.00037 -0.00049
Br30 0.00055 0.00087 0.00064
Br31 -0.00183 -0.00153 -0.00142
Br32 -0.02167 0.00464 -0.00172
Ba1 -0.00022 -0.00050 0.00008
Ba2 0.00017 0.00012 0.00007
Ba3 0.00007 0.00055 -0.00016
Ba4 0.00016 0.00004 -0.00003

Br32 moved by -0.01500 0.00000 -0.00001
Ge1 -0.00151 0.00034 -0.00005
Ge2 -0.00049 0.00213 -0.00018
Ge3 0.00015 -0.00128 0.00110
Ge4 -0.00156 0.00072 -0.00057
Ge5 0.00008 0.00202 0.00119
Ge6 -0.01222 0.00089 -0.00044
Br1 -0.00052 0.00021 0.00047
Br2 -0.00091 -0.00019 0.00080
Br3 -0.00088 0.00009 0.00060
Br4 -0.00066 -0.00019 0.00072
Br5 0.00071 -0.00031 -0.00011
Br6 0.00009 -0.00030 -0.00025
Br7 0.00036 -0.00048 -0.00044
Br8 0.00042 0.00044 -0.00073
Br9 -0.00090 -0.00090 -0.00033
Br10 0.00068 -0.00041 -0.00066
Br11 -0.00012 -0.00189 0.00084
Br12 -0.00034 -0.00100 0.00145
Br13 -0.00197 0.00653 -0.00715
Br14 -0.00177 -0.00504 0.00800
Br15 -0.00366 0.00063 -0.00060
Br16 0.00009 -0.00048 -0.00143
Br17 0.00036 0.00051 -0.00083
Br18 0.00040 -0.00048 -0.00189
Br19 0.00093 -0.00012 -0.00049
Br20 0.00077 -0.00004 -0.00048
Br21 0.00065 0.00023 -0.00049
Br22 0.00003 0.00022 -0.00032
Br23 0.00013 -0.00089 -0.00028
Br24 0.00051 0.00001 -0.00036
Br25 -0.00061 0.00023 -0.00007
Br26 0.00045 0.00006 -0.00065
Br27 -0.00020 -0.00029 0.00105
Br28 -0.00167 0.00146 0.00406
Br29 -0.00049 0.00096 0.00061
Br30 -0.00141 -0.00032 -0.00009
Br31 0.00258 -0.00019 -0.00128
Br32 0.02228 -0.00304 -0.00156
Ba1 -0.00021 -0.00047 0.00031
Ba2 0.00016 0.00007 0.00022
Ba3 0.00009 0.00052 0.00006
Ba4 0.00019 0.00006 0.00022

Br32 moved by 0.00000 0.01500 0.00000
Ge1 -0.00177 0.00070 0.00115
Ge2 -0.00069 0.00066 0.00086
Ge3 0.00000 -0.00379 0.00042
Ge4 -0.00185 0.00033 -0.00012
Ge5 -0.00096 0.00039 0.00224
Ge6 -0.00300 0.11979 -0.07259
Br1 -0.00055 0.00018 0.00007
Br2 -0.00092 -0.00016 0.00055
Br3 -0.00090 0.00006 0.00034
Br4 -0.00067 -0.00015 0.00031
Br5 0.00069 -0.00023 -0.00029
Br6 0.00011 -0.00025 -0.00037
Br7 0.00076 -0.00055 -0.00137
Br8 0.00050 0.00048 -0.00120
Br9 -0.00067 -0.00075 -0.00032
Br10 0.00063 -0.00024 -0.00056
Br11 0.00083 0.00024 0.00207
Br12 0.00054 -0.00030 0.00149
Br13 -0.00260 0.00277 -0.00466
Br14 0.00243 0.00302 -0.00485
Br15 -0.00036 0.00128 -0.00002
Br16 -0.00005 0.00020 -0.00167
Br17 0.00033 0.00052 -0.00120
Br18 0.00039 -0.00053 -0.00230
Br19 0.00092 -0.00010 -0.00074
Br20 0.00075 -0.00007 -0.00073
Br21 0.00069 0.00019 -0.00057
Br22 0.00009 0.00016 -0.00053
Br23 0.00040 -0.00079 -0.00033
Br24 0.00089 0.00025 -0.00035
Br25 -0.00063 0.00065 -0.00024
Br26 0.00054 0.00025 -0.00091
Br27 0.00112 0.00176 -0.00026
Br28 -0.00097 0.00123 0.00265
Br29 -0.00038 0.00125 0.00114
Br30 0.00015 0.00116 0.00132
Br31 -0.00038 0.01299 -0.00247
Br32 0.00430 -0.14278 0.08066
Ba1 -0.00018 -0.00039 0.00096
Ba2 0.00020 -0.00001 0.00088
Ba3 0.00011 0.00043 0.00069
Ba4 0.00018 0.00016 0.00085

Br32 moved by 0.00000 -0.01500 0.00000
Ge1 -0.00171 -0.00015 -0.00155
Ge2 0.00022 0.00086 -0.00021
Ge3 -0.00021 0.00186 0.00268
Ge4 -0.00180 0.00098 -0.00120
Ge5 0.00148 -0.00035 -0.00157
Ge6 0.00289 -0.11471 0.07037
Br1 -0.00051 0.00026 0.00100
Br2 -0.00088 -0.00021 0.00112
Br3 -0.00085 0.00013 0.00094
Br4 -0.00064 -0.00024 0.00125
Br5 0.00070 -0.00035 -0.00004
Br6 0.00003 -0.00037 0.00008
Br7 0.00076 -0.00039 0.00071
Br8 0.00050 0.00039 -0.00017
Br9 -0.00098 -0.00070 -0.00014
Br10 0.00057 -0.00009 -0.00045
Br11 -0.00106 -0.00162 0.00051
Br12 -0.00074 -0.00046 0.00108
Br13 0.00280 -0.00130 0.00535
Br14 -0.00308 -0.00205 0.00633
Br15 0.00083 -0.00112 -0.00177
Br16 0.00003 -0.00125 -0.00128
Br17 0.00039 0.00045 -0.00030
Br18 0.00044 -0.00046 -0.00136
Br19 0.00095 -0.00014 -0.00016
Br20 0.00080 -0.00001 -0.00014
Br21 0.00070 0.00031 -0.00033
Br22 0.00002 0.00027 -0.00009
Br23 0.00042 -0.00090 -0.00022
Br24 0.00084 -0.00024 -0.00032
Br25 -0.00062 0.00041 0.00014
Br26 0.00042 0.00015 -0.00052
Br27 -0.00149 -0.00029 0.00328
Br28 0.00098 -0.00034 -0.00041
Br29 0.00098 -0.00067 -0.00103
Br30 -0.00103 -0.00060 -0.00076
Br31 0.00110 -0.01417 -0.00025
Br32 -0.00334 0.13694 -0.07802
Ba1 -0.00025 -0.00058 -0.00056
Ba2 0.00013 0.00019 -0.00058
Ba3 0.00005 0.00064 -0.00079
Ba4 0.00017 -0.00006 -0.00065

Br32 moved by -0.00233 -0.00138 0.01475
Ge1 -0.00169 -0.00058 -0.00190
Ge2 0.00061 -0.00012 -0.00039
Ge3 -0.00016 0.00085 0.00383
Ge4 -0.00174 0.00083 -0.00145
Ge5 0.00030 0.00181 -0.00075
Ge6 0.00087 -0.07743 0.06842
Br1 -0.00051 0.00026 0.00116
Br2 -0.00087 -0.00023 0.00123
Br3 -0.00084 0.00011 0.00102
Br4 -0.00064 -0.00026 0.00141
Br5 0.00071 -0.00034 0.00001
Br6 0.00001 -0.00036 0.00014
Br7 0.00073 -0.00024 0.00105
Br8 0.00049 0.00042 -0.00026
Br9 -0.00082 -0.00082 -0.00030
Br10 0.00061 -0.00031 -0.00036
Br11 -0.00064 0.00071 0.00205
Br12 -0.00034 -0.00037 0.00114
Br13 0.00496 -0.00568 0.00516
Br14 -0.00553 -0.00805 0.00799
Br15 -0.00003 -0.00082 -0.00177
Br16 -0.00004 -0.00076 -0.00169
Br17 0.00037 0.00047 -0.00016
Br18 0.00049 -0.00042 -0.00114
Br19 0.00096 -0.00014 -0.00006
Br20 0.00081 0.00000 -0.00004
Br21 0.00071 0.00037 -0.00028
Br22 -0.00001 0.00033 0.00000
Br23 0.00038 -0.00076 -0.00043
Br24 0.00079 -0.00024 -0.00032
Br25 -0.00050 0.00074 0.00042
Br26 0.00034 0.00019 -0.00047
Br27 -0.00079 -0.00039 0.00254
Br28 -0.00310 0.00209 0.00536
Br29 -0.00066 0.00078 0.00012
Br30 0.00037 0.00051 0.00016
Br31 0.00083 -0.00084 -0.00422
Br32 0.00355 0.08850 -0.08359
Ba1 -0.00026 -0.00062 -0.00082
Ba2 0.00012 0.00022 -0.00088
Ba3 0.00003 0.00068 -0.00106
Ba4 0.00014 -0.00012 -0.00088

Br32 moved by 0.00233 0.00138 -0.01475
Ge1 -0.00179 0.00114 0.00149
Ge2 -0.00107 0.00158 0.00102
Ge3 -0.00003 -0.00277 -0.00064
Ge4 -0.00191 0.00048 0.00012
Ge5 0.00022 -0.00167 0.00142
Ge6 -0.00106 0.08023 -0.06685
Br1 -0.00055 0.00018 -0.00009
Br2 -0.00093 -0.00014 0.00045
Br3 -0.00091 0.00008 0.00026
Br4 -0.00068 -0.00014 0.00016
Br5 0.00068 -0.00024 -0.00034
Br6 0.00013 -0.00026 -0.00043
Br7 0.00079 -0.00070 -0.00171
Br8 0.00050 0.00045 -0.00110
Br9 -0.00083 -0.00063 -0.00016
Br10 0.00059 -0.00002 -0.00065
Br11 0.00038 -0.00205 0.00053
Br12 0.00015 -0.00037 0.00142
Br13 -0.00484 0.00726 -0.00447
Br14 0.00501 0.00922 -0.00660
Br15 0.00049 0.00094 -0.00004
Br16 0.00001 -0.00028 -0.00128
Br17 0.00035 0.00050 -0.00133
Br18 0.00034 -0.00057 -0.00252
Br19 0.00091 -0.00010 -0.00083
Br20 0.00074 -0.00008 -0.00084
Br21 0.00068 0.00013 -0.00062
Br22 0.00012 0.00010 -0.00062
Br23 0.00044 -0.00093 -0.00011
Br24 0.00095 0.00026 -0.00035
Br25 -0.00076 0.00032 -0.00051
Br26 0.00061 0.00021 -0.00096
Br27 0.00043 0.00182 0.00047
Br28 0.00301 -0.00113 -0.00301
Br29 0.00123 -0.00020 -0.00002
Br30 -0.00121 0.00004 0.00040
Br31 -0.00009 -0.00086 0.00155
Br32 -0.00248 -0.09201 0.08238
Ba1 -0.00017 -0.00035 0.00120
Ba2 0.00021 -0.00003 0.00117
Ba3 0.00012 0.00039 0.00096
Ba4 0.00021 0.00021 0.00107

Ba1 moved by 0.01500 0.00000 0.00001
Ge1 -0.00695 0.00082 -0.00118
Ge2 -0.00111 0.00071 0.00035
Ge3 -0.00006 -0.00095 0.00181
Ge4 -0.00046 0.00085 -0.00051
Ge5 0.00106 0.00005 0.00067
Ge6 0.00008 -0.00058 0.00167
Br1 0.00346 -0.00899 -0.00218
Br2 0.00392 0.00238 -0.00228
Br3 0.00457 -0.00243 0.00684
Br4 0.01013 0.00004 0.00592
Br5 -0.00051 -0.00053 -0.00121
Br6 0.00001 -0.00052 -0.00042
Br7 0.00129 -0.00093 -0.00073
Br8 0.00104 0.00100 -0.00131
Br9 -0.00138 -0.00053 -0.00069
Br10 0.00050 -0.00026 -0.00044
Br11 -0.00007 -0.00076 0.00119
Br12 0.00002 -0.00029 0.00120
Br13 0.00009 0.00073 0.00040
Br14 -0.00035 0.00048 0.00079
Br15 0.00024 0.00003 -0.00095
Br16 -0.00003 -0.00050 -0.00153
Br17 0.00310 0.00061 -0.00181
Br18 -0.00129 0.00016 -0.00260
Br19 0.00501 -0.00555 0.00052
Br20 0.01321 0.01170 -0.00130
Br21 0.00301 -0.00061 0.00241
Br22 0.00254 -0.00055 0.00223
Br23 0.00030 -0.00059 0.00001
Br24 0.00073 -0.00024 -0.00008
Br25 -0.00013 0.00061 0.00037
Br26 0.00070 0.00013 -0.00081
Br27 -0.00027 0.00071 0.00145
Br28 -0.00002 0.00042 0.00113
Br29 0.00026 0.00030 -0.00006
Br30 -0.00041 0.00029 0.00022
Br31 0.00037 -0.00087 -0.00139
Br32 0.00034 0.00044 -0.00146
Ba1 -0.06040 0.00258 -0.00186
Ba2 -0.00687 0.00004 0.00221
Ba3 0.00961 0.00328 -0.00137
Ba4 0.01469 -0.00267 -0.00520

Ba1 moved by -0.01500 0.00000 -0.00001
Ge1 0.00354 -0.00026 0.00076
Ge2 0.00064 0.00074 0.00030
Ge3 -0.00015 -0.00096 0.00133
Ge4 -0.00320 0.00047 -0.00080
Ge5 -0.00054 0.00007 0.00000
Ge6 0.00003 -0.00057 0.00141
Br1 -0.00450 0.00953 0.00326
Br2 -0.00556 -0.00260 0.00380
Br3 -0.00670 0.00282 -0.00591
Br4 -0.01043 -0.00031 -0.00403
Br5 0.00190 -0.00005 0.00087
Br6 0.00013 -0.00011 0.00012
Br7 0.00023 -0.00001 0.00007
Br8 -0.00004 -0.00012 -0.00006
Br9 -0.00026 -0.00093 0.00024
Br10 0.00069 -0.00008 -0.00055
Br11 -0.00019 -0.00059 0.00137
Br12 -0.00021 -0.00043 0.00136
Br13 0.00017 0.00072 0.00039
Br14 -0.00037 0.00047 0.00081
Br15 0.00024 0.00010 -0.00085
Br16 0.00000 -0.00056 -0.00143
Br17 -0.00239 0.00036 0.00034
Br18 0.00213 -0.00113 -0.00106
Br19 -0.00303 0.00508 -0.00141
Br20 -0.01231 -0.01249 0.00041
Br21 -0.00163 0.00111 -0.00332
Br22 -0.00247 0.00097 -0.00279
Br23 0.00052 -0.00110 -0.00056
Br24 0.00100 0.00026 -0.00058
Br25 -0.00113 0.00045 -0.00047
Br26 0.00026 0.00028 -0.00062
Br27 -0.00006 0.00076 0.00152
Br28 0.00003 0.00046 0.00111
Br29 0.00031 0.00030 0.00019
Br30 -0.00044 0.00028 0.00035
Br31 0.00037 -0.00080 -0.00131
Br32 0.00036 0.00037 -0.00137
Ba1 0.05959 -0.00321 0.00251
Ba2 0.00723 0.00016 -0.00189
Ba3 -0.00944 -0.00214 0.00125
Ba4 -0.01431 0.00270 0.00525

Ba1 moved by 0.00000 0.01500 0.00000
Ge1 -0.00067 0.00019 -0.00131
Ge2 -0.00043 0.00071 0.00026
Ge3 -0.00012 -0.00096 0.00206
Ge4 -0.00193 0.00005 0.00022
Ge5 0.00005 0.00033 0.00076
Ge6 0.00005 -0.00056 0.00214
Br1 -0.00807 0.02601 0.01158
Br2 0.00147 0.00462 -0.00297
Br3 -0.00326 0.00497 -0.00279
Br4 0.00058 0.00266 0.00133
Br5 0.00191 0.00058 0.00100
Br6 -0.00074 0.00044 0.00072
Br7 0.00056 -0.00015 0.00002
Br8 0.00042 0.00039 -0.00066
Br9 -0.00012 -0.00109 0.00033
Br10 0.00013 -0.00054 -0.00014
Br11 -0.00011 -0.00074 0.00120
Br12 -0.00008 -0.00038 0.00130
Br13 0.00008 0.00072 0.00020
Br14 -0.00029 0.00048 0.00060
Br15 0.00026 -0.00004 -0.00103
Br16 -0.00002 -0.00042 -0.00163
Br17 0.00035 0.00309 0.00125
Br18 0.00025 -0.00189 -0.00282
Br19 -0.00268 0.00669 -0.00156
Br20 0.01295 0.01086 -0.00138
Br21 0.00084 0.00027 0.00004
Br22 -0.00132 0.00026 -0.00090
Br23 0.00043 -0.00164 -0.00122
Br24 0.00087 0.00061 -0.00087
Br25 -0.00032 0.00063 0.00019
Br26 0.00037 0.00027 -0.00062
Br27 -0.00012 0.00040 0.00120
Br28 0.00001 0.00092 0.00062
Br29 0.00020 0.00030 -0.00001
Br30 -0.00034 0.00028 0.00019
Br31 0.00039 -0.00094 -0.00150
Br32 0.00033 0.00051 -0.00154
Ba1 0.00308 -0.07576 -0.00615
Ba2 0.00021 0.01597 -0.00064
Ba3 -0.00264 0.00924 -0.00064
Ba4 -0.00252 -0.00735 0.00316

Ba1 moved by 0.00000 -0.01500 0.00000
Ge1 -0.00278 0.00036 0.00087
Ge2 -0.00004 0.00074 0.00038
Ge3 -0.00009 -0.00095 0.00107
Ge4 -0.00171 0.00125 -0.00150
Ge5 0.00048 -0.00021 -0.00009
Ge6 0.00006 -0.00059 0.00094
Br1 0.00643 -0.02408 -0.00991
Br2 -0.00311 -0.00478 0.00445
Br3 0.00140 -0.00473 0.00399
Br4 -0.00188 -0.00305 0.00022
Br5 -0.00052 -0.00115 -0.00133
Br6 0.00088 -0.00105 -0.00102
Br7 0.00096 -0.00078 -0.00067
Br8 0.00057 0.00047 -0.00069
Br9 -0.00152 -0.00037 -0.00078
Br10 0.00106 0.00020 -0.00085
Br11 -0.00015 -0.00061 0.00136
Br12 -0.00011 -0.00034 0.00125
Br13 0.00019 0.00074 0.00059
Br14 -0.00043 0.00047 0.00099
Br15 0.00022 0.00017 -0.00077
Br16 -0.00001 -0.00063 -0.00133
Br17 0.00039 -0.00219 -0.00285
Br18 0.00059 0.00091 -0.00082
Br19 0.00496 -0.00760 0.00066
Br20 -0.01204 -0.01142 0.00050
Br21 0.00054 0.00023 -0.00095
Br22 0.00141 0.00018 0.00028
Br23 0.00039 -0.00007 0.00065
Br24 0.00086 -0.00059 0.00019
Br25 -0.00094 0.00044 -0.00029
Br26 0.00059 0.00014 -0.00081
Br27 -0.00021 0.00107 0.00176
Br28 0.00001 -0.00004 0.00163
Br29 0.00037 0.00030 0.00015
Br30 -0.00051 0.00029 0.00038
Br31 0.00035 -0.00073 -0.00120
Br32 0.00037 0.00031 -0.00129
Ba1 -0.00275 0.07422 0.00653
Ba2 0.00008 -0.01578 0.00076
Ba3 0.00280 -0.00822 0.00052
Ba4 0.00283 0.00751 -0.00295

Ba1 moved by -0.00233 -0.00138 0.01475
Ge1 -0.00676 0.00011 0.00870
Ge2 0.00004 0.00091 0.00350
Ge3 -0.00006 -0.00097 0.00535
Ge4 -0.00097 0.00052 -0.00014
Ge5 0.00017 0.00029 0.00397
Ge6 0.00007 -0.00055 0.00520
Br1 -0.00287 0.00877 0.00855
Br2 -0.00526 -0.00493 0.01077
Br3 0.00423 -0.00303 0.01019
Br4 0.00104 -0.00110 0.00707
Br5 0.00002 -0.00019 -0.00040
Br6 0.00011 -0.00032 0.00024
Br7 0.00129 -0.00157 -0.00195
Br8 0.00110 0.00154 -0.00223
Br9 -0.00049 -0.00107 -0.00018
Br10 0.00052 -0.00057 -0.00072
Br11 -0.00007 -0.00123 0.00055
Br12 -0.00024 0.00018 0.00051
Br13 -0.00046 0.00069 -0.00042
Br14 0.00021 0.00048 -0.00004
Br15 0.00033 -0.00065 -0.00181
Br16 -0.00012 0.00019 -0.00244
Br17 -0.00054 0.00274 0.01124
Br18 0.00066 -0.00016 -0.00062
Br19 0.00125 -0.00046 0.00319
Br20 -0.00231 -0.00383 0.00298
Br21 0.00092 0.00070 -0.00356
Br22 0.00653 -0.00057 0.00324
Br23 0.00029 -0.00054 -0.00033
Br24 0.00079 -0.00022 -0.00042
Br25 -0.00114 0.00033 -0.00094
Br26 0.00079 0.00014 -0.00153
Br27 -0.00007 -0.00036 0.00026
Br28 -0.00011 0.00163 -0.00025
Br29 -0.00024 0.00030 -0.00098
Br30 0.00009 0.00028 -0.00069
Br31 0.00048 -0.00156 -0.00232
Br32 0.00024 0.00114 -0.00236
Ba1 0.00657 -0.00040 -0.04504
Ba2 0.00326 -0.00070 -0.00479
Ba3 -0.00241 -0.00012 -0.00786
Ba4 -0.00692 0.00414 -0.00350

Ba1 moved by 0.00233 0.00138 -0.01475
Ge1 0.00326 0.00044 -0.00902
Ge2 -0.00052 0.00053 -0.00285
Ge3 -0.00015 -0.00094 -0.00220
Ge4 -0.00267 0.00080 -0.00120
Ge5 0.00035 -0.00017 -0.00330
Ge6 0.00004 -0.00060 -0.00212
Br1 0.00181 -0.00827 -0.00757
Br2 0.00377 0.00490 -0.00944
Br3 -0.00626 0.00335 -0.00907
Br4 -0.00240 0.00070 -0.00553
Br5 0.00137 -0.00039 0.00006
Br6 0.00003 -0.00030 -0.00053
Br7 0.00024 0.00063 0.00129
Br8 -0.00010 -0.00067 0.00086
Br9 -0.00116 -0.00038 -0.00028
Br10 0.00067 0.00024 -0.00028
Br11 -0.00019 -0.00013 0.00201
Br12 0.00005 -0.00089 0.00204
Br13 0.00072 0.00076 0.00120
Br14 -0.00093 0.00046 0.00164
Br15 0.00014 0.00078 0.00001
Br16 0.00009 -0.00124 -0.00052
Br17 0.00137 -0.00211 -0.01355
Br18 0.00017 -0.00083 -0.00307
Br19 0.00058 0.00028 -0.00412
Br20 0.00389 0.00379 -0.00393
Br21 0.00047 -0.00019 0.00262
Br22 -0.00624 0.00094 -0.00342
Br23 0.00053 -0.00115 -0.00021
Br24 0.00094 0.00022 -0.00024
Br25 -0.00012 0.00074 0.00084
Br26 0.00016 0.00027 0.00010
Br27 -0.00027 0.00182 0.00271
Br28 0.00013 -0.00075 0.00249
Br29 0.00081 0.00030 0.00110
Br30 -0.00094 0.00028 0.00126
Br31 0.00026 -0.00011 -0.00038
Br32 0.00046 -0.00033 -0.00048
Ba1 -0.00734 -0.00081 0.04637
Ba2 -0.00296 0.00090 0.00515
Ba3 0.00258 0.00121 0.00777
Ba4 0.00736 -0.00408 0.00376

Ba2 moved by 0.01500 0.00000 0.00001
Ge1 -0.00260 0.00029 -0.00017
Ge2 -0.00548 0.00008 -0.00065
Ge3 -0.00009 -0.00089 0.00176
Ge4 -0.00103 0.00068 -0.00032
Ge5 0.00160 -0.00012 0.00049
Ge6 0.00006 -0.00058 0.00170
Br1 0.00224 0.00008 -0.00055
Br2 0.01228 -0.01271 -0.00003
Br3 0.00308 0.00528 0.00159
Br4 -0.00237 -0.00083 0.00000
Br5 0.00014 -0.00048 -0.00064
Br6 -0.00004 -0.00022 -0.00011
Br7 0.00088 -0.00052 -0.00041
Br8 0.00055 0.00051 -0.00077
Br9 -0.00203 -0.00048 -0.00126
Br10 0.00057 0.00004 -0.00079
Br11 0.00045 -0.00127 0.00064
Br12 0.00040 0.00016 0.00088
Br13 0.00010 0.00073 0.00035
Br14 -0.00034 0.00048 0.00076
Br15 0.00023 0.00002 -0.00098
Br16 -0.00003 -0.00052 -0.00151
Br17 0.00431 0.00978 -0.00346
Br18 0.01017 -0.00062 0.00301
Br19 0.00669 0.00256 0.00604
Br20 0.00549 -0.00253 -0.00347
Br21 0.00119 0.00017 -0.00004
Br22 0.00027 0.00028 -0.00041
Br23 0.00039 -0.00082 -0.00026
Br24 0.00076 0.00002 -0.00036
Br25 0.00173 0.00141 0.00284
Br26 0.00297 0.00105 0.00171
Br27 -0.00032 0.00100 0.00174
Br28 -0.00008 0.00016 0.00141
Br29 0.00026 0.00029 0.00002
Br30 -0.00039 0.00028 0.00023
Br31 0.00038 -0.00088 -0.00137
Br32 0.00035 0.00045 -0.00146
Ba1 -0.00728 -0.00041 0.00224
Ba2 -0.05975 -0.00243 -0.00199
Ba3 0.01460 0.00318 -0.00519
Ba4 0.00969 -0.00265 -0.00120

Ba2 moved by -0.01500 0.00000 -0.00001
Ge1 -0.00088 0.00027 -0.00023
Ge2 0.00494 0.00137 0.00130
Ge3 -0.00011 -0.00101 0.00138
Ge4 -0.00262 0.00064 -0.00100
Ge5 -0.00108 0.00025 0.00017
Ge6 0.00005 -0.00057 0.00138
Br1 -0.00329 0.00036 0.00159
Br2 -0.01342 0.01163 0.00172
Br3 -0.00496 -0.00532 -0.00031
Br4 0.00105 0.00045 0.00155
Br5 0.00125 -0.00010 0.00030
Br6 0.00017 -0.00040 -0.00019
Br7 0.00064 -0.00042 -0.00025
Br8 0.00045 0.00036 -0.00060
Br9 0.00038 -0.00098 0.00081
Br10 0.00062 -0.00038 -0.00020
Br11 -0.00071 -0.00007 0.00193
Br12 -0.00058 -0.00089 0.00168
Br13 0.00016 0.00073 0.00043
Br14 -0.00038 0.00047 0.00084
Br15 0.00025 0.00011 -0.00082
Br16 0.00001 -0.00053 -0.00145
Br17 -0.00360 -0.00871 0.00196
Br18 -0.01036 -0.00025 -0.00700
Br19 -0.00445 -0.00261 -0.00658
Br20 -0.00410 0.00261 0.00275
Br21 0.00020 0.00033 -0.00086
Br22 -0.00016 0.00015 -0.00021
Br23 0.00043 -0.00087 -0.00029
Br24 0.00097 0.00000 -0.00030
Br25 -0.00298 -0.00035 -0.00294
Br26 -0.00198 -0.00066 -0.00320
Br27 -0.00002 0.00046 0.00123
Br28 0.00010 0.00072 0.00083
Br29 0.00031 0.00031 0.00011
Br30 -0.00046 0.00029 0.00034
Br31 0.00036 -0.00079 -0.00133
Br32 0.00035 0.00037 -0.00137
Ba1 0.00682 -0.00055 -0.00187
Ba2 0.06045 0.00296 0.00203
Ba3 -0.01447 -0.00218 0.00525
Ba4 -0.00935 0.00282 0.00141

Ba2 moved by 0.00000 0.01500 0.00000
Ge1 -0.00153 0.00026 -0.00016
Ge2 -0.00149 0.00058 0.00148
Ge3 -0.00010 -0.00093 0.00106
Ge4 -0.00165 0.00094 -0.00108
Ge5 0.00043 -0.00052 -0.00057
Ge6 0.00006 -0.00059 0.00097
Br1 -0.00051 0.00282 -0.00142
Br2 -0.01315 0.01077 0.00180
Br3 0.00272 0.00687 0.00173
Br4 -0.00049 -0.00159 0.00178
Br5 0.00001 -0.00063 -0.00073
Br6 0.00052 -0.00070 -0.00047
Br7 0.00073 -0.00050 -0.00035
Br8 0.00049 0.00039 -0.00060
Br9 -0.00207 0.00017 -0.00136
Br10 0.00144 0.00055 -0.00143
Br11 -0.00002 -0.00074 0.00123
Br12 0.00012 0.00002 0.00090
Br13 0.00020 0.00074 0.00054
Br14 -0.00043 0.00047 0.00096
Br15 0.00021 0.00016 -0.00080
Br16 -0.00001 -0.00063 -0.00132
Br17 0.00786 0.02629 -0.01175
Br18 -0.00081 0.00236 -0.00236
Br19 0.00327 0.00475 0.00295
Br20 -0.00166 0.00484 0.00345
Br21 0.00038 0.00034 -0.00068
Br22 0.00016 0.00027 -0.00041
Br23 0.00038 -0.00043 0.00021
Br24 0.00087 -0.00027 -0.00006
Br25 -0.00077 0.00055 -0.00055
Br26 0.00200 0.00030 -0.00006
Br27 -0.00024 0.00143 0.00204
Br28 0.00004 -0.00047 0.00210
Br29 0.00037 0.00030 0.00019
Br30 -0.00050 0.00028 0.00039
Br31 0.00035 -0.00074 -0.00118
Br32 0.00038 0.00031 -0.00129
Ba1 -0.00027 0.01540 0.00095
Ba2 -0.00291 -0.07528 0.00633
Ba3 0.00277 -0.00687 -0.00311
Ba4 0.00286 0.00875 0.00067

Ba2 moved by 0.00000 -0.01500 0.00000
Ge1 -0.00195 0.00030 -0.00025
Ge2 0.00098 0.00086 -0.00081
Ge3 -0.00011 -0.00098 0.00207
Ge4 -0.00201 0.00037 -0.00024
Ge5 0.00008 0.00063 0.00120
Ge6 0.00006 -0.00056 0.00211
Br1 -0.00056 -0.00245 0.00261
Br2 0.01199 -0.01162 -0.00013
Br3 -0.00489 -0.00734 -0.00045
Br4 -0.00083 0.00121 -0.00023
Br5 0.00138 0.00005 0.00040
Br6 -0.00038 0.00007 0.00017
Br7 0.00079 -0.00044 -0.00031
Br8 0.00051 0.00049 -0.00076
Br9 0.00043 -0.00162 0.00091
Br10 -0.00024 -0.00088 0.00044
Br11 -0.00024 -0.00062 0.00133
Br12 -0.00031 -0.00073 0.00165
Br13 0.00006 0.00072 0.00024
Br14 -0.00029 0.00047 0.00064
Br15 0.00026 -0.00004 -0.00100
Br16 -0.00001 -0.00042 -0.00163
Br17 -0.00655 -0.02383 0.00966
Br18 0.00161 -0.00335 -0.00128
Br19 -0.00130 -0.00494 -0.00377
Br20 0.00304 -0.00471 -0.00413
Br21 0.00101 0.00016 -0.00021
Br22 -0.00005 0.00016 -0.00021
Br23 0.00044 -0.00126 -0.00076
Br24 0.00087 0.00029 -0.00060
Br25 -0.00048 0.00052 0.00044
Br26 -0.00102 0.00013 -0.00138
Br27 -0.00009 0.00004 0.00093
Br28 -0.00002 0.00133 0.00016
Br29 0.00020 0.00030 -0.00006
Br30 -0.00035 0.00028 0.00018
Br31 0.00038 -0.00093 -0.00152
Br32 0.00033 0.00051 -0.00154
Ba1 -0.00013 -0.01636 -0.00038
Ba2 0.00248 0.07488 -0.00602
Ba3 -0.00259 0.00801 0.00300
Ba4 -0.00251 -0.00870 -0.00046

Ba2 moved by -0.00233 -0.00138 0.01475
Ge1 -0.00150 0.00011 0.00297
Ge2 -0.00497 0.00081 0.00891
Ge3 -0.00011 -0.00094 0.00534
Ge4 -0.00195 0.00037 0.00308
Ge5 0.00104 0.00029 0.00101
Ge6 0.00004 -0.00052 0.00537
Br1 -0.00157 -0.00282 0.01370
Br2 -0.00176 0.00163 0.00414
Br3 -0.00124 -0.00085 0.00410
Br4 -0.00044 -0.00026 0.00183
Br5 0.00114 0.00009 0.00000
Br6 -0.00003 0.00018 -0.00037
Br7 0.00071 -0.00086 -0.00110
Br8 0.00048 0.00085 -0.00140
Br9 -0.00124 -0.00099 -0.00024
Br10 0.00049 -0.00029 0.00006
Br11 0.00059 -0.00198 -0.00031
Br12 0.00025 0.00091 -0.00028
Br13 -0.00042 0.00068 -0.00060
Br14 0.00018 0.00049 -0.00018
Br15 0.00032 -0.00067 -0.00189
Br16 -0.00014 0.00022 -0.00242
Br17 -0.00327 -0.01250 0.00929
Br18 0.00245 -0.00013 0.00458
Br19 0.00579 0.00221 0.00858
Br20 -0.00350 0.00424 0.00917
Br21 0.00023 0.00044 -0.00131
Br22 0.00036 0.00028 -0.00112
Br23 0.00042 -0.00190 -0.00171
Br24 0.00083 0.00095 -0.00162
Br25 -0.00040 0.00009 -0.00302
Br26 0.00642 0.00111 0.00219
Br27 -0.00017 0.00077 0.00134
Br28 -0.00017 0.00037 0.00090
Br29 -0.00026 0.00031 -0.00083
Br30 0.00015 0.00028 -0.00064
Br31 0.00050 -0.00160 -0.00227
Br32 0.00027 0.00113 -0.00239
Ba1 0.00292 -0.00266 -0.00493
Ba2 0.00797 0.01334 -0.04695
Ba3 -0.00761 -0.00221 -0.00315
Ba4 -0.00283 -0.00090 -0.00783

Ba2 moved by 0.00233 0.00138 -0.01475
Ge1 -0.00198 0.00045 -0.00338
Ge2 0.00451 0.00062 -0.00835
Ge3 -0.00010 -0.00097 -0.00221
Ge4 -0.00170 0.00095 -0.00441
Ge5 -0.00053 -0.00018 -0.00033
Ge6 0.00007 -0.00063 -0.00230
Br1 0.00040 0.00288 -0.01169
Br2 -0.00013 -0.00192 -0.00243
Br3 -0.00049 0.00106 -0.00280
Br4 -0.00088 -0.00012 -0.00025
Br5 0.00025 -0.00068 -0.00032
Br6 0.00017 -0.00080 0.00008
Br7 0.00081 -0.00008 0.00044
Br8 0.00052 0.00002 0.00005
Br9 -0.00040 -0.00046 -0.00021
Br10 0.00071 -0.00004 -0.00107
Br11 -0.00086 0.00063 0.00288
Br12 -0.00044 -0.00163 0.00284
Br13 0.00068 0.00078 0.00138
Br14 -0.00090 0.00046 0.00177
Br15 0.00015 0.00080 0.00009
Br16 0.00011 -0.00127 -0.00053
Br17 0.00408 0.01378 -0.01075
Br18 -0.00158 -0.00087 -0.00823
Br19 -0.00373 -0.00235 -0.00936
Br20 0.00482 -0.00406 -0.00981
Br21 0.00115 0.00007 0.00041
Br22 -0.00025 0.00015 0.00050
Br23 0.00040 0.00021 0.00116
Br24 0.00090 -0.00093 0.00096
Br25 -0.00086 0.00099 0.00296
Br26 -0.00563 -0.00077 -0.00403
Br27 -0.00017 0.00068 0.00162
Br28 0.00018 0.00052 0.00134
Br29 0.00083 0.00029 0.00096
Br30 -0.00099 0.00028 0.00121
Br31 0.00023 -0.00006 -0.00042
Br32 0.00043 -0.00032 -0.00044
Ba1 -0.00333 0.00166 0.00526
Ba2 -0.00733 -0.01343 0.04639
Ba3 0.00767 0.00327 0.00299
Ba4 0.00318 0.00101 0.00803

Ba3 moved by 0.01500 0.00000 0.00001
Ge1 -0.00036 0.00008 -0.00006
Ge2 0.00057 0.00075 0.00067
Ge3 -0.00008 -0.00095 0.00169
Ge4 -0.00702 0.00013 -0.00164
Ge5 -0.00059 0.00006 0.00036
Ge6 0.00010 -0.00056 0.00176
Br1 0.01012 0.00001 0.00563
Br2 0.00447 0.00230 0.00695
Br3 0.00409 -0.00265 -0.00265
Br4 0.00334 0.00903 -0.00196
Br5 0.00300 0.00057 0.00269
Br6 0.00255 0.00044 0.00240
Br7 0.00063 -0.00021 -0.00008
Br8 0.00038 0.00018 -0.00039
Br9 -0.00033 -0.00081 0.00018
Br10 0.00079 -0.00011 -0.00061
Br11 -0.00016 -0.00065 0.00130
Br12 -0.00020 -0.00035 0.00125
Br13 0.00011 0.00072 0.00027
Br14 -0.00035 0.00047 0.00073
Br15 0.00024 0.00003 -0.00094
Br16 -0.00002 -0.00049 -0.00152
Br17 -0.00135 -0.00016 -0.00152
Br18 0.00319 -0.00064 -0.00287
Br19 0.01348 -0.01197 -0.00131
Br20 0.00486 0.00538 0.00052
Br21 -0.00051 0.00049 -0.00149
Br22 -0.00001 0.00042 -0.00058
Br23 0.00094 -0.00141 -0.00090
Br24 0.00140 0.00047 -0.00074
Br25 -0.00119 0.00034 -0.00053
Br26 0.00036 0.00031 -0.00068
Br27 -0.00004 0.00068 0.00141
Br28 0.00005 0.00052 0.00104
Br29 0.00025 0.00030 0.00007
Br30 -0.00041 0.00028 0.00028
Br31 0.00037 -0.00087 -0.00140
Br32 0.00034 0.00044 -0.00146
Ba1 0.00932 -0.00324 -0.00110
Ba2 0.01471 0.00280 -0.00514
Ba3 -0.06017 -0.00221 -0.00180
Ba4 -0.00688 0.00011 0.00216

Ba3 moved by -0.01500 0.00000 -0.00001
Ge1 -0.00311 0.00047 -0.00034
Ge2 -0.00104 0.00070 -0.00003
Ge3 -0.00013 -0.00095 0.00145
Ge4 0.00343 0.00118 0.00031
Ge5 0.00112 0.00006 0.00030
Ge6 0.00001 -0.00059 0.00131
Br1 -0.01016 0.00031 -0.00423
Br2 -0.00665 -0.00287 -0.00563
Br3 -0.00568 0.00268 0.00377
Br4 -0.00464 -0.00952 0.00354
Br5 -0.00162 -0.00115 -0.00303
Br6 -0.00245 -0.00105 -0.00264
Br7 0.00089 -0.00072 -0.00058
Br8 0.00061 0.00069 -0.00097
Br9 -0.00133 -0.00064 -0.00064
Br10 0.00040 -0.00022 -0.00040
Br11 -0.00011 -0.00070 0.00127
Br12 0.00002 -0.00037 0.00130
Br13 0.00015 0.00074 0.00051
Br14 -0.00037 0.00048 0.00086
Br15 0.00024 0.00009 -0.00087
Br16 -0.00001 -0.00056 -0.00144
Br17 0.00207 0.00111 0.00004
Br18 -0.00237 -0.00036 -0.00076
Br19 -0.01227 0.01244 0.00040
Br20 -0.00319 -0.00524 -0.00140
Br21 0.00190 0.00001 0.00058
Br22 0.00012 0.00001 -0.00005
Br23 -0.00012 -0.00029 0.00034
Br24 0.00033 -0.00045 0.00007
Br25 -0.00006 0.00073 0.00043
Br26 0.00059 0.00010 -0.00074
Br27 -0.00029 0.00079 0.00155
Br28 -0.00004 0.00036 0.00121
Br29 0.00032 0.00030 0.00006
Br30 -0.00044 0.00029 0.00029
Br31 0.00037 -0.00080 -0.00130
Br32 0.00036 0.00038 -0.00137
Ba1 -0.00974 0.00220 0.00148
Ba2 -0.01436 -0.00255 0.00529
Ba3 0.05996 0.00294 0.00197
Ba4 0.00726 -0.00003 -0.00195

Ba3 moved by 0.00000 0.01500 0.00000
Ge1 -0.00162 -0.00032 -0.00103
Ge2 -0.00009 0.00102 -0.00009
Ge3 -0.00010 -0.00096 0.00098
Ge4 -0.00284 0.00058 0.00041
Ge5 0.00051 0.00005 0.00036
Ge6 0.00007 -0.00057 0.00104
Br1 -0.00171 0.00308 -0.00001
Br2 0.00132 0.00464 0.00415
Br3 -0.00324 0.00487 0.00443
Br4 0.00630 0.02403 -0.00968
Br5 0.00054 -0.00028 -0.00066
Br6 0.00140 -0.00028 0.00042
Br7 0.00076 0.00012 0.00019
Br8 0.00047 -0.00034 0.00025
Br9 -0.00115 -0.00062 -0.00046
Br10 0.00070 -0.00012 -0.00060
Br11 -0.00020 -0.00022 0.00178
Br12 -0.00005 -0.00068 0.00155
Br13 0.00021 0.00073 0.00047
Br14 -0.00044 0.00047 0.00089
Br15 0.00023 0.00017 -0.00077
Br16 0.00001 -0.00063 -0.00135
Br17 0.00053 -0.00092 0.00027
Br18 0.00047 0.00216 -0.00385
Br19 -0.01199 0.01133 0.00050
Br20 0.00478 0.00741 0.00068
Br21 -0.00052 0.00111 -0.00162
Br22 0.00086 0.00096 -0.00118
Br23 0.00048 -0.00088 -0.00029
Br24 0.00107 0.00032 -0.00067
Br25 -0.00132 0.00020 -0.00063
Br26 0.00093 -0.00021 -0.00101
Br27 -0.00021 0.00071 0.00146
Br28 0.00000 0.00037 0.00121
Br29 0.00034 0.00030 0.00026
Br30 -0.00049 0.00028 0.00048
Br31 0.00035 -0.00073 -0.00121
Br32 0.00036 0.00030 -0.00127
Ba1 0.00249 0.00827 0.00076
Ba2 0.00284 -0.00738 -0.00290
Ba3 -0.00212 -0.07430 0.00607
Ba4 0.00008 0.01597 0.00067

Ba3 moved by 0.00000 -0.01500 0.00000
Ge1 -0.00184 0.00089 0.00067
Ge2 -0.00038 0.00043 0.00073
Ge3 -0.00011 -0.00095 0.00215
Ge4 -0.00077 0.00074 -0.00177
Ge5 0.00002 0.00006 0.00030
Ge6 0.00004 -0.00058 0.00203
Br1 0.00068 -0.00264 0.00106
Br2 -0.00323 -0.00506 -0.00256
Br3 0.00166 -0.00489 -0.00336
Br4 -0.00820 -0.02591 0.01184
Br5 0.00085 -0.00031 0.00033
Br6 -0.00129 -0.00035 -0.00071
Br7 0.00076 -0.00107 -0.00086
Br8 0.00053 0.00122 -0.00162
Br9 -0.00050 -0.00083 0.00000
Br10 0.00050 -0.00021 -0.00040
Br11 -0.00007 -0.00114 0.00078
Br12 -0.00014 -0.00004 0.00101
Br13 0.00005 0.00073 0.00031
Br14 -0.00028 0.00048 0.00071
Br15 0.00024 -0.00004 -0.00104
Br16 -0.00003 -0.00043 -0.00160
Br17 0.00020 0.00188 -0.00175
Br18 0.00038 -0.00309 0.00007
Br19 0.01321 -0.01109 -0.00139
Br20 -0.00281 -0.00682 -0.00155
Br21 0.00191 -0.00061 0.00072
Br22 -0.00075 -0.00054 0.00055
Br23 0.00034 -0.00080 -0.00025
Br24 0.00067 -0.00031 0.00001
Br25 0.00007 0.00088 0.00053
Br26 0.00002 0.00062 -0.00042
Br27 -0.00012 0.00075 0.00150
Br28 0.00001 0.00051 0.00104
Br29 0.00023 0.00030 -0.00013
Br30 -0.00036 0.00028 0.00009
Br31 0.00039 -0.00094 -0.00148
Br32 0.00034 0.00051 -0.00156
Ba1 -0.00292 -0.00919 -0.00039
Ba2 -0.00254 0.00750 0.00321
Ba3 0.00304 0.07594 -0.00618
Ba4 0.00023 -0.01587 -0.00065

Ba3 moved by -0.00233 -0.00138 0.01475
Ge1 -0.00091 0.00052 0.00048
Ge2 -0.00035 0.00044 0.00405
Ge3 -0.00008 -0.00095 0.00532
Ge4 -0.00666 0.00086 0.00802
Ge5 0.00050 -0.00013 0.00349
Ge6 0.00010 -0.00060 0.00541
Br1 0.00140 0.00060 0.00694
Br2 0.00374 0.00204 0.00976
Br3 -0.00503 0.00423 0.01011
Br4 -0.00440 -0.01350 0.01083
Br5 0.00095 -0.00074 -0.00318
Br6 0.00629 0.00044 0.00328
Br7 0.00069 -0.00036 -0.00051
Br8 0.00038 0.00027 -0.00092
Br9 -0.00128 -0.00056 -0.00107
Br10 0.00088 -0.00009 -0.00130
Br11 0.00002 -0.00194 -0.00019
Br12 -0.00028 0.00078 -0.00001
Br13 -0.00042 0.00069 -0.00067
Br14 0.00017 0.00050 -0.00020
Br15 0.00032 -0.00070 -0.00188
Br16 -0.00014 0.00022 -0.00245
Br17 0.00059 0.00040 0.00028
Br18 -0.00053 -0.00310 0.01025
Br19 0.00017 0.00161 0.00281
Br20 0.00041 -0.00098 0.00301
Br21 0.00024 -0.00001 -0.00047
Br22 -0.00006 0.00008 0.00023
Br23 0.00099 -0.00194 -0.00181
Br24 0.00137 0.00104 -0.00189
Br25 -0.00014 0.00091 0.00014
Br26 0.00037 0.00072 -0.00098
Br27 -0.00012 0.00020 0.00074
Br28 -0.00011 0.00100 0.00039
Br29 -0.00030 0.00031 -0.00077
Br30 0.00016 0.00028 -0.00059
Br31 0.00048 -0.00155 -0.00229
Br32 0.00025 0.00114 -0.00238
Ba1 -0.00323 -0.00144 -0.00773
Ba2 -0.00743 -0.00263 -0.00289
Ba3 0.00768 0.01400 -0.04641
Ba4 0.00329 -0.00208 -0.00497

Ba3 moved by 0.00233 0.00138 -0.01475
Ge1 -0.00256 0.00004 -0.00090
Ge2 -0.00012 0.00101 -0.00341
Ge3 -0.00013 -0.00096 -0.00218
Ge4 0.00299 0.00046 -0.00926
Ge5 0.00003 0.00025 -0.00282
Ge6 0.00001 -0.00055 -0.00233
Br1 -0.00249 -0.00015 -0.00589
Br2 -0.00575 -0.00251 -0.00820
Br3 0.00351 -0.00430 -0.00906
Br4 0.00299 0.01279 -0.00930
Br5 0.00044 0.00015 0.00281
Br6 -0.00599 -0.00100 -0.00316
Br7 0.00083 -0.00057 -0.00014
Br8 0.00061 0.00059 -0.00044
Br9 -0.00037 -0.00090 0.00062
Br10 0.00031 -0.00025 0.00030
Br11 -0.00028 0.00059 0.00275
Br12 0.00009 -0.00150 0.00257
Br13 0.00068 0.00076 0.00145
Br14 -0.00089 0.00044 0.00179
Br15 0.00016 0.00082 0.00008
Br16 0.00011 -0.00127 -0.00050
Br17 0.00013 0.00056 -0.00179
Br18 0.00148 0.00249 -0.01485
Br19 0.00177 -0.00192 -0.00374
Br20 0.00112 0.00088 -0.00390
Br21 0.00114 0.00051 -0.00044
Br22 0.00017 0.00035 -0.00085
Br23 -0.00017 0.00025 0.00126
Br24 0.00037 -0.00102 0.00122
Br25 -0.00112 0.00016 -0.00025
Br26 0.00058 -0.00031 -0.00046
Br27 -0.00022 0.00126 0.00222
Br28 0.00012 -0.00012 0.00185
Br29 0.00087 0.00029 0.00090
Br30 -0.00100 0.00028 0.00115
Br31 0.00025 -0.00012 -0.00040
Br32 0.00046 -0.00033 -0.00045
Ba1 0.00280 0.00046 0.00812
Ba2 0.00785 0.00284 0.00325
Ba3 -0.00784 -0.01263 0.04715
Ba4 -0.00296 0.00221 0.00523

Ba4 moved by 0.01500 0.00000 0.00001
Ge1 -0.00093 0.00026 0.00014
Ge2 0.00115 0.00092 0.00046
Ge3 -0.00011 -0.00096 0.00172
Ge4 -0.00269 0.00065 -0.00063
Ge5 -0.00504 0.00046 -0.00065
Ge6 0.00006 -0.00051 0.00173
Br1 -0.00224 0.00085 -0.00025
Br2 0.00306 -0.00539 0.00180
Br3 0.01225 0.01260 -0.00017
Br4 0.00210 -0.00006 -0.00030
Br5 0.00119 -0.00021 0.00025
Br6 0.00028 -0.00037 -0.00025
Br7 0.00066 -0.00048 -0.00036
Br8 0.00047 0.00041 -0.00067
Br9 0.00151 -0.00158 0.00262
Br10 0.00312 -0.00083 0.00208
Br11 -0.00027 -0.00039 0.00158
Br12 -0.00021 -0.00064 0.00154
Br13 0.00011 0.00072 0.00035
Br14 -0.00033 0.00047 0.00075
Br15 0.00026 0.00002 -0.00092
Br16 0.00000 -0.00049 -0.00152
Br17 0.00993 0.00057 0.00396
Br18 0.00442 -0.00980 -0.00459
Br19 0.00567 0.00238 -0.00351
Br20 0.00659 -0.00275 0.00610
Br21 0.00013 0.00044 -0.00092
Br22 -0.00005 0.00013 -0.00027
Br23 0.00046 -0.00092 -0.00036
Br24 0.00098 0.00006 -0.00041
Br25 -0.00185 0.00030 -0.00110
Br26 0.00040 0.00001 -0.00096
Br27 0.00042 0.00024 0.00107
Br28 0.00052 0.00108 0.00049
Br29 0.00026 0.00030 0.00003
Br30 -0.00040 0.00028 0.00025
Br31 0.00038 -0.00087 -0.00143
Br32 0.00034 0.00041 -0.00145
Ba1 0.01427 -0.00313 -0.00495
Ba2 0.00968 0.00274 -0.00114
Ba3 -0.00700 0.00046 0.00199
Ba4 -0.05952 0.00264 -0.00212

Ba4 moved by -0.01500 0.00000 -0.00001
Ge1 -0.00254 0.00030 -0.00054
Ge2 -0.00162 0.00052 0.00018
Ge3 -0.00010 -0.00095 0.00141
Ge4 -0.00097 0.00067 -0.00069
Ge5 0.00551 -0.00035 0.00133
Ge6 0.00006 -0.00064 0.00134
Br1 0.00118 -0.00043 0.00130
Br2 -0.00499 0.00525 -0.00014
Br3 -0.01335 -0.01169 0.00147
Br4 -0.00341 -0.00033 0.00183
Br5 0.00021 -0.00037 -0.00058
Br6 -0.00014 -0.00025 -0.00004
Br7 0.00087 -0.00046 -0.00030
Br8 0.00052 0.00046 -0.00069
Br9 -0.00315 0.00012 -0.00306
Br10 -0.00188 0.00050 -0.00314
Br11 0.00000 -0.00096 0.00098
Br12 0.00002 -0.00008 0.00101
Br13 0.00015 0.00074 0.00044
Br14 -0.00039 0.00048 0.00085
Br15 0.00022 0.00011 -0.00088
Br16 -0.00002 -0.00056 -0.00143
Br17 -0.01022 0.00028 -0.00578
Br18 -0.00360 0.00871 0.00091
Br19 -0.00397 -0.00279 0.00277
Br20 -0.00467 0.00248 -0.00662
Br21 0.00125 0.00006 0.00002
Br22 0.00016 0.00031 -0.00036
Br23 0.00036 -0.00078 -0.00019
Br24 0.00075 -0.00005 -0.00026
Br25 0.00060 0.00077 0.00100
Br26 0.00055 0.00040 -0.00046
Br27 -0.00076 0.00123 0.00190
Br28 -0.00049 -0.00020 0.00176
Br29 0.00031 0.00030 0.00011
Br30 -0.00044 0.00028 0.00032
Br31 0.00036 -0.00079 -0.00126
Br32 0.00036 0.00040 -0.00138
Ba1 -0.01473 0.00223 0.00549
Ba2 -0.00936 -0.00263 0.00145
Ba3 0.00713 0.00060 -0.00211
Ba4 0.06023 -0.00288 0.00205

Ba4 moved by 0.00000 0.01500 0.00000
Ge1 -0.00192 0.00057 0.00023
Ge2 -0.00031 0.00011 0.00110
Ge3 -0.00009 -0.00095 0.00213
Ge4 -0.00205 0.00064 -0.00069
Ge5 0.00108 -0.00001 -0.00069
Ge6 0.00006 -0.00060 0.00207
Br1 -0.00070 -0.00118 -0.00048
Br2 -0.00493 0.00730 -0.00029
Br3 0.01197 0.01150 -0.00026
Br4 -0.00070 0.00246 0.00283
Br5 0.00101 -0.00020 0.00007
Br6 -0.00003 -0.00026 -0.00005
Br7 0.00076 -0.00075 -0.00060
Br8 0.00053 0.00085 -0.00117
Br9 -0.00063 -0.00074 0.00027
Br10 -0.00060 -0.00021 -0.00100
Br11 -0.00005 -0.00153 0.00034
Br12 -0.00016 0.00029 0.00077
Br13 0.00005 0.00073 0.00027
Br14 -0.00029 0.00048 0.00069
Br15 0.00023 -0.00004 -0.00105
Br16 -0.00004 -0.00042 -0.00159
Br17 0.00155 0.00334 -0.00019
Br18 -0.00656 0.02366 0.00863
Br19 0.00323 0.00458 -0.00416
Br20 -0.00150 0.00479 -0.00378
Br21 0.00138 -0.00009 0.00011
Br22 -0.00039 -0.00017 0.00000
Br23 0.00042 -0.00090 -0.00036
Br24 0.00090 -0.00002 -0.00032
Br25 0.00061 0.00140 0.00115
Br26 -0.00034 0.00100 0.00011
Br27 -0.00035 0.00105 0.00182
Br28 -0.00004 0.00042 0.00112
Br29 0.00022 0.00030 -0.00009
Br30 -0.00035 0.00028 0.00012
Br31 0.00040 -0.00093 -0.00147
Br32 0.00034 0.00051 -0.00158
Ba1 -0.00289 -0.00795 0.00324
Ba2 -0.00257 0.00885 -0.00043
Ba3 0.00016 0.01645 -0.00064
Ba4 0.00258 -0.07463 -0.00617

Ba4 moved by 0.00000 -0.01500 0.00000
Ge1 -0.00156 -0.00001 -0.00063
Ge2 -0.00019 0.00135 -0.00050
Ge3 -0.00011 -0.00096 0.00101
Ge4 -0.00161 0.00067 -0.00063
Ge5 -0.00059 0.00013 0.00138
Ge6 0.00005 -0.00055 0.00100
Br1 -0.00037 0.00162 0.00153
Br2 0.00270 -0.00700 0.00196
Br3 -0.01308 -0.01083 0.00155
Br4 -0.00063 -0.00278 -0.00115
Br5 0.00039 -0.00039 -0.00039
Br6 0.00017 -0.00036 -0.00024
Br7 0.00076 -0.00019 -0.00006
Br8 0.00046 0.00002 -0.00019
Br9 -0.00101 -0.00072 -0.00073
Br10 0.00182 -0.00013 0.00000
Br11 -0.00021 0.00019 0.00223
Br12 -0.00003 -0.00102 0.00180
Br13 0.00022 0.00073 0.00052
Br14 -0.00043 0.00047 0.00091
Br15 0.00024 0.00016 -0.00075
Br16 0.00002 -0.00063 -0.00136
Br17 -0.00084 -0.00237 -0.00128
Br18 0.00798 -0.02614 -0.01289
Br19 -0.00154 -0.00503 0.00347
Br20 0.00315 -0.00492 0.00299
Br21 0.00001 0.00059 -0.00102
Br22 0.00050 0.00061 -0.00063
Br23 0.00040 -0.00080 -0.00019
Br24 0.00084 0.00004 -0.00035
Br25 -0.00186 -0.00034 -0.00125
Br26 0.00129 -0.00060 -0.00153
Br27 0.00002 0.00041 0.00114
Br28 0.00006 0.00047 0.00111
Br29 0.00036 0.00030 0.00022
Br30 -0.00050 0.00028 0.00045
Br31 0.00034 -0.00073 -0.00122
Br32 0.00036 0.00030 -0.00125
Ba1 0.00248 0.00691 -0.00287
Ba2 0.00290 -0.00861 0.00074
Ba3 0.00003 -0.01539 0.00072
Ba4 -0.00299 0.07529 0.00638

Ba4 moved by -0.00233 -0.00138 0.01475
Ge1 -0.00183 0.00052 0.00347
Ge2 0.00060 0.00063 0.00084
Ge3 -0.00010 -0.00092 0.00530
Ge4 -0.00155 0.00083 0.00253
Ge5 -0.00476 -0.00021 0.00913
Ge6 0.00005 -0.00056 0.00524
Br1 -0.00028 0.00055 0.00176
Br2 -0.00053 -0.00061 0.00452
Br3 -0.00399 -0.00373 0.00412
Br4 -0.00168 0.00232 0.01343
Br5 0.00018 -0.00049 -0.00107
Br6 0.00039 -0.00039 -0.00097
Br7 0.00072 -0.00136 -0.00157
Br8 0.00052 0.00142 -0.00203
Br9 -0.00058 -0.00029 -0.00328
Br10 0.00698 -0.00069 0.00278
Br11 -0.00021 -0.00044 0.00123
Br12 -0.00022 -0.00053 0.00121
Br13 -0.00041 0.00069 -0.00048
Br14 0.00020 0.00050 -0.00012
Br15 0.00035 -0.00071 -0.00180
Br16 -0.00011 0.00018 -0.00244
Br17 0.00204 -0.00042 0.00557
Br18 -0.00192 0.00800 0.00631
Br19 -0.00386 -0.00535 0.00995
Br20 0.00614 -0.00329 0.00928
Br21 0.00102 -0.00006 -0.00039
Br22 0.00004 -0.00021 -0.00060
Br23 0.00038 -0.00125 -0.00098
Br24 0.00082 0.00040 -0.00111
Br25 -0.00129 0.00063 -0.00026
Br26 0.00049 0.00020 -0.00032
Br27 0.00052 -0.00058 -0.00014
Br28 0.00048 0.00178 -0.00044
Br29 -0.00025 0.00031 -0.00089
Br30 0.00010 0.00028 -0.00066
Br31 0.00047 -0.00153 -0.00235
Br32 0.00023 0.00113 -0.00232
Ba1 -0.00741 0.00364 -0.00347
Ba2 -0.00235 -0.00058 -0.00768
Ba3 0.00321 -0.00028 -0.00506
Ba4 0.00740 0.00046 -0.04621

Ba4 moved by 0.00233 0.00138 -0.01475
Ge1 -0.00164 0.00004 -0.00388
Ge2 -0.00109 0.00081 -0.00017
Ge3 -0.00011 -0.00099 -0.00217
Ge4 -0.00210 0.00048 -0.00386
Ge5 0.00531 0.00033 -0.00855
Ge6 0.00006 -0.00059 -0.00217
Br1 -0.00078 -0.00012 -0.00068
Br2 -0.00124 0.00018 -0.00281
Br3 0.00220 0.00388 -0.00276
Br4 0.00026 -0.00238 -0.01106
Br5 0.00122 -0.00010 0.00074
Br6 -0.00025 -0.00023 0.00068
Br7 0.00080 0.00042 0.00091
Br8 0.00048 -0.00055 0.00067
Br9 -0.00107 -0.00117 0.00287
Br10 -0.00598 0.00040 -0.00423
Br11 -0.00006 -0.00092 0.00132
Br12 0.00003 -0.00019 0.00133
Br13 0.00067 0.00076 0.00127
Br14 -0.00092 0.00045 0.00171
Br15 0.00013 0.00083 0.00000
Br16 0.00008 -0.00123 -0.00051
Br17 -0.00127 0.00139 -0.00704
Br18 0.00277 -0.00906 -0.00988
Br19 0.00540 0.00475 -0.01050
Br20 -0.00432 0.00308 -0.00999
Br21 0.00037 0.00057 -0.00050
Br22 0.00007 0.00064 -0.00002
Br23 0.00044 -0.00044 0.00044
Br24 0.00092 -0.00039 0.00044
Br25 0.00004 0.00044 0.00017
Br26 0.00046 0.00021 -0.00112
Br27 -0.00086 0.00205 0.00311
Br28 -0.00046 -0.00091 0.00269
Br29 0.00082 0.00029 0.00102
Br30 -0.00095 0.00028 0.00123
Br31 0.00027 -0.00013 -0.00034
Br32 0.00047 -0.00032 -0.00051
Ba1 0.00689 -0.00457 0.00380
Ba2 0.00267 0.00075 0.00796
Ba3 -0.00303 0.00134 0.00489
Ba4 -0.00670 -0.00011 0.04548
```

### The stretched cell

Its vectors, as rows in Å, are:

```
 8.2380  -0.0008  -0.0017
-0.0014   8.3267  -0.0028
-3.4771  -2.0548  21.9934
```

It returned this stress in GPa, positive in tension:

```
 0.1188   0.0000  -0.0014
 0.0000   0.1166  -0.0001
-0.0014  -0.0001   0.1202
```

So its pressure is -0.1170 GPa from the relaxed cell's -0.0015, at a volume +1.20% from it. The largest force left on an atom is 2.1 meV/Å. Its displaced cells returned these forces in eV/Å, with the shifts in Å:

```
at rest
Ge1 -0.00180 0.00027 -0.00026
Ge2 -0.00017 0.00072 0.00035
Ge3 -0.00015 -0.00095 0.00153
Ge4 -0.00188 0.00066 -0.00072
Ge5 0.00032 0.00007 0.00035
Ge6 0.00002 -0.00058 0.00150
Br1 -0.00051 0.00023 0.00062
Br2 -0.00089 -0.00017 0.00082
Br3 -0.00088 0.00008 0.00063
Br4 -0.00064 -0.00020 0.00087
Br5 0.00069 -0.00029 -0.00018
Br6 0.00014 -0.00029 -0.00011
Br7 0.00076 -0.00040 -0.00027
Br8 0.00050 0.00037 -0.00059
Br9 -0.00082 -0.00073 -0.00021
Br10 0.00053 -0.00014 -0.00055
Br11 -0.00010 -0.00076 0.00116
Br12 -0.00012 -0.00027 0.00121
Br13 0.00013 0.00073 0.00036
Br14 -0.00033 0.00047 0.00076
Br15 0.00022 0.00016 -0.00078
Br16 0.00000 -0.00063 -0.00139
Br17 0.00034 0.00049 -0.00085
Br18 0.00040 -0.00051 -0.00192
Br19 0.00092 -0.00014 -0.00043
Br20 0.00077 -0.00003 -0.00043
Br21 0.00070 0.00025 -0.00046
Br22 0.00013 0.00021 -0.00027
Br23 0.00040 -0.00077 -0.00018
Br24 0.00088 -0.00006 -0.00028
Br25 -0.00063 0.00053 -0.00004
Br26 0.00041 0.00019 -0.00076
Br27 -0.00015 0.00065 0.00140
Br28 -0.00002 0.00052 0.00101
Br29 0.00029 0.00030 0.00004
Br30 -0.00039 0.00028 0.00025
Br31 0.00034 -0.00075 -0.00125
Br32 0.00038 0.00033 -0.00133
Ba1 -0.00025 -0.00048 0.00014
Ba2 0.00019 0.00010 0.00021
Ba3 0.00005 0.00053 -0.00011
Ba4 0.00020 0.00005 0.00015

Ge1 moved by 0.01500 0.00000 0.00000
Ge1 -0.25326 0.00135 -0.00912
Ge2 -0.00019 0.00067 0.00025
Ge3 0.00232 -0.00081 0.00142
Ge4 0.00397 0.00031 -0.00034
Ge5 0.00033 0.00003 0.00021
Ge6 0.00191 -0.00046 0.00138
Br1 0.00083 0.00009 0.00025
Br2 -0.00108 -0.00019 0.00081
Br3 -0.00060 -0.00004 0.00078
Br4 -0.00571 -0.00116 0.00162
Br5 -0.00176 -0.00036 -0.00157
Br6 -0.00224 -0.00020 0.00100
Br7 0.01332 0.00383 0.00293
Br8 0.01307 0.00154 -0.00118
Br9 -0.00085 -0.00071 -0.00022
Br10 0.00053 -0.00013 -0.00052
Br11 -0.00011 -0.00075 0.00118
Br12 -0.00012 -0.00027 0.00122
Br13 -0.00057 0.00065 0.00057
Br14 -0.00111 0.00035 0.00061
Br15 -0.00005 0.00017 -0.00075
Br16 -0.00026 -0.00067 -0.00136
Br17 0.00043 0.00071 -0.00043
Br18 0.00011 -0.00062 -0.00214
Br19 0.00023 0.00059 0.00063
Br20 0.00140 -0.00083 -0.00225
Br21 0.11826 -0.00468 0.07386
Br22 0.11521 -0.00118 -0.06349
Br23 0.00004 -0.00069 -0.00024
Br24 0.00047 0.00015 -0.00045
Br25 -0.00058 0.00055 0.00001
Br26 0.00038 0.00020 -0.00073
Br27 -0.00015 0.00070 0.00145
Br28 -0.00002 0.00049 0.00106
Br29 -0.00008 0.00022 -0.00128
Br30 -0.00080 0.00022 0.00164
Br31 0.00011 -0.00073 -0.00120
Br32 0.00016 0.00030 -0.00131
Ba1 -0.00522 0.00058 -0.00577
Ba2 -0.00066 0.00030 0.00034
Ba3 0.00135 0.00059 0.00095
Ba4 0.00099 -0.00010 0.00020

Ge1 moved by -0.01500 0.00000 0.00000
Ge1 0.24983 -0.00114 0.01999
Ge2 -0.00016 0.00076 0.00044
Ge3 -0.00261 -0.00109 0.00163
Ge4 -0.00773 0.00100 -0.00116
Ge5 0.00031 0.00011 0.00049
Ge6 -0.00187 -0.00069 0.00164
Br1 -0.00185 0.00036 0.00101
Br2 -0.00071 -0.00015 0.00083
Br3 -0.00115 0.00019 0.00048
Br4 0.00442 0.00080 0.00003
Br5 0.00315 -0.00022 0.00121
Br6 0.00252 -0.00039 -0.00120
Br7 -0.01189 -0.00550 -0.00412
Br8 -0.01204 0.00011 -0.00065
Br9 -0.00079 -0.00075 -0.00021
Br10 0.00052 -0.00016 -0.00057
Br11 -0.00010 -0.00078 0.00114
Br12 -0.00011 -0.00028 0.00120
Br13 0.00083 0.00081 0.00015
Br14 0.00047 0.00059 0.00090
Br15 0.00048 0.00015 -0.00082
Br16 0.00026 -0.00059 -0.00142
Br17 0.00026 0.00027 -0.00126
Br18 0.00069 -0.00040 -0.00170
Br19 0.00161 -0.00086 -0.00148
Br20 0.00014 0.00078 0.00141
Br21 -0.12242 0.00554 -0.08005
Br22 -0.10947 0.00148 0.05825
Br23 0.00077 -0.00083 -0.00011
Br24 0.00129 -0.00031 -0.00011
Br25 -0.00068 0.00051 -0.00010
Br26 0.00044 0.00018 -0.00079
Br27 -0.00014 0.00059 0.00135
Br28 -0.00003 0.00056 0.00097
Br29 0.00067 0.00039 0.00136
Br30 0.00003 0.00034 -0.00114
Br31 0.00058 -0.00077 -0.00130
Br32 0.00060 0.00036 -0.00134
Ba1 0.00474 -0.00153 0.00602
Ba2 0.00104 -0.00011 0.00008
Ba3 -0.00126 0.00044 -0.00118
Ba4 -0.00059 0.00021 0.00012

Ge1 moved by 0.00000 0.01500 0.00000
Ge1 -0.00070 -0.25468 -0.00297
Ge2 -0.00020 0.00072 0.00037
Ge3 -0.00018 0.00099 0.00136
Ge4 -0.00155 0.00725 -0.00084
Ge5 0.00027 0.00007 0.00041
Ge6 0.00020 0.00192 0.00163
Br1 -0.00042 -0.00012 0.00118
Br2 -0.00100 -0.00003 0.00075
Br3 -0.00077 0.00017 0.00060
Br4 -0.00050 -0.00080 -0.00144
Br5 0.00067 -0.00077 -0.00020
Br6 -0.00017 -0.00043 0.00001
Br7 0.00533 0.11647 0.07340
Br8 0.00153 0.11517 -0.06881
Br9 -0.00082 -0.00073 -0.00023
Br10 0.00054 -0.00014 -0.00057
Br11 -0.00009 -0.00077 0.00116
Br12 -0.00008 -0.00027 0.00120
Br13 0.00004 -0.00228 0.00031
Br14 -0.00052 -0.00254 0.00088
Br15 0.00021 -0.00016 -0.00092
Br16 -0.00001 -0.00100 -0.00119
Br17 0.00032 0.00042 -0.00084
Br18 0.00044 -0.00054 -0.00193
Br19 0.00086 -0.00015 -0.00016
Br20 0.00060 -0.00005 -0.00030
Br21 -0.00337 0.01460 -0.00384
Br22 -0.00267 0.01308 0.00157
Br23 0.00038 -0.00351 -0.00157
Br24 0.00084 -0.00278 0.00114
Br25 -0.00064 0.00053 -0.00006
Br26 0.00041 0.00019 -0.00075
Br27 -0.00011 0.00064 0.00139
Br28 0.00000 0.00053 0.00100
Br29 0.00035 -0.00052 0.00015
Br30 -0.00036 -0.00055 0.00032
Br31 0.00030 -0.00050 -0.00060
Br32 0.00033 0.00073 -0.00212
Ba1 0.00028 -0.00055 0.00008
Ba2 0.00019 0.00009 0.00003
Ba3 -0.00013 -0.00004 0.00004
Ba4 0.00019 0.00033 0.00040

Ge1 moved by 0.00000 -0.01500 0.00000
Ge1 -0.00322 0.25571 -0.00916
Ge2 -0.00015 0.00072 0.00032
Ge3 -0.00011 -0.00289 0.00168
Ge4 -0.00222 -0.00594 -0.00053
Ge5 0.00036 0.00007 0.00030
Ge6 -0.00016 -0.00308 0.00142
Br1 -0.00060 0.00058 0.00009
Br2 -0.00078 -0.00031 0.00089
Br3 -0.00098 -0.00002 0.00066
Br4 -0.00078 0.00041 0.00318
Br5 0.00069 0.00018 -0.00018
Br6 0.00047 -0.00015 -0.00023
Br7 -0.00350 -0.11162 -0.06880
Br8 -0.00059 -0.12047 0.07283
Br9 -0.00082 -0.00073 -0.00020
Br10 0.00052 -0.00015 -0.00052
Br11 -0.00012 -0.00076 0.00116
Br12 -0.00015 -0.00028 0.00121
Br13 0.00018 0.00375 0.00038
Br14 -0.00010 0.00348 0.00059
Br15 0.00023 0.00048 -0.00065
Br16 0.00001 -0.00026 -0.00158
Br17 0.00037 0.00055 -0.00086
Br18 0.00037 -0.00048 -0.00191
Br19 0.00099 -0.00013 -0.00070
Br20 0.00094 -0.00002 -0.00056
Br21 0.00565 -0.01422 0.00360
Br22 0.00212 -0.01266 -0.00154
Br23 0.00042 0.00196 0.00120
Br24 0.00091 0.00266 -0.00172
Br25 -0.00063 0.00053 -0.00003
Br26 0.00041 0.00019 -0.00077
Br27 -0.00018 0.00066 0.00142
Br28 -0.00004 0.00052 0.00103
Br29 0.00023 0.00112 -0.00006
Br30 -0.00041 0.00111 0.00020
Br31 0.00039 -0.00100 -0.00190
Br32 0.00044 -0.00007 -0.00054
Ba1 -0.00077 -0.00042 0.00024
Ba2 0.00018 0.00011 0.00039
Ba3 0.00023 0.00110 -0.00028
Ba4 0.00022 -0.00023 -0.00010

Ge1 moved by -0.00233 -0.00138 0.01475
Ge1 0.02140 0.02747 -0.26756
Ge2 -0.00027 0.00066 0.00445
Ge3 -0.00049 -0.00114 0.00570
Ge4 -0.00241 0.00025 -0.00936
Ge5 0.00019 0.00013 0.00445
Ge6 -0.00038 -0.00081 0.00583
Br1 -0.00086 0.00213 0.00022
Br2 -0.00081 0.00024 -0.00047
Br3 -0.00105 0.00042 -0.00054
Br4 0.00074 0.00021 -0.00055
Br5 0.00117 -0.00033 0.00183
Br6 -0.00003 -0.00029 0.00213
Br7 0.00203 0.06217 0.06043
Br8 -0.00194 -0.08452 0.07153
Br9 -0.00090 -0.00085 -0.00079
Br10 0.00076 -0.00026 -0.00163
Br11 0.00002 -0.00177 -0.00004
Br12 -0.00029 0.00070 -0.00001
Br13 -0.00035 0.00093 0.00057
Br14 0.00047 0.00077 0.00101
Br15 0.00034 -0.00036 -0.00153
Br16 -0.00007 -0.00004 -0.00219
Br17 0.00037 0.00043 -0.00323
Br18 0.00028 -0.00085 -0.00403
Br19 0.00132 -0.00097 -0.00167
Br20 -0.00005 -0.00082 -0.00210
Br21 0.05682 -0.00430 0.05964
Br22 -0.07829 0.00021 0.06726
Br23 0.00051 0.00066 0.00236
Br24 0.00085 -0.00109 0.00208
Br25 -0.00071 0.00061 -0.00062
Br26 0.00066 0.00031 -0.00185
Br27 -0.00006 -0.00033 0.00021
Br28 -0.00014 0.00153 -0.00017
Br29 -0.00067 0.00031 -0.00118
Br30 0.00068 0.00037 -0.00136
Br31 0.00055 -0.00205 -0.00288
Br32 0.00029 0.00160 -0.00282
Ba1 -0.00041 -0.00167 0.00942
Ba2 0.00034 0.00013 0.00332
Ba3 -0.00002 -0.00026 0.00029
Ba4 0.00041 0.00047 0.00383

Ge1 moved by 0.00233 0.00138 -0.01475
Ge1 -0.02789 -0.02497 0.26733
Ge2 -0.00008 0.00077 -0.00376
Ge3 0.00020 -0.00077 -0.00267
Ge4 -0.00134 0.00106 0.00793
Ge5 0.00045 0.00001 -0.00374
Ge6 0.00039 -0.00035 -0.00279
Br1 -0.00016 -0.00169 0.00104
Br2 -0.00098 -0.00059 0.00211
Br3 -0.00069 -0.00027 0.00180
Br4 -0.00201 -0.00059 0.00224
Br5 0.00020 -0.00025 -0.00219
Br6 0.00031 -0.00030 -0.00234
Br7 -0.00025 -0.06074 -0.06028
Br8 0.00311 0.08120 -0.07095
Br9 -0.00074 -0.00061 0.00036
Br10 0.00029 -0.00003 0.00054
Br11 -0.00023 0.00024 0.00236
Br12 0.00006 -0.00125 0.00242
Br13 0.00061 0.00054 0.00015
Br14 -0.00111 0.00018 0.00050
Br15 0.00009 0.00069 -0.00004
Br16 0.00007 -0.00122 -0.00058
Br17 0.00032 0.00055 0.00153
Br18 0.00053 -0.00017 0.00019
Br19 0.00052 0.00070 0.00081
Br20 0.00160 0.00077 0.00125
Br21 -0.05739 0.00482 -0.06107
Br22 0.08297 0.00002 -0.06999
Br23 0.00029 -0.00218 -0.00273
Br24 0.00090 0.00095 -0.00265
Br25 -0.00055 0.00046 0.00053
Br26 0.00016 0.00006 0.00033
Br27 -0.00023 0.00162 0.00259
Br28 0.00010 -0.00048 0.00220
Br29 0.00126 0.00030 0.00127
Br30 -0.00146 0.00019 0.00187
Br31 0.00014 0.00055 0.00037
Br32 0.00048 -0.00093 0.00016
Ba1 -0.00005 0.00072 -0.00918
Ba2 0.00004 0.00007 -0.00290
Ba3 0.00011 0.00131 -0.00050
Ba4 -0.00001 -0.00036 -0.00351

Ge2 moved by 0.01500 0.00000 0.00000
Ge1 -0.00181 0.00025 -0.00035
Ge2 -0.25214 0.00077 -0.01983
Ge3 -0.00027 0.00089 0.00176
Ge4 -0.00187 0.00064 -0.00085
Ge5 0.00586 0.00043 0.00080
Ge6 -0.00009 0.00121 0.00105
Br1 -0.00042 0.00001 0.00103
Br2 -0.00026 0.00063 -0.00099
Br3 -0.00158 -0.00067 0.00172
Br4 -0.00093 -0.00009 0.00066
Br5 0.00067 -0.00030 -0.00019
Br6 0.00014 -0.00030 -0.00008
Br7 0.00076 -0.00039 -0.00024
Br8 0.00050 0.00038 -0.00059
Br9 -0.00321 -0.00074 -0.00164
Br10 -0.00179 -0.00030 0.00057
Br11 0.01286 -0.00352 -0.00109
Br12 0.01322 -0.00821 0.00756
Br13 0.00017 0.00050 0.00041
Br14 -0.00033 0.00028 0.00080
Br15 0.00040 -0.00023 -0.00141
Br16 0.00025 -0.00175 -0.00145
Br17 0.00165 0.00057 -0.00127
Br18 -0.00459 0.00052 -0.00115
Br19 0.00119 -0.00002 -0.00029
Br20 0.00059 -0.00001 -0.00044
Br21 0.00074 0.00024 -0.00041
Br22 0.00010 0.00020 -0.00024
Br23 0.00040 -0.00072 -0.00012
Br24 0.00088 -0.00009 -0.00025
Br25 0.12253 0.00776 0.07930
Br26 0.10953 0.00388 -0.05932
Br27 -0.00045 0.00048 0.00127
Br28 -0.00030 0.00056 0.00088
Br29 0.00033 0.00011 0.00006
Br30 -0.00038 0.00004 0.00026
Br31 0.00057 -0.00178 -0.00114
Br32 0.00058 -0.00009 -0.00062
Ba1 -0.00111 -0.00066 0.00028
Ba2 -0.00478 -0.00113 -0.00559
Ba3 0.00085 0.00067 -0.00007
Ba4 0.00153 0.00002 0.00123

Ge2 moved by -0.01500 0.00000 0.00000
Ge1 -0.00178 0.00029 -0.00016
Ge2 0.25158 0.00036 0.00923
Ge3 -0.00002 -0.00278 0.00131
Ge4 -0.00190 0.00068 -0.00058
Ge5 -0.00522 -0.00029 -0.00003
Ge6 0.00012 -0.00238 0.00196
Br1 -0.00060 0.00044 0.00021
Br2 -0.00153 -0.00096 0.00261
Br3 -0.00016 0.00083 -0.00047
Br4 -0.00035 -0.00032 0.00109
Br5 0.00072 -0.00028 -0.00018
Br6 0.00013 -0.00028 -0.00013
Br7 0.00076 -0.00041 -0.00030
Br8 0.00051 0.00037 -0.00060
Br9 0.00157 -0.00071 0.00120
Br10 0.00285 0.00001 -0.00168
Br11 -0.01314 0.00288 0.00404
Br12 -0.01330 0.00681 -0.00453
Br13 0.00009 0.00097 0.00032
Br14 -0.00032 0.00066 0.00072
Br15 0.00003 0.00055 -0.00016
Br16 -0.00026 0.00048 -0.00133
Br17 -0.00096 0.00040 -0.00044
Br18 0.00540 -0.00149 -0.00260
Br19 0.00064 -0.00025 -0.00057
Br20 0.00096 -0.00004 -0.00041
Br21 0.00065 0.00027 -0.00052
Br22 0.00016 0.00021 -0.00030
Br23 0.00040 -0.00082 -0.00024
Br24 0.00088 -0.00004 -0.00032
Br25 -0.11824 -0.00622 -0.07414
Br26 -0.11413 -0.00377 0.06249
Br27 0.00016 0.00079 0.00151
Br28 0.00026 0.00052 0.00114
Br29 0.00026 0.00050 0.00001
Br30 -0.00040 0.00052 0.00024
Br31 0.00012 0.00028 -0.00136
Br32 0.00018 0.00075 -0.00203
Ba1 0.00061 -0.00030 0.00002
Ba2 0.00513 0.00133 0.00605
Ba3 -0.00074 0.00041 -0.00016
Ba4 -0.00111 0.00006 -0.00092

Ge2 moved by 0.00000 0.01500 0.00000
Ge1 -0.00184 0.00027 -0.00032
Ge2 0.00025 -0.25574 0.00311
Ge3 0.00170 -0.00071 0.00008
Ge4 -0.00190 0.00065 -0.00072
Ge5 -0.00004 0.00743 0.00045
Ge6 0.00187 -0.00060 0.00290
Br1 -0.00049 0.00015 0.00062
Br2 -0.00072 -0.00019 0.00068
Br3 -0.00082 0.00005 0.00035
Br4 -0.00068 -0.00024 0.00089
Br5 0.00070 -0.00029 -0.00018
Br6 0.00013 -0.00029 -0.00008
Br7 0.00079 -0.00039 -0.00025
Br8 0.00053 0.00037 -0.00057
Br9 -0.00077 -0.00131 -0.00019
Br10 0.00084 -0.00035 -0.00068
Br11 -0.00257 0.11230 0.06789
Br12 -0.00661 0.11604 -0.07083
Br13 0.00026 0.00081 0.00078
Br14 -0.00057 0.00048 0.00079
Br15 -0.00101 0.00004 0.00019
Br16 -0.00178 -0.00052 0.00004
Br17 0.00027 0.00014 -0.00142
Br18 0.00002 -0.00100 0.00040
Br19 0.00082 -0.00003 -0.00040
Br20 0.00088 0.00011 -0.00037
Br21 0.00071 0.00026 -0.00045
Br22 0.00013 0.00021 -0.00026
Br23 0.00043 -0.00077 -0.00019
Br24 0.00090 -0.00007 -0.00029
Br25 0.00529 0.01496 0.00469
Br26 0.00563 0.01293 -0.00407
Br27 0.00016 -0.00236 -0.00029
Br28 0.00026 -0.00250 0.00267
Br29 0.00006 0.00028 0.00003
Br30 -0.00027 0.00031 -0.00014
Br31 -0.00148 -0.00056 -0.00266
Br32 -0.00084 0.00032 -0.00233
Ba1 -0.00026 -0.00049 0.00033
Ba2 -0.00043 -0.00002 0.00016
Ba3 0.00007 0.00082 -0.00036
Ba4 0.00040 -0.00053 0.00004

Ge2 moved by 0.00000 -0.01500 0.00000
Ge1 -0.00176 0.00027 -0.00020
Ge2 -0.00025 0.25755 0.00911
Ge3 -0.00199 -0.00116 0.00298
Ge4 -0.00187 0.00066 -0.00071
Ge5 0.00068 -0.00730 0.00020
Ge6 -0.00183 -0.00060 0.00010
Br1 -0.00053 0.00030 0.00063
Br2 -0.00107 -0.00017 0.00097
Br3 -0.00094 0.00010 0.00090
Br4 -0.00060 -0.00017 0.00087
Br5 0.00069 -0.00029 -0.00018
Br6 0.00014 -0.00030 -0.00013
Br7 0.00073 -0.00041 -0.00029
Br8 0.00048 0.00038 -0.00062
Br9 -0.00085 -0.00015 -0.00022
Br10 0.00019 0.00006 -0.00041
Br11 0.00264 -0.12002 -0.07073
Br12 0.00584 -0.11067 0.06813
Br13 0.00000 0.00066 -0.00005
Br14 -0.00008 0.00046 0.00073
Br15 0.00144 0.00027 -0.00176
Br16 0.00176 -0.00076 -0.00279
Br17 0.00042 0.00084 -0.00030
Br18 0.00078 -0.00001 -0.00423
Br19 0.00102 -0.00024 -0.00046
Br20 0.00066 -0.00017 -0.00049
Br21 0.00068 0.00025 -0.00048
Br22 0.00014 0.00020 -0.00028
Br23 0.00038 -0.00077 -0.00017
Br24 0.00085 -0.00006 -0.00028
Br25 -0.00744 -0.01406 -0.00545
Br26 -0.00401 -0.01249 0.00198
Br27 -0.00044 0.00366 0.00311
Br28 -0.00030 0.00354 -0.00063
Br29 0.00053 0.00032 0.00005
Br30 -0.00050 0.00025 0.00064
Br31 0.00218 -0.00092 0.00020
Br32 0.00161 0.00034 -0.00033
Ba1 -0.00023 -0.00047 -0.00004
Ba2 0.00081 0.00021 0.00023
Ba3 0.00003 0.00024 0.00013
Ba4 0.00001 0.00063 0.00028

Ge2 moved by -0.00233 -0.00138 0.01475
Ge1 -0.00189 0.00030 0.00385
Ge2 0.02626 0.02025 -0.26030
Ge3 0.00000 -0.00280 0.00590
Ge4 -0.00202 0.00063 0.00340
Ge5 -0.00010 -0.00078 -0.00774
Ge6 -0.00047 0.00070 0.00564
Br1 -0.00051 0.00030 -0.00174
Br2 -0.00175 0.00063 -0.00085
Br3 -0.00048 0.00092 -0.00056
Br4 -0.00074 0.00014 -0.00124
Br5 0.00060 -0.00019 -0.00076
Br6 0.00040 -0.00018 -0.00122
Br7 0.00071 -0.00118 -0.00146
Br8 0.00051 0.00118 -0.00178
Br9 -0.00047 -0.00049 0.00172
Br10 0.00042 -0.00017 0.00159
Br11 -0.00434 0.05845 0.05714
Br12 0.00379 -0.07842 0.06978
Br13 -0.00071 0.00048 -0.00101
Br14 0.00027 0.00037 -0.00017
Br15 -0.00009 -0.00029 -0.00144
Br16 -0.00061 0.00132 -0.00258
Br17 0.00000 -0.00133 -0.00114
Br18 0.00191 -0.00083 -0.00371
Br19 0.00076 -0.00051 -0.00159
Br20 0.00084 -0.00047 -0.00172
Br21 0.00059 0.00017 -0.00106
Br22 0.00039 0.00010 -0.00136
Br23 0.00041 -0.00159 -0.00138
Br24 0.00084 0.00071 -0.00147
Br25 0.05618 0.00367 0.05945
Br26 -0.08315 -0.00432 0.06969
Br27 -0.00063 0.00238 0.00400
Br28 0.00044 -0.00061 0.00329
Br29 -0.00026 0.00049 -0.00088
Br30 0.00042 0.00055 -0.00105
Br31 0.00123 -0.00235 -0.00214
Br32 0.00091 0.00092 -0.00196
Ba1 -0.00010 -0.00052 0.00322
Ba2 0.00009 0.00139 0.00951
Ba3 0.00026 0.00009 0.00359
Ba4 0.00011 0.00089 0.00055

Ge2 moved by 0.00233 0.00138 -0.01475
Ge1 -0.00171 0.00024 -0.00437
Ge2 -0.02336 -0.02079 0.26039
Ge3 -0.00029 0.00095 -0.00284
Ge4 -0.00175 0.00069 -0.00483
Ge5 0.00072 0.00093 0.00844
Ge6 0.00050 -0.00190 -0.00263
Br1 -0.00051 0.00016 0.00299
Br2 -0.00005 -0.00097 0.00248
Br3 -0.00126 -0.00077 0.00182
Br4 -0.00055 -0.00055 0.00299
Br5 0.00079 -0.00039 0.00039
Br6 -0.00012 -0.00041 0.00100
Br7 0.00081 0.00037 0.00092
Br8 0.00050 -0.00044 0.00060
Br9 -0.00115 -0.00097 -0.00216
Br10 0.00062 -0.00012 -0.00269
Br11 0.00406 -0.06203 -0.05529
Br12 -0.00452 0.08174 -0.06903
Br13 0.00097 0.00099 0.00173
Br14 -0.00092 0.00058 0.00168
Br15 0.00052 0.00060 -0.00014
Br16 0.00061 -0.00261 -0.00018
Br17 0.00069 0.00229 -0.00057
Br18 -0.00112 -0.00016 -0.00008
Br19 0.00108 0.00023 0.00073
Br20 0.00071 0.00041 0.00086
Br21 0.00080 0.00034 0.00013
Br22 -0.00012 0.00032 0.00082
Br23 0.00040 0.00005 0.00102
Br24 0.00091 -0.00084 0.00090
Br25 -0.05560 -0.00240 -0.05911
Br26 0.07949 0.00461 -0.06895
Br27 0.00035 -0.00110 -0.00119
Br28 -0.00047 0.00167 -0.00125
Br29 0.00085 0.00011 0.00095
Br30 -0.00120 0.00000 0.00154
Br31 -0.00054 0.00088 -0.00035
Br32 -0.00014 -0.00025 -0.00070
Ba1 -0.00040 -0.00044 -0.00293
Ba2 0.00025 -0.00119 -0.00905
Ba3 -0.00016 0.00098 -0.00382
Ba4 0.00030 -0.00080 -0.00025

Ge3 moved by 0.01500 0.00000 0.00000
Ge1 0.00067 0.00023 -0.00024
Ge2 -0.00030 0.00255 0.00064
Ge3 -0.25710 0.00026 0.00728
Ge4 0.00001 0.00015 -0.00079
Ge5 0.00032 0.00190 0.00006
Ge6 0.00562 -0.00053 0.00148
Br1 -0.00051 0.00022 0.00063
Br2 -0.00089 -0.00018 0.00082
Br3 -0.00088 0.00008 0.00063
Br4 -0.00052 -0.00019 0.00087
Br5 0.00036 -0.00022 -0.00033
Br6 -0.00016 -0.00025 0.00005
Br7 -0.00210 -0.00047 -0.00037
Br8 -0.00234 0.00031 -0.00051
Br9 -0.00083 -0.00098 -0.00021
Br10 0.00055 -0.00034 -0.00056
Br11 0.00007 -0.00117 0.00047
Br12 0.00014 -0.00135 0.00115
Br13 -0.00225 0.00065 -0.00101
Br14 -0.00271 0.00037 0.00214
Br15 0.01286 -0.00350 -0.00387
Br16 0.01257 -0.00337 0.00111
Br17 0.00035 0.00049 -0.00083
Br18 0.00041 -0.00050 -0.00195
Br19 0.00093 -0.00015 -0.00043
Br20 0.00077 -0.00002 -0.00042
Br21 0.00086 0.00026 0.00015
Br22 0.00032 0.00020 -0.00096
Br23 -0.00048 -0.00066 -0.00004
Br24 -0.00009 0.00008 -0.00042
Br25 -0.00060 0.00033 -0.00004
Br26 0.00042 -0.00005 -0.00076
Br27 0.00002 -0.00045 0.00149
Br28 0.00011 0.00010 0.00166
Br29 0.11453 0.00377 0.06913
Br30 0.11947 0.00252 -0.07393
Br31 0.00007 -0.00067 -0.00119
Br32 0.00012 0.00039 -0.00140
Ba1 -0.00021 -0.00050 0.00019
Ba2 0.00020 0.00010 0.00021
Ba3 0.00007 0.00053 -0.00008
Ba4 0.00020 0.00006 0.00015

Ge3 moved by -0.01500 0.00000 0.00000
Ge1 -0.00426 0.00030 -0.00031
Ge2 -0.00005 -0.00114 0.00005
Ge3 0.25682 -0.00206 0.00750
Ge4 -0.00377 0.00116 -0.00062
Ge5 0.00032 -0.00175 0.00064
Ge6 -0.00558 -0.00062 0.00146
Br1 -0.00051 0.00023 0.00062
Br2 -0.00089 -0.00017 0.00082
Br3 -0.00088 0.00007 0.00063
Br4 -0.00076 -0.00022 0.00088
Br5 0.00103 -0.00036 -0.00004
Br6 0.00044 -0.00033 -0.00026
Br7 0.00362 -0.00029 -0.00013
Br8 0.00335 0.00040 -0.00063
Br9 -0.00081 -0.00048 -0.00022
Br10 0.00051 0.00005 -0.00054
Br11 -0.00027 -0.00036 0.00185
Br12 -0.00037 0.00081 0.00126
Br13 0.00252 0.00081 0.00175
Br14 0.00205 0.00057 -0.00061
Br15 -0.01236 0.00292 0.00166
Br16 -0.01263 0.00300 -0.00454
Br17 0.00034 0.00049 -0.00087
Br18 0.00040 -0.00052 -0.00189
Br19 0.00092 -0.00012 -0.00043
Br20 0.00077 -0.00004 -0.00044
Br21 0.00053 0.00025 -0.00108
Br22 -0.00005 0.00021 0.00042
Br23 0.00128 -0.00087 -0.00034
Br24 0.00185 -0.00022 -0.00016
Br25 -0.00067 0.00074 -0.00005
Br26 0.00040 0.00043 -0.00075
Br27 -0.00032 0.00174 0.00131
Br28 -0.00015 0.00095 0.00037
Br29 -0.11983 -0.00339 -0.07427
Br30 -0.11436 -0.00183 0.06921
Br31 0.00062 -0.00081 -0.00130
Br32 0.00065 0.00024 -0.00125
Ba1 -0.00029 -0.00046 0.00009
Ba2 0.00018 0.00010 0.00022
Ba3 0.00003 0.00053 -0.00014
Ba4 0.00021 0.00004 0.00015

Ge3 moved by 0.00000 0.01500 0.00000
Ge1 -0.00165 0.00221 -0.00025
Ge2 0.00166 0.00092 -0.00125
Ge3 0.00105 -0.25967 -0.00483
Ge4 -0.00184 0.00314 -0.00073
Ge5 0.00212 0.00014 0.00190
Ge6 0.00000 0.00651 0.00164
Br1 -0.00051 0.00024 0.00061
Br2 -0.00088 -0.00019 0.00083
Br3 -0.00089 0.00008 0.00063
Br4 -0.00063 -0.00020 0.00090
Br5 0.00072 -0.00056 -0.00015
Br6 0.00012 -0.00054 -0.00009
Br7 0.00063 -0.00118 -0.00006
Br8 0.00041 -0.00042 -0.00074
Br9 -0.00080 -0.00066 0.00010
Br10 0.00033 -0.00013 -0.00057
Br11 -0.00134 -0.00091 0.00220
Br12 -0.00183 -0.00010 0.00253
Br13 0.00010 0.00017 0.00033
Br14 -0.00024 -0.00009 0.00073
Br15 -0.00213 0.12058 0.07170
Br16 -0.00202 0.11169 -0.06904
Br17 0.00039 0.00048 -0.00080
Br18 0.00044 -0.00053 -0.00196
Br19 0.00093 -0.00014 -0.00042
Br20 0.00076 -0.00003 -0.00043
Br21 0.00066 0.00001 -0.00047
Br22 0.00014 -0.00003 -0.00031
Br23 0.00042 -0.00116 -0.00154
Br24 0.00091 -0.00044 0.00118
Br25 -0.00083 0.00052 -0.00001
Br26 0.00044 0.00023 -0.00111
Br27 -0.00198 0.00083 -0.00012
Br28 -0.00120 0.00049 0.00003
Br29 0.00391 0.01249 0.00239
Br30 0.00112 0.01231 -0.00065
Br31 0.00060 -0.00369 -0.00295
Br32 0.00066 -0.00257 0.00032
Ba1 -0.00025 -0.00048 0.00013
Ba2 0.00024 0.00012 0.00022
Ba3 0.00005 0.00053 -0.00011
Ba4 0.00020 0.00005 0.00019

Ge3 moved by 0.00000 -0.01500 0.00000
Ge1 -0.00194 -0.00167 -0.00028
Ge2 -0.00201 0.00047 0.00195
Ge3 -0.00133 0.25753 -0.00380
Ge4 -0.00193 -0.00183 -0.00068
Ge5 -0.00149 0.00004 -0.00118
Ge6 0.00004 -0.00767 0.00142
Br1 -0.00051 0.00021 0.00064
Br2 -0.00090 -0.00016 0.00080
Br3 -0.00087 0.00007 0.00062
Br4 -0.00065 -0.00021 0.00085
Br5 0.00067 -0.00002 -0.00021
Br6 0.00015 -0.00004 -0.00013
Br7 0.00089 0.00039 -0.00047
Br8 0.00060 0.00116 -0.00044
Br9 -0.00084 -0.00080 -0.00053
Br10 0.00072 -0.00016 -0.00053
Br11 0.00114 -0.00061 0.00013
Br12 0.00162 -0.00044 -0.00015
Br13 0.00013 0.00129 0.00039
Br14 -0.00038 0.00103 0.00078
Br15 0.00232 -0.11400 -0.06806
Br16 0.00226 -0.11900 0.07144
Br17 0.00030 0.00050 -0.00090
Br18 0.00037 -0.00049 -0.00188
Br19 0.00091 -0.00013 -0.00044
Br20 0.00078 -0.00003 -0.00043
Br21 0.00073 0.00050 -0.00046
Br22 0.00013 0.00044 -0.00023
Br23 0.00038 -0.00038 0.00117
Br24 0.00085 0.00031 -0.00176
Br25 -0.00044 0.00055 -0.00008
Br26 0.00038 0.00015 -0.00041
Br27 0.00167 0.00045 0.00288
Br28 0.00115 0.00055 0.00200
Br29 -0.00242 -0.01180 -0.00165
Br30 -0.00280 -0.01179 0.00181
Br31 0.00009 0.00218 0.00044
Br32 0.00011 0.00323 -0.00299
Ba1 -0.00025 -0.00048 0.00016
Ba2 0.00014 0.00008 0.00021
Ba3 0.00005 0.00053 -0.00011
Ba4 0.00021 0.00005 0.00011

Ge3 moved by -0.00233 -0.00138 0.01475
Ge1 -0.00229 -0.00006 0.00388
Ge2 -0.00010 -0.00104 0.00472
Ge3 0.03771 0.02308 -0.25861
Ge4 -0.00230 0.00040 0.00361
Ge5 -0.00029 0.00158 0.00447
Ge6 -0.00083 -0.00132 -0.00616
Br1 -0.00056 0.00012 -0.00157
Br2 -0.00102 -0.00004 -0.00062
Br3 -0.00096 -0.00003 -0.00082
Br4 -0.00073 0.00002 -0.00157
Br5 0.00079 -0.00018 -0.00056
Br6 0.00029 -0.00017 -0.00102
Br7 0.00111 -0.00105 -0.00019
Br8 0.00099 0.00135 -0.00056
Br9 -0.00109 -0.00110 -0.00112
Br10 0.00073 -0.00039 -0.00153
Br11 -0.00040 -0.00146 0.00033
Br12 -0.00075 0.00178 -0.00019
Br13 0.00126 0.00092 0.00272
Br14 -0.00075 0.00043 0.00272
Br15 -0.00391 0.06148 0.05534
Br16 0.00081 -0.08370 0.06897
Br17 0.00026 0.00065 -0.00316
Br18 0.00035 -0.00068 -0.00420
Br19 0.00081 -0.00004 -0.00187
Br20 0.00066 -0.00017 -0.00187
Br21 0.00031 0.00021 -0.00151
Br22 0.00064 0.00010 -0.00172
Br23 0.00050 -0.00191 -0.00170
Br24 0.00106 0.00120 -0.00199
Br25 -0.00064 0.00078 -0.00050
Br26 0.00082 0.00056 -0.00215
Br27 0.00073 -0.00125 0.00036
Br28 0.00048 0.00127 0.00018
Br29 0.05352 0.00095 0.05455
Br30 -0.08876 -0.00264 0.07626
Br31 -0.00005 0.00074 0.00113
Br32 0.00080 -0.00058 0.00074
Ba1 -0.00004 0.00000 0.00390
Ba2 0.00036 -0.00038 0.00390
Ba3 0.00016 -0.00002 0.00353
Ba4 0.00035 0.00058 0.00387

Ge3 moved by 0.00233 0.00138 -0.01475
Ge1 -0.00130 0.00061 -0.00442
Ge2 -0.00024 0.00242 -0.00403
Ge3 -0.04171 -0.02292 0.26224
Ge4 -0.00146 0.00091 -0.00500
Ge5 0.00093 -0.00139 -0.00377
Ge6 0.00088 0.00016 0.00917
Br1 -0.00046 0.00033 0.00282
Br2 -0.00076 -0.00031 0.00226
Br3 -0.00079 0.00018 0.00207
Br4 -0.00055 -0.00043 0.00332
Br5 0.00059 -0.00041 0.00019
Br6 -0.00001 -0.00042 0.00079
Br7 0.00041 0.00026 -0.00034
Br8 0.00001 -0.00063 -0.00061
Br9 -0.00055 -0.00037 0.00070
Br10 0.00032 0.00010 0.00043
Br11 0.00020 -0.00005 0.00200
Br12 0.00052 -0.00230 0.00259
Br13 -0.00102 0.00055 -0.00199
Br14 0.00010 0.00051 -0.00119
Br15 0.00441 -0.05911 -0.05644
Br16 -0.00048 0.07848 -0.07006
Br17 0.00043 0.00033 0.00146
Br18 0.00045 -0.00034 0.00036
Br19 0.00104 -0.00023 0.00100
Br20 0.00088 0.00011 0.00101
Br21 0.00108 0.00030 0.00058
Br22 -0.00037 0.00031 0.00118
Br23 0.00031 0.00038 0.00132
Br24 0.00069 -0.00133 0.00141
Br25 -0.00062 0.00029 0.00042
Br26 0.00000 -0.00018 0.00063
Br27 -0.00102 0.00252 0.00243
Br28 -0.00052 -0.00023 0.00186
Br29 -0.05456 -0.00047 -0.05475
Br30 0.09293 0.00317 -0.07819
Br31 0.00073 -0.00222 -0.00364
Br32 -0.00004 0.00122 -0.00340
Ba1 -0.00046 -0.00095 -0.00362
Ba2 0.00002 0.00058 -0.00347
Ba3 -0.00006 0.00108 -0.00375
Ba4 0.00006 -0.00048 -0.00357

Ge4 moved by 0.01500 0.00000 0.00000
Ge1 0.00405 0.00061 0.00013
Ge2 -0.00016 0.00070 0.00021
Ge3 0.00174 -0.00091 0.00141
Ge4 -0.25342 -0.00048 -0.00960
Ge5 0.00031 0.00005 0.00025
Ge6 0.00248 -0.00065 0.00139
Br1 -0.00559 0.00118 0.00137
Br2 -0.00061 -0.00006 0.00097
Br3 -0.00106 0.00010 0.00062
Br4 0.00070 -0.00006 0.00051
Br5 0.11832 0.00442 0.07417
Br6 0.11525 0.00070 -0.06333
Br7 0.00035 -0.00063 -0.00044
Br8 0.00014 0.00028 -0.00065
Br9 -0.00077 -0.00074 -0.00016
Br10 0.00050 -0.00015 -0.00052
Br11 -0.00011 -0.00071 0.00122
Br12 -0.00011 -0.00031 0.00125
Br13 -0.00025 0.00074 -0.00095
Br14 -0.00074 0.00045 0.00216
Br15 -0.00001 0.00018 -0.00075
Br16 -0.00023 -0.00067 -0.00136
Br17 0.00006 0.00060 -0.00107
Br18 0.00049 -0.00073 -0.00151
Br19 0.00156 0.00066 -0.00225
Br20 0.00008 -0.00075 0.00063
Br21 -0.00176 0.00033 -0.00185
Br22 -0.00225 0.00012 0.00084
Br23 0.01297 -0.00153 -0.00040
Br24 0.01341 -0.00387 0.00253
Br25 -0.00066 0.00052 -0.00005
Br26 0.00042 0.00018 -0.00073
Br27 -0.00015 0.00067 0.00142
Br28 -0.00002 0.00053 0.00102
Br29 -0.00041 0.00028 0.00025
Br30 -0.00116 0.00031 0.00009
Br31 0.00008 -0.00073 -0.00122
Br32 0.00013 0.00030 -0.00129
Ba1 0.00105 -0.00054 0.00121
Ba2 0.00098 0.00025 0.00026
Ba3 -0.00491 -0.00051 -0.00603
Ba4 -0.00064 -0.00016 0.00027

Ge4 moved by -0.01500 0.00000 0.00000
Ge1 -0.00765 -0.00007 -0.00070
Ge2 -0.00019 0.00073 0.00048
Ge3 -0.00203 -0.00100 0.00167
Ge4 0.24982 0.00212 0.01955
Ge5 0.00033 0.00009 0.00045
Ge6 -0.00244 -0.00050 0.00160
Br1 0.00457 -0.00078 -0.00022
Br2 -0.00117 -0.00029 0.00067
Br3 -0.00069 0.00005 0.00063
Br4 -0.00199 -0.00034 0.00126
Br5 -0.12249 -0.00535 -0.07980
Br6 -0.10951 -0.00120 0.05842
Br7 0.00117 -0.00015 -0.00009
Br8 0.00087 0.00044 -0.00052
Br9 -0.00087 -0.00071 -0.00027
Br10 0.00056 -0.00014 -0.00058
Br11 -0.00010 -0.00082 0.00111
Br12 -0.00012 -0.00024 0.00117
Br13 0.00051 0.00072 0.00168
Br14 0.00009 0.00049 -0.00063
Br15 0.00044 0.00015 -0.00082
Br16 0.00023 -0.00059 -0.00142
Br17 0.00064 0.00037 -0.00063
Br18 0.00032 -0.00029 -0.00233
Br19 0.00029 -0.00095 0.00141
Br20 0.00145 0.00069 -0.00148
Br21 0.00315 0.00018 0.00093
Br22 0.00251 0.00029 -0.00136
Br23 -0.01215 -0.00091 -0.00061
Br24 -0.01175 0.00461 -0.00375
Br25 -0.00060 0.00054 -0.00004
Br26 0.00041 0.00020 -0.00079
Br27 -0.00014 0.00063 0.00138
Br28 -0.00002 0.00052 0.00101
Br29 0.00099 0.00032 -0.00018
Br30 0.00040 0.00025 0.00039
Br31 0.00060 -0.00078 -0.00128
Br32 0.00064 0.00035 -0.00136
Ba1 -0.00156 -0.00039 -0.00093
Ba2 -0.00060 -0.00007 0.00018
Ba3 0.00503 0.00157 0.00577
Ba4 0.00105 0.00026 0.00002

Ge4 moved by 0.00000 0.01500 0.00000
Ge1 -0.00214 0.00686 -0.00007
Ge2 -0.00019 0.00071 0.00031
Ge3 -0.00065 0.00153 0.00145
Ge4 -0.00331 -0.25478 -0.00940
Ge5 0.00028 0.00007 0.00031
Ge6 0.00042 0.00136 0.00165
Br1 -0.00061 -0.00040 0.00293
Br2 -0.00100 -0.00008 0.00085
Br3 -0.00076 0.00022 0.00070
Br4 -0.00074 -0.00056 0.00034
Br5 0.00534 0.01415 0.00364
Br6 0.00177 0.01258 -0.00116
Br7 0.00079 -0.00313 -0.00170
Br8 0.00052 -0.00236 0.00079
Br9 -0.00081 -0.00073 -0.00021
Br10 0.00053 -0.00014 -0.00055
Br11 -0.00007 -0.00075 0.00117
Br12 -0.00010 -0.00029 0.00121
Br13 -0.00002 -0.00009 0.00017
Br14 -0.00043 -0.00036 0.00081
Br15 0.00028 0.00057 0.00001
Br16 0.00007 -0.00038 -0.00204
Br17 0.00031 0.00046 -0.00083
Br18 0.00043 -0.00057 -0.00193
Br19 0.00109 -0.00015 -0.00055
Br20 0.00084 -0.00004 -0.00070
Br21 0.00069 -0.00022 -0.00047
Br22 0.00046 0.00007 -0.00039
Br23 -0.00028 0.12020 0.07313
Br24 -0.00300 0.11106 -0.06889
Br25 -0.00063 0.00053 -0.00004
Br26 0.00040 0.00019 -0.00073
Br27 -0.00013 0.00065 0.00142
Br28 0.00002 0.00051 0.00103
Br29 0.00032 -0.00271 -0.00019
Br30 -0.00017 -0.00273 0.00031
Br31 0.00029 -0.00112 -0.00145
Br32 0.00033 0.00001 -0.00119
Ba1 -0.00007 -0.00104 -0.00003
Ba2 0.00020 0.00038 -0.00004
Ba3 -0.00046 0.00048 0.00000
Ba4 0.00020 0.00004 0.00032

Ge4 moved by 0.00000 -0.01500 0.00000
Ge1 -0.00145 -0.00633 -0.00038
Ge2 -0.00016 0.00072 0.00038
Ge3 0.00036 -0.00343 0.00166
Ge4 -0.00078 0.25558 -0.00365
Ge5 0.00036 0.00007 0.00040
Ge6 -0.00039 -0.00251 0.00133
Br1 -0.00040 0.00084 -0.00169
Br2 -0.00079 -0.00027 0.00080
Br3 -0.00099 -0.00007 0.00056
Br4 -0.00055 0.00015 0.00143
Br5 -0.00305 -0.01461 -0.00332
Br6 -0.00231 -0.01318 0.00152
Br7 0.00074 0.00232 0.00115
Br8 0.00049 0.00311 -0.00198
Br9 -0.00083 -0.00073 -0.00022
Br10 0.00053 -0.00014 -0.00055
Br11 -0.00014 -0.00077 0.00116
Br12 -0.00013 -0.00026 0.00121
Br13 0.00027 0.00155 0.00058
Br14 -0.00022 0.00130 0.00073
Br15 0.00015 -0.00025 -0.00158
Br16 -0.00007 -0.00088 -0.00074
Br17 0.00038 0.00052 -0.00086
Br18 0.00038 -0.00044 -0.00191
Br19 0.00075 -0.00011 -0.00031
Br20 0.00070 -0.00001 -0.00016
Br21 0.00068 0.00073 -0.00047
Br22 -0.00017 0.00034 -0.00016
Br23 0.00104 -0.11570 -0.06829
Br24 0.00503 -0.11684 0.07347
Br25 -0.00064 0.00053 -0.00005
Br26 0.00042 0.00018 -0.00079
Br27 -0.00016 0.00064 0.00138
Br28 -0.00006 0.00053 0.00100
Br29 0.00023 0.00332 0.00022
Br30 -0.00057 0.00329 0.00014
Br31 0.00039 -0.00038 -0.00105
Br32 0.00044 0.00064 -0.00146
Ba1 -0.00043 0.00009 0.00030
Ba2 0.00017 -0.00018 0.00047
Ba3 0.00056 0.00060 -0.00019
Ba4 0.00021 0.00006 -0.00002

Ge4 moved by -0.00233 -0.00138 0.01475
Ge1 -0.00227 -0.00055 -0.00893
Ge2 -0.00031 0.00071 0.00446
Ge3 -0.00049 -0.00121 0.00587
Ge4 0.02142 0.02254 -0.26749
Ge5 0.00023 0.00007 0.00444
Ge6 -0.00039 -0.00077 0.00564
Br1 0.00090 -0.00007 -0.00122
Br2 -0.00106 -0.00054 -0.00034
Br3 -0.00081 -0.00037 -0.00068
Br4 -0.00097 -0.00205 0.00057
Br5 0.05607 0.00140 0.05927
Br6 -0.07869 -0.00247 0.06769
Br7 0.00076 0.00113 0.00236
Br8 0.00058 -0.00055 0.00169
Br9 -0.00092 -0.00084 -0.00081
Br10 0.00074 -0.00024 -0.00161
Br11 0.00002 -0.00179 -0.00008
Br12 -0.00029 0.00069 0.00003
Br13 -0.00082 0.00090 -0.00082
Br14 0.00077 0.00053 -0.00085
Br15 0.00039 -0.00119 -0.00242
Br16 -0.00012 0.00064 -0.00291
Br17 0.00026 0.00084 -0.00298
Br18 0.00039 -0.00044 -0.00428
Br19 0.00007 0.00066 -0.00207
Br20 0.00116 0.00081 -0.00162
Br21 0.00117 0.00037 0.00155
Br22 -0.00009 0.00023 0.00199
Br23 -0.00152 0.06134 0.05809
Br24 0.00260 -0.08467 0.07433
Br25 -0.00070 0.00061 -0.00060
Br26 0.00067 0.00032 -0.00188
Br27 -0.00005 -0.00032 0.00024
Br28 -0.00013 0.00154 -0.00020
Br29 -0.00018 0.00062 0.00028
Br30 0.00038 0.00062 0.00051
Br31 0.00049 -0.00126 -0.00201
Br32 0.00034 0.00091 -0.00210
Ba1 -0.00034 0.00043 0.00057
Ba2 0.00040 -0.00036 0.00393
Ba3 -0.00003 0.00174 0.00914
Ba4 0.00035 0.00004 0.00324

Ge4 moved by 0.00233 0.00138 -0.01475
Ge1 -0.00131 0.00107 0.00842
Ge2 -0.00004 0.00072 -0.00377
Ge3 0.00018 -0.00070 -0.00277
Ge4 -0.02831 -0.01896 0.26625
Ge5 0.00041 0.00007 -0.00374
Ge6 0.00042 -0.00039 -0.00267
Br1 -0.00190 0.00050 0.00241
Br2 -0.00072 0.00019 0.00198
Br3 -0.00095 0.00052 0.00194
Br4 -0.00031 0.00165 0.00119
Br5 -0.05655 -0.00216 -0.06009
Br6 0.08339 0.00184 -0.07010
Br7 0.00076 -0.00191 -0.00290
Br8 0.00042 0.00128 -0.00289
Br9 -0.00072 -0.00062 0.00039
Br10 0.00031 -0.00005 0.00051
Br11 -0.00023 0.00026 0.00240
Br12 0.00006 -0.00124 0.00238
Br13 0.00108 0.00056 0.00156
Br14 -0.00142 0.00041 0.00238
Br15 0.00005 0.00151 0.00084
Br16 0.00012 -0.00190 0.00013
Br17 0.00043 0.00014 0.00128
Br18 0.00042 -0.00058 0.00044
Br19 0.00178 -0.00094 0.00122
Br20 0.00038 -0.00087 0.00077
Br21 0.00020 0.00014 -0.00247
Br22 0.00037 0.00018 -0.00252
Br23 0.00247 -0.06076 -0.05791
Br24 -0.00048 0.08040 -0.07294
Br25 -0.00056 0.00045 0.00051
Br26 0.00014 0.00006 0.00036
Br27 -0.00024 0.00161 0.00256
Br28 0.00009 -0.00049 0.00223
Br29 0.00076 -0.00002 -0.00022
Br30 -0.00113 -0.00006 -0.00002
Br31 0.00020 -0.00024 -0.00049
Br32 0.00042 -0.00026 -0.00055
Ba1 -0.00016 -0.00137 -0.00028
Ba2 -0.00002 0.00055 -0.00349
Ba3 0.00016 -0.00068 -0.00940
Ba4 0.00006 0.00007 -0.00294

Ge5 moved by 0.01500 0.00000 0.00000
Ge1 -0.00179 0.00022 -0.00039
Ge2 0.00536 0.00036 0.00080
Ge3 -0.00014 0.00085 0.00108
Ge4 -0.00190 0.00061 -0.00081
Ge5 -0.25162 0.00254 -0.01982
Ge6 0.00005 0.00126 0.00172
Br1 -0.00080 0.00010 0.00039
Br2 -0.00155 0.00053 0.00182
Br3 -0.00025 -0.00076 -0.00126
Br4 -0.00056 0.00002 0.00128
Br5 0.00074 -0.00027 -0.00013
Br6 0.00011 -0.00028 -0.00008
Br7 0.00077 -0.00036 -0.00021
Br8 0.00051 0.00034 -0.00056
Br9 0.12218 -0.00300 0.07952
Br10 0.11042 0.00077 -0.05887
Br11 -0.00037 -0.00062 0.00117
Br12 -0.00042 0.00006 0.00093
Br13 0.00015 0.00054 0.00038
Br14 -0.00031 0.00023 0.00073
Br15 0.00037 -0.00085 -0.00073
Br16 0.00013 -0.00102 -0.00062
Br17 -0.00475 -0.00048 0.00006
Br18 0.00177 -0.00069 -0.00226
Br19 0.00074 -0.00017 -0.00043
Br20 0.00104 -0.00015 -0.00027
Br21 0.00067 0.00027 -0.00047
Br22 0.00014 0.00022 -0.00024
Br23 0.00040 -0.00076 -0.00016
Br24 0.00088 -0.00006 -0.00028
Br25 -0.00301 0.00040 -0.00148
Br26 -0.00189 0.00020 0.00037
Br27 0.01269 0.00260 0.00230
Br28 0.01297 -0.00219 0.00371
Br29 0.00035 0.00007 0.00011
Br30 -0.00041 0.00009 0.00029
Br31 0.00043 -0.00112 -0.00194
Br32 0.00052 -0.00076 -0.00133
Ba1 0.00054 -0.00068 0.00017
Ba2 0.00147 0.00024 0.00125
Ba3 -0.00079 0.00077 0.00002
Ba4 -0.00481 0.00091 -0.00577

Ge5 moved by -0.01500 0.00000 0.00000
Ge1 -0.00181 0.00031 -0.00012
Ge2 -0.00571 0.00107 -0.00005
Ge3 -0.00015 -0.00276 0.00199
Ge4 -0.00187 0.00070 -0.00062
Ge5 0.25213 -0.00215 0.00918
Ge6 -0.00001 -0.00241 0.00129
Br1 -0.00022 0.00035 0.00085
Br2 -0.00022 -0.00088 -0.00019
Br3 -0.00150 0.00090 0.00249
Br4 -0.00072 -0.00043 0.00046
Br5 0.00065 -0.00031 -0.00024
Br6 0.00017 -0.00030 -0.00014
Br7 0.00076 -0.00045 -0.00032
Br8 0.00050 0.00040 -0.00063
Br9 -0.11828 0.00139 -0.07467
Br10 -0.11485 -0.00109 0.06246
Br11 0.00016 -0.00094 0.00114
Br12 0.00019 -0.00059 0.00147
Br13 0.00012 0.00092 0.00035
Br14 -0.00034 0.00071 0.00078
Br15 0.00007 0.00118 -0.00084
Br16 -0.00012 -0.00024 -0.00216
Br17 0.00544 0.00141 -0.00166
Br18 -0.00096 -0.00032 -0.00159
Br19 0.00111 -0.00011 -0.00043
Br20 0.00049 0.00008 -0.00059
Br21 0.00072 0.00024 -0.00046
Br22 0.00013 0.00019 -0.00030
Br23 0.00040 -0.00078 -0.00020
Br24 0.00088 -0.00007 -0.00029
Br25 0.00174 0.00067 0.00138
Br26 0.00271 0.00017 -0.00191
Br27 -0.01295 -0.00041 0.00116
Br28 -0.01298 0.00234 -0.00105
Br29 0.00024 0.00054 -0.00004
Br30 -0.00037 0.00047 0.00020
Br31 0.00025 -0.00038 -0.00056
Br32 0.00025 0.00141 -0.00132
Ba1 -0.00104 -0.00029 0.00010
Ba2 -0.00108 -0.00002 -0.00081
Ba3 0.00089 0.00030 -0.00023
Ba4 0.00520 -0.00082 0.00612

Ge5 moved by 0.00000 0.01500 0.00000
Ge1 -0.00184 0.00027 -0.00020
Ge2 0.00019 0.00808 0.00019
Ge3 0.00168 -0.00092 0.00333
Ge4 -0.00190 0.00066 -0.00072
Ge5 0.00285 -0.25752 0.00827
Ge6 0.00184 -0.00074 -0.00026
Br1 -0.00048 0.00020 0.00061
Br2 -0.00096 -0.00019 0.00109
Br3 -0.00104 0.00004 0.00073
Br4 -0.00067 -0.00026 0.00089
Br5 0.00070 -0.00029 -0.00019
Br6 0.00013 -0.00029 -0.00009
Br7 0.00079 -0.00041 -0.00028
Br8 0.00053 0.00038 -0.00060
Br9 -0.00283 0.01327 -0.00211
Br10 0.00074 0.01273 -0.00059
Br11 0.00015 -0.00379 -0.00048
Br12 0.00012 -0.00330 0.00292
Br13 -0.00003 0.00076 0.00043
Br14 -0.00029 0.00056 0.00045
Br15 -0.00150 0.00038 -0.00222
Br16 -0.00124 -0.00071 -0.00250
Br17 0.00019 -0.00019 -0.00312
Br18 0.00052 -0.00087 -0.00137
Br19 0.00080 0.00001 -0.00051
Br20 0.00088 0.00006 -0.00044
Br21 0.00069 0.00026 -0.00048
Br22 0.00015 0.00021 -0.00030
Br23 0.00043 -0.00077 -0.00019
Br24 0.00090 -0.00007 -0.00028
Br25 -0.00063 -0.00003 -0.00003
Br26 0.00010 -0.00004 -0.00066
Br27 0.00211 0.11184 0.06885
Br28 -0.00099 0.12027 -0.07105
Br29 0.00032 0.00036 0.00032
Br30 -0.00055 0.00028 0.00018
Br31 -0.00089 -0.00071 -0.00012
Br32 -0.00139 0.00059 0.00013
Ba1 -0.00026 -0.00021 0.00038
Ba2 0.00001 -0.00045 0.00038
Ba3 0.00005 0.00053 -0.00030
Ba4 0.00061 0.00000 -0.00005

Ge5 moved by 0.00000 -0.01500 0.00000
Ge1 -0.00176 0.00027 -0.00032
Ge2 -0.00054 -0.00665 0.00044
Ge3 -0.00197 -0.00102 -0.00027
Ge4 -0.00187 0.00065 -0.00072
Ge5 -0.00188 0.25731 0.00404
Ge6 -0.00181 -0.00038 0.00326
Br1 -0.00054 0.00026 0.00063
Br2 -0.00082 -0.00015 0.00055
Br3 -0.00071 0.00012 0.00053
Br4 -0.00062 -0.00014 0.00086
Br5 0.00069 -0.00029 -0.00018
Br6 0.00014 -0.00030 -0.00013
Br7 0.00073 -0.00039 -0.00025
Br8 0.00048 0.00036 -0.00058
Br9 0.00027 -0.01466 0.00098
Br10 0.00112 -0.01299 -0.00108
Br11 -0.00036 0.00226 0.00282
Br12 -0.00035 0.00274 -0.00050
Br13 0.00029 0.00070 0.00030
Br14 -0.00036 0.00037 0.00106
Br15 0.00195 -0.00005 0.00069
Br16 0.00125 -0.00055 -0.00029
Br17 0.00049 0.00115 0.00143
Br18 0.00029 -0.00016 -0.00249
Br19 0.00104 -0.00028 -0.00035
Br20 0.00066 -0.00013 -0.00042
Br21 0.00070 0.00025 -0.00045
Br22 0.00012 0.00020 -0.00024
Br23 0.00038 -0.00077 -0.00018
Br24 0.00085 -0.00006 -0.00028
Br25 -0.00061 0.00109 -0.00005
Br26 0.00070 0.00041 -0.00086
Br27 -0.00248 -0.11652 -0.07120
Br28 0.00079 -0.11299 0.06791
Br29 0.00027 0.00025 -0.00025
Br30 -0.00023 0.00028 0.00032
Br31 0.00158 -0.00080 -0.00238
Br32 0.00213 0.00005 -0.00275
Ba1 -0.00024 -0.00075 -0.00010
Ba2 0.00037 0.00065 0.00007
Ba3 0.00005 0.00053 0.00008
Ba4 -0.00021 0.00011 0.00032

Ge5 moved by -0.00233 -0.00138 0.01475
Ge1 -0.00193 0.00033 0.00384
Ge2 -0.00067 0.00022 -0.00773
Ge3 -0.00060 0.00026 0.00566
Ge4 -0.00198 0.00062 0.00337
Ge5 0.02644 0.02444 -0.26101
Ge6 0.00019 -0.00246 0.00589
Br1 -0.00061 -0.00011 -0.00148
Br2 -0.00048 -0.00101 -0.00041
Br3 -0.00171 -0.00071 -0.00100
Br4 -0.00063 -0.00027 -0.00148
Br5 0.00059 -0.00020 -0.00078
Br6 0.00039 -0.00019 -0.00120
Br7 0.00072 -0.00117 -0.00147
Br8 0.00052 0.00118 -0.00177
Br9 0.05717 -0.00350 0.06044
Br10 -0.08234 -0.00181 0.06895
Br11 -0.00045 0.00092 0.00374
Br12 0.00026 -0.00149 0.00355
Br13 -0.00042 0.00088 -0.00054
Br14 0.00049 0.00076 -0.00055
Br15 0.00104 -0.00146 -0.00179
Br16 0.00053 0.00004 -0.00209
Br17 0.00164 0.00085 -0.00220
Br18 0.00006 0.00143 -0.00240
Br19 0.00101 0.00028 -0.00172
Br20 0.00058 0.00031 -0.00159
Br21 0.00060 0.00016 -0.00104
Br22 0.00040 0.00008 -0.00138
Br23 0.00040 -0.00158 -0.00135
Br24 0.00083 0.00070 -0.00148
Br25 -0.00030 0.00058 0.00186
Br26 0.00034 0.00015 0.00138
Br27 -0.00146 0.06008 0.05886
Br28 -0.00030 -0.07834 0.06840
Br29 -0.00051 0.00012 -0.00128
Br30 0.00018 0.00017 -0.00065
Br31 -0.00006 -0.00125 -0.00191
Br32 -0.00024 0.00228 -0.00255
Ba1 -0.00004 -0.00006 0.00378
Ba2 0.00015 -0.00072 0.00061
Ba3 0.00019 0.00054 0.00300
Ba4 0.00001 -0.00107 0.00948

Ge5 moved by 0.00233 0.00138 -0.01475
Ge1 -0.00166 0.00021 -0.00435
Ge2 0.00030 0.00122 0.00841
Ge3 0.00031 -0.00220 -0.00259
Ge4 -0.00179 0.00069 -0.00480
Ge5 -0.02286 -0.02614 0.26108
Ge6 -0.00015 0.00137 -0.00289
Br1 -0.00041 0.00056 0.00273
Br2 -0.00130 0.00066 0.00205
Br3 -0.00005 0.00086 0.00224
Br4 -0.00065 -0.00014 0.00323
Br5 0.00080 -0.00038 0.00041
Br6 -0.00011 -0.00040 0.00098
Br7 0.00080 0.00037 0.00093
Br8 0.00049 -0.00044 0.00058
Br9 -0.05685 0.00208 -0.06036
Br10 0.07898 0.00160 -0.06788
Br11 0.00025 -0.00247 -0.00141
Br12 -0.00049 0.00095 -0.00113
Br13 0.00068 0.00058 0.00127
Br14 -0.00114 0.00017 0.00206
Br15 -0.00061 0.00180 0.00023
Br16 -0.00053 -0.00128 -0.00070
Br17 -0.00097 0.00010 0.00056
Br18 0.00074 -0.00244 -0.00146
Br19 0.00084 -0.00055 0.00086
Br20 0.00096 -0.00037 0.00073
Br21 0.00079 0.00035 0.00011
Br22 -0.00013 0.00033 0.00083
Br23 0.00040 0.00004 0.00099
Br24 0.00092 -0.00083 0.00092
Br25 -0.00094 0.00049 -0.00196
Br26 0.00047 0.00022 -0.00291
Br27 0.00100 -0.06090 -0.05661
Br28 -0.00002 0.08324 -0.06793
Br29 0.00109 0.00049 0.00135
Br30 -0.00095 0.00039 0.00114
Br31 0.00074 -0.00027 -0.00060
Br32 0.00100 -0.00166 -0.00009
Ba1 -0.00045 -0.00090 -0.00350
Ba2 0.00023 0.00093 -0.00018
Ba3 -0.00010 0.00052 -0.00321
Ba4 0.00037 0.00117 -0.00913

Ge6 moved by 0.01500 0.00000 0.00000
Ge1 0.00009 0.00045 -0.00032
Ge2 -0.00028 0.00257 0.00001
Ge3 0.00546 -0.00097 0.00152
Ge4 0.00058 0.00106 -0.00072
Ge5 0.00035 0.00189 0.00070
Ge6 -0.25667 0.00039 0.00711
Br1 -0.00039 0.00022 0.00062
Br2 -0.00089 -0.00018 0.00082
Br3 -0.00088 0.00008 0.00064
Br4 -0.00065 -0.00020 0.00088
Br5 0.00087 -0.00037 0.00044
Br6 0.00032 -0.00036 -0.00078
Br7 -0.00020 -0.00047 -0.00033
Br8 -0.00038 0.00034 -0.00054
Br9 -0.00084 -0.00093 -0.00023
Br10 0.00055 -0.00038 -0.00059
Br11 0.00009 -0.00183 0.00119
Br12 0.00008 -0.00065 0.00196
Br13 0.11452 0.00221 0.06941
Br14 0.11918 0.00296 -0.07341
Br15 -0.00005 0.00027 -0.00069
Br16 -0.00027 -0.00053 -0.00148
Br17 0.00035 0.00050 -0.00083
Br18 0.00041 -0.00050 -0.00193
Br19 0.00092 -0.00015 -0.00042
Br20 0.00077 -0.00002 -0.00043
Br21 0.00036 0.00022 -0.00061
Br22 -0.00017 0.00020 -0.00012
Br23 -0.00244 -0.00089 -0.00008
Br24 -0.00199 -0.00016 -0.00040
Br25 -0.00058 0.00028 0.00000
Br26 0.00041 -0.00001 -0.00074
Br27 -0.00002 0.00025 0.00068
Br28 0.00014 -0.00054 0.00097
Br29 -0.00209 0.00021 -0.00134
Br30 -0.00277 0.00021 0.00163
Br31 0.01293 -0.00351 -0.00380
Br32 0.01293 -0.00188 0.00078
Ba1 -0.00023 -0.00049 0.00016
Ba2 0.00019 0.00010 0.00020
Ba3 0.00009 0.00054 -0.00006
Ba4 0.00020 0.00005 0.00015

Ge6 moved by -0.01500 0.00000 0.00000
Ge1 -0.00369 0.00009 -0.00017
Ge2 -0.00007 -0.00113 0.00068
Ge3 -0.00575 -0.00093 0.00148
Ge4 -0.00434 0.00025 -0.00075
Ge5 0.00029 -0.00176 0.00000
Ge6 0.25677 -0.00161 0.00762
Br1 -0.00063 0.00024 0.00063
Br2 -0.00089 -0.00017 0.00082
Br3 -0.00088 0.00007 0.00062
Br4 -0.00064 -0.00021 0.00087
Br5 0.00052 -0.00022 -0.00081
Br6 -0.00004 -0.00023 0.00057
Br7 0.00173 -0.00033 -0.00023
Br8 0.00138 0.00039 -0.00066
Br9 -0.00081 -0.00052 -0.00020
Br10 0.00050 0.00010 -0.00050
Br11 -0.00030 0.00029 0.00113
Br12 -0.00032 0.00010 0.00046
Br13 -0.12017 -0.00086 -0.07390
Br14 -0.11398 -0.00185 0.06972
Br15 0.00048 0.00008 -0.00087
Br16 0.00027 -0.00075 -0.00129
Br17 0.00034 0.00048 -0.00087
Br18 0.00040 -0.00052 -0.00191
Br19 0.00092 -0.00012 -0.00045
Br20 0.00077 -0.00004 -0.00044
Br21 0.00103 0.00029 -0.00032
Br22 0.00044 0.00021 -0.00043
Br23 0.00325 -0.00061 -0.00024
Br24 0.00374 -0.00001 -0.00012
Br25 -0.00068 0.00079 -0.00008
Br26 0.00041 0.00038 -0.00078
Br27 -0.00026 0.00105 0.00212
Br28 -0.00017 0.00159 0.00106
Br29 0.00269 0.00039 0.00142
Br30 0.00199 0.00035 -0.00112
Br31 -0.01220 0.00110 0.00065
Br32 -0.01222 0.00344 -0.00408
Ba1 -0.00027 -0.00047 0.00012
Ba2 0.00019 0.00010 0.00022
Ba3 0.00001 0.00052 -0.00016
Ba4 0.00020 0.00005 0.00015

Ge6 moved by 0.00000 0.01500 0.00000
Ge1 -0.00168 0.00277 -0.00023
Ge2 0.00162 0.00073 0.00196
Ge3 -0.00010 0.00614 0.00148
Ge4 -0.00196 0.00259 -0.00074
Ge5 0.00216 -0.00013 -0.00132
Ge6 0.00103 -0.25900 -0.00414
Br1 -0.00051 0.00024 0.00060
Br2 -0.00090 -0.00018 0.00082
Br3 -0.00087 0.00009 0.00064
Br4 -0.00064 -0.00020 0.00089
Br5 0.00073 -0.00054 -0.00016
Br6 0.00013 -0.00053 -0.00008
Br7 0.00068 -0.00077 -0.00175
Br8 0.00044 -0.00002 0.00077
Br9 -0.00101 -0.00070 -0.00017
Br10 0.00055 -0.00005 -0.00089
Br11 -0.00180 -0.00056 -0.00021
Br12 -0.00137 -0.00035 0.00011
Br13 0.00216 0.01280 0.00184
Br14 0.00154 0.01252 -0.00051
Br15 0.00048 -0.00276 -0.00246
Br16 0.00025 -0.00356 0.00030
Br17 0.00039 0.00051 -0.00091
Br18 0.00045 -0.00051 -0.00188
Br19 0.00091 -0.00013 -0.00044
Br20 0.00078 -0.00002 -0.00043
Br21 0.00065 -0.00002 -0.00049
Br22 0.00014 -0.00005 -0.00029
Br23 0.00039 -0.00155 -0.00002
Br24 0.00091 -0.00085 -0.00048
Br25 -0.00064 0.00060 0.00023
Br26 0.00023 0.00018 -0.00079
Br27 -0.00137 0.00065 0.00243
Br28 -0.00180 0.00085 0.00247
Br29 0.00032 -0.00026 0.00005
Br30 -0.00040 -0.00028 0.00025
Br31 -0.00097 0.11817 0.07182
Br32 -0.00117 0.11399 -0.06875
Ba1 -0.00026 -0.00047 0.00016
Ba2 0.00019 0.00009 0.00028
Ba3 0.00006 0.00054 -0.00012
Ba4 0.00025 0.00004 0.00017

Ge6 moved by 0.00000 -0.01500 0.00000
Ge1 -0.00191 -0.00223 -0.00026
Ge2 -0.00197 0.00074 -0.00125
Ge3 -0.00019 -0.00804 0.00164
Ge4 -0.00181 -0.00128 -0.00070
Ge5 -0.00152 0.00023 0.00203
Ge6 -0.00103 0.25799 -0.00457
Br1 -0.00051 0.00021 0.00065
Br2 -0.00089 -0.00016 0.00082
Br3 -0.00088 0.00007 0.00062
Br4 -0.00064 -0.00021 0.00086
Br5 0.00066 -0.00005 -0.00020
Br6 0.00014 -0.00006 -0.00013
Br7 0.00084 -0.00003 0.00121
Br8 0.00056 0.00076 -0.00196
Br9 -0.00063 -0.00075 -0.00026
Br10 0.00050 -0.00023 -0.00020
Br11 0.00158 -0.00098 0.00250
Br12 0.00114 -0.00021 0.00231
Br13 -0.00098 -0.01130 -0.00044
Br14 -0.00310 -0.01163 0.00269
Br15 -0.00005 0.00307 0.00087
Br16 -0.00025 0.00231 -0.00309
Br17 0.00030 0.00047 -0.00080
Br18 0.00035 -0.00051 -0.00196
Br19 0.00093 -0.00014 -0.00042
Br20 0.00076 -0.00003 -0.00044
Br21 0.00074 0.00053 -0.00044
Br22 0.00013 0.00046 -0.00025
Br23 0.00041 0.00001 -0.00033
Br24 0.00085 0.00071 -0.00008
Br25 -0.00062 0.00047 -0.00032
Br26 0.00059 0.00019 -0.00073
Br27 0.00108 0.00066 0.00037
Br28 0.00178 0.00022 -0.00048
Br29 0.00025 0.00087 0.00001
Br30 -0.00035 0.00084 0.00024
Br31 0.00148 -0.11360 -0.06913
Br32 0.00214 -0.11953 0.07129
Ba1 -0.00024 -0.00049 0.00013
Ba2 0.00019 0.00010 0.00015
Ba3 0.00004 0.00053 -0.00010
Ba4 0.00015 0.00006 0.00014

Ge6 moved by -0.00233 -0.00138 0.01475
Ge1 -0.00223 0.00012 0.00407
Ge2 -0.00077 0.00183 0.00444
Ge3 -0.00100 -0.00150 -0.00612
Ge4 -0.00236 0.00058 0.00342
Ge5 0.00036 -0.00196 0.00472
Ge6 0.03770 0.02408 -0.25921
Br1 -0.00060 -0.00001 -0.00182
Br2 -0.00099 -0.00007 -0.00061
Br3 -0.00100 -0.00006 -0.00082
Br4 -0.00069 -0.00010 -0.00132
Br5 0.00030 -0.00019 -0.00123
Br6 0.00064 -0.00014 -0.00156
Br7 0.00091 -0.00160 -0.00172
Br8 0.00065 0.00157 -0.00236
Br9 -0.00083 -0.00062 -0.00068
Br10 0.00089 0.00002 -0.00190
Br11 0.00072 -0.00256 -0.00002
Br12 0.00035 0.00057 0.00042
Br13 0.05345 0.00056 0.05481
Br14 -0.08871 -0.00276 0.07700
Br15 -0.00015 0.00158 0.00156
Br16 0.00041 -0.00164 0.00074
Br17 0.00034 0.00066 -0.00319
Br18 0.00028 -0.00066 -0.00423
Br19 0.00081 0.00001 -0.00188
Br20 0.00066 -0.00013 -0.00187
Br21 0.00080 0.00018 -0.00084
Br22 0.00029 0.00012 -0.00118
Br23 0.00081 -0.00158 -0.00018
Br24 0.00130 0.00075 -0.00016
Br25 -0.00084 0.00043 -0.00089
Br26 0.00062 0.00022 -0.00174
Br27 -0.00052 0.00005 0.00061
Br28 -0.00061 0.00273 -0.00039
Br29 0.00142 0.00040 0.00239
Br30 -0.00080 0.00029 0.00219
Br31 -0.00319 0.06115 0.05642
Br32 0.00076 -0.08259 0.06787
Ba1 -0.00013 0.00008 0.00380
Ba2 0.00034 -0.00044 0.00394
Ba3 0.00025 0.00006 0.00365
Ba4 0.00038 0.00056 0.00386

Ge6 moved by 0.00233 0.00138 -0.01475
Ge1 -0.00136 0.00042 -0.00455
Ge2 0.00042 -0.00035 -0.00376
Ge3 0.00073 -0.00042 0.00918
Ge4 -0.00140 0.00074 -0.00489
Ge5 0.00028 0.00204 -0.00401
Ge6 -0.04138 -0.02338 0.26281
Br1 -0.00042 0.00046 0.00307
Br2 -0.00079 -0.00027 0.00225
Br3 -0.00075 0.00021 0.00208
Br4 -0.00059 -0.00030 0.00307
Br5 0.00109 -0.00040 0.00087
Br6 -0.00036 -0.00045 0.00135
Br7 0.00061 0.00080 0.00117
Br8 0.00036 -0.00083 0.00115
Br9 -0.00081 -0.00083 0.00026
Br10 0.00016 -0.00030 0.00081
Br11 -0.00093 0.00101 0.00233
Br12 -0.00058 -0.00113 0.00200
Br13 -0.05483 0.00080 -0.05436
Br14 0.09303 0.00370 -0.07792
Br15 0.00058 -0.00124 -0.00314
Br16 -0.00042 0.00037 -0.00353
Br17 0.00035 0.00032 0.00149
Br18 0.00052 -0.00036 0.00039
Br19 0.00103 -0.00028 0.00101
Br20 0.00088 0.00007 0.00101
Br21 0.00059 0.00033 -0.00009
Br22 -0.00002 0.00029 0.00063
Br23 -0.00001 0.00005 -0.00018
Br24 0.00045 -0.00090 -0.00040
Br25 -0.00042 0.00063 0.00080
Br26 0.00020 0.00015 0.00023
Br27 0.00023 0.00126 0.00220
Br28 0.00057 -0.00165 0.00240
Br29 -0.00086 0.00020 -0.00231
Br30 0.00003 0.00027 -0.00168
Br31 0.00396 -0.06052 -0.05838
Br32 0.00031 0.07935 -0.06893
Ba1 -0.00037 -0.00104 -0.00351
Ba2 0.00004 0.00063 -0.00351
Ba3 -0.00015 0.00101 -0.00387
Ba4 0.00003 -0.00046 -0.00355

Br1 moved by 0.01500 0.00000 0.00000
Ge1 -0.00045 0.00036 -0.00038
Ge2 -0.00009 0.00074 0.00036
Ge3 -0.00015 -0.00095 0.00148
Ge4 -0.00696 0.00057 -0.00007
Ge5 0.00003 0.00010 0.00020
Ge6 0.00014 -0.00058 0.00143
Br1 -0.03372 0.00938 -0.00263
Br2 0.00195 -0.00036 -0.00043
Br3 -0.00036 0.00289 0.00555
Br4 0.00131 0.00079 0.00072
Br5 0.00587 -0.00035 0.00220
Br6 0.00661 -0.00048 -0.00398
Br7 0.00067 -0.00042 -0.00027
Br8 0.00036 0.00037 -0.00060
Br9 -0.00063 -0.00077 0.00000
Br10 0.00057 -0.00017 -0.00050
Br11 -0.00011 -0.00074 0.00119
Br12 -0.00013 -0.00030 0.00123
Br13 0.00012 0.00072 0.00032
Br14 -0.00035 0.00048 0.00086
Br15 0.00021 0.00017 -0.00077
Br16 0.00000 -0.00064 -0.00137
Br17 0.00054 0.00045 -0.00148
Br18 0.00028 -0.00090 -0.00123
Br19 0.00511 0.00073 -0.00170
Br20 0.00039 -0.00500 0.00095
Br21 0.00038 0.00041 -0.00087
Br22 -0.00021 0.00002 0.00027
Br23 0.00210 -0.00057 -0.00004
Br24 0.00192 -0.00019 -0.00016
Br25 -0.00075 0.00048 -0.00015
Br26 0.00041 0.00015 -0.00094
Br27 -0.00010 0.00066 0.00142
Br28 0.00001 0.00053 0.00101
Br29 0.00030 0.00030 0.00006
Br30 -0.00040 0.00028 0.00025
Br31 0.00033 -0.00074 -0.00124
Br32 0.00037 0.00031 -0.00131
Ba1 0.00376 -0.00716 -0.00211
Ba2 0.00300 0.00011 -0.00041
Ba3 0.00917 -0.00059 0.00303
Ba4 -0.00150 -0.00012 0.00013

Br1 moved by -0.01500 0.00000 0.00000
Ge1 -0.00314 0.00017 -0.00011
Ge2 -0.00026 0.00069 0.00032
Ge3 -0.00014 -0.00095 0.00158
Ge4 0.00320 0.00077 -0.00129
Ge5 0.00061 0.00003 0.00049
Ge6 -0.00010 -0.00058 0.00157
Br1 0.03359 -0.00916 0.00397
Br2 -0.00375 -0.00001 0.00202
Br3 -0.00134 -0.00273 -0.00430
Br4 -0.00260 -0.00122 0.00103
Br5 -0.00437 -0.00021 -0.00247
Br6 -0.00644 -0.00008 0.00387
Br7 0.00085 -0.00039 -0.00027
Br8 0.00065 0.00038 -0.00059
Br9 -0.00101 -0.00069 -0.00042
Br10 0.00049 -0.00012 -0.00059
Br11 -0.00010 -0.00079 0.00113
Br12 -0.00010 -0.00026 0.00119
Br13 0.00014 0.00074 0.00042
Br14 -0.00030 0.00047 0.00067
Br15 0.00022 0.00015 -0.00080
Br16 0.00000 -0.00062 -0.00140
Br17 0.00015 0.00051 -0.00021
Br18 0.00054 -0.00012 -0.00261
Br19 -0.00327 -0.00090 0.00081
Br20 0.00118 0.00496 -0.00182
Br21 0.00101 0.00010 -0.00007
Br22 0.00048 0.00039 -0.00082
Br23 -0.00130 -0.00093 -0.00028
Br24 -0.00016 0.00004 -0.00039
Br25 -0.00051 0.00058 0.00006
Br26 0.00041 0.00023 -0.00057
Br27 -0.00019 0.00064 0.00138
Br28 -0.00005 0.00052 0.00102
Br29 0.00029 0.00030 0.00002
Br30 -0.00038 0.00028 0.00025
Br31 0.00036 -0.00076 -0.00126
Br32 0.00039 0.00034 -0.00134
Ba1 -0.00427 0.00610 0.00237
Ba2 -0.00263 0.00011 0.00083
Ba3 -0.01003 0.00179 -0.00356
Ba4 0.00189 0.00022 0.00018

Br1 moved by 0.00000 0.01500 0.00000
Ge1 -0.00193 -0.00009 0.00162
Ge2 -0.00039 0.00064 0.00038
Ge3 -0.00015 -0.00094 0.00143
Ge4 -0.00090 0.00002 -0.00090
Ge5 0.00020 0.00004 -0.00001
Ge6 0.00001 -0.00057 0.00127
Br1 0.00850 -0.04411 -0.00954
Br2 -0.00157 -0.00116 0.00142
Br3 0.00207 0.00133 0.00605
Br4 -0.00165 -0.00036 0.00096
Br5 0.00062 0.00062 -0.00008
Br6 -0.00089 -0.00002 0.00015
Br7 0.00077 -0.00068 -0.00060
Br8 0.00050 0.00077 -0.00106
Br9 -0.00078 -0.00069 -0.00009
Br10 0.00055 -0.00009 -0.00051
Br11 -0.00008 -0.00080 0.00113
Br12 -0.00010 -0.00025 0.00120
Br13 0.00014 0.00073 0.00049
Br14 -0.00033 0.00046 0.00088
Br15 0.00021 0.00020 -0.00074
Br16 0.00000 -0.00066 -0.00134
Br17 0.00037 0.00191 0.00062
Br18 0.00001 -0.00052 -0.00219
Br19 0.00213 0.00406 -0.00158
Br20 -0.00185 0.01090 -0.00375
Br21 0.00090 0.00072 -0.00140
Br22 0.00020 0.00049 -0.00119
Br23 0.00019 0.00001 0.00047
Br24 0.00080 -0.00094 0.00074
Br25 -0.00053 0.00059 0.00002
Br26 0.00038 0.00019 -0.00109
Br27 -0.00013 0.00075 0.00151
Br28 0.00000 0.00042 0.00112
Br29 0.00032 0.00029 0.00001
Br30 -0.00041 0.00027 0.00022
Br31 0.00034 -0.00073 -0.00121
Br32 0.00039 0.00030 -0.00129
Ba1 -0.00872 0.02200 0.00856
Ba2 0.00009 0.00282 -0.00260
Ba3 -0.00012 0.00347 0.00045
Ba4 0.00082 -0.00138 0.00047

Br1 moved by 0.00000 -0.01500 0.00000
Ge1 -0.00166 0.00062 -0.00216
Ge2 0.00004 0.00079 0.00032
Ge3 -0.00014 -0.00096 0.00164
Ge4 -0.00287 0.00126 -0.00051
Ge5 0.00044 0.00010 0.00072
Ge6 0.00003 -0.00059 0.00174
Br1 -0.01005 0.04562 0.01163
Br2 -0.00022 0.00084 0.00023
Br3 -0.00382 -0.00113 -0.00482
Br4 0.00037 -0.00003 0.00079
Br5 0.00077 -0.00120 -0.00028
Br6 0.00117 -0.00055 -0.00038
Br7 0.00075 -0.00012 0.00007
Br8 0.00050 -0.00003 -0.00012
Br9 -0.00086 -0.00077 -0.00034
Br10 0.00050 -0.00020 -0.00058
Br11 -0.00013 -0.00073 0.00120
Br12 -0.00013 -0.00030 0.00121
Br13 0.00012 0.00073 0.00023
Br14 -0.00032 0.00049 0.00064
Br15 0.00022 0.00012 -0.00083
Br16 0.00000 -0.00059 -0.00144
Br17 0.00032 -0.00096 -0.00235
Br18 0.00080 -0.00051 -0.00165
Br19 -0.00020 -0.00435 0.00070
Br20 0.00324 -0.01071 0.00278
Br21 0.00048 -0.00023 0.00048
Br22 0.00007 -0.00009 0.00066
Br23 0.00062 -0.00157 -0.00085
Br24 0.00095 0.00082 -0.00131
Br25 -0.00073 0.00048 -0.00011
Br26 0.00044 0.00019 -0.00043
Br27 -0.00016 0.00055 0.00129
Br28 -0.00004 0.00063 0.00090
Br29 0.00027 0.00031 0.00006
Br30 -0.00036 0.00029 0.00027
Br31 0.00035 -0.00078 -0.00129
Br32 0.00038 0.00036 -0.00136
Ba1 0.00878 -0.02430 -0.00885
Ba2 0.00032 -0.00256 0.00289
Ba3 0.00022 -0.00240 -0.00067
Ba4 -0.00042 0.00147 -0.00015

Br1 moved by -0.00233 -0.00138 0.01475
Ge1 -0.00237 0.00082 -0.00082
Ge2 0.00023 0.00071 -0.00197
Ge3 -0.00014 -0.00097 -0.00064
Ge4 -0.00040 0.00302 -0.00227
Ge5 0.00015 0.00006 -0.00174
Ge6 -0.00001 -0.00061 -0.00092
Br1 0.00063 -0.00767 -0.03886
Br2 -0.00314 0.00100 0.00129
Br3 0.00415 0.00570 0.00735
Br4 -0.00101 -0.00042 -0.00160
Br5 0.00192 -0.00075 0.00227
Br6 -0.00402 -0.00083 0.00316
Br7 0.00079 -0.00066 -0.00057
Br8 0.00057 0.00061 -0.00082
Br9 -0.00064 -0.00067 0.00024
Br10 0.00042 -0.00009 -0.00010
Br11 -0.00021 -0.00025 0.00178
Br12 -0.00007 -0.00077 0.00183
Br13 0.00045 0.00078 0.00108
Br14 -0.00064 0.00047 0.00144
Br15 0.00016 0.00061 -0.00022
Br16 0.00006 -0.00108 -0.00079
Br17 -0.00031 -0.00108 -0.00091
Br18 0.00115 -0.00071 -0.00179
Br19 -0.00100 -0.00117 -0.00127
Br20 0.00232 -0.00278 -0.00166
Br21 0.00096 -0.00043 0.00061
Br22 0.00014 -0.00028 -0.00019
Br23 0.00001 0.00122 0.00237
Br24 0.00075 -0.00142 0.00103
Br25 -0.00057 0.00054 0.00033
Br26 0.00014 0.00028 0.00030
Br27 -0.00017 0.00113 0.00199
Br28 0.00006 0.00005 0.00159
Br29 0.00063 0.00031 0.00048
Br30 -0.00073 0.00030 0.00070
Br31 0.00028 -0.00031 -0.00067
Br32 0.00044 -0.00012 -0.00076
Ba1 -0.00269 0.00841 0.00834
Ba2 -0.00133 -0.00208 0.01266
Ba3 0.00337 -0.00011 0.00649
Ba4 -0.00035 -0.00077 0.00122

Br1 moved by 0.00233 0.00138 -0.01475
Ge1 -0.00123 -0.00028 0.00032
Ge2 -0.00059 0.00072 0.00265
Ge3 -0.00015 -0.00094 0.00371
Ge4 -0.00335 -0.00166 0.00085
Ge5 0.00049 0.00008 0.00243
Ge6 0.00004 -0.00055 0.00392
Br1 -0.00164 0.00781 0.04077
Br2 0.00139 -0.00136 0.00034
Br3 -0.00601 -0.00567 -0.00622
Br4 -0.00028 0.00002 0.00334
Br5 -0.00049 0.00018 -0.00257
Br6 0.00416 0.00027 -0.00325
Br7 0.00074 -0.00015 0.00002
Br8 0.00044 0.00014 -0.00037
Br9 -0.00100 -0.00078 -0.00067
Br10 0.00063 -0.00019 -0.00099
Br11 0.00000 -0.00128 0.00054
Br12 -0.00016 0.00022 0.00059
Br13 -0.00019 0.00068 -0.00034
Br14 -0.00001 0.00047 0.00008
Br15 0.00027 -0.00029 -0.00135
Br16 -0.00006 -0.00018 -0.00198
Br17 0.00101 0.00209 -0.00076
Br18 -0.00035 -0.00031 -0.00203
Br19 0.00286 0.00090 0.00041
Br20 -0.00077 0.00271 0.00083
Br21 0.00042 0.00092 -0.00153
Br22 0.00013 0.00068 -0.00035
Br23 0.00078 -0.00273 -0.00269
Br24 0.00100 0.00128 -0.00158
Br25 -0.00069 0.00053 -0.00042
Br26 0.00068 0.00010 -0.00182
Br27 -0.00013 0.00017 0.00081
Br28 -0.00010 0.00099 0.00044
Br29 -0.00004 0.00029 -0.00041
Br30 -0.00005 0.00026 -0.00021
Br31 0.00041 -0.00120 -0.00183
Br32 0.00032 0.00077 -0.00190
Ba1 0.00222 -0.00944 -0.00800
Ba2 0.00185 0.00268 -0.01315
Ba3 -0.00329 0.00118 -0.00668
Ba4 0.00075 0.00087 -0.00095

Br2 moved by 0.01500 0.00000 0.00000
Ge1 -0.00198 0.00016 -0.00021
Ge2 0.00045 0.00089 -0.00041
Ge3 -0.00015 -0.00094 0.00140
Ge4 -0.00160 0.00055 -0.00086
Ge5 -0.00034 0.00000 0.00065
Ge6 0.00002 -0.00058 0.00140
Br1 0.00233 -0.00045 -0.00128
Br2 -0.04166 0.00830 -0.00463
Br3 0.00709 0.00079 0.00066
Br4 -0.00019 -0.00312 0.00635
Br5 0.00082 -0.00021 0.00000
Br6 -0.00009 -0.00013 0.00058
Br7 0.00080 -0.00028 -0.00015
Br8 0.00054 0.00022 -0.00042
Br9 -0.00088 -0.00071 -0.00043
Br10 0.00107 -0.00016 -0.00128
Br11 -0.00015 -0.00074 0.00121
Br12 -0.00022 -0.00029 0.00121
Br13 0.00015 0.00073 0.00038
Br14 -0.00034 0.00047 0.00078
Br15 0.00021 0.00018 -0.00075
Br16 0.00000 -0.00066 -0.00136
Br17 -0.00002 0.00305 0.00042
Br18 0.00461 0.00067 -0.00312
Br19 -0.00088 -0.00032 -0.00079
Br20 0.00332 0.00026 -0.00085
Br21 0.00031 0.00042 -0.00084
Br22 0.00047 0.00033 -0.00078
Br23 0.00040 -0.00084 -0.00026
Br24 0.00085 0.00000 -0.00033
Br25 -0.00092 0.00045 0.00019
Br26 0.00008 0.00027 -0.00007
Br27 -0.00005 0.00063 0.00137
Br28 0.00003 0.00051 0.00104
Br29 0.00031 0.00030 0.00007
Br30 -0.00040 0.00028 0.00029
Br31 0.00034 -0.00072 -0.00122
Br32 0.00038 0.00031 -0.00130
Ba1 0.00430 0.00157 -0.00321
Ba2 0.01183 -0.01121 0.00013
Ba3 0.00548 0.00276 0.00562
Ba4 0.00366 -0.00272 0.00078

Br2 moved by -0.01500 0.00000 0.00000
Ge1 -0.00161 0.00038 -0.00030
Ge2 -0.00082 0.00054 0.00109
Ge3 -0.00015 -0.00096 0.00166
Ge4 -0.00215 0.00076 -0.00058
Ge5 0.00099 0.00014 0.00005
Ge6 0.00002 -0.00057 0.00160
Br1 -0.00336 0.00090 0.00255
Br2 0.04009 -0.00912 0.00569
Br3 -0.00884 -0.00066 0.00061
Br4 -0.00114 0.00271 -0.00460
Br5 0.00057 -0.00037 -0.00037
Br6 0.00036 -0.00046 -0.00079
Br7 0.00072 -0.00053 -0.00039
Br8 0.00047 0.00052 -0.00077
Br9 -0.00077 -0.00074 0.00000
Br10 -0.00003 -0.00013 0.00018
Br11 -0.00006 -0.00079 0.00111
Br12 -0.00001 -0.00026 0.00120
Br13 0.00011 0.00073 0.00035
Br14 -0.00031 0.00047 0.00074
Br15 0.00022 0.00014 -0.00082
Br16 0.00000 -0.00060 -0.00142
Br17 0.00076 -0.00205 -0.00212
Br18 -0.00377 -0.00165 -0.00075
Br19 0.00272 0.00002 -0.00008
Br20 -0.00178 -0.00030 0.00000
Br21 0.00108 0.00008 -0.00009
Br22 -0.00021 0.00008 0.00024
Br23 0.00041 -0.00070 -0.00010
Br24 0.00090 -0.00013 -0.00024
Br25 -0.00033 0.00060 -0.00025
Br26 0.00074 0.00011 -0.00145
Br27 -0.00024 0.00067 0.00143
Br28 -0.00007 0.00054 0.00099
Br29 0.00028 0.00030 0.00000
Br30 -0.00037 0.00028 0.00021
Br31 0.00035 -0.00078 -0.00128
Br32 0.00038 0.00035 -0.00136
Ba1 -0.00496 -0.00271 0.00368
Ba2 -0.01203 0.01205 0.00031
Ba3 -0.00503 -0.00148 -0.00550
Ba4 -0.00312 0.00260 -0.00046

Br2 moved by 0.00000 0.01500 0.00000
Ge1 -0.00182 0.00041 0.00017
Ge2 0.00062 0.00071 0.00128
Ge3 -0.00015 -0.00097 0.00167
Ge4 -0.00177 0.00075 -0.00106
Ge5 0.00102 0.00005 -0.00038
Ge6 0.00002 -0.00059 0.00160
Br1 -0.00068 -0.00078 0.00170
Br2 0.00800 -0.04767 0.00388
Br3 -0.00161 -0.00140 0.00047
Br4 -0.00343 0.00102 -0.00541
Br5 0.00065 -0.00034 -0.00023
Br6 0.00010 -0.00038 0.00012
Br7 0.00072 -0.00060 -0.00047
Br8 0.00048 0.00062 -0.00087
Br9 -0.00104 -0.00060 -0.00031
Br10 0.00014 -0.00004 -0.00002
Br11 -0.00015 -0.00108 0.00087
Br12 -0.00028 0.00006 0.00089
Br13 0.00011 0.00073 0.00035
Br14 -0.00031 0.00047 0.00075
Br15 0.00021 0.00015 -0.00082
Br16 -0.00001 -0.00060 -0.00141
Br17 0.00526 0.01119 0.00167
Br18 0.00122 0.00369 -0.00246
Br19 0.00076 0.00523 0.00128
Br20 0.00049 0.00229 0.00011
Br21 0.00106 0.00005 -0.00021
Br22 -0.00017 0.00007 -0.00038
Br23 0.00038 -0.00063 -0.00003
Br24 0.00087 -0.00020 -0.00016
Br25 -0.00086 0.00122 -0.00208
Br26 0.00042 0.00032 -0.00108
Br27 -0.00025 0.00094 0.00168
Br28 -0.00006 0.00027 0.00127
Br29 0.00028 0.00031 -0.00001
Br30 -0.00037 0.00028 0.00019
Br31 0.00035 -0.00078 -0.00127
Br32 0.00039 0.00035 -0.00137
Ba1 0.00191 0.00398 -0.00366
Ba2 -0.01138 0.01098 0.00124
Ba3 0.00250 0.00543 0.00290
Ba4 -0.00362 0.00507 -0.00045

Br2 moved by 0.00000 -0.01500 0.00000
Ge1 -0.00177 0.00013 -0.00069
Ge2 -0.00098 0.00072 -0.00059
Ge3 -0.00014 -0.00094 0.00140
Ge4 -0.00200 0.00056 -0.00037
Ge5 -0.00038 0.00009 0.00109
Ge6 0.00002 -0.00057 0.00141
Br1 -0.00033 0.00122 -0.00046
Br2 -0.00943 0.04768 -0.00252
Br3 -0.00013 0.00157 0.00079
Br4 0.00215 -0.00139 0.00718
Br5 0.00074 -0.00024 -0.00014
Br6 0.00017 -0.00020 -0.00034
Br7 0.00080 -0.00020 -0.00007
Br8 0.00053 0.00012 -0.00032
Br9 -0.00060 -0.00086 -0.00011
Br10 0.00092 -0.00026 -0.00109
Br11 -0.00006 -0.00045 0.00146
Br12 0.00005 -0.00061 0.00152
Br13 0.00016 0.00073 0.00038
Br14 -0.00034 0.00047 0.00076
Br15 0.00022 0.00018 -0.00075
Br16 0.00001 -0.00066 -0.00137
Br17 -0.00471 -0.01046 -0.00346
Br18 -0.00037 -0.00471 -0.00141
Br19 0.00108 -0.00542 -0.00208
Br20 0.00106 -0.00235 -0.00096
Br21 0.00033 0.00046 -0.00072
Br22 0.00044 0.00034 -0.00016
Br23 0.00042 -0.00091 -0.00033
Br24 0.00088 0.00007 -0.00041
Br25 -0.00039 -0.00014 0.00196
Br26 0.00040 0.00006 -0.00044
Br27 -0.00004 0.00036 0.00112
Br28 0.00002 0.00077 0.00076
Br29 0.00030 0.00030 0.00008
Br30 -0.00041 0.00028 0.00030
Br31 0.00033 -0.00073 -0.00123
Br32 0.00038 0.00030 -0.00129
Ba1 -0.00261 -0.00514 0.00417
Ba2 0.01113 -0.01030 -0.00080
Ba3 -0.00227 -0.00431 -0.00302
Ba4 0.00443 -0.00555 0.00076

Br2 moved by -0.00233 -0.00138 0.01475
Ge1 -0.00178 0.00020 -0.00160
Ge2 -0.00210 0.00055 -0.00158
Ge3 -0.00014 -0.00094 0.00010
Ge4 -0.00179 0.00069 -0.00180
Ge5 0.00134 0.00034 -0.00067
Ge6 0.00002 -0.00058 0.00009
Br1 -0.00216 0.00101 0.00117
Br2 -0.00046 0.00613 -0.02961
Br3 -0.00203 0.00026 -0.00108
Br4 0.00441 -0.00522 0.00870
Br5 0.00073 -0.00034 -0.00010
Br6 0.00001 -0.00039 0.00010
Br7 0.00082 -0.00004 0.00021
Br8 0.00056 -0.00003 -0.00007
Br9 -0.00090 -0.00086 -0.00009
Br10 -0.00033 -0.00024 0.00022
Br11 -0.00001 -0.00044 0.00149
Br12 0.00025 -0.00073 0.00177
Br13 0.00035 0.00074 0.00071
Br14 -0.00054 0.00046 0.00110
Br15 0.00019 0.00044 -0.00043
Br16 0.00004 -0.00092 -0.00103
Br17 0.00131 0.00230 -0.00260
Br18 -0.00154 -0.00219 -0.00282
Br19 0.00087 0.00105 -0.00137
Br20 -0.00003 -0.00082 -0.00211
Br21 0.00031 0.00042 -0.00068
Br22 0.00036 0.00029 -0.00003
Br23 0.00038 -0.00055 0.00015
Br24 0.00087 -0.00025 0.00002
Br25 0.00014 -0.00072 0.00384
Br26 0.00050 0.00017 -0.00063
Br27 -0.00035 0.00082 0.00172
Br28 -0.00005 0.00040 0.00116
Br29 0.00050 0.00030 0.00039
Br30 -0.00060 0.00028 0.00061
Br31 0.00030 -0.00048 -0.00090
Br32 0.00041 0.00005 -0.00097
Ba1 -0.00420 -0.00492 0.01033
Ba2 -0.00165 0.00201 0.00355
Ba3 0.00500 0.00297 0.00880
Ba4 0.00101 -0.00121 0.00396

Br2 moved by 0.00233 0.00138 -0.01475
Ge1 -0.00182 0.00034 0.00109
Ge2 0.00179 0.00089 0.00228
Ge3 -0.00015 -0.00097 0.00297
Ge4 -0.00198 0.00062 0.00037
Ge5 -0.00072 -0.00021 0.00138
Ge6 0.00002 -0.00058 0.00293
Br1 0.00110 -0.00054 0.00010
Br2 -0.00141 -0.00620 0.03086
Br3 0.00028 -0.00010 0.00235
Br4 -0.00557 0.00468 -0.00676
Br5 0.00066 -0.00025 -0.00027
Br6 0.00026 -0.00020 -0.00032
Br7 0.00071 -0.00076 -0.00075
Br8 0.00046 0.00078 -0.00112
Br9 -0.00074 -0.00059 -0.00034
Br10 0.00140 -0.00005 -0.00134
Br11 -0.00020 -0.00109 0.00084
Br12 -0.00049 0.00019 0.00064
Br13 -0.00009 0.00072 0.00002
Br14 -0.00011 0.00048 0.00041
Br15 0.00025 -0.00012 -0.00114
Br16 -0.00004 -0.00034 -0.00175
Br17 -0.00061 -0.00130 0.00093
Br18 0.00238 0.00120 -0.00100
Br19 0.00098 -0.00133 0.00050
Br20 0.00155 0.00075 0.00123
Br21 0.00107 0.00009 -0.00026
Br22 -0.00009 0.00012 -0.00051
Br23 0.00043 -0.00099 -0.00051
Br24 0.00088 0.00012 -0.00059
Br25 -0.00141 0.00185 -0.00406
Br26 0.00032 0.00021 -0.00089
Br27 0.00007 0.00048 0.00108
Br28 0.00001 0.00065 0.00087
Br29 0.00009 0.00031 -0.00032
Br30 -0.00018 0.00028 -0.00012
Br31 0.00038 -0.00102 -0.00161
Br32 0.00035 0.00061 -0.00169
Ba1 0.00339 0.00362 -0.00974
Ba2 0.00211 -0.00189 -0.00316
Ba3 -0.00470 -0.00180 -0.00893
Ba4 -0.00063 0.00135 -0.00369

Br3 moved by 0.01500 0.00000 0.00000
Ge1 -0.00152 0.00037 -0.00039
Ge2 -0.00088 0.00078 0.00064
Ge3 -0.00014 -0.00096 0.00144
Ge4 -0.00207 0.00077 -0.00067
Ge5 0.00093 -0.00009 -0.00041
Ge6 0.00002 -0.00057 0.00138
Br1 -0.00004 0.00317 0.00614
Br2 0.00707 -0.00090 0.00084
Br3 -0.04180 -0.00842 -0.00471
Br4 0.00223 0.00048 -0.00105
Br5 0.00031 -0.00046 -0.00056
Br6 0.00048 -0.00042 -0.00062
Br7 0.00074 -0.00046 -0.00031
Br8 0.00050 0.00045 -0.00068
Br9 -0.00115 -0.00063 0.00003
Br10 0.00020 -0.00023 0.00015
Br11 -0.00006 -0.00075 0.00119
Br12 -0.00001 -0.00023 0.00117
Br13 0.00015 0.00073 0.00040
Br14 -0.00034 0.00047 0.00080
Br15 0.00021 0.00019 -0.00076
Br16 0.00000 -0.00065 -0.00137
Br17 0.00455 -0.00070 -0.00206
Br18 0.00002 -0.00304 -0.00065
Br19 0.00348 -0.00043 -0.00086
Br20 -0.00103 0.00014 -0.00079
Br21 0.00082 0.00017 -0.00028
Br22 -0.00009 0.00004 0.00041
Br23 0.00044 -0.00062 -0.00001
Br24 0.00092 -0.00019 -0.00016
Br25 -0.00068 0.00052 -0.00026
Br26 0.00101 0.00021 -0.00151
Br27 -0.00025 0.00065 0.00140
Br28 -0.00005 0.00051 0.00106
Br29 0.00031 0.00030 0.00005
Br30 -0.00041 0.00028 0.00026
Br31 0.00034 -0.00074 -0.00122
Br32 0.00039 0.00030 -0.00130
Ba1 0.00521 -0.00272 0.00591
Ba2 0.00368 0.00293 0.00083
Ba3 0.00468 -0.00162 -0.00356
Ba4 0.01185 0.01137 0.00008

Br3 moved by -0.01500 0.00000 0.00000
Ge1 -0.00207 0.00016 -0.00013
Ge2 0.00054 0.00065 0.00005
Ge3 -0.00015 -0.00094 0.00162
Ge4 -0.00170 0.00054 -0.00077
Ge5 -0.00032 0.00023 0.00111
Ge6 0.00002 -0.00058 0.00163
Br1 -0.00103 -0.00272 -0.00489
Br2 -0.00886 0.00058 0.00081
Br3 0.04028 0.00903 0.00538
Br4 -0.00352 -0.00089 0.00282
Br5 0.00108 -0.00012 0.00019
Br6 -0.00021 -0.00017 0.00041
Br7 0.00079 -0.00034 -0.00022
Br8 0.00051 0.00030 -0.00051
Br9 -0.00049 -0.00082 -0.00043
Br10 0.00086 -0.00006 -0.00124
Br11 -0.00015 -0.00078 0.00114
Br12 -0.00022 -0.00032 0.00125
Br13 0.00012 0.00073 0.00033
Br14 -0.00031 0.00047 0.00072
Br15 0.00022 0.00014 -0.00081
Br16 0.00000 -0.00061 -0.00141
Br17 -0.00383 0.00163 0.00033
Br18 0.00083 0.00200 -0.00320
Br19 -0.00164 0.00014 0.00000
Br20 0.00257 -0.00017 -0.00009
Br21 0.00057 0.00034 -0.00065
Br22 0.00036 0.00037 -0.00095
Br23 0.00037 -0.00092 -0.00035
Br24 0.00084 0.00006 -0.00040
Br25 -0.00058 0.00055 0.00017
Br26 -0.00020 0.00017 -0.00001
Br27 -0.00004 0.00065 0.00141
Br28 0.00002 0.00054 0.00097
Br29 0.00028 0.00030 0.00002
Br30 -0.00037 0.00028 0.00023
Br31 0.00035 -0.00077 -0.00128
Br32 0.00038 0.00035 -0.00136
Ba1 -0.00535 0.00155 -0.00527
Ba2 -0.00317 -0.00251 -0.00038
Ba3 -0.00475 0.00287 0.00353
Ba4 -0.01202 -0.01192 0.00023

Br3 moved by 0.00000 0.01500 0.00000
Ge1 -0.00191 0.00037 0.00009
Ge2 -0.00092 0.00069 0.00108
Ge3 -0.00014 -0.00094 0.00143
Ge4 -0.00186 0.00080 -0.00115
Ge5 -0.00052 0.00003 -0.00058
Ge6 0.00002 -0.00057 0.00137
Br1 0.00230 0.00143 0.00697
Br2 -0.00017 -0.00167 0.00098
Br3 -0.00942 -0.04804 -0.00286
Br4 -0.00045 -0.00120 -0.00021
Br5 0.00033 -0.00050 -0.00044
Br6 0.00044 -0.00043 0.00000
Br7 0.00077 -0.00054 -0.00040
Br8 0.00053 0.00051 -0.00075
Br9 -0.00057 -0.00002 0.00191
Br10 0.00052 0.00000 -0.00026
Br11 -0.00003 -0.00102 0.00090
Br12 -0.00003 0.00004 0.00091
Br13 0.00014 0.00073 0.00041
Br14 -0.00034 0.00047 0.00081
Br15 0.00021 0.00019 -0.00077
Br16 0.00000 -0.00065 -0.00134
Br17 -0.00046 0.00470 -0.00034
Br18 -0.00463 0.01039 -0.00453
Br19 0.00120 0.00219 -0.00097
Br20 0.00093 0.00527 -0.00209
Br21 0.00074 0.00020 -0.00042
Br22 0.00017 0.00011 -0.00051
Br23 0.00043 -0.00052 0.00009
Br24 0.00091 -0.00027 -0.00009
Br25 -0.00040 0.00067 0.00007
Br26 0.00088 0.00031 -0.00136
Br27 -0.00002 0.00100 0.00172
Br28 0.00006 0.00021 0.00131
Br29 0.00032 0.00030 0.00005
Br30 -0.00041 0.00028 0.00025
Br31 0.00035 -0.00074 -0.00121
Br32 0.00039 0.00030 -0.00131
Ba1 -0.00258 0.00435 -0.00278
Ba2 0.00448 0.00578 0.00078
Ba3 -0.00242 0.00531 0.00404
Ba4 0.01117 0.01047 -0.00085

Br3 moved by 0.00000 -0.01500 0.00000
Ge1 -0.00168 0.00017 -0.00060
Ge2 0.00058 0.00074 -0.00039
Ge3 -0.00015 -0.00096 0.00164
Ge4 -0.00191 0.00051 -0.00028
Ge5 0.00115 0.00011 0.00128
Ge6 0.00001 -0.00059 0.00164
Br1 -0.00332 -0.00102 -0.00569
Br2 -0.00161 0.00131 0.00066
Br3 0.00803 0.04783 0.00384
Br4 -0.00082 0.00080 0.00195
Br5 0.00106 -0.00009 0.00007
Br6 -0.00017 -0.00016 -0.00022
Br7 0.00076 -0.00027 -0.00014
Br8 0.00048 0.00023 -0.00044
Br9 -0.00106 -0.00144 -0.00236
Br10 0.00053 -0.00029 -0.00084
Br11 -0.00017 -0.00051 0.00142
Br12 -0.00020 -0.00058 0.00151
Br13 0.00012 0.00073 0.00032
Br14 -0.00031 0.00047 0.00070
Br15 0.00022 0.00014 -0.00080
Br16 0.00000 -0.00060 -0.00144
Br17 0.00119 -0.00372 -0.00139
Br18 0.00531 -0.01117 0.00060
Br19 0.00065 -0.00246 0.00012
Br20 0.00060 -0.00542 0.00129
Br21 0.00065 0.00031 -0.00051
Br22 0.00010 0.00030 -0.00004
Br23 0.00037 -0.00102 -0.00046
Br24 0.00084 0.00014 -0.00048
Br25 -0.00086 0.00040 -0.00015
Br26 -0.00006 0.00007 -0.00017
Br27 -0.00027 0.00029 0.00108
Br28 -0.00010 0.00084 0.00071
Br29 0.00027 0.00030 0.00002
Br30 -0.00037 0.00028 0.00024
Br31 0.00034 -0.00077 -0.00129
Br32 0.00037 0.00036 -0.00135
Ba1 0.00221 -0.00537 0.00316
Ba2 -0.00369 -0.00500 -0.00035
Ba3 0.00231 -0.00404 -0.00403
Ba4 -0.01139 -0.01085 0.00116

Br3 moved by -0.00233 -0.00138 0.01475
Ge1 -0.00168 0.00022 -0.00141
Ge2 0.00108 0.00044 -0.00081
Ge3 -0.00015 -0.00095 0.00011
Ge4 -0.00187 0.00070 -0.00199
Ge5 -0.00153 0.00020 -0.00135
Ge6 0.00002 -0.00057 0.00009
Br1 0.00405 0.00506 0.00730
Br2 -0.00217 -0.00008 -0.00092
Br3 0.00126 0.00244 -0.02963
Br4 -0.00235 -0.00081 0.00164
Br5 0.00038 -0.00043 -0.00035
Br6 0.00031 -0.00035 0.00011
Br7 0.00076 -0.00019 0.00006
Br8 0.00047 0.00013 -0.00023
Br9 -0.00008 0.00049 0.00350
Br10 0.00061 -0.00016 -0.00049
Br11 -0.00021 -0.00058 0.00136
Br12 -0.00029 -0.00053 0.00161
Br13 0.00034 0.00074 0.00072
Br14 -0.00054 0.00046 0.00112
Br15 0.00018 0.00044 -0.00043
Br16 0.00004 -0.00090 -0.00101
Br17 -0.00146 0.00140 -0.00185
Br18 0.00228 -0.00433 -0.00320
Br19 0.00007 0.00023 -0.00201
Br20 0.00069 -0.00222 -0.00105
Br21 0.00072 0.00031 -0.00039
Br22 0.00000 0.00032 -0.00002
Br23 0.00045 -0.00041 0.00029
Br24 0.00092 -0.00039 0.00016
Br25 -0.00076 0.00064 0.00006
Br26 -0.00065 0.00027 0.00020
Br27 0.00013 0.00107 0.00190
Br28 0.00014 0.00027 0.00128
Br29 0.00050 0.00030 0.00038
Br30 -0.00060 0.00028 0.00059
Br31 0.00030 -0.00048 -0.00090
Br32 0.00042 0.00004 -0.00098
Ba1 0.00519 -0.00382 0.00960
Ba2 0.00023 0.00034 0.00391
Ba3 -0.00354 0.00420 0.00938
Ba4 -0.00368 -0.00379 0.00363

Br3 moved by 0.00233 0.00138 -0.01475
Ge1 -0.00191 0.00032 0.00090
Ge2 -0.00145 0.00100 0.00151
Ge3 -0.00014 -0.00096 0.00296
Ge4 -0.00190 0.00061 0.00056
Ge5 0.00220 -0.00007 0.00205
Ge6 0.00001 -0.00058 0.00292
Br1 -0.00497 -0.00449 -0.00592
Br2 0.00039 -0.00027 0.00257
Br3 -0.00316 -0.00246 0.03058
Br4 0.00102 0.00039 0.00014
Br5 0.00100 -0.00016 -0.00002
Br6 -0.00003 -0.00024 -0.00033
Br7 0.00077 -0.00062 -0.00060
Br8 0.00053 0.00062 -0.00095
Br9 -0.00157 -0.00201 -0.00404
Br10 0.00044 -0.00012 -0.00060
Br11 0.00000 -0.00095 0.00096
Br12 0.00007 -0.00001 0.00080
Br13 -0.00008 0.00072 0.00001
Br14 -0.00012 0.00048 0.00040
Br15 0.00025 -0.00011 -0.00115
Br16 -0.00004 -0.00036 -0.00177
Br17 0.00216 -0.00044 0.00017
Br18 -0.00148 0.00332 -0.00061
Br19 0.00177 -0.00050 0.00114
Br20 0.00085 0.00214 0.00019
Br21 0.00067 0.00020 -0.00055
Br22 0.00027 0.00009 -0.00053
Br23 0.00036 -0.00113 -0.00066
Br24 0.00083 0.00026 -0.00073
Br25 -0.00051 0.00042 -0.00015
Br26 0.00150 0.00012 -0.00175
Br27 -0.00042 0.00022 0.00089
Br28 -0.00018 0.00078 0.00075
Br29 0.00008 0.00031 -0.00031
Br30 -0.00018 0.00028 -0.00010
Br31 0.00038 -0.00103 -0.00160
Br32 0.00035 0.00061 -0.00167
Ba1 -0.00543 0.00274 -0.00918
Ba2 0.00012 -0.00017 -0.00349
Ba3 0.00342 -0.00288 -0.00940
Ba4 0.00413 0.00393 -0.00340

Br4 moved by 0.01500 0.00000 0.00000
Ge1 -0.00686 0.00039 0.00039
Ge2 -0.00047 0.00067 0.00019
Ge3 -0.00003 -0.00094 0.00146
Ge4 -0.00053 0.00056 -0.00084
Ge5 0.00040 0.00004 0.00037
Ge6 0.00001 -0.00058 0.00145
Br1 0.00144 -0.00077 0.00046
Br2 -0.00039 -0.00296 0.00571
Br3 0.00200 0.00027 -0.00064
Br4 -0.03393 -0.00942 -0.00235
Br5 0.00038 -0.00044 -0.00059
Br6 -0.00021 -0.00011 0.00044
Br7 0.00180 -0.00027 -0.00013
Br8 0.00220 0.00017 -0.00046
Br9 -0.00094 -0.00068 -0.00031
Br10 0.00053 -0.00010 -0.00074
Br11 -0.00008 -0.00076 0.00116
Br12 -0.00007 -0.00028 0.00122
Br13 0.00014 0.00073 0.00038
Br14 -0.00034 0.00047 0.00076
Br15 0.00020 0.00017 -0.00077
Br16 -0.00001 -0.00064 -0.00137
Br17 0.00022 0.00088 -0.00015
Br18 0.00059 -0.00047 -0.00254
Br19 0.00054 0.00482 0.00095
Br20 0.00495 -0.00087 -0.00169
Br21 0.00583 0.00031 0.00189
Br22 0.00659 0.00037 -0.00414
Br23 0.00026 -0.00077 -0.00019
Br24 0.00078 -0.00005 -0.00029
Br25 -0.00045 0.00057 0.00017
Br26 0.00046 0.00021 -0.00072
Br27 -0.00017 0.00067 0.00142
Br28 -0.00002 0.00050 0.00105
Br29 0.00029 0.00031 -0.00001
Br30 -0.00041 0.00027 0.00035
Br31 0.00034 -0.00074 -0.00124
Br32 0.00038 0.00032 -0.00131
Ba1 0.00902 0.00066 0.00332
Ba2 -0.00151 0.00026 0.00019
Ba3 0.00405 0.00720 -0.00237
Ba4 0.00301 0.00004 -0.00046

Br4 moved by -0.01500 0.00000 0.00000
Ge1 0.00328 0.00012 -0.00083
Ge2 0.00011 0.00076 0.00049
Ge3 -0.00027 -0.00096 0.00160
Ge4 -0.00323 0.00076 -0.00057
Ge5 0.00024 0.00010 0.00033
Ge6 0.00002 -0.00058 0.00155
Br1 -0.00247 0.00125 0.00078
Br2 -0.00134 0.00261 -0.00406
Br3 -0.00375 -0.00009 0.00184
Br4 0.03355 0.00925 0.00420
Br5 0.00101 -0.00014 0.00021
Br6 0.00049 -0.00048 -0.00066
Br7 -0.00027 -0.00051 -0.00039
Br8 -0.00119 0.00054 -0.00069
Br9 -0.00070 -0.00078 -0.00011
Br10 0.00052 -0.00019 -0.00035
Br11 -0.00013 -0.00076 0.00117
Br12 -0.00016 -0.00027 0.00119
Br13 0.00013 0.00073 0.00035
Br14 -0.00032 0.00047 0.00076
Br15 0.00023 0.00015 -0.00080
Br16 0.00001 -0.00062 -0.00140
Br17 0.00048 0.00010 -0.00155
Br18 0.00021 -0.00053 -0.00129
Br19 0.00134 -0.00511 -0.00181
Br20 -0.00341 0.00071 0.00080
Br21 -0.00433 0.00018 -0.00273
Br22 -0.00643 0.00000 0.00370
Br23 0.00054 -0.00078 -0.00018
Br24 0.00097 -0.00008 -0.00028
Br25 -0.00081 0.00049 -0.00025
Br26 0.00036 0.00017 -0.00080
Br27 -0.00013 0.00063 0.00138
Br28 -0.00002 0.00055 0.00098
Br29 0.00030 0.00030 0.00009
Br30 -0.00037 0.00029 0.00015
Br31 0.00034 -0.00076 -0.00126
Br32 0.00038 0.00034 -0.00134
Ba1 -0.01049 -0.00176 -0.00334
Ba2 0.00187 -0.00007 0.00025
Ba3 -0.00397 -0.00604 0.00213
Ba4 -0.00260 0.00004 0.00076

Br4 moved by 0.00000 0.01500 0.00000
Ge1 -0.00278 -0.00032 -0.00005
Ge2 -0.00006 0.00068 0.00072
Ge3 -0.00013 -0.00094 0.00177
Ge4 -0.00174 0.00030 -0.00262
Ge5 0.00055 0.00001 0.00032
Ge6 0.00002 -0.00057 0.00161
Br1 0.00050 0.00005 0.00054
Br2 -0.00381 0.00101 -0.00458
Br3 -0.00020 -0.00094 0.00004
Br4 -0.01024 -0.04556 0.01190
Br5 0.00047 0.00019 0.00076
Br6 0.00007 0.00001 0.00083
Br7 0.00083 -0.00129 -0.00129
Br8 0.00073 0.00117 -0.00126
Br9 -0.00092 -0.00068 -0.00027
Br10 0.00055 -0.00014 -0.00021
Br11 -0.00010 -0.00087 0.00105
Br12 -0.00015 -0.00017 0.00109
Br13 0.00010 0.00072 0.00039
Br14 -0.00030 0.00046 0.00078
Br15 0.00022 0.00014 -0.00082
Br16 -0.00001 -0.00060 -0.00143
Br17 0.00073 0.00048 -0.00058
Br18 0.00037 0.00093 -0.00341
Br19 0.00338 0.01054 0.00278
Br20 -0.00034 0.00418 0.00069
Br21 0.00077 0.00116 -0.00057
Br22 0.00117 0.00045 -0.00055
Br23 0.00041 -0.00037 0.00029
Br24 0.00086 -0.00035 0.00006
Br25 -0.00066 0.00057 -0.00016
Br26 0.00039 0.00024 -0.00080
Br27 -0.00016 0.00068 0.00141
Br28 -0.00004 0.00048 0.00105
Br29 0.00029 0.00029 -0.00009
Br30 -0.00038 0.00027 0.00013
Br31 0.00035 -0.00079 -0.00129
Br32 0.00038 0.00037 -0.00138
Ba1 -0.00006 0.00245 -0.00042
Ba2 -0.00044 -0.00132 -0.00008
Ba3 0.00907 0.02435 -0.00915
Ba4 0.00033 0.00270 0.00281

Br4 moved by 0.00000 -0.01500 0.00000
Ge1 -0.00082 0.00089 -0.00045
Ge2 -0.00029 0.00075 -0.00002
Ge3 -0.00016 -0.00096 0.00130
Ge4 -0.00202 0.00101 0.00117
Ge5 0.00009 0.00013 0.00039
Ge6 0.00001 -0.00058 0.00140
Br1 -0.00151 0.00038 0.00071
Br2 0.00202 -0.00140 0.00619
Br3 -0.00156 0.00107 0.00123
Br4 0.00843 0.04409 -0.00930
Br5 0.00090 -0.00076 -0.00111
Br6 0.00020 -0.00059 -0.00103
Br7 0.00069 0.00048 0.00075
Br8 0.00028 -0.00041 0.00006
Br9 -0.00072 -0.00078 -0.00015
Br10 0.00050 -0.00015 -0.00089
Br11 -0.00011 -0.00066 0.00127
Br12 -0.00008 -0.00038 0.00132
Br13 0.00016 0.00074 0.00034
Br14 -0.00035 0.00048 0.00073
Br15 0.00022 0.00019 -0.00075
Br16 0.00001 -0.00066 -0.00135
Br17 -0.00004 0.00050 -0.00111
Br18 0.00043 -0.00193 -0.00046
Br19 -0.00168 -0.01106 -0.00375
Br20 0.00196 -0.00422 -0.00158
Br21 0.00062 -0.00066 -0.00036
Br22 -0.00089 -0.00005 -0.00001
Br23 0.00040 -0.00117 -0.00065
Br24 0.00089 0.00021 -0.00062
Br25 -0.00060 0.00050 0.00008
Br26 0.00043 0.00013 -0.00072
Br27 -0.00013 0.00062 0.00139
Br28 0.00000 0.00056 0.00098
Br29 0.00030 0.00031 0.00017
Br30 -0.00039 0.00029 0.00036
Br31 0.00034 -0.00072 -0.00121
Br32 0.00039 0.00029 -0.00128
Ba1 -0.00044 -0.00341 0.00070
Ba2 0.00081 0.00153 0.00053
Ba3 -0.00842 -0.02194 0.00835
Ba4 0.00011 -0.00267 -0.00264

Br4 moved by -0.00233 -0.00138 0.01475
Ge1 -0.00013 -0.00199 -0.00185
Ge2 -0.00035 0.00073 -0.00182
Ge3 -0.00017 -0.00093 -0.00093
Ge4 -0.00247 0.00017 -0.00093
Ge5 0.00069 0.00009 -0.00194
Ge6 0.00002 -0.00056 -0.00070
Br1 -0.00106 0.00047 -0.00184
Br2 0.00462 -0.00597 0.00847
Br3 -0.00327 -0.00092 0.00122
Br4 0.00223 0.01575 -0.04050
Br5 0.00100 0.00030 0.00071
Br6 0.00016 0.00014 -0.00019
Br7 0.00064 0.00112 0.00123
Br8 0.00005 -0.00176 0.00208
Br9 -0.00073 -0.00073 0.00018
Br10 0.00027 -0.00023 0.00046
Br11 -0.00015 -0.00027 0.00176
Br12 0.00000 -0.00078 0.00183
Br13 0.00048 0.00073 0.00081
Br14 -0.00068 0.00044 0.00121
Br15 0.00016 0.00062 -0.00021
Br16 0.00007 -0.00108 -0.00080
Br17 0.00100 0.00069 -0.00077
Br18 -0.00023 0.00079 -0.00171
Br19 0.00201 0.00063 -0.00227
Br20 -0.00094 0.00022 -0.00148
Br21 0.00190 0.00055 0.00199
Br22 -0.00421 0.00070 0.00305
Br23 0.00047 -0.00108 -0.00050
Br24 0.00091 0.00025 -0.00065
Br25 -0.00046 0.00049 0.00042
Br26 0.00030 0.00011 -0.00029
Br27 -0.00023 0.00114 0.00201
Br28 0.00000 0.00002 0.00162
Br29 0.00061 0.00028 0.00076
Br30 -0.00070 0.00026 0.00095
Br31 0.00028 -0.00030 -0.00066
Br32 0.00044 -0.00013 -0.00075
Ba1 0.00306 -0.00037 0.00685
Ba2 -0.00025 0.00118 0.00134
Ba3 -0.00397 -0.01251 0.00969
Ba4 -0.00134 0.00175 0.01210

Br4 moved by 0.00233 0.00138 -0.01475
Ge1 -0.00344 0.00249 0.00135
Ge2 0.00000 0.00070 0.00250
Ge3 -0.00012 -0.00097 0.00398
Ge4 -0.00129 0.00114 -0.00048
Ge5 -0.00006 0.00005 0.00264
Ge6 0.00001 -0.00059 0.00369
Br1 0.00004 -0.00003 0.00307
Br2 -0.00654 0.00576 -0.00701
Br3 0.00155 0.00108 0.00002
Br4 -0.00353 -0.01619 0.04284
Br5 0.00038 -0.00087 -0.00108
Br6 0.00012 -0.00072 -0.00003
Br7 0.00088 -0.00190 -0.00174
Br8 0.00094 0.00247 -0.00322
Br9 -0.00091 -0.00073 -0.00060
Br10 0.00079 -0.00005 -0.00156
Br11 -0.00006 -0.00125 0.00056
Br12 -0.00023 0.00022 0.00059
Br13 -0.00022 0.00073 -0.00008
Br14 0.00002 0.00050 0.00030
Br15 0.00027 -0.00029 -0.00136
Br16 -0.00007 -0.00018 -0.00198
Br17 -0.00031 0.00029 -0.00092
Br18 0.00105 -0.00184 -0.00211
Br19 -0.00015 -0.00086 0.00143
Br20 0.00249 -0.00027 0.00063
Br21 -0.00046 -0.00006 -0.00285
Br22 0.00433 -0.00032 -0.00345
Br23 0.00034 -0.00047 0.00012
Br24 0.00085 -0.00037 0.00007
Br25 -0.00080 0.00058 -0.00051
Br26 0.00052 0.00026 -0.00123
Br27 -0.00007 0.00016 0.00079
Br28 -0.00004 0.00103 0.00042
Br29 -0.00002 0.00033 -0.00068
Br30 -0.00008 0.00030 -0.00045
Br31 0.00041 -0.00120 -0.00184
Br32 0.00032 0.00078 -0.00191
Ba1 -0.00357 -0.00060 -0.00652
Ba2 0.00062 -0.00098 -0.00094
Ba3 0.00417 0.01390 -0.00990
Ba4 0.00187 -0.00202 -0.01257

Br5 moved by 0.01500 0.00000 0.00000
Ge1 -0.00426 0.00026 -0.00013
Ge2 -0.00020 0.00072 0.00024
Ge3 -0.00048 -0.00092 0.00158
Ge4 0.12130 0.00510 0.07874
Ge5 0.00037 0.00007 0.00024
Ge6 0.00019 -0.00054 0.00113
Br1 0.00455 0.00014 0.00259
Br2 -0.00077 -0.00022 0.00087
Br3 -0.00126 -0.00029 0.00023
Br4 -0.00096 -0.00041 0.00112
Br5 -0.14413 -0.00532 -0.09145
Br6 0.01474 0.00066 0.00333
Br7 0.00148 0.00026 -0.00087
Br8 0.00105 -0.00003 -0.00097
Br9 -0.00086 -0.00072 -0.00024
Br10 0.00053 -0.00014 -0.00051
Br11 -0.00011 -0.00073 0.00120
Br12 -0.00011 -0.00030 0.00124
Br13 0.00010 0.00072 0.00056
Br14 -0.00031 0.00040 0.00119
Br15 0.00026 0.00018 -0.00075
Br16 0.00004 -0.00064 -0.00137
Br17 0.00053 0.00045 -0.00063
Br18 0.00028 -0.00041 -0.00185
Br19 0.00061 -0.00038 0.00030
Br20 0.00072 0.00019 -0.00054
Br21 0.00140 0.00023 -0.00012
Br22 0.00120 0.00030 -0.00070
Br23 0.00044 -0.00032 0.00222
Br24 0.00193 -0.00107 0.00391
Br25 -0.00062 0.00053 -0.00003
Br26 0.00042 0.00017 -0.00075
Br27 -0.00015 0.00068 0.00144
Br28 -0.00002 0.00048 0.00106
Br29 0.00040 0.00025 -0.00002
Br30 -0.00019 0.00026 0.00020
Br31 0.00033 -0.00074 -0.00123
Br32 0.00037 0.00031 -0.00130
Ba1 -0.00139 0.00064 -0.00060
Ba2 -0.00036 -0.00055 0.00045
Ba3 0.00227 0.00039 0.00051
Ba4 0.00069 0.00035 -0.00029

Br5 moved by -0.01500 0.00000 0.00000
Ge1 0.00065 0.00028 -0.00033
Ge2 -0.00015 0.00071 0.00044
Ge3 0.00019 -0.00098 0.00147
Ge4 -0.11951 -0.00339 -0.07468
Ge5 0.00027 0.00007 0.00044
Ge6 -0.00016 -0.00061 0.00186
Br1 -0.00568 0.00028 -0.00147
Br2 -0.00102 -0.00013 0.00077
Br3 -0.00049 0.00045 0.00105
Br4 -0.00033 0.00002 0.00063
Br5 0.13936 0.00436 0.08539
Br6 -0.01384 -0.00122 -0.00352
Br7 0.00004 -0.00110 0.00034
Br8 -0.00005 0.00080 -0.00022
Br9 -0.00078 -0.00074 -0.00018
Br10 0.00053 -0.00015 -0.00058
Br11 -0.00010 -0.00079 0.00113
Br12 -0.00012 -0.00025 0.00118
Br13 0.00017 0.00074 0.00018
Br14 -0.00035 0.00054 0.00033
Br15 0.00018 0.00015 -0.00082
Br16 -0.00004 -0.00062 -0.00141
Br17 0.00016 0.00052 -0.00106
Br18 0.00052 -0.00061 -0.00198
Br19 0.00123 0.00008 -0.00112
Br20 0.00082 -0.00025 -0.00032
Br21 0.00000 0.00028 -0.00081
Br22 -0.00091 0.00011 0.00015
Br23 0.00040 -0.00114 -0.00248
Br24 -0.00015 0.00086 -0.00435
Br25 -0.00064 0.00054 -0.00006
Br26 0.00040 0.00020 -0.00076
Br27 -0.00014 0.00062 0.00137
Br28 -0.00002 0.00056 0.00097
Br29 0.00019 0.00035 0.00010
Br30 -0.00059 0.00030 0.00029
Br31 0.00036 -0.00075 -0.00127
Br32 0.00039 0.00034 -0.00135
Ba1 0.00089 -0.00161 0.00090
Ba2 0.00073 0.00076 -0.00004
Ba3 -0.00212 0.00068 -0.00076
Ba4 -0.00028 -0.00026 0.00058

Br5 moved by 0.00000 0.01500 0.00000
Ge1 -0.00186 -0.00021 -0.00036
Ge2 -0.00019 0.00072 0.00045
Ge3 -0.00007 -0.00122 0.00164
Ge4 0.00255 0.01497 0.00285
Ge5 0.00034 0.00007 0.00045
Ge6 -0.00006 -0.00082 0.00158
Br1 -0.00061 0.00111 0.00020
Br2 -0.00081 -0.00023 0.00078
Br3 -0.00105 -0.00013 0.00044
Br4 -0.00079 0.00026 0.00148
Br5 -0.00364 -0.02142 -0.00198
Br6 0.00011 -0.00343 0.00016
Br7 0.00123 0.00036 -0.00057
Br8 0.00018 0.00098 -0.00043
Br9 -0.00083 -0.00073 -0.00024
Br10 0.00053 -0.00015 -0.00056
Br11 -0.00010 -0.00079 0.00114
Br12 -0.00012 -0.00025 0.00118
Br13 0.00013 0.00081 0.00037
Br14 -0.00030 0.00080 0.00070
Br15 0.00020 0.00010 -0.00090
Br16 0.00000 -0.00063 -0.00135
Br17 0.00038 0.00053 -0.00090
Br18 0.00035 -0.00046 -0.00193
Br19 0.00084 0.00057 -0.00175
Br20 0.00076 0.00010 -0.00031
Br21 0.00072 0.00013 -0.00043
Br22 0.00021 0.00283 -0.00019
Br23 0.00577 0.00100 0.00699
Br24 -0.00475 0.00156 -0.00803
Br25 -0.00064 0.00053 -0.00006
Br26 0.00042 0.00018 -0.00080
Br27 -0.00015 0.00063 0.00137
Br28 -0.00003 0.00055 0.00099
Br29 0.00027 0.00067 0.00004
Br30 -0.00040 0.00057 0.00022
Br31 0.00034 -0.00073 -0.00125
Br32 0.00040 0.00039 -0.00137
Ba1 -0.00049 0.00034 0.00027
Ba2 0.00000 -0.00024 0.00053
Ba3 0.00087 0.00053 -0.00042
Ba4 0.00028 0.00014 -0.00002

Br5 moved by 0.00000 -0.01500 0.00000
Ge1 -0.00173 0.00075 -0.00016
Ge2 -0.00016 0.00071 0.00025
Ge3 -0.00022 -0.00068 0.00143
Ge4 -0.00712 -0.01380 -0.00492
Ge5 0.00030 0.00007 0.00026
Ge6 0.00009 -0.00033 0.00144
Br1 -0.00046 -0.00070 0.00101
Br2 -0.00097 -0.00012 0.00086
Br3 -0.00071 0.00027 0.00080
Br4 -0.00049 -0.00069 0.00026
Br5 0.00594 0.02107 0.00214
Br6 0.00009 0.00283 -0.00039
Br7 0.00029 -0.00117 0.00004
Br8 0.00082 -0.00023 -0.00074
Br9 -0.00081 -0.00073 -0.00019
Br10 0.00053 -0.00014 -0.00054
Br11 -0.00010 -0.00074 0.00119
Br12 -0.00011 -0.00030 0.00123
Br13 0.00013 0.00065 0.00035
Br14 -0.00035 0.00014 0.00081
Br15 0.00023 0.00022 -0.00067
Br16 0.00000 -0.00063 -0.00143
Br17 0.00031 0.00045 -0.00081
Br18 0.00045 -0.00056 -0.00191
Br19 0.00100 -0.00083 0.00087
Br20 0.00078 -0.00016 -0.00055
Br21 0.00067 0.00038 -0.00050
Br22 0.00003 -0.00244 -0.00035
Br23 -0.00493 -0.00253 -0.00727
Br24 0.00653 -0.00170 0.00755
Br25 -0.00063 0.00053 -0.00003
Br26 0.00040 0.00019 -0.00072
Br27 -0.00014 0.00067 0.00143
Br28 -0.00001 0.00050 0.00104
Br29 0.00032 -0.00007 0.00003
Br30 -0.00037 -0.00001 0.00027
Br31 0.00034 -0.00078 -0.00125
Br32 0.00036 0.00027 -0.00129
Ba1 -0.00002 -0.00128 0.00001
Ba2 0.00037 0.00043 -0.00008
Ba3 -0.00077 0.00052 0.00019
Ba4 0.00013 -0.00004 0.00033

Br5 moved by -0.00233 -0.00138 0.01475
Ge1 -0.00278 0.00030 0.00151
Ge2 -0.00018 0.00072 -0.00023
Ge3 -0.00024 -0.00090 0.00112
Ge4 0.05563 0.00224 0.05919
Ge5 0.00036 0.00007 -0.00023
Ge6 0.00061 -0.00054 0.00060
Br1 0.00098 0.00025 0.00310
Br2 -0.00074 -0.00021 0.00093
Br3 -0.00117 -0.00010 0.00046
Br4 -0.00097 0.00070 0.00170
Br5 -0.06485 0.00024 -0.07016
Br6 -0.00615 -0.00016 -0.00349
Br7 0.00028 -0.00132 -0.00010
Br8 0.00028 0.00095 -0.00065
Br9 -0.00085 -0.00070 -0.00017
Br10 0.00051 -0.00013 -0.00040
Br11 -0.00012 -0.00062 0.00133
Br12 -0.00009 -0.00041 0.00137
Br13 0.00009 0.00072 0.00050
Br14 -0.00048 0.00039 0.00153
Br15 0.00022 0.00029 -0.00062
Br16 0.00003 -0.00075 -0.00124
Br17 0.00052 0.00037 -0.00038
Br18 0.00033 -0.00047 -0.00156
Br19 0.00119 -0.00216 0.00340
Br20 0.00057 0.00003 -0.00034
Br21 0.00092 0.00023 -0.00062
Br22 0.00053 -0.00009 -0.00071
Br23 0.00570 0.00250 0.00249
Br24 0.00804 -0.00364 0.00476
Br25 -0.00062 0.00052 0.00003
Br26 0.00038 0.00016 -0.00062
Br27 -0.00016 0.00079 0.00157
Br28 0.00000 0.00037 0.00120
Br29 0.00040 0.00023 0.00000
Br30 -0.00040 0.00024 0.00004
Br31 0.00027 -0.00064 -0.00110
Br32 0.00033 0.00020 -0.00118
Ba1 -0.00103 0.00034 -0.00005
Ba2 -0.00017 -0.00031 0.00017
Ba3 0.00230 0.00009 -0.00263
Ba4 0.00052 0.00022 -0.00057

Br5 moved by 0.00233 0.00138 -0.01475
Ge1 -0.00082 0.00022 -0.00206
Ge2 -0.00017 0.00072 0.00092
Ge3 -0.00005 -0.00100 0.00195
Ge4 -0.05741 -0.00073 -0.06018
Ge5 0.00028 0.00007 0.00093
Ge6 -0.00057 -0.00061 0.00241
Br1 -0.00204 0.00019 -0.00194
Br2 -0.00105 -0.00014 0.00071
Br3 -0.00058 0.00025 0.00080
Br4 -0.00031 -0.00113 0.00004
Br5 0.06406 -0.00102 0.06936
Br6 0.00644 -0.00043 0.00325
Br7 0.00122 0.00050 -0.00041
Br8 0.00072 -0.00020 -0.00052
Br9 -0.00080 -0.00075 -0.00026
Br10 0.00055 -0.00016 -0.00070
Br11 -0.00009 -0.00091 0.00099
Br12 -0.00014 -0.00014 0.00104
Br13 0.00017 0.00074 0.00023
Br14 -0.00017 0.00055 -0.00001
Br15 0.00021 0.00003 -0.00095
Br16 -0.00003 -0.00051 -0.00154
Br17 0.00017 0.00061 -0.00133
Br18 0.00048 -0.00055 -0.00228
Br19 0.00065 0.00197 -0.00440
Br20 0.00097 -0.00009 -0.00052
Br21 0.00047 0.00028 -0.00031
Br22 -0.00026 0.00050 0.00017
Br23 -0.00479 -0.00393 -0.00278
Br24 -0.00612 0.00336 -0.00520
Br25 -0.00064 0.00055 -0.00012
Br26 0.00044 0.00021 -0.00090
Br27 -0.00013 0.00051 0.00123
Br28 -0.00004 0.00068 0.00083
Br29 0.00019 0.00038 0.00007
Br30 -0.00037 0.00032 0.00045
Br31 0.00042 -0.00086 -0.00140
Br32 0.00043 0.00045 -0.00148
Ba1 0.00054 -0.00131 0.00033
Ba2 0.00054 0.00051 0.00025
Ba3 -0.00224 0.00098 0.00243
Ba4 -0.00012 -0.00012 0.00088

Br6 moved by 0.01500 0.00000 0.00000
Ge1 -0.00417 -0.00005 -0.00081
Ge2 -0.00017 0.00071 0.00061
Ge3 -0.00045 -0.00097 0.00163
Ge4 0.10782 0.00267 -0.06274
Ge5 0.00029 0.00006 0.00059
Ge6 0.00020 -0.00058 0.00203
Br1 0.00607 -0.00083 -0.00268
Br2 -0.00112 -0.00021 0.00066
Br3 -0.00053 0.00039 0.00089
Br4 -0.00099 -0.00026 0.00083
Br5 0.01469 -0.00029 -0.00431
Br6 -0.13465 -0.00314 0.06992
Br7 0.00131 -0.00063 0.00027
Br8 0.00126 0.00109 0.00017
Br9 -0.00082 -0.00073 -0.00024
Br10 0.00055 -0.00015 -0.00062
Br11 -0.00010 -0.00084 0.00108
Br12 -0.00013 -0.00021 0.00113
Br13 0.00013 0.00071 -0.00011
Br14 -0.00034 0.00048 0.00053
Br15 0.00026 0.00012 -0.00085
Br16 0.00003 -0.00059 -0.00145
Br17 0.00039 0.00047 -0.00096
Br18 0.00040 -0.00054 -0.00219
Br19 0.00060 -0.00013 -0.00040
Br20 0.00134 0.00039 -0.00133
Br21 0.00174 0.00014 0.00011
Br22 0.00076 0.00023 -0.00052
Br23 0.00088 -0.00161 -0.00326
Br24 0.00162 0.00111 -0.00406
Br25 -0.00062 0.00054 -0.00007
Br26 0.00041 0.00021 -0.00081
Br27 -0.00014 0.00059 0.00133
Br28 -0.00002 0.00059 0.00094
Br29 0.00045 0.00033 0.00004
Br30 -0.00027 0.00029 0.00028
Br31 0.00034 -0.00079 -0.00131
Br32 0.00036 0.00037 -0.00139
Ba1 -0.00032 -0.00125 0.00008
Ba2 0.00008 0.00053 0.00017
Ba3 0.00246 0.00182 0.00632
Ba4 0.00042 -0.00005 0.00051

Br6 moved by -0.01500 0.00000 0.00000
Ge1 0.00059 0.00058 0.00035
Ge2 -0.00018 0.00072 0.00007
Ge3 0.00016 -0.00094 0.00142
Ge4 -0.11694 -0.00140 0.06620
Ge5 0.00035 0.00007 0.00010
Ge6 -0.00016 -0.00057 0.00096
Br1 -0.00698 0.00123 0.00376
Br2 -0.00066 -0.00014 0.00099
Br3 -0.00122 -0.00023 0.00038
Br4 -0.00029 -0.00013 0.00092
Br5 -0.01389 -0.00031 0.00397
Br6 0.14075 0.00266 -0.07506
Br7 0.00023 -0.00020 -0.00080
Br8 -0.00024 -0.00031 -0.00135
Br9 -0.00082 -0.00072 -0.00019
Br10 0.00050 -0.00014 -0.00048
Br11 -0.00011 -0.00069 0.00125
Br12 -0.00010 -0.00034 0.00129
Br13 0.00014 0.00076 0.00084
Br14 -0.00031 0.00046 0.00099
Br15 0.00018 0.00020 -0.00072
Br16 -0.00003 -0.00067 -0.00133
Br17 0.00030 0.00051 -0.00074
Br18 0.00040 -0.00049 -0.00164
Br19 0.00126 -0.00015 -0.00046
Br20 0.00019 -0.00046 0.00046
Br21 -0.00037 0.00037 -0.00105
Br22 -0.00050 0.00018 -0.00002
Br23 -0.00010 0.00014 0.00300
Br24 0.00012 -0.00131 0.00359
Br25 -0.00064 0.00052 -0.00002
Br26 0.00041 0.00017 -0.00070
Br27 -0.00016 0.00071 0.00147
Br28 -0.00002 0.00046 0.00109
Br29 0.00014 0.00028 0.00003
Br30 -0.00051 0.00027 0.00022
Br31 0.00035 -0.00071 -0.00118
Br32 0.00040 0.00028 -0.00126
Ba1 -0.00018 0.00029 0.00022
Ba2 0.00030 -0.00033 0.00026
Ba3 -0.00233 -0.00077 -0.00663
Ba4 -0.00001 0.00015 -0.00021

Br6 moved by 0.00000 0.01500 0.00000
Ge1 -0.00171 0.00013 -0.00025
Ge2 -0.00019 0.00072 0.00046
Ge3 -0.00011 -0.00120 0.00165
Ge4 -0.00055 0.01353 -0.00183
Ge5 0.00033 0.00007 0.00046
Ge6 -0.00005 -0.00081 0.00163
Br1 -0.00069 0.00046 0.00005
Br2 -0.00073 -0.00027 0.00074
Br3 -0.00100 -0.00006 0.00054
Br4 -0.00046 0.00009 0.00137
Br5 0.00166 -0.00342 -0.00020
Br6 -0.00319 -0.01869 0.00014
Br7 0.00047 0.00009 -0.00040
Br8 0.00104 0.00108 -0.00015
Br9 -0.00082 -0.00073 -0.00023
Br10 0.00053 -0.00015 -0.00057
Br11 -0.00010 -0.00079 0.00113
Br12 -0.00012 -0.00025 0.00118
Br13 0.00013 0.00104 0.00036
Br14 -0.00030 0.00056 0.00069
Br15 0.00022 0.00011 -0.00089
Br16 -0.00002 -0.00063 -0.00136
Br17 0.00037 0.00054 -0.00091
Br18 0.00036 -0.00051 -0.00183
Br19 0.00100 0.00000 -0.00042
Br20 0.00079 0.00009 -0.00035
Br21 0.00059 0.00289 -0.00043
Br22 0.00011 0.00002 -0.00022
Br23 -0.00485 0.00070 0.00678
Br24 0.00631 0.00203 -0.00783
Br25 -0.00064 0.00053 -0.00007
Br26 0.00043 0.00018 -0.00082
Br27 -0.00015 0.00062 0.00137
Br28 -0.00003 0.00055 0.00098
Br29 0.00028 0.00056 0.00004
Br30 -0.00039 0.00062 0.00022
Br31 0.00037 -0.00073 -0.00126
Br32 0.00038 0.00038 -0.00137
Ba1 -0.00044 0.00023 0.00017
Ba2 0.00028 -0.00029 0.00067
Ba3 0.00076 0.00059 0.00067
Ba4 0.00014 0.00010 0.00006

Br6 moved by 0.00000 -0.01500 0.00000
Ge1 -0.00189 0.00041 -0.00026
Ge2 -0.00016 0.00071 0.00023
Ge3 -0.00018 -0.00070 0.00142
Ge4 -0.00246 -0.01223 -0.00014
Ge5 0.00031 0.00007 0.00025
Ge6 0.00009 -0.00034 0.00138
Br1 -0.00029 -0.00007 0.00118
Br2 -0.00105 -0.00008 0.00089
Br3 -0.00075 0.00021 0.00071
Br4 -0.00083 -0.00051 0.00038
Br5 -0.00021 0.00284 -0.00019
Br6 0.00261 0.01819 -0.00003
Br7 0.00106 -0.00090 -0.00013
Br8 -0.00001 -0.00032 -0.00102
Br9 -0.00082 -0.00072 -0.00020
Br10 0.00052 -0.00014 -0.00053
Br11 -0.00010 -0.00074 0.00119
Br12 -0.00011 -0.00030 0.00123
Br13 0.00013 0.00042 0.00036
Br14 -0.00035 0.00039 0.00082
Br15 0.00021 0.00021 -0.00068
Br16 0.00002 -0.00063 -0.00143
Br17 0.00032 0.00043 -0.00079
Br18 0.00045 -0.00051 -0.00201
Br19 0.00084 -0.00027 -0.00044
Br20 0.00075 -0.00014 -0.00051
Br21 0.00083 -0.00241 -0.00050
Br22 0.00016 0.00039 -0.00032
Br23 0.00562 -0.00224 -0.00707
Br24 -0.00460 -0.00219 0.00737
Br25 -0.00062 0.00054 -0.00002
Br26 0.00039 0.00019 -0.00070
Br27 -0.00015 0.00068 0.00143
Br28 -0.00001 0.00050 0.00105
Br29 0.00031 0.00004 0.00004
Br30 -0.00039 -0.00006 0.00027
Br31 0.00032 -0.00078 -0.00125
Br32 0.00039 0.00027 -0.00129
Ba1 -0.00006 -0.00118 0.00011
Ba2 0.00010 0.00047 -0.00023
Ba3 -0.00063 0.00049 -0.00083
Ba4 0.00027 0.00001 0.00024

Br6 moved by -0.00233 -0.00138 0.01475
Ge1 -0.00035 0.00045 0.00224
Ge2 -0.00015 0.00074 -0.00081
Ge3 0.00005 -0.00091 0.00063
Ge4 -0.08154 -0.00210 0.06978
Ge5 0.00035 0.00009 -0.00078
Ge6 -0.00067 -0.00053 -0.00015
Br1 -0.00531 0.00062 0.00374
Br2 -0.00021 0.00007 0.00119
Br3 -0.00142 0.00015 0.00075
Br4 -0.00007 0.00069 0.00093
Br5 0.00174 0.00027 -0.00238
Br6 0.09553 0.00192 -0.08853
Br7 0.00088 -0.00118 -0.00065
Br8 0.00079 0.00124 -0.00080
Br9 -0.00079 -0.00071 -0.00005
Br10 0.00046 -0.00013 -0.00025
Br11 -0.00014 -0.00047 0.00152
Br12 -0.00007 -0.00055 0.00155
Br13 0.00036 0.00072 0.00150
Br14 -0.00033 0.00044 0.00113
Br15 0.00016 0.00040 -0.00047
Br16 0.00001 -0.00086 -0.00109
Br17 0.00037 0.00045 -0.00035
Br18 0.00023 -0.00083 -0.00088
Br19 0.00164 -0.00045 -0.00023
Br20 -0.00003 -0.00065 0.00045
Br21 0.00012 -0.00004 -0.00106
Br22 -0.00021 0.00017 -0.00056
Br23 -0.00611 0.00340 0.00450
Br24 -0.00708 -0.00522 0.00700
Br25 -0.00063 0.00050 0.00009
Br26 0.00035 0.00013 -0.00049
Br27 -0.00017 0.00091 0.00172
Br28 0.00001 0.00024 0.00134
Br29 0.00032 0.00024 -0.00012
Br30 -0.00061 0.00024 0.00029
Br31 0.00038 -0.00053 -0.00095
Br32 0.00048 0.00009 -0.00103
Ba1 -0.00047 0.00036 0.00057
Ba2 0.00023 -0.00023 -0.00011
Ba3 0.00181 0.00074 0.00158
Ba4 0.00008 0.00015 -0.00074

Br6 moved by 0.00233 0.00138 -0.01475
Ge1 -0.00323 0.00009 -0.00277
Ge2 -0.00020 0.00069 0.00150
Ge3 -0.00034 -0.00099 0.00244
Ge4 0.07327 0.00352 -0.06904
Ge5 0.00029 0.00005 0.00148
Ge6 0.00070 -0.00062 0.00315
Br1 0.00440 -0.00018 -0.00260
Br2 -0.00160 -0.00042 0.00045
Br3 -0.00032 0.00000 0.00051
Br4 -0.00122 -0.00111 0.00082
Br5 -0.00037 -0.00085 0.00195
Br6 -0.09034 -0.00251 0.08633
Br7 0.00065 0.00038 0.00012
Br8 0.00022 -0.00050 -0.00038
Br9 -0.00085 -0.00075 -0.00038
Br10 0.00059 -0.00016 -0.00084
Br11 -0.00007 -0.00106 0.00080
Br12 -0.00016 0.00000 0.00087
Br13 -0.00010 0.00074 -0.00076
Br14 -0.00032 0.00050 0.00039
Br15 0.00027 -0.00008 -0.00110
Br16 -0.00001 -0.00040 -0.00169
Br17 0.00032 0.00053 -0.00134
Br18 0.00058 -0.00018 -0.00297
Br19 0.00019 0.00018 -0.00063
Br20 0.00160 0.00061 -0.00134
Br21 0.00126 0.00056 0.00013
Br22 0.00047 0.00025 0.00003
Br23 0.00673 -0.00474 -0.00469
Br24 0.00861 0.00486 -0.00733
Br25 -0.00063 0.00057 -0.00018
Br26 0.00047 0.00025 -0.00103
Br27 -0.00012 0.00039 0.00109
Br28 -0.00005 0.00080 0.00069
Br29 0.00026 0.00036 0.00019
Br30 -0.00017 0.00032 0.00020
Br31 0.00031 -0.00098 -0.00155
Br32 0.00028 0.00056 -0.00163
Ba1 -0.00002 -0.00135 -0.00030
Ba2 0.00015 0.00045 0.00052
Ba3 -0.00182 0.00027 -0.00216
Ba4 0.00032 -0.00006 0.00104

Br7 moved by 0.01500 0.00000 0.00000
Ge1 0.01086 0.00504 0.00358
Ge2 -0.00017 0.00074 0.00029
Ge3 -0.00300 -0.00109 0.00141
Ge4 -0.00229 0.00068 -0.00078
Ge5 0.00032 0.00010 0.00031
Ge6 -0.00095 -0.00067 0.00150
Br1 -0.00060 0.00024 0.00064
Br2 -0.00085 -0.00021 0.00088
Br3 -0.00090 0.00008 0.00062
Br4 0.00039 -0.00014 0.00093
Br5 0.00142 0.00018 -0.00051
Br6 0.00067 -0.00058 0.00006
Br7 -0.01851 -0.00566 -0.00410
Br8 -0.00211 0.00079 -0.00058
Br9 -0.00082 -0.00073 -0.00020
Br10 0.00052 -0.00015 -0.00054
Br11 -0.00011 -0.00076 0.00117
Br12 -0.00011 -0.00030 0.00123
Br13 0.00172 0.00054 0.00137
Br14 0.00112 0.00063 -0.00005
Br15 0.00055 0.00018 -0.00078
Br16 0.00027 -0.00062 -0.00138
Br17 0.00033 0.00047 -0.00086
Br18 0.00045 -0.00049 -0.00186
Br19 0.00102 -0.00023 -0.00061
Br20 0.00066 0.00011 -0.00012
Br21 0.00176 0.00589 0.00632
Br22 0.00086 -0.00525 -0.00764
Br23 0.00031 -0.00077 -0.00018
Br24 0.00383 -0.00004 -0.00025
Br25 -0.00063 0.00053 -0.00004
Br26 0.00041 0.00018 -0.00075
Br27 -0.00014 0.00065 0.00140
Br28 -0.00002 0.00051 0.00103
Br29 0.00133 0.00021 0.00063
Br30 0.00066 0.00038 -0.00039
Br31 0.00044 -0.00074 -0.00126
Br32 0.00075 0.00031 -0.00129
Ba1 0.00026 -0.00068 0.00074
Ba2 0.00030 0.00007 0.00018
Ba3 -0.00007 0.00054 -0.00021
Ba4 0.00010 0.00004 0.00008

Br7 moved by -0.01500 0.00000 0.00000
Ge1 -0.01435 -0.00374 -0.00350
Ge2 -0.00018 0.00069 0.00039
Ge3 0.00272 -0.00084 0.00163
Ge4 -0.00147 0.00063 -0.00065
Ge5 0.00031 0.00004 0.00039
Ge6 0.00098 -0.00051 0.00151
Br1 -0.00042 0.00021 0.00061
Br2 -0.00093 -0.00014 0.00076
Br3 -0.00085 0.00007 0.00064
Br4 -0.00168 -0.00028 0.00083
Br5 -0.00002 -0.00076 0.00013
Br6 -0.00040 0.00000 -0.00029
Br7 0.01992 0.00410 0.00311
Br8 0.00312 0.00001 -0.00060
Br9 -0.00083 -0.00072 -0.00022
Br10 0.00053 -0.00014 -0.00056
Br11 -0.00010 -0.00077 0.00115
Br12 -0.00012 -0.00025 0.00119
Br13 -0.00142 0.00092 -0.00061
Br14 -0.00180 0.00030 0.00159
Br15 -0.00012 0.00014 -0.00079
Br16 -0.00027 -0.00063 -0.00140
Br17 0.00036 0.00050 -0.00083
Br18 0.00036 -0.00053 -0.00197
Br19 0.00082 -0.00004 -0.00025
Br20 0.00088 -0.00017 -0.00074
Br21 -0.00040 -0.00542 -0.00735
Br22 -0.00057 0.00563 0.00702
Br23 0.00050 -0.00077 -0.00018
Br24 -0.00207 -0.00006 -0.00031
Br25 -0.00063 0.00054 -0.00005
Br26 0.00041 0.00019 -0.00077
Br27 -0.00015 0.00065 0.00140
Br28 -0.00002 0.00054 0.00100
Br29 -0.00075 0.00040 -0.00056
Br30 -0.00142 0.00019 0.00089
Br31 0.00025 -0.00075 -0.00124
Br32 0.00002 0.00033 -0.00135
Ba1 -0.00076 -0.00028 -0.00046
Ba2 0.00007 0.00013 0.00025
Ba3 0.00017 0.00053 -0.00002
Ba4 0.00031 0.00006 0.00022

Br7 moved by 0.00000 0.01500 0.00000
Ge1 0.00274 0.11150 0.07101
Ge2 -0.00016 0.00073 -0.00044
Ge3 -0.00024 -0.00174 0.00075
Ge4 -0.00212 -0.00206 0.00052
Ge5 0.00036 0.00006 -0.00043
Ge6 -0.00005 -0.00094 0.00026
Br1 -0.00053 -0.00005 0.00033
Br2 -0.00077 -0.00038 0.00119
Br3 -0.00094 -0.00006 0.00082
Br4 -0.00052 -0.00109 0.00234
Br5 0.00139 0.00048 -0.00093
Br6 -0.00008 0.00020 -0.00089
Br7 -0.00399 -0.13436 -0.08172
Br8 0.00100 0.01510 0.00166
Br9 -0.00080 -0.00071 -0.00010
Br10 0.00048 -0.00013 -0.00034
Br11 -0.00013 -0.00057 0.00139
Br12 -0.00009 -0.00046 0.00144
Br13 -0.00050 0.00186 -0.00006
Br14 0.00028 0.00157 0.00043
Br15 0.00021 0.00041 -0.00055
Br16 0.00004 -0.00056 -0.00132
Br17 0.00036 0.00052 -0.00045
Br18 0.00041 -0.00042 -0.00152
Br19 0.00089 0.00013 -0.00027
Br20 0.00077 0.00028 -0.00006
Br21 0.00166 0.00190 0.00306
Br22 -0.00105 0.00232 0.00443
Br23 0.00041 -0.00012 -0.00008
Br24 0.00092 0.00127 -0.00109
Br25 -0.00061 0.00052 0.00007
Br26 0.00036 0.00016 -0.00056
Br27 -0.00018 0.00084 0.00162
Br28 -0.00001 0.00034 0.00124
Br29 -0.00026 0.00164 0.00118
Br30 0.00008 0.00153 0.00124
Br31 0.00034 -0.00070 -0.00122
Br32 0.00040 0.00023 -0.00108
Ba1 -0.00069 -0.00017 -0.00101
Ba2 0.00013 0.00007 -0.00019
Ba3 0.00029 0.00110 0.00008
Ba4 0.00020 -0.00023 -0.00076

Br7 moved by 0.00000 -0.01500 0.00000
Ge1 -0.00665 -0.11659 -0.07678
Ge2 -0.00019 0.00071 0.00113
Ge3 -0.00006 -0.00017 0.00226
Ge4 -0.00165 0.00339 -0.00199
Ge5 0.00027 0.00008 0.00113
Ge6 0.00009 -0.00020 0.00279
Br1 -0.00049 0.00051 0.00091
Br2 -0.00102 0.00003 0.00046
Br3 -0.00081 0.00021 0.00043
Br4 -0.00076 0.00068 -0.00059
Br5 0.00003 -0.00105 0.00055
Br6 0.00034 -0.00078 0.00067
Br7 0.00583 0.13968 0.08658
Br8 -0.00001 -0.01491 -0.00289
Br9 -0.00084 -0.00075 -0.00033
Br10 0.00058 -0.00016 -0.00076
Br11 -0.00008 -0.00096 0.00093
Br12 -0.00014 -0.00009 0.00098
Br13 0.00077 -0.00043 0.00079
Br14 -0.00094 -0.00065 0.00110
Br15 0.00022 -0.00008 -0.00101
Br16 -0.00004 -0.00071 -0.00145
Br17 0.00033 0.00046 -0.00125
Br18 0.00039 -0.00060 -0.00232
Br19 0.00095 -0.00040 -0.00059
Br20 0.00077 -0.00033 -0.00080
Br21 -0.00031 -0.00138 -0.00407
Br22 0.00137 -0.00192 -0.00507
Br23 0.00040 -0.00143 -0.00028
Br24 0.00084 -0.00142 0.00053
Br25 -0.00065 0.00055 -0.00016
Br26 0.00046 0.00021 -0.00096
Br27 -0.00012 0.00046 0.00118
Br28 -0.00003 0.00071 0.00079
Br29 0.00083 -0.00099 -0.00104
Br30 -0.00084 -0.00093 -0.00068
Br31 0.00035 -0.00081 -0.00129
Br32 0.00036 0.00045 -0.00160
Ba1 0.00019 -0.00079 0.00130
Ba2 0.00024 0.00013 0.00062
Ba3 -0.00020 -0.00003 -0.00029
Ba4 0.00021 0.00033 0.00107

Br7 moved by -0.00233 -0.00138 0.01475
Ge1 -0.00082 0.05784 0.05950
Ge2 -0.00015 0.00073 -0.00076
Ge3 0.00020 -0.00066 0.00169
Ge4 -0.00196 -0.00050 0.00167
Ge5 0.00037 0.00005 -0.00077
Ge6 0.00013 -0.00201 0.00003
Br1 -0.00050 -0.00008 0.00032
Br2 -0.00079 -0.00034 0.00126
Br3 -0.00091 -0.00004 0.00093
Br4 -0.00069 -0.00114 0.00215
Br5 -0.00007 -0.00073 -0.00005
Br6 0.00060 -0.00042 -0.00039
Br7 0.00074 -0.06853 -0.07176
Br8 0.00079 -0.00287 -0.00415
Br9 -0.00080 -0.00070 -0.00006
Br10 0.00046 -0.00012 -0.00025
Br11 -0.00015 -0.00049 0.00147
Br12 -0.00008 -0.00054 0.00153
Br13 0.00126 0.00122 0.00143
Br14 -0.00170 0.00101 0.00189
Br15 0.00016 0.00017 -0.00077
Br16 -0.00002 -0.00070 -0.00155
Br17 0.00036 0.00049 -0.00025
Br18 0.00042 -0.00041 -0.00135
Br19 0.00088 0.00013 -0.00006
Br20 0.00079 0.00023 0.00003
Br21 0.00446 0.00684 0.00303
Br22 -0.00354 0.00824 0.00620
Br23 0.00041 -0.00072 -0.00054
Br24 0.00047 0.00061 -0.00095
Br25 -0.00060 0.00051 0.00012
Br26 0.00035 0.00015 -0.00047
Br27 -0.00018 0.00091 0.00174
Br28 0.00001 0.00025 0.00133
Br29 -0.00013 0.00098 0.00087
Br30 -0.00037 0.00077 0.00111
Br31 0.00028 -0.00023 -0.00085
Br32 0.00042 -0.00063 -0.00012
Ba1 -0.00067 -0.00014 -0.00149
Ba2 0.00010 0.00008 -0.00052
Ba3 0.00029 0.00098 -0.00020
Ba4 0.00020 -0.00019 -0.00100

Br7 moved by 0.00233 0.00138 -0.01475
Ge1 -0.00302 -0.05965 -0.06069
Ge2 -0.00020 0.00070 0.00144
Ge3 -0.00048 -0.00124 0.00137
Ge4 -0.00179 0.00182 -0.00306
Ge5 0.00027 0.00009 0.00146
Ge6 -0.00009 0.00081 0.00297
Br1 -0.00052 0.00053 0.00093
Br2 -0.00099 0.00000 0.00038
Br3 -0.00084 0.00019 0.00034
Br4 -0.00059 0.00073 -0.00039
Br5 0.00147 0.00016 -0.00035
Br6 -0.00033 -0.00015 0.00016
Br7 0.00100 0.07027 0.07197
Br8 0.00022 0.00366 0.00298
Br9 -0.00084 -0.00076 -0.00036
Br10 0.00060 -0.00017 -0.00085
Br11 -0.00006 -0.00103 0.00086
Br12 -0.00015 -0.00001 0.00088
Br13 -0.00098 0.00025 -0.00068
Br14 0.00100 -0.00007 -0.00033
Br15 0.00027 0.00015 -0.00080
Br16 0.00002 -0.00056 -0.00123
Br17 0.00033 0.00049 -0.00144
Br18 0.00039 -0.00061 -0.00248
Br19 0.00097 -0.00040 -0.00080
Br20 0.00075 -0.00029 -0.00088
Br21 -0.00319 -0.00643 -0.00403
Br22 0.00396 -0.00801 -0.00690
Br23 0.00039 -0.00083 0.00017
Br24 0.00128 -0.00073 0.00037
Br25 -0.00066 0.00056 -0.00021
Br26 0.00047 0.00022 -0.00104
Br27 -0.00012 0.00040 0.00106
Br28 -0.00005 0.00079 0.00071
Br29 0.00070 -0.00035 -0.00077
Br30 -0.00040 -0.00019 -0.00058
Br31 0.00041 -0.00126 -0.00165
Br32 0.00034 0.00127 -0.00251
Ba1 0.00018 -0.00082 0.00177
Ba2 0.00028 0.00012 0.00093
Ba3 -0.00019 0.00009 -0.00003
Ba4 0.00021 0.00029 0.00130

Br8 moved by 0.01500 0.00000 0.00000
Ge1 0.01075 0.00093 -0.00045
Ge2 -0.00018 0.00074 0.00035
Ge3 -0.00299 -0.00103 0.00156
Ge4 -0.00225 0.00067 -0.00069
Ge5 0.00032 0.00009 0.00036
Ge6 -0.00086 -0.00063 0.00151
Br1 -0.00065 0.00022 0.00067
Br2 -0.00086 -0.00020 0.00088
Br3 -0.00088 0.00010 0.00060
Br4 0.00105 0.00002 0.00072
Br5 0.00125 -0.00062 -0.00035
Br6 0.00088 0.00022 0.00034
Br7 -0.00186 0.00007 -0.00034
Br8 -0.01797 -0.00087 0.00014
Br9 -0.00082 -0.00073 -0.00021
Br10 0.00053 -0.00015 -0.00055
Br11 -0.00010 -0.00077 0.00115
Br12 -0.00011 -0.00029 0.00121
Br13 0.00137 0.00082 0.00103
Br14 0.00101 0.00034 -0.00006
Br15 0.00048 0.00017 -0.00079
Br16 0.00034 -0.00062 -0.00139
Br17 0.00034 0.00046 -0.00089
Br18 0.00043 -0.00050 -0.00190
Br19 0.00097 -0.00019 -0.00050
Br20 0.00073 0.00003 -0.00031
Br21 0.00068 -0.00505 0.00533
Br22 0.00067 0.00546 -0.00728
Br23 0.00360 -0.00078 -0.00019
Br24 0.00078 -0.00007 -0.00028
Br25 -0.00063 0.00053 -0.00004
Br26 0.00041 0.00018 -0.00076
Br27 -0.00015 0.00063 0.00139
Br28 -0.00002 0.00052 0.00102
Br29 0.00133 0.00044 0.00067
Br30 0.00068 0.00013 -0.00032
Br31 0.00066 -0.00075 -0.00127
Br32 0.00046 0.00033 -0.00132
Ba1 0.00026 -0.00055 0.00084
Ba2 0.00024 0.00009 0.00020
Ba3 -0.00006 0.00052 -0.00025
Ba4 0.00018 0.00008 0.00016

Br8 moved by -0.01500 0.00000 0.00000
Ge1 -0.01436 -0.00119 0.00053
Ge2 -0.00017 0.00069 0.00034
Ge3 0.00269 -0.00085 0.00148
Ge4 -0.00152 0.00065 -0.00074
Ge5 0.00032 0.00004 0.00033
Ge6 0.00090 -0.00051 0.00150
Br1 -0.00037 0.00023 0.00058
Br2 -0.00093 -0.00015 0.00077
Br3 -0.00087 0.00005 0.00066
Br4 -0.00233 -0.00043 0.00105
Br5 0.00015 0.00002 -0.00002
Br6 -0.00061 -0.00083 -0.00058
Br7 0.00338 -0.00094 -0.00019
Br8 0.01901 0.00242 -0.00178
Br9 -0.00082 -0.00072 -0.00021
Br10 0.00053 -0.00014 -0.00054
Br11 -0.00011 -0.00076 0.00117
Br12 -0.00012 -0.00026 0.00120
Br13 -0.00108 0.00065 -0.00028
Br14 -0.00169 0.00061 0.00160
Br15 -0.00005 0.00015 -0.00078
Br16 -0.00034 -0.00064 -0.00139
Br17 0.00035 0.00051 -0.00081
Br18 0.00038 -0.00052 -0.00194
Br19 0.00087 -0.00008 -0.00037
Br20 0.00081 -0.00009 -0.00055
Br21 0.00069 0.00560 -0.00635
Br22 -0.00037 -0.00501 0.00664
Br23 -0.00280 -0.00080 -0.00017
Br24 0.00097 -0.00006 -0.00029
Br25 -0.00063 0.00054 -0.00004
Br26 0.00041 0.00019 -0.00076
Br27 -0.00014 0.00067 0.00141
Br28 -0.00002 0.00052 0.00101
Br29 -0.00076 0.00016 -0.00060
Br30 -0.00144 0.00042 0.00082
Br31 0.00003 -0.00075 -0.00123
Br32 0.00031 0.00033 -0.00133
Ba1 -0.00076 -0.00040 -0.00056
Ba2 0.00013 0.00011 0.00023
Ba3 0.00016 0.00055 0.00002
Ba4 0.00023 0.00002 0.00014

Br8 moved by 0.00000 0.01500 0.00000
Ge1 -0.00105 0.12109 -0.07609
Ge2 -0.00017 0.00071 0.00117
Ge3 -0.00019 -0.00174 0.00243
Ge4 -0.00196 -0.00209 -0.00193
Ge5 0.00029 0.00008 0.00117
Ge6 -0.00001 -0.00098 0.00271
Br1 -0.00051 0.00063 0.00090
Br2 -0.00104 0.00007 0.00041
Br3 -0.00080 0.00022 0.00040
Br4 -0.00083 0.00058 -0.00123
Br5 0.00029 0.00031 0.00039
Br6 0.00082 0.00041 0.00095
Br7 0.00116 0.01488 -0.00214
Br8 -0.00118 -0.14385 0.08513
Br9 -0.00084 -0.00075 -0.00033
Br10 0.00058 -0.00016 -0.00078
Br11 -0.00009 -0.00096 0.00092
Br12 -0.00016 -0.00008 0.00097
Br13 0.00058 0.00181 0.00059
Br14 -0.00083 0.00156 0.00107
Br15 0.00024 0.00022 -0.00087
Br16 -0.00002 -0.00037 -0.00165
Br17 0.00033 0.00045 -0.00127
Br18 0.00040 -0.00060 -0.00231
Br19 0.00091 -0.00036 -0.00054
Br20 0.00076 -0.00031 -0.00066
Br21 0.00026 0.00202 -0.00402
Br22 0.00105 0.00166 -0.00444
Br23 0.00044 0.00057 0.00064
Br24 0.00088 0.00059 -0.00040
Br25 -0.00066 0.00055 -0.00017
Br26 0.00046 0.00021 -0.00098
Br27 -0.00014 0.00046 0.00116
Br28 -0.00004 0.00072 0.00078
Br29 0.00073 0.00155 -0.00102
Br30 -0.00091 0.00159 -0.00089
Br31 0.00036 -0.00086 -0.00152
Br32 0.00038 0.00039 -0.00136
Ba1 0.00029 -0.00051 0.00135
Ba2 0.00026 0.00005 0.00064
Ba3 -0.00020 -0.00022 -0.00036
Ba4 0.00017 0.00046 0.00116

Br8 moved by 0.00000 -0.01500 0.00000
Ge1 -0.00247 -0.11455 0.07027
Ge2 -0.00018 0.00072 -0.00048
Ge3 -0.00010 -0.00016 0.00058
Ge4 -0.00181 0.00338 0.00047
Ge5 0.00035 0.00006 -0.00047
Ge6 0.00004 -0.00020 0.00035
Br1 -0.00051 -0.00018 0.00035
Br2 -0.00074 -0.00042 0.00123
Br3 -0.00095 -0.00007 0.00085
Br4 -0.00046 -0.00099 0.00299
Br5 0.00112 -0.00091 -0.00076
Br6 -0.00057 -0.00100 -0.00118
Br7 0.00038 -0.01512 0.00158
Br8 0.00210 0.13807 -0.08088
Br9 -0.00080 -0.00071 -0.00009
Br10 0.00047 -0.00013 -0.00032
Br11 -0.00012 -0.00057 0.00140
Br12 -0.00007 -0.00047 0.00144
Br13 -0.00032 -0.00033 0.00015
Br14 0.00017 -0.00060 0.00045
Br15 0.00019 0.00011 -0.00068
Br16 0.00002 -0.00090 -0.00112
Br17 0.00036 0.00053 -0.00043
Br18 0.00040 -0.00042 -0.00154
Br19 0.00093 0.00009 -0.00032
Br20 0.00078 0.00025 -0.00020
Br21 0.00107 -0.00149 0.00300
Br22 -0.00072 -0.00124 0.00381
Br23 0.00037 -0.00209 -0.00100
Br24 0.00087 -0.00072 -0.00017
Br25 -0.00060 0.00052 0.00008
Br26 0.00036 0.00016 -0.00054
Br27 -0.00016 0.00084 0.00164
Br28 0.00000 0.00033 0.00125
Br29 -0.00016 -0.00099 0.00115
Br30 0.00015 -0.00107 0.00144
Br31 0.00033 -0.00065 -0.00100
Br32 0.00039 0.00028 -0.00131
Ba1 -0.00079 -0.00045 -0.00107
Ba2 0.00012 0.00015 -0.00021
Ba3 0.00030 0.00129 0.00015
Ba4 0.00024 -0.00036 -0.00086

Br8 moved by -0.00233 -0.00138 0.01475
Ge1 -0.00414 -0.07825 0.07038
Ge2 -0.00017 0.00073 -0.00093
Ge3 0.00037 -0.00101 0.00147
Ge4 -0.00188 0.00226 0.00182
Ge5 0.00036 0.00006 -0.00090
Ge6 0.00021 0.00082 -0.00023
Br1 -0.00050 -0.00027 0.00033
Br2 -0.00071 -0.00046 0.00138
Br3 -0.00097 -0.00009 0.00099
Br4 -0.00077 -0.00096 0.00370
Br5 0.00028 -0.00015 -0.00032
Br6 0.00070 -0.00001 -0.00034
Br7 0.00114 0.00035 -0.00343
Br8 0.00452 0.09297 -0.08309
Br9 -0.00079 -0.00070 -0.00004
Br10 0.00044 -0.00012 -0.00019
Br11 -0.00014 -0.00046 0.00152
Br12 -0.00005 -0.00056 0.00159
Br13 0.00087 -0.00005 0.00110
Br14 -0.00170 -0.00018 0.00194
Br15 0.00015 0.00022 -0.00092
Br16 -0.00004 -0.00071 -0.00131
Br17 0.00037 0.00053 -0.00020
Br18 0.00040 -0.00040 -0.00131
Br19 0.00094 0.00014 -0.00024
Br20 0.00082 0.00027 -0.00013
Br21 0.00297 -0.00602 0.00256
Br22 -0.00303 -0.00744 0.00587
Br23 -0.00013 -0.00170 -0.00100
Br24 0.00089 -0.00022 -0.00062
Br25 -0.00059 0.00051 0.00015
Br26 0.00034 0.00015 -0.00044
Br27 -0.00016 0.00095 0.00176
Br28 0.00003 0.00022 0.00136
Br29 -0.00015 -0.00052 0.00095
Br30 -0.00019 -0.00059 0.00148
Br31 0.00019 0.00013 -0.00008
Br32 0.00041 -0.00017 -0.00095
Ba1 -0.00097 -0.00045 -0.00170
Ba2 0.00009 0.00018 -0.00053
Ba3 0.00036 0.00148 -0.00016
Ba4 0.00023 -0.00047 -0.00129

Br8 moved by 0.00233 0.00138 -0.01475
Ge1 0.00039 0.08294 -0.07261
Ge2 -0.00018 0.00070 0.00161
Ge3 -0.00064 -0.00090 0.00161
Ge4 -0.00188 -0.00096 -0.00320
Ge5 0.00028 0.00008 0.00159
Ge6 -0.00017 -0.00195 0.00323
Br1 -0.00053 0.00072 0.00093
Br2 -0.00107 0.00012 0.00027
Br3 -0.00079 0.00024 0.00027
Br4 -0.00050 0.00056 -0.00195
Br5 0.00111 -0.00045 -0.00006
Br6 -0.00043 -0.00058 0.00011
Br7 0.00038 -0.00120 0.00291
Br8 -0.00340 -0.09662 0.08376
Br9 -0.00085 -0.00076 -0.00039
Br10 0.00061 -0.00017 -0.00090
Br11 -0.00007 -0.00106 0.00081
Br12 -0.00018 0.00001 0.00083
Br13 -0.00060 0.00151 -0.00036
Br14 0.00102 0.00113 -0.00039
Br15 0.00028 0.00011 -0.00065
Br16 0.00004 -0.00055 -0.00147
Br17 0.00032 0.00045 -0.00150
Br18 0.00041 -0.00062 -0.00252
Br19 0.00090 -0.00041 -0.00062
Br20 0.00072 -0.00033 -0.00073
Br21 -0.00171 0.00666 -0.00359
Br22 0.00350 0.00806 -0.00662
Br23 0.00093 0.00016 0.00063
Br24 0.00086 0.00010 0.00005
Br25 -0.00067 0.00056 -0.00023
Br26 0.00048 0.00023 -0.00108
Br27 -0.00013 0.00036 0.00104
Br28 -0.00007 0.00083 0.00067
Br29 0.00071 0.00108 -0.00084
Br30 -0.00057 0.00112 -0.00094
Br31 0.00049 -0.00162 -0.00240
Br32 0.00035 0.00082 -0.00171
Ba1 0.00048 -0.00051 0.00199
Ba2 0.00028 0.00002 0.00095
Ba3 -0.00026 -0.00042 -0.00008
Ba4 0.00018 0.00057 0.00159

Br9 moved by 0.01500 0.00000 0.00000
Ge1 -0.00183 0.00027 -0.00034
Ge2 -0.00256 0.00075 0.00029
Ge3 -0.00016 -0.00093 0.00127
Ge4 -0.00183 0.00066 -0.00080
Ge5 0.11778 -0.00133 0.07446
Ge6 0.00000 -0.00076 0.00148
Br1 -0.00033 0.00026 0.00083
Br2 -0.00095 -0.00039 0.00071
Br3 -0.00121 0.00031 0.00133
Br4 -0.00076 -0.00031 0.00093
Br5 0.00065 -0.00030 -0.00022
Br6 0.00014 -0.00030 -0.00008
Br7 0.00077 -0.00038 -0.00025
Br8 0.00051 0.00035 -0.00057
Br9 -0.13953 0.00066 -0.08606
Br10 0.01459 -0.00068 0.00293
Br11 0.00054 -0.00037 0.00074
Br12 0.00064 -0.00109 0.00058
Br13 0.00010 0.00075 0.00033
Br14 -0.00032 0.00049 0.00078
Br15 0.00018 0.00018 -0.00075
Br16 0.00006 -0.00061 -0.00120
Br17 0.00550 0.00057 0.00120
Br18 0.00009 -0.00028 -0.00167
Br19 0.00053 0.00024 -0.00085
Br20 0.00090 0.00002 -0.00039
Br21 0.00070 0.00026 -0.00045
Br22 0.00014 0.00022 -0.00027
Br23 0.00040 -0.00074 -0.00014
Br24 0.00087 -0.00009 -0.00025
Br25 0.00008 0.00057 0.00033
Br26 0.00142 0.00029 -0.00116
Br27 0.00072 0.00196 0.00556
Br28 0.00021 -0.00010 0.00356
Br29 0.00034 0.00030 0.00011
Br30 -0.00039 0.00029 0.00026
Br31 0.00039 -0.00074 -0.00116
Br32 0.00045 0.00046 -0.00129
Ba1 -0.00080 0.00019 0.00040
Ba2 -0.00095 -0.00106 -0.00052
Ba3 0.00053 0.00021 -0.00053
Ba4 0.00238 0.00023 0.00083

Br9 moved by -0.01500 0.00000 0.00000
Ge1 -0.00177 0.00027 -0.00016
Ge2 0.00222 0.00068 0.00035
Ge3 -0.00013 -0.00097 0.00182
Ge4 -0.00193 0.00065 -0.00061
Ge5 -0.12269 0.00169 -0.07926
Ge6 0.00003 -0.00039 0.00154
Br1 -0.00070 0.00019 0.00040
Br2 -0.00084 0.00004 0.00093
Br3 -0.00055 -0.00019 -0.00012
Br4 -0.00052 -0.00010 0.00081
Br5 0.00073 -0.00028 -0.00015
Br6 0.00014 -0.00029 -0.00014
Br7 0.00076 -0.00042 -0.00029
Br8 0.00050 0.00040 -0.00062
Br9 0.14403 -0.00229 0.09134
Br10 -0.01415 0.00041 -0.00406
Br11 -0.00074 -0.00113 0.00158
Br12 -0.00086 0.00051 0.00182
Br13 0.00016 0.00071 0.00039
Br14 -0.00033 0.00045 0.00073
Br15 0.00025 0.00014 -0.00082
Br16 -0.00006 -0.00064 -0.00159
Br17 -0.00470 0.00038 -0.00278
Br18 0.00072 -0.00072 -0.00217
Br19 0.00131 -0.00050 -0.00002
Br20 0.00064 -0.00007 -0.00048
Br21 0.00069 0.00025 -0.00048
Br22 0.00013 0.00019 -0.00028
Br23 0.00040 -0.00080 -0.00023
Br24 0.00088 -0.00004 -0.00032
Br25 -0.00135 0.00049 -0.00041
Br26 -0.00062 0.00008 -0.00034
Br27 -0.00103 -0.00075 -0.00288
Br28 -0.00029 0.00124 -0.00165
Br29 0.00024 0.00031 -0.00004
Br30 -0.00038 0.00027 0.00023
Br31 0.00030 -0.00077 -0.00135
Br32 0.00031 0.00020 -0.00137
Ba1 0.00030 -0.00114 -0.00011
Ba2 0.00133 0.00124 0.00093
Ba3 -0.00044 0.00085 0.00032
Ba4 -0.00202 -0.00013 -0.00049

Br9 moved by 0.00000 0.01500 0.00000
Ge1 -0.00178 0.00027 -0.00038
Ge2 -0.00019 0.00014 0.00053
Ge3 -0.00040 -0.00088 0.00113
Ge4 -0.00190 0.00066 -0.00083
Ge5 -0.00151 0.01399 -0.00124
Ge6 -0.00019 -0.00055 0.00158
Br1 -0.00055 0.00027 0.00068
Br2 -0.00088 -0.00004 0.00069
Br3 -0.00078 0.00079 0.00199
Br4 -0.00059 -0.00015 0.00089
Br5 0.00071 -0.00030 -0.00016
Br6 0.00013 -0.00030 -0.00009
Br7 0.00076 -0.00038 -0.00024
Br8 0.00050 0.00035 -0.00056
Br9 0.00025 -0.02199 -0.00109
Br10 0.00092 -0.00327 -0.00075
Br11 0.00020 -0.00012 0.00103
Br12 -0.00069 0.00064 0.00156
Br13 0.00016 0.00073 0.00038
Br14 -0.00033 0.00046 0.00081
Br15 0.00043 0.00014 -0.00059
Br16 0.00027 -0.00057 -0.00105
Br17 0.00055 0.00132 -0.00040
Br18 0.00055 -0.00007 -0.00252
Br19 0.00111 -0.00035 -0.00022
Br20 0.00069 -0.00008 -0.00038
Br21 0.00070 0.00025 -0.00044
Br22 0.00012 0.00020 -0.00022
Br23 0.00040 -0.00075 -0.00015
Br24 0.00088 -0.00009 -0.00025
Br25 -0.00064 0.00042 -0.00008
Br26 0.00053 0.00276 -0.00086
Br27 0.00553 0.00307 0.00945
Br28 -0.00564 0.00251 -0.00621
Br29 0.00031 0.00029 0.00003
Br30 -0.00039 0.00027 0.00029
Br31 0.00048 -0.00073 -0.00132
Br32 0.00053 0.00030 -0.00140
Ba1 -0.00006 -0.00083 -0.00019
Ba2 0.00044 0.00094 0.00009
Ba3 -0.00003 0.00063 0.00005
Ba4 -0.00062 0.00003 0.00046

Br9 moved by 0.00000 -0.01500 0.00000
Ge1 -0.00182 0.00027 -0.00014
Ge2 -0.00016 0.00130 0.00016
Ge3 0.00011 -0.00102 0.00193
Ge4 -0.00187 0.00066 -0.00061
Ge5 0.00296 -0.01394 0.00259
Ge6 0.00022 -0.00060 0.00142
Br1 -0.00047 0.00019 0.00057
Br2 -0.00091 -0.00030 0.00094
Br3 -0.00097 -0.00063 -0.00071
Br4 -0.00069 -0.00026 0.00086
Br5 0.00068 -0.00029 -0.00021
Br6 0.00014 -0.00029 -0.00012
Br7 0.00077 -0.00042 -0.00030
Br8 0.00051 0.00039 -0.00062
Br9 -0.00280 0.02068 0.00014
Br10 0.00020 0.00298 -0.00033
Br11 -0.00040 -0.00140 0.00129
Br12 0.00047 -0.00121 0.00084
Br13 0.00010 0.00073 0.00035
Br14 -0.00032 0.00048 0.00071
Br15 0.00000 0.00019 -0.00098
Br16 -0.00027 -0.00069 -0.00172
Br17 0.00018 -0.00039 -0.00127
Br18 0.00025 -0.00097 -0.00131
Br19 0.00074 0.00007 -0.00063
Br20 0.00085 0.00002 -0.00048
Br21 0.00069 0.00025 -0.00049
Br22 0.00015 0.00021 -0.00032
Br23 0.00040 -0.00079 -0.00021
Br24 0.00088 -0.00004 -0.00031
Br25 -0.00062 0.00064 0.00000
Br26 0.00032 -0.00237 -0.00066
Br27 -0.00586 -0.00179 -0.00675
Br28 0.00556 -0.00145 0.00815
Br29 0.00028 0.00031 0.00005
Br30 -0.00039 0.00029 0.00021
Br31 0.00020 -0.00077 -0.00118
Br32 0.00023 0.00035 -0.00126
Ba1 -0.00044 -0.00013 0.00046
Ba2 -0.00005 -0.00073 0.00035
Ba3 0.00013 0.00043 -0.00028
Ba4 0.00102 0.00006 -0.00015

Br9 moved by -0.00233 -0.00138 0.01475
Ge1 -0.00180 0.00026 -0.00081
Ge2 -0.00120 0.00078 0.00207
Ge3 -0.00011 -0.00066 0.00073
Ge4 -0.00184 0.00066 -0.00128
Ge5 0.05659 -0.00248 0.06057
Ge6 0.00002 -0.00051 0.00103
Br1 -0.00033 0.00034 0.00109
Br2 -0.00110 -0.00025 0.00093
Br3 -0.00060 0.00211 0.00446
Br4 -0.00073 -0.00025 0.00123
Br5 0.00067 -0.00031 -0.00014
Br6 0.00011 -0.00031 0.00004
Br7 0.00077 -0.00029 -0.00011
Br8 0.00050 0.00026 -0.00044
Br9 -0.06499 0.00036 -0.07042
Br10 -0.00571 0.00014 -0.00390
Br11 -0.00031 -0.00150 0.00112
Br12 -0.00063 0.00066 0.00138
Br13 0.00016 0.00072 0.00044
Br14 -0.00040 0.00046 0.00089
Br15 0.00012 0.00016 -0.00070
Br16 0.00002 -0.00079 -0.00097
Br17 0.00193 0.00031 0.00168
Br18 0.00004 -0.00151 -0.00099
Br19 0.00060 0.00007 -0.00063
Br20 0.00094 0.00001 -0.00033
Br21 0.00071 0.00027 -0.00039
Br22 0.00011 0.00023 -0.00014
Br23 0.00040 -0.00065 0.00000
Br24 0.00088 -0.00017 -0.00011
Br25 -0.00037 0.00057 -0.00017
Br26 0.00079 -0.00001 -0.00118
Br27 0.00589 0.00432 0.00499
Br28 0.00632 -0.00302 0.00500
Br29 0.00044 0.00026 0.00026
Br30 -0.00049 0.00026 0.00039
Br31 0.00038 -0.00068 -0.00116
Br32 0.00045 0.00021 -0.00136
Ba1 -0.00063 -0.00001 0.00016
Ba2 -0.00064 -0.00086 0.00006
Ba3 0.00038 0.00035 -0.00085
Ba4 0.00263 0.00050 -0.00245

Br9 moved by 0.00233 0.00138 -0.01475
Ge1 -0.00179 0.00028 0.00029
Ge2 0.00085 0.00065 -0.00135
Ge3 -0.00018 -0.00125 0.00233
Ge4 -0.00193 0.00065 -0.00015
Ge5 -0.05803 0.00259 -0.06037
Ge6 0.00001 -0.00065 0.00197
Br1 -0.00069 0.00011 0.00016
Br2 -0.00069 -0.00010 0.00071
Br3 -0.00115 -0.00188 -0.00308
Br4 -0.00056 -0.00016 0.00052
Br5 0.00072 -0.00027 -0.00022
Br6 0.00016 -0.00028 -0.00026
Br7 0.00075 -0.00051 -0.00042
Br8 0.00050 0.00048 -0.00075
Br9 0.06563 -0.00182 0.07049
Br10 0.00674 -0.00043 0.00283
Br11 0.00011 -0.00001 0.00118
Br12 0.00041 -0.00122 0.00101
Br13 0.00010 0.00074 0.00029
Br14 -0.00026 0.00048 0.00062
Br15 0.00031 0.00016 -0.00087
Br16 -0.00002 -0.00046 -0.00181
Br17 -0.00120 0.00065 -0.00329
Br18 0.00075 0.00046 -0.00283
Br19 0.00124 -0.00034 -0.00024
Br20 0.00061 -0.00007 -0.00053
Br21 0.00068 0.00024 -0.00054
Br22 0.00016 0.00018 -0.00040
Br23 0.00040 -0.00089 -0.00036
Br24 0.00087 0.00005 -0.00045
Br25 -0.00089 0.00050 0.00008
Br26 0.00003 0.00038 -0.00035
Br27 -0.00630 -0.00315 -0.00228
Br28 -0.00651 0.00420 -0.00308
Br29 0.00015 0.00034 -0.00019
Br30 -0.00029 0.00030 0.00010
Br31 0.00030 -0.00082 -0.00135
Br32 0.00031 0.00044 -0.00130
Ba1 0.00013 -0.00094 0.00014
Ba2 0.00100 0.00104 0.00038
Ba3 -0.00028 0.00071 0.00063
Ba4 -0.00218 -0.00039 0.00273

Br10 moved by 0.01500 0.00000 0.00000
Ge1 -0.00179 0.00028 -0.00001
Ge2 -0.00250 0.00104 -0.00012
Ge3 -0.00013 -0.00114 0.00173
Ge4 -0.00191 0.00066 -0.00049
Ge5 0.11564 -0.00009 -0.06635
Ge6 0.00004 -0.00055 0.00189
Br1 -0.00047 0.00025 0.00053
Br2 -0.00034 -0.00057 -0.00001
Br3 -0.00121 0.00007 0.00066
Br4 -0.00063 -0.00019 0.00060
Br5 0.00069 -0.00029 -0.00021
Br6 0.00016 -0.00029 -0.00017
Br7 0.00076 -0.00045 -0.00035
Br8 0.00050 0.00043 -0.00067
Br9 0.01385 -0.00037 -0.00425
Br10 -0.14068 0.00029 0.07399
Br11 0.00063 -0.00151 0.00191
Br12 0.00054 -0.00006 0.00181
Br13 0.00010 0.00074 0.00031
Br14 -0.00025 0.00047 0.00064
Br15 0.00026 0.00026 -0.00087
Br16 0.00001 -0.00059 -0.00154
Br17 0.00692 0.00143 -0.00409
Br18 0.00005 -0.00045 -0.00196
Br19 0.00127 -0.00044 -0.00018
Br20 0.00053 0.00000 -0.00059
Br21 0.00070 0.00024 -0.00049
Br22 0.00014 0.00019 -0.00032
Br23 0.00041 -0.00082 -0.00025
Br24 0.00088 -0.00002 -0.00034
Br25 0.00041 0.00083 0.00053
Br26 0.00105 0.00018 -0.00104
Br27 0.00088 -0.00089 -0.00267
Br28 0.00032 0.00169 -0.00224
Br29 0.00027 0.00033 -0.00002
Br30 -0.00040 0.00030 0.00024
Br31 0.00036 -0.00078 -0.00146
Br32 0.00031 0.00037 -0.00137
Ba1 -0.00035 -0.00092 0.00006
Ba2 0.00015 0.00088 0.00015
Ba3 0.00025 0.00063 0.00024
Ba4 0.00258 -0.00113 0.00677

Br10 moved by -0.01500 0.00000 0.00000
Ge1 -0.00180 0.00026 -0.00049
Ge2 0.00214 0.00038 0.00076
Ge3 -0.00016 -0.00076 0.00135
Ge4 -0.00185 0.00065 -0.00092
Ge5 -0.10963 0.00030 0.06216
Ge6 -0.00001 -0.00060 0.00113
Br1 -0.00055 0.00020 0.00071
Br2 -0.00144 0.00021 0.00166
Br3 -0.00055 0.00008 0.00060
Br4 -0.00065 -0.00023 0.00113
Br5 0.00069 -0.00029 -0.00017
Br6 0.00012 -0.00030 -0.00005
Br7 0.00077 -0.00035 -0.00020
Br8 0.00050 0.00032 -0.00052
Br9 -0.01489 -0.00109 0.00379
Br10 0.13589 -0.00060 -0.07015
Br11 -0.00085 0.00002 0.00041
Br12 -0.00078 -0.00051 0.00060
Br13 0.00016 0.00072 0.00041
Br14 -0.00040 0.00047 0.00087
Br15 0.00017 0.00006 -0.00070
Br16 -0.00002 -0.00067 -0.00125
Br17 -0.00635 -0.00051 0.00256
Br18 0.00075 -0.00055 -0.00187
Br19 0.00057 0.00018 -0.00070
Br20 0.00100 -0.00006 -0.00027
Br21 0.00069 0.00027 -0.00045
Br22 0.00013 0.00022 -0.00023
Br23 0.00040 -0.00073 -0.00012
Br24 0.00087 -0.00010 -0.00023
Br25 -0.00166 0.00024 -0.00061
Br26 -0.00022 0.00020 -0.00047
Br27 -0.00114 0.00211 0.00537
Br28 -0.00033 -0.00056 0.00417
Br29 0.00031 0.00028 0.00009
Br30 -0.00037 0.00026 0.00025
Br31 0.00032 -0.00073 -0.00105
Br32 0.00045 0.00029 -0.00129
Ba1 -0.00014 -0.00003 0.00023
Ba2 0.00023 -0.00069 0.00026
Ba3 -0.00015 0.00043 -0.00045
Ba4 -0.00221 0.00122 -0.00636

Br10 moved by 0.00000 0.01500 0.00000
Ge1 -0.00178 0.00027 -0.00037
Ge2 -0.00033 0.00051 0.00028
Ge3 -0.00034 -0.00093 0.00126
Ge4 -0.00188 0.00066 -0.00082
Ge5 0.00087 0.01291 0.00023
Ge6 -0.00022 -0.00049 0.00164
Br1 -0.00054 0.00028 0.00068
Br2 -0.00091 -0.00006 0.00073
Br3 -0.00096 0.00022 0.00061
Br4 -0.00060 -0.00020 0.00079
Br5 0.00070 -0.00030 -0.00017
Br6 0.00013 -0.00030 -0.00009
Br7 0.00076 -0.00038 -0.00024
Br8 0.00050 0.00036 -0.00057
Br9 -0.00140 -0.00385 -0.00029
Br10 0.00140 -0.01951 0.00088
Br11 -0.00071 0.00007 0.00068
Br12 0.00018 0.00028 0.00133
Br13 0.00016 0.00072 0.00038
Br14 -0.00035 0.00046 0.00083
Br15 0.00034 0.00018 -0.00068
Br16 0.00014 -0.00065 -0.00127
Br17 0.00058 0.00083 -0.00026
Br18 0.00020 -0.00018 -0.00245
Br19 0.00104 -0.00027 -0.00035
Br20 0.00061 -0.00012 -0.00036
Br21 0.00071 0.00025 -0.00044
Br22 0.00012 0.00020 -0.00021
Br23 0.00040 -0.00075 -0.00015
Br24 0.00088 -0.00008 -0.00025
Br25 -0.00035 0.00339 -0.00005
Br26 0.00044 0.00001 -0.00081
Br27 -0.00595 0.00313 0.00903
Br28 0.00531 0.00265 -0.00628
Br29 0.00033 0.00030 0.00005
Br30 -0.00039 0.00028 0.00029
Br31 0.00060 -0.00067 -0.00149
Br32 0.00060 0.00026 -0.00145
Ba1 -0.00033 -0.00085 -0.00030
Ba2 0.00039 0.00079 0.00019
Ba3 0.00011 0.00057 -0.00001
Ba4 -0.00045 0.00005 -0.00049

Br10 moved by 0.00000 -0.01500 0.00000
Ge1 -0.00182 0.00027 -0.00015
Ge2 -0.00002 0.00092 0.00041
Ge3 0.00005 -0.00097 0.00181
Ge4 -0.00188 0.00065 -0.00062
Ge5 -0.00099 -0.01281 0.00101
Ge6 0.00026 -0.00067 0.00136
Br1 -0.00049 0.00017 0.00057
Br2 -0.00088 -0.00028 0.00091
Br3 -0.00079 -0.00007 0.00065
Br4 -0.00069 -0.00021 0.00096
Br5 0.00069 -0.00029 -0.00020
Br6 0.00014 -0.00029 -0.00012
Br7 0.00077 -0.00042 -0.00030
Br8 0.00051 0.00039 -0.00062
Br9 -0.00030 0.00240 -0.00011
Br10 0.00052 0.01939 -0.00228
Br11 0.00049 -0.00158 0.00163
Br12 -0.00042 -0.00083 0.00108
Br13 0.00010 0.00074 0.00035
Br14 -0.00030 0.00049 0.00069
Br15 0.00009 0.00014 -0.00089
Br16 -0.00014 -0.00061 -0.00150
Br17 0.00006 0.00009 -0.00141
Br18 0.00061 -0.00086 -0.00138
Br19 0.00081 0.00000 -0.00051
Br20 0.00092 0.00006 -0.00050
Br21 0.00068 0.00026 -0.00049
Br22 0.00015 0.00021 -0.00033
Br23 0.00041 -0.00079 -0.00021
Br24 0.00088 -0.00005 -0.00031
Br25 -0.00095 -0.00239 -0.00003
Br26 0.00038 0.00037 -0.00071
Br27 0.00570 -0.00185 -0.00633
Br28 -0.00531 -0.00159 0.00822
Br29 0.00027 0.00031 0.00003
Br30 -0.00039 0.00028 0.00021
Br31 0.00009 -0.00083 -0.00101
Br32 0.00017 0.00039 -0.00121
Ba1 -0.00016 -0.00012 0.00057
Ba2 -0.00001 -0.00057 0.00024
Ba3 -0.00001 0.00049 -0.00021
Ba4 0.00082 0.00007 0.00073

Br10 moved by -0.00233 -0.00138 0.01475
Ge1 -0.00178 0.00024 -0.00136
Ge2 0.00130 0.00055 0.00273
Ge3 -0.00014 -0.00094 0.00055
Ge4 -0.00185 0.00065 -0.00179
Ge5 -0.07468 -0.00085 0.06831
Ge6 -0.00001 -0.00093 0.00005
Br1 -0.00047 0.00025 0.00109
Br2 -0.00170 0.00041 0.00168
Br3 -0.00013 0.00035 0.00081
Br4 -0.00084 0.00013 0.00194
Br5 0.00073 -0.00030 -0.00002
Br6 0.00006 -0.00031 0.00018
Br7 0.00077 -0.00019 0.00006
Br8 0.00050 0.00014 -0.00025
Br9 0.00045 -0.00071 -0.00239
Br10 0.09037 0.00314 -0.08695
Br11 0.00038 -0.00190 0.00107
Br12 -0.00013 0.00050 0.00081
Br13 0.00031 0.00077 0.00064
Br14 -0.00058 0.00051 0.00115
Br15 0.00010 0.00034 -0.00070
Br16 -0.00005 -0.00081 -0.00113
Br17 -0.00466 0.00008 0.00230
Br18 0.00105 -0.00151 -0.00171
Br19 0.00034 -0.00018 -0.00034
Br20 0.00152 -0.00025 -0.00009
Br21 0.00070 0.00030 -0.00034
Br22 0.00008 0.00027 -0.00002
Br23 0.00040 -0.00056 0.00012
Br24 0.00089 -0.00026 0.00002
Br25 -0.00121 0.00028 -0.00061
Br26 0.00004 0.00026 -0.00102
Br27 -0.00712 0.00537 0.00704
Br28 -0.00733 -0.00442 0.00696
Br29 0.00044 0.00030 0.00031
Br30 -0.00048 0.00028 0.00044
Br31 0.00029 -0.00049 -0.00058
Br32 0.00051 0.00024 -0.00111
Ba1 -0.00018 -0.00003 -0.00002
Ba2 -0.00010 -0.00095 0.00067
Ba3 -0.00008 0.00041 -0.00100
Ba4 0.00228 -0.00019 0.00250

Br10 moved by 0.00233 0.00138 -0.01475
Ge1 -0.00182 0.00030 0.00085
Ge2 -0.00167 0.00088 -0.00202
Ge3 -0.00015 -0.00096 0.00252
Ge4 -0.00191 0.00066 0.00037
Ge5 0.07979 0.00095 -0.06976
Ge6 0.00005 -0.00022 0.00297
Br1 -0.00055 0.00020 0.00015
Br2 -0.00010 -0.00074 -0.00002
Br3 -0.00161 -0.00020 0.00044
Br4 -0.00045 -0.00053 -0.00018
Br5 0.00066 -0.00028 -0.00034
Br6 0.00021 -0.00028 -0.00040
Br7 0.00075 -0.00062 -0.00060
Br8 0.00051 0.00060 -0.00093
Br9 -0.00206 -0.00075 0.00202
Br10 -0.09425 -0.00338 0.08780
Br11 -0.00061 0.00038 0.00124
Br12 -0.00010 -0.00105 0.00160
Br13 -0.00005 0.00070 0.00009
Br14 -0.00007 0.00043 0.00036
Br15 0.00033 -0.00001 -0.00087
Br16 0.00005 -0.00045 -0.00165
Br17 0.00523 0.00089 -0.00390
Br18 -0.00023 0.00048 -0.00213
Br19 0.00149 -0.00010 -0.00053
Br20 0.00004 0.00019 -0.00078
Br21 0.00069 0.00021 -0.00059
Br22 0.00019 0.00014 -0.00052
Br23 0.00040 -0.00098 -0.00048
Br24 0.00087 0.00014 -0.00059
Br25 -0.00004 0.00079 0.00053
Br26 0.00078 0.00012 -0.00050
Br27 0.00702 -0.00428 -0.00442
Br28 0.00752 0.00572 -0.00517
Br29 0.00015 0.00031 -0.00023
Br30 -0.00030 0.00028 0.00006
Br31 0.00039 -0.00102 -0.00193
Br32 0.00025 0.00042 -0.00155
Ba1 -0.00031 -0.00091 0.00033
Ba2 0.00047 0.00111 -0.00022
Ba3 0.00018 0.00065 0.00078
Ba4 -0.00175 0.00024 -0.00181

Br11 moved by 0.01500 0.00000 0.00000
Ge1 -0.00180 0.00029 -0.00012
Ge2 0.01285 -0.00230 -0.00243
Ge3 0.00003 -0.00219 0.00114
Ge4 -0.00189 0.00069 -0.00059
Ge5 0.00006 0.00033 -0.00003
Ge6 0.00021 -0.00226 0.00221
Br1 -0.00052 0.00025 0.00052
Br2 -0.00094 -0.00022 0.00090
Br3 -0.00083 0.00015 0.00053
Br4 -0.00062 -0.00020 0.00083
Br5 0.00069 -0.00029 -0.00020
Br6 0.00014 -0.00029 -0.00015
Br7 0.00076 -0.00043 -0.00032
Br8 0.00051 0.00039 -0.00063
Br9 -0.00019 -0.00043 -0.00029
Br10 0.00127 -0.00075 0.00002
Br11 -0.02004 0.00475 0.00247
Br12 -0.00231 -0.00144 0.00121
Br13 0.00004 0.00093 0.00024
Br14 -0.00025 0.00060 0.00065
Br15 0.00040 0.00078 -0.00060
Br16 -0.00008 0.00036 -0.00166
Br17 0.00021 0.00047 -0.00080
Br18 0.00210 -0.00082 -0.00225
Br19 0.00092 -0.00017 -0.00049
Br20 0.00079 -0.00002 -0.00042
Br21 0.00069 0.00025 -0.00048
Br22 0.00014 0.00020 -0.00030
Br23 0.00041 -0.00081 -0.00023
Br24 0.00088 -0.00005 -0.00030
Br25 -0.00078 0.00588 0.00590
Br26 0.00118 -0.00523 -0.00790
Br27 -0.00026 0.00062 0.00145
Br28 0.00360 -0.00001 0.00127
Br29 0.00031 0.00044 0.00008
Br30 -0.00036 0.00052 0.00019
Br31 0.00169 -0.00140 0.00107
Br32 0.00032 0.00107 -0.00184
Ba1 -0.00019 -0.00046 0.00021
Ba2 0.00074 0.00020 0.00105
Ba3 0.00002 0.00047 0.00002
Ba4 0.00008 0.00012 0.00006

Br11 moved by -0.01500 0.00000 0.00000
Ge1 -0.00179 0.00025 -0.00038
Ge2 -0.01314 0.00295 0.00254
Ge3 -0.00031 0.00029 0.00193
Ge4 -0.00188 0.00062 -0.00084
Ge5 0.00059 -0.00018 0.00073
Ge6 -0.00017 0.00111 0.00079
Br1 -0.00051 0.00020 0.00072
Br2 -0.00085 -0.00013 0.00073
Br3 -0.00092 0.00001 0.00072
Br4 -0.00067 -0.00021 0.00091
Br5 0.00070 -0.00029 -0.00017
Br6 0.00013 -0.00029 -0.00007
Br7 0.00076 -0.00038 -0.00022
Br8 0.00050 0.00036 -0.00056
Br9 -0.00146 -0.00104 -0.00012
Br10 -0.00021 0.00045 -0.00110
Br11 0.01974 -0.00550 0.00031
Br12 0.00209 0.00083 0.00121
Br13 0.00022 0.00053 0.00048
Br14 -0.00041 0.00034 0.00087
Br15 0.00002 -0.00047 -0.00098
Br16 0.00008 -0.00161 -0.00113
Br17 0.00048 0.00050 -0.00090
Br18 -0.00130 -0.00021 -0.00161
Br19 0.00092 -0.00011 -0.00037
Br20 0.00075 -0.00004 -0.00044
Br21 0.00070 0.00026 -0.00045
Br22 0.00012 0.00021 -0.00024
Br23 0.00040 -0.00074 -0.00014
Br24 0.00088 -0.00008 -0.00026
Br25 -0.00046 -0.00478 -0.00591
Br26 -0.00039 0.00565 0.00649
Br27 -0.00003 0.00068 0.00135
Br28 -0.00358 0.00102 0.00077
Br29 0.00027 0.00017 -0.00001
Br30 -0.00041 0.00004 0.00029
Br31 -0.00103 -0.00008 -0.00363
Br32 0.00044 -0.00042 -0.00081
Ba1 -0.00031 -0.00049 0.00008
Ba2 -0.00036 0.00000 -0.00061
Ba3 0.00008 0.00059 -0.00023
Ba4 0.00033 -0.00001 0.00024

Br11 moved by 0.00000 0.01500 0.00000
Ge1 -0.00178 0.00026 -0.00127
Ge2 -0.00349 0.11994 0.07459
Ge3 -0.00055 -0.00107 0.00074
Ge4 -0.00182 0.00066 -0.00175
Ge5 0.00048 -0.00297 0.00183
Ge6 -0.00104 -0.00041 -0.00046
Br1 -0.00048 0.00019 0.00115
Br2 -0.00087 -0.00049 0.00112
Br3 -0.00086 -0.00017 0.00080
Br4 -0.00064 -0.00030 0.00136
Br5 0.00072 -0.00031 -0.00003
Br6 0.00006 -0.00032 0.00018
Br7 0.00077 -0.00021 0.00002
Br8 0.00050 0.00018 -0.00031
Br9 -0.00045 -0.00009 -0.00085
Br10 -0.00023 0.00067 -0.00174
Br11 0.00515 -0.14120 -0.08046
Br12 -0.00115 0.01362 0.00240
Br13 0.00026 0.00071 0.00048
Br14 -0.00032 0.00047 0.00098
Br15 0.00083 0.00016 -0.00098
Br16 0.00081 0.00018 -0.00200
Br17 0.00035 0.00092 -0.00111
Br18 0.00067 0.00036 0.00041
Br19 0.00085 0.00001 -0.00015
Br20 0.00094 0.00025 0.00006
Br21 0.00073 0.00028 -0.00031
Br22 0.00007 0.00023 -0.00001
Br23 0.00039 -0.00057 0.00011
Br24 0.00087 -0.00025 0.00002
Br25 0.00000 0.00299 0.00407
Br26 -0.00081 0.00180 0.00357
Br27 -0.00018 0.00131 0.00152
Br28 -0.00054 0.00196 -0.00002
Br29 0.00046 0.00032 0.00026
Br30 -0.00055 0.00036 0.00059
Br31 -0.00026 -0.00018 -0.00219
Br32 0.00130 0.00099 -0.00002
Ba1 -0.00033 -0.00054 -0.00042
Ba2 -0.00039 0.00005 -0.00120
Ba3 0.00008 0.00098 -0.00131
Ba4 0.00048 -0.00077 0.00033

Br11 moved by 0.00000 -0.01500 0.00000
Ge1 -0.00181 0.00028 0.00076
Ge2 0.00287 -0.11238 -0.06866
Ge3 0.00026 -0.00077 0.00233
Ge4 -0.00194 0.00065 0.00031
Ge5 0.00016 0.00308 -0.00110
Ge6 0.00108 -0.00083 0.00346
Br1 -0.00054 0.00026 0.00010
Br2 -0.00092 0.00014 0.00052
Br3 -0.00089 0.00033 0.00046
Br4 -0.00064 -0.00010 0.00039
Br5 0.00067 -0.00027 -0.00034
Br6 0.00021 -0.00027 -0.00040
Br7 0.00076 -0.00059 -0.00056
Br8 0.00051 0.00057 -0.00088
Br9 -0.00121 -0.00137 0.00043
Br10 0.00131 -0.00097 0.00066
Br11 -0.00505 0.13308 0.07735
Br12 0.00088 -0.01367 0.00004
Br13 0.00000 0.00077 0.00025
Br14 -0.00033 0.00048 0.00054
Br15 -0.00041 0.00013 -0.00060
Br16 -0.00078 -0.00146 -0.00079
Br17 0.00034 0.00005 -0.00059
Br18 0.00013 -0.00138 -0.00426
Br19 0.00100 -0.00029 -0.00071
Br20 0.00060 -0.00031 -0.00093
Br21 0.00066 0.00023 -0.00063
Br22 0.00020 0.00018 -0.00053
Br23 0.00042 -0.00097 -0.00047
Br24 0.00088 0.00013 -0.00058
Br25 -0.00119 -0.00191 -0.00404
Br26 0.00156 -0.00143 -0.00499
Br27 -0.00011 -0.00001 0.00128
Br28 0.00049 -0.00088 0.00204
Br29 0.00013 0.00028 -0.00019
Br30 -0.00023 0.00018 -0.00009
Br31 0.00095 -0.00131 -0.00030
Br32 -0.00056 -0.00032 -0.00268
Ba1 -0.00017 -0.00042 0.00071
Ba2 0.00077 0.00015 0.00163
Ba3 0.00002 0.00008 0.00110
Ba4 -0.00007 0.00088 -0.00003

Br11 moved by -0.00233 -0.00138 0.01475
Ge1 -0.00178 0.00027 -0.00137
Ge2 -0.00436 0.05967 0.05657
Ge3 -0.00080 0.00027 0.00082
Ge4 -0.00183 0.00065 -0.00187
Ge5 0.00035 -0.00131 0.00267
Ge6 0.00011 -0.00167 0.00029
Br1 -0.00048 0.00019 0.00121
Br2 -0.00084 -0.00043 0.00108
Br3 -0.00086 -0.00017 0.00081
Br4 -0.00065 -0.00030 0.00142
Br5 0.00072 -0.00031 -0.00002
Br6 0.00006 -0.00032 0.00021
Br7 0.00077 -0.00019 0.00004
Br8 0.00050 0.00015 -0.00028
Br9 -0.00137 -0.00097 -0.00024
Br10 0.00122 -0.00060 -0.00053
Br11 0.00358 -0.06775 -0.06564
Br12 0.00027 -0.00279 -0.00190
Br13 0.00029 0.00086 0.00060
Br14 -0.00051 0.00053 0.00085
Br15 0.00032 -0.00018 -0.00097
Br16 0.00048 -0.00223 -0.00061
Br17 0.00036 0.00092 -0.00112
Br18 0.00020 0.00016 0.00056
Br19 0.00084 0.00001 -0.00011
Br20 0.00092 0.00022 0.00006
Br21 0.00073 0.00028 -0.00029
Br22 0.00006 0.00024 0.00002
Br23 0.00039 -0.00055 0.00016
Br24 0.00089 -0.00027 0.00004
Br25 0.00177 0.00684 0.00254
Br26 -0.00304 0.00776 0.00500
Br27 -0.00007 0.00070 0.00106
Br28 -0.00080 0.00147 0.00011
Br29 0.00055 0.00020 0.00028
Br30 -0.00076 -0.00002 0.00086
Br31 0.00248 -0.00168 0.00171
Br32 0.00054 0.00066 -0.00074
Ba1 -0.00033 -0.00055 -0.00053
Ba2 -0.00046 0.00004 -0.00147
Ba3 0.00007 0.00098 -0.00139
Ba4 0.00048 -0.00078 0.00009

Br11 moved by 0.00233 0.00138 -0.01475
Ge1 -0.00182 0.00027 0.00087
Ge2 0.00409 -0.05608 -0.05541
Ge3 0.00054 -0.00218 0.00225
Ge4 -0.00193 0.00066 0.00045
Ge5 0.00028 0.00146 -0.00203
Ge6 -0.00008 0.00051 0.00273
Br1 -0.00054 0.00026 0.00003
Br2 -0.00095 0.00008 0.00055
Br3 -0.00089 0.00032 0.00044
Br4 -0.00064 -0.00010 0.00032
Br5 0.00066 -0.00027 -0.00035
Br6 0.00022 -0.00027 -0.00043
Br7 0.00075 -0.00061 -0.00058
Br8 0.00051 0.00060 -0.00091
Br9 -0.00028 -0.00050 -0.00016
Br10 -0.00016 0.00030 -0.00055
Br11 -0.00375 0.06381 0.06743
Br12 -0.00050 0.00219 0.00430
Br13 -0.00002 0.00061 0.00013
Br14 -0.00014 0.00041 0.00066
Br15 0.00011 0.00049 -0.00060
Br16 -0.00048 0.00101 -0.00220
Br17 0.00033 0.00005 -0.00058
Br18 0.00060 -0.00118 -0.00441
Br19 0.00100 -0.00028 -0.00076
Br20 0.00062 -0.00028 -0.00093
Br21 0.00066 0.00023 -0.00064
Br22 0.00020 0.00017 -0.00057
Br23 0.00041 -0.00099 -0.00053
Br24 0.00087 0.00015 -0.00061
Br25 -0.00293 -0.00567 -0.00258
Br26 0.00370 -0.00722 -0.00638
Br27 -0.00022 0.00061 0.00175
Br28 0.00076 -0.00044 0.00194
Br29 0.00004 0.00040 -0.00021
Br30 0.00000 0.00058 -0.00038
Br31 -0.00187 0.00022 -0.00428
Br32 0.00021 -0.00001 -0.00195
Ba1 -0.00016 -0.00041 0.00083
Ba2 0.00083 0.00015 0.00190
Ba3 0.00003 0.00008 0.00119
Ba4 -0.00007 0.00088 0.00023

Br12 moved by 0.01500 0.00000 0.00000
Ge1 -0.00180 0.00030 -0.00042
Ge2 0.01301 -0.00513 0.00579
Ge3 0.00010 -0.00268 0.00076
Ge4 -0.00188 0.00067 -0.00089
Ge5 0.00001 0.00030 0.00070
Ge6 0.00021 -0.00183 0.00190
Br1 -0.00053 0.00024 0.00067
Br2 -0.00100 -0.00034 0.00117
Br3 -0.00077 0.00016 0.00047
Br4 -0.00060 -0.00024 0.00099
Br5 0.00070 -0.00030 -0.00016
Br6 0.00012 -0.00030 -0.00006
Br7 0.00076 -0.00038 -0.00024
Br8 0.00051 0.00033 -0.00054
Br9 -0.00007 -0.00130 -0.00067
Br10 0.00119 0.00017 -0.00043
Br11 -0.00231 -0.00175 0.00111
Br12 -0.02087 0.00808 -0.00246
Br13 0.00019 0.00099 0.00045
Br14 -0.00032 0.00061 0.00073
Br15 0.00013 0.00090 -0.00025
Br16 0.00149 -0.00136 -0.00394
Br17 0.00026 0.00051 -0.00083
Br18 0.00145 -0.00051 -0.00170
Br19 0.00089 -0.00014 -0.00040
Br20 0.00082 0.00003 -0.00032
Br21 0.00070 0.00026 -0.00044
Br22 0.00013 0.00021 -0.00023
Br23 0.00040 -0.00075 -0.00014
Br24 0.00088 -0.00009 -0.00022
Br25 0.00077 -0.00550 0.00699
Br26 0.00095 0.00559 -0.00804
Br27 0.00329 0.00010 0.00116
Br28 -0.00013 0.00049 0.00096
Br29 0.00037 0.00044 0.00015
Br30 -0.00049 0.00049 0.00037
Br31 0.00028 0.00036 -0.00091
Br32 0.00057 0.00094 -0.00152
Ba1 -0.00014 -0.00046 0.00002
Ba2 0.00066 0.00031 0.00068
Ba3 -0.00006 0.00057 -0.00030
Ba4 0.00009 -0.00002 0.00001

Br12 moved by -0.01500 0.00000 0.00000
Ge1 -0.00180 0.00023 -0.00008
Ge2 -0.01350 0.00729 -0.00567
Ge3 -0.00040 0.00077 0.00230
Ge4 -0.00189 0.00064 -0.00054
Ge5 0.00062 -0.00017 0.00000
Ge6 -0.00019 0.00068 0.00112
Br1 -0.00050 0.00021 0.00057
Br2 -0.00079 -0.00001 0.00047
Br3 -0.00098 -0.00001 0.00079
Br4 -0.00069 -0.00017 0.00075
Br5 0.00069 -0.00029 -0.00021
Br6 0.00015 -0.00029 -0.00016
Br7 0.00076 -0.00043 -0.00031
Br8 0.00050 0.00042 -0.00065
Br9 -0.00158 -0.00014 0.00026
Br10 -0.00013 -0.00044 -0.00066
Br11 0.00209 0.00028 0.00121
Br12 0.02082 -0.00937 0.00531
Br13 0.00007 0.00047 0.00027
Br14 -0.00033 0.00033 0.00079
Br15 0.00031 -0.00058 -0.00132
Br16 -0.00147 0.00007 0.00110
Br17 0.00043 0.00047 -0.00087
Br18 -0.00065 -0.00052 -0.00216
Br19 0.00095 -0.00014 -0.00046
Br20 0.00072 -0.00009 -0.00055
Br21 0.00069 0.00025 -0.00049
Br22 0.00014 0.00020 -0.00032
Br23 0.00040 -0.00080 -0.00023
Br24 0.00087 -0.00003 -0.00035
Br25 -0.00200 0.00652 -0.00696
Br26 -0.00014 -0.00524 0.00660
Br27 -0.00365 0.00124 0.00164
Br28 0.00009 0.00055 0.00107
Br29 0.00022 0.00017 -0.00008
Br30 -0.00029 0.00007 0.00012
Br31 0.00041 -0.00188 -0.00160
Br32 0.00021 -0.00027 -0.00114
Ba1 -0.00036 -0.00049 0.00027
Ba2 -0.00028 -0.00012 -0.00025
Ba3 0.00016 0.00049 0.00009
Ba4 0.00031 0.00012 0.00030

Br12 moved by 0.00000 0.01500 0.00000
Ge1 -0.00179 0.00028 0.00073
Ge2 -0.00743 0.11114 -0.06912
Ge3 -0.00123 -0.00074 0.00345
Ge4 -0.00192 0.00064 0.00025
Ge5 0.00065 -0.00294 -0.00110
Ge6 -0.00036 -0.00068 0.00230
Br1 -0.00053 0.00025 0.00012
Br2 -0.00091 0.00016 0.00038
Br3 -0.00083 0.00039 0.00040
Br4 -0.00065 -0.00010 0.00037
Br5 0.00067 -0.00027 -0.00032
Br6 0.00020 -0.00027 -0.00038
Br7 0.00074 -0.00059 -0.00056
Br8 0.00049 0.00057 -0.00087
Br9 -0.00163 0.00020 0.00071
Br10 0.00076 0.00042 0.00033
Br11 -0.00122 0.01263 -0.00026
Br12 0.00835 -0.13160 0.07828
Br13 -0.00001 0.00081 0.00005
Br14 -0.00017 0.00049 0.00054
Br15 0.00114 0.00084 -0.00210
Br16 -0.00069 -0.00009 -0.00033
Br17 0.00035 0.00017 -0.00057
Br18 0.00023 -0.00149 -0.00356
Br19 0.00098 -0.00029 -0.00068
Br20 0.00063 -0.00026 -0.00087
Br21 0.00066 0.00023 -0.00062
Br22 0.00019 0.00018 -0.00053
Br23 0.00040 -0.00096 -0.00046
Br24 0.00086 0.00012 -0.00056
Br25 -0.00190 0.00255 -0.00368
Br26 0.00198 0.00308 -0.00629
Br27 -0.00072 0.00205 0.00241
Br28 -0.00006 0.00119 0.00090
Br29 0.00031 0.00031 -0.00017
Br30 -0.00026 0.00024 0.00014
Br31 0.00122 0.00021 -0.00051
Br32 0.00099 0.00027 -0.00115
Ba1 -0.00018 -0.00050 0.00069
Ba2 0.00069 0.00046 0.00162
Ba3 0.00005 0.00022 0.00100
Ba4 -0.00007 0.00068 0.00002

Br12 moved by 0.00000 -0.01500 0.00000
Ge1 -0.00180 0.00026 -0.00125
Ge2 0.00762 -0.11557 0.07502
Ge3 0.00094 -0.00108 -0.00039
Ge4 -0.00185 0.00067 -0.00169
Ge5 0.00000 0.00310 0.00184
Ge6 0.00039 -0.00055 0.00070
Br1 -0.00049 0.00020 0.00113
Br2 -0.00088 -0.00051 0.00126
Br3 -0.00092 -0.00023 0.00086
Br4 -0.00064 -0.00031 0.00137
Br5 0.00072 -0.00031 -0.00005
Br6 0.00007 -0.00032 0.00016
Br7 0.00079 -0.00022 0.00002
Br8 0.00052 0.00018 -0.00032
Br9 -0.00004 -0.00165 -0.00112
Br10 0.00031 -0.00069 -0.00142
Br11 0.00105 -0.01466 0.00262
Br12 -0.00914 0.13735 -0.08127
Br13 0.00027 0.00067 0.00068
Br14 -0.00048 0.00046 0.00098
Br15 -0.00069 -0.00053 0.00049
Br16 0.00069 -0.00119 -0.00244
Br17 0.00034 0.00081 -0.00113
Br18 0.00057 0.00047 -0.00027
Br19 0.00086 0.00001 -0.00018
Br20 0.00091 0.00019 0.00001
Br21 0.00073 0.00028 -0.00031
Br22 0.00007 0.00023 -0.00001
Br23 0.00041 -0.00058 0.00009
Br24 0.00089 -0.00025 0.00000
Br25 0.00070 -0.00146 0.00367
Br26 -0.00122 -0.00272 0.00489
Br27 0.00043 -0.00078 0.00038
Br28 0.00001 -0.00014 0.00112
Br29 0.00028 0.00029 0.00024
Br30 -0.00051 0.00031 0.00036
Br31 -0.00057 -0.00170 -0.00201
Br32 -0.00021 0.00042 -0.00152
Ba1 -0.00032 -0.00045 -0.00041
Ba2 -0.00032 -0.00026 -0.00119
Ba3 0.00005 0.00084 -0.00122
Ba4 0.00047 -0.00057 0.00028

Br12 moved by -0.00233 -0.00138 0.01475
Ge1 -0.00179 0.00026 -0.00153
Ge2 0.00465 -0.07901 0.07086
Ge3 -0.00014 0.00061 0.00020
Ge4 -0.00184 0.00065 -0.00195
Ge5 0.00007 0.00200 0.00286
Ge6 0.00075 -0.00146 0.00060
Br1 -0.00049 0.00022 0.00128
Br2 -0.00087 -0.00049 0.00134
Br3 -0.00094 -0.00026 0.00104
Br4 -0.00063 -0.00032 0.00151
Br5 0.00072 -0.00032 -0.00001
Br6 0.00005 -0.00032 0.00024
Br7 0.00078 -0.00016 0.00010
Br8 0.00051 0.00013 -0.00022
Br9 -0.00147 -0.00036 -0.00009
Br10 0.00100 -0.00012 -0.00093
Br11 0.00034 -0.00068 -0.00170
Br12 -0.00178 0.09129 -0.08342
Br13 0.00054 0.00098 0.00104
Br14 -0.00062 0.00052 0.00105
Br15 -0.00010 -0.00052 -0.00010
Br16 -0.00261 0.00047 0.00226
Br17 0.00036 0.00085 -0.00125
Br18 0.00046 0.00058 -0.00039
Br19 0.00088 0.00001 -0.00011
Br20 0.00090 0.00018 0.00008
Br21 0.00074 0.00028 -0.00028
Br22 0.00006 0.00024 0.00005
Br23 0.00041 -0.00052 0.00016
Br24 0.00089 -0.00029 0.00005
Br25 0.00366 -0.00649 0.00415
Br26 -0.00379 -0.00882 0.00707
Br27 -0.00032 -0.00038 0.00039
Br28 -0.00005 0.00034 0.00071
Br29 0.00046 0.00020 0.00012
Br30 -0.00053 0.00011 0.00046
Br31 -0.00022 0.00054 -0.00059
Br32 0.00010 0.00052 -0.00152
Ba1 -0.00035 -0.00045 -0.00065
Ba2 -0.00032 -0.00033 -0.00164
Ba3 0.00005 0.00081 -0.00143
Ba4 0.00050 -0.00049 0.00014

Br12 moved by 0.00233 0.00138 -0.01475
Ge1 -0.00181 0.00028 0.00103
Ge2 -0.00452 0.07647 -0.06853
Ge3 -0.00015 -0.00253 0.00286
Ge4 -0.00192 0.00066 0.00052
Ge5 0.00056 -0.00185 -0.00221
Ge6 -0.00073 0.00029 0.00242
Br1 -0.00054 0.00023 -0.00004
Br2 -0.00091 0.00014 0.00030
Br3 -0.00081 0.00041 0.00021
Br4 -0.00065 -0.00009 0.00023
Br5 0.00067 -0.00027 -0.00036
Br6 0.00022 -0.00026 -0.00045
Br7 0.00074 -0.00064 -0.00064
Br8 0.00050 0.00062 -0.00097
Br9 -0.00017 -0.00108 -0.00031
Br10 0.00005 -0.00016 -0.00015
Br11 -0.00055 -0.00081 0.00400
Br12 0.00101 -0.08752 0.08404
Br13 -0.00029 0.00048 -0.00032
Br14 -0.00003 0.00042 0.00046
Br15 0.00054 0.00087 -0.00150
Br16 0.00270 -0.00180 -0.00513
Br17 0.00033 0.00013 -0.00047
Br18 0.00034 -0.00160 -0.00345
Br19 0.00097 -0.00028 -0.00076
Br20 0.00064 -0.00024 -0.00094
Br21 0.00065 0.00023 -0.00066
Br22 0.00021 0.00017 -0.00060
Br23 0.00040 -0.00102 -0.00053
Br24 0.00086 0.00017 -0.00062
Br25 -0.00477 0.00743 -0.00414
Br26 0.00442 0.00896 -0.00836
Br27 0.00004 0.00168 0.00242
Br28 0.00001 0.00070 0.00132
Br29 0.00013 0.00041 -0.00005
Br30 -0.00025 0.00045 0.00003
Br31 0.00091 -0.00206 -0.00193
Br32 0.00067 0.00015 -0.00114
Ba1 -0.00014 -0.00051 0.00094
Ba2 0.00070 0.00052 0.00207
Ba3 0.00005 0.00025 0.00121
Ba4 -0.00009 0.00060 0.00018

Br13 moved by 0.01500 0.00000 0.00000
Ge1 -0.00250 0.00020 -0.00084
Ge2 -0.00013 0.00085 -0.00049
Ge3 -0.00254 -0.00097 0.00233
Ge4 -0.00227 0.00051 -0.00178
Ge5 0.00033 -0.00010 -0.00022
Ge6 0.12031 0.00109 0.07796
Br1 -0.00052 0.00023 0.00095
Br2 -0.00088 -0.00020 0.00104
Br3 -0.00086 0.00009 0.00085
Br4 -0.00064 -0.00023 0.00122
Br5 0.00066 -0.00029 -0.00023
Br6 0.00013 -0.00029 0.00014
Br7 0.00231 -0.00102 0.00102
Br8 0.00171 0.00081 0.00036
Br9 -0.00085 -0.00070 -0.00018
Br10 0.00050 -0.00011 -0.00037
Br11 -0.00020 -0.00063 0.00132
Br12 -0.00006 -0.00042 0.00162
Br13 -0.14465 -0.00114 -0.08722
Br14 0.01566 0.00081 0.00259
Br15 0.00108 0.00061 -0.00167
Br16 0.00066 -0.00110 -0.00217
Br17 0.00034 0.00047 -0.00051
Br18 0.00042 -0.00048 -0.00156
Br19 0.00094 -0.00014 -0.00022
Br20 0.00079 -0.00001 -0.00021
Br21 0.00080 0.00029 -0.00034
Br22 0.00029 0.00022 -0.00022
Br23 0.00152 -0.00130 -0.00053
Br24 0.00187 0.00038 -0.00046
Br25 -0.00058 0.00050 0.00012
Br26 0.00038 0.00017 -0.00060
Br27 -0.00011 0.00078 0.00167
Br28 0.00007 0.00051 0.00119
Br29 0.00100 0.00032 0.00025
Br30 0.00073 0.00048 -0.00041
Br31 0.00179 0.00199 0.00373
Br32 0.00240 -0.00239 0.00375
Ba1 -0.00028 -0.00054 -0.00046
Ba2 0.00016 0.00017 -0.00035
Ba3 0.00002 0.00061 -0.00067
Ba4 0.00018 -0.00003 -0.00041

Br13 moved by -0.01500 0.00000 0.00000
Ge1 -0.00110 0.00034 0.00037
Ge2 -0.00022 0.00058 0.00118
Ge3 0.00223 -0.00094 0.00077
Ge4 -0.00151 0.00080 0.00030
Ge5 0.00030 0.00023 0.00092
Ge6 -0.11438 -0.00214 -0.06960
Br1 -0.00050 0.00022 0.00030
Br2 -0.00091 -0.00015 0.00060
Br3 -0.00089 0.00007 0.00041
Br4 -0.00065 -0.00017 0.00052
Br5 0.00073 -0.00029 -0.00013
Br6 0.00014 -0.00029 -0.00033
Br7 -0.00083 0.00024 -0.00163
Br8 -0.00074 -0.00009 -0.00160
Br9 -0.00079 -0.00076 -0.00024
Br10 0.00056 -0.00017 -0.00073
Br11 -0.00001 -0.00090 0.00101
Br12 -0.00017 -0.00014 0.00079
Br13 0.13853 0.00247 0.08246
Br14 -0.01574 0.00015 -0.00104
Br15 -0.00067 -0.00031 0.00011
Br16 -0.00067 -0.00013 -0.00060
Br17 0.00035 0.00050 -0.00119
Br18 0.00038 -0.00054 -0.00228
Br19 0.00091 -0.00013 -0.00064
Br20 0.00075 -0.00005 -0.00065
Br21 0.00058 0.00022 -0.00060
Br22 -0.00001 0.00019 -0.00033
Br23 -0.00069 -0.00025 0.00016
Br24 -0.00009 -0.00051 -0.00010
Br25 -0.00068 0.00057 -0.00020
Br26 0.00044 0.00021 -0.00091
Br27 -0.00018 0.00052 0.00114
Br28 -0.00011 0.00054 0.00084
Br29 -0.00041 0.00028 -0.00018
Br30 -0.00149 0.00009 0.00090
Br31 -0.00111 -0.00344 -0.00614
Br32 -0.00163 0.00299 -0.00631
Ba1 -0.00021 -0.00042 0.00075
Ba2 0.00022 0.00003 0.00078
Ba3 0.00007 0.00045 0.00045
Ba4 0.00022 0.00013 0.00071

Br13 moved by 0.00000 0.01500 0.00000
Ge1 -0.00187 -0.00275 -0.00035
Ge2 -0.00041 0.00079 0.00006
Ge3 -0.00022 -0.00152 0.00166
Ge4 -0.00187 -0.00016 -0.00062
Ge5 0.00013 0.00009 0.00048
Ge6 0.00111 0.01146 0.00241
Br1 -0.00052 0.00022 0.00067
Br2 -0.00089 -0.00017 0.00083
Br3 -0.00087 0.00008 0.00064
Br4 -0.00064 -0.00021 0.00087
Br5 0.00069 -0.00021 -0.00019
Br6 0.00011 0.00001 -0.00010
Br7 0.00057 0.00075 0.00030
Br8 0.00058 0.00144 -0.00127
Br9 -0.00080 -0.00073 -0.00022
Br10 0.00053 -0.00015 -0.00051
Br11 0.00010 -0.00080 0.00132
Br12 0.00014 -0.00020 0.00151
Br13 -0.00123 -0.01863 -0.00129
Br14 0.00004 -0.00225 0.00076
Br15 0.00072 0.00096 -0.00110
Br16 -0.00054 0.00025 -0.00107
Br17 0.00034 0.00049 -0.00082
Br18 0.00040 -0.00051 -0.00190
Br19 0.00092 -0.00014 -0.00042
Br20 0.00077 -0.00003 -0.00042
Br21 0.00073 0.00062 -0.00043
Br22 0.00012 0.00047 -0.00024
Br23 0.00022 0.00063 0.00061
Br24 0.00093 0.00110 -0.00093
Br25 -0.00063 0.00052 -0.00007
Br26 0.00043 0.00018 -0.00074
Br27 -0.00002 0.00066 0.00134
Br28 0.00012 0.00051 0.00093
Br29 0.00030 0.00023 0.00002
Br30 -0.00021 0.00294 0.00022
Br31 0.00589 0.00158 0.00638
Br32 -0.00534 0.00228 -0.00856
Ba1 -0.00024 -0.00049 0.00011
Ba2 0.00019 0.00011 0.00017
Ba3 0.00004 0.00053 -0.00014
Ba4 0.00020 0.00005 0.00012

Br13 moved by 0.00000 -0.01500 0.00000
Ge1 -0.00171 0.00328 -0.00015
Ge2 0.00006 0.00064 0.00063
Ge3 -0.00007 -0.00039 0.00141
Ge4 -0.00188 0.00148 -0.00082
Ge5 0.00051 0.00004 0.00023
Ge6 -0.00187 -0.01264 0.00000
Br1 -0.00050 0.00023 0.00057
Br2 -0.00089 -0.00018 0.00081
Br3 -0.00088 0.00007 0.00061
Br4 -0.00064 -0.00020 0.00088
Br5 0.00070 -0.00038 -0.00018
Br6 0.00017 -0.00060 -0.00013
Br7 0.00095 -0.00154 -0.00084
Br8 0.00042 -0.00070 0.00009
Br9 -0.00084 -0.00073 -0.00021
Br10 0.00052 -0.00014 -0.00058
Br11 -0.00031 -0.00073 0.00101
Br12 -0.00038 -0.00035 0.00090
Br13 0.00228 0.02016 0.00245
Br14 -0.00075 0.00318 0.00076
Br15 -0.00030 -0.00065 -0.00045
Br16 0.00053 -0.00150 -0.00170
Br17 0.00035 0.00049 -0.00088
Br18 0.00041 -0.00051 -0.00194
Br19 0.00092 -0.00013 -0.00045
Br20 0.00077 -0.00003 -0.00044
Br21 0.00066 -0.00011 -0.00049
Br22 0.00014 -0.00006 -0.00030
Br23 0.00059 -0.00220 -0.00100
Br24 0.00083 -0.00120 0.00034
Br25 -0.00063 0.00055 -0.00001
Br26 0.00039 0.00019 -0.00078
Br27 -0.00027 0.00064 0.00146
Br28 -0.00016 0.00054 0.00110
Br29 0.00029 0.00038 0.00005
Br30 -0.00059 -0.00242 0.00028
Br31 -0.00515 -0.00306 -0.00878
Br32 0.00614 -0.00164 0.00599
Ba1 -0.00025 -0.00047 0.00018
Ba2 0.00019 0.00009 0.00026
Ba3 0.00006 0.00053 -0.00008
Ba4 0.00021 0.00005 0.00019

Br13 moved by -0.00233 -0.00138 0.01475
Ge1 -0.00148 0.00052 0.00009
Ge2 -0.00011 0.00110 -0.00082
Ge3 -0.00113 -0.00093 0.00352
Ge4 -0.00310 0.00055 -0.00197
Ge5 0.00035 0.00015 -0.00046
Ge6 0.05297 -0.00073 0.05590
Br1 -0.00056 0.00035 0.00128
Br2 -0.00088 -0.00018 0.00113
Br3 -0.00084 0.00012 0.00095
Br4 -0.00062 -0.00017 0.00127
Br5 0.00089 -0.00029 -0.00001
Br6 -0.00032 -0.00032 0.00090
Br7 0.00150 -0.00082 0.00062
Br8 0.00094 0.00042 0.00015
Br9 -0.00085 -0.00072 -0.00014
Br10 0.00048 -0.00013 -0.00031
Br11 -0.00023 -0.00067 0.00135
Br12 -0.00006 -0.00057 0.00178
Br13 -0.06206 0.00087 -0.06498
Br14 -0.00468 0.00064 -0.00298
Br15 -0.00024 -0.00090 -0.00067
Br16 -0.00046 0.00030 -0.00135
Br17 0.00035 0.00046 -0.00036
Br18 0.00043 -0.00047 -0.00140
Br19 0.00095 -0.00019 -0.00012
Br20 0.00079 -0.00004 -0.00012
Br21 0.00062 0.00024 -0.00053
Br22 0.00012 0.00019 -0.00042
Br23 0.00081 0.00047 0.00084
Br24 0.00136 -0.00108 0.00064
Br25 -0.00056 0.00046 0.00017
Br26 0.00035 0.00013 -0.00051
Br27 -0.00011 0.00081 0.00161
Br28 0.00006 0.00029 0.00109
Br29 0.00040 0.00032 -0.00023
Br30 0.00006 0.00003 -0.00022
Br31 0.00685 0.00405 0.00305
Br32 0.00798 -0.00441 0.00415
Ba1 -0.00024 -0.00065 -0.00057
Ba2 0.00016 0.00023 -0.00064
Ba3 -0.00005 0.00060 -0.00105
Ba4 0.00017 -0.00005 -0.00063

Br13 moved by 0.00233 0.00138 -0.01475
Ge1 -0.00213 0.00001 -0.00060
Ge2 -0.00024 0.00034 0.00152
Ge3 0.00083 -0.00098 -0.00049
Ge4 -0.00063 0.00076 0.00055
Ge5 0.00029 -0.00002 0.00118
Ge6 -0.05116 -0.00032 -0.05260
Br1 -0.00046 0.00010 -0.00004
Br2 -0.00091 -0.00016 0.00050
Br3 -0.00091 0.00003 0.00030
Br4 -0.00066 -0.00024 0.00048
Br5 0.00050 -0.00029 -0.00036
Br6 0.00061 -0.00027 -0.00113
Br7 0.00000 0.00003 -0.00120
Br8 0.00005 0.00032 -0.00137
Br9 -0.00079 -0.00074 -0.00028
Br10 0.00057 -0.00015 -0.00079
Br11 0.00002 -0.00087 0.00097
Br12 -0.00017 0.00002 0.00063
Br13 0.06040 0.00050 0.06540
Br14 0.00399 0.00030 0.00449
Br15 0.00065 0.00121 -0.00087
Br16 0.00044 -0.00155 -0.00141
Br17 0.00034 0.00052 -0.00135
Br18 0.00037 -0.00055 -0.00245
Br19 0.00089 -0.00009 -0.00074
Br20 0.00075 -0.00002 -0.00075
Br21 0.00077 0.00027 -0.00040
Br22 0.00015 0.00022 -0.00011
Br23 -0.00001 -0.00204 -0.00123
Br24 0.00039 0.00098 -0.00124
Br25 -0.00071 0.00061 -0.00026
Br26 0.00048 0.00025 -0.00102
Br27 -0.00018 0.00048 0.00118
Br28 -0.00010 0.00076 0.00093
Br29 0.00019 0.00029 0.00031
Br30 -0.00084 0.00053 0.00072
Br31 -0.00606 -0.00544 -0.00550
Br32 -0.00708 0.00494 -0.00671
Ba1 -0.00026 -0.00031 0.00087
Ba2 0.00022 -0.00003 0.00108
Ba3 0.00015 0.00046 0.00084
Ba4 0.00024 0.00016 0.00094

Br14 moved by 0.01500 0.00000 0.00000
Ge1 -0.00258 0.00006 0.00043
Ge2 -0.00018 0.00047 0.00092
Ge3 -0.00252 -0.00088 0.00075
Ge4 -0.00229 0.00055 0.00030
Ge5 0.00034 0.00010 0.00119
Ge6 0.11369 0.00165 -0.06960
Br1 -0.00053 0.00022 0.00030
Br2 -0.00091 -0.00016 0.00060
Br3 -0.00089 0.00006 0.00041
Br4 -0.00065 -0.00018 0.00052
Br5 0.00072 -0.00027 -0.00033
Br6 0.00012 -0.00027 -0.00011
Br7 0.00224 0.00022 -0.00138
Br8 0.00187 -0.00014 -0.00184
Br9 -0.00082 -0.00073 -0.00028
Br10 0.00060 -0.00017 -0.00080
Br11 -0.00002 -0.00076 0.00098
Br12 -0.00011 -0.00012 0.00092
Br13 0.01555 0.00112 -0.00150
Br14 -0.13790 -0.00203 0.08288
Br15 0.00096 -0.00043 0.00006
Br16 0.00080 -0.00029 -0.00057
Br17 0.00035 0.00052 -0.00121
Br18 0.00039 -0.00053 -0.00226
Br19 0.00090 -0.00012 -0.00065
Br20 0.00075 -0.00006 -0.00066
Br21 0.00089 0.00027 -0.00045
Br22 0.00026 0.00021 -0.00048
Br23 0.00139 -0.00033 0.00001
Br24 0.00198 -0.00062 0.00007
Br25 -0.00064 0.00058 -0.00014
Br26 0.00041 0.00023 -0.00087
Br27 -0.00013 0.00053 0.00102
Br28 -0.00012 0.00068 0.00086
Br29 0.00140 0.00050 0.00069
Br30 0.00031 0.00029 0.00003
Br31 0.00239 -0.00338 -0.00633
Br32 0.00175 0.00303 -0.00611
Ba1 -0.00023 -0.00041 0.00073
Ba2 0.00021 0.00002 0.00076
Ba3 0.00006 0.00045 0.00042
Ba4 0.00023 0.00012 0.00073

Br14 moved by -0.01500 0.00000 0.00000
Ge1 -0.00101 0.00048 -0.00089
Ge2 -0.00017 0.00096 -0.00023
Ge3 0.00224 -0.00102 0.00236
Ge4 -0.00146 0.00076 -0.00178
Ge5 0.00030 0.00003 -0.00048
Ge6 -0.11948 -0.00298 0.07795
Br1 -0.00049 0.00023 0.00095
Br2 -0.00088 -0.00019 0.00104
Br3 -0.00086 0.00009 0.00085
Br4 -0.00063 -0.00023 0.00123
Br5 0.00068 -0.00031 -0.00002
Br6 0.00015 -0.00032 -0.00009
Br7 -0.00067 -0.00100 0.00078
Br8 -0.00083 0.00087 0.00059
Br9 -0.00082 -0.00072 -0.00014
Br10 0.00046 -0.00012 -0.00030
Br11 -0.00019 -0.00077 0.00134
Br12 -0.00012 -0.00043 0.00149
Br13 -0.01585 0.00033 0.00226
Br14 0.14356 0.00316 -0.08684
Br15 -0.00052 0.00072 -0.00161
Br16 -0.00078 -0.00094 -0.00220
Br17 0.00034 0.00046 -0.00048
Br18 0.00042 -0.00049 -0.00158
Br19 0.00094 -0.00015 -0.00021
Br20 0.00079 0.00000 -0.00020
Br21 0.00050 0.00024 -0.00049
Br22 0.00001 0.00020 -0.00007
Br23 -0.00061 -0.00122 -0.00037
Br24 -0.00025 0.00050 -0.00064
Br25 -0.00062 0.00049 0.00006
Br26 0.00042 0.00015 -0.00065
Br27 -0.00016 0.00078 0.00178
Br28 0.00008 0.00037 0.00117
Br29 -0.00083 0.00010 -0.00062
Br30 -0.00108 0.00027 0.00046
Br31 -0.00171 0.00193 0.00392
Br32 -0.00099 -0.00243 0.00354
Ba1 -0.00026 -0.00055 -0.00044
Ba2 0.00017 0.00017 -0.00034
Ba3 0.00003 0.00061 -0.00065
Ba4 0.00017 -0.00002 -0.00043

Br14 moved by 0.00000 0.01500 0.00000
Ge1 -0.00193 -0.00274 -0.00025
Ge2 -0.00037 0.00072 0.00021
Ge3 -0.00025 -0.00151 0.00142
Ge4 -0.00191 -0.00018 -0.00074
Ge5 0.00008 0.00017 0.00063
Ge6 0.00282 0.01152 -0.00058
Br1 -0.00051 0.00021 0.00062
Br2 -0.00089 -0.00017 0.00081
Br3 -0.00088 0.00007 0.00062
Br4 -0.00064 -0.00021 0.00084
Br5 0.00062 0.00004 -0.00025
Br6 0.00015 -0.00021 -0.00013
Br7 0.00094 0.00072 0.00041
Br8 0.00037 0.00145 -0.00118
Br9 -0.00080 -0.00074 -0.00022
Br10 0.00052 -0.00016 -0.00051
Br11 0.00003 -0.00077 0.00124
Br12 0.00002 -0.00026 0.00128
Br13 0.00049 -0.00198 0.00034
Br14 -0.00331 -0.01902 0.00349
Br15 -0.00038 0.00108 -0.00116
Br16 0.00043 0.00012 -0.00114
Br17 0.00034 0.00049 -0.00086
Br18 0.00040 -0.00051 -0.00194
Br19 0.00092 -0.00013 -0.00044
Br20 0.00077 -0.00003 -0.00044
Br21 0.00073 0.00054 -0.00045
Br22 0.00012 0.00054 -0.00024
Br23 0.00050 0.00041 0.00044
Br24 0.00072 0.00135 -0.00107
Br25 -0.00062 0.00053 -0.00007
Br26 0.00043 0.00019 -0.00076
Br27 0.00010 0.00070 0.00113
Br28 0.00019 0.00048 0.00085
Br29 0.00050 0.00299 0.00005
Br30 -0.00037 0.00021 0.00025
Br31 -0.00540 0.00116 0.00613
Br32 0.00586 0.00273 -0.00886
Ba1 -0.00025 -0.00048 0.00016
Ba2 0.00019 0.00010 0.00023
Ba3 0.00005 0.00053 -0.00008
Ba4 0.00020 0.00006 0.00018

Br14 moved by 0.00000 -0.01500 0.00000
Ge1 -0.00169 0.00328 -0.00025
Ge2 0.00002 0.00071 0.00048
Ge3 -0.00005 -0.00039 0.00164
Ge4 -0.00187 0.00149 -0.00070
Ge5 0.00056 -0.00003 0.00008
Ge6 -0.00199 -0.01263 0.00299
Br1 -0.00052 0.00024 0.00062
Br2 -0.00089 -0.00018 0.00083
Br3 -0.00088 0.00008 0.00064
Br4 -0.00064 -0.00020 0.00090
Br5 0.00076 -0.00062 -0.00013
Br6 0.00013 -0.00038 -0.00009
Br7 0.00060 -0.00150 -0.00095
Br8 0.00064 -0.00072 -0.00001
Br9 -0.00084 -0.00072 -0.00020
Br10 0.00053 -0.00013 -0.00059
Br11 -0.00024 -0.00076 0.00108
Br12 -0.00025 -0.00029 0.00113
Br13 -0.00016 0.00345 0.00039
Br14 0.00188 0.01986 -0.00155
Br15 0.00082 -0.00077 -0.00039
Br16 -0.00042 -0.00137 -0.00162
Br17 0.00035 0.00049 -0.00084
Br18 0.00041 -0.00051 -0.00190
Br19 0.00092 -0.00014 -0.00042
Br20 0.00077 -0.00003 -0.00042
Br21 0.00066 -0.00003 -0.00048
Br22 0.00015 -0.00013 -0.00030
Br23 0.00030 -0.00198 -0.00083
Br24 0.00102 -0.00145 0.00047
Br25 -0.00064 0.00054 -0.00002
Br26 0.00039 0.00019 -0.00076
Br27 -0.00039 0.00059 0.00167
Br28 -0.00023 0.00057 0.00118
Br29 0.00011 -0.00235 0.00002
Br30 -0.00040 0.00035 0.00024
Br31 0.00604 -0.00264 -0.00855
Br32 -0.00515 -0.00210 0.00631
Ba1 -0.00025 -0.00048 0.00013
Ba2 0.00019 0.00010 0.00020
Ba3 0.00005 0.00054 -0.00014
Ba4 0.00021 0.00005 0.00013

Br14 moved by -0.00233 -0.00138 0.01475
Ge1 -0.00180 0.00071 -0.00012
Ge2 -0.00012 0.00078 -0.00064
Ge3 0.00159 -0.00094 0.00381
Ge4 -0.00046 0.00079 -0.00227
Ge5 0.00031 -0.00025 -0.00114
Ge6 -0.09122 -0.00361 0.08053
Br1 -0.00042 0.00034 0.00138
Br2 -0.00087 -0.00018 0.00120
Br3 -0.00083 0.00013 0.00103
Br4 -0.00064 -0.00018 0.00139
Br5 0.00111 -0.00038 0.00067
Br6 -0.00009 -0.00037 0.00022
Br7 -0.00026 -0.00091 0.00077
Br8 -0.00049 0.00064 0.00069
Br9 -0.00080 -0.00068 -0.00006
Br10 0.00040 -0.00007 -0.00013
Br11 -0.00024 -0.00055 0.00128
Br12 -0.00016 -0.00052 0.00151
Br13 -0.00054 0.00092 -0.00281
Br14 0.10790 0.00514 -0.09297
Br15 0.00062 -0.00083 -0.00087
Br16 0.00001 0.00009 -0.00169
Br17 0.00035 0.00042 -0.00020
Br18 0.00043 -0.00048 -0.00131
Br19 0.00095 -0.00020 -0.00003
Br20 0.00080 -0.00003 -0.00006
Br21 0.00062 0.00023 -0.00069
Br22 0.00014 0.00017 -0.00019
Br23 -0.00038 -0.00003 0.00058
Br24 0.00014 -0.00128 0.00072
Br25 -0.00062 0.00050 0.00012
Br26 0.00039 0.00016 -0.00054
Br27 -0.00019 0.00096 0.00212
Br28 0.00011 0.00036 0.00128
Br29 -0.00054 0.00002 -0.00064
Br30 -0.00071 0.00028 0.00004
Br31 -0.00702 0.00452 0.00475
Br32 -0.00752 -0.00586 0.00587
Ba1 -0.00026 -0.00067 -0.00079
Ba2 0.00015 0.00026 -0.00081
Ba3 -0.00001 0.00063 -0.00117
Ba4 0.00015 -0.00007 -0.00085

Br14 moved by 0.00233 0.00138 -0.01475
Ge1 -0.00179 -0.00019 -0.00041
Ge2 -0.00023 0.00066 0.00134
Ge3 -0.00187 -0.00097 -0.00079
Ge4 -0.00333 0.00052 0.00084
Ge5 0.00032 0.00038 0.00185
Ge6 0.08618 0.00246 -0.07511
Br1 -0.00061 0.00011 -0.00014
Br2 -0.00091 -0.00016 0.00044
Br3 -0.00092 0.00002 0.00022
Br4 -0.00064 -0.00023 0.00036
Br5 0.00027 -0.00020 -0.00106
Br6 0.00036 -0.00022 -0.00044
Br7 0.00184 0.00014 -0.00135
Br8 0.00154 0.00007 -0.00193
Br9 -0.00084 -0.00078 -0.00037
Br10 0.00065 -0.00022 -0.00097
Br11 0.00003 -0.00098 0.00104
Br12 -0.00007 -0.00003 0.00090
Br13 0.00083 0.00055 0.00350
Br14 -0.10320 -0.00416 0.09190
Br15 -0.00018 0.00116 -0.00068
Br16 -0.00001 -0.00136 -0.00108
Br17 0.00034 0.00055 -0.00150
Br18 0.00037 -0.00054 -0.00253
Br19 0.00089 -0.00007 -0.00084
Br20 0.00074 -0.00003 -0.00081
Br21 0.00077 0.00028 -0.00024
Br22 0.00012 0.00024 -0.00035
Br23 0.00119 -0.00151 -0.00095
Br24 0.00162 0.00118 -0.00131
Br25 -0.00064 0.00056 -0.00021
Br26 0.00043 0.00022 -0.00098
Br27 -0.00010 0.00034 0.00068
Br28 -0.00015 0.00069 0.00074
Br29 0.00113 0.00059 0.00072
Br30 -0.00008 0.00028 0.00047
Br31 0.00753 -0.00585 -0.00710
Br32 0.00807 0.00629 -0.00832
Ba1 -0.00024 -0.00029 0.00108
Ba2 0.00023 -0.00007 0.00125
Ba3 0.00011 0.00043 0.00095
Ba4 0.00025 0.00017 0.00116

Br15 moved by 0.01500 0.00000 0.00000
Ge1 -0.00206 0.00026 -0.00017
Ge2 0.00001 -0.00051 -0.00005
Ge3 0.01244 -0.00281 -0.00064
Ge4 -0.00211 0.00072 -0.00058
Ge5 0.00046 -0.00166 0.00105
Ge6 -0.00025 -0.00031 0.00111
Br1 -0.00051 0.00022 0.00057
Br2 -0.00090 -0.00018 0.00079
Br3 -0.00088 0.00007 0.00059
Br4 -0.00066 -0.00020 0.00082
Br5 0.00073 -0.00031 -0.00018
Br6 0.00018 -0.00028 -0.00015
Br7 0.00110 -0.00041 -0.00027
Br8 0.00077 0.00040 -0.00061
Br9 -0.00085 -0.00051 -0.00030
Br10 0.00057 -0.00002 -0.00064
Br11 0.00009 -0.00014 0.00136
Br12 -0.00020 0.00063 0.00096
Br13 0.00101 0.00125 0.00009
Br14 0.00041 -0.00012 0.00122
Br15 -0.02068 0.00409 -0.00060
Br16 -0.00232 -0.00133 -0.00133
Br17 0.00034 0.00050 -0.00095
Br18 0.00040 -0.00051 -0.00193
Br19 0.00091 -0.00013 -0.00047
Br20 0.00077 -0.00003 -0.00046
Br21 0.00068 0.00024 -0.00054
Br22 0.00013 0.00021 -0.00023
Br23 0.00048 -0.00079 -0.00025
Br24 0.00124 -0.00006 -0.00029
Br25 -0.00062 0.00067 0.00000
Br26 0.00042 0.00043 -0.00080
Br27 0.00135 -0.00016 0.00405
Br28 -0.00009 0.00127 0.00046
Br29 0.00163 0.00582 0.00716
Br30 0.00168 -0.00553 -0.00727
Br31 0.00023 -0.00079 -0.00121
Br32 0.00388 -0.00018 -0.00108
Ba1 -0.00025 -0.00046 0.00023
Ba2 0.00018 0.00008 0.00029
Ba3 0.00005 0.00053 -0.00004
Ba4 0.00022 0.00005 0.00026

Br15 moved by -0.01500 0.00000 0.00000
Ge1 -0.00154 0.00028 -0.00035
Ge2 -0.00037 0.00194 0.00073
Ge3 -0.01278 0.00169 0.00428
Ge4 -0.00166 0.00059 -0.00087
Ge5 0.00016 0.00178 -0.00035
Ge6 0.00028 -0.00085 0.00189
Br1 -0.00051 0.00023 0.00068
Br2 -0.00089 -0.00017 0.00085
Br3 -0.00087 0.00008 0.00067
Br4 -0.00063 -0.00020 0.00093
Br5 0.00066 -0.00027 -0.00019
Br6 0.00010 -0.00030 -0.00006
Br7 0.00042 -0.00040 -0.00027
Br8 0.00024 0.00034 -0.00057
Br9 -0.00079 -0.00094 -0.00013
Br10 0.00048 -0.00027 -0.00045
Br11 -0.00029 -0.00138 0.00097
Br12 -0.00002 -0.00120 0.00147
Br13 -0.00074 0.00023 0.00062
Br14 -0.00107 0.00108 0.00029
Br15 0.02120 -0.00455 -0.00142
Br16 0.00231 0.00013 -0.00145
Br17 0.00035 0.00047 -0.00075
Br18 0.00040 -0.00051 -0.00191
Br19 0.00093 -0.00015 -0.00039
Br20 0.00077 -0.00003 -0.00040
Br21 0.00071 0.00027 -0.00039
Br22 0.00014 0.00020 -0.00031
Br23 0.00032 -0.00075 -0.00011
Br24 0.00052 -0.00007 -0.00026
Br25 -0.00064 0.00039 -0.00009
Br26 0.00040 -0.00005 -0.00071
Br27 -0.00161 0.00144 -0.00119
Br28 0.00005 -0.00022 0.00156
Br29 -0.00105 -0.00525 -0.00716
Br30 -0.00243 0.00605 0.00767
Br31 0.00046 -0.00071 -0.00130
Br32 -0.00318 0.00087 -0.00158
Ba1 -0.00025 -0.00050 0.00005
Ba2 0.00019 0.00012 0.00014
Ba3 0.00005 0.00054 -0.00019
Ba4 0.00019 0.00005 0.00004

Br15 moved by 0.00000 0.01500 0.00000
Ge1 -0.00179 -0.00005 -0.00082
Ge2 -0.00056 0.00057 -0.00018
Ge3 -0.00321 0.11323 0.07066
Ge4 -0.00187 0.00107 -0.00205
Ge5 -0.00070 0.00032 -0.00144
Ge6 0.00012 -0.00348 0.00266
Br1 -0.00050 0.00026 0.00109
Br2 -0.00087 -0.00019 0.00111
Br3 -0.00085 0.00010 0.00091
Br4 -0.00063 -0.00023 0.00133
Br5 0.00071 -0.00035 -0.00006
Br6 0.00010 -0.00035 0.00012
Br7 0.00078 -0.00016 -0.00023
Br8 0.00051 0.00043 -0.00053
Br9 -0.00080 -0.00076 -0.00022
Br10 0.00063 -0.00012 -0.00035
Br11 0.00053 -0.00073 0.00093
Br12 0.00061 0.00042 0.00069
Br13 0.00060 0.00154 -0.00056
Br14 -0.00092 0.00140 -0.00026
Br15 0.00438 -0.13562 -0.07796
Br16 -0.00077 0.01317 -0.00035
Br17 0.00033 0.00045 -0.00040
Br18 0.00041 -0.00048 -0.00145
Br19 0.00094 -0.00016 -0.00014
Br20 0.00079 -0.00001 -0.00014
Br21 0.00071 0.00031 -0.00035
Br22 0.00009 0.00026 -0.00004
Br23 0.00038 -0.00072 0.00032
Br24 0.00097 -0.00018 0.00072
Br25 -0.00061 0.00054 0.00003
Br26 0.00037 0.00024 -0.00046
Br27 -0.00089 0.00126 0.00019
Br28 0.00088 0.00113 0.00231
Br29 0.00303 0.00280 0.00558
Br30 -0.00308 0.00230 0.00519
Br31 0.00031 0.00000 -0.00103
Br32 -0.00014 0.00159 -0.00222
Ba1 -0.00028 -0.00058 -0.00059
Ba2 0.00015 0.00020 -0.00052
Ba3 0.00002 0.00063 -0.00087
Ba4 0.00016 -0.00005 -0.00064

Br15 moved by 0.00000 -0.01500 0.00000
Ge1 -0.00180 0.00059 0.00030
Ge2 0.00021 0.00080 0.00087
Ge3 0.00317 -0.12135 -0.07290
Ge4 -0.00190 0.00025 0.00062
Ge5 0.00134 -0.00011 0.00215
Ge6 -0.00008 0.00235 0.00031
Br1 -0.00052 0.00019 0.00016
Br2 -0.00091 -0.00016 0.00053
Br3 -0.00090 0.00005 0.00034
Br4 -0.00065 -0.00018 0.00041
Br5 0.00068 -0.00023 -0.00031
Br6 0.00018 -0.00024 -0.00034
Br7 0.00074 -0.00065 -0.00031
Br8 0.00050 0.00032 -0.00065
Br9 -0.00084 -0.00071 -0.00021
Br10 0.00043 -0.00017 -0.00074
Br11 -0.00072 -0.00076 0.00141
Br12 -0.00087 -0.00095 0.00174
Br13 -0.00032 -0.00007 0.00128
Br14 0.00024 -0.00045 0.00176
Br15 -0.00422 0.14260 0.08190
Br16 0.00079 -0.01492 -0.00245
Br17 0.00036 0.00052 -0.00131
Br18 0.00039 -0.00054 -0.00239
Br19 0.00090 -0.00011 -0.00072
Br20 0.00075 -0.00005 -0.00072
Br21 0.00068 0.00020 -0.00058
Br22 0.00018 0.00015 -0.00050
Br23 0.00043 -0.00082 -0.00068
Br24 0.00078 0.00005 -0.00128
Br25 -0.00065 0.00053 -0.00012
Br26 0.00045 0.00015 -0.00106
Br27 0.00059 0.00002 0.00260
Br28 -0.00089 -0.00009 -0.00024
Br29 -0.00251 -0.00221 -0.00562
Br30 0.00236 -0.00174 -0.00478
Br31 0.00038 -0.00150 -0.00147
Br32 0.00091 -0.00096 -0.00042
Ba1 -0.00021 -0.00037 0.00088
Ba2 0.00023 0.00000 0.00095
Ba3 0.00008 0.00043 0.00065
Ba4 0.00024 0.00015 0.00094

Br15 moved by -0.00233 -0.00138 0.01475
Ge1 -0.00173 0.00017 -0.00098
Ge2 -0.00080 0.00188 -0.00020
Ge3 -0.00456 0.05624 0.05697
Ge4 -0.00182 0.00139 -0.00218
Ge5 0.00045 -0.00111 -0.00073
Ge6 0.00014 -0.00199 0.00369
Br1 -0.00050 0.00027 0.00117
Br2 -0.00086 -0.00021 0.00116
Br3 -0.00086 0.00009 0.00098
Br4 -0.00063 -0.00024 0.00141
Br5 0.00072 -0.00039 -0.00003
Br6 0.00007 -0.00039 0.00017
Br7 0.00071 -0.00020 -0.00024
Br8 0.00046 0.00027 -0.00073
Br9 -0.00079 -0.00057 -0.00009
Br10 0.00043 -0.00006 -0.00047
Br11 0.00000 -0.00105 0.00098
Br12 0.00035 -0.00177 0.00197
Br13 -0.00091 0.00027 0.00041
Br14 0.00043 0.00011 0.00077
Br15 0.00344 -0.06510 -0.06820
Br16 0.00039 -0.00300 -0.00454
Br17 0.00036 0.00046 -0.00034
Br18 0.00040 -0.00045 -0.00136
Br19 0.00095 -0.00016 -0.00009
Br20 0.00080 0.00000 -0.00009
Br21 0.00072 0.00029 -0.00031
Br22 0.00007 0.00024 -0.00001
Br23 0.00037 -0.00075 0.00016
Br24 0.00088 -0.00031 0.00086
Br25 -0.00055 0.00043 0.00003
Br26 0.00020 -0.00012 -0.00019
Br27 0.00237 -0.00054 0.00483
Br28 0.00011 0.00084 0.00158
Br29 0.00449 0.00665 0.00394
Br30 -0.00538 0.00810 0.00645
Br31 0.00041 -0.00061 -0.00151
Br32 -0.00038 0.00118 -0.00213
Ba1 -0.00029 -0.00059 -0.00072
Ba2 0.00012 0.00019 -0.00070
Ba3 0.00002 0.00065 -0.00101
Ba4 0.00018 -0.00008 -0.00070

Br15 moved by 0.00233 0.00138 -0.01475
Ge1 -0.00187 0.00037 0.00045
Ge2 0.00043 -0.00044 0.00089
Ge3 0.00418 -0.06031 -0.05437
Ge4 -0.00195 -0.00008 0.00073
Ge5 0.00020 0.00126 0.00143
Ge6 -0.00010 0.00083 -0.00063
Br1 -0.00053 0.00018 0.00009
Br2 -0.00092 -0.00014 0.00049
Br3 -0.00090 0.00006 0.00029
Br4 -0.00066 -0.00017 0.00034
Br5 0.00067 -0.00019 -0.00033
Br6 0.00021 -0.00019 -0.00039
Br7 0.00081 -0.00060 -0.00030
Br8 0.00055 0.00047 -0.00044
Br9 -0.00086 -0.00089 -0.00034
Br10 0.00062 -0.00023 -0.00063
Br11 -0.00020 -0.00047 0.00134
Br12 -0.00059 0.00119 0.00047
Br13 0.00119 0.00122 0.00029
Br14 -0.00109 0.00085 0.00073
Br15 -0.00305 0.06786 0.06716
Br16 -0.00040 0.00179 0.00178
Br17 0.00033 0.00051 -0.00135
Br18 0.00041 -0.00057 -0.00247
Br19 0.00090 -0.00011 -0.00077
Br20 0.00075 -0.00006 -0.00077
Br21 0.00067 0.00022 -0.00062
Br22 0.00019 0.00017 -0.00053
Br23 0.00043 -0.00079 -0.00052
Br24 0.00087 0.00018 -0.00142
Br25 -0.00071 0.00064 -0.00012
Br26 0.00061 0.00049 -0.00132
Br27 -0.00257 0.00178 -0.00196
Br28 -0.00014 0.00022 0.00047
Br29 -0.00400 -0.00615 -0.00391
Br30 0.00476 -0.00770 -0.00608
Br31 0.00028 -0.00090 -0.00100
Br32 0.00114 -0.00051 -0.00055
Ba1 -0.00020 -0.00036 0.00099
Ba2 0.00025 0.00000 0.00112
Ba3 0.00008 0.00041 0.00078
Ba4 0.00022 0.00018 0.00099

Br16 moved by 0.01500 0.00000 0.00000
Ge1 -0.00205 0.00026 -0.00037
Ge2 0.00009 -0.00105 -0.00040
Ge3 0.01248 -0.00347 0.00426
Ge4 -0.00211 0.00073 -0.00087
Ge5 0.00045 -0.00118 0.00080
Ge6 -0.00025 -0.00033 0.00190
Br1 -0.00051 0.00023 0.00069
Br2 -0.00089 -0.00018 0.00087
Br3 -0.00087 0.00007 0.00067
Br4 -0.00065 -0.00021 0.00094
Br5 0.00073 -0.00029 -0.00015
Br6 0.00017 -0.00031 -0.00009
Br7 0.00103 -0.00037 -0.00024
Br8 0.00084 0.00036 -0.00058
Br9 -0.00076 -0.00046 -0.00016
Br10 0.00054 0.00000 -0.00058
Br11 -0.00019 0.00003 0.00171
Br12 0.00135 -0.00095 -0.00129
Br13 0.00080 0.00019 -0.00004
Br14 0.00046 0.00089 0.00092
Br15 -0.00210 -0.00065 -0.00082
Br16 -0.02085 0.00379 -0.00224
Br17 0.00034 0.00049 -0.00082
Br18 0.00040 -0.00049 -0.00181
Br19 0.00092 -0.00013 -0.00039
Br20 0.00078 -0.00002 -0.00039
Br21 0.00069 0.00027 -0.00051
Br22 0.00011 0.00020 -0.00016
Br23 0.00072 -0.00076 -0.00016
Br24 0.00098 -0.00009 -0.00020
Br25 -0.00060 0.00068 0.00003
Br26 0.00035 0.00039 -0.00065
Br27 -0.00016 0.00173 0.00171
Br28 0.00018 0.00116 0.00078
Br29 0.00243 -0.00545 0.00765
Br30 0.00099 0.00576 -0.00710
Br31 0.00374 -0.00129 -0.00150
Br32 0.00027 0.00029 -0.00138
Ba1 -0.00026 -0.00049 0.00003
Ba2 0.00017 0.00010 0.00009
Ba3 0.00004 0.00055 -0.00023
Ba4 0.00021 0.00002 0.00006

Br16 moved by -0.01500 0.00000 0.00000
Ge1 -0.00154 0.00028 -0.00015
Ge2 -0.00043 0.00249 0.00109
Ge3 -0.01272 0.00080 -0.00061
Ge4 -0.00165 0.00058 -0.00058
Ge5 0.00020 0.00131 -0.00009
Ge6 0.00029 -0.00082 0.00111
Br1 -0.00052 0.00022 0.00056
Br2 -0.00090 -0.00016 0.00078
Br3 -0.00088 0.00008 0.00059
Br4 -0.00063 -0.00020 0.00081
Br5 0.00066 -0.00029 -0.00022
Br6 0.00011 -0.00027 -0.00012
Br7 0.00050 -0.00044 -0.00030
Br8 0.00017 0.00039 -0.00060
Br9 -0.00088 -0.00100 -0.00027
Br10 0.00051 -0.00028 -0.00052
Br11 -0.00003 -0.00156 0.00061
Br12 -0.00161 0.00043 0.00377
Br13 -0.00053 0.00126 0.00076
Br14 -0.00112 0.00004 0.00058
Br15 0.00254 0.00091 -0.00075
Br16 0.02077 -0.00428 -0.00101
Br17 0.00035 0.00049 -0.00088
Br18 0.00040 -0.00053 -0.00202
Br19 0.00092 -0.00014 -0.00047
Br20 0.00076 -0.00004 -0.00047
Br21 0.00070 0.00024 -0.00042
Br22 0.00016 0.00021 -0.00038
Br23 0.00009 -0.00079 -0.00020
Br24 0.00077 -0.00004 -0.00036
Br25 -0.00066 0.00039 -0.00012
Br26 0.00047 -0.00001 -0.00087
Br27 -0.00013 -0.00042 0.00110
Br28 -0.00022 -0.00012 0.00126
Br29 -0.00186 0.00610 -0.00768
Br30 -0.00176 -0.00517 0.00751
Br31 -0.00300 -0.00025 -0.00100
Br32 0.00049 0.00036 -0.00128
Ba1 -0.00024 -0.00047 0.00024
Ba2 0.00020 0.00010 0.00033
Ba3 0.00005 0.00051 0.00000
Ba4 0.00020 0.00008 0.00024

Br16 moved by 0.00000 0.01500 0.00000
Ge1 -0.00184 -0.00010 0.00030
Ge2 -0.00129 0.00079 0.00218
Ge3 -0.00346 0.11739 -0.07334
Ge4 -0.00192 0.00091 0.00060
Ge5 -0.00007 0.00002 0.00096
Ge6 0.00013 -0.00352 0.00021
Br1 -0.00052 0.00019 0.00016
Br2 -0.00092 -0.00014 0.00052
Br3 -0.00090 0.00005 0.00035
Br4 -0.00066 -0.00018 0.00041
Br5 0.00069 -0.00029 -0.00031
Br6 0.00018 -0.00029 -0.00033
Br7 0.00077 -0.00032 -0.00033
Br8 0.00052 0.00064 -0.00065
Br9 -0.00080 -0.00067 -0.00037
Br10 0.00057 -0.00016 -0.00073
Br11 0.00087 0.00006 -0.00023
Br12 -0.00083 0.00028 0.00229
Br13 -0.00034 0.00160 0.00131
Br14 -0.00001 0.00121 0.00161
Br15 -0.00052 0.01445 -0.00204
Br16 0.00417 -0.14084 0.08205
Br17 0.00033 0.00051 -0.00132
Br18 0.00037 -0.00054 -0.00237
Br19 0.00090 -0.00011 -0.00072
Br20 0.00075 -0.00005 -0.00072
Br21 0.00069 0.00028 -0.00058
Br22 0.00018 0.00022 -0.00049
Br23 0.00047 -0.00088 -0.00107
Br24 0.00084 -0.00001 -0.00082
Br25 -0.00049 0.00056 -0.00014
Br26 0.00046 0.00019 -0.00085
Br27 0.00072 0.00154 0.00211
Br28 0.00057 0.00048 0.00123
Br29 -0.00243 0.00222 -0.00499
Br30 0.00237 0.00263 -0.00540
Br31 -0.00017 0.00059 -0.00032
Br32 0.00034 0.00107 -0.00153
Ba1 -0.00022 -0.00037 0.00088
Ba2 0.00020 0.00000 0.00096
Ba3 0.00008 0.00043 0.00064
Ba4 0.00024 0.00015 0.00088

Br16 moved by 0.00000 -0.01500 0.00000
Ge1 -0.00176 0.00064 -0.00081
Ge2 0.00094 0.00056 -0.00149
Ge3 0.00293 -0.11330 0.07112
Ge4 -0.00184 0.00040 -0.00203
Ge5 0.00071 0.00018 -0.00025
Ge6 -0.00010 0.00235 0.00277
Br1 -0.00050 0.00026 0.00109
Br2 -0.00087 -0.00021 0.00112
Br3 -0.00086 0.00010 0.00091
Br4 -0.00063 -0.00023 0.00133
Br5 0.00070 -0.00029 -0.00006
Br6 0.00010 -0.00030 0.00012
Br7 0.00076 -0.00048 -0.00021
Br8 0.00049 0.00010 -0.00054
Br9 -0.00084 -0.00080 -0.00005
Br10 0.00049 -0.00013 -0.00037
Br11 -0.00110 -0.00158 0.00260
Br12 0.00060 -0.00082 0.00011
Br13 0.00063 -0.00015 -0.00059
Br14 -0.00066 -0.00028 -0.00010
Br15 0.00094 -0.01363 0.00044
Br16 -0.00392 0.13314 -0.07935
Br17 0.00036 0.00046 -0.00038
Br18 0.00044 -0.00048 -0.00147
Br19 0.00095 -0.00016 -0.00014
Br20 0.00079 -0.00001 -0.00015
Br21 0.00070 0.00022 -0.00035
Br22 0.00009 0.00019 -0.00005
Br23 0.00033 -0.00067 0.00071
Br24 0.00091 -0.00012 0.00026
Br25 -0.00077 0.00051 0.00005
Br26 0.00036 0.00020 -0.00067
Br27 -0.00098 -0.00026 0.00071
Br28 -0.00063 0.00053 0.00081
Br29 0.00296 -0.00161 0.00498
Br30 -0.00308 -0.00206 0.00578
Br31 0.00086 -0.00207 -0.00217
Br32 0.00042 -0.00041 -0.00112
Ba1 -0.00028 -0.00058 -0.00059
Ba2 0.00018 0.00020 -0.00053
Ba3 0.00001 0.00063 -0.00086
Ba4 0.00017 -0.00005 -0.00057

Br16 moved by -0.00233 -0.00138 0.01475
Ge1 -0.00173 0.00049 -0.00108
Ge2 -0.00018 0.00238 -0.00078
Ge3 0.00082 -0.07821 0.07046
Ge4 -0.00181 -0.00001 -0.00239
Ge5 0.00110 -0.00081 -0.00045
Ge6 -0.00004 0.00132 0.00386
Br1 -0.00050 0.00028 0.00126
Br2 -0.00086 -0.00019 0.00120
Br3 -0.00085 0.00012 0.00103
Br4 -0.00062 -0.00024 0.00150
Br5 0.00071 -0.00025 -0.00002
Br6 0.00007 -0.00026 0.00021
Br7 0.00074 -0.00034 -0.00042
Br8 0.00045 0.00009 -0.00053
Br9 -0.00063 -0.00045 0.00028
Br10 0.00038 -0.00005 -0.00028
Br11 -0.00045 -0.00157 0.00192
Br12 -0.00281 0.00085 0.00495
Br13 -0.00070 0.00104 0.00027
Br14 0.00033 0.00057 0.00049
Br15 0.00071 0.00000 -0.00371
Br16 0.00243 0.08843 -0.08476
Br17 0.00039 0.00041 -0.00018
Br18 0.00042 -0.00049 -0.00136
Br19 0.00096 -0.00018 -0.00003
Br20 0.00079 -0.00001 -0.00005
Br21 0.00072 0.00025 -0.00029
Br22 0.00007 0.00021 0.00003
Br23 0.00030 -0.00051 0.00104
Br24 0.00089 -0.00010 0.00017
Br25 -0.00061 0.00039 -0.00009
Br26 0.00037 -0.00001 -0.00056
Br27 -0.00070 0.00195 0.00206
Br28 -0.00034 0.00067 0.00086
Br29 0.00528 -0.00616 0.00509
Br30 -0.00559 -0.00817 0.00763
Br31 0.00011 -0.00170 -0.00216
Br32 0.00036 0.00006 -0.00154
Ba1 -0.00030 -0.00063 -0.00087
Ba2 0.00016 0.00025 -0.00077
Ba3 0.00001 0.00066 -0.00112
Ba4 0.00016 -0.00007 -0.00087

Br16 moved by 0.00233 0.00138 -0.01475
Ge1 -0.00187 0.00004 0.00055
Ge2 -0.00018 -0.00093 0.00148
Ge3 -0.00143 0.08038 -0.06905
Ge4 -0.00195 0.00133 0.00095
Ge5 -0.00044 0.00096 0.00115
Ge6 0.00008 -0.00248 -0.00080
Br1 -0.00053 0.00018 -0.00001
Br2 -0.00093 -0.00015 0.00044
Br3 -0.00090 0.00003 0.00023
Br4 -0.00066 -0.00017 0.00026
Br5 0.00068 -0.00033 -0.00034
Br6 0.00021 -0.00033 -0.00042
Br7 0.00079 -0.00045 -0.00011
Br8 0.00056 0.00065 -0.00065
Br9 -0.00100 -0.00101 -0.00069
Br10 0.00067 -0.00024 -0.00082
Br11 0.00023 0.00002 0.00043
Br12 0.00248 -0.00134 -0.00244
Br13 0.00096 0.00041 0.00044
Br14 -0.00098 0.00037 0.00102
Br15 -0.00027 0.00028 0.00216
Br16 -0.00206 -0.09412 0.08379
Br17 0.00030 0.00056 -0.00152
Br18 0.00039 -0.00053 -0.00248
Br19 0.00088 -0.00009 -0.00082
Br20 0.00075 -0.00005 -0.00081
Br21 0.00067 0.00027 -0.00064
Br22 0.00020 0.00020 -0.00057
Br23 0.00051 -0.00103 -0.00141
Br24 0.00086 -0.00003 -0.00074
Br25 -0.00066 0.00067 0.00000
Br26 0.00045 0.00039 -0.00096
Br27 0.00041 -0.00064 0.00076
Br28 0.00029 0.00037 0.00117
Br29 -0.00484 0.00689 -0.00512
Br30 0.00502 0.00896 -0.00735
Br31 0.00056 0.00020 -0.00035
Br32 0.00041 0.00061 -0.00113
Ba1 -0.00020 -0.00033 0.00115
Ba2 0.00022 -0.00005 0.00119
Ba3 0.00009 0.00041 0.00089
Ba4 0.00025 0.00017 0.00117

Br17 moved by 0.01500 0.00000 0.00000
Ge1 -0.00172 0.00024 -0.00022
Ge2 0.00113 0.00064 0.00018
Ge3 -0.00014 -0.00090 0.00146
Ge4 -0.00217 0.00062 -0.00084
Ge5 -0.00479 -0.00006 0.00082
Ge6 0.00002 -0.00054 0.00151
Br1 -0.00031 0.00025 -0.00001
Br2 -0.00130 0.00482 0.00220
Br3 0.00331 -0.00069 -0.00061
Br4 -0.00078 0.00019 0.00156
Br5 0.00088 -0.00025 0.00002
Br6 0.00018 -0.00027 -0.00007
Br7 0.00075 -0.00039 -0.00025
Br8 0.00050 0.00036 -0.00057
Br9 0.00423 -0.00053 0.00215
Br10 0.00722 0.00013 -0.00456
Br11 -0.00024 -0.00076 0.00116
Br12 -0.00020 -0.00027 0.00121
Br13 0.00013 0.00073 0.00036
Br14 -0.00032 0.00046 0.00076
Br15 0.00021 0.00014 -0.00077
Br16 0.00000 -0.00064 -0.00135
Br17 -0.03383 -0.00885 -0.00397
Br18 0.00236 -0.00151 -0.00207
Br19 0.00138 -0.00293 0.00448
Br20 0.00364 0.00015 -0.00165
Br21 0.00058 0.00030 -0.00057
Br22 0.00014 0.00025 -0.00047
Br23 0.00043 -0.00078 -0.00019
Br24 0.00092 -0.00006 -0.00027
Br25 -0.00094 0.00038 -0.00044
Br26 0.00007 0.00035 -0.00023
Br27 0.00092 0.00073 0.00142
Br28 0.00173 0.00042 0.00114
Br29 0.00031 0.00029 0.00006
Br30 -0.00040 0.00027 0.00026
Br31 0.00035 -0.00075 -0.00129
Br32 0.00038 0.00030 -0.00133
Ba1 0.00255 -0.00046 -0.00045
Ba2 0.00418 0.00664 -0.00202
Ba3 -0.00164 0.00069 -0.00014
Ba4 0.01029 0.00131 0.00356

Br17 moved by -0.01500 0.00000 0.00000
Ge1 -0.00188 0.00029 -0.00029
Ge2 -0.00148 0.00079 0.00049
Ge3 -0.00015 -0.00100 0.00162
Ge4 -0.00159 0.00069 -0.00058
Ge5 0.00541 0.00023 -0.00019
Ge6 0.00001 -0.00062 0.00151
Br1 -0.00070 0.00019 0.00125
Br2 -0.00052 -0.00515 -0.00056
Br3 -0.00507 0.00095 0.00190
Br4 -0.00052 -0.00059 0.00020
Br5 0.00051 -0.00033 -0.00039
Br6 0.00009 -0.00032 -0.00015
Br7 0.00078 -0.00042 -0.00029
Br8 0.00051 0.00039 -0.00062
Br9 -0.00598 -0.00090 -0.00267
Br10 -0.00605 -0.00039 0.00336
Br11 0.00003 -0.00076 0.00117
Br12 -0.00003 -0.00028 0.00121
Br13 0.00013 0.00074 0.00036
Br14 -0.00033 0.00048 0.00075
Br15 0.00022 0.00018 -0.00080
Br16 0.00000 -0.00061 -0.00143
Br17 0.03362 0.00959 0.00218
Br18 -0.00155 0.00047 -0.00177
Br19 0.00041 0.00267 -0.00534
Br20 -0.00210 -0.00023 0.00084
Br21 0.00081 0.00021 -0.00036
Br22 0.00013 0.00016 -0.00008
Br23 0.00038 -0.00077 -0.00017
Br24 0.00083 -0.00006 -0.00030
Br25 -0.00032 0.00068 0.00036
Br26 0.00075 0.00002 -0.00128
Br27 -0.00121 0.00054 0.00136
Br28 -0.00177 0.00067 0.00084
Br29 0.00028 0.00031 0.00001
Br30 -0.00037 0.00029 0.00023
Br31 0.00034 -0.00076 -0.00122
Br32 0.00038 0.00036 -0.00133
Ba1 -0.00305 -0.00048 0.00074
Ba2 -0.00379 -0.00654 0.00247
Ba3 0.00175 0.00037 -0.00009
Ba4 -0.00892 -0.00107 -0.00294

Br17 moved by 0.00000 0.01500 0.00000
Ge1 -0.00158 0.00020 -0.00029
Ge2 -0.00009 0.00037 -0.00150
Ge3 -0.00014 -0.00096 0.00170
Ge4 -0.00177 0.00063 -0.00035
Ge5 -0.00062 -0.00062 0.00051
Ge6 0.00002 -0.00056 0.00168
Br1 -0.00054 0.00165 -0.00084
Br2 0.00173 0.01078 0.00412
Br3 -0.00209 0.00428 0.00178
Br4 -0.00025 -0.00022 0.00114
Br5 0.00066 -0.00025 -0.00031
Br6 0.00011 -0.00024 -0.00015
Br7 0.00075 -0.00037 -0.00027
Br8 0.00048 0.00033 -0.00056
Br9 -0.00073 0.00013 -0.00029
Br10 0.00149 0.00023 -0.00076
Br11 -0.00012 -0.00033 0.00164
Br12 -0.00009 -0.00059 0.00155
Br13 0.00012 0.00073 0.00033
Br14 -0.00030 0.00047 0.00070
Br15 0.00023 0.00013 -0.00081
Br16 0.00000 -0.00060 -0.00146
Br17 -0.00862 -0.04390 0.00927
Br18 0.00141 -0.00066 -0.00200
Br19 -0.00202 0.00111 -0.00584
Br20 0.00145 -0.00101 -0.00103
Br21 0.00060 0.00031 -0.00053
Br22 0.00016 0.00021 0.00006
Br23 0.00040 -0.00086 -0.00029
Br24 0.00085 0.00002 -0.00039
Br25 -0.00084 0.00101 0.00090
Br26 0.00034 0.00043 0.00012
Br27 0.00000 -0.00034 0.00035
Br28 0.00013 0.00138 0.00036
Br29 0.00026 0.00030 0.00000
Br30 -0.00037 0.00028 0.00022
Br31 0.00033 -0.00078 -0.00132
Br32 0.00036 0.00036 -0.00135
Ba1 -0.00016 0.00226 0.00300
Ba2 0.00864 0.02264 -0.00825
Ba3 -0.00057 -0.00090 -0.00043
Ba4 0.00037 0.00298 -0.00042

Br17 moved by 0.00000 -0.01500 0.00000
Ge1 -0.00202 0.00033 -0.00023
Ge2 -0.00027 0.00106 0.00222
Ge3 -0.00015 -0.00094 0.00136
Ge4 -0.00200 0.00069 -0.00109
Ge5 0.00127 0.00073 0.00017
Ge6 0.00001 -0.00060 0.00133
Br1 -0.00048 -0.00122 0.00212
Br2 -0.00337 -0.01088 -0.00238
Br3 0.00025 -0.00415 -0.00050
Br4 -0.00103 -0.00020 0.00061
Br5 0.00073 -0.00033 -0.00006
Br6 0.00016 -0.00035 -0.00007
Br7 0.00078 -0.00043 -0.00027
Br8 0.00053 0.00041 -0.00063
Br9 -0.00092 -0.00158 -0.00014
Br10 -0.00045 -0.00051 -0.00032
Br11 -0.00009 -0.00120 0.00068
Br12 -0.00014 0.00005 0.00086
Br13 0.00015 0.00073 0.00040
Br14 -0.00036 0.00047 0.00082
Br15 0.00020 0.00020 -0.00076
Br16 0.00000 -0.00066 -0.00131
Br17 0.00983 0.04593 -0.01183
Br18 -0.00062 -0.00034 -0.00184
Br19 0.00387 -0.00134 0.00501
Br20 0.00009 0.00098 0.00016
Br21 0.00080 0.00020 -0.00040
Br22 0.00011 0.00020 -0.00060
Br23 0.00041 -0.00068 -0.00007
Br24 0.00090 -0.00015 -0.00017
Br25 -0.00041 0.00004 -0.00100
Br26 0.00048 -0.00006 -0.00165
Br27 -0.00029 0.00164 0.00245
Br28 -0.00017 -0.00035 0.00169
Br29 0.00033 0.00030 0.00008
Br30 -0.00041 0.00028 0.00027
Br31 0.00036 -0.00072 -0.00118
Br32 0.00041 0.00030 -0.00131
Ba1 -0.00037 -0.00315 -0.00258
Ba2 -0.00882 -0.02379 0.00925
Ba3 0.00067 0.00196 0.00019
Ba4 0.00004 -0.00288 0.00072

Br17 moved by -0.00233 -0.00138 0.01475
Ge1 -0.00142 0.00028 -0.00257
Ge2 -0.00080 0.00021 0.00013
Ge3 -0.00013 -0.00091 -0.00077
Ge4 -0.00207 0.00068 -0.00289
Ge5 0.00204 -0.00207 -0.00120
Ge6 0.00003 -0.00064 -0.00085
Br1 -0.00116 0.00157 0.00081
Br2 0.00017 0.00056 -0.00104
Br3 -0.00260 0.00033 -0.00043
Br4 0.00003 -0.00001 0.00094
Br5 0.00088 -0.00035 0.00030
Br6 0.00002 -0.00036 0.00036
Br7 0.00075 -0.00001 0.00035
Br8 0.00047 -0.00003 0.00000
Br9 0.00031 -0.00040 0.00222
Br10 -0.00379 0.00036 0.00265
Br11 -0.00003 -0.00105 0.00084
Br12 -0.00008 0.00002 0.00082
Br13 0.00047 0.00076 0.00092
Br14 -0.00069 0.00046 0.00135
Br15 0.00012 0.00061 -0.00025
Br16 0.00003 -0.00108 -0.00076
Br17 0.00342 0.01642 -0.04308
Br18 -0.00016 -0.00026 -0.00437
Br19 0.00660 -0.00610 0.00741
Br20 -0.00167 -0.00104 0.00018
Br21 0.00079 0.00025 -0.00007
Br22 -0.00014 0.00011 0.00075
Br23 0.00042 -0.00038 0.00041
Br24 0.00092 -0.00047 0.00034
Br25 -0.00031 0.00111 0.00087
Br26 0.00042 0.00058 -0.00089
Br27 -0.00047 0.00239 0.00293
Br28 -0.00030 -0.00189 0.00370
Br29 0.00065 0.00029 0.00062
Br30 -0.00072 0.00028 0.00080
Br31 0.00028 -0.00031 -0.00058
Br32 0.00046 -0.00011 -0.00078
Ba1 -0.00192 0.00163 0.01299
Ba2 -0.00390 -0.01323 0.00997
Ba3 -0.00039 0.00162 0.00104
Ba4 0.00347 0.00017 0.00682

Br17 moved by 0.00233 0.00138 -0.01475
Ge1 -0.00217 0.00025 0.00206
Ge2 0.00045 0.00122 0.00054
Ge3 -0.00016 -0.00099 0.00385
Ge4 -0.00170 0.00063 0.00146
Ge5 -0.00142 0.00224 0.00190
Ge6 0.00000 -0.00051 0.00387
Br1 0.00013 -0.00109 0.00041
Br2 -0.00198 -0.00095 0.00266
Br3 0.00084 -0.00019 0.00168
Br4 -0.00131 -0.00041 0.00079
Br5 0.00051 -0.00024 -0.00067
Br6 0.00025 -0.00023 -0.00058
Br7 0.00077 -0.00080 -0.00089
Br8 0.00054 0.00078 -0.00119
Br9 -0.00200 -0.00104 -0.00271
Br10 0.00500 -0.00062 -0.00389
Br11 -0.00018 -0.00047 0.00150
Br12 -0.00015 -0.00058 0.00160
Br13 -0.00021 0.00071 -0.00019
Br14 0.00004 0.00048 0.00016
Br15 0.00031 -0.00029 -0.00132
Br16 -0.00003 -0.00017 -0.00202
Br17 -0.00271 -0.01542 0.04078
Br18 0.00096 -0.00076 0.00054
Br19 -0.00462 0.00568 -0.00810
Br20 0.00317 0.00097 -0.00103
Br21 0.00060 0.00026 -0.00086
Br22 0.00041 0.00029 -0.00129
Br23 0.00038 -0.00116 -0.00077
Br24 0.00083 0.00034 -0.00091
Br25 -0.00095 -0.00005 -0.00096
Br26 0.00040 -0.00020 -0.00062
Br27 0.00019 -0.00112 -0.00015
Br28 0.00027 0.00298 -0.00172
Br29 -0.00006 0.00031 -0.00055
Br30 -0.00005 0.00028 -0.00030
Br31 0.00041 -0.00120 -0.00192
Br32 0.00031 0.00077 -0.00188
Ba1 0.00131 -0.00223 -0.01192
Ba2 0.00417 0.01311 -0.00956
Ba3 0.00049 -0.00055 -0.00124
Ba4 -0.00305 -0.00005 -0.00656

Br18 moved by 0.01500 0.00000 0.00000
Ge1 -0.00209 0.00031 -0.00042
Ge2 -0.00518 0.00032 0.00102
Ge3 -0.00014 -0.00092 0.00149
Ge4 -0.00180 0.00068 -0.00071
Ge5 0.00168 0.00019 0.00022
Ge6 0.00002 -0.00053 0.00139
Br1 -0.00064 -0.00017 0.00133
Br2 0.00330 0.00057 -0.00042
Br3 -0.00129 -0.00490 0.00202
Br4 -0.00045 -0.00023 0.00025
Br5 0.00058 -0.00034 -0.00028
Br6 0.00014 -0.00034 -0.00030
Br7 0.00081 -0.00040 -0.00025
Br8 0.00053 0.00038 -0.00059
Br9 -0.00113 -0.00058 -0.00061
Br10 0.00018 -0.00035 0.00003
Br11 0.00160 -0.00052 0.00123
Br12 0.00093 -0.00043 0.00141
Br13 0.00015 0.00073 0.00039
Br14 -0.00034 0.00047 0.00078
Br15 0.00022 0.00017 -0.00079
Br16 0.00000 -0.00066 -0.00138
Br17 0.00230 0.00152 -0.00101
Br18 -0.03358 0.00897 -0.00541
Br19 0.00378 -0.00029 -0.00163
Br20 0.00123 0.00277 0.00447
Br21 0.00088 0.00022 -0.00025
Br22 0.00018 0.00018 -0.00022
Br23 0.00040 -0.00075 -0.00015
Br24 0.00086 -0.00008 -0.00026
Br25 0.00430 0.00048 0.00211
Br26 0.00681 0.00011 -0.00471
Br27 -0.00023 0.00062 0.00139
Br28 -0.00016 0.00052 0.00101
Br29 0.00030 0.00030 0.00004
Br30 -0.00039 0.00028 0.00026
Br31 0.00034 -0.00076 -0.00123
Br32 0.00039 0.00031 -0.00127
Ba1 -0.00194 -0.00065 0.00010
Ba2 0.01036 -0.00117 0.00373
Ba3 0.00288 0.00054 -0.00074
Ba4 0.00425 -0.00655 -0.00208

Br18 moved by -0.01500 0.00000 0.00000
Ge1 -0.00151 0.00023 -0.00009
Ge2 0.00482 0.00109 -0.00040
Ge3 -0.00015 -0.00098 0.00158
Ge4 -0.00197 0.00063 -0.00071
Ge5 -0.00104 -0.00004 0.00046
Ge6 0.00001 -0.00063 0.00163
Br1 -0.00039 0.00062 -0.00008
Br2 -0.00509 -0.00102 0.00209
Br3 -0.00049 0.00504 -0.00076
Br4 -0.00083 -0.00017 0.00149
Br5 0.00081 -0.00024 -0.00009
Br6 0.00014 -0.00025 0.00007
Br7 0.00072 -0.00041 -0.00029
Br8 0.00048 0.00037 -0.00060
Br9 -0.00050 -0.00088 0.00019
Br10 0.00087 0.00006 -0.00112
Br11 -0.00180 -0.00106 0.00105
Br12 -0.00117 -0.00009 0.00099
Br13 0.00011 0.00074 0.00033
Br14 -0.00031 0.00048 0.00073
Br15 0.00021 0.00015 -0.00078
Br16 0.00000 -0.00059 -0.00140
Br17 -0.00161 -0.00052 -0.00068
Br18 0.03349 -0.00976 0.00146
Br19 -0.00193 0.00005 0.00082
Br20 0.00026 -0.00284 -0.00534
Br21 0.00051 0.00029 -0.00068
Br22 0.00009 0.00023 -0.00032
Br23 0.00040 -0.00080 -0.00022
Br24 0.00089 -0.00004 -0.00031
Br25 -0.00567 0.00056 -0.00230
Br26 -0.00588 0.00024 0.00310
Br27 -0.00006 0.00068 0.00141
Br28 0.00012 0.00053 0.00103
Br29 0.00029 0.00031 0.00003
Br30 -0.00038 0.00028 0.00023
Br31 0.00035 -0.00074 -0.00127
Br32 0.00037 0.00035 -0.00139
Ba1 0.00146 -0.00031 0.00017
Ba2 -0.00902 0.00123 -0.00299
Ba3 -0.00278 0.00051 0.00053
Ba4 -0.00383 0.00675 0.00240

Br18 moved by 0.00000 0.01500 0.00000
Ge1 -0.00191 0.00024 -0.00063
Ge2 0.00083 0.00023 0.00011
Ge3 -0.00014 -0.00097 0.00136
Ge4 -0.00210 0.00059 -0.00069
Ge5 0.00013 -0.00028 0.00227
Ge6 0.00003 -0.00057 0.00135
Br1 -0.00090 0.00022 0.00036
Br2 0.00022 0.00404 -0.00031
Br3 -0.00333 0.01073 -0.00260
Br4 -0.00061 0.00124 0.00237
Br5 0.00079 -0.00024 -0.00012
Br6 0.00011 -0.00029 -0.00044
Br7 0.00079 -0.00031 -0.00016
Br8 0.00051 0.00028 -0.00048
Br9 -0.00059 -0.00027 -0.00115
Br10 0.00057 0.00020 -0.00153
Br11 -0.00041 0.00011 0.00188
Br12 -0.00011 -0.00125 0.00223
Br13 0.00016 0.00073 0.00041
Br14 -0.00035 0.00047 0.00078
Br15 0.00022 0.00019 -0.00072
Br16 0.00002 -0.00066 -0.00137
Br17 -0.00066 0.00032 -0.00077
Br18 0.01004 -0.04580 -0.01288
Br19 0.00024 -0.00115 0.00015
Br20 0.00370 0.00116 0.00498
Br21 0.00073 0.00030 -0.00034
Br22 0.00016 0.00026 -0.00023
Br23 0.00043 -0.00081 -0.00022
Br24 0.00089 -0.00004 -0.00028
Br25 -0.00073 0.00148 0.00006
Br26 -0.00064 0.00030 -0.00045
Br27 -0.00010 0.00033 0.00105
Br28 -0.00004 0.00097 0.00053
Br29 0.00031 0.00030 0.00007
Br30 -0.00042 0.00028 0.00031
Br31 0.00032 -0.00071 -0.00124
Br32 0.00036 0.00030 -0.00127
Ba1 0.00038 -0.00190 0.00044
Ba2 -0.00001 0.00303 0.00077
Ba3 -0.00008 0.00319 -0.00275
Ba4 -0.00883 0.02377 0.00914

Br18 moved by 0.00000 -0.01500 0.00000
Ge1 -0.00168 0.00030 0.00011
Ge2 -0.00118 0.00123 0.00057
Ge3 -0.00015 -0.00093 0.00171
Ge4 -0.00166 0.00072 -0.00075
Ge5 0.00050 0.00042 -0.00154
Ge6 0.00000 -0.00058 0.00165
Br1 -0.00012 0.00024 0.00089
Br2 -0.00210 -0.00437 0.00197
Br3 0.00172 -0.01082 0.00396
Br4 -0.00067 -0.00162 -0.00059
Br5 0.00059 -0.00034 -0.00025
Br6 0.00016 -0.00029 0.00022
Br7 0.00074 -0.00049 -0.00038
Br8 0.00050 0.00046 -0.00070
Br9 -0.00104 -0.00117 0.00070
Br10 0.00048 -0.00048 0.00042
Br11 0.00020 -0.00163 0.00046
Br12 -0.00012 0.00070 0.00019
Br13 0.00010 0.00073 0.00032
Br14 -0.00031 0.00047 0.00073
Br15 0.00021 0.00013 -0.00085
Br16 -0.00002 -0.00060 -0.00141
Br17 0.00133 0.00064 -0.00093
Br18 -0.00870 0.04373 0.00820
Br19 0.00160 0.00085 -0.00103
Br20 -0.00215 -0.00127 -0.00581
Br21 0.00066 0.00022 -0.00059
Br22 0.00011 0.00015 -0.00031
Br23 0.00038 -0.00073 -0.00015
Br24 0.00086 -0.00009 -0.00028
Br25 -0.00054 -0.00042 -0.00016
Br26 0.00145 0.00006 -0.00105
Br27 -0.00019 0.00097 0.00174
Br28 0.00000 0.00008 0.00150
Br29 0.00028 0.00030 0.00000
Br30 -0.00036 0.00028 0.00019
Br31 0.00037 -0.00079 -0.00126
Br32 0.00040 0.00036 -0.00139
Ba1 -0.00087 0.00096 -0.00017
Ba2 0.00038 -0.00284 -0.00034
Ba3 0.00015 -0.00219 0.00266
Ba4 0.00868 -0.02233 -0.00826

Br18 moved by -0.00233 -0.00138 0.01475
Ge1 -0.00196 0.00025 -0.00234
Ge2 0.00121 0.00307 -0.00124
Ge3 -0.00017 -0.00100 -0.00072
Ge4 -0.00147 0.00065 -0.00301
Ge5 -0.00020 0.00063 -0.00028
Ge6 0.00000 -0.00054 -0.00077
Br1 0.00023 0.00003 0.00074
Br2 -0.00283 -0.00120 -0.00002
Br3 0.00067 -0.00266 -0.00063
Br4 -0.00130 -0.00180 0.00079
Br5 0.00077 -0.00030 0.00020
Br6 -0.00013 -0.00020 0.00097
Br7 0.00081 -0.00002 0.00033
Br8 0.00052 0.00000 -0.00003
Br9 -0.00055 -0.00138 0.00083
Br10 0.00053 -0.00066 -0.00040
Br11 -0.00065 0.00140 0.00371
Br12 -0.00005 -0.00177 0.00249
Br13 0.00048 0.00075 0.00094
Br14 -0.00065 0.00046 0.00130
Br15 0.00021 0.00062 -0.00019
Br16 0.00010 -0.00106 -0.00086
Br17 -0.00001 0.00026 -0.00331
Br18 0.00137 -0.00807 -0.04178
Br19 -0.00136 0.00105 0.00004
Br20 0.00587 0.00568 0.00639
Br21 0.00087 0.00030 -0.00001
Br22 0.00002 0.00026 0.00019
Br23 0.00036 -0.00036 0.00041
Br24 0.00086 -0.00046 0.00034
Br25 0.00049 0.00002 0.00226
Br26 -0.00341 -0.00043 0.00234
Br27 -0.00013 0.00042 0.00108
Br28 0.00004 0.00073 0.00079
Br29 0.00062 0.00030 0.00057
Br30 -0.00074 0.00028 0.00083
Br31 0.00027 -0.00032 -0.00072
Br32 0.00044 -0.00012 -0.00072
Ba1 -0.00079 -0.00129 0.00125
Ba2 0.00357 -0.00055 0.00678
Ba3 -0.00160 -0.00202 0.01317
Ba4 -0.00228 0.00904 0.00831

Br18 moved by 0.00233 0.00138 -0.01475
Ge1 -0.00164 0.00029 0.00183
Ge2 -0.00158 -0.00169 0.00192
Ge3 -0.00012 -0.00091 0.00380
Ge4 -0.00229 0.00066 0.00158
Ge5 0.00085 -0.00050 0.00097
Ge6 0.00003 -0.00061 0.00378
Br1 -0.00124 0.00043 0.00050
Br2 0.00102 0.00084 0.00165
Br3 -0.00243 0.00282 0.00186
Br4 0.00000 0.00136 0.00093
Br5 0.00062 -0.00029 -0.00056
Br6 0.00041 -0.00038 -0.00117
Br7 0.00072 -0.00079 -0.00087
Br8 0.00049 0.00075 -0.00116
Br9 -0.00109 -0.00006 -0.00127
Br10 0.00051 0.00039 -0.00070
Br11 0.00045 -0.00296 -0.00142
Br12 -0.00018 0.00124 -0.00009
Br13 -0.00022 0.00071 -0.00021
Br14 0.00000 0.00049 0.00021
Br15 0.00022 -0.00029 -0.00138
Br16 -0.00010 -0.00020 -0.00192
Br17 0.00071 0.00070 0.00162
Br18 -0.00057 0.00736 0.03728
Br19 0.00317 -0.00130 -0.00090
Br20 -0.00422 -0.00562 -0.00712
Br21 0.00052 0.00021 -0.00092
Br22 0.00025 0.00015 -0.00073
Br23 0.00044 -0.00118 -0.00078
Br24 0.00090 0.00033 -0.00090
Br25 -0.00180 0.00103 -0.00241
Br26 0.00437 0.00077 -0.00398
Br27 -0.00016 0.00089 0.00173
Br28 -0.00008 0.00031 0.00125
Br29 -0.00004 0.00030 -0.00050
Br30 -0.00004 0.00028 -0.00034
Br31 0.00042 -0.00118 -0.00179
Br32 0.00033 0.00077 -0.00194
Ba1 0.00030 0.00034 -0.00094
Ba2 -0.00317 0.00074 -0.00638
Ba3 0.00157 0.00268 -0.01248
Ba4 0.00267 -0.00886 -0.00807

Br19 moved by 0.01500 0.00000 0.00000
Ge1 -0.00249 0.00020 0.00004
Ge2 0.00010 0.00061 0.00022
Ge3 -0.00014 -0.00094 0.00142
Ge4 -0.00124 0.00082 -0.00147
Ge5 0.00014 -0.00005 0.00040
Ge6 0.00002 -0.00059 0.00139
Br1 0.00366 0.00137 -0.00056
Br2 -0.00269 -0.00032 0.00047
Br3 0.00168 0.00035 0.00020
Br4 -0.00107 0.00231 0.00215
Br5 0.00038 -0.00037 0.00002
Br6 -0.00019 -0.00021 0.00058
Br7 0.00086 -0.00043 -0.00031
Br8 0.00055 0.00036 -0.00056
Br9 -0.00121 -0.00055 -0.00059
Br10 0.00088 -0.00003 -0.00107
Br11 -0.00011 -0.00084 0.00107
Br12 -0.00014 -0.00021 0.00116
Br13 0.00014 0.00073 0.00040
Br14 -0.00034 0.00047 0.00079
Br15 0.00021 0.00018 -0.00076
Br16 0.00000 -0.00065 -0.00135
Br17 0.00086 -0.00245 0.00465
Br18 0.00326 -0.00119 -0.00384
Br19 -0.04017 0.00879 -0.00521
Br20 0.00874 0.00072 -0.00042
Br21 0.00065 0.00027 -0.00067
Br22 0.00071 0.00019 -0.00101
Br23 0.00036 -0.00076 -0.00013
Br24 0.00077 -0.00007 -0.00028
Br25 -0.00050 0.00061 0.00014
Br26 0.00019 0.00036 -0.00009
Br27 -0.00012 0.00079 0.00152
Br28 0.00003 0.00035 0.00119
Br29 0.00032 0.00030 0.00006
Br30 -0.00041 0.00028 0.00027
Br31 0.00034 -0.00073 -0.00122
Br32 0.00039 0.00031 -0.00131
Ba1 0.00307 -0.00303 0.00075
Ba2 0.00526 0.00211 0.00561
Ba3 0.01229 -0.01144 -0.00019
Ba4 0.00498 0.00236 -0.00346

Br19 moved by -0.01500 0.00000 0.00000
Ge1 -0.00111 0.00033 -0.00055
Ge2 -0.00045 0.00082 0.00048
Ge3 -0.00015 -0.00096 0.00165
Ge4 -0.00250 0.00049 0.00004
Ge5 0.00050 0.00019 0.00030
Ge6 0.00002 -0.00057 0.00162
Br1 -0.00472 -0.00097 0.00183
Br2 0.00090 0.00000 0.00118
Br3 -0.00343 -0.00021 0.00105
Br4 -0.00026 -0.00274 -0.00039
Br5 0.00100 -0.00021 -0.00042
Br6 0.00046 -0.00038 -0.00080
Br7 0.00066 -0.00037 -0.00023
Br8 0.00046 0.00038 -0.00062
Br9 -0.00043 -0.00091 0.00016
Br10 0.00017 -0.00026 -0.00003
Br11 -0.00010 -0.00069 0.00125
Br12 -0.00009 -0.00033 0.00125
Br13 0.00012 0.00073 0.00033
Br14 -0.00031 0.00047 0.00073
Br15 0.00022 0.00014 -0.00081
Br16 0.00000 -0.00060 -0.00143
Br17 -0.00012 0.00343 -0.00636
Br18 -0.00245 0.00017 -0.00002
Br19 0.04179 -0.00860 0.00494
Br20 -0.00720 -0.00075 -0.00046
Br21 0.00074 0.00024 -0.00025
Br22 -0.00044 0.00023 0.00047
Br23 0.00044 -0.00078 -0.00023
Br24 0.00098 -0.00006 -0.00028
Br25 -0.00076 0.00045 -0.00023
Br26 0.00063 0.00002 -0.00143
Br27 -0.00017 0.00051 0.00128
Br28 -0.00007 0.00069 0.00084
Br29 0.00027 0.00030 0.00001
Br30 -0.00037 0.00028 0.00022
Br31 0.00035 -0.00078 -0.00128
Br32 0.00038 0.00035 -0.00135
Ba1 -0.00370 0.00230 -0.00047
Ba2 -0.00525 -0.00212 -0.00553
Ba3 -0.01161 0.01186 -0.00004
Ba4 -0.00441 -0.00207 0.00358

Br19 moved by 0.00000 0.01500 0.00000
Ge1 -0.00108 0.00025 -0.00099
Ge2 -0.00006 0.00082 0.00000
Ge3 -0.00016 -0.00096 0.00163
Ge4 -0.00107 0.00064 0.00022
Ge5 0.00029 0.00022 0.00079
Ge6 0.00000 -0.00058 0.00165
Br1 0.00028 0.00443 0.00011
Br2 -0.00106 0.00511 0.00247
Br3 -0.00116 0.00240 0.00116
Br4 0.00439 0.01072 0.00348
Br5 0.00046 0.00040 -0.00224
Br6 0.00015 -0.00016 -0.00041
Br7 0.00067 -0.00013 0.00001
Br8 0.00045 0.00014 -0.00034
Br9 -0.00045 -0.00094 0.00003
Br10 0.00022 -0.00028 -0.00065
Br11 -0.00014 -0.00061 0.00132
Br12 -0.00011 -0.00042 0.00134
Br13 0.00013 0.00073 0.00031
Br14 -0.00031 0.00047 0.00069
Br15 0.00023 0.00013 -0.00081
Br16 0.00000 -0.00060 -0.00143
Br17 -0.00246 0.00169 -0.00718
Br18 0.00023 -0.00151 -0.00084
Br19 0.00944 -0.04811 0.00303
Br20 0.00004 -0.00152 -0.00059
Br21 0.00047 0.00039 -0.00057
Br22 -0.00030 0.00032 0.00030
Br23 0.00034 -0.00105 -0.00047
Br24 0.00073 0.00024 -0.00059
Br25 -0.00068 0.00048 -0.00009
Br26 0.00037 0.00010 -0.00052
Br27 -0.00016 0.00042 0.00120
Br28 -0.00007 0.00080 0.00073
Br29 0.00027 0.00031 0.00004
Br30 -0.00036 0.00028 0.00025
Br31 0.00035 -0.00077 -0.00129
Br32 0.00038 0.00035 -0.00135
Ba1 -0.00447 0.00513 -0.00044
Ba2 0.00251 0.00493 0.00312
Ba3 -0.01092 0.01094 0.00090
Ba4 0.00264 0.00480 -0.00396

Br19 moved by 0.00000 -0.01500 0.00000
Ge1 -0.00252 0.00028 0.00048
Ge2 -0.00029 0.00061 0.00069
Ge3 -0.00013 -0.00094 0.00144
Ge4 -0.00268 0.00067 -0.00165
Ge5 0.00035 -0.00008 -0.00008
Ge6 0.00003 -0.00058 0.00136
Br1 -0.00135 -0.00398 0.00117
Br2 -0.00073 -0.00555 -0.00089
Br3 -0.00059 -0.00225 0.00008
Br4 -0.00554 -0.01088 -0.00164
Br5 0.00092 -0.00099 0.00190
Br6 0.00013 -0.00043 0.00020
Br7 0.00086 -0.00067 -0.00055
Br8 0.00056 0.00060 -0.00084
Br9 -0.00119 -0.00051 -0.00046
Br10 0.00084 -0.00001 -0.00045
Br11 -0.00007 -0.00091 0.00101
Br12 -0.00012 -0.00013 0.00108
Br13 0.00014 0.00073 0.00042
Br14 -0.00034 0.00047 0.00082
Br15 0.00021 0.00019 -0.00076
Br16 0.00000 -0.00066 -0.00135
Br17 0.00314 -0.00076 0.00545
Br18 0.00057 0.00050 -0.00299
Br19 -0.00796 0.04748 -0.00362
Br20 0.00150 0.00145 -0.00027
Br21 0.00092 0.00013 -0.00036
Br22 0.00056 0.00009 -0.00083
Br23 0.00047 -0.00049 0.00011
Br24 0.00102 -0.00037 0.00003
Br25 -0.00059 0.00059 0.00000
Br26 0.00045 0.00028 -0.00100
Br27 -0.00013 0.00088 0.00160
Br28 0.00003 0.00025 0.00130
Br29 0.00032 0.00030 0.00003
Br30 -0.00042 0.00028 0.00025
Br31 0.00034 -0.00073 -0.00122
Br32 0.00039 0.00031 -0.00131
Ba1 0.00357 -0.00550 0.00072
Ba2 -0.00226 -0.00479 -0.00279
Ba3 0.01165 -0.01036 -0.00112
Ba4 -0.00202 -0.00449 0.00404

Br19 moved by -0.00233 -0.00138 0.01475
Ge1 -0.00071 0.00054 -0.00129
Ge2 -0.00009 0.00075 -0.00075
Ge3 -0.00014 -0.00095 0.00011
Ge4 -0.00387 0.00051 -0.00263
Ge5 0.00035 0.00000 -0.00099
Ge6 0.00003 -0.00058 0.00006
Br1 -0.00248 -0.00148 -0.00029
Br2 -0.00095 0.00102 -0.00011
Br3 -0.00166 -0.00071 -0.00104
Br4 0.00031 0.00160 -0.00091
Br5 0.00147 -0.00167 0.00394
Br6 0.00022 -0.00031 0.00002
Br7 0.00058 -0.00027 0.00007
Br8 0.00044 0.00028 -0.00045
Br9 -0.00120 -0.00054 -0.00042
Br10 0.00075 -0.00007 -0.00031
Br11 -0.00016 -0.00049 0.00150
Br12 -0.00008 -0.00052 0.00151
Br13 0.00034 0.00075 0.00071
Br14 -0.00054 0.00046 0.00113
Br15 0.00018 0.00045 -0.00043
Br16 0.00004 -0.00091 -0.00102
Br17 0.00529 -0.00443 0.00680
Br18 -0.00121 0.00026 -0.00140
Br19 0.00154 0.00602 -0.03073
Br20 -0.00038 0.00015 -0.00215
Br21 0.00061 0.00012 -0.00034
Br22 -0.00081 0.00012 0.00056
Br23 0.00054 -0.00052 0.00013
Br24 0.00121 -0.00046 0.00029
Br25 -0.00060 0.00049 0.00004
Br26 0.00029 0.00008 -0.00054
Br27 -0.00014 0.00108 0.00187
Br28 0.00008 0.00004 0.00155
Br29 0.00051 0.00030 0.00038
Br30 -0.00061 0.00028 0.00058
Br31 0.00030 -0.00048 -0.00089
Br32 0.00042 0.00005 -0.00097
Ba1 0.00058 -0.00176 0.00398
Ba2 0.00495 0.00243 0.00902
Ba3 -0.00186 0.00251 0.00325
Ba4 -0.00353 -0.00415 0.01012

Br19 moved by 0.00233 0.00138 -0.01475
Ge1 -0.00287 0.00000 0.00078
Ge2 -0.00026 0.00068 0.00143
Ge3 -0.00015 -0.00096 0.00296
Ge4 0.00008 0.00080 0.00119
Ge5 0.00029 0.00014 0.00170
Ge6 0.00000 -0.00057 0.00294
Br1 0.00144 0.00190 0.00152
Br2 -0.00085 -0.00136 0.00176
Br3 -0.00008 0.00087 0.00230
Br4 -0.00161 -0.00204 0.00263
Br5 -0.00007 0.00102 -0.00416
Br6 0.00006 -0.00028 -0.00023
Br7 0.00094 -0.00054 -0.00061
Br8 0.00057 0.00046 -0.00074
Br9 -0.00044 -0.00092 0.00000
Br10 0.00029 -0.00022 -0.00078
Br11 -0.00005 -0.00104 0.00082
Br12 -0.00015 -0.00003 0.00091
Br13 -0.00008 0.00072 0.00002
Br14 -0.00011 0.00048 0.00038
Br15 0.00025 -0.00012 -0.00114
Br16 -0.00004 -0.00035 -0.00176
Br17 -0.00474 0.00554 -0.00869
Br18 0.00205 -0.00129 -0.00246
Br19 0.00039 -0.00658 0.03026
Br20 0.00192 -0.00021 0.00128
Br21 0.00077 0.00039 -0.00059
Br22 0.00106 0.00029 -0.00108
Br23 0.00027 -0.00102 -0.00050
Br24 0.00055 0.00033 -0.00084
Br25 -0.00066 0.00058 -0.00012
Br26 0.00053 0.00029 -0.00098
Br27 -0.00015 0.00022 0.00093
Br28 -0.00012 0.00101 0.00048
Br29 0.00008 0.00031 -0.00030
Br30 -0.00017 0.00028 -0.00008
Br31 0.00038 -0.00103 -0.00161
Br32 0.00035 0.00061 -0.00169
Ba1 -0.00105 0.00076 -0.00366
Ba2 -0.00477 -0.00234 -0.00868
Ba3 0.00187 -0.00136 -0.00343
Ba4 0.00425 0.00459 -0.01012

Br20 moved by 0.01500 0.00000 0.00000
Ge1 -0.00115 0.00010 -0.00101
Ge2 -0.00036 0.00082 0.00039
Ge3 -0.00015 -0.00096 0.00143
Ge4 -0.00257 0.00072 -0.00042
Ge5 0.00059 0.00018 0.00022
Ge6 0.00002 -0.00057 0.00139
Br1 -0.00092 -0.00231 0.00190
Br2 0.00166 -0.00045 0.00039
Br3 -0.00268 0.00022 0.00028
Br4 0.00352 -0.00133 -0.00030
Br5 0.00065 -0.00030 -0.00039
Br6 0.00071 -0.00028 -0.00084
Br7 0.00066 -0.00040 -0.00027
Br8 0.00046 0.00036 -0.00055
Br9 -0.00069 -0.00081 -0.00003
Br10 0.00029 -0.00030 0.00015
Br11 -0.00008 -0.00059 0.00134
Br12 -0.00006 -0.00042 0.00133
Br13 0.00015 0.00073 0.00039
Br14 -0.00034 0.00047 0.00079
Br15 0.00022 0.00018 -0.00076
Br16 0.00001 -0.00065 -0.00137
Br17 0.00322 0.00117 -0.00280
Br18 0.00091 0.00241 0.00356
Br19 0.00889 -0.00088 -0.00042
Br20 -0.04025 -0.00900 -0.00526
Br21 0.00038 0.00033 -0.00026
Br22 -0.00020 0.00012 0.00042
Br23 0.00045 -0.00076 -0.00015
Br24 0.00098 -0.00003 -0.00032
Br25 -0.00103 0.00037 -0.00043
Br26 0.00075 0.00005 -0.00127
Br27 -0.00017 0.00058 0.00135
Br28 -0.00003 0.00060 0.00092
Br29 0.00031 0.00030 0.00007
Br30 -0.00040 0.00028 0.00028
Br31 0.00034 -0.00073 -0.00123
Br32 0.00038 0.00030 -0.00129
Ba1 0.01194 0.01147 0.00006
Ba2 0.00492 -0.00215 -0.00334
Ba3 0.00341 0.00313 0.00050
Ba4 0.00530 -0.00197 0.00555

Br20 moved by -0.01500 0.00000 0.00000
Ge1 -0.00242 0.00044 0.00050
Ge2 0.00001 0.00061 0.00030
Ge3 -0.00014 -0.00094 0.00164
Ge4 -0.00120 0.00059 -0.00101
Ge5 0.00004 -0.00004 0.00049
Ge6 0.00002 -0.00059 0.00162
Br1 -0.00014 0.00278 -0.00065
Br2 -0.00344 0.00012 0.00124
Br3 0.00092 -0.00010 0.00099
Br4 -0.00484 0.00097 0.00208
Br5 0.00075 -0.00028 0.00003
Br6 -0.00043 -0.00031 0.00063
Br7 0.00087 -0.00040 -0.00027
Br8 0.00054 0.00039 -0.00064
Br9 -0.00095 -0.00065 -0.00039
Br10 0.00076 0.00001 -0.00125
Br11 -0.00013 -0.00093 0.00099
Br12 -0.00017 -0.00013 0.00108
Br13 0.00011 0.00073 0.00034
Br14 -0.00031 0.00047 0.00073
Br15 0.00021 0.00014 -0.00081
Br16 -0.00001 -0.00061 -0.00141
Br17 -0.00252 -0.00019 0.00108
Br18 -0.00006 -0.00343 -0.00740
Br19 -0.00705 0.00058 -0.00046
Br20 0.04157 0.00848 0.00498
Br21 0.00100 0.00017 -0.00070
Br22 0.00046 0.00029 -0.00096
Br23 0.00036 -0.00078 -0.00021
Br24 0.00078 -0.00009 -0.00025
Br25 -0.00024 0.00070 0.00033
Br26 0.00007 0.00032 -0.00026
Br27 -0.00012 0.00072 0.00145
Br28 -0.00001 0.00045 0.00110
Br29 0.00028 0.00030 0.00000
Br30 -0.00037 0.00028 0.00022
Br31 0.00035 -0.00077 -0.00128
Br32 0.00038 0.00035 -0.00136
Ba1 -0.01187 -0.01178 0.00022
Ba2 -0.00438 0.00217 0.00358
Ba3 -0.00344 -0.00229 -0.00073
Ba4 -0.00525 0.00229 -0.00560

Br20 moved by 0.00000 0.01500 0.00000
Ge1 -0.00260 0.00025 -0.00119
Ge2 -0.00016 0.00086 -0.00008
Ge3 -0.00014 -0.00095 0.00139
Ge4 -0.00260 0.00064 0.00002
Ge5 0.00020 0.00016 0.00069
Ge6 0.00003 -0.00057 0.00141
Br1 -0.00542 0.01090 -0.00190
Br2 -0.00062 0.00214 0.00028
Br3 -0.00072 0.00547 -0.00109
Br4 -0.00145 0.00400 0.00140
Br5 0.00091 -0.00016 -0.00008
Br6 0.00056 -0.00018 -0.00067
Br7 0.00090 -0.00010 0.00004
Br8 0.00057 0.00009 -0.00031
Br9 -0.00078 -0.00078 -0.00017
Br10 0.00056 -0.00023 -0.00077
Br11 -0.00009 -0.00049 0.00144
Br12 -0.00006 -0.00050 0.00141
Br13 0.00016 0.00073 0.00036
Br14 -0.00035 0.00047 0.00076
Br15 0.00022 0.00018 -0.00075
Br16 0.00001 -0.00065 -0.00137
Br17 0.00053 -0.00051 -0.00193
Br18 0.00320 0.00072 0.00436
Br19 0.00165 -0.00162 -0.00027
Br20 -0.00815 -0.04764 -0.00349
Br21 0.00093 0.00095 0.00161
Br22 0.00013 0.00034 0.00004
Br23 0.00046 -0.00100 -0.00043
Br24 0.00097 0.00020 -0.00056
Br25 -0.00101 0.00034 -0.00031
Br26 0.00072 0.00004 -0.00064
Br27 -0.00013 0.00050 0.00127
Br28 0.00000 0.00068 0.00086
Br29 0.00030 0.00030 0.00009
Br30 -0.00040 0.00028 0.00031
Br31 0.00034 -0.00073 -0.00123
Br32 0.00038 0.00030 -0.00129
Ba1 0.01131 0.01040 -0.00087
Ba2 -0.00200 0.00458 0.00404
Ba3 0.00393 0.00562 0.00047
Ba4 -0.00226 0.00494 -0.00286

Br20 moved by 0.00000 -0.01500 0.00000
Ge1 -0.00099 0.00029 0.00068
Ge2 -0.00019 0.00058 0.00077
Ge3 -0.00015 -0.00095 0.00167
Ge4 -0.00116 0.00067 -0.00146
Ge5 0.00044 -0.00003 0.00001
Ge6 0.00000 -0.00058 0.00160
Br1 0.00453 -0.01070 0.00324
Br2 -0.00117 -0.00249 0.00134
Br3 -0.00103 -0.00523 0.00228
Br4 0.00013 -0.00440 0.00038
Br5 0.00047 -0.00043 -0.00029
Br6 -0.00029 -0.00041 0.00046
Br7 0.00062 -0.00071 -0.00058
Br8 0.00044 0.00065 -0.00088
Br9 -0.00087 -0.00067 -0.00026
Br10 0.00050 -0.00005 -0.00032
Br11 -0.00012 -0.00104 0.00088
Br12 -0.00017 -0.00005 0.00100
Br13 0.00011 0.00073 0.00037
Br14 -0.00030 0.00047 0.00076
Br15 0.00021 0.00014 -0.00082
Br16 -0.00001 -0.00061 -0.00141
Br17 0.00015 0.00148 0.00024
Br18 -0.00240 -0.00170 -0.00823
Br19 0.00019 0.00136 -0.00059
Br20 0.00933 0.04794 0.00290
Br21 0.00045 -0.00044 -0.00252
Br22 0.00014 0.00007 -0.00058
Br23 0.00035 -0.00054 0.00007
Br24 0.00078 -0.00033 0.00000
Br25 -0.00025 0.00073 0.00022
Br26 0.00010 0.00033 -0.00088
Br27 -0.00016 0.00080 0.00153
Br28 -0.00004 0.00037 0.00117
Br29 0.00029 0.00030 -0.00002
Br30 -0.00037 0.00028 0.00018
Br31 0.00035 -0.00078 -0.00128
Br32 0.00038 0.00035 -0.00137
Ba1 -0.01118 -0.01087 0.00115
Ba2 0.00258 -0.00459 -0.00384
Ba3 -0.00424 -0.00514 -0.00070
Ba4 0.00254 -0.00479 0.00307

Br20 moved by -0.00233 -0.00138 0.01475
Ge1 -0.00363 0.00042 -0.00200
Ge2 -0.00016 0.00075 -0.00091
Ge3 -0.00013 -0.00095 0.00012
Ge4 -0.00066 0.00038 -0.00189
Ge5 0.00044 0.00003 -0.00079
Ge6 0.00002 -0.00058 0.00009
Br1 0.00137 -0.00359 -0.00069
Br2 -0.00173 0.00018 -0.00075
Br3 -0.00096 -0.00209 0.00001
Br4 -0.00245 0.00071 -0.00014
Br5 0.00057 -0.00018 -0.00008
Br6 -0.00088 -0.00023 0.00083
Br7 0.00107 -0.00006 0.00024
Br8 0.00063 0.00017 -0.00033
Br9 -0.00080 -0.00067 -0.00013
Br10 0.00040 -0.00004 -0.00031
Br11 -0.00010 -0.00033 0.00165
Br12 -0.00002 -0.00067 0.00166
Br13 0.00034 0.00074 0.00071
Br14 -0.00054 0.00046 0.00109
Br15 0.00018 0.00044 -0.00043
Br16 0.00004 -0.00091 -0.00103
Br17 -0.00133 -0.00011 -0.00011
Br18 0.00484 0.00418 0.00460
Br19 -0.00037 -0.00004 -0.00218
Br20 0.00297 0.00265 -0.03009
Br21 0.00143 0.00149 0.00324
Br22 0.00022 0.00019 -0.00020
Br23 0.00033 -0.00064 0.00001
Br24 0.00067 -0.00025 0.00011
Br25 -0.00096 0.00041 -0.00022
Br26 0.00058 0.00013 -0.00054
Br27 -0.00019 0.00092 0.00172
Br28 -0.00001 0.00022 0.00138
Br29 0.00050 0.00030 0.00037
Br30 -0.00060 0.00028 0.00061
Br31 0.00030 -0.00048 -0.00089
Br32 0.00042 0.00005 -0.00097
Ba1 -0.00419 -0.00438 0.00371
Ba2 -0.00311 0.00342 0.00942
Ba3 0.00012 0.00082 0.00360
Ba4 0.00538 -0.00317 0.00949

Br20 moved by 0.00233 0.00138 -0.01475
Ge1 0.00001 0.00012 0.00148
Ge2 -0.00019 0.00068 0.00160
Ge3 -0.00016 -0.00095 0.00294
Ge4 -0.00308 0.00092 0.00045
Ge5 0.00019 0.00011 0.00149
Ge6 0.00001 -0.00058 0.00291
Br1 -0.00239 0.00403 0.00190
Br2 -0.00005 -0.00053 0.00239
Br3 -0.00080 0.00226 0.00125
Br4 0.00115 -0.00110 0.00187
Br5 0.00081 -0.00040 -0.00029
Br6 0.00113 -0.00036 -0.00102
Br7 0.00046 -0.00074 -0.00077
Br8 0.00038 0.00057 -0.00086
Br9 -0.00084 -0.00079 -0.00029
Br10 0.00065 -0.00025 -0.00078
Br11 -0.00011 -0.00120 0.00068
Br12 -0.00021 0.00012 0.00076
Br13 -0.00008 0.00072 0.00002
Br14 -0.00011 0.00048 0.00043
Br15 0.00025 -0.00012 -0.00114
Br16 -0.00004 -0.00035 -0.00175
Br17 0.00206 0.00109 -0.00162
Br18 -0.00414 -0.00531 -0.00857
Br19 0.00220 -0.00023 0.00131
Br20 -0.00128 -0.00254 0.02953
Br21 -0.00003 -0.00092 -0.00406
Br22 0.00005 0.00022 -0.00034
Br23 0.00048 -0.00090 -0.00037
Br24 0.00108 0.00012 -0.00067
Br25 -0.00030 0.00065 0.00014
Br26 0.00023 0.00025 -0.00098
Br27 -0.00010 0.00038 0.00108
Br28 -0.00003 0.00083 0.00065
Br29 0.00009 0.00031 -0.00030
Br30 -0.00018 0.00028 -0.00011
Br31 0.00039 -0.00102 -0.00161
Br32 0.00035 0.00061 -0.00169
Ba1 0.00366 0.00338 -0.00335
Ba2 0.00370 -0.00349 -0.00920
Ba3 0.00000 0.00027 -0.00381
Ba4 -0.00523 0.00339 -0.00932

Br21 moved by 0.01500 0.00000 0.00000
Ge1 0.12132 -0.00441 0.07918
Ge2 -0.00013 0.00073 0.00024
Ge3 0.00002 -0.00098 0.00116
Ge4 -0.00435 0.00066 -0.00059
Ge5 0.00029 0.00006 0.00024
Ge6 -0.00031 -0.00062 0.00155
Br1 -0.00083 0.00043 0.00087
Br2 -0.00127 0.00019 0.00042
Br3 -0.00075 0.00012 0.00068
Br4 0.00438 -0.00011 0.00282
Br5 0.00140 -0.00027 0.00016
Br6 0.00120 -0.00041 -0.00054
Br7 0.00186 0.00063 0.00395
Br8 0.00051 -0.00007 0.00180
Br9 -0.00081 -0.00072 -0.00019
Br10 0.00053 -0.00013 -0.00054
Br11 -0.00011 -0.00073 0.00121
Br12 -0.00011 -0.00031 0.00125
Br13 0.00024 0.00077 0.00031
Br14 -0.00013 0.00050 0.00072
Br15 0.00020 0.00017 -0.00076
Br16 -0.00001 -0.00064 -0.00136
Br17 0.00022 0.00039 -0.00078
Br18 0.00059 -0.00047 -0.00170
Br19 0.00087 -0.00036 -0.00054
Br20 0.00046 0.00022 0.00030
Br21 -0.14407 0.00557 -0.09169
Br22 0.01475 -0.00079 0.00315
Br23 0.00096 -0.00036 -0.00056
Br24 0.00159 -0.00072 -0.00088
Br25 -0.00067 0.00052 -0.00007
Br26 0.00041 0.00018 -0.00072
Br27 -0.00015 0.00068 0.00143
Br28 -0.00002 0.00049 0.00105
Br29 0.00026 0.00032 0.00023
Br30 -0.00037 0.00032 0.00067
Br31 0.00038 -0.00074 -0.00123
Br32 0.00043 0.00032 -0.00129
Ba1 0.00197 -0.00034 0.00077
Ba2 0.00067 -0.00020 -0.00023
Ba3 -0.00110 -0.00059 -0.00085
Ba4 -0.00035 0.00070 0.00039

Br21 moved by -0.01500 0.00000 0.00000
Ge1 -0.11936 0.00453 -0.07421
Ge2 -0.00022 0.00070 0.00044
Ge3 -0.00031 -0.00092 0.00189
Ge4 0.00056 0.00065 -0.00080
Ge5 0.00035 0.00008 0.00044
Ge6 0.00035 -0.00054 0.00144
Br1 -0.00020 0.00000 0.00038
Br2 -0.00051 -0.00055 0.00124
Br3 -0.00100 0.00003 0.00058
Br4 -0.00578 -0.00026 -0.00120
Br5 0.00000 -0.00032 -0.00053
Br6 -0.00091 -0.00018 0.00031
Br7 -0.00030 -0.00135 -0.00436
Br8 0.00052 0.00074 -0.00288
Br9 -0.00083 -0.00073 -0.00023
Br10 0.00052 -0.00016 -0.00055
Br11 -0.00010 -0.00080 0.00112
Br12 -0.00012 -0.00024 0.00117
Br13 0.00002 0.00069 0.00042
Br14 -0.00052 0.00044 0.00081
Br15 0.00023 0.00015 -0.00080
Br16 0.00001 -0.00063 -0.00141
Br17 0.00046 0.00059 -0.00091
Br18 0.00022 -0.00054 -0.00213
Br19 0.00097 0.00008 -0.00032
Br20 0.00108 -0.00025 -0.00112
Br21 0.13930 -0.00466 0.08507
Br22 -0.01386 0.00117 -0.00367
Br23 -0.00016 -0.00121 0.00019
Br24 0.00015 0.00062 0.00033
Br25 -0.00059 0.00054 -0.00001
Br26 0.00041 0.00019 -0.00079
Br27 -0.00015 0.00062 0.00137
Br28 -0.00002 0.00055 0.00098
Br29 0.00033 0.00028 -0.00015
Br30 -0.00041 0.00024 -0.00017
Br31 0.00031 -0.00076 -0.00127
Br32 0.00034 0.00034 -0.00136
Ba1 -0.00242 -0.00062 -0.00051
Ba2 -0.00029 0.00040 0.00064
Ba3 0.00119 0.00166 0.00064
Ba4 0.00075 -0.00061 -0.00010

Br21 moved by 0.00000 0.01500 0.00000
Ge1 -0.00735 0.01475 -0.00471
Ge2 -0.00019 0.00072 0.00026
Ge3 -0.00015 -0.00120 0.00147
Ge4 -0.00180 0.00018 -0.00063
Ge5 0.00034 0.00007 0.00026
Ge6 -0.00002 -0.00085 0.00140
Br1 -0.00036 0.00071 0.00000
Br2 -0.00073 -0.00037 0.00099
Br3 -0.00096 0.00002 0.00067
Br4 -0.00060 0.00073 0.00126
Br5 0.00067 -0.00041 -0.00022
Br6 0.00001 0.00237 -0.00018
Br7 0.00643 0.00125 0.00757
Br8 -0.00480 0.00212 -0.00768
Br9 -0.00082 -0.00073 -0.00020
Br10 0.00051 -0.00015 -0.00051
Br11 -0.00011 -0.00074 0.00118
Br12 -0.00011 -0.00030 0.00123
Br13 0.00016 0.00110 0.00039
Br14 -0.00031 0.00076 0.00076
Br15 0.00020 0.00022 -0.00075
Br16 0.00001 -0.00060 -0.00140
Br17 0.00039 0.00054 -0.00085
Br18 0.00037 -0.00047 -0.00188
Br19 0.00093 -0.00001 -0.00055
Br20 0.00085 0.00066 0.00086
Br21 0.00631 -0.02116 0.00218
Br22 0.00003 -0.00291 -0.00057
Br23 0.00072 -0.00016 -0.00034
Br24 0.00041 0.00070 0.00003
Br25 -0.00062 0.00053 -0.00002
Br26 0.00041 0.00018 -0.00075
Br27 -0.00015 0.00067 0.00142
Br28 -0.00002 0.00050 0.00104
Br29 0.00030 0.00039 0.00004
Br30 -0.00041 0.00060 0.00024
Br31 0.00034 -0.00075 -0.00130
Br32 0.00041 0.00027 -0.00122
Ba1 -0.00107 -0.00047 0.00045
Ba2 0.00012 0.00019 0.00039
Ba3 0.00028 0.00133 -0.00024
Ba4 0.00039 -0.00028 -0.00014

Br21 moved by 0.00000 -0.01500 0.00000
Ge1 0.00296 -0.01407 0.00356
Ge2 -0.00016 0.00072 0.00044
Ge3 -0.00015 -0.00071 0.00160
Ge4 -0.00196 0.00113 -0.00080
Ge5 0.00030 0.00007 0.00045
Ge6 0.00005 -0.00031 0.00161
Br1 -0.00066 -0.00024 0.00123
Br2 -0.00107 0.00003 0.00064
Br3 -0.00079 0.00013 0.00059
Br4 -0.00073 -0.00109 0.00045
Br5 0.00072 -0.00017 -0.00015
Br6 0.00024 -0.00293 -0.00003
Br7 -0.00488 -0.00204 -0.00802
Br8 0.00585 -0.00139 0.00658
Br9 -0.00083 -0.00073 -0.00023
Br10 0.00054 -0.00014 -0.00059
Br11 -0.00010 -0.00079 0.00114
Br12 -0.00012 -0.00025 0.00118
Br13 0.00010 0.00036 0.00034
Br14 -0.00034 0.00019 0.00075
Br15 0.00023 0.00010 -0.00083
Br16 -0.00002 -0.00066 -0.00139
Br17 0.00029 0.00044 -0.00086
Br18 0.00044 -0.00055 -0.00196
Br19 0.00091 -0.00027 -0.00031
Br20 0.00069 -0.00073 -0.00174
Br21 -0.00401 0.02142 -0.00258
Br22 0.00017 0.00333 0.00001
Br23 0.00007 -0.00139 -0.00001
Br24 0.00134 -0.00082 -0.00057
Br25 -0.00064 0.00054 -0.00007
Br26 0.00041 0.00019 -0.00077
Br27 -0.00014 0.00063 0.00137
Br28 -0.00002 0.00054 0.00099
Br29 0.00029 0.00022 0.00003
Br30 -0.00036 -0.00004 0.00025
Br31 0.00035 -0.00075 -0.00121
Br32 0.00036 0.00038 -0.00144
Ba1 0.00057 -0.00048 -0.00016
Ba2 0.00026 0.00001 0.00004
Ba3 -0.00019 -0.00028 0.00001
Ba4 0.00002 0.00039 0.00046

Br21 moved by -0.00233 -0.00138 0.01475
Ge1 0.05666 -0.00399 0.06043
Ge2 -0.00013 0.00072 -0.00022
Ge3 0.00043 -0.00093 0.00064
Ge4 -0.00288 0.00070 0.00104
Ge5 0.00031 0.00005 -0.00020
Ge6 -0.00007 -0.00057 0.00111
Br1 -0.00086 -0.00076 0.00155
Br2 -0.00121 0.00004 0.00062
Br3 -0.00071 0.00012 0.00073
Br4 0.00082 -0.00039 0.00325
Br5 0.00093 -0.00025 -0.00033
Br6 0.00056 -0.00049 -0.00053
Br7 0.00686 0.00287 0.00334
Br8 0.00681 -0.00325 0.00342
Br9 -0.00081 -0.00071 -0.00014
Br10 0.00051 -0.00012 -0.00042
Br11 -0.00012 -0.00061 0.00134
Br12 -0.00009 -0.00042 0.00138
Br13 0.00024 0.00072 0.00033
Br14 -0.00034 0.00046 0.00054
Br15 0.00014 0.00027 -0.00064
Br16 -0.00004 -0.00075 -0.00124
Br17 0.00026 0.00044 -0.00049
Br18 0.00059 -0.00040 -0.00146
Br19 0.00072 -0.00022 -0.00032
Br20 0.00103 0.00187 0.00316
Br21 -0.06579 0.00375 -0.07086
Br22 -0.00614 0.00066 -0.00360
Br23 0.00011 -0.00147 -0.00019
Br24 0.00049 0.00070 -0.00018
Br25 -0.00066 0.00052 -0.00001
Br26 0.00039 0.00017 -0.00061
Br27 -0.00016 0.00079 0.00156
Br28 0.00000 0.00039 0.00118
Br29 0.00025 0.00030 0.00018
Br30 -0.00054 0.00025 0.00101
Br31 0.00034 -0.00064 -0.00110
Br32 0.00041 0.00021 -0.00118
Ba1 0.00216 -0.00004 -0.00244
Ba2 0.00052 -0.00009 -0.00054
Ba3 -0.00077 -0.00043 -0.00027
Ba4 -0.00018 0.00052 0.00016

Br21 moved by 0.00233 0.00138 -0.01475
Ge1 -0.05818 0.00451 -0.06044
Ge2 -0.00022 0.00071 0.00091
Ge3 -0.00072 -0.00097 0.00242
Ge4 -0.00089 0.00061 -0.00250
Ge5 0.00032 0.00009 0.00091
Ge6 0.00010 -0.00058 0.00190
Br1 -0.00014 0.00124 -0.00032
Br2 -0.00057 -0.00039 0.00102
Br3 -0.00104 0.00003 0.00053
Br4 -0.00214 0.00000 -0.00158
Br5 0.00046 -0.00034 -0.00004
Br6 -0.00028 -0.00010 0.00032
Br7 -0.00521 -0.00355 -0.00379
Br8 -0.00565 0.00385 -0.00449
Br9 -0.00084 -0.00075 -0.00029
Br10 0.00055 -0.00017 -0.00067
Br11 -0.00009 -0.00091 0.00098
Br12 -0.00014 -0.00013 0.00104
Br13 0.00003 0.00074 0.00040
Br14 -0.00031 0.00048 0.00097
Br15 0.00029 0.00005 -0.00093
Br16 0.00004 -0.00051 -0.00154
Br17 0.00043 0.00054 -0.00122
Br18 0.00022 -0.00063 -0.00239
Br19 0.00112 -0.00006 -0.00054
Br20 0.00051 -0.00200 -0.00413
Br21 0.06489 -0.00317 0.06943
Br22 0.00643 -0.00025 0.00303
Br23 0.00068 -0.00009 -0.00015
Br24 0.00125 -0.00082 -0.00036
Br25 -0.00060 0.00055 -0.00008
Br26 0.00043 0.00020 -0.00091
Br27 -0.00014 0.00051 0.00124
Br28 -0.00004 0.00066 0.00085
Br29 0.00034 0.00030 -0.00010
Br30 -0.00024 0.00031 -0.00051
Br31 0.00035 -0.00087 -0.00141
Br32 0.00035 0.00044 -0.00148
Ba1 -0.00270 -0.00092 0.00275
Ba2 -0.00015 0.00029 0.00097
Ba3 0.00088 0.00151 0.00005
Ba4 0.00059 -0.00042 0.00014

Br22 moved by 0.01500 0.00000 0.00000
Ge1 0.10787 -0.00210 -0.06229
Ge2 -0.00020 0.00071 0.00059
Ge3 0.00004 -0.00094 0.00207
Ge4 -0.00425 0.00098 -0.00127
Ge5 0.00032 0.00008 0.00061
Ge6 -0.00029 -0.00058 0.00160
Br1 -0.00086 0.00028 0.00058
Br2 -0.00055 -0.00048 0.00108
Br3 -0.00110 0.00011 0.00046
Br4 0.00592 0.00085 -0.00242
Br5 0.00174 -0.00020 0.00039
Br6 0.00077 -0.00032 -0.00036
Br7 0.00147 -0.00158 -0.00404
Br8 0.00101 0.00122 -0.00369
Br9 -0.00081 -0.00074 -0.00024
Br10 0.00053 -0.00016 -0.00060
Br11 -0.00009 -0.00082 0.00109
Br12 -0.00012 -0.00022 0.00114
Br13 0.00029 0.00072 0.00037
Br14 -0.00020 0.00046 0.00079
Br15 0.00021 0.00012 -0.00085
Br16 -0.00002 -0.00059 -0.00145
Br17 0.00034 0.00052 -0.00112
Br18 0.00045 -0.00049 -0.00203
Br19 0.00149 -0.00056 -0.00133
Br20 0.00045 -0.00003 -0.00040
Br21 0.01470 0.00020 -0.00458
Br22 -0.13462 0.00351 0.06975
Br23 0.00116 -0.00148 0.00059
Br24 0.00142 0.00017 0.00025
Br25 -0.00063 0.00054 -0.00007
Br26 0.00043 0.00019 -0.00083
Br27 -0.00014 0.00058 0.00132
Br28 -0.00003 0.00059 0.00093
Br29 0.00029 0.00029 -0.00044
Br30 -0.00040 0.00028 0.00002
Br31 0.00039 -0.00079 -0.00131
Br32 0.00041 0.00037 -0.00139
Ba1 0.00217 -0.00178 0.00657
Ba2 0.00040 0.00020 0.00057
Ba3 -0.00002 0.00129 -0.00017
Ba4 0.00009 -0.00038 0.00011

Br22 moved by -0.01500 0.00000 0.00000
Ge1 -0.11682 0.00270 0.06666
Ge2 -0.00015 0.00072 0.00009
Ge3 -0.00033 -0.00096 0.00098
Ge4 0.00050 0.00034 -0.00011
Ge5 0.00031 0.00005 0.00008
Ge6 0.00032 -0.00058 0.00139
Br1 -0.00016 0.00015 0.00067
Br2 -0.00123 0.00013 0.00057
Br3 -0.00065 0.00004 0.00080
Br4 -0.00710 -0.00121 0.00401
Br5 -0.00037 -0.00038 -0.00077
Br6 -0.00049 -0.00027 0.00014
Br7 0.00004 0.00085 0.00359
Br8 -0.00003 -0.00055 0.00261
Br9 -0.00083 -0.00071 -0.00019
Br10 0.00053 -0.00013 -0.00049
Br11 -0.00011 -0.00070 0.00124
Br12 -0.00011 -0.00034 0.00128
Br13 -0.00002 0.00074 0.00036
Br14 -0.00045 0.00049 0.00073
Br15 0.00022 0.00021 -0.00072
Br16 0.00002 -0.00067 -0.00132
Br17 0.00034 0.00047 -0.00057
Br18 0.00036 -0.00053 -0.00181
Br19 0.00034 0.00030 0.00047
Br20 0.00111 -0.00002 -0.00046
Br21 -0.01391 0.00033 0.00369
Br22 0.14072 -0.00323 -0.07522
Br23 -0.00034 -0.00009 -0.00094
Br24 0.00034 -0.00027 -0.00082
Br25 -0.00063 0.00053 -0.00002
Br26 0.00039 0.00018 -0.00069
Br27 -0.00015 0.00072 0.00149
Br28 -0.00001 0.00045 0.00110
Br29 0.00030 0.00031 0.00052
Br30 -0.00037 0.00028 0.00048
Br31 0.00030 -0.00071 -0.00119
Br32 0.00035 0.00028 -0.00126
Ba1 -0.00264 0.00084 -0.00638
Ba2 -0.00003 0.00000 -0.00015
Ba3 0.00012 -0.00023 -0.00003
Ba4 0.00032 0.00048 0.00019

Br22 moved by 0.00000 0.01500 0.00000
Ge1 -0.00275 0.01314 0.00056
Ge2 -0.00018 0.00072 0.00024
Ge3 -0.00014 -0.00119 0.00141
Ge4 -0.00197 0.00052 -0.00072
Ge5 0.00034 0.00007 0.00023
Ge6 0.00001 -0.00083 0.00140
Br1 -0.00070 0.00052 0.00013
Br2 -0.00077 -0.00031 0.00091
Br3 -0.00104 -0.00001 0.00071
Br4 -0.00043 0.00007 0.00143
Br5 0.00080 0.00236 -0.00022
Br6 0.00016 -0.00048 -0.00016
Br7 -0.00469 0.00173 0.00738
Br8 0.00572 0.00182 -0.00747
Br9 -0.00081 -0.00073 -0.00019
Br10 0.00051 -0.00015 -0.00049
Br11 -0.00011 -0.00074 0.00119
Br12 -0.00011 -0.00030 0.00124
Br13 0.00015 0.00099 0.00038
Br14 -0.00032 0.00081 0.00076
Br15 0.00022 0.00022 -0.00074
Br16 -0.00001 -0.00061 -0.00138
Br17 0.00039 0.00049 -0.00094
Br18 0.00038 -0.00046 -0.00186
Br19 0.00090 -0.00002 -0.00051
Br20 0.00069 0.00011 -0.00044
Br21 -0.00026 -0.00287 -0.00046
Br22 0.00307 -0.01823 -0.00047
Br23 -0.00012 -0.00007 -0.00061
Br24 0.00118 0.00044 -0.00014
Br25 -0.00063 0.00053 -0.00003
Br26 0.00041 0.00018 -0.00074
Br27 -0.00015 0.00067 0.00143
Br28 -0.00002 0.00050 0.00104
Br29 0.00029 0.00061 0.00009
Br30 -0.00040 0.00036 0.00029
Br31 0.00035 -0.00075 -0.00129
Br32 0.00038 0.00027 -0.00122
Ba1 -0.00094 -0.00044 -0.00061
Ba2 0.00025 0.00014 0.00030
Ba3 0.00024 0.00123 -0.00015
Ba4 0.00011 -0.00033 -0.00029

Br22 moved by 0.00000 -0.01500 0.00000
Ge1 -0.00010 -0.01260 -0.00160
Ge2 -0.00017 0.00071 0.00046
Ge3 -0.00014 -0.00072 0.00167
Ge4 -0.00180 0.00080 -0.00072
Ge5 0.00030 0.00007 0.00048
Ge6 0.00003 -0.00033 0.00161
Br1 -0.00033 -0.00006 0.00111
Br2 -0.00102 -0.00003 0.00073
Br3 -0.00071 0.00017 0.00055
Br4 -0.00080 -0.00043 0.00029
Br5 0.00062 -0.00291 -0.00015
Br6 0.00012 -0.00011 -0.00005
Br7 0.00617 -0.00251 -0.00781
Br8 -0.00475 -0.00108 0.00636
Br9 -0.00083 -0.00073 -0.00024
Br10 0.00054 -0.00014 -0.00061
Br11 -0.00010 -0.00079 0.00113
Br12 -0.00012 -0.00025 0.00117
Br13 0.00012 0.00047 0.00035
Br14 -0.00033 0.00013 0.00076
Br15 0.00021 0.00010 -0.00083
Br16 0.00001 -0.00065 -0.00140
Br17 0.00030 0.00049 -0.00077
Br18 0.00043 -0.00057 -0.00198
Br19 0.00094 -0.00025 -0.00035
Br20 0.00085 -0.00016 -0.00042
Br21 0.00171 0.00338 -0.00050
Br22 -0.00366 0.01856 0.00025
Br23 0.00094 -0.00148 0.00026
Br24 0.00059 -0.00056 -0.00042
Br25 -0.00063 0.00054 -0.00006
Br26 0.00042 0.00019 -0.00078
Br27 -0.00014 0.00062 0.00137
Br28 -0.00002 0.00055 0.00098
Br29 0.00030 -0.00001 -0.00002
Br30 -0.00037 0.00020 0.00020
Br31 0.00033 -0.00076 -0.00122
Br32 0.00039 0.00038 -0.00143
Ba1 0.00048 -0.00055 0.00096
Ba2 0.00012 0.00005 0.00013
Ba3 -0.00014 -0.00019 -0.00008
Ba4 0.00029 0.00044 0.00061

Br22 moved by -0.00233 -0.00138 0.01475
Ge1 -0.08122 0.00106 0.07005
Ge2 -0.00014 0.00072 -0.00077
Ge3 -0.00085 -0.00097 -0.00010
Ge4 -0.00041 0.00051 0.00178
Ge5 0.00034 0.00004 -0.00078
Ge6 0.00022 -0.00058 0.00061
Br1 0.00009 -0.00071 0.00076
Br2 -0.00145 -0.00022 0.00093
Br3 -0.00017 -0.00015 0.00099
Br4 -0.00547 -0.00065 0.00388
Br5 0.00010 -0.00047 -0.00077
Br6 -0.00021 -0.00022 -0.00039
Br7 -0.00615 0.00437 0.00556
Br8 -0.00702 -0.00407 0.00543
Br9 -0.00082 -0.00068 -0.00008
Br10 0.00048 -0.00009 -0.00030
Br11 -0.00014 -0.00050 0.00148
Br12 -0.00007 -0.00054 0.00153
Br13 0.00016 0.00074 0.00022
Br14 -0.00055 0.00047 0.00080
Br15 0.00026 0.00039 -0.00049
Br16 0.00011 -0.00086 -0.00108
Br17 0.00015 0.00081 0.00022
Br18 0.00044 -0.00048 -0.00144
Br19 0.00012 0.00046 0.00046
Br20 0.00150 0.00026 -0.00023
Br21 0.00190 0.00027 -0.00267
Br22 0.09494 0.00091 -0.08865
Br23 0.00079 -0.00178 -0.00031
Br24 0.00095 0.00062 -0.00069
Br25 -0.00060 0.00052 0.00011
Br26 0.00034 0.00016 -0.00046
Br27 -0.00017 0.00093 0.00173
Br28 0.00001 0.00023 0.00136
Br29 0.00053 0.00032 0.00117
Br30 -0.00039 0.00028 0.00060
Br31 0.00028 -0.00053 -0.00095
Br32 0.00039 0.00010 -0.00103
Ba1 0.00163 -0.00071 0.00197
Ba2 0.00006 -0.00002 -0.00069
Ba3 -0.00020 -0.00042 0.00032
Ba4 0.00026 0.00044 -0.00010

Br22 moved by 0.00233 0.00138 -0.01475
Ge1 0.07315 -0.00039 -0.06841
Ge2 -0.00021 0.00071 0.00146
Ge3 0.00056 -0.00093 0.00316
Ge4 -0.00333 0.00080 -0.00323
Ge5 0.00030 0.00010 0.00148
Ge6 -0.00018 -0.00058 0.00240
Br1 -0.00112 0.00118 0.00049
Br2 -0.00032 -0.00013 0.00072
Br3 -0.00161 0.00031 0.00027
Br4 0.00430 0.00025 -0.00224
Br5 0.00128 -0.00011 0.00040
Br6 0.00048 -0.00037 0.00018
Br7 0.00749 -0.00497 -0.00592
Br8 0.00779 0.00459 -0.00638
Br9 -0.00082 -0.00078 -0.00035
Br10 0.00057 -0.00020 -0.00080
Br11 -0.00007 -0.00103 0.00084
Br12 -0.00016 -0.00001 0.00089
Br13 0.00010 0.00072 0.00051
Br14 -0.00011 0.00047 0.00071
Br15 0.00017 -0.00007 -0.00108
Br16 -0.00011 -0.00040 -0.00170
Br17 0.00054 0.00016 -0.00192
Br18 0.00036 -0.00054 -0.00240
Br19 0.00174 -0.00076 -0.00135
Br20 0.00003 -0.00032 -0.00063
Br21 -0.00054 0.00024 0.00168
Br22 -0.08976 -0.00068 0.08615
Br23 0.00002 0.00023 -0.00004
Br24 0.00081 -0.00075 0.00013
Br25 -0.00066 0.00054 -0.00020
Br26 0.00048 0.00021 -0.00106
Br27 -0.00012 0.00037 0.00107
Br28 -0.00005 0.00081 0.00067
Br29 0.00006 0.00028 -0.00109
Br30 -0.00038 0.00028 -0.00011
Br31 0.00041 -0.00098 -0.00155
Br32 0.00038 0.00056 -0.00162
Ba1 -0.00225 -0.00020 -0.00206
Ba2 0.00032 0.00022 0.00111
Ba3 0.00031 0.00153 -0.00056
Ba4 0.00015 -0.00036 0.00038

Br23 moved by 0.01500 0.00000 0.00000
Ge1 -0.00216 0.00025 -0.00021
Ge2 -0.00018 0.00074 0.00035
Ge3 -0.00103 -0.00094 0.00149
Ge4 0.01067 0.00037 -0.00055
Ge5 0.00032 0.00009 0.00035
Ge6 -0.00283 -0.00060 0.00146
Br1 0.00119 0.00001 0.00049
Br2 -0.00090 -0.00020 0.00079
Br3 -0.00084 0.00011 0.00069
Br4 -0.00078 -0.00020 0.00091
Br5 0.00071 0.00504 0.00561
Br6 0.00064 -0.00555 -0.00710
Br7 0.00067 -0.00040 -0.00027
Br8 0.00370 0.00043 -0.00063
Br9 -0.00082 -0.00073 -0.00021
Br10 0.00053 -0.00015 -0.00055
Br11 -0.00010 -0.00078 0.00115
Br12 -0.00011 -0.00028 0.00121
Br13 0.00123 0.00055 0.00094
Br14 0.00068 0.00058 0.00013
Br15 0.00029 0.00014 -0.00080
Br16 0.00031 -0.00056 -0.00144
Br17 0.00037 0.00048 -0.00083
Br18 0.00040 -0.00049 -0.00196
Br19 0.00088 -0.00020 -0.00031
Br20 0.00082 0.00002 -0.00049
Br21 0.00126 0.00058 -0.00064
Br22 0.00088 -0.00032 0.00018
Br23 -0.01810 0.00006 0.00048
Br24 -0.00174 -0.00048 -0.00034
Br25 -0.00063 0.00053 -0.00004
Br26 0.00041 0.00019 -0.00076
Br27 -0.00014 0.00064 0.00140
Br28 -0.00002 0.00051 0.00102
Br29 0.00145 0.00025 0.00068
Br30 0.00104 0.00044 -0.00060
Br31 0.00068 -0.00073 -0.00123
Br32 0.00065 0.00032 -0.00131
Ba1 -0.00035 -0.00047 0.00001
Ba2 0.00016 0.00007 0.00021
Ba3 0.00055 0.00060 0.00058
Ba4 0.00025 0.00006 0.00013

Br23 moved by -0.01500 0.00000 0.00000
Ge1 -0.00143 0.00029 -0.00031
Ge2 -0.00017 0.00069 0.00033
Ge3 0.00074 -0.00098 0.00158
Ge4 -0.01445 0.00174 -0.00030
Ge5 0.00032 0.00005 0.00035
Ge6 0.00286 -0.00058 0.00153
Br1 -0.00221 0.00045 0.00078
Br2 -0.00089 -0.00015 0.00085
Br3 -0.00091 0.00005 0.00057
Br4 -0.00050 -0.00021 0.00083
Br5 0.00066 -0.00566 -0.00607
Br6 -0.00034 0.00492 0.00679
Br7 0.00086 -0.00040 -0.00027
Br8 -0.00269 0.00035 -0.00056
Br9 -0.00082 -0.00073 -0.00021
Br10 0.00052 -0.00014 -0.00055
Br11 -0.00011 -0.00075 0.00117
Br12 -0.00012 -0.00027 0.00120
Br13 -0.00099 0.00092 -0.00021
Br14 -0.00132 0.00037 0.00138
Br15 0.00014 0.00019 -0.00077
Br16 -0.00031 -0.00071 -0.00133
Br17 0.00032 0.00050 -0.00087
Br18 0.00040 -0.00053 -0.00188
Br19 0.00096 -0.00008 -0.00055
Br20 0.00072 -0.00008 -0.00037
Br21 0.00014 -0.00006 -0.00030
Br22 -0.00062 0.00074 -0.00074
Br23 0.01893 -0.00241 -0.00129
Br24 0.00349 0.00041 -0.00022
Br25 -0.00063 0.00054 -0.00004
Br26 0.00041 0.00019 -0.00076
Br27 -0.00015 0.00066 0.00141
Br28 -0.00002 0.00054 0.00101
Br29 -0.00084 0.00035 -0.00058
Br30 -0.00184 0.00011 0.00112
Br31 0.00001 -0.00078 -0.00127
Br32 0.00012 0.00034 -0.00134
Ba1 -0.00014 -0.00049 0.00028
Ba2 0.00022 0.00013 0.00021
Ba3 -0.00046 0.00046 -0.00080
Ba4 0.00015 0.00004 0.00017

Br23 moved by 0.00000 0.01500 0.00000
Ge1 -0.00173 -0.00246 0.00092
Ge2 -0.00013 0.00072 -0.00048
Ge3 -0.00004 -0.00133 0.00037
Ge4 -0.00215 0.11560 0.06970
Ge5 0.00033 0.00007 -0.00047
Ge6 -0.00012 -0.00136 0.00055
Br1 -0.00033 0.00102 0.00274
Br2 -0.00097 -0.00003 0.00104
Br3 -0.00072 0.00033 0.00104
Br4 -0.00064 0.00020 0.00060
Br5 0.00108 0.00146 0.00326
Br6 -0.00070 0.00117 0.00398
Br7 0.00076 0.00025 -0.00015
Br8 0.00051 0.00169 -0.00141
Br9 -0.00079 -0.00071 -0.00008
Br10 0.00048 -0.00012 -0.00034
Br11 -0.00014 -0.00056 0.00140
Br12 -0.00009 -0.00046 0.00145
Br13 -0.00040 0.00216 0.00173
Br14 0.00013 0.00168 0.00172
Br15 0.00020 0.00021 -0.00077
Br16 0.00001 -0.00073 -0.00114
Br17 0.00034 0.00040 -0.00046
Br18 0.00043 -0.00055 -0.00150
Br19 0.00094 -0.00042 -0.00020
Br20 0.00078 -0.00026 -0.00032
Br21 0.00113 0.00087 -0.00105
Br22 -0.00058 0.00091 -0.00135
Br23 0.00158 -0.13863 -0.08034
Br24 0.00056 0.01465 0.00155
Br25 -0.00061 0.00052 0.00007
Br26 0.00035 0.00017 -0.00053
Br27 -0.00016 0.00084 0.00163
Br28 0.00000 0.00032 0.00125
Br29 -0.00009 0.00130 -0.00010
Br30 0.00017 0.00141 -0.00014
Br31 0.00034 -0.00048 -0.00098
Br32 0.00042 0.00037 -0.00123
Ba1 0.00000 -0.00124 0.00040
Ba2 0.00022 0.00051 -0.00080
Ba3 -0.00049 0.00050 -0.00132
Ba4 0.00013 0.00000 -0.00027

Br23 moved by 0.00000 -0.01500 0.00000
Ge1 -0.00187 0.00302 -0.00147
Ge2 -0.00022 0.00071 0.00117
Ge3 -0.00025 -0.00055 0.00274
Ge4 -0.00157 -0.12031 -0.07644
Ge5 0.00031 0.00007 0.00117
Ge6 0.00015 0.00020 0.00240
Br1 -0.00069 -0.00056 -0.00149
Br2 -0.00082 -0.00031 0.00060
Br3 -0.00103 -0.00017 0.00021
Br4 -0.00064 -0.00060 0.00115
Br5 0.00025 -0.00206 -0.00373
Br6 0.00104 -0.00176 -0.00429
Br7 0.00077 -0.00106 -0.00038
Br8 0.00050 -0.00097 0.00023
Br9 -0.00085 -0.00075 -0.00034
Br10 0.00057 -0.00016 -0.00076
Br11 -0.00007 -0.00097 0.00092
Br12 -0.00014 -0.00009 0.00097
Br13 0.00064 -0.00066 -0.00093
Br14 -0.00076 -0.00071 -0.00015
Br15 0.00024 0.00010 -0.00081
Br16 -0.00001 -0.00052 -0.00166
Br17 0.00035 0.00058 -0.00124
Br18 0.00038 -0.00047 -0.00234
Br19 0.00091 0.00015 -0.00066
Br20 0.00076 0.00020 -0.00054
Br21 0.00028 -0.00035 0.00011
Br22 0.00082 -0.00049 0.00079
Br23 -0.00083 0.14362 0.08541
Br24 0.00120 -0.01534 -0.00214
Br25 -0.00065 0.00055 -0.00016
Br26 0.00047 0.00021 -0.00099
Br27 -0.00013 0.00046 0.00117
Br28 -0.00004 0.00072 0.00078
Br29 0.00069 -0.00072 0.00018
Br30 -0.00095 -0.00088 0.00064
Br31 0.00035 -0.00101 -0.00151
Br32 0.00034 0.00027 -0.00142
Ba1 -0.00050 0.00027 -0.00011
Ba2 0.00016 -0.00031 0.00122
Ba3 0.00059 0.00056 0.00110
Ba4 0.00027 0.00010 0.00058

Br23 moved by -0.00233 -0.00138 0.01475
Ge1 -0.00181 -0.00084 0.00205
Ge2 -0.00012 0.00070 -0.00078
Ge3 0.00014 -0.00227 0.00003
Ge4 -0.00375 0.05833 0.05683
Ge5 0.00034 0.00006 -0.00074
Ge6 0.00056 -0.00035 0.00162
Br1 -0.00067 0.00083 0.00306
Br2 -0.00097 -0.00004 0.00114
Br3 -0.00073 0.00032 0.00111
Br4 -0.00063 0.00022 0.00063
Br5 0.00292 0.00568 0.00222
Br6 -0.00286 0.00711 0.00526
Br7 0.00077 -0.00037 -0.00063
Br8 -0.00001 0.00105 -0.00126
Br9 -0.00078 -0.00070 -0.00004
Br10 0.00047 -0.00012 -0.00027
Br11 -0.00015 -0.00050 0.00151
Br12 -0.00007 -0.00053 0.00151
Br13 -0.00034 0.00144 0.00122
Br14 -0.00033 0.00099 0.00164
Br15 0.00013 0.00066 -0.00040
Br16 -0.00003 -0.00151 -0.00025
Br17 0.00033 0.00039 -0.00031
Br18 0.00044 -0.00054 -0.00135
Br19 0.00097 -0.00038 -0.00017
Br20 0.00079 -0.00026 -0.00026
Br21 0.00020 -0.00001 -0.00049
Br22 0.00083 -0.00020 -0.00031
Br23 0.00407 -0.06828 -0.06788
Br24 0.00132 -0.00361 -0.00379
Br25 -0.00061 0.00052 0.00011
Br26 0.00033 0.00016 -0.00044
Br27 -0.00018 0.00091 0.00169
Br28 0.00000 0.00026 0.00133
Br29 0.00103 0.00087 0.00081
Br30 -0.00198 0.00074 0.00151
Br31 0.00027 -0.00073 -0.00122
Br32 0.00034 0.00026 -0.00148
Ba1 0.00001 -0.00130 0.00005
Ba2 0.00020 0.00054 -0.00105
Ba3 -0.00057 0.00051 -0.00173
Ba4 0.00012 -0.00003 -0.00052

Br23 moved by 0.00233 0.00138 -0.01475
Ge1 -0.00178 0.00138 -0.00252
Ge2 -0.00023 0.00073 0.00146
Ge3 -0.00042 0.00033 0.00303
Ge4 -0.00015 -0.05925 -0.05880
Ge5 0.00030 0.00008 0.00143
Ge6 -0.00051 -0.00080 0.00139
Br1 -0.00035 -0.00038 -0.00181
Br2 -0.00082 -0.00031 0.00051
Br3 -0.00102 -0.00017 0.00015
Br4 -0.00066 -0.00063 0.00113
Br5 -0.00163 -0.00636 -0.00264
Br6 0.00329 -0.00787 -0.00562
Br7 0.00075 -0.00044 0.00008
Br8 0.00101 -0.00030 0.00006
Br9 -0.00086 -0.00076 -0.00039
Br10 0.00058 -0.00017 -0.00082
Br11 -0.00006 -0.00103 0.00082
Br12 -0.00016 -0.00002 0.00090
Br13 0.00059 0.00005 -0.00046
Br14 -0.00031 -0.00002 -0.00009
Br15 0.00029 -0.00033 -0.00116
Br16 0.00003 0.00024 -0.00251
Br17 0.00036 0.00058 -0.00139
Br18 0.00037 -0.00048 -0.00248
Br19 0.00087 0.00011 -0.00069
Br20 0.00075 0.00020 -0.00060
Br21 0.00119 0.00053 -0.00046
Br22 -0.00057 0.00062 -0.00025
Br23 -0.00316 0.06915 0.06810
Br24 0.00044 0.00353 0.00323
Br25 -0.00065 0.00055 -0.00019
Br26 0.00049 0.00021 -0.00107
Br27 -0.00011 0.00039 0.00111
Br28 -0.00004 0.00079 0.00070
Br29 -0.00043 -0.00026 -0.00072
Br30 0.00116 -0.00019 -0.00097
Br31 0.00042 -0.00078 -0.00128
Br32 0.00042 0.00039 -0.00118
Ba1 -0.00051 0.00034 0.00022
Ba2 0.00017 -0.00034 0.00146
Ba3 0.00067 0.00056 0.00150
Ba4 0.00028 0.00012 0.00081

Br24 moved by 0.01500 0.00000 0.00000
Ge1 -0.00221 0.00024 -0.00035
Ge2 -0.00017 0.00074 0.00031
Ge3 -0.00112 -0.00091 0.00157
Ge4 0.01075 -0.00373 0.00275
Ge5 0.00032 0.00010 0.00031
Ge6 -0.00284 -0.00054 0.00148
Br1 0.00053 0.00015 0.00067
Br2 -0.00092 -0.00018 0.00081
Br3 -0.00084 0.00011 0.00069
Br4 -0.00073 -0.00022 0.00089
Br5 0.00173 -0.00591 0.00660
Br6 0.00089 0.00517 -0.00750
Br7 0.00371 -0.00038 -0.00022
Br8 0.00041 0.00038 -0.00059
Br9 -0.00082 -0.00073 -0.00021
Br10 0.00053 -0.00014 -0.00054
Br11 -0.00010 -0.00077 0.00117
Br12 -0.00011 -0.00029 0.00122
Br13 0.00111 0.00078 0.00102
Br14 0.00079 0.00032 0.00017
Br15 0.00058 0.00026 -0.00071
Br16 0.00010 -0.00067 -0.00136
Br17 0.00039 0.00047 -0.00080
Br18 0.00039 -0.00050 -0.00194
Br19 0.00082 -0.00028 -0.00013
Br20 0.00087 0.00007 -0.00061
Br21 0.00142 -0.00022 -0.00079
Br22 0.00067 0.00050 -0.00009
Br23 -0.00221 -0.00112 -0.00018
Br24 -0.01840 0.00475 -0.00406
Br25 -0.00063 0.00053 -0.00004
Br26 0.00041 0.00018 -0.00075
Br27 -0.00014 0.00065 0.00140
Br28 -0.00001 0.00050 0.00104
Br29 0.00199 0.00054 0.00108
Br30 0.00097 0.00015 -0.00053
Br31 0.00061 -0.00077 -0.00126
Br32 0.00072 0.00035 -0.00135
Ba1 -0.00037 -0.00048 0.00004
Ba2 0.00008 0.00010 0.00015
Ba3 0.00056 0.00073 0.00050
Ba4 0.00032 0.00008 0.00012

Br24 moved by -0.01500 0.00000 0.00000
Ge1 -0.00139 0.00030 -0.00017
Ge2 -0.00018 0.00069 0.00038
Ge3 0.00082 -0.00097 0.00150
Ge4 -0.01441 0.00428 -0.00359
Ge5 0.00032 0.00004 0.00039
Ge6 0.00288 -0.00060 0.00151
Br1 -0.00155 0.00031 0.00060
Br2 -0.00087 -0.00017 0.00083
Br3 -0.00091 0.00004 0.00057
Br4 -0.00055 -0.00019 0.00086
Br5 -0.00036 0.00536 -0.00707
Br6 -0.00060 -0.00573 0.00720
Br7 -0.00219 -0.00046 -0.00032
Br8 0.00060 0.00037 -0.00060
Br9 -0.00082 -0.00073 -0.00022
Br10 0.00052 -0.00014 -0.00056
Br11 -0.00010 -0.00076 0.00116
Br12 -0.00012 -0.00026 0.00119
Br13 -0.00086 0.00068 -0.00029
Br14 -0.00143 0.00061 0.00135
Br15 -0.00014 0.00007 -0.00085
Br16 -0.00010 -0.00059 -0.00142
Br17 0.00030 0.00051 -0.00090
Br18 0.00042 -0.00053 -0.00190
Br19 0.00103 0.00000 -0.00073
Br20 0.00067 -0.00013 -0.00025
Br21 -0.00002 0.00071 -0.00015
Br22 -0.00041 -0.00009 -0.00046
Br23 0.00302 -0.00048 -0.00018
Br24 0.02004 -0.00412 0.00304
Br25 -0.00064 0.00054 -0.00005
Br26 0.00041 0.00019 -0.00077
Br27 -0.00015 0.00065 0.00140
Br28 -0.00003 0.00055 0.00099
Br29 -0.00137 0.00007 -0.00097
Br30 -0.00177 0.00042 0.00106
Br31 0.00008 -0.00074 -0.00124
Br32 0.00004 0.00031 -0.00131
Ba1 -0.00012 -0.00048 0.00024
Ba2 0.00029 0.00010 0.00027
Ba3 -0.00046 0.00033 -0.00073
Ba4 0.00009 0.00002 0.00018

Br24 moved by 0.00000 0.01500 0.00000
Ge1 -0.00157 -0.00246 -0.00152
Ge2 -0.00020 0.00071 0.00113
Ge3 0.00001 -0.00134 0.00283
Ge4 -0.00628 0.11742 -0.07734
Ge5 0.00033 0.00007 0.00113
Ge6 -0.00005 -0.00135 0.00223
Br1 -0.00063 -0.00065 -0.00085
Br2 -0.00083 -0.00031 0.00063
Br3 -0.00100 -0.00012 0.00026
Br4 -0.00062 -0.00048 0.00116
Br5 -0.00030 0.00133 -0.00379
Br6 0.00138 0.00182 -0.00489
Br7 0.00077 0.00095 0.00054
Br8 0.00050 0.00103 -0.00069
Br9 -0.00085 -0.00075 -0.00033
Br10 0.00057 -0.00016 -0.00075
Br11 -0.00009 -0.00095 0.00093
Br12 -0.00015 -0.00009 0.00098
Br13 0.00057 0.00187 -0.00048
Br14 -0.00088 0.00185 -0.00042
Br15 0.00022 0.00004 -0.00105
Br16 -0.00002 -0.00057 -0.00143
Br17 0.00034 0.00058 -0.00125
Br18 0.00038 -0.00048 -0.00232
Br19 0.00092 0.00017 -0.00080
Br20 0.00080 0.00024 -0.00059
Br21 0.00004 0.00101 0.00027
Br22 0.00034 0.00070 0.00050
Br23 -0.00005 0.01450 -0.00250
Br24 0.00546 -0.14003 0.08666
Br25 -0.00065 0.00055 -0.00015
Br26 0.00047 0.00021 -0.00098
Br27 -0.00014 0.00047 0.00118
Br28 -0.00006 0.00072 0.00079
Br29 0.00101 0.00154 0.00055
Br30 -0.00094 0.00134 0.00051
Br31 0.00038 -0.00067 -0.00131
Br32 0.00038 0.00057 -0.00155
Ba1 -0.00049 0.00009 -0.00004
Ba2 0.00019 -0.00018 0.00113
Ba3 0.00049 0.00084 0.00104
Ba4 0.00026 0.00002 0.00056

Br24 moved by 0.00000 -0.01500 0.00000
Ge1 -0.00203 0.00298 0.00098
Ge2 -0.00015 0.00072 -0.00044
Ge3 -0.00029 -0.00059 0.00028
Ge4 0.00222 -0.11048 0.07064
Ge5 0.00031 0.00007 -0.00043
Ge6 0.00009 0.00020 0.00072
Br1 -0.00039 0.00111 0.00210
Br2 -0.00095 -0.00004 0.00101
Br3 -0.00075 0.00028 0.00100
Br4 -0.00066 0.00008 0.00058
Br5 0.00164 -0.00193 0.00334
Br6 -0.00104 -0.00240 0.00458
Br7 0.00075 -0.00174 -0.00107
Br8 0.00051 -0.00028 -0.00049
Br9 -0.00080 -0.00071 -0.00010
Br10 0.00049 -0.00012 -0.00035
Br11 -0.00012 -0.00057 0.00139
Br12 -0.00008 -0.00046 0.00143
Br13 -0.00032 -0.00044 0.00126
Br14 0.00025 -0.00095 0.00200
Br15 0.00021 0.00027 -0.00054
Br16 0.00002 -0.00068 -0.00136
Br17 0.00035 0.00040 -0.00045
Br18 0.00042 -0.00054 -0.00152
Br19 0.00092 -0.00044 -0.00006
Br20 0.00074 -0.00030 -0.00027
Br21 0.00138 -0.00051 -0.00121
Br22 -0.00009 -0.00030 -0.00105
Br23 0.00084 -0.01548 0.00210
Br24 -0.00343 0.13380 -0.08184
Br25 -0.00061 0.00052 0.00006
Br26 0.00036 0.00017 -0.00054
Br27 -0.00015 0.00083 0.00163
Br28 0.00001 0.00033 0.00124
Br29 -0.00041 -0.00091 -0.00047
Br30 0.00016 -0.00076 -0.00001
Br31 0.00031 -0.00083 -0.00118
Br32 0.00039 0.00008 -0.00110
Ba1 0.00000 -0.00105 0.00033
Ba2 0.00018 0.00037 -0.00070
Ba3 -0.00039 0.00022 -0.00126
Ba4 0.00015 0.00008 -0.00025

Br24 moved by -0.00233 -0.00138 0.01475
Ge1 -0.00192 0.00192 0.00237
Ge2 -0.00014 0.00071 -0.00091
Ge3 -0.00013 0.00054 -0.00018
Ge4 -0.00054 -0.07703 0.07222
Ge5 0.00033 0.00007 -0.00092
Ge6 0.00034 -0.00071 0.00152
Br1 -0.00055 0.00132 0.00217
Br2 -0.00094 -0.00004 0.00115
Br3 -0.00075 0.00028 0.00114
Br4 -0.00063 0.00015 0.00052
Br5 0.00460 -0.00716 0.00393
Br6 -0.00376 -0.00870 0.00723
Br7 0.00033 -0.00133 -0.00109
Br8 0.00052 0.00021 -0.00093
Br9 -0.00078 -0.00069 -0.00002
Br10 0.00046 -0.00011 -0.00023
Br11 -0.00013 -0.00045 0.00154
Br12 -0.00005 -0.00057 0.00155
Br13 -0.00025 -0.00002 0.00121
Br14 -0.00009 -0.00041 0.00198
Br15 0.00014 0.00115 0.00047
Br16 0.00007 -0.00116 -0.00097
Br17 0.00035 0.00038 -0.00020
Br18 0.00043 -0.00052 -0.00125
Br19 0.00094 -0.00045 0.00009
Br20 0.00072 -0.00034 -0.00003
Br21 0.00005 0.00055 -0.00047
Br22 0.00056 0.00025 -0.00069
Br23 0.00079 -0.00030 -0.00331
Br24 0.00012 0.09239 -0.08678
Br25 -0.00061 0.00051 0.00012
Br26 0.00032 0.00015 -0.00041
Br27 -0.00017 0.00095 0.00175
Br28 0.00002 0.00022 0.00140
Br29 0.00138 -0.00042 0.00101
Br30 -0.00154 -0.00045 0.00132
Br31 0.00029 -0.00070 -0.00140
Br32 0.00035 0.00027 -0.00127
Ba1 0.00004 -0.00104 0.00008
Ba2 0.00018 0.00039 -0.00111
Ba3 -0.00046 0.00014 -0.00195
Ba4 0.00011 0.00007 -0.00066

Br24 moved by 0.00233 0.00138 -0.01475
Ge1 -0.00167 -0.00140 -0.00283
Ge2 -0.00021 0.00072 0.00159
Ge3 -0.00015 -0.00241 0.00324
Ge4 -0.00360 0.08258 -0.07557
Ge5 0.00031 0.00007 0.00161
Ge6 -0.00029 -0.00045 0.00149
Br1 -0.00047 -0.00088 -0.00092
Br2 -0.00085 -0.00031 0.00049
Br3 -0.00100 -0.00013 0.00012
Br4 -0.00065 -0.00056 0.00124
Br5 -0.00337 0.00671 -0.00441
Br6 0.00422 0.00833 -0.00767
Br7 0.00119 0.00052 0.00054
Br8 0.00049 0.00055 -0.00026
Br9 -0.00086 -0.00076 -0.00040
Br10 0.00059 -0.00018 -0.00086
Br11 -0.00008 -0.00107 0.00079
Br12 -0.00018 0.00002 0.00087
Br13 0.00049 0.00145 -0.00044
Br14 -0.00054 0.00132 -0.00042
Br15 0.00029 -0.00081 -0.00202
Br16 -0.00007 -0.00010 -0.00180
Br17 0.00034 0.00060 -0.00149
Br18 0.00037 -0.00050 -0.00258
Br19 0.00091 0.00018 -0.00095
Br20 0.00082 0.00029 -0.00083
Br21 0.00134 -0.00005 -0.00048
Br22 -0.00029 0.00016 0.00013
Br23 0.00002 -0.00128 0.00297
Br24 0.00197 -0.09701 0.08829
Br25 -0.00065 0.00055 -0.00021
Br26 0.00050 0.00022 -0.00111
Br27 -0.00012 0.00035 0.00105
Br28 -0.00006 0.00082 0.00063
Br29 -0.00078 0.00102 -0.00092
Br30 0.00073 0.00100 -0.00079
Br31 0.00039 -0.00080 -0.00110
Br32 0.00041 0.00039 -0.00139
Ba1 -0.00053 0.00008 0.00019
Ba2 0.00020 -0.00019 0.00153
Ba3 0.00056 0.00093 0.00173
Ba4 0.00030 0.00003 0.00095

Br25 moved by 0.01500 0.00000 0.00000
Ge1 -0.00175 0.00026 -0.00032
Ge2 0.11744 0.00687 0.07409
Ge3 -0.00011 -0.00114 0.00152
Ge4 -0.00191 0.00066 -0.00078
Ge5 -0.00205 0.00006 0.00028
Ge6 0.00007 -0.00059 0.00131
Br1 -0.00063 0.00033 0.00067
Br2 -0.00119 -0.00039 0.00152
Br3 -0.00093 0.00031 0.00052
Br4 -0.00046 -0.00023 0.00107
Br5 0.00070 -0.00030 -0.00017
Br6 0.00015 -0.00031 -0.00011
Br7 0.00076 -0.00038 -0.00024
Br8 0.00050 0.00035 -0.00056
Br9 -0.00011 -0.00073 0.00016
Br10 0.00155 0.00015 -0.00094
Br11 -0.00027 -0.00021 0.00352
Br12 0.00125 -0.00153 0.00552
Br13 0.00018 0.00073 0.00044
Br14 -0.00033 0.00048 0.00076
Br15 0.00023 0.00018 -0.00070
Br16 0.00003 -0.00049 -0.00135
Br17 0.00003 0.00026 -0.00059
Br18 0.00544 -0.00059 0.00008
Br19 0.00105 -0.00018 -0.00038
Br20 0.00037 -0.00042 -0.00087
Br21 0.00065 0.00026 -0.00050
Br22 0.00014 0.00021 -0.00024
Br23 0.00040 -0.00076 -0.00016
Br24 0.00088 -0.00008 -0.00027
Br25 -0.13952 -0.00676 -0.08510
Br26 0.01450 0.00149 0.00250
Br27 0.00075 0.00138 0.00072
Br28 0.00054 0.00003 0.00066
Br29 0.00025 0.00032 0.00000
Br30 -0.00039 0.00030 0.00026
Br31 0.00026 -0.00073 -0.00126
Br32 0.00035 0.00033 -0.00121
Ba1 0.00024 -0.00018 -0.00028
Ba2 0.00240 -0.00003 0.00085
Ba3 -0.00051 -0.00014 0.00017
Ba4 -0.00096 0.00119 -0.00060

Br25 moved by -0.01500 0.00000 0.00000
Ge1 -0.00185 0.00027 -0.00017
Ge2 -0.12334 -0.00597 -0.07887
Ge3 -0.00018 -0.00076 0.00157
Ge4 -0.00185 0.00065 -0.00064
Ge5 0.00270 0.00008 0.00037
Ge6 -0.00003 -0.00057 0.00172
Br1 -0.00039 0.00013 0.00057
Br2 -0.00060 0.00007 0.00008
Br3 -0.00083 -0.00015 0.00075
Br4 -0.00083 -0.00017 0.00066
Br5 0.00069 -0.00029 -0.00020
Br6 0.00013 -0.00028 -0.00011
Br7 0.00076 -0.00042 -0.00030
Br8 0.00051 0.00040 -0.00063
Br9 -0.00154 -0.00072 -0.00059
Br10 -0.00052 -0.00044 -0.00014
Br11 0.00005 -0.00140 -0.00130
Br12 -0.00152 0.00107 -0.00324
Br13 0.00008 0.00073 0.00028
Br14 -0.00032 0.00046 0.00075
Br15 0.00020 0.00014 -0.00087
Br16 -0.00003 -0.00077 -0.00144
Br17 0.00066 0.00070 -0.00110
Br18 -0.00453 -0.00040 -0.00380
Br19 0.00080 -0.00009 -0.00048
Br20 0.00116 0.00035 -0.00001
Br21 0.00074 0.00025 -0.00043
Br22 0.00013 0.00020 -0.00030
Br23 0.00040 -0.00079 -0.00020
Br24 0.00087 -0.00005 -0.00030
Br25 0.14442 0.00835 0.09070
Br26 -0.01430 -0.00116 -0.00405
Br27 -0.00103 -0.00005 0.00208
Br28 -0.00057 0.00099 0.00137
Br29 0.00033 0.00028 0.00007
Br30 -0.00039 0.00026 0.00023
Br31 0.00043 -0.00078 -0.00124
Br32 0.00041 0.00033 -0.00145
Ba1 -0.00074 -0.00078 0.00057
Ba2 -0.00207 0.00023 -0.00039
Ba3 0.00061 0.00119 -0.00038
Ba4 0.00137 -0.00108 0.00089

Br25 moved by 0.00000 0.01500 0.00000
Ge1 -0.00178 0.00027 -0.00018
Ge2 0.00716 0.01532 0.00616
Ge3 -0.00035 -0.00097 0.00175
Ge4 -0.00189 0.00066 -0.00064
Ge5 0.00018 -0.00049 0.00033
Ge6 -0.00024 -0.00051 0.00136
Br1 -0.00056 0.00028 0.00062
Br2 -0.00097 0.00050 -0.00043
Br3 -0.00089 0.00021 0.00075
Br4 -0.00060 -0.00017 0.00084
Br5 0.00069 -0.00029 -0.00020
Br6 0.00015 -0.00030 -0.00014
Br7 0.00076 -0.00042 -0.00029
Br8 0.00050 0.00039 -0.00061
Br9 -0.00078 -0.00084 -0.00018
Br10 0.00084 0.00278 -0.00049
Br11 0.00520 0.00168 0.00854
Br12 -0.00615 0.00173 -0.00667
Br13 0.00010 0.00072 0.00029
Br14 -0.00028 0.00047 0.00074
Br15 0.00035 0.00016 -0.00087
Br16 0.00014 -0.00060 -0.00151
Br17 0.00019 0.00098 -0.00023
Br18 0.00039 0.00046 -0.00233
Br19 0.00100 -0.00019 -0.00047
Br20 0.00061 -0.00022 -0.00059
Br21 0.00069 0.00025 -0.00048
Br22 0.00014 0.00020 -0.00028
Br23 0.00040 -0.00078 -0.00020
Br24 0.00087 -0.00005 -0.00030
Br25 -0.00858 -0.02205 -0.00453
Br26 0.00090 -0.00287 -0.00042
Br27 0.00037 0.00149 0.00109
Br28 -0.00040 0.00124 0.00118
Br29 0.00031 0.00030 0.00002
Br30 -0.00038 0.00028 0.00026
Br31 0.00058 -0.00080 -0.00111
Br32 0.00064 0.00040 -0.00109
Ba1 -0.00017 -0.00039 -0.00004
Ba2 0.00102 0.00011 -0.00008
Ba3 -0.00014 0.00020 0.00017
Ba4 -0.00002 0.00085 0.00029

Br25 moved by 0.00000 -0.01500 0.00000
Ge1 -0.00182 0.00027 -0.00034
Ge2 -0.00673 -0.01370 -0.00485
Ge3 0.00006 -0.00094 0.00131
Ge4 -0.00187 0.00066 -0.00080
Ge5 0.00045 0.00063 0.00038
Ge6 0.00027 -0.00064 0.00164
Br1 -0.00046 0.00017 0.00063
Br2 -0.00082 -0.00086 0.00209
Br3 -0.00086 -0.00006 0.00051
Br4 -0.00068 -0.00024 0.00091
Br5 0.00070 -0.00029 -0.00017
Br6 0.00013 -0.00029 -0.00007
Br7 0.00077 -0.00039 -0.00024
Br8 0.00051 0.00036 -0.00057
Br9 -0.00086 -0.00062 -0.00025
Br10 0.00024 -0.00300 -0.00061
Br11 -0.00546 -0.00322 -0.00632
Br12 0.00588 -0.00227 0.00901
Br13 0.00017 0.00074 0.00044
Br14 -0.00037 0.00047 0.00078
Br15 0.00008 0.00016 -0.00070
Br16 -0.00014 -0.00066 -0.00127
Br17 0.00049 0.00002 -0.00146
Br18 0.00047 -0.00144 -0.00147
Br19 0.00084 -0.00008 -0.00039
Br20 0.00094 0.00017 -0.00026
Br21 0.00071 0.00026 -0.00044
Br22 0.00013 0.00021 -0.00026
Br23 0.00040 -0.00076 -0.00016
Br24 0.00088 -0.00008 -0.00026
Br25 0.00642 0.02279 0.00394
Br26 -0.00001 0.00327 -0.00109
Br27 -0.00065 -0.00018 0.00170
Br28 0.00037 -0.00020 0.00084
Br29 0.00028 0.00030 0.00006
Br30 -0.00040 0.00028 0.00023
Br31 0.00011 -0.00071 -0.00139
Br32 0.00013 0.00025 -0.00156
Ba1 -0.00033 -0.00057 0.00033
Ba2 -0.00065 0.00010 0.00051
Ba3 0.00024 0.00087 -0.00041
Ba4 0.00043 -0.00077 0.00003

Br25 moved by -0.00233 -0.00138 0.01475
Ge1 -0.00175 0.00026 -0.00082
Ge2 0.05492 0.00330 0.05941
Ge3 -0.00013 -0.00088 0.00106
Ge4 -0.00189 0.00066 -0.00127
Ge5 -0.00070 0.00013 0.00206
Ge6 0.00007 -0.00031 0.00074
Br1 -0.00059 0.00027 0.00098
Br2 -0.00062 -0.00223 0.00469
Br3 -0.00108 0.00014 0.00072
Br4 -0.00047 -0.00032 0.00134
Br5 0.00071 -0.00031 -0.00011
Br6 0.00011 -0.00032 0.00002
Br7 0.00077 -0.00029 -0.00009
Br8 0.00050 0.00025 -0.00042
Br9 -0.00057 -0.00076 -0.00035
Br10 0.00090 -0.00047 -0.00098
Br11 0.00519 0.00285 0.00392
Br12 0.00700 -0.00380 0.00607
Br13 0.00028 0.00070 0.00060
Br14 -0.00043 0.00045 0.00091
Br15 0.00025 0.00023 -0.00070
Br16 0.00006 -0.00075 -0.00143
Br17 0.00000 0.00143 0.00000
Br18 0.00182 -0.00047 0.00055
Br19 0.00108 -0.00017 -0.00033
Br20 0.00047 -0.00021 -0.00061
Br21 0.00067 0.00027 -0.00042
Br22 0.00011 0.00022 -0.00012
Br23 0.00040 -0.00066 -0.00002
Br24 0.00088 -0.00017 -0.00013
Br25 -0.06323 -0.00032 -0.06903
Br26 -0.00597 0.00014 -0.00410
Br27 -0.00060 -0.00037 0.00160
Br28 -0.00032 0.00119 0.00100
Br29 0.00033 0.00029 0.00012
Br30 -0.00046 0.00027 0.00038
Br31 0.00022 -0.00075 -0.00120
Br32 0.00037 0.00015 -0.00098
Ba1 0.00008 -0.00030 -0.00057
Ba2 0.00250 -0.00035 -0.00233
Ba3 -0.00031 0.00011 -0.00013
Ba4 -0.00059 0.00091 -0.00002

Br25 moved by 0.00233 0.00138 -0.01475
Ge1 -0.00184 0.00028 0.00031
Ge2 -0.05722 -0.00209 -0.05915
Ge3 -0.00017 -0.00102 0.00200
Ge4 -0.00188 0.00065 -0.00017
Ge5 0.00135 0.00001 -0.00133
Ge6 -0.00004 -0.00085 0.00227
Br1 -0.00043 0.00018 0.00027
Br2 -0.00116 0.00180 -0.00291
Br3 -0.00068 0.00001 0.00054
Br4 -0.00082 -0.00009 0.00042
Br5 0.00068 -0.00028 -0.00026
Br6 0.00016 -0.00027 -0.00024
Br7 0.00076 -0.00051 -0.00044
Br8 0.00050 0.00049 -0.00077
Br9 -0.00107 -0.00070 -0.00008
Br10 0.00016 0.00017 -0.00012
Br11 -0.00550 -0.00450 -0.00167
Br12 -0.00739 0.00339 -0.00378
Br13 -0.00002 0.00076 0.00013
Br14 -0.00022 0.00050 0.00061
Br15 0.00018 0.00009 -0.00087
Br16 -0.00006 -0.00051 -0.00135
Br17 0.00067 -0.00042 -0.00169
Br18 -0.00097 -0.00054 -0.00431
Br19 0.00077 -0.00010 -0.00053
Br20 0.00107 0.00015 -0.00025
Br21 0.00072 0.00023 -0.00051
Br22 0.00016 0.00019 -0.00042
Br23 0.00040 -0.00088 -0.00034
Br24 0.00087 0.00004 -0.00044
Br25 0.06410 0.00163 0.06935
Br26 0.00678 0.00024 0.00260
Br27 0.00034 0.00169 0.00117
Br28 0.00029 -0.00015 0.00102
Br29 0.00026 0.00032 -0.00004
Br30 -0.00032 0.00029 0.00011
Br31 0.00047 -0.00075 -0.00131
Br32 0.00040 0.00051 -0.00168
Ba1 -0.00057 -0.00065 0.00085
Ba2 -0.00209 0.00054 0.00273
Ba3 0.00041 0.00095 -0.00009
Ba4 0.00099 -0.00080 0.00033

Br26 moved by 0.01500 0.00000 0.00000
Ge1 -0.00183 0.00027 0.00000
Ge2 0.11431 0.00564 -0.06668
Ge3 -0.00013 -0.00092 0.00196
Ge4 -0.00188 0.00065 -0.00044
Ge5 -0.00199 -0.00023 -0.00013
Ge6 0.00002 -0.00076 0.00171
Br1 -0.00051 0.00020 0.00034
Br2 -0.00123 -0.00016 0.00085
Br3 -0.00027 0.00055 -0.00032
Br4 -0.00059 -0.00022 0.00076
Br5 0.00070 -0.00028 -0.00021
Br6 0.00014 -0.00028 -0.00016
Br7 0.00076 -0.00045 -0.00034
Br8 0.00051 0.00043 -0.00066
Br9 0.00021 -0.00062 0.00035
Br10 0.00116 -0.00011 -0.00082
Br11 0.00070 -0.00199 -0.00231
Br12 0.00043 0.00136 -0.00277
Br13 0.00010 0.00075 0.00029
Br14 -0.00033 0.00049 0.00074
Br15 0.00023 0.00012 -0.00099
Br16 -0.00006 -0.00058 -0.00144
Br17 0.00000 0.00041 -0.00090
Br18 0.00669 -0.00153 -0.00489
Br19 0.00069 -0.00018 -0.00060
Br20 0.00111 0.00028 -0.00018
Br21 0.00069 0.00025 -0.00049
Br22 0.00016 0.00020 -0.00034
Br23 0.00040 -0.00083 -0.00027
Br24 0.00087 -0.00001 -0.00037
Br25 0.01407 0.00101 -0.00422
Br26 -0.13974 -0.00653 0.07438
Br27 0.00041 0.00036 0.00195
Br28 0.00085 0.00119 0.00183
Br29 0.00026 0.00031 -0.00002
Br30 -0.00031 0.00027 0.00012
Br31 0.00041 -0.00066 -0.00132
Br32 0.00041 0.00039 -0.00145
Ba1 -0.00002 -0.00059 0.00050
Ba2 0.00255 0.00155 0.00663
Ba3 -0.00007 0.00097 -0.00015
Ba4 0.00012 -0.00072 0.00005

Br26 moved by -0.01500 0.00000 0.00000
Ge1 -0.00177 0.00027 -0.00050
Ge2 -0.10935 -0.00399 0.06249
Ge3 -0.00016 -0.00098 0.00112
Ge4 -0.00189 0.00066 -0.00098
Ge5 0.00261 0.00038 0.00079
Ge6 0.00001 -0.00040 0.00131
Br1 -0.00051 0.00026 0.00089
Br2 -0.00057 -0.00018 0.00078
Br3 -0.00147 -0.00039 0.00159
Br4 -0.00069 -0.00018 0.00098
Br5 0.00069 -0.00031 -0.00016
Br6 0.00014 -0.00031 -0.00006
Br7 0.00076 -0.00036 -0.00020
Br8 0.00050 0.00032 -0.00053
Br9 -0.00183 -0.00084 -0.00077
Br10 -0.00011 -0.00018 -0.00027
Br11 -0.00087 0.00039 0.00452
Br12 -0.00065 -0.00184 0.00510
Br13 0.00016 0.00071 0.00043
Br14 -0.00032 0.00045 0.00077
Br15 0.00020 0.00020 -0.00058
Br16 0.00006 -0.00068 -0.00134
Br17 0.00068 0.00055 -0.00080
Br18 -0.00599 0.00056 0.00121
Br19 0.00114 -0.00010 -0.00027
Br20 0.00043 -0.00034 -0.00070
Br21 0.00070 0.00026 -0.00044
Br22 0.00011 0.00021 -0.00020
Br23 0.00040 -0.00071 -0.00010
Br24 0.00088 -0.00012 -0.00020
Br25 -0.01474 0.00009 0.00410
Br26 0.13479 0.00659 -0.07096
Br27 -0.00071 0.00096 0.00085
Br28 -0.00090 -0.00018 0.00019
Br29 0.00033 0.00029 0.00009
Br30 -0.00046 0.00029 0.00037
Br31 0.00028 -0.00084 -0.00118
Br32 0.00035 0.00027 -0.00121
Ba1 -0.00047 -0.00037 -0.00021
Ba2 -0.00220 -0.00134 -0.00611
Ba3 0.00017 0.00009 -0.00007
Ba4 0.00029 0.00083 0.00024

Br26 moved by 0.00000 0.01500 0.00000
Ge1 -0.00179 0.00027 -0.00013
Ge2 0.00328 0.01340 -0.00214
Ge3 -0.00039 -0.00091 0.00187
Ge4 -0.00189 0.00066 -0.00059
Ge5 0.00033 -0.00016 0.00030
Ge6 -0.00018 -0.00058 0.00151
Br1 -0.00055 0.00023 0.00071
Br2 -0.00081 -0.00004 0.00083
Br3 -0.00086 0.00019 0.00071
Br4 -0.00062 -0.00015 0.00081
Br5 0.00068 -0.00030 -0.00021
Br6 0.00016 -0.00030 -0.00017
Br7 0.00076 -0.00043 -0.00031
Br8 0.00050 0.00040 -0.00063
Br9 -0.00073 0.00183 -0.00015
Br10 0.00052 -0.00032 -0.00049
Br11 -0.00552 0.00085 0.00803
Br12 0.00533 0.00265 -0.00676
Br13 0.00011 0.00073 0.00030
Br14 -0.00029 0.00047 0.00073
Br15 0.00045 0.00021 -0.00106
Br16 0.00020 -0.00063 -0.00156
Br17 0.00051 0.00074 -0.00040
Br18 0.00032 -0.00036 -0.00252
Br19 0.00109 -0.00023 -0.00052
Br20 0.00064 -0.00017 -0.00052
Br21 0.00069 0.00025 -0.00048
Br22 0.00014 0.00020 -0.00029
Br23 0.00040 -0.00079 -0.00021
Br24 0.00087 -0.00004 -0.00031
Br25 0.00066 -0.00254 -0.00016
Br26 -0.00573 -0.01849 0.00166
Br27 -0.00053 0.00127 0.00121
Br28 0.00051 0.00126 0.00142
Br29 0.00031 0.00030 0.00001
Br30 -0.00038 0.00027 0.00026
Br31 0.00049 -0.00077 -0.00120
Br32 0.00051 0.00036 -0.00131
Ba1 -0.00032 -0.00042 0.00006
Ba2 0.00096 0.00018 0.00115
Ba3 0.00015 0.00012 0.00036
Ba4 0.00002 0.00080 0.00019

Br26 moved by 0.00000 -0.01500 0.00000
Ge1 -0.00180 0.00027 -0.00039
Ge2 -0.00437 -0.01202 0.00336
Ge3 0.00009 -0.00099 0.00119
Ge4 -0.00187 0.00065 -0.00085
Ge5 0.00030 0.00030 0.00041
Ge6 0.00021 -0.00057 0.00150
Br1 -0.00047 0.00022 0.00054
Br2 -0.00097 -0.00030 0.00081
Br3 -0.00090 -0.00004 0.00054
Br4 -0.00066 -0.00026 0.00094
Br5 0.00071 -0.00029 -0.00015
Br6 0.00012 -0.00029 -0.00005
Br7 0.00077 -0.00038 -0.00023
Br8 0.00051 0.00035 -0.00056
Br9 -0.00094 -0.00330 -0.00027
Br10 0.00053 0.00004 -0.00060
Br11 0.00535 -0.00238 -0.00578
Br12 -0.00551 -0.00316 0.00906
Br13 0.00015 0.00074 0.00043
Br14 -0.00036 0.00047 0.00078
Br15 -0.00002 0.00011 -0.00051
Br16 -0.00020 -0.00063 -0.00122
Br17 0.00018 0.00025 -0.00129
Br18 0.00045 -0.00060 -0.00130
Br19 0.00075 -0.00004 -0.00034
Br20 0.00091 0.00011 -0.00033
Br21 0.00070 0.00026 -0.00045
Br22 0.00013 0.00021 -0.00025
Br23 0.00040 -0.00075 -0.00015
Br24 0.00088 -0.00009 -0.00025
Br25 -0.00198 0.00360 0.00010
Br26 0.00739 0.01888 -0.00348
Br27 0.00023 0.00003 0.00158
Br28 -0.00057 -0.00023 0.00059
Br29 0.00028 0.00030 0.00007
Br30 -0.00039 0.00029 0.00023
Br31 0.00019 -0.00074 -0.00131
Br32 0.00025 0.00029 -0.00135
Ba1 -0.00017 -0.00054 0.00022
Ba2 -0.00062 -0.00001 -0.00079
Ba3 -0.00005 0.00095 -0.00059
Ba4 0.00038 -0.00071 0.00012

Br26 moved by -0.00233 -0.00138 0.01475
Ge1 -0.00177 0.00027 -0.00139
Ge2 -0.07551 -0.00416 0.06910
Ge3 -0.00013 -0.00130 0.00002
Ge4 -0.00186 0.00069 -0.00188
Ge5 0.00179 0.00024 0.00277
Ge6 0.00006 -0.00059 0.00049
Br1 -0.00069 -0.00010 0.00166
Br2 -0.00017 -0.00050 0.00102
Br3 -0.00172 -0.00060 0.00159
Br4 -0.00061 -0.00025 0.00137
Br5 0.00070 -0.00034 -0.00004
Br6 0.00008 -0.00035 0.00016
Br7 0.00077 -0.00019 0.00005
Br8 0.00050 0.00015 -0.00028
Br9 -0.00139 -0.00108 -0.00079
Br10 0.00015 -0.00018 -0.00082
Br11 -0.00671 0.00339 0.00593
Br12 -0.00779 -0.00617 0.00849
Br13 0.00029 0.00075 0.00066
Br14 -0.00043 0.00047 0.00097
Br15 0.00015 0.00045 -0.00014
Br16 0.00010 -0.00073 -0.00115
Br17 0.00090 0.00135 -0.00086
Br18 -0.00448 -0.00005 0.00125
Br19 0.00161 0.00012 -0.00005
Br20 0.00023 0.00005 -0.00031
Br21 0.00073 0.00027 -0.00030
Br22 0.00006 0.00023 0.00003
Br23 0.00040 -0.00053 0.00017
Br24 0.00089 -0.00029 0.00007
Br25 0.00024 0.00108 -0.00217
Br26 0.09132 0.00536 -0.08777
Br27 0.00009 -0.00027 0.00109
Br28 0.00018 0.00148 0.00079
Br29 0.00048 0.00032 0.00033
Br30 -0.00065 0.00033 0.00065
Br31 0.00020 -0.00057 -0.00118
Br32 0.00030 0.00013 -0.00108
Ba1 -0.00037 -0.00037 -0.00073
Ba2 0.00199 0.00040 0.00213
Ba3 0.00008 0.00021 -0.00045
Ba4 -0.00001 0.00087 0.00061

Br26 moved by 0.00233 0.00138 -0.01475
Ge1 -0.00183 0.00026 0.00088
Ge2 0.07972 0.00561 -0.07063
Ge3 -0.00016 -0.00060 0.00305
Ge4 -0.00191 0.00062 0.00045
Ge5 -0.00117 -0.00010 -0.00204
Ge6 -0.00002 -0.00057 0.00252
Br1 -0.00034 0.00054 -0.00041
Br2 -0.00161 0.00015 0.00062
Br3 -0.00005 0.00073 -0.00030
Br4 -0.00067 -0.00016 0.00038
Br5 0.00069 -0.00025 -0.00032
Br6 0.00019 -0.00024 -0.00038
Br7 0.00075 -0.00061 -0.00059
Br8 0.00051 0.00060 -0.00091
Br9 -0.00024 -0.00038 0.00037
Br10 0.00091 -0.00010 -0.00028
Br11 0.00669 -0.00511 -0.00378
Br12 0.00778 0.00587 -0.00631
Br13 -0.00003 0.00072 0.00007
Br14 -0.00022 0.00047 0.00055
Br15 0.00028 -0.00013 -0.00143
Br16 -0.00010 -0.00053 -0.00162
Br17 -0.00020 -0.00037 -0.00085
Br18 0.00517 -0.00095 -0.00498
Br19 0.00025 -0.00039 -0.00081
Br20 0.00130 -0.00011 -0.00055
Br21 0.00066 0.00024 -0.00063
Br22 0.00021 0.00018 -0.00057
Br23 0.00041 -0.00101 -0.00053
Br24 0.00087 0.00016 -0.00063
Br25 -0.00149 -0.00001 0.00214
Br26 -0.09545 -0.00514 0.08830
Br27 -0.00039 0.00157 0.00170
Br28 -0.00023 -0.00044 0.00123
Br29 0.00011 0.00028 -0.00025
Br30 -0.00013 0.00023 -0.00016
Br31 0.00049 -0.00093 -0.00132
Br32 0.00046 0.00053 -0.00158
Ba1 -0.00013 -0.00059 0.00102
Ba2 -0.00150 -0.00015 -0.00136
Ba3 0.00002 0.00084 0.00025
Ba4 0.00041 -0.00074 -0.00029

Br27 moved by 0.01500 0.00000 0.00000
Ge1 -0.00180 0.00031 -0.00017
Ge2 -0.00047 0.00102 -0.00018
Ge3 0.00003 -0.00277 0.00228
Ge4 -0.00189 0.00067 -0.00062
Ge5 0.01311 0.00195 0.00102
Ge6 0.00014 -0.00180 0.00103
Br1 -0.00047 0.00024 0.00061
Br2 -0.00080 -0.00028 0.00061
Br3 -0.00098 0.00020 0.00090
Br4 -0.00066 -0.00022 0.00079
Br5 0.00069 -0.00029 -0.00020
Br6 0.00015 -0.00029 -0.00013
Br7 0.00076 -0.00043 -0.00030
Br8 0.00050 0.00038 -0.00061
Br9 0.00007 0.00498 0.00670
Br10 0.00153 -0.00596 -0.00807
Br11 -0.00022 -0.00080 0.00122
Br12 0.00339 -0.00087 0.00152
Br13 0.00017 0.00086 0.00042
Br14 -0.00031 0.00072 0.00073
Br15 0.00168 -0.00056 0.00186
Br16 -0.00002 0.00022 -0.00188
Br17 0.00140 0.00064 -0.00101
Br18 0.00031 -0.00046 -0.00192
Br19 0.00095 -0.00015 -0.00043
Br20 0.00075 -0.00002 -0.00048
Br21 0.00070 0.00025 -0.00048
Br22 0.00014 0.00020 -0.00030
Br23 0.00040 -0.00079 -0.00022
Br24 0.00088 -0.00006 -0.00031
Br25 0.00025 0.00103 -0.00032
Br26 0.00097 -0.00020 -0.00045
Br27 -0.02052 0.00006 -0.00133
Br28 -0.00230 0.00012 0.00102
Br29 0.00020 0.00052 -0.00010
Br30 -0.00030 0.00042 0.00014
Br31 0.00058 -0.00014 -0.00100
Br32 0.00037 0.00135 -0.00163
Ba1 -0.00035 -0.00044 0.00021
Ba2 0.00004 0.00004 0.00018
Ba3 0.00017 0.00049 -0.00005
Ba4 0.00076 -0.00014 0.00092

Br27 moved by -0.01500 0.00000 0.00000
Ge1 -0.00180 0.00023 -0.00034
Ge2 0.00013 0.00042 0.00086
Ge3 -0.00031 0.00087 0.00079
Ge4 -0.00188 0.00064 -0.00081
Ge5 -0.01253 -0.00259 -0.00092
Ge6 -0.00010 0.00064 0.00198
Br1 -0.00055 0.00021 0.00063
Br2 -0.00099 -0.00007 0.00103
Br3 -0.00077 -0.00005 0.00035
Br4 -0.00062 -0.00019 0.00096
Br5 0.00070 -0.00029 -0.00017
Br6 0.00013 -0.00029 -0.00009
Br7 0.00076 -0.00037 -0.00024
Br8 0.00051 0.00036 -0.00058
Br9 -0.00169 -0.00641 -0.00703
Br10 -0.00050 0.00570 0.00707
Br11 0.00001 -0.00073 0.00111
Br12 -0.00356 0.00028 0.00090
Br13 0.00010 0.00060 0.00031
Br14 -0.00034 0.00023 0.00078
Br15 -0.00128 0.00091 -0.00349
Br16 0.00001 -0.00148 -0.00090
Br17 -0.00072 0.00034 -0.00071
Br18 0.00049 -0.00056 -0.00192
Br19 0.00089 -0.00012 -0.00044
Br20 0.00079 -0.00004 -0.00038
Br21 0.00069 0.00026 -0.00045
Br22 0.00013 0.00021 -0.00025
Br23 0.00040 -0.00076 -0.00014
Br24 0.00088 -0.00007 -0.00026
Br25 -0.00153 0.00002 0.00025
Br26 -0.00014 0.00056 -0.00105
Br27 0.02024 0.00202 0.00460
Br28 0.00227 0.00087 0.00101
Br29 0.00039 0.00008 0.00017
Br30 -0.00048 0.00014 0.00036
Br31 0.00010 -0.00137 -0.00151
Br32 0.00039 -0.00068 -0.00104
Ba1 -0.00014 -0.00051 0.00008
Ba2 0.00033 0.00015 0.00025
Ba3 -0.00007 0.00057 -0.00017
Ba4 -0.00035 0.00024 -0.00061

Br27 moved by 0.00000 0.01500 0.00000
Ge1 -0.00174 0.00026 -0.00124
Ge2 -0.00033 -0.00230 0.00182
Ge3 -0.00124 -0.00080 -0.00054
Ge4 -0.00186 0.00066 -0.00169
Ge5 0.00190 0.11721 0.07541
Ge6 -0.00038 -0.00055 0.00083
Br1 -0.00050 0.00033 0.00113
Br2 -0.00092 0.00011 0.00102
Br3 -0.00088 0.00043 0.00109
Br4 -0.00062 -0.00018 0.00138
Br5 0.00072 -0.00031 -0.00004
Br6 0.00008 -0.00032 0.00014
Br7 0.00076 -0.00022 0.00001
Br8 0.00049 0.00018 -0.00031
Br9 0.00056 0.00170 0.00407
Br10 -0.00100 0.00235 0.00440
Br11 -0.00013 -0.00011 0.00126
Br12 -0.00069 0.00115 0.00019
Br13 0.00026 0.00074 0.00055
Br14 -0.00045 0.00052 0.00106
Br15 -0.00059 0.00079 -0.00203
Br16 0.00106 0.00027 0.00016
Br17 0.00044 -0.00050 0.00086
Br18 0.00038 -0.00083 -0.00219
Br19 0.00106 -0.00036 0.00001
Br20 0.00070 -0.00018 -0.00018
Br21 0.00072 0.00027 -0.00032
Br22 0.00006 0.00023 0.00000
Br23 0.00040 -0.00058 0.00010
Br24 0.00088 -0.00025 0.00000
Br25 0.00008 0.00136 -0.00090
Br26 0.00012 0.00080 -0.00168
Br27 -0.00119 -0.13791 -0.08163
Br28 -0.00027 0.01445 0.00257
Br29 0.00044 0.00027 0.00016
Br30 -0.00040 0.00029 0.00048
Br31 0.00096 -0.00085 -0.00150
Br32 0.00122 0.00106 -0.00194
Ba1 -0.00027 -0.00080 -0.00097
Ba2 0.00045 0.00075 0.00034
Ba3 -0.00001 0.00051 -0.00065
Ba4 -0.00027 0.00036 -0.00122

Br27 moved by 0.00000 -0.01500 0.00000
Ge1 -0.00185 0.00028 0.00073
Ge2 -0.00002 0.00372 -0.00110
Ge3 0.00095 -0.00118 0.00360
Ge4 -0.00190 0.00065 0.00026
Ge5 -0.00117 -0.11115 -0.06946
Ge6 0.00041 -0.00054 0.00218
Br1 -0.00052 0.00012 0.00012
Br2 -0.00087 -0.00046 0.00063
Br3 -0.00088 -0.00028 0.00016
Br4 -0.00066 -0.00023 0.00037
Br5 0.00067 -0.00027 -0.00033
Br6 0.00019 -0.00027 -0.00036
Br7 0.00077 -0.00059 -0.00054
Br8 0.00052 0.00057 -0.00087
Br9 -0.00214 -0.00316 -0.00440
Br10 0.00199 -0.00263 -0.00540
Br11 -0.00008 -0.00142 0.00106
Br12 0.00046 -0.00167 0.00221
Br13 0.00000 0.00072 0.00018
Br14 -0.00020 0.00041 0.00046
Br15 0.00102 -0.00045 0.00047
Br16 -0.00109 -0.00153 -0.00299
Br17 0.00025 0.00148 -0.00256
Br18 0.00043 -0.00019 -0.00165
Br19 0.00078 0.00009 -0.00087
Br20 0.00084 0.00012 -0.00068
Br21 0.00067 0.00023 -0.00061
Br22 0.00021 0.00018 -0.00055
Br23 0.00041 -0.00096 -0.00046
Br24 0.00087 0.00012 -0.00057
Br25 -0.00136 -0.00030 0.00082
Br26 0.00072 -0.00044 0.00017
Br27 0.00083 0.13284 0.07899
Br28 0.00023 -0.01290 -0.00050
Br29 0.00015 0.00035 -0.00009
Br30 -0.00038 0.00028 0.00001
Br31 -0.00029 -0.00069 -0.00101
Br32 -0.00043 -0.00043 -0.00073
Ba1 -0.00023 -0.00015 0.00126
Ba2 -0.00007 -0.00056 0.00008
Ba3 0.00010 0.00055 0.00043
Ba4 0.00068 -0.00026 0.00153

Br27 moved by -0.00233 -0.00138 0.01475
Ge1 -0.00175 0.00025 -0.00136
Ge2 -0.00024 -0.00072 0.00268
Ge3 0.00001 -0.00217 0.00045
Ge4 -0.00186 0.00067 -0.00179
Ge5 -0.00114 0.05918 0.05807
Ge6 -0.00066 0.00062 0.00083
Br1 -0.00050 0.00032 0.00118
Br2 -0.00094 0.00009 0.00117
Br3 -0.00086 0.00034 0.00107
Br4 -0.00062 -0.00020 0.00145
Br5 0.00073 -0.00032 -0.00002
Br6 0.00007 -0.00032 0.00017
Br7 0.00077 -0.00020 0.00007
Br8 0.00050 0.00016 -0.00028
Br9 0.00313 0.00618 0.00340
Br10 -0.00352 0.00818 0.00606
Br11 -0.00003 -0.00070 0.00082
Br12 -0.00084 0.00068 0.00030
Br13 0.00037 0.00065 0.00059
Br14 -0.00069 0.00016 0.00136
Br15 0.00260 -0.00094 0.00257
Br16 0.00020 -0.00016 -0.00071
Br17 0.00020 -0.00047 0.00046
Br18 0.00041 -0.00083 -0.00226
Br19 0.00102 -0.00031 0.00000
Br20 0.00073 -0.00015 -0.00014
Br21 0.00072 0.00028 -0.00031
Br22 0.00006 0.00023 0.00003
Br23 0.00040 -0.00056 0.00011
Br24 0.00088 -0.00027 0.00002
Br25 -0.00151 0.00006 0.00017
Br26 0.00090 0.00000 -0.00095
Br27 0.00015 -0.06698 -0.06855
Br28 0.00025 -0.00195 -0.00213
Br29 0.00043 0.00043 0.00025
Br30 -0.00057 0.00035 0.00032
Br31 0.00051 -0.00107 -0.00146
Br32 0.00081 -0.00129 -0.00053
Ba1 -0.00026 -0.00072 -0.00099
Ba2 0.00043 0.00057 0.00017
Ba3 -0.00003 0.00051 -0.00081
Ba4 -0.00024 0.00039 -0.00149

Br27 moved by 0.00233 0.00138 -0.01475
Ge1 -0.00184 0.00029 0.00086
Ge2 -0.00012 0.00216 -0.00205
Ge3 -0.00031 0.00026 0.00263
Ge4 -0.00190 0.00064 0.00037
Ge5 0.00196 -0.05682 -0.05683
Ge6 0.00072 -0.00178 0.00218
Br1 -0.00052 0.00013 0.00006
Br2 -0.00085 -0.00044 0.00047
Br3 -0.00089 -0.00019 0.00018
Br4 -0.00066 -0.00021 0.00029
Br5 0.00066 -0.00027 -0.00035
Br6 0.00020 -0.00026 -0.00039
Br7 0.00076 -0.00061 -0.00061
Br8 0.00051 0.00059 -0.00091
Br9 -0.00465 -0.00754 -0.00376
Br10 0.00442 -0.00829 -0.00701
Br11 -0.00017 -0.00083 0.00151
Br12 0.00061 -0.00124 0.00213
Br13 -0.00011 0.00081 0.00014
Br14 0.00005 0.00078 0.00014
Br15 -0.00225 0.00132 -0.00421
Br16 -0.00021 -0.00111 -0.00210
Br17 0.00049 0.00145 -0.00217
Br18 0.00040 -0.00019 -0.00159
Br19 0.00082 0.00004 -0.00086
Br20 0.00081 0.00009 -0.00072
Br21 0.00067 0.00023 -0.00062
Br22 0.00021 0.00017 -0.00057
Br23 0.00041 -0.00099 -0.00048
Br24 0.00087 0.00014 -0.00059
Br25 0.00024 0.00098 -0.00023
Br26 -0.00007 0.00036 -0.00055
Br27 -0.00049 0.06578 0.07074
Br28 -0.00029 0.00294 0.00414
Br29 0.00016 0.00018 -0.00018
Br30 -0.00020 0.00021 0.00017
Br31 0.00017 -0.00043 -0.00104
Br32 -0.00005 0.00199 -0.00215
Ba1 -0.00024 -0.00023 0.00129
Ba2 -0.00005 -0.00038 0.00027
Ba3 0.00013 0.00055 0.00060
Ba4 0.00064 -0.00028 0.00180

Br28 moved by 0.01500 0.00000 0.00000
Ge1 -0.00179 0.00029 -0.00037
Ge2 -0.00046 0.00099 0.00079
Ge3 -0.00002 -0.00213 0.00196
Ge4 -0.00189 0.00069 -0.00082
Ge5 0.01329 -0.00042 0.00188
Ge6 0.00017 -0.00237 0.00076
Br1 -0.00049 0.00024 0.00070
Br2 -0.00084 -0.00021 0.00079
Br3 -0.00091 0.00016 0.00079
Br4 -0.00064 -0.00023 0.00089
Br5 0.00070 -0.00030 -0.00017
Br6 0.00013 -0.00030 -0.00008
Br7 0.00076 -0.00039 -0.00024
Br8 0.00050 0.00035 -0.00055
Br9 -0.00056 -0.00634 0.00587
Br10 0.00085 0.00515 -0.00751
Br11 0.00345 -0.00126 0.00089
Br12 -0.00023 -0.00031 0.00116
Br13 0.00023 0.00088 0.00048
Br14 -0.00043 0.00069 0.00090
Br15 0.00015 0.00104 -0.00059
Br16 0.00020 -0.00003 -0.00163
Br17 0.00210 0.00064 -0.00086
Br18 0.00026 -0.00053 -0.00188
Br19 0.00097 -0.00018 -0.00033
Br20 0.00076 -0.00001 -0.00043
Br21 0.00070 0.00025 -0.00045
Br22 0.00013 0.00020 -0.00024
Br23 0.00040 -0.00076 -0.00016
Br24 0.00088 -0.00010 -0.00025
Br25 -0.00008 0.00016 -0.00029
Br26 0.00129 0.00074 -0.00035
Br27 -0.00243 0.00043 0.00129
Br28 -0.01979 0.00212 0.00181
Br29 0.00030 0.00053 0.00005
Br30 -0.00035 0.00040 0.00019
Br31 0.00035 0.00012 -0.00079
Br32 0.00173 -0.00037 -0.00382
Ba1 -0.00028 -0.00047 0.00003
Ba2 0.00010 0.00013 0.00003
Ba3 0.00010 0.00053 -0.00021
Ba4 0.00069 0.00000 0.00073

Br28 moved by -0.01500 0.00000 0.00000
Ge1 -0.00180 0.00025 -0.00014
Ge2 0.00010 0.00043 -0.00010
Ge3 -0.00028 0.00022 0.00112
Ge4 -0.00188 0.00062 -0.00060
Ge5 -0.01267 0.00134 -0.00176
Ge6 -0.00014 0.00120 0.00225
Br1 -0.00054 0.00021 0.00054
Br2 -0.00094 -0.00013 0.00085
Br3 -0.00084 -0.00001 0.00046
Br4 -0.00064 -0.00018 0.00085
Br5 0.00069 -0.00028 -0.00020
Br6 0.00014 -0.00029 -0.00014
Br7 0.00076 -0.00042 -0.00030
Br8 0.00051 0.00040 -0.00064
Br9 -0.00106 0.00485 -0.00620
Br10 0.00019 -0.00547 0.00650
Br11 -0.00372 -0.00023 0.00144
Br12 0.00000 -0.00024 0.00126
Br13 0.00004 0.00059 0.00025
Br14 -0.00022 0.00026 0.00062
Br15 0.00029 -0.00073 -0.00099
Br16 -0.00020 -0.00123 -0.00116
Br17 -0.00141 0.00035 -0.00086
Br18 0.00055 -0.00049 -0.00196
Br19 0.00087 -0.00009 -0.00054
Br20 0.00078 -0.00004 -0.00044
Br21 0.00069 0.00026 -0.00048
Br22 0.00014 0.00021 -0.00030
Br23 0.00040 -0.00079 -0.00020
Br24 0.00087 -0.00003 -0.00032
Br25 -0.00119 0.00092 0.00021
Br26 -0.00046 -0.00035 -0.00115
Br27 0.00214 0.00093 0.00151
Br28 0.01981 -0.00187 0.00067
Br29 0.00029 0.00007 0.00002
Br30 -0.00042 0.00016 0.00030
Br31 0.00034 -0.00162 -0.00171
Br32 -0.00094 0.00100 0.00111
Ba1 -0.00022 -0.00048 0.00026
Ba2 0.00027 0.00006 0.00040
Ba3 0.00000 0.00054 -0.00001
Ba4 -0.00028 0.00010 -0.00042

Br28 moved by 0.00000 0.01500 0.00000
Ge1 -0.00183 0.00028 0.00076
Ge2 -0.00015 -0.00229 -0.00108
Ge3 -0.00057 -0.00102 0.00222
Ge4 -0.00188 0.00065 0.00031
Ge5 -0.00188 0.11361 -0.06868
Ge6 -0.00105 -0.00022 0.00359
Br1 -0.00051 0.00012 0.00014
Br2 -0.00091 -0.00043 0.00067
Br3 -0.00089 -0.00024 0.00034
Br4 -0.00067 -0.00025 0.00035
Br5 0.00065 -0.00027 -0.00035
Br6 0.00020 -0.00027 -0.00038
Br7 0.00075 -0.00059 -0.00056
Br8 0.00050 0.00057 -0.00088
Br9 -0.00146 0.00125 -0.00376
Br10 0.00162 0.00197 -0.00527
Br11 -0.00062 0.00064 0.00218
Br12 -0.00015 0.00039 0.00108
Br13 0.00012 0.00071 0.00012
Br14 -0.00017 0.00042 0.00061
Br15 0.00095 0.00078 -0.00030
Br16 0.00065 -0.00064 -0.00114
Br17 0.00022 0.00135 -0.00327
Br18 0.00040 -0.00007 -0.00166
Br19 0.00075 0.00014 -0.00092
Br20 0.00085 0.00013 -0.00071
Br21 0.00067 0.00024 -0.00061
Br22 0.00021 0.00018 -0.00056
Br23 0.00039 -0.00097 -0.00047
Br24 0.00085 0.00013 -0.00057
Br25 -0.00112 0.00126 0.00064
Br26 0.00111 0.00094 0.00040
Br27 -0.00052 0.01407 0.00014
Br28 0.00190 -0.13393 0.07748
Br29 0.00015 0.00037 -0.00028
Br30 -0.00024 0.00029 0.00004
Br31 0.00144 0.00004 -0.00290
Br32 -0.00033 0.00093 -0.00018
Ba1 -0.00028 -0.00001 0.00136
Ba2 -0.00008 -0.00076 0.00002
Ba3 0.00013 0.00047 0.00045
Ba4 0.00082 0.00003 0.00161

Br28 moved by 0.00000 -0.01500 0.00000
Ge1 -0.00176 0.00026 -0.00127
Ge2 -0.00019 0.00375 0.00180
Ge3 0.00028 -0.00095 0.00084
Ge4 -0.00189 0.00067 -0.00175
Ge5 0.00267 -0.11965 0.07463
Ge6 0.00108 -0.00085 -0.00059
Br1 -0.00051 0.00033 0.00111
Br2 -0.00088 0.00007 0.00098
Br3 -0.00086 0.00039 0.00092
Br4 -0.00062 -0.00016 0.00139
Br5 0.00073 -0.00031 -0.00002
Br6 0.00007 -0.00032 0.00016
Br7 0.00078 -0.00021 0.00002
Br8 0.00051 0.00018 -0.00030
Br9 -0.00012 -0.00271 0.00343
Br10 -0.00064 -0.00227 0.00429
Br11 0.00041 -0.00220 0.00013
Br12 -0.00009 -0.00094 0.00133
Br13 0.00015 0.00074 0.00061
Br14 -0.00048 0.00051 0.00090
Br15 -0.00054 -0.00043 -0.00128
Br16 -0.00064 -0.00058 -0.00165
Br17 0.00047 -0.00037 0.00156
Br18 0.00041 -0.00095 -0.00217
Br19 0.00109 -0.00041 0.00006
Br20 0.00069 -0.00018 -0.00015
Br21 0.00072 0.00027 -0.00032
Br22 0.00006 0.00023 0.00002
Br23 0.00042 -0.00057 0.00011
Br24 0.00090 -0.00026 0.00001
Br25 -0.00016 -0.00018 -0.00071
Br26 -0.00026 -0.00055 -0.00191
Br27 0.00023 -0.01328 0.00268
Br28 -0.00211 0.14162 -0.08090
Br29 0.00043 0.00025 0.00036
Br30 -0.00053 0.00028 0.00045
Br31 -0.00072 -0.00155 0.00034
Br32 0.00109 -0.00029 -0.00247
Ba1 -0.00022 -0.00094 -0.00107
Ba2 0.00046 0.00095 0.00039
Ba3 -0.00003 0.00060 -0.00067
Ba4 -0.00041 0.00007 -0.00130

Br28 moved by -0.00233 -0.00138 0.01475
Ge1 -0.00175 0.00025 -0.00151
Ge2 -0.00026 0.00258 0.00279
Ge3 0.00050 -0.00174 0.00058
Ge4 -0.00187 0.00067 -0.00200
Ge5 0.00099 -0.08077 0.06956
Ge6 0.00005 0.00111 0.00016
Br1 -0.00052 0.00034 0.00123
Br2 -0.00087 0.00011 0.00101
Br3 -0.00082 0.00039 0.00093
Br4 -0.00061 -0.00016 0.00152
Br5 0.00074 -0.00032 0.00001
Br6 0.00006 -0.00033 0.00022
Br7 0.00078 -0.00016 0.00009
Br8 0.00051 0.00013 -0.00025
Br9 0.00183 -0.00716 0.00301
Br10 -0.00288 -0.00841 0.00598
Br11 -0.00036 -0.00183 0.00014
Br12 -0.00015 -0.00044 0.00091
Br13 0.00029 0.00063 0.00047
Br14 -0.00048 0.00028 0.00098
Br15 -0.00038 0.00122 -0.00028
Br16 -0.00032 -0.00051 -0.00155
Br17 0.00023 -0.00027 0.00205
Br18 0.00042 -0.00102 -0.00223
Br19 0.00110 -0.00043 0.00013
Br20 0.00068 -0.00020 -0.00007
Br21 0.00073 0.00028 -0.00028
Br22 0.00004 0.00024 0.00009
Br23 0.00041 -0.00052 0.00018
Br24 0.00090 -0.00030 0.00010
Br25 -0.00102 0.00070 -0.00011
Br26 0.00102 0.00045 -0.00098
Br27 0.00025 0.00096 -0.00147
Br28 0.00327 0.09286 -0.08094
Br29 0.00065 0.00050 0.00065
Br30 -0.00066 0.00033 0.00053
Br31 -0.00007 -0.00163 -0.00040
Br32 -0.00211 0.00145 0.00243
Ba1 -0.00023 -0.00101 -0.00131
Ba2 0.00050 0.00108 0.00020
Ba3 -0.00005 0.00061 -0.00085
Ba4 -0.00053 0.00006 -0.00172

Br28 moved by 0.00233 0.00138 -0.01475
Ge1 -0.00184 0.00029 0.00100
Ge2 -0.00010 -0.00114 -0.00215
Ge3 -0.00081 -0.00018 0.00250
Ge4 -0.00189 0.00065 0.00058
Ge5 -0.00009 0.07696 -0.06733
Ge6 -0.00001 -0.00228 0.00284
Br1 -0.00050 0.00011 0.00000
Br2 -0.00091 -0.00045 0.00063
Br3 -0.00093 -0.00023 0.00033
Br4 -0.00068 -0.00025 0.00022
Br5 0.00065 -0.00026 -0.00038
Br6 0.00022 -0.00026 -0.00044
Br7 0.00074 -0.00064 -0.00063
Br8 0.00050 0.00062 -0.00093
Br9 -0.00334 0.00558 -0.00335
Br10 0.00373 0.00790 -0.00687
Br11 0.00017 0.00030 0.00219
Br12 -0.00008 -0.00012 0.00152
Br13 -0.00003 0.00084 0.00027
Br14 -0.00017 0.00066 0.00054
Br15 0.00081 -0.00090 -0.00130
Br16 0.00033 -0.00074 -0.00123
Br17 0.00045 0.00124 -0.00374
Br18 0.00039 0.00000 -0.00161
Br19 0.00074 0.00016 -0.00100
Br20 0.00086 0.00014 -0.00079
Br21 0.00066 0.00023 -0.00065
Br22 0.00023 0.00017 -0.00063
Br23 0.00040 -0.00102 -0.00055
Br24 0.00085 0.00017 -0.00067
Br25 -0.00024 0.00038 0.00004
Br26 -0.00020 -0.00007 -0.00053
Br27 -0.00054 0.00038 0.00425
Br28 -0.00362 -0.08751 0.08131
Br29 -0.00007 0.00011 -0.00059
Br30 -0.00011 0.00023 -0.00004
Br31 0.00077 0.00016 -0.00214
Br32 0.00297 -0.00087 -0.00519
Ba1 -0.00027 0.00005 0.00161
Ba2 -0.00012 -0.00089 0.00025
Ba3 0.00014 0.00045 0.00064
Ba4 0.00093 0.00004 0.00202

Br29 moved by 0.01500 0.00000 0.00000
Ge1 -0.00218 0.00032 -0.00131
Ge2 -0.00014 0.00048 -0.00023
Ge3 0.11997 0.00238 0.07801
Ge4 -0.00258 0.00070 -0.00127
Ge5 0.00037 0.00009 -0.00045
Ge6 -0.00238 -0.00054 0.00230
Br1 -0.00051 0.00025 0.00097
Br2 -0.00088 -0.00018 0.00103
Br3 -0.00086 0.00010 0.00085
Br4 -0.00065 -0.00021 0.00120
Br5 0.00080 -0.00032 -0.00006
Br6 0.00029 -0.00031 -0.00006
Br7 0.00181 -0.00095 -0.00058
Br8 0.00156 0.00082 -0.00083
Br9 -0.00077 -0.00072 -0.00005
Br10 0.00051 -0.00011 -0.00040
Br11 -0.00008 -0.00060 0.00144
Br12 -0.00004 -0.00026 0.00139
Br13 0.00083 0.00074 0.00058
Br14 0.00080 0.00067 0.00010
Br15 0.00156 0.00296 0.00404
Br16 0.00215 -0.00335 0.00389
Br17 0.00036 0.00046 -0.00049
Br18 0.00041 -0.00049 -0.00158
Br19 0.00094 -0.00016 -0.00021
Br20 0.00078 -0.00002 -0.00022
Br21 0.00067 0.00026 -0.00051
Br22 0.00013 0.00020 -0.00003
Br23 0.00153 -0.00115 0.00068
Br24 0.00253 0.00063 0.00111
Br25 -0.00067 0.00055 -0.00002
Br26 0.00038 0.00020 -0.00058
Br27 -0.00024 0.00079 0.00154
Br28 -0.00002 0.00038 0.00137
Br29 -0.14427 -0.00400 -0.08764
Br30 0.01556 0.00074 0.00210
Br31 0.00117 -0.00036 -0.00210
Br32 0.00107 -0.00018 -0.00211
Ba1 -0.00027 -0.00056 -0.00041
Ba2 0.00017 0.00018 -0.00034
Ba3 0.00002 0.00059 -0.00071
Ba4 0.00018 -0.00002 -0.00040

Br29 moved by -0.01500 0.00000 0.00000
Ge1 -0.00143 0.00021 0.00075
Ge2 -0.00021 0.00095 0.00092
Ge3 -0.11439 -0.00405 -0.06959
Ge4 -0.00119 0.00061 -0.00011
Ge5 0.00027 0.00005 0.00115
Ge6 0.00240 -0.00061 0.00074
Br1 -0.00052 0.00020 0.00028
Br2 -0.00091 -0.00016 0.00061
Br3 -0.00089 0.00005 0.00041
Br4 -0.00063 -0.00020 0.00056
Br5 0.00058 -0.00026 -0.00031
Br6 -0.00001 -0.00028 -0.00016
Br7 -0.00027 0.00014 0.00004
Br8 -0.00053 -0.00007 -0.00037
Br9 -0.00087 -0.00074 -0.00037
Br10 0.00055 -0.00017 -0.00069
Br11 -0.00013 -0.00093 0.00088
Br12 -0.00019 -0.00029 0.00103
Br13 -0.00057 0.00073 0.00014
Br14 -0.00143 0.00028 0.00141
Br15 -0.00113 -0.00258 -0.00553
Br16 -0.00214 0.00203 -0.00658
Br17 0.00033 0.00052 -0.00121
Br18 0.00040 -0.00053 -0.00226
Br19 0.00090 -0.00011 -0.00065
Br20 0.00076 -0.00004 -0.00064
Br21 0.00073 0.00025 -0.00041
Br22 0.00013 0.00021 -0.00050
Br23 -0.00076 -0.00037 -0.00110
Br24 -0.00083 -0.00079 -0.00175
Br25 -0.00059 0.00052 -0.00007
Br26 0.00044 0.00018 -0.00094
Br27 -0.00005 0.00050 0.00126
Br28 -0.00002 0.00066 0.00066
Br29 0.13850 0.00435 0.08223
Br30 -0.01578 -0.00016 -0.00157
Br31 -0.00050 -0.00117 -0.00040
Br32 -0.00032 0.00086 -0.00053
Ba1 -0.00023 -0.00040 0.00069
Ba2 0.00021 0.00002 0.00077
Ba3 0.00008 0.00047 0.00049
Ba4 0.00023 0.00012 0.00071

Br29 moved by 0.00000 0.01500 0.00000
Ge1 -0.00187 -0.00055 -0.00034
Ge2 -0.00037 0.00070 0.00051
Ge3 0.00300 0.01115 0.00363
Ge4 -0.00189 -0.00236 -0.00067
Ge5 0.00008 0.00012 0.00014
Ge6 -0.00007 -0.00114 0.00154
Br1 -0.00051 0.00022 0.00063
Br2 -0.00090 -0.00017 0.00081
Br3 -0.00087 0.00007 0.00062
Br4 -0.00064 -0.00021 0.00085
Br5 0.00065 0.00008 -0.00023
Br6 0.00016 -0.00003 -0.00014
Br7 0.00067 0.00090 0.00050
Br8 0.00065 0.00166 -0.00128
Br9 -0.00083 -0.00074 -0.00026
Br10 0.00055 -0.00015 -0.00055
Br11 0.00003 -0.00075 0.00108
Br12 0.00002 -0.00026 0.00112
Br13 0.00015 0.00066 0.00038
Br14 -0.00014 0.00312 0.00075
Br15 0.00577 0.00268 0.00688
Br16 -0.00576 0.00128 -0.00872
Br17 0.00034 0.00049 -0.00086
Br18 0.00040 -0.00051 -0.00192
Br19 0.00092 -0.00013 -0.00044
Br20 0.00077 -0.00003 -0.00044
Br21 0.00072 0.00034 -0.00046
Br22 0.00013 0.00052 -0.00023
Br23 0.00035 0.00025 0.00048
Br24 0.00110 0.00115 -0.00087
Br25 -0.00061 0.00053 -0.00005
Br26 0.00042 0.00019 -0.00074
Br27 0.00007 0.00061 0.00156
Br28 0.00021 0.00059 0.00125
Br29 -0.00344 -0.01925 -0.00279
Br30 -0.00006 -0.00243 0.00029
Br31 0.00080 0.00004 -0.00151
Br32 -0.00018 0.00121 -0.00096
Ba1 -0.00025 -0.00048 0.00015
Ba2 0.00018 0.00010 0.00022
Ba3 0.00005 0.00053 -0.00010
Ba4 0.00020 0.00005 0.00016

Br29 moved by 0.00000 -0.01500 0.00000
Ge1 -0.00171 0.00109 -0.00018
Ge2 0.00002 0.00073 0.00018
Ge3 -0.00407 -0.01314 -0.00115
Ge4 -0.00185 0.00367 -0.00074
Ge5 0.00055 0.00001 0.00057
Ge6 0.00011 -0.00001 0.00147
Br1 -0.00051 0.00024 0.00061
Br2 -0.00089 -0.00018 0.00082
Br3 -0.00088 0.00008 0.00063
Br4 -0.00065 -0.00020 0.00090
Br5 0.00074 -0.00066 -0.00013
Br6 0.00011 -0.00055 -0.00008
Br7 0.00086 -0.00173 -0.00106
Br8 0.00037 -0.00088 0.00007
Br9 -0.00082 -0.00072 -0.00017
Br10 0.00050 -0.00014 -0.00055
Br11 -0.00024 -0.00078 0.00124
Br12 -0.00025 -0.00029 0.00129
Br13 0.00011 0.00081 0.00035
Br14 -0.00054 -0.00222 0.00077
Br15 -0.00529 -0.00233 -0.00835
Br16 0.00580 -0.00255 0.00602
Br17 0.00035 0.00049 -0.00084
Br18 0.00041 -0.00051 -0.00192
Br19 0.00092 -0.00014 -0.00043
Br20 0.00077 -0.00003 -0.00043
Br21 0.00067 0.00017 -0.00047
Br22 0.00015 -0.00011 -0.00032
Br23 0.00045 -0.00178 -0.00083
Br24 0.00064 -0.00130 0.00030
Br25 -0.00065 0.00053 -0.00003
Br26 0.00040 0.00019 -0.00078
Br27 -0.00037 0.00069 0.00124
Br28 -0.00025 0.00046 0.00077
Br29 0.00480 0.01999 0.00329
Br30 -0.00078 0.00299 0.00021
Br31 -0.00013 -0.00155 -0.00098
Br32 0.00093 -0.00054 -0.00168
Ba1 -0.00025 -0.00048 0.00014
Ba2 0.00019 0.00010 0.00021
Ba3 0.00005 0.00053 -0.00012
Ba4 0.00020 0.00005 0.00015

Br29 moved by -0.00233 -0.00138 0.01475
Ge1 -0.00302 0.00043 -0.00151
Ge2 -0.00014 0.00074 -0.00049
Ge3 0.05268 -0.00048 0.05597
Ge4 -0.00157 0.00072 -0.00037
Ge5 0.00041 0.00034 -0.00078
Ge6 -0.00096 -0.00051 0.00349
Br1 -0.00049 0.00020 0.00101
Br2 -0.00086 -0.00022 0.00114
Br3 -0.00086 0.00008 0.00094
Br4 -0.00069 -0.00033 0.00153
Br5 0.00062 -0.00032 -0.00024
Br6 0.00012 -0.00031 -0.00026
Br7 0.00120 0.00064 0.00071
Br8 0.00095 -0.00086 0.00038
Br9 -0.00075 -0.00074 0.00000
Br10 0.00047 -0.00014 -0.00031
Br11 -0.00008 -0.00057 0.00140
Br12 -0.00003 -0.00048 0.00127
Br13 0.00024 0.00073 0.00009
Br14 0.00012 0.00021 0.00029
Br15 0.00659 0.00506 0.00335
Br16 0.00781 -0.00535 0.00436
Br17 0.00037 0.00045 -0.00032
Br18 0.00041 -0.00048 -0.00143
Br19 0.00094 -0.00013 -0.00012
Br20 0.00080 0.00002 -0.00012
Br21 0.00089 0.00025 -0.00029
Br22 -0.00033 0.00023 0.00074
Br23 0.00084 -0.00093 0.00046
Br24 0.00159 0.00021 0.00070
Br25 -0.00066 0.00051 0.00002
Br26 0.00036 0.00016 -0.00051
Br27 -0.00028 0.00075 0.00157
Br28 -0.00003 0.00023 0.00152
Br29 -0.06181 -0.00034 -0.06538
Br30 -0.00473 0.00043 -0.00349
Br31 -0.00005 -0.00177 -0.00118
Br32 -0.00010 0.00127 -0.00126
Ba1 -0.00035 -0.00055 -0.00079
Ba2 0.00015 0.00020 -0.00056
Ba3 0.00006 0.00070 -0.00082
Ba4 0.00017 -0.00008 -0.00070

Br29 moved by 0.00233 0.00138 -0.01475
Ge1 -0.00054 0.00010 0.00100
Ge2 -0.00021 0.00069 0.00119
Ge3 -0.05120 -0.00129 -0.05261
Ge4 -0.00221 0.00058 -0.00107
Ge5 0.00023 -0.00020 0.00149
Ge6 0.00099 -0.00065 -0.00053
Br1 -0.00053 0.00026 0.00023
Br2 -0.00093 -0.00013 0.00050
Br3 -0.00089 0.00007 0.00031
Br4 -0.00059 -0.00008 0.00021
Br5 0.00077 -0.00026 -0.00012
Br6 0.00016 -0.00027 0.00005
Br7 0.00032 -0.00147 -0.00127
Br8 0.00005 0.00164 -0.00160
Br9 -0.00089 -0.00072 -0.00043
Br10 0.00058 -0.00015 -0.00079
Br11 -0.00013 -0.00096 0.00092
Br12 -0.00020 -0.00007 0.00114
Br13 0.00003 0.00074 0.00064
Br14 -0.00078 0.00073 0.00124
Br15 -0.00606 -0.00464 -0.00487
Br16 -0.00766 0.00397 -0.00704
Br17 0.00032 0.00052 -0.00138
Br18 0.00039 -0.00055 -0.00241
Br19 0.00090 -0.00014 -0.00075
Br20 0.00074 -0.00008 -0.00074
Br21 0.00050 0.00026 -0.00064
Br22 0.00061 0.00018 -0.00130
Br23 -0.00005 -0.00060 -0.00085
Br24 0.00014 -0.00035 -0.00130
Br25 -0.00060 0.00056 -0.00012
Br26 0.00046 0.00022 -0.00101
Br27 -0.00001 0.00054 0.00123
Br28 -0.00002 0.00082 0.00050
Br29 0.06048 0.00083 0.06515
Br30 0.00391 0.00012 0.00398
Br31 0.00072 0.00026 -0.00129
Br32 0.00085 -0.00061 -0.00138
Ba1 -0.00014 -0.00041 0.00109
Ba2 0.00023 -0.00001 0.00100
Ba3 0.00004 0.00036 0.00061
Ba4 0.00024 0.00018 0.00102

Br30 moved by 0.01500 0.00000 0.00000
Ge1 -0.00220 0.00029 0.00075
Ge2 -0.00017 0.00083 0.00118
Ge3 0.11384 0.00094 -0.06953
Ge4 -0.00266 0.00086 -0.00003
Ge5 0.00030 -0.00009 0.00090
Ge6 -0.00236 -0.00061 0.00072
Br1 -0.00052 0.00020 0.00027
Br2 -0.00091 -0.00016 0.00061
Br3 -0.00089 0.00006 0.00041
Br4 -0.00066 -0.00020 0.00056
Br5 0.00089 -0.00031 -0.00017
Br6 0.00026 -0.00029 -0.00032
Br7 0.00180 0.00006 -0.00005
Br8 0.00155 -0.00016 -0.00028
Br9 -0.00083 -0.00073 -0.00031
Br10 0.00051 -0.00014 -0.00064
Br11 -0.00008 -0.00092 0.00076
Br12 -0.00021 -0.00015 0.00106
Br13 0.00123 0.00092 0.00101
Br14 0.00037 0.00049 0.00054
Br15 0.00226 -0.00254 -0.00582
Br16 0.00138 0.00207 -0.00627
Br17 0.00033 0.00051 -0.00119
Br18 0.00040 -0.00054 -0.00228
Br19 0.00090 -0.00011 -0.00066
Br20 0.00075 -0.00005 -0.00065
Br21 0.00072 0.00023 -0.00061
Br22 0.00012 0.00019 -0.00027
Br23 0.00186 -0.00020 -0.00153
Br24 0.00227 -0.00062 -0.00130
Br25 -0.00063 0.00055 -0.00011
Br26 0.00049 0.00019 -0.00101
Br27 -0.00005 0.00064 0.00123
Br28 0.00002 0.00067 0.00076
Br29 0.01568 0.00066 -0.00183
Br30 -0.13828 -0.00237 0.08239
Br31 0.00099 -0.00120 -0.00050
Br32 0.00127 0.00081 -0.00043
Ba1 -0.00023 -0.00040 0.00068
Ba2 0.00022 0.00003 0.00079
Ba3 0.00006 0.00047 0.00047
Ba4 0.00022 0.00013 0.00070

Br30 moved by -0.01500 0.00000 0.00000
Ge1 -0.00138 0.00025 -0.00131
Ge2 -0.00018 0.00060 -0.00049
Ge3 -0.11999 -0.00298 0.07794
Ge4 -0.00110 0.00046 -0.00136
Ge5 0.00034 0.00023 -0.00020
Ge6 0.00241 -0.00055 0.00232
Br1 -0.00050 0.00025 0.00098
Br2 -0.00088 -0.00019 0.00104
Br3 -0.00086 0.00009 0.00085
Br4 -0.00062 -0.00021 0.00120
Br5 0.00050 -0.00028 -0.00020
Br6 0.00002 -0.00029 0.00009
Br7 -0.00029 -0.00087 -0.00050
Br8 -0.00056 0.00091 -0.00091
Br9 -0.00081 -0.00073 -0.00011
Br10 0.00054 -0.00014 -0.00045
Br11 -0.00013 -0.00060 0.00156
Br12 -0.00002 -0.00040 0.00136
Br13 -0.00099 0.00054 -0.00029
Br14 -0.00102 0.00046 0.00097
Br15 -0.00185 0.00292 0.00435
Br16 -0.00138 -0.00338 0.00358
Br17 0.00036 0.00047 -0.00051
Br18 0.00041 -0.00048 -0.00156
Br19 0.00094 -0.00016 -0.00021
Br20 0.00079 -0.00001 -0.00021
Br21 0.00068 0.00028 -0.00030
Br22 0.00015 0.00022 -0.00026
Br23 -0.00102 -0.00132 0.00110
Br24 -0.00048 0.00047 0.00068
Br25 -0.00063 0.00052 0.00003
Br26 0.00034 0.00018 -0.00051
Br27 -0.00024 0.00066 0.00158
Br28 -0.00006 0.00038 0.00127
Br29 -0.01566 -0.00007 0.00194
Br30 0.14386 0.00308 -0.08738
Br31 -0.00030 -0.00033 -0.00199
Br32 -0.00049 -0.00013 -0.00222
Ba1 -0.00026 -0.00056 -0.00040
Ba2 0.00016 0.00017 -0.00036
Ba3 0.00004 0.00060 -0.00069
Ba4 0.00018 -0.00003 -0.00040

Br30 moved by 0.00000 0.01500 0.00000
Ge1 -0.00187 -0.00056 -0.00026
Ge2 -0.00042 0.00075 0.00059
Ge3 0.00243 0.01112 -0.00026
Ge4 -0.00186 -0.00235 -0.00064
Ge5 0.00013 0.00007 0.00021
Ge6 -0.00006 -0.00114 0.00145
Br1 -0.00051 0.00022 0.00064
Br2 -0.00090 -0.00017 0.00082
Br3 -0.00087 0.00008 0.00063
Br4 -0.00065 -0.00021 0.00085
Br5 0.00068 -0.00001 -0.00020
Br6 0.00014 0.00004 -0.00012
Br7 0.00085 0.00081 0.00034
Br8 0.00036 0.00171 -0.00138
Br9 -0.00081 -0.00073 -0.00024
Br10 0.00054 -0.00015 -0.00054
Br11 0.00014 -0.00068 0.00090
Br12 0.00010 -0.00031 0.00106
Br13 0.00034 0.00343 0.00039
Br14 -0.00032 0.00040 0.00075
Br15 -0.00559 0.00219 0.00656
Br16 0.00544 0.00170 -0.00897
Br17 0.00034 0.00049 -0.00086
Br18 0.00040 -0.00051 -0.00192
Br19 0.00092 -0.00014 -0.00043
Br20 0.00077 -0.00003 -0.00043
Br21 0.00073 0.00058 -0.00046
Br22 0.00014 0.00029 -0.00026
Br23 0.00057 0.00038 0.00042
Br24 0.00074 0.00098 -0.00094
Br25 -0.00061 0.00053 -0.00005
Br26 0.00041 0.00018 -0.00071
Br27 0.00000 0.00066 0.00149
Br28 0.00010 0.00053 0.00108
Br29 0.00078 -0.00241 0.00001
Br30 -0.00350 -0.01916 0.00258
Br31 -0.00015 0.00007 -0.00153
Br32 0.00090 0.00115 -0.00100
Ba1 -0.00025 -0.00048 0.00015
Ba2 0.00018 0.00010 0.00022
Ba3 0.00004 0.00053 -0.00011
Ba4 0.00020 0.00005 0.00016

Br30 moved by 0.00000 -0.01500 0.00000
Ge1 -0.00174 0.00110 -0.00026
Ge2 0.00007 0.00068 0.00011
Ge3 -0.00193 -0.01298 0.00273
Ge4 -0.00192 0.00367 -0.00077
Ge5 0.00051 0.00007 0.00050
Ge6 0.00009 -0.00002 0.00156
Br1 -0.00051 0.00023 0.00060
Br2 -0.00089 -0.00018 0.00082
Br3 -0.00088 0.00007 0.00063
Br4 -0.00063 -0.00019 0.00089
Br5 0.00072 -0.00058 -0.00017
Br6 0.00013 -0.00063 -0.00009
Br7 0.00066 -0.00164 -0.00090
Br8 0.00065 -0.00094 0.00016
Br9 -0.00083 -0.00072 -0.00019
Br10 0.00051 -0.00014 -0.00056
Br11 -0.00035 -0.00085 0.00142
Br12 -0.00033 -0.00024 0.00135
Br13 -0.00005 -0.00192 0.00034
Br14 -0.00033 0.00055 0.00076
Br15 0.00598 -0.00185 -0.00804
Br16 -0.00549 -0.00298 0.00629
Br17 0.00035 0.00049 -0.00085
Br18 0.00041 -0.00051 -0.00192
Br19 0.00092 -0.00014 -0.00043
Br20 0.00077 -0.00003 -0.00043
Br21 0.00066 -0.00007 -0.00048
Br22 0.00013 0.00012 -0.00028
Br23 0.00024 -0.00191 -0.00079
Br24 0.00102 -0.00112 0.00038
Br25 -0.00065 0.00053 -0.00004
Br26 0.00042 0.00019 -0.00081
Br27 -0.00029 0.00064 0.00130
Br28 -0.00014 0.00052 0.00095
Br29 -0.00012 0.00302 0.00006
Br30 0.00195 0.01963 -0.00166
Br31 0.00085 -0.00158 -0.00095
Br32 -0.00012 -0.00048 -0.00164
Ba1 -0.00025 -0.00047 0.00014
Ba2 0.00019 0.00010 0.00022
Ba3 0.00005 0.00053 -0.00011
Ba4 0.00020 0.00005 0.00015

Br30 moved by -0.00233 -0.00138 0.01475
Ge1 -0.00037 0.00040 -0.00180
Ge2 -0.00014 0.00031 -0.00114
Ge3 -0.09142 -0.00355 0.08031
Ge4 -0.00191 0.00098 -0.00058
Ge5 0.00038 0.00003 -0.00061
Ge6 0.00175 -0.00052 0.00376
Br1 -0.00051 0.00021 0.00113
Br2 -0.00085 -0.00023 0.00122
Br3 -0.00086 0.00008 0.00101
Br4 -0.00054 -0.00032 0.00163
Br5 0.00062 -0.00034 -0.00040
Br6 0.00015 -0.00035 -0.00003
Br7 -0.00004 0.00036 0.00046
Br8 -0.00021 -0.00080 0.00043
Br9 -0.00081 -0.00069 -0.00004
Br10 0.00052 -0.00011 -0.00034
Br11 -0.00018 -0.00041 0.00189
Br12 0.00000 -0.00040 0.00147
Br13 -0.00070 0.00043 -0.00031
Br14 -0.00065 0.00048 0.00055
Br15 -0.00700 0.00539 0.00497
Br16 -0.00801 -0.00688 0.00603
Br17 0.00036 0.00046 -0.00025
Br18 0.00042 -0.00045 -0.00128
Br19 0.00095 -0.00014 -0.00006
Br20 0.00080 0.00004 -0.00003
Br21 0.00110 0.00023 0.00038
Br22 -0.00009 0.00025 0.00005
Br23 -0.00066 -0.00133 0.00101
Br24 -0.00008 0.00017 0.00086
Br25 -0.00062 0.00055 0.00010
Br26 0.00028 0.00020 -0.00034
Br27 -0.00028 0.00088 0.00149
Br28 -0.00009 0.00030 0.00130
Br29 -0.00036 0.00054 -0.00313
Br30 0.10791 0.00457 -0.09314
Br31 0.00065 -0.00164 -0.00142
Br32 0.00046 0.00110 -0.00156
Ba1 -0.00031 -0.00058 -0.00090
Ba2 0.00014 0.00021 -0.00078
Ba3 0.00004 0.00072 -0.00104
Ba4 0.00017 -0.00012 -0.00087

Br30 moved by 0.00233 0.00138 -0.01475
Ge1 -0.00325 0.00013 0.00130
Ge2 -0.00021 0.00112 0.00183
Ge3 0.08607 0.00168 -0.07485
Ge4 -0.00185 0.00032 -0.00086
Ge5 0.00026 0.00012 0.00132
Ge6 -0.00170 -0.00064 -0.00080
Br1 -0.00051 0.00025 0.00012
Br2 -0.00094 -0.00012 0.00042
Br3 -0.00089 0.00007 0.00025
Br4 -0.00074 -0.00009 0.00012
Br5 0.00077 -0.00024 0.00004
Br6 0.00013 -0.00024 -0.00019
Br7 0.00157 -0.00116 -0.00101
Br8 0.00122 0.00157 -0.00164
Br9 -0.00084 -0.00077 -0.00038
Br10 0.00053 -0.00018 -0.00076
Br11 -0.00003 -0.00112 0.00043
Br12 -0.00023 -0.00015 0.00094
Br13 0.00097 0.00104 0.00105
Br14 -0.00001 0.00046 0.00098
Br15 0.00726 -0.00490 -0.00640
Br16 0.00779 0.00539 -0.00858
Br17 0.00032 0.00052 -0.00146
Br18 0.00039 -0.00057 -0.00257
Br19 0.00089 -0.00013 -0.00080
Br20 0.00074 -0.00010 -0.00084
Br21 0.00028 0.00028 -0.00132
Br22 0.00036 0.00016 -0.00060
Br23 0.00151 -0.00017 -0.00142
Br24 0.00188 -0.00032 -0.00148
Br25 -0.00064 0.00052 -0.00019
Br26 0.00054 0.00017 -0.00118
Br27 -0.00001 0.00042 0.00130
Br28 0.00005 0.00075 0.00072
Br29 0.00098 0.00007 0.00317
Br30 -0.10336 -0.00399 0.09108
Br31 0.00005 0.00014 -0.00107
Br32 0.00031 -0.00045 -0.00109
Ba1 -0.00018 -0.00038 0.00119
Ba2 0.00024 -0.00001 0.00121
Ba3 0.00006 0.00034 0.00082
Ba4 0.00024 0.00022 0.00118

Br31 moved by 0.01500 0.00000 0.00000
Ge1 -0.00203 0.00023 -0.00009
Ge2 0.00005 -0.00112 0.00111
Ge3 -0.00043 -0.00070 0.00112
Ge4 -0.00214 0.00061 -0.00062
Ge5 0.00040 -0.00116 -0.00015
Ge6 0.01257 -0.00143 0.00001
Br1 -0.00053 0.00022 0.00056
Br2 -0.00090 -0.00016 0.00078
Br3 -0.00088 0.00008 0.00059
Br4 -0.00064 -0.00020 0.00081
Br5 0.00068 -0.00029 -0.00026
Br6 0.00013 -0.00027 -0.00007
Br7 0.00086 -0.00041 -0.00032
Br8 0.00082 0.00039 -0.00069
Br9 -0.00078 -0.00059 -0.00015
Br10 0.00055 0.00011 -0.00057
Br11 0.00127 -0.00138 0.00356
Br12 -0.00018 0.00062 0.00070
Br13 0.00158 0.00623 0.00763
Br14 0.00174 -0.00528 -0.00690
Br15 0.00010 0.00013 -0.00074
Br16 0.00334 -0.00112 -0.00113
Br17 0.00035 0.00047 -0.00092
Br18 0.00040 -0.00054 -0.00200
Br19 0.00092 -0.00013 -0.00047
Br20 0.00077 -0.00004 -0.00047
Br21 0.00073 0.00025 -0.00047
Br22 0.00018 0.00022 -0.00033
Br23 0.00074 -0.00077 -0.00020
Br24 0.00114 -0.00003 -0.00029
Br25 -0.00072 0.00077 -0.00016
Br26 0.00047 0.00034 -0.00088
Br27 0.00009 0.00128 0.00167
Br28 -0.00001 0.00159 0.00069
Br29 0.00114 0.00078 -0.00019
Br30 0.00025 -0.00021 0.00060
Br31 -0.02026 0.00165 -0.00130
Br32 -0.00197 -0.00032 -0.00129
Ba1 -0.00025 -0.00046 0.00025
Ba2 0.00020 0.00009 0.00034
Ba3 0.00005 0.00051 -0.00001
Ba4 0.00021 0.00007 0.00024

Br31 moved by -0.01500 0.00000 0.00000
Ge1 -0.00156 0.00031 -0.00043
Ge2 -0.00041 0.00254 -0.00042
Ge3 0.00013 -0.00121 0.00195
Ge4 -0.00162 0.00071 -0.00082
Ge5 0.00023 0.00130 0.00086
Ge6 -0.01256 0.00106 0.00358
Br1 -0.00050 0.00023 0.00069
Br2 -0.00089 -0.00018 0.00086
Br3 -0.00087 0.00007 0.00067
Br4 -0.00064 -0.00021 0.00095
Br5 0.00071 -0.00029 -0.00010
Br6 0.00014 -0.00032 -0.00015
Br7 0.00067 -0.00039 -0.00022
Br8 0.00019 0.00036 -0.00049
Br9 -0.00086 -0.00087 -0.00027
Br10 0.00051 -0.00040 -0.00052
Br11 -0.00145 -0.00017 -0.00118
Br12 -0.00005 -0.00117 0.00171
Br13 -0.00132 -0.00480 -0.00698
Br14 -0.00237 0.00617 0.00832
Br15 0.00033 0.00020 -0.00083
Br16 -0.00340 -0.00009 -0.00165
Br17 0.00034 0.00050 -0.00078
Br18 0.00041 -0.00048 -0.00184
Br19 0.00092 -0.00014 -0.00039
Br20 0.00077 -0.00002 -0.00038
Br21 0.00066 0.00026 -0.00046
Br22 0.00009 0.00019 -0.00021
Br23 0.00007 -0.00077 -0.00016
Br24 0.00061 -0.00010 -0.00028
Br25 -0.00054 0.00030 0.00007
Br26 0.00035 0.00004 -0.00064
Br27 -0.00038 0.00003 0.00114
Br28 -0.00002 -0.00056 0.00134
Br29 -0.00054 -0.00016 0.00024
Br30 -0.00104 0.00078 -0.00012
Br31 0.02101 -0.00394 -0.00165
Br32 0.00272 0.00104 -0.00137
Ba1 -0.00025 -0.00049 0.00003
Ba2 0.00018 0.00011 0.00009
Ba3 0.00005 0.00055 -0.00022
Ba4 0.00020 0.00002 0.00006

Br31 moved by 0.00000 0.01500 0.00000
Ge1 -0.00177 0.00052 -0.00155
Ge2 -0.00121 0.00094 -0.00144
Ge3 -0.00008 -0.00388 0.00276
Ge4 -0.00186 0.00029 -0.00127
Ge5 -0.00005 0.00007 -0.00020
Ge6 -0.00218 0.11230 0.07120
Br1 -0.00050 0.00025 0.00108
Br2 -0.00087 -0.00020 0.00110
Br3 -0.00086 0.00009 0.00091
Br4 -0.00063 -0.00024 0.00133
Br5 0.00070 -0.00027 -0.00007
Br6 0.00010 -0.00027 0.00012
Br7 0.00077 -0.00035 0.00026
Br8 0.00050 0.00027 0.00029
Br9 -0.00081 -0.00071 -0.00014
Br10 0.00050 -0.00006 -0.00027
Br11 -0.00077 -0.00020 0.00013
Br12 0.00102 0.00068 0.00282
Br13 0.00281 0.00304 0.00578
Br14 -0.00295 0.00237 0.00575
Br15 0.00018 0.00091 -0.00057
Br16 -0.00052 0.00069 -0.00231
Br17 0.00035 0.00046 -0.00040
Br18 0.00039 -0.00047 -0.00148
Br19 0.00095 -0.00016 -0.00015
Br20 0.00079 0.00000 -0.00015
Br21 0.00070 0.00025 -0.00035
Br22 0.00010 0.00021 -0.00005
Br23 0.00043 -0.00050 -0.00013
Br24 0.00086 0.00002 -0.00022
Br25 -0.00060 0.00048 -0.00004
Br26 0.00050 0.00017 -0.00056
Br27 0.00047 0.00059 0.00117
Br28 0.00084 0.00133 0.00032
Br29 0.00071 0.00110 -0.00086
Br30 -0.00083 0.00111 -0.00066
Br31 0.00302 -0.13530 -0.07949
Br32 -0.00023 0.01426 -0.00011
Ba1 -0.00028 -0.00058 -0.00060
Ba2 0.00015 0.00019 -0.00056
Ba3 0.00002 0.00063 -0.00083
Ba4 0.00017 -0.00005 -0.00057

Br31 moved by 0.00000 -0.01500 0.00000
Ge1 -0.00182 0.00002 0.00104
Ge2 0.00086 0.00058 0.00214
Ge3 -0.00021 0.00199 0.00028
Ge4 -0.00191 0.00103 -0.00017
Ge5 0.00069 -0.00001 0.00091
Ge6 0.00238 -0.11948 -0.07349
Br1 -0.00052 0.00020 0.00017
Br2 -0.00092 -0.00015 0.00054
Br3 -0.00089 0.00006 0.00035
Br4 -0.00065 -0.00017 0.00042
Br5 0.00069 -0.00032 -0.00030
Br6 0.00018 -0.00032 -0.00033
Br7 0.00076 -0.00046 -0.00080
Br8 0.00051 0.00048 -0.00147
Br9 -0.00083 -0.00074 -0.00029
Br10 0.00055 -0.00022 -0.00082
Br11 0.00056 -0.00134 0.00218
Br12 -0.00122 -0.00123 -0.00035
Br13 -0.00261 -0.00159 -0.00516
Br14 0.00236 -0.00143 -0.00432
Br15 0.00025 -0.00059 -0.00100
Br16 0.00052 -0.00197 -0.00046
Br17 0.00034 0.00052 -0.00130
Br18 0.00041 -0.00055 -0.00236
Br19 0.00090 -0.00012 -0.00071
Br20 0.00075 -0.00006 -0.00071
Br21 0.00069 0.00025 -0.00058
Br22 0.00017 0.00020 -0.00050
Br23 0.00038 -0.00104 -0.00024
Br24 0.00089 -0.00014 -0.00034
Br25 -0.00066 0.00057 -0.00004
Br26 0.00032 0.00020 -0.00096
Br27 -0.00075 0.00075 0.00164
Br28 -0.00091 -0.00026 0.00172
Br29 -0.00010 -0.00049 0.00092
Br30 0.00003 -0.00054 0.00114
Br31 -0.00252 0.14026 0.08247
Br32 0.00101 -0.01411 -0.00257
Ba1 -0.00022 -0.00038 0.00089
Ba2 0.00023 0.00001 0.00099
Ba3 0.00008 0.00043 0.00061
Ba4 0.00024 0.00015 0.00087

Br31 moved by -0.00233 -0.00138 0.01475
Ge1 -0.00171 0.00089 -0.00172
Ge2 -0.00001 -0.00042 -0.00063
Ge3 -0.00005 -0.00239 0.00375
Ge4 -0.00182 0.00051 -0.00146
Ge5 -0.00035 0.00137 -0.00017
Ge6 -0.00395 0.05712 0.05839
Br1 -0.00050 0.00026 0.00118
Br2 -0.00087 -0.00019 0.00116
Br3 -0.00085 0.00011 0.00097
Br4 -0.00063 -0.00024 0.00144
Br5 0.00072 -0.00029 -0.00003
Br6 0.00008 -0.00030 0.00016
Br7 0.00074 -0.00037 0.00010
Br8 0.00044 0.00013 0.00048
Br9 -0.00073 -0.00082 -0.00012
Br10 0.00032 -0.00043 0.00006
Br11 0.00209 -0.00167 0.00419
Br12 0.00014 0.00024 0.00195
Br13 0.00446 0.00707 0.00444
Br14 -0.00537 0.00832 0.00721
Br15 0.00028 0.00031 -0.00104
Br16 -0.00072 0.00024 -0.00221
Br17 0.00031 0.00042 -0.00022
Br18 0.00043 -0.00050 -0.00141
Br19 0.00095 -0.00017 -0.00008
Br20 0.00079 -0.00001 -0.00008
Br21 0.00071 0.00021 -0.00032
Br22 0.00007 0.00017 0.00001
Br23 0.00037 -0.00053 -0.00012
Br24 0.00083 -0.00015 -0.00044
Br25 -0.00063 0.00063 0.00004
Br26 0.00032 0.00022 -0.00070
Br27 0.00001 0.00032 0.00119
Br28 0.00035 -0.00134 0.00194
Br29 -0.00070 -0.00010 0.00003
Br30 0.00028 0.00000 0.00018
Br31 0.00344 -0.06689 -0.07041
Br32 0.00074 -0.00197 -0.00448
Ba1 -0.00028 -0.00061 -0.00078
Ba2 0.00017 0.00025 -0.00064
Ba3 0.00001 0.00065 -0.00099
Ba4 0.00013 -0.00007 -0.00080

Br31 moved by 0.00233 0.00138 -0.01475
Ge1 -0.00188 -0.00036 0.00120
Ge2 -0.00034 0.00185 0.00131
Ge3 -0.00023 0.00048 -0.00063
Ge4 -0.00195 0.00081 0.00001
Ge5 0.00097 -0.00123 0.00088
Ge6 0.00387 -0.06054 -0.05593
Br1 -0.00053 0.00019 0.00008
Br2 -0.00092 -0.00016 0.00049
Br3 -0.00091 0.00004 0.00029
Br4 -0.00066 -0.00017 0.00032
Br5 0.00067 -0.00029 -0.00034
Br6 0.00019 -0.00028 -0.00037
Br7 0.00078 -0.00043 -0.00063
Br8 0.00057 0.00062 -0.00166
Br9 -0.00091 -0.00064 -0.00030
Br10 0.00073 0.00014 -0.00114
Br11 -0.00222 0.00010 -0.00181
Br12 -0.00036 -0.00078 0.00049
Br13 -0.00430 -0.00570 -0.00376
Br14 0.00487 -0.00755 -0.00583
Br15 0.00015 0.00000 -0.00054
Br16 0.00072 -0.00149 -0.00058
Br17 0.00038 0.00055 -0.00147
Br18 0.00038 -0.00052 -0.00243
Br19 0.00089 -0.00010 -0.00077
Br20 0.00075 -0.00005 -0.00077
Br21 0.00069 0.00030 -0.00061
Br22 0.00020 0.00024 -0.00055
Br23 0.00044 -0.00100 -0.00024
Br24 0.00093 0.00001 -0.00012
Br25 -0.00063 0.00043 -0.00013
Br26 0.00050 0.00016 -0.00082
Br27 -0.00030 0.00098 0.00161
Br28 -0.00040 0.00234 0.00012
Br29 0.00130 0.00072 0.00001
Br30 -0.00106 0.00057 0.00030
Br31 -0.00276 0.06792 0.06852
Br32 0.00002 0.00268 0.00183
Ba1 -0.00021 -0.00035 0.00105
Ba2 0.00021 -0.00005 0.00106
Ba3 0.00009 0.00041 0.00076
Ba4 0.00028 0.00016 0.00109

Br32 moved by 0.01500 0.00000 0.00000
Ge1 -0.00202 0.00021 -0.00040
Ge2 0.00003 -0.00051 0.00079
Ge3 -0.00041 -0.00068 0.00194
Ge4 -0.00214 0.00060 -0.00081
Ge5 0.00046 -0.00168 -0.00042
Ge6 0.01261 -0.00261 0.00385
Br1 -0.00052 0.00023 0.00068
Br2 -0.00089 -0.00017 0.00086
Br3 -0.00087 0.00009 0.00067
Br4 -0.00064 -0.00021 0.00093
Br5 0.00068 -0.00027 -0.00024
Br6 0.00012 -0.00030 -0.00001
Br7 0.00113 -0.00038 -0.00016
Br8 0.00058 0.00037 -0.00055
Br9 -0.00075 -0.00058 -0.00012
Br10 0.00046 0.00007 -0.00041
Br11 -0.00017 0.00017 0.00141
Br12 0.00006 0.00032 0.00101
Br13 0.00214 -0.00498 0.00775
Br14 0.00105 0.00599 -0.00647
Br15 0.00378 -0.00038 -0.00105
Br16 -0.00011 -0.00067 -0.00144
Br17 0.00034 0.00046 -0.00077
Br18 0.00041 -0.00053 -0.00186
Br19 0.00093 -0.00014 -0.00039
Br20 0.00077 -0.00003 -0.00039
Br21 0.00074 0.00028 -0.00043
Br22 0.00016 0.00020 -0.00026
Br23 0.00067 -0.00073 -0.00017
Br24 0.00122 -0.00007 -0.00026
Br25 -0.00066 0.00079 -0.00004
Br26 0.00044 0.00032 -0.00082
Br27 -0.00016 0.00148 0.00191
Br28 0.00131 -0.00017 -0.00140
Br29 0.00100 -0.00026 -0.00039
Br30 0.00049 0.00078 0.00050
Br31 -0.00200 -0.00141 -0.00131
Br32 -0.02038 0.00420 -0.00175
Ba1 -0.00025 -0.00049 0.00004
Ba2 0.00019 0.00012 0.00014
Ba3 0.00004 0.00054 -0.00021
Ba4 0.00019 0.00004 0.00003

Br32 moved by -0.01500 0.00000 0.00000
Ge1 -0.00158 0.00032 -0.00012
Ge2 -0.00037 0.00194 -0.00011
Ge3 0.00012 -0.00122 0.00112
Ge4 -0.00163 0.00071 -0.00063
Ge5 0.00019 0.00183 0.00112
Ge6 -0.01254 0.00068 -0.00025
Br1 -0.00050 0.00022 0.00057
Br2 -0.00090 -0.00018 0.00079
Br3 -0.00088 0.00007 0.00059
Br4 -0.00064 -0.00020 0.00082
Br5 0.00071 -0.00031 -0.00013
Br6 0.00015 -0.00029 -0.00020
Br7 0.00040 -0.00042 -0.00037
Br8 0.00043 0.00038 -0.00064
Br9 -0.00089 -0.00088 -0.00031
Br10 0.00059 -0.00036 -0.00069
Br11 -0.00004 -0.00169 0.00092
Br12 -0.00030 -0.00088 0.00142
Br13 -0.00190 0.00649 -0.00712
Br14 -0.00169 -0.00502 0.00791
Br15 -0.00329 0.00066 -0.00053
Br16 0.00011 -0.00059 -0.00134
Br17 0.00034 0.00051 -0.00092
Br18 0.00039 -0.00049 -0.00197
Br19 0.00092 -0.00013 -0.00047
Br20 0.00077 -0.00003 -0.00047
Br21 0.00065 0.00023 -0.00050
Br22 0.00011 0.00021 -0.00028
Br23 0.00014 -0.00081 -0.00019
Br24 0.00054 -0.00006 -0.00031
Br25 -0.00060 0.00028 -0.00005
Br26 0.00038 0.00006 -0.00069
Br27 -0.00014 -0.00018 0.00089
Br28 -0.00137 0.00124 0.00348
Br29 -0.00040 0.00085 0.00045
Br30 -0.00127 -0.00024 -0.00003
Br31 0.00270 -0.00016 -0.00119
Br32 0.02107 -0.00275 -0.00135
Ba1 -0.00024 -0.00046 0.00024
Ba2 0.00019 0.00008 0.00028
Ba3 0.00006 0.00052 -0.00002
Ba4 0.00021 0.00006 0.00027

Br32 moved by 0.00000 0.01500 0.00000
Ge1 -0.00183 0.00067 0.00106
Ge2 -0.00060 0.00074 0.00087
Ge3 -0.00007 -0.00386 0.00034
Ge4 -0.00191 0.00034 -0.00016
Ge5 -0.00077 0.00030 0.00221
Ge6 -0.00275 0.11926 -0.07304
Br1 -0.00053 0.00020 0.00017
Br2 -0.00091 -0.00015 0.00054
Br3 -0.00090 0.00004 0.00033
Br4 -0.00065 -0.00017 0.00041
Br5 0.00068 -0.00023 -0.00031
Br6 0.00018 -0.00024 -0.00034
Br7 0.00075 -0.00051 -0.00124
Br8 0.00051 0.00043 -0.00109
Br9 -0.00069 -0.00075 -0.00031
Br10 0.00057 -0.00020 -0.00064
Br11 0.00066 -0.00012 0.00169
Br12 0.00048 -0.00036 0.00149
Br13 -0.00259 0.00270 -0.00468
Br14 0.00244 0.00290 -0.00482
Br15 -0.00031 0.00145 0.00011
Br16 -0.00004 0.00011 -0.00161
Br17 0.00032 0.00052 -0.00130
Br18 0.00038 -0.00054 -0.00238
Br19 0.00090 -0.00012 -0.00072
Br20 0.00075 -0.00006 -0.00072
Br21 0.00068 0.00020 -0.00059
Br22 0.00018 0.00015 -0.00050
Br23 0.00039 -0.00072 -0.00024
Br24 0.00090 0.00018 -0.00032
Br25 -0.00063 0.00060 -0.00022
Br26 0.00047 0.00022 -0.00095
Br27 0.00086 0.00140 -0.00001
Br28 -0.00070 0.00114 0.00213
Br29 -0.00021 0.00117 0.00098
Br30 0.00007 0.00109 0.00118
Br31 -0.00035 0.01369 -0.00241
Br32 0.00398 -0.14165 0.08169
Ba1 -0.00021 -0.00038 0.00090
Ba2 0.00022 0.00000 0.00094
Ba3 0.00008 0.00043 0.00062
Ba4 0.00021 0.00015 0.00090

Br32 moved by 0.00000 -0.01500 0.00000
Ge1 -0.00177 -0.00013 -0.00158
Ge2 0.00024 0.00076 -0.00018
Ge3 -0.00022 0.00194 0.00269
Ge4 -0.00186 0.00097 -0.00128
Ge5 0.00140 -0.00024 -0.00150
Ge6 0.00259 -0.11426 0.07075
Br1 -0.00050 0.00026 0.00108
Br2 -0.00087 -0.00020 0.00110
Br3 -0.00085 0.00011 0.00093
Br4 -0.00063 -0.00024 0.00134
Br5 0.00071 -0.00035 -0.00006
Br6 0.00009 -0.00035 0.00012
Br7 0.00077 -0.00029 0.00071
Br8 0.00050 0.00032 -0.00010
Br9 -0.00095 -0.00070 -0.00011
Br10 0.00048 -0.00007 -0.00046
Br11 -0.00084 -0.00143 0.00065
Br12 -0.00072 -0.00022 0.00093
Br13 0.00279 -0.00123 0.00532
Br14 -0.00302 -0.00194 0.00623
Br15 0.00074 -0.00110 -0.00167
Br16 0.00004 -0.00137 -0.00117
Br17 0.00037 0.00046 -0.00040
Br18 0.00043 -0.00048 -0.00146
Br19 0.00094 -0.00016 -0.00014
Br20 0.00080 0.00000 -0.00014
Br21 0.00071 0.00031 -0.00034
Br22 0.00009 0.00026 -0.00004
Br23 0.00042 -0.00082 -0.00012
Br24 0.00086 -0.00031 -0.00024
Br25 -0.00063 0.00045 0.00013
Br26 0.00035 0.00015 -0.00057
Br27 -0.00118 -0.00009 0.00286
Br28 0.00066 -0.00008 -0.00012
Br29 0.00083 -0.00058 -0.00092
Br30 -0.00087 -0.00054 -0.00070
Br31 0.00102 -0.01469 -0.00012
Br32 -0.00298 0.13570 -0.07885
Ba1 -0.00028 -0.00057 -0.00061
Ba2 0.00015 0.00020 -0.00051
Ba3 0.00002 0.00063 -0.00084
Ba4 0.00019 -0.00005 -0.00059

Br32 moved by -0.00233 -0.00138 0.01475
Ge1 -0.00175 -0.00054 -0.00192
Ge2 0.00053 -0.00007 -0.00039
Ge3 -0.00018 0.00090 0.00381
Ge4 -0.00181 0.00083 -0.00152
Ge5 0.00039 0.00174 -0.00079
Ge6 0.00056 -0.07786 0.06935
Br1 -0.00049 0.00026 0.00124
Br2 -0.00086 -0.00022 0.00120
Br3 -0.00084 0.00010 0.00100
Br4 -0.00063 -0.00026 0.00149
Br5 0.00072 -0.00034 -0.00001
Br6 0.00007 -0.00034 0.00019
Br7 0.00074 -0.00014 0.00103
Br8 0.00050 0.00035 -0.00017
Br9 -0.00081 -0.00082 -0.00025
Br10 0.00050 -0.00029 -0.00036
Br11 -0.00067 0.00035 0.00173
Br12 -0.00039 -0.00018 0.00101
Br13 0.00494 -0.00565 0.00516
Br14 -0.00544 -0.00795 0.00792
Br15 -0.00005 -0.00076 -0.00167
Br16 -0.00003 -0.00089 -0.00160
Br17 0.00035 0.00047 -0.00027
Br18 0.00046 -0.00045 -0.00126
Br19 0.00094 -0.00016 -0.00005
Br20 0.00081 0.00001 -0.00004
Br21 0.00072 0.00037 -0.00030
Br22 0.00006 0.00031 0.00005
Br23 0.00038 -0.00068 -0.00031
Br24 0.00081 -0.00031 -0.00024
Br25 -0.00050 0.00072 0.00037
Br26 0.00028 0.00018 -0.00050
Br27 -0.00054 -0.00016 0.00217
Br28 -0.00264 0.00174 0.00487
Br29 -0.00054 0.00065 -0.00003
Br30 0.00032 0.00043 0.00005
Br31 0.00081 -0.00077 -0.00416
Br32 0.00325 0.08924 -0.08323
Ba1 -0.00029 -0.00061 -0.00086
Ba2 0.00014 0.00023 -0.00079
Ba3 0.00001 0.00068 -0.00110
Ba4 0.00017 -0.00011 -0.00082

Br32 moved by 0.00233 0.00138 -0.01475
Ge1 -0.00185 0.00108 0.00140
Ge2 -0.00087 0.00151 0.00108
Ge3 -0.00010 -0.00281 -0.00070
Ge4 -0.00196 0.00048 0.00007
Ge5 0.00024 -0.00158 0.00150
Ge6 -0.00082 0.08071 -0.06792
Br1 -0.00053 0.00019 0.00002
Br2 -0.00092 -0.00013 0.00044
Br3 -0.00091 0.00005 0.00026
Br4 -0.00066 -0.00015 0.00027
Br5 0.00067 -0.00024 -0.00036
Br6 0.00020 -0.00025 -0.00040
Br7 0.00079 -0.00066 -0.00157
Br8 0.00051 0.00040 -0.00101
Br9 -0.00083 -0.00064 -0.00018
Br10 0.00056 0.00000 -0.00074
Br11 0.00046 -0.00187 0.00061
Br12 0.00015 -0.00038 0.00140
Br13 -0.00482 0.00724 -0.00452
Br14 0.00499 0.00912 -0.00662
Br15 0.00047 0.00108 0.00009
Br16 0.00002 -0.00036 -0.00119
Br17 0.00034 0.00051 -0.00143
Br18 0.00034 -0.00057 -0.00257
Br19 0.00090 -0.00011 -0.00081
Br20 0.00073 -0.00007 -0.00082
Br21 0.00067 0.00014 -0.00063
Br22 0.00021 0.00010 -0.00058
Br23 0.00043 -0.00085 -0.00004
Br24 0.00095 0.00018 -0.00031
Br25 -0.00075 0.00035 -0.00045
Br26 0.00054 0.00019 -0.00101
Br27 0.00023 0.00143 0.00066
Br28 0.00250 -0.00062 -0.00274
Br29 0.00113 -0.00006 0.00008
Br30 -0.00109 0.00012 0.00044
Br31 -0.00012 -0.00078 0.00168
Br32 -0.00214 -0.09295 0.08229
Ba1 -0.00021 -0.00035 0.00113
Ba2 0.00023 -0.00003 0.00121
Ba3 0.00009 0.00039 0.00087
Ba4 0.00024 0.00021 0.00112

Ba1 moved by 0.01500 0.00000 0.00000
Ge1 -0.00674 0.00079 -0.00119
Ge2 -0.00103 0.00070 0.00036
Ge3 -0.00011 -0.00095 0.00175
Ge4 -0.00058 0.00084 -0.00058
Ge5 0.00111 0.00006 0.00068
Ge6 0.00004 -0.00059 0.00163
Br1 0.00351 -0.00847 -0.00205
Br2 0.00382 0.00216 -0.00217
Br3 0.00422 -0.00223 0.00647
Br4 0.00961 0.00005 0.00597
Br5 -0.00045 -0.00053 -0.00119
Br6 0.00007 -0.00049 -0.00037
Br7 0.00126 -0.00085 -0.00066
Br8 0.00101 0.00091 -0.00120
Br9 -0.00137 -0.00054 -0.00066
Br10 0.00042 -0.00023 -0.00050
Br11 -0.00004 -0.00084 0.00108
Br12 -0.00001 -0.00020 0.00113
Br13 0.00010 0.00074 0.00037
Br14 -0.00031 0.00047 0.00075
Br15 0.00022 0.00013 -0.00083
Br16 -0.00001 -0.00060 -0.00144
Br17 0.00314 0.00059 -0.00203
Br18 -0.00129 0.00012 -0.00268
Br19 0.00437 -0.00426 0.00056
Br20 0.01236 0.01088 -0.00150
Br21 0.00289 -0.00057 0.00227
Br22 0.00252 -0.00051 0.00204
Br23 0.00030 -0.00052 0.00009
Br24 0.00075 -0.00031 -0.00003
Br25 -0.00014 0.00061 0.00037
Br26 0.00063 0.00011 -0.00085
Br27 -0.00025 0.00063 0.00137
Br28 -0.00005 0.00050 0.00103
Br29 0.00027 0.00030 -0.00007
Br30 -0.00037 0.00028 0.00018
Br31 0.00035 -0.00078 -0.00129
Br32 0.00038 0.00036 -0.00137
Ba1 -0.05806 0.00157 -0.00124
Ba2 -0.00686 0.00007 0.00232
Ba3 0.00950 0.00324 -0.00146
Ba4 0.01485 -0.00267 -0.00506

Ba1 moved by -0.01500 0.00000 0.00000
Ge1 0.00321 -0.00025 0.00066
Ge2 0.00068 0.00073 0.00033
Ge3 -0.00018 -0.00095 0.00132
Ge4 -0.00319 0.00048 -0.00085
Ge5 -0.00047 0.00008 0.00002
Ge6 0.00000 -0.00057 0.00138
Br1 -0.00452 0.00903 0.00331
Br2 -0.00544 -0.00235 0.00366
Br3 -0.00634 0.00257 -0.00556
Br4 -0.00990 -0.00033 -0.00389
Br5 0.00184 -0.00006 0.00081
Br6 0.00021 -0.00010 0.00015
Br7 0.00025 0.00004 0.00012
Br8 -0.00001 -0.00017 0.00001
Br9 -0.00027 -0.00092 0.00024
Br10 0.00063 -0.00006 -0.00059
Br11 -0.00016 -0.00068 0.00125
Br12 -0.00022 -0.00035 0.00129
Br13 0.00017 0.00073 0.00036
Br14 -0.00034 0.00047 0.00077
Br15 0.00022 0.00020 -0.00074
Br16 0.00001 -0.00066 -0.00134
Br17 -0.00246 0.00038 0.00036
Br18 0.00210 -0.00112 -0.00115
Br19 -0.00241 0.00378 -0.00141
Br20 -0.01144 -0.01161 0.00062
Br21 -0.00151 0.00107 -0.00321
Br22 -0.00229 0.00091 -0.00253
Br23 0.00051 -0.00102 -0.00045
Br24 0.00100 0.00018 -0.00053
Br25 -0.00112 0.00045 -0.00046
Br26 0.00018 0.00026 -0.00067
Br27 -0.00004 0.00067 0.00143
Br28 0.00001 0.00055 0.00100
Br29 0.00032 0.00030 0.00015
Br30 -0.00040 0.00028 0.00031
Br31 0.00034 -0.00072 -0.00121
Br32 0.00039 0.00029 -0.00129
Ba1 0.05720 -0.00224 0.00176
Ba2 0.00727 0.00014 -0.00188
Ba3 -0.00939 -0.00211 0.00122
Ba4 -0.01442 0.00270 0.00521

Ba1 moved by 0.00000 0.01500 0.00000
Ge1 -0.00072 0.00020 -0.00133
Ge2 -0.00036 0.00071 0.00028
Ge3 -0.00016 -0.00095 0.00201
Ge4 -0.00195 0.00009 0.00015
Ge5 0.00013 0.00034 0.00077
Ge6 0.00001 -0.00056 0.00208
Br1 -0.00742 0.02409 0.01110
Br2 0.00133 0.00449 -0.00285
Br3 -0.00306 0.00496 -0.00263
Br4 0.00058 0.00273 0.00144
Br5 0.00182 0.00052 0.00091
Br6 -0.00063 0.00042 0.00070
Br7 0.00056 -0.00009 0.00008
Br8 0.00043 0.00033 -0.00057
Br9 -0.00015 -0.00108 0.00033
Br10 0.00008 -0.00051 -0.00021
Br11 -0.00009 -0.00082 0.00109
Br12 -0.00010 -0.00030 0.00124
Br13 0.00007 0.00072 0.00018
Br14 -0.00026 0.00047 0.00057
Br15 0.00023 0.00006 -0.00091
Br16 -0.00001 -0.00053 -0.00153
Br17 0.00036 0.00315 0.00130
Br18 0.00024 -0.00194 -0.00290
Br19 -0.00157 0.00488 -0.00164
Br20 0.01208 0.01037 -0.00154
Br21 0.00083 0.00026 0.00001
Br22 -0.00119 0.00027 -0.00073
Br23 0.00041 -0.00153 -0.00108
Br24 0.00087 0.00051 -0.00080
Br25 -0.00033 0.00062 0.00019
Br26 0.00030 0.00025 -0.00066
Br27 -0.00011 0.00033 0.00112
Br28 -0.00002 0.00099 0.00052
Br29 0.00022 0.00030 -0.00004
Br30 -0.00031 0.00027 0.00016
Br31 0.00036 -0.00085 -0.00139
Br32 0.00037 0.00042 -0.00145
Ba1 0.00205 -0.07143 -0.00586
Ba2 0.00020 0.01601 -0.00061
Ba3 -0.00261 0.00917 -0.00062
Ba4 -0.00249 -0.00734 0.00316

Ba1 moved by 0.00000 -0.01500 0.00000
Ge1 -0.00284 0.00033 0.00078
Ge2 0.00001 0.00073 0.00041
Ge3 -0.00013 -0.00095 0.00105
Ge4 -0.00180 0.00122 -0.00155
Ge5 0.00051 -0.00020 -0.00007
Ge6 0.00002 -0.00059 0.00093
Br1 0.00584 -0.02222 -0.00929
Br2 -0.00295 -0.00463 0.00430
Br3 0.00121 -0.00476 0.00381
Br4 -0.00184 -0.00313 0.00029
Br5 -0.00043 -0.00110 -0.00128
Br6 0.00090 -0.00099 -0.00092
Br7 0.00096 -0.00071 -0.00061
Br8 0.00058 0.00040 -0.00060
Br9 -0.00149 -0.00038 -0.00075
Br10 0.00097 0.00022 -0.00089
Br11 -0.00012 -0.00070 0.00124
Br12 -0.00013 -0.00025 0.00118
Br13 0.00019 0.00074 0.00054
Br14 -0.00039 0.00047 0.00094
Br15 0.00020 0.00027 -0.00066
Br16 0.00001 -0.00073 -0.00125
Br17 0.00034 -0.00225 -0.00312
Br18 0.00058 0.00092 -0.00093
Br19 0.00377 -0.00575 0.00078
Br20 -0.01116 -0.01090 0.00069
Br21 0.00055 0.00025 -0.00094
Br22 0.00144 0.00016 0.00020
Br23 0.00039 -0.00002 0.00071
Br24 0.00088 -0.00063 0.00023
Br25 -0.00093 0.00044 -0.00028
Br26 0.00052 0.00013 -0.00086
Br27 -0.00018 0.00097 0.00168
Br28 -0.00002 0.00006 0.00151
Br29 0.00037 0.00030 0.00012
Br30 -0.00047 0.00028 0.00034
Br31 0.00033 -0.00065 -0.00111
Br32 0.00040 0.00023 -0.00120
Ba1 -0.00178 0.06990 0.00614
Ba2 0.00014 -0.01581 0.00087
Ba3 0.00271 -0.00815 0.00038
Ba4 0.00286 0.00751 -0.00284

Ba1 moved by -0.00233 -0.00138 0.01475
Ge1 -0.00693 0.00011 0.00840
Ge2 0.00010 0.00090 0.00347
Ge3 -0.00010 -0.00097 0.00523
Ge4 -0.00102 0.00052 -0.00025
Ge5 0.00025 0.00029 0.00394
Ge6 0.00003 -0.00056 0.00510
Br1 -0.00274 0.00805 0.00868
Br2 -0.00504 -0.00462 0.01058
Br3 0.00387 -0.00285 0.00990
Br4 0.00098 -0.00105 0.00720
Br5 0.00003 -0.00020 -0.00042
Br6 0.00015 -0.00030 0.00029
Br7 0.00130 -0.00150 -0.00188
Br8 0.00112 0.00148 -0.00213
Br9 -0.00054 -0.00105 -0.00018
Br10 0.00049 -0.00053 -0.00081
Br11 -0.00005 -0.00130 0.00046
Br12 -0.00026 0.00026 0.00045
Br13 -0.00046 0.00070 -0.00044
Br14 0.00024 0.00048 -0.00007
Br15 0.00030 -0.00055 -0.00168
Br16 -0.00010 0.00008 -0.00233
Br17 -0.00062 0.00280 0.01135
Br18 0.00065 -0.00017 -0.00060
Br19 0.00122 -0.00055 0.00337
Br20 -0.00221 -0.00374 0.00322
Br21 0.00097 0.00068 -0.00342
Br22 0.00634 -0.00049 0.00257
Br23 0.00028 -0.00048 -0.00022
Br24 0.00080 -0.00027 -0.00035
Br25 -0.00115 0.00033 -0.00093
Br26 0.00074 0.00012 -0.00158
Br27 -0.00007 -0.00042 0.00019
Br28 -0.00013 0.00168 -0.00031
Br29 -0.00024 0.00030 -0.00097
Br30 0.00013 0.00028 -0.00070
Br31 0.00045 -0.00147 -0.00220
Br32 0.00028 0.00106 -0.00225
Ba1 0.00689 -0.00030 -0.04410
Ba2 0.00334 -0.00066 -0.00496
Ba3 -0.00248 -0.00019 -0.00792
Ba4 -0.00683 0.00409 -0.00368

Ba1 moved by 0.00233 0.00138 -0.01475
Ge1 0.00331 0.00042 -0.00883
Ge2 -0.00045 0.00053 -0.00277
Ge3 -0.00019 -0.00094 -0.00215
Ge4 -0.00273 0.00079 -0.00120
Ge5 0.00039 -0.00015 -0.00323
Ge6 0.00000 -0.00060 -0.00208
Br1 0.00170 -0.00753 -0.00751
Br2 0.00357 0.00461 -0.00926
Br3 -0.00588 0.00313 -0.00880
Br4 -0.00231 0.00064 -0.00547
Br5 0.00135 -0.00038 0.00005
Br6 0.00012 -0.00029 -0.00050
Br7 0.00023 0.00069 0.00134
Br8 -0.00011 -0.00074 0.00094
Br9 -0.00109 -0.00041 -0.00026
Br10 0.00055 0.00024 -0.00028
Br11 -0.00016 -0.00023 0.00186
Br12 0.00003 -0.00080 0.00196
Br13 0.00072 0.00077 0.00116
Br14 -0.00089 0.00046 0.00158
Br15 0.00013 0.00087 0.00011
Br16 0.00010 -0.00134 -0.00045
Br17 0.00142 -0.00218 -0.01385
Br18 0.00016 -0.00084 -0.00325
Br19 0.00059 0.00032 -0.00426
Br20 0.00378 0.00370 -0.00416
Br21 0.00042 -0.00017 0.00245
Br22 -0.00590 0.00085 -0.00271
Br23 0.00052 -0.00105 -0.00013
Br24 0.00095 0.00013 -0.00020
Br25 -0.00011 0.00074 0.00084
Br26 0.00008 0.00026 0.00006
Br27 -0.00022 0.00171 0.00261
Br28 0.00009 -0.00063 0.00234
Br29 0.00083 0.00030 0.00104
Br30 -0.00091 0.00028 0.00119
Br31 0.00024 -0.00003 -0.00030
Br32 0.00048 -0.00040 -0.00041
Ba1 -0.00772 -0.00086 0.04532
Ba2 -0.00299 0.00088 0.00546
Ba3 0.00259 0.00127 0.00771
Ba4 0.00731 -0.00402 0.00405

Ba2 moved by 0.01500 0.00000 0.00000
Ge1 -0.00265 0.00028 -0.00024
Ge2 -0.00516 0.00010 -0.00057
Ge3 -0.00014 -0.00090 0.00171
Ge4 -0.00109 0.00067 -0.00038
Ge5 0.00160 -0.00011 0.00049
Ge6 0.00002 -0.00058 0.00166
Br1 0.00231 0.00011 -0.00057
Br2 0.01135 -0.01177 -0.00025
Br3 0.00249 0.00406 0.00160
Br4 -0.00234 -0.00082 0.00010
Br5 0.00014 -0.00048 -0.00065
Br6 0.00003 -0.00021 -0.00008
Br7 0.00088 -0.00046 -0.00035
Br8 0.00056 0.00044 -0.00068
Br9 -0.00196 -0.00049 -0.00120
Br10 0.00048 0.00005 -0.00082
Br11 0.00045 -0.00134 0.00054
Br12 0.00036 0.00023 0.00081
Br13 0.00010 0.00073 0.00033
Br14 -0.00031 0.00047 0.00072
Br15 0.00021 0.00012 -0.00085
Br16 -0.00002 -0.00062 -0.00142
Br17 0.00432 0.00926 -0.00351
Br18 0.00960 -0.00064 0.00286
Br19 0.00636 0.00234 0.00573
Br20 0.00534 -0.00224 -0.00330
Br21 0.00118 0.00018 -0.00006
Br22 0.00035 0.00027 -0.00037
Br23 0.00038 -0.00074 -0.00016
Br24 0.00077 -0.00006 -0.00031
Br25 0.00161 0.00137 0.00273
Br26 0.00281 0.00097 0.00144
Br27 -0.00029 0.00091 0.00165
Br28 -0.00010 0.00025 0.00129
Br29 0.00027 0.00030 -0.00001
Br30 -0.00036 0.00027 0.00020
Br31 0.00035 -0.00079 -0.00127
Br32 0.00038 0.00036 -0.00137
Ba1 -0.00733 -0.00045 0.00223
Ba2 -0.05728 -0.00165 -0.00133
Ba3 0.01470 0.00317 -0.00516
Ba4 0.00964 -0.00259 -0.00118

Ba2 moved by -0.01500 0.00000 0.00000
Ge1 -0.00095 0.00026 -0.00027
Ge2 0.00475 0.00134 0.00127
Ge3 -0.00015 -0.00100 0.00135
Ge4 -0.00267 0.00064 -0.00106
Ge5 -0.00096 0.00025 0.00020
Ge6 0.00002 -0.00058 0.00135
Br1 -0.00332 0.00034 0.00179
Br2 -0.01251 0.01074 0.00190
Br3 -0.00436 -0.00411 -0.00035
Br4 0.00105 0.00043 0.00164
Br5 0.00124 -0.00011 0.00028
Br6 0.00025 -0.00038 -0.00014
Br7 0.00065 -0.00035 -0.00019
Br8 0.00045 0.00030 -0.00051
Br9 0.00032 -0.00097 0.00079
Br10 0.00057 -0.00034 -0.00027
Br11 -0.00066 -0.00019 0.00179
Br12 -0.00058 -0.00078 0.00160
Br13 0.00016 0.00073 0.00040
Br14 -0.00035 0.00047 0.00079
Br15 0.00022 0.00020 -0.00072
Br16 0.00002 -0.00064 -0.00136
Br17 -0.00365 -0.00818 0.00180
Br18 -0.00979 -0.00025 -0.00703
Br19 -0.00415 -0.00243 -0.00625
Br20 -0.00396 0.00234 0.00259
Br21 0.00021 0.00033 -0.00087
Br22 -0.00008 0.00014 -0.00018
Br23 0.00043 -0.00080 -0.00020
Br24 0.00098 -0.00007 -0.00026
Br25 -0.00286 -0.00030 -0.00281
Br26 -0.00195 -0.00061 -0.00301
Br27 0.00000 0.00039 0.00115
Br28 0.00006 0.00080 0.00074
Br29 0.00032 0.00031 0.00008
Br30 -0.00042 0.00028 0.00030
Br31 0.00033 -0.00071 -0.00123
Br32 0.00038 0.00029 -0.00128
Ba1 0.00680 -0.00050 -0.00197
Ba2 0.05803 0.00214 0.00152
Ba3 -0.01463 -0.00218 0.00509
Ba4 -0.00924 0.00275 0.00150

Ba2 moved by 0.00000 0.01500 0.00000
Ge1 -0.00159 0.00026 -0.00019
Ge2 -0.00142 0.00060 0.00146
Ge3 -0.00014 -0.00093 0.00105
Ge4 -0.00172 0.00094 -0.00113
Ge5 0.00044 -0.00048 -0.00053
Ge6 0.00002 -0.00058 0.00096
Br1 -0.00052 0.00288 -0.00149
Br2 -0.01221 0.01023 0.00196
Br3 0.00167 0.00517 0.00182
Br4 -0.00048 -0.00163 0.00186
Br5 0.00004 -0.00063 -0.00074
Br6 0.00057 -0.00068 -0.00042
Br7 0.00074 -0.00043 -0.00029
Br8 0.00049 0.00033 -0.00052
Br9 -0.00197 0.00011 -0.00128
Br10 0.00131 0.00054 -0.00140
Br11 0.00000 -0.00082 0.00111
Br12 0.00010 0.00009 0.00084
Br13 0.00020 0.00074 0.00051
Br14 -0.00040 0.00047 0.00091
Br15 0.00019 0.00026 -0.00068
Br16 0.00000 -0.00073 -0.00124
Br17 0.00722 0.02441 -0.01132
Br18 -0.00081 0.00242 -0.00249
Br19 0.00309 0.00475 0.00282
Br20 -0.00147 0.00466 0.00326
Br21 0.00039 0.00034 -0.00069
Br22 0.00023 0.00025 -0.00037
Br23 0.00037 -0.00036 0.00030
Br24 0.00088 -0.00034 -0.00001
Br25 -0.00076 0.00054 -0.00051
Br26 0.00186 0.00029 -0.00025
Br27 -0.00020 0.00131 0.00194
Br28 0.00001 -0.00034 0.00195
Br29 0.00038 0.00030 0.00015
Br30 -0.00046 0.00028 0.00035
Br31 0.00033 -0.00066 -0.00109
Br32 0.00041 0.00023 -0.00121
Ba1 -0.00027 0.01544 0.00093
Ba2 -0.00209 -0.07101 0.00616
Ba3 0.00273 -0.00688 -0.00311
Ba4 0.00286 0.00868 0.00065

Ba2 moved by 0.00000 -0.01500 0.00000
Ge1 -0.00201 0.00028 -0.00032
Ge2 0.00103 0.00083 -0.00074
Ge3 -0.00015 -0.00097 0.00202
Ge4 -0.00204 0.00038 -0.00031
Ge5 0.00018 0.00061 0.00120
Ge6 0.00002 -0.00057 0.00205
Br1 -0.00052 -0.00250 0.00286
Br2 0.01105 -0.01105 -0.00032
Br3 -0.00378 -0.00561 -0.00056
Br4 -0.00081 0.00123 -0.00012
Br5 0.00135 0.00004 0.00037
Br6 -0.00029 0.00009 0.00020
Br7 0.00079 -0.00037 -0.00025
Br8 0.00052 0.00042 -0.00067
Br9 0.00033 -0.00156 0.00085
Br10 -0.00026 -0.00082 0.00032
Br11 -0.00020 -0.00072 0.00120
Br12 -0.00033 -0.00062 0.00157
Br13 0.00006 0.00072 0.00022
Br14 -0.00025 0.00047 0.00060
Br15 0.00024 0.00006 -0.00089
Br16 0.00000 -0.00053 -0.00154
Br17 -0.00597 -0.02202 0.00905
Br18 0.00159 -0.00344 -0.00134
Br19 -0.00114 -0.00497 -0.00360
Br20 0.00285 -0.00451 -0.00393
Br21 0.00100 0.00016 -0.00024
Br22 0.00003 0.00016 -0.00017
Br23 0.00043 -0.00118 -0.00066
Br24 0.00087 0.00021 -0.00055
Br25 -0.00050 0.00053 0.00043
Br26 -0.00102 0.00010 -0.00128
Br27 -0.00009 0.00000 0.00087
Br28 -0.00005 0.00138 0.00009
Br29 0.00021 0.00030 -0.00008
Br30 -0.00032 0.00028 0.00014
Br31 0.00036 -0.00084 -0.00141
Br32 0.00036 0.00043 -0.00145
Ba1 -0.00020 -0.01639 -0.00047
Ba2 0.00171 0.07063 -0.00572
Ba3 -0.00260 0.00801 0.00288
Ba4 -0.00246 -0.00863 -0.00032

Ba2 moved by -0.00233 -0.00138 0.01475
Ge1 -0.00156 0.00010 0.00284
Ge2 -0.00501 0.00078 0.00872
Ge3 -0.00015 -0.00095 0.00523
Ge4 -0.00198 0.00038 0.00296
Ge5 0.00111 0.00030 0.00099
Ge6 0.00001 -0.00052 0.00526
Br1 -0.00162 -0.00290 0.01404
Br2 -0.00180 0.00163 0.00434
Br3 -0.00105 -0.00049 0.00422
Br4 -0.00042 -0.00027 0.00202
Br5 0.00108 0.00007 -0.00004
Br6 0.00007 0.00017 -0.00036
Br7 0.00071 -0.00079 -0.00102
Br8 0.00048 0.00078 -0.00129
Br9 -0.00125 -0.00097 -0.00024
Br10 0.00041 -0.00026 0.00001
Br11 0.00061 -0.00206 -0.00042
Br12 0.00025 0.00099 -0.00035
Br13 -0.00043 0.00068 -0.00060
Br14 0.00022 0.00048 -0.00019
Br15 0.00029 -0.00056 -0.00175
Br16 -0.00012 0.00011 -0.00233
Br17 -0.00304 -0.01144 0.00912
Br18 0.00233 -0.00021 0.00452
Br19 0.00548 0.00201 0.00838
Br20 -0.00327 0.00391 0.00894
Br21 0.00022 0.00043 -0.00131
Br22 0.00045 0.00028 -0.00108
Br23 0.00041 -0.00181 -0.00157
Br24 0.00083 0.00086 -0.00155
Br25 -0.00036 0.00011 -0.00287
Br26 0.00610 0.00098 0.00149
Br27 -0.00016 0.00067 0.00126
Br28 -0.00019 0.00047 0.00081
Br29 -0.00025 0.00031 -0.00084
Br30 0.00018 0.00028 -0.00066
Br31 0.00047 -0.00152 -0.00217
Br32 0.00031 0.00104 -0.00227
Ba1 0.00293 -0.00269 -0.00524
Ba2 0.00808 0.01260 -0.04582
Ba3 -0.00757 -0.00216 -0.00346
Ba4 -0.00282 -0.00082 -0.00775

Ba2 moved by 0.00233 0.00138 -0.01475
Ge1 -0.00203 0.00044 -0.00337
Ge2 0.00467 0.00064 -0.00811
Ge3 -0.00014 -0.00095 -0.00217
Ge4 -0.00178 0.00093 -0.00440
Ge5 -0.00049 -0.00016 -0.00026
Ge6 0.00003 -0.00064 -0.00225
Br1 0.00047 0.00296 -0.01185
Br2 -0.00006 -0.00191 -0.00265
Br3 -0.00068 0.00066 -0.00295
Br4 -0.00086 -0.00013 -0.00025
Br5 0.00031 -0.00065 -0.00033
Br6 0.00021 -0.00075 0.00015
Br7 0.00081 -0.00001 0.00049
Br8 0.00053 -0.00004 0.00011
Br9 -0.00039 -0.00048 -0.00018
Br10 0.00065 -0.00002 -0.00111
Br11 -0.00083 0.00054 0.00275
Br12 -0.00048 -0.00154 0.00277
Br13 0.00069 0.00078 0.00133
Br14 -0.00087 0.00046 0.00171
Br15 0.00014 0.00089 0.00018
Br16 0.00012 -0.00137 -0.00045
Br17 0.00382 0.01273 -0.01080
Br18 -0.00149 -0.00082 -0.00835
Br19 -0.00345 -0.00218 -0.00914
Br20 0.00458 -0.00371 -0.00958
Br21 0.00117 0.00008 0.00038
Br22 -0.00018 0.00013 0.00054
Br23 0.00039 0.00027 0.00121
Br24 0.00092 -0.00099 0.00099
Br25 -0.00091 0.00096 0.00282
Br26 -0.00543 -0.00067 -0.00338
Br27 -0.00013 0.00062 0.00153
Br28 0.00015 0.00059 0.00121
Br29 0.00084 0.00029 0.00091
Br30 -0.00096 0.00028 0.00115
Br31 0.00022 0.00001 -0.00033
Br32 0.00045 -0.00039 -0.00038
Ba1 -0.00340 0.00170 0.00545
Ba2 -0.00740 -0.01265 0.04538
Ba3 0.00757 0.00320 0.00317
Ba4 0.00322 0.00093 0.00806

Ba3 moved by 0.01500 0.00000 0.00000
Ge1 -0.00049 0.00008 -0.00013
Ge2 0.00062 0.00074 0.00069
Ge3 -0.00013 -0.00095 0.00165
Ge4 -0.00682 0.00015 -0.00165
Ge5 -0.00052 0.00007 0.00037
Ge6 0.00006 -0.00057 0.00171
Br1 0.00958 -0.00001 0.00567
Br2 0.00418 0.00212 0.00664
Br3 0.00392 -0.00237 -0.00246
Br4 0.00337 0.00849 -0.00181
Br5 0.00288 0.00053 0.00255
Br6 0.00252 0.00040 0.00221
Br7 0.00064 -0.00016 -0.00002
Br8 0.00040 0.00012 -0.00032
Br9 -0.00033 -0.00080 0.00019
Br10 0.00073 -0.00008 -0.00065
Br11 -0.00013 -0.00073 0.00118
Br12 -0.00022 -0.00027 0.00119
Br13 0.00011 0.00072 0.00026
Br14 -0.00031 0.00047 0.00070
Br15 0.00022 0.00013 -0.00082
Br16 -0.00001 -0.00059 -0.00143
Br17 -0.00135 -0.00014 -0.00162
Br18 0.00323 -0.00062 -0.00308
Br19 0.01256 -0.01108 -0.00150
Br20 0.00425 0.00415 0.00056
Br21 -0.00045 0.00049 -0.00147
Br22 0.00006 0.00040 -0.00053
Br23 0.00091 -0.00131 -0.00078
Br24 0.00138 0.00038 -0.00068
Br25 -0.00119 0.00034 -0.00051
Br26 0.00029 0.00029 -0.00074
Br27 -0.00002 0.00059 0.00133
Br28 0.00002 0.00060 0.00093
Br29 0.00026 0.00030 0.00004
Br30 -0.00038 0.00028 0.00024
Br31 0.00034 -0.00078 -0.00130
Br32 0.00037 0.00036 -0.00137
Ba1 0.00921 -0.00317 -0.00120
Ba2 0.01487 0.00280 -0.00499
Ba3 -0.05776 -0.00141 -0.00132
Ba4 -0.00686 0.00007 0.00227

Ba3 moved by -0.01500 0.00000 0.00000
Ge1 -0.00310 0.00045 -0.00038
Ge2 -0.00097 0.00069 0.00000
Ge3 -0.00016 -0.00095 0.00142
Ge4 0.00312 0.00116 0.00021
Ge5 0.00116 0.00007 0.00034
Ge6 -0.00002 -0.00059 0.00129
Br1 -0.00962 0.00033 -0.00410
Br2 -0.00633 -0.00266 -0.00534
Br3 -0.00551 0.00236 0.00357
Br4 -0.00464 -0.00900 0.00357
Br5 -0.00151 -0.00111 -0.00293
Br6 -0.00228 -0.00098 -0.00237
Br7 0.00089 -0.00065 -0.00052
Br8 0.00061 0.00062 -0.00086
Br9 -0.00131 -0.00065 -0.00062
Br10 0.00032 -0.00020 -0.00045
Br11 -0.00008 -0.00080 0.00114
Br12 -0.00001 -0.00028 0.00123
Br13 0.00015 0.00074 0.00047
Br14 -0.00034 0.00047 0.00082
Br15 0.00021 0.00019 -0.00075
Br16 0.00001 -0.00066 -0.00135
Br17 0.00204 0.00110 -0.00007
Br18 -0.00243 -0.00039 -0.00073
Br19 -0.01134 0.01149 0.00063
Br20 -0.00260 -0.00401 -0.00141
Br21 0.00183 0.00003 0.00053
Br22 0.00021 0.00002 -0.00002
Br23 -0.00011 -0.00023 0.00042
Br24 0.00037 -0.00051 0.00011
Br25 -0.00007 0.00073 0.00043
Br26 0.00053 0.00009 -0.00077
Br27 -0.00027 0.00070 0.00147
Br28 -0.00007 0.00044 0.00110
Br29 0.00033 0.00031 0.00003
Br30 -0.00040 0.00028 0.00025
Br31 0.00034 -0.00072 -0.00121
Br32 0.00039 0.00030 -0.00129
Ba1 -0.00969 0.00215 0.00147
Ba2 -0.01446 -0.00253 0.00527
Ba3 0.05750 0.00218 0.00134
Ba4 0.00730 0.00001 -0.00194

Ba3 moved by 0.00000 0.01500 0.00000
Ge1 -0.00172 -0.00029 -0.00108
Ge2 -0.00005 0.00100 -0.00006
Ge3 -0.00014 -0.00096 0.00097
Ge4 -0.00290 0.00060 0.00033
Ge5 0.00056 0.00007 0.00040
Ge6 0.00003 -0.00057 0.00102
Br1 -0.00169 0.00316 0.00004
Br2 0.00117 0.00467 0.00399
Br3 -0.00303 0.00464 0.00421
Br4 0.00570 0.02224 -0.00907
Br5 0.00054 -0.00029 -0.00066
Br6 0.00142 -0.00025 0.00034
Br7 0.00077 0.00016 0.00024
Br8 0.00048 -0.00037 0.00030
Br9 -0.00114 -0.00063 -0.00044
Br10 0.00062 -0.00010 -0.00065
Br11 -0.00016 -0.00031 0.00165
Br12 -0.00007 -0.00058 0.00147
Br13 0.00021 0.00073 0.00045
Br14 -0.00041 0.00046 0.00085
Br15 0.00021 0.00026 -0.00066
Br16 0.00002 -0.00073 -0.00127
Br17 0.00051 -0.00095 0.00015
Br18 0.00043 0.00222 -0.00411
Br19 -0.01104 0.01076 0.00069
Br20 0.00366 0.00565 0.00078
Br21 -0.00043 0.00106 -0.00156
Br22 0.00090 0.00091 -0.00108
Br23 0.00047 -0.00080 -0.00019
Br24 0.00108 0.00024 -0.00062
Br25 -0.00129 0.00020 -0.00061
Br26 0.00085 -0.00022 -0.00104
Br27 -0.00019 0.00063 0.00138
Br28 -0.00003 0.00046 0.00109
Br29 0.00035 0.00030 0.00022
Br30 -0.00046 0.00028 0.00043
Br31 0.00032 -0.00065 -0.00112
Br32 0.00039 0.00023 -0.00119
Ba1 0.00243 0.00820 0.00063
Ba2 0.00284 -0.00738 -0.00277
Ba3 -0.00137 -0.07003 0.00579
Ba4 0.00015 0.01600 0.00076

Ba3 moved by 0.00000 -0.01500 0.00000
Ge1 -0.00186 0.00084 0.00060
Ge2 -0.00030 0.00043 0.00075
Ge3 -0.00015 -0.00095 0.00209
Ge4 -0.00083 0.00072 -0.00179
Ge5 0.00008 0.00007 0.00031
Ge6 0.00001 -0.00058 0.00198
Br1 0.00069 -0.00271 0.00119
Br2 -0.00306 -0.00507 -0.00243
Br3 0.00145 -0.00470 -0.00315
Br4 -0.00755 -0.02406 0.01139
Br5 0.00084 -0.00030 0.00029
Br6 -0.00117 -0.00035 -0.00055
Br7 0.00075 -0.00097 -0.00078
Br8 0.00052 0.00113 -0.00149
Br9 -0.00050 -0.00083 0.00001
Br10 0.00043 -0.00018 -0.00045
Br11 -0.00004 -0.00122 0.00067
Br12 -0.00016 0.00004 0.00094
Br13 0.00005 0.00073 0.00028
Br14 -0.00025 0.00048 0.00067
Br15 0.00022 0.00006 -0.00091
Br16 -0.00002 -0.00053 -0.00151
Br17 0.00018 0.00191 -0.00184
Br18 0.00040 -0.00316 0.00015
Br19 0.01226 -0.01055 -0.00155
Br20 -0.00176 -0.00511 -0.00164
Br21 0.00181 -0.00056 0.00063
Br22 -0.00063 -0.00051 0.00053
Br23 0.00033 -0.00073 -0.00016
Br24 0.00068 -0.00038 0.00006
Br25 0.00003 0.00087 0.00052
Br26 -0.00003 0.00060 -0.00047
Br27 -0.00011 0.00067 0.00143
Br28 -0.00002 0.00059 0.00094
Br29 0.00024 0.00031 -0.00014
Br30 -0.00032 0.00028 0.00006
Br31 0.00036 -0.00085 -0.00138
Br32 0.00037 0.00043 -0.00147
Ba1 -0.00293 -0.00912 -0.00036
Ba2 -0.00250 0.00751 0.00322
Ba3 0.00223 0.07166 -0.00602
Ba4 0.00023 -0.01590 -0.00063

Ba3 moved by -0.00233 -0.00138 0.01475
Ge1 -0.00095 0.00051 0.00037
Ge2 -0.00026 0.00045 0.00402
Ge3 -0.00012 -0.00095 0.00522
Ge4 -0.00682 0.00084 0.00773
Ge5 0.00055 -0.00012 0.00346
Ge6 0.00006 -0.00059 0.00529
Br1 0.00133 0.00054 0.00706
Br2 0.00347 0.00187 0.00955
Br3 -0.00477 0.00386 0.00985
Br4 -0.00413 -0.01244 0.01086
Br5 0.00100 -0.00072 -0.00305
Br6 0.00609 0.00037 0.00263
Br7 0.00069 -0.00031 -0.00044
Br8 0.00039 0.00023 -0.00080
Br9 -0.00129 -0.00056 -0.00105
Br10 0.00082 -0.00006 -0.00135
Br11 0.00003 -0.00200 -0.00027
Br12 -0.00030 0.00084 -0.00006
Br13 -0.00042 0.00070 -0.00066
Br14 0.00021 0.00050 -0.00021
Br15 0.00029 -0.00059 -0.00174
Br16 -0.00012 0.00012 -0.00235
Br17 0.00057 0.00041 0.00028
Br18 -0.00060 -0.00321 0.01047
Br19 0.00009 0.00160 0.00303
Br20 0.00059 -0.00059 0.00315
Br21 0.00024 0.00002 -0.00050
Br22 0.00001 0.00008 0.00027
Br23 0.00100 -0.00188 -0.00171
Br24 0.00138 0.00097 -0.00184
Br25 -0.00021 0.00088 0.00013
Br26 0.00034 0.00068 -0.00105
Br27 -0.00010 0.00012 0.00067
Br28 -0.00013 0.00107 0.00031
Br29 -0.00029 0.00031 -0.00079
Br30 0.00019 0.00028 -0.00061
Br31 0.00045 -0.00146 -0.00218
Br32 0.00029 0.00105 -0.00227
Ba1 -0.00328 -0.00136 -0.00776
Ba2 -0.00734 -0.00257 -0.00306
Ba3 0.00771 0.01324 -0.04543
Ba4 0.00336 -0.00212 -0.00516

Ba3 moved by 0.00233 0.00138 -0.01475
Ge1 -0.00263 0.00003 -0.00090
Ge2 -0.00009 0.00098 -0.00333
Ge3 -0.00017 -0.00095 -0.00214
Ge4 0.00304 0.00048 -0.00909
Ge5 0.00009 0.00025 -0.00274
Ge6 -0.00003 -0.00056 -0.00227
Br1 -0.00238 -0.00008 -0.00583
Br2 -0.00545 -0.00232 -0.00801
Br3 0.00325 -0.00396 -0.00882
Br4 0.00275 0.01172 -0.00913
Br5 0.00040 0.00013 0.00264
Br6 -0.00566 -0.00090 -0.00246
Br7 0.00084 -0.00049 -0.00009
Br8 0.00062 0.00051 -0.00038
Br9 -0.00035 -0.00089 0.00062
Br10 0.00023 -0.00023 0.00026
Br11 -0.00024 0.00047 0.00259
Br12 0.00007 -0.00139 0.00248
Br13 0.00068 0.00076 0.00139
Br14 -0.00086 0.00044 0.00173
Br15 0.00014 0.00091 0.00017
Br16 0.00012 -0.00137 -0.00043
Br17 0.00012 0.00056 -0.00200
Br18 0.00153 0.00258 -0.01524
Br19 0.00182 -0.00194 -0.00394
Br20 0.00094 0.00052 -0.00403
Br21 0.00114 0.00049 -0.00044
Br22 0.00026 0.00033 -0.00081
Br23 -0.00019 0.00033 0.00134
Br24 0.00037 -0.00110 0.00127
Br25 -0.00105 0.00019 -0.00022
Br26 0.00047 -0.00030 -0.00047
Br27 -0.00019 0.00117 0.00213
Br28 0.00008 -0.00002 0.00172
Br29 0.00088 0.00029 0.00086
Br30 -0.00097 0.00028 0.00110
Br31 0.00024 -0.00004 -0.00032
Br32 0.00048 -0.00040 -0.00039
Ba1 0.00279 0.00039 0.00805
Ba2 0.00781 0.00278 0.00356
Ba3 -0.00792 -0.01192 0.04605
Ba4 -0.00298 0.00225 0.00554

Ba4 moved by 0.01500 0.00000 0.00000
Ge1 -0.00100 0.00025 0.00008
Ge2 0.00114 0.00091 0.00047
Ge3 -0.00015 -0.00095 0.00168
Ge4 -0.00273 0.00065 -0.00070
Ge5 -0.00472 0.00048 -0.00058
Ge6 0.00002 -0.00053 0.00168
Br1 -0.00221 0.00084 -0.00015
Br2 0.00244 -0.00409 0.00181
Br3 0.01137 0.01170 -0.00040
Br4 0.00217 -0.00009 -0.00032
Br5 0.00118 -0.00022 0.00023
Br6 0.00035 -0.00036 -0.00020
Br7 0.00066 -0.00041 -0.00029
Br8 0.00048 0.00034 -0.00058
Br9 0.00139 -0.00154 0.00251
Br10 0.00294 -0.00077 0.00179
Br11 -0.00023 -0.00049 0.00145
Br12 -0.00022 -0.00055 0.00146
Br13 0.00011 0.00073 0.00032
Br14 -0.00030 0.00047 0.00071
Br15 0.00023 0.00012 -0.00081
Br16 0.00001 -0.00059 -0.00143
Br17 0.00945 0.00059 0.00384
Br18 0.00444 -0.00931 -0.00463
Br19 0.00553 0.00211 -0.00335
Br20 0.00623 -0.00252 0.00574
Br21 0.00014 0.00044 -0.00093
Br22 0.00002 0.00012 -0.00024
Br23 0.00045 -0.00084 -0.00026
Br24 0.00099 -0.00001 -0.00036
Br25 -0.00179 0.00031 -0.00105
Br26 0.00032 0.00001 -0.00099
Br27 0.00041 0.00018 0.00100
Br28 0.00047 0.00113 0.00041
Br29 0.00027 0.00030 0.00000
Br30 -0.00037 0.00028 0.00022
Br31 0.00035 -0.00079 -0.00133
Br32 0.00037 0.00034 -0.00136
Ba1 0.01437 -0.00312 -0.00491
Ba2 0.00962 0.00272 -0.00111
Ba3 -0.00704 0.00048 0.00198
Ba4 -0.05716 0.00170 -0.00140

Ba4 moved by -0.01500 0.00000 0.00000
Ge1 -0.00259 0.00028 -0.00059
Ge2 -0.00149 0.00052 0.00022
Ge3 -0.00014 -0.00095 0.00139
Ge4 -0.00104 0.00066 -0.00073
Ge5 0.00529 -0.00034 0.00130
Ge6 0.00002 -0.00063 0.00132
Br1 0.00118 -0.00040 0.00139
Br2 -0.00434 0.00395 -0.00017
Br3 -0.01250 -0.01087 0.00167
Br4 -0.00345 -0.00032 0.00204
Br5 0.00021 -0.00036 -0.00059
Br6 -0.00008 -0.00023 -0.00001
Br7 0.00087 -0.00040 -0.00024
Br8 0.00053 0.00040 -0.00061
Br9 -0.00302 0.00009 -0.00293
Br10 -0.00185 0.00049 -0.00294
Br11 0.00002 -0.00104 0.00088
Br12 -0.00001 0.00000 0.00095
Br13 0.00015 0.00074 0.00041
Br14 -0.00036 0.00048 0.00080
Br15 0.00020 0.00020 -0.00076
Br16 -0.00001 -0.00066 -0.00135
Br17 -0.00975 0.00026 -0.00586
Br18 -0.00365 0.00819 0.00077
Br19 -0.00385 -0.00255 0.00264
Br20 -0.00432 0.00227 -0.00626
Br21 0.00124 0.00007 0.00000
Br22 0.00025 0.00030 -0.00030
Br23 0.00035 -0.00070 -0.00010
Br24 0.00076 -0.00012 -0.00021
Br25 0.00054 0.00076 0.00097
Br26 0.00049 0.00037 -0.00051
Br27 -0.00070 0.00112 0.00180
Br28 -0.00050 -0.00009 0.00163
Br29 0.00032 0.00030 0.00007
Br30 -0.00041 0.00028 0.00028
Br31 0.00034 -0.00071 -0.00117
Br32 0.00039 0.00032 -0.00129
Ba1 -0.01490 0.00223 0.00534
Ba2 -0.00926 -0.00260 0.00155
Ba3 0.00711 0.00057 -0.00222
Ba4 0.05793 -0.00188 0.00146

Ba4 moved by 0.00000 0.01500 0.00000
Ge1 -0.00195 0.00055 0.00016
Ge2 -0.00020 0.00014 0.00113
Ge3 -0.00014 -0.00095 0.00207
Ge4 -0.00209 0.00065 -0.00077
Ge5 0.00117 0.00002 -0.00064
Ge6 0.00002 -0.00059 0.00202
Br1 -0.00068 -0.00121 -0.00038
Br2 -0.00373 0.00543 -0.00041
Br3 0.01108 0.01097 -0.00046
Br4 -0.00065 0.00252 0.00309
Br5 0.00100 -0.00020 0.00004
Br6 0.00004 -0.00025 -0.00001
Br7 0.00076 -0.00068 -0.00054
Br8 0.00054 0.00078 -0.00107
Br9 -0.00064 -0.00075 0.00026
Br10 -0.00064 -0.00016 -0.00095
Br11 -0.00004 -0.00158 0.00026
Br12 -0.00018 0.00034 0.00071
Br13 0.00005 0.00073 0.00024
Br14 -0.00025 0.00048 0.00065
Br15 0.00021 0.00007 -0.00092
Br16 -0.00003 -0.00053 -0.00151
Br17 0.00152 0.00342 -0.00027
Br18 -0.00596 0.02184 0.00801
Br19 0.00305 0.00440 -0.00399
Br20 -0.00131 0.00481 -0.00361
Br21 0.00135 -0.00008 0.00008
Br22 -0.00029 -0.00018 0.00003
Br23 0.00041 -0.00082 -0.00026
Br24 0.00090 -0.00009 -0.00026
Br25 0.00051 0.00134 0.00108
Br26 -0.00036 0.00094 0.00001
Br27 -0.00033 0.00096 0.00174
Br28 -0.00007 0.00051 0.00101
Br29 0.00022 0.00031 -0.00011
Br30 -0.00031 0.00028 0.00009
Br31 0.00037 -0.00085 -0.00137
Br32 0.00037 0.00043 -0.00148
Ba1 -0.00292 -0.00794 0.00314
Ba2 -0.00248 0.00878 -0.00028
Ba3 0.00010 0.01648 -0.00075
Ba4 0.00162 -0.07031 -0.00580

Ba4 moved by 0.00000 -0.01500 0.00000
Ge1 -0.00164 -0.00001 -0.00068
Ge2 -0.00016 0.00130 -0.00047
Ge3 -0.00015 -0.00095 0.00099
Ge4 -0.00167 0.00066 -0.00067
Ge5 -0.00057 0.00012 0.00138
Ge6 0.00001 -0.00056 0.00099
Br1 -0.00035 0.00165 0.00161
Br2 0.00159 -0.00519 0.00204
Br3 -0.01221 -0.01034 0.00171
Br4 -0.00065 -0.00285 -0.00122
Br5 0.00039 -0.00038 -0.00041
Br6 0.00024 -0.00034 -0.00021
Br7 0.00077 -0.00013 0.00000
Br8 0.00047 -0.00003 -0.00011
Br9 -0.00099 -0.00071 -0.00069
Br10 0.00172 -0.00014 -0.00014
Br11 -0.00017 0.00006 0.00208
Br12 -0.00004 -0.00090 0.00172
Br13 0.00021 0.00073 0.00048
Br14 -0.00040 0.00047 0.00087
Br15 0.00022 0.00026 -0.00064
Br16 0.00003 -0.00073 -0.00127
Br17 -0.00085 -0.00244 -0.00141
Br18 0.00733 -0.02427 -0.01241
Br19 -0.00138 -0.00489 0.00333
Br20 0.00295 -0.00492 0.00283
Br21 0.00004 0.00059 -0.00102
Br22 0.00057 0.00059 -0.00058
Br23 0.00039 -0.00072 -0.00010
Br24 0.00085 -0.00003 -0.00030
Br25 -0.00176 -0.00028 -0.00117
Br26 0.00118 -0.00057 -0.00152
Br27 0.00004 0.00033 0.00106
Br28 0.00003 0.00055 0.00100
Br29 0.00036 0.00030 0.00018
Br30 -0.00047 0.00028 0.00041
Br31 0.00032 -0.00065 -0.00113
Br32 0.00039 0.00023 -0.00118
Ba1 0.00245 0.00691 -0.00287
Ba2 0.00286 -0.00853 0.00072
Ba3 0.00003 -0.01542 0.00070
Ba4 -0.00198 0.07098 0.00610

Ba4 moved by -0.00233 -0.00138 0.01475
Ge1 -0.00187 0.00049 0.00335
Ge2 0.00068 0.00062 0.00082
Ge3 -0.00014 -0.00091 0.00519
Ge4 -0.00161 0.00083 0.00240
Ge5 -0.00482 -0.00017 0.00891
Ge6 0.00002 -0.00057 0.00513
Br1 -0.00026 0.00056 0.00195
Br2 -0.00055 -0.00065 0.00466
Br3 -0.00388 -0.00366 0.00434
Br4 -0.00173 0.00240 0.01375
Br5 0.00016 -0.00049 -0.00107
Br6 0.00047 -0.00038 -0.00094
Br7 0.00071 -0.00128 -0.00149
Br8 0.00052 0.00133 -0.00190
Br9 -0.00053 -0.00031 -0.00312
Br10 0.00664 -0.00062 0.00203
Br11 -0.00018 -0.00056 0.00113
Br12 -0.00024 -0.00041 0.00115
Br13 -0.00041 0.00070 -0.00049
Br14 0.00023 0.00049 -0.00014
Br15 0.00032 -0.00060 -0.00167
Br16 -0.00009 0.00007 -0.00234
Br17 0.00196 -0.00036 0.00550
Br18 -0.00181 0.00725 0.00624
Br19 -0.00363 -0.00503 0.00974
Br20 0.00576 -0.00308 0.00901
Br21 0.00096 -0.00004 -0.00042
Br22 0.00015 -0.00019 -0.00059
Br23 0.00038 -0.00117 -0.00087
Br24 0.00083 0.00033 -0.00104
Br25 -0.00128 0.00062 -0.00027
Br26 0.00041 0.00018 -0.00035
Br27 0.00054 -0.00066 -0.00021
Br28 0.00047 0.00186 -0.00054
Br29 -0.00024 0.00031 -0.00089
Br30 0.00014 0.00028 -0.00067
Br31 0.00043 -0.00144 -0.00222
Br32 0.00027 0.00105 -0.00223
Ba1 -0.00737 0.00358 -0.00376
Ba2 -0.00236 -0.00064 -0.00761
Ba3 0.00323 -0.00025 -0.00537
Ba4 0.00775 0.00051 -0.04512

Ba4 moved by 0.00233 0.00138 -0.01475
Ge1 -0.00173 0.00004 -0.00387
Ge2 -0.00104 0.00081 -0.00011
Ge3 -0.00015 -0.00099 -0.00212
Ge4 -0.00216 0.00048 -0.00384
Ge5 0.00548 0.00031 -0.00830
Ge6 0.00002 -0.00058 -0.00213
Br1 -0.00076 -0.00011 -0.00069
Br2 -0.00121 0.00026 -0.00299
Br3 0.00211 0.00378 -0.00300
Br4 0.00033 -0.00246 -0.01120
Br5 0.00123 -0.00010 0.00071
Br6 -0.00019 -0.00021 0.00073
Br7 0.00081 0.00047 0.00095
Br8 0.00049 -0.00059 0.00071
Br9 -0.00111 -0.00116 0.00273
Br10 -0.00576 0.00038 -0.00354
Br11 -0.00003 -0.00098 0.00119
Br12 0.00001 -0.00013 0.00125
Br13 0.00067 0.00076 0.00122
Br14 -0.00088 0.00045 0.00165
Br15 0.00011 0.00092 0.00010
Br16 0.00009 -0.00133 -0.00044
Br17 -0.00123 0.00134 -0.00718
Br18 0.00263 -0.00834 -0.01001
Br19 0.00516 0.00441 -0.01028
Br20 -0.00396 0.00289 -0.00971
Br21 0.00043 0.00055 -0.00050
Br22 0.00012 0.00060 0.00005
Br23 0.00043 -0.00037 0.00051
Br24 0.00093 -0.00046 0.00048
Br25 0.00003 0.00045 0.00019
Br26 0.00041 0.00019 -0.00117
Br27 -0.00083 0.00196 0.00302
Br28 -0.00052 -0.00081 0.00257
Br29 0.00083 0.00030 0.00096
Br30 -0.00092 0.00028 0.00116
Br31 0.00026 -0.00006 -0.00028
Br32 0.00049 -0.00040 -0.00043
Ba1 0.00679 -0.00451 0.00397
Ba2 0.00272 0.00083 0.00803
Ba3 -0.00311 0.00130 0.00507
Ba4 -0.00700 -0.00019 0.04451
```

### The modes' shifts

Each relaxed mode's eigenvector was applied to the two cells' dynamical matrices, which gives its frequency in each to first order and keeps the modes paired. The bulk modulus from the two cells is 0.2432/0.02400 = 10.1 GPa. For the highest mode the slope is (333.01 − 332.84)/0.2432 = 0.70 cm⁻¹ per GPa, and its Grüneisen parameter, the modulus times the slope over the frequency, is 10.1 × 0.70/332.9 = 0.02. An error bar is half the difference between the slopes from squeezing and from stretching, so it holds both the noise and the curvature.

| cm⁻¹ | Symmetry | Squeezed | Stretched | Slope (cm⁻¹ per GPa) | Grüneisen parameter | Kinetic energy and motion |
| --- | --- | --- | --- | --- | --- | --- |
| 11.47 | A | 11.87 | 11.14 | 3.01 ± 0.15 | 2.66 | Br 70%, Ba 20% |
| 14.21 | A | 14.69 | 13.80 | 3.68 ± 0.14 | 2.63 | Br 77%; shifts GeBr₄ groups |
| 18.10 | A | 18.63 | 17.63 | 4.12 ± 0.10 | 2.31 | Br 81%, Ge 16%; shifts GeBr₄ groups |
| 20.61 | A | 21.43 | 19.85 | 6.49 ± 0.04 | 3.19 | Br 72%, Ba 17%; shifts GeBr₄ groups |
| 24.65 | A | 25.58 | 23.79 | 7.39 ± 0.03 | 3.04 | Br 85%; shifts GeBr₄ groups |
| 25.18 | A | 26.29 | 24.15 | 8.79 ± 0.05 | 3.54 | Br 95%; turns GeBr₄ groups |
| 26.40 | A | 27.27 | 25.58 | 6.93 ± 0.07 | 2.66 | Br 89%; turns GeBr₄ groups |
| 26.90 | A | 28.30 | 25.59 | 11.15 ± 0.07 | 4.20 | Br 93%; turns GeBr₄ groups |
| 27.14 | A | 27.77 | 26.57 | 4.96 ± 0.05 | 1.85 | Br 86% |
| 27.74 | A | 28.81 | 26.73 | 8.57 ± 0.09 | 3.13 | Br 82% |
| 28.66 | A | 29.38 | 28.01 | 5.62 ± 0.05 | 1.99 | Br 84% |
| 29.68 | A | 30.70 | 28.72 | 8.14 ± 0.06 | 2.78 | Br 79%; shifts GeBr₄ groups |
| 31.18 | A | 32.29 | 30.13 | 8.88 ± 0.03 | 2.89 | Br 90%; turns GeBr₄ groups |
| 31.30 | A | 32.41 | 30.25 | 8.87 ± 0.05 | 2.87 | Br 89% |
| 31.73 | A | 32.82 | 30.69 | 8.74 ± 0.08 | 2.79 | Br 90%; turns GeBr₄ groups |
| 32.50 | A | 33.63 | 31.42 | 9.07 ± 0.09 | 2.83 | Br 83%; shifts GeBr₄ groups |
| 33.14 | A | 34.39 | 31.95 | 10.01 ± 0.15 | 3.06 | Br 80%, Ge 18%; shifts GeBr₄ groups |
| 33.93 | A | 35.37 | 32.54 | 11.63 ± 0.20 | 3.47 | Br 86%; shifts GeBr₄ groups |
| 34.20 | A | 35.31 | 33.12 | 9.03 ± 0.18 | 2.67 | Br 80%, Ge 18%; shifts GeBr₄ groups |
| 35.89 | A | 37.14 | 34.72 | 9.97 ± 0.07 | 2.82 | Br 90%; turns GeBr₄ groups |
| 36.30 | A | 37.75 | 34.92 | 11.62 ± 0.15 | 3.24 | Br 95%; turns GeBr₄ groups |
| 37.17 | A | 38.77 | 35.66 | 12.80 ± 0.12 | 3.49 | Br 87% |
| 37.54 | A | 38.99 | 36.17 | 11.58 ± 0.11 | 3.13 | Br 94%; turns GeBr₄ groups |
| 37.98 | A | 39.61 | 36.44 | 13.03 ± 0.12 | 3.48 | Br 92%; turns GeBr₄ groups |
| 38.57 | A | 40.13 | 37.10 | 12.43 ± 0.10 | 3.27 | Br 92%; turns GeBr₄ groups |
| 39.00 | A | 40.36 | 37.73 | 10.83 ± 0.07 | 2.81 | Br 90%; turns GeBr₄ groups |
| 39.61 | A | 40.99 | 38.28 | 11.13 ± 0.19 | 2.85 | Br 85%; shifts GeBr₄ groups |
| 41.52 | A | 43.16 | 39.96 | 13.16 ± 0.22 | 3.21 | Br 87%; shifts GeBr₄ groups |
| 42.03 | A | 43.19 | 40.89 | 9.44 ± 0.23 | 2.28 | Br 97%; turns GeBr₄ groups |
| 42.93 | A | 44.03 | 41.85 | 8.96 ± 0.19 | 2.12 | Br 85% |
| 44.15 | A | 45.58 | 42.78 | 11.54 ± 0.23 | 2.65 | Br 97%; turns GeBr₄ groups |
| 45.80 | A | 47.30 | 44.36 | 12.06 ± 0.24 | 2.67 | Br 94%; turns GeBr₄ groups |
| 48.29 | A | 49.58 | 47.05 | 10.41 ± 0.20 | 2.18 | Br 77% |
| 48.86 | A | 50.43 | 47.34 | 12.70 ± 0.28 | 2.63 | Br 87% |
| 51.42 | A | 53.12 | 49.77 | 13.76 ± 0.35 | 2.71 | Br 82% |
| 53.50 | A | 54.28 | 52.75 | 6.29 ± 0.12 | 1.19 | Br 75%, Ba 22% |
| 55.80 | A | 56.86 | 54.78 | 8.55 ± 0.19 | 1.55 | Ba 50%, Br 48% |
| 56.35 | A | 57.45 | 55.28 | 8.92 ± 0.20 | 1.60 | Br 49%, Ba 49% |
| 57.62 | A | 59.84 | 55.45 | 18.04 ± 0.48 | 3.17 | Br 91%; turns GeBr₄ groups |
| 61.34 | A | 61.72 | 60.97 | 3.08 ± 0.05 | 0.51 | Br 67%, Ba 33% |
| 62.65 | A | 63.52 | 61.80 | 7.07 ± 0.16 | 1.14 | Br 67%, Ba 31% |
| 65.45 | A | 66.75 | 64.17 | 10.60 ± 0.28 | 1.64 | Ba 66%, Br 33% |
| 69.13 | A | 69.39 | 68.88 | 2.09 ± 0.05 | 0.31 | Ba 72%, Br 28% |
| 69.27 | A | 69.51 | 69.02 | 2.02 ± 0.07 | 0.30 | Br 84%, Ba 15% |
| 72.19 | A | 72.53 | 71.86 | 2.75 ± 0.10 | 0.39 | Br 73%, Ba 27% |
| 72.79 | A | 72.97 | 72.61 | 1.47 ± 0.04 | 0.21 | Br 99%; bends GeBr₄ groups |
| 74.59 | A | 75.00 | 74.21 | 3.28 ± 0.03 | 0.45 | Br 100%; bends GeBr₄ groups |
| 74.78 | A | 75.24 | 74.35 | 3.67 ± 0.03 | 0.50 | Br 96%; bends GeBr₄ groups |
| 77.53 | A | 78.51 | 76.58 | 7.95 ± 0.16 | 1.04 | Br 92% |
| 78.89 | A | 79.77 | 78.04 | 7.11 ± 0.18 | 0.91 | Br 89% |
| 79.15 | A | 80.22 | 78.12 | 8.62 ± 0.15 | 1.10 | Br 93% |
| 79.69 | A | 80.51 | 78.90 | 6.61 ± 0.15 | 0.84 | Br 75%, Ba 25% |
| 79.74 | A | 80.56 | 78.95 | 6.62 ± 0.14 | 0.84 | Br 84%, Ba 15% |
| 81.27 | A | 82.08 | 80.52 | 6.40 ± 0.01 | 0.80 | Br 98%; bends GeBr₄ groups |
| 82.54 | A | 83.03 | 82.08 | 3.87 ± 0.03 | 0.48 | Br 97%; bends GeBr₄ groups |
| 83.16 | A | 84.65 | 81.73 | 12.03 ± 0.21 | 1.47 | Br 78%, Ba 22% |
| 83.61 | A | 84.32 | 82.96 | 5.62 ± 0.01 | 0.68 | Br 98%; bends GeBr₄ groups |
| 84.25 | A | 85.07 | 83.51 | 6.40 ± 0.07 | 0.77 | Br 97%; bends GeBr₄ groups |
| 85.61 | A | 86.36 | 84.90 | 5.99 ± 0.07 | 0.71 | Br 97%; bends GeBr₄ groups |
| 85.99 | A | 86.86 | 85.16 | 6.99 ± 0.07 | 0.82 | Br 97%; bends GeBr₄ groups |
| 86.55 | A | 87.62 | 85.54 | 8.57 ± 0.12 | 1.00 | Br 98%; bends GeBr₄ groups |
| 87.61 | A | 88.37 | 86.88 | 6.13 ± 0.10 | 0.71 | Br 91%; bends GeBr₄ groups |
| 89.68 | A | 90.58 | 88.79 | 7.37 ± 0.23 | 0.83 | Br 79%, Ba 20% |
| 89.88 | A | 91.12 | 88.68 | 10.01 ± 0.21 | 1.13 | Br 66%, Ba 33% |
| 91.33 | A | 92.48 | 90.20 | 9.38 ± 0.28 | 1.04 | Br 82%, Ba 17% |
| 93.82 | A | 95.38 | 92.34 | 12.49 ± 0.17 | 1.35 | Br 98%; bends GeBr₄ groups |
| 98.93 | A | 99.95 | 97.93 | 8.31 ± 0.26 | 0.85 | Br 70%, Ba 29% |
| 99.50 | A | 100.69 | 98.32 | 9.73 ± 0.34 | 0.99 | Br 76%, Ba 24% |
| 104.43 | A | 105.27 | 103.61 | 6.82 ± 0.16 | 0.66 | Br 91% |
| 105.30 | A | 105.96 | 104.64 | 5.42 ± 0.18 | 0.52 | Br 94% |
| 106.60 | A | 106.85 | 106.37 | 1.97 ± 0.01 | 0.19 | Br 80%, Ge 18%; bends GeBr₄ groups |
| 107.13 | A | 107.86 | 106.41 | 5.94 ± 0.15 | 0.56 | Br 80%; bends GeBr₄ groups |
| 107.24 | A | 107.76 | 106.74 | 4.20 ± 0.09 | 0.40 | Br 80%; bends GeBr₄ groups |
| 108.41 | A | 108.60 | 108.23 | 1.50 ± 0.02 | 0.14 | Br 79%, Ge 19%; bends GeBr₄ groups |
| 108.75 | A | 109.01 | 108.51 | 2.05 ± 0.01 | 0.19 | Br 79%, Ge 19%; bends GeBr₄ groups |
| 109.21 | A | 109.45 | 108.99 | 1.90 ± 0.02 | 0.18 | Br 79%, Ge 17%; bends GeBr₄ groups |
| 109.63 | A | 109.94 | 109.35 | 2.42 ± 0.01 | 0.22 | Br 84%, Ge 16%; bends GeBr₄ groups |
| 109.88 | A | 110.22 | 109.55 | 2.77 ± 0.04 | 0.26 | Br 83%, Ge 16%; bends GeBr₄ groups |
| 110.84 | A | 111.15 | 110.56 | 2.45 ± 0.03 | 0.22 | Br 82%, Ge 16%; bends GeBr₄ groups |
| 111.01 | A | 111.44 | 110.62 | 3.37 ± 0.02 | 0.31 | Br 81%, Ge 15%; bends GeBr₄ groups |
| 111.19 | A | 111.47 | 110.95 | 2.15 ± 0.07 | 0.20 | Br 82%, Ge 16%; bends GeBr₄ groups |
| 111.71 | A | 112.21 | 111.24 | 4.01 ± 0.03 | 0.36 | Br 83%, Ge 16%; bends GeBr₄ groups |
| 112.08 | A | 112.68 | 111.51 | 4.83 ± 0.03 | 0.44 | Br 83%, Ge 16%; bends GeBr₄ groups |
| 112.92 | A | 113.74 | 112.13 | 6.64 ± 0.11 | 0.60 | Br 77%; bends GeBr₄ groups |
| 113.08 | A | 113.61 | 112.63 | 4.05 ± 0.15 | 0.36 | Br 83%, Ge 17%; bends GeBr₄ groups |
| 114.01 | A | 114.72 | 113.31 | 5.82 ± 0.15 | 0.52 | Br 55%, Ba 40% |
| 117.20 | A | 117.58 | 116.85 | 2.98 ± 0.04 | 0.26 | Br 79%, Ge 17%; bends GeBr₄ groups |
| 118.47 | A | 119.09 | 117.89 | 4.96 ± 0.01 | 0.42 | Br 80%; bends GeBr₄ groups |
| 118.96 | A | 119.35 | 118.57 | 3.23 ± 0.09 | 0.27 | Br 64%, Ba 26%; bends GeBr₄ groups |
| 119.22 | A | 119.78 | 118.70 | 4.44 ± 0.06 | 0.38 | Br 75%; bends GeBr₄ groups |
| 119.81 | A | 120.33 | 119.29 | 4.27 ± 0.14 | 0.36 | Br 62%, Ba 30% |
| 125.45 | A | 127.01 | 123.90 | 12.77 ± 0.40 | 1.03 | Br 70%, Ba 29% |
| 125.98 | A | 128.37 | 123.61 | 19.57 ± 0.64 | 1.57 | Br 62%, Ba 38% |
| 128.72 | A | 131.04 | 126.43 | 18.95 ± 0.60 | 1.49 | Br 77%, Ba 22% |
| 132.05 | A | 133.88 | 130.24 | 14.96 ± 0.45 | 1.15 | Br 94% |
| 132.81 | A | 134.54 | 131.10 | 14.14 ± 0.44 | 1.08 | Br 79%, Ba 20% |
| 133.27 | A | 134.89 | 131.67 | 13.24 ± 0.43 | 1.01 | Br 94% |
| 135.70 | A | 137.35 | 134.08 | 13.47 ± 0.42 | 1.01 | Br 52%, Ba 48% |
| 138.61 | A | 140.52 | 136.73 | 15.59 ± 0.49 | 1.14 | Br 63%, Ba 37% |
| 220.18 | A | 220.24 | 220.12 | 0.46 ± 0.03 | 0.02 | Br 100%; stretches Ge–Br symmetrically |
| 220.69 | A | 220.78 | 220.60 | 0.76 ± 0.06 | 0.03 | Br 100%; stretches Ge–Br symmetrically |
| 221.57 | A | 221.84 | 221.30 | 2.24 ± 0.08 | 0.10 | Br 100%; stretches Ge–Br symmetrically |
| 221.98 | A | 222.27 | 221.68 | 2.42 ± 0.09 | 0.11 | Br 100%; stretches Ge–Br symmetrically |
| 225.48 | A | 225.59 | 225.37 | 0.89 ± 0.03 | 0.04 | Br 100%; stretches Ge–Br symmetrically |
| 225.67 | A | 225.80 | 225.55 | 1.00 ± 0.04 | 0.04 | Br 100%; stretches Ge–Br symmetrically |
| 306.37 | A | 306.66 | 306.07 | 2.43 ± 0.13 | 0.08 | Ge 60%, Br 39%; stretches Ge–Br out of phase |
| 308.03 | A | 308.24 | 307.81 | 1.74 ± 0.13 | 0.06 | Ge 61%, Br 39%; stretches Ge–Br out of phase |
| 309.08 | A | 309.47 | 308.68 | 3.28 ± 0.16 | 0.11 | Ge 60%, Br 40%; stretches Ge–Br out of phase |
| 310.24 | A | 310.71 | 309.76 | 3.91 ± 0.19 | 0.13 | Ge 61%, Br 39%; stretches Ge–Br out of phase |
| 311.21 | A | 311.31 | 311.08 | 0.99 ± 0.13 | 0.03 | Ge 62%, Br 38%; stretches Ge–Br out of phase |
| 311.85 | A | 312.13 | 311.57 | 2.30 ± 0.11 | 0.07 | Ge 61%, Br 39%; stretches Ge–Br out of phase |
| 314.70 | A | 315.04 | 314.36 | 2.82 ± 0.13 | 0.09 | Ge 62%, Br 38%; stretches Ge–Br out of phase |
| 315.54 | A | 315.25 | 315.83 | -2.38 ± 0.07 | -0.08 | Ge 61%, Br 39%; stretches Ge–Br out of phase |
| 316.07 | A | 316.53 | 315.62 | 3.75 ± 0.17 | 0.12 | Ge 61%, Br 39%; stretches Ge–Br out of phase |
| 319.51 | A | 319.47 | 319.52 | -0.22 ± 0.12 | -0.01 | Ge 62%, Br 38%; stretches Ge–Br out of phase |
| 320.11 | A | 320.33 | 319.88 | 1.86 ± 0.14 | 0.06 | Ge 62%, Br 38%; stretches Ge–Br out of phase |
| 320.28 | A | 320.39 | 320.15 | 0.99 ± 0.11 | 0.03 | Ge 62%, Br 38%; stretches Ge–Br out of phase |
| 321.30 | A | 321.22 | 321.38 | -0.68 ± 0.02 | -0.02 | Ge 62%, Br 38%; stretches Ge–Br out of phase |
| 321.71 | A | 322.11 | 321.30 | 3.34 ± 0.17 | 0.11 | Ge 62%, Br 38%; stretches Ge–Br out of phase |
| 326.73 | A | 326.81 | 326.64 | 0.69 ± 0.06 | 0.02 | Ge 62%, Br 38%; stretches Ge–Br out of phase |
| 328.20 | A | 328.42 | 327.97 | 1.83 ± 0.09 | 0.06 | Ge 62%, Br 38%; stretches Ge–Br out of phase |
| 329.78 | A | 329.54 | 330.02 | -1.97 ± 0.04 | -0.06 | Ge 63%, Br 37%; stretches Ge–Br out of phase |
| 332.93 | A | 333.01 | 332.84 | 0.70 ± 0.06 | 0.02 | Ge 63%, Br 37%; stretches Ge–Br out of phase |

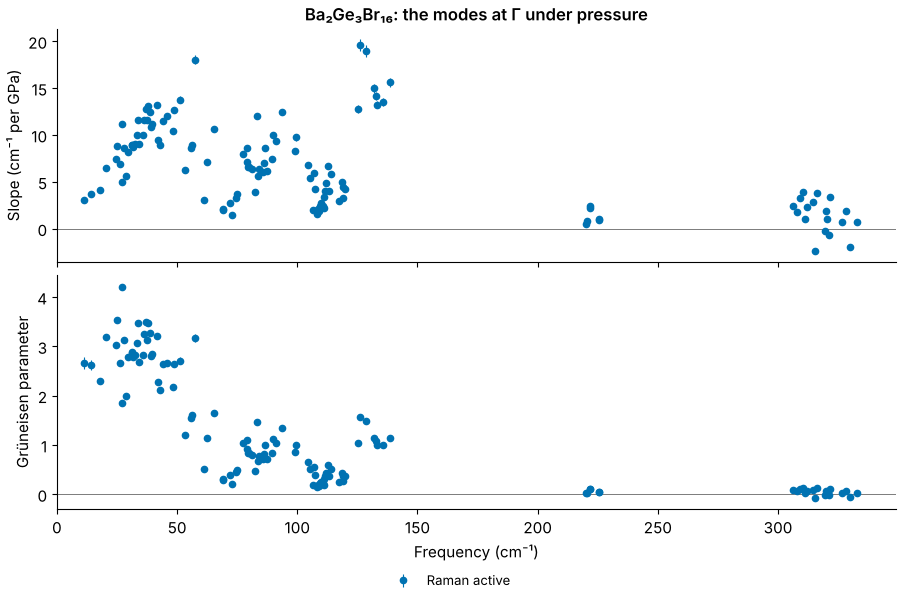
The slope with pressure (top) and the Grüneisen parameter (bottom) of each mode at Γ of polymorph S1 of Ba2Ge3Br16. An error bar is half the difference between the slopes from squeezing and from stretching.

The error bars are numerical, and rounded up. They leave out the functional's own error, which is usually the larger, and all effects of temperature.


```
Our DFT code, r²SCAN+rVV10, the forces in the squeezed cell: 42 atoms (P1 at rest), 3×3×1 k-points, 500 eV, 4 s (median of 253 runs) on one NVIDIA H100 GPU
Our DFT code, r²SCAN+rVV10, the forces in the stretched cell: 42 atoms (P1 at rest), 3×3×1 k-points, 500 eV, 4 s (median of 253 runs) on one NVIDIA H100 GPU
```

## Optical properties of Ba2Ge3Br16 in polymorph S1

It is one ordered structure, in space group P1.

#### Set-up

The cell has 42 atoms, and these vectors in Å, which fix the axes x, y and z and all fractional coordinates: a₁ = (8.2327, -0.0019, -0.0294); a₂ = (0.0013, 8.3041, 0.0025); a₃ = (3.5492, 2.0350, 21.8883). The ground state is that of r²SCAN+rVV10 in VASP, at 600 eV on a 2×2×1 mesh, with 348 valence electrons.

```
       N       E                     dE             d eps       ncg     rms          rms(c)
DAV:   1    -0.657311607628E+03   -0.65731E+03   -0.78952E+00  2160   0.129E+01    0.173E+00
DAV:   2    -0.657308544651E+03    0.30630E-02   -0.94182E-01  2736   0.519E+00    0.154E+00
DAV:   3    -0.657300325157E+03    0.82195E-02   -0.10476E-01  2848   0.131E+00    0.111E+00
DAV:   4    -0.657287184242E+03    0.13141E-01   -0.30244E-02  2656   0.821E-01    0.574E-01
DAV:   5    -0.657284761944E+03    0.24223E-02   -0.17169E-02  2696   0.405E-01    0.155E-01
DAV:   6    -0.657284307628E+03    0.45432E-03   -0.43995E-03  2928   0.205E-01    0.607E-02
DAV:   7    -0.657284115785E+03    0.19184E-03   -0.63540E-04  2576   0.841E-02    0.464E-02
DAV:   8    -0.657284003553E+03    0.11223E-03   -0.15713E-04  2264   0.497E-02    0.235E-02
DAV:   9    -0.657283994428E+03    0.91244E-05   -0.10187E-04  1904   0.336E-02
   1 F= -.65728399E+03 E0= -.65728399E+03  d E =-.318219E-29
```

Its density was then held while many empty bands were found on other meshes. ε₂ is the sum of the squared dipoles of all the vertical transitions at each energy, broadened by Gaussians of 0.1 eV, since tetrahedra need too much memory in so large a cell. This treats electrons and holes as independent, so it has no excitons, no local fields and no transitions that need a phonon. These are the optical run's main settings.

```
ENCUT = 600
NBANDS = 583
ISMEAR = 0
SIGMA = 0.1
METAGGA = R2SCAN
LUSE_VDW = True
BPARAM = 11.95
CPARAM = 0.0093
ICHARG = 11
LOPTICS = True
OMEGAMAX = 120
NEDOS = 12001
CSHIFT = 1e-06
```

#### Convergence

On the 2×2×1 mesh VASP's real part begins with the static tensor:

```
  frequency dependent      REAL DIELECTRIC FUNCTION (independent particle, no local field effects) density-density
     E(ev)        X           Y           Z
    0.000000    3.718604    3.577339    3.733090
```

On the 3×3×2 mesh VASP's real part begins with the static tensor:

```
  frequency dependent      REAL DIELECTRIC FUNCTION (independent particle, no local field effects) density-density
     E(ev)        X           Y           Z
    0.000000    3.708948    3.561080    3.726123
```

| Mesh | Distinct points | Bands | Complete to (eV) | Least direct gap (eV) | ε₁(0) along x | Along y | Along z | Mean |
| --- | --- | --- | --- | --- | --- | --- | --- | --- |
| 2×2×1 | 4 | 592 | 23.89 | 2.655 | 3.718 | 3.577 | 3.733 | 3.676 |
| 3×3×2 | 10 | 592 | 23.98 | 2.655 | 3.709 | 3.561 | 3.726 | 3.665 |

A run is complete up to its top band's lowest level, measured from the valence top. VASP rounds the number of bands up to suit its processors, so two meshes can have unlike numbers. The finer mesh is the one used from here on. As a check, the static limit was also summed directly from the dipoles at the mesh's points, as ε = 1 + (8π e²/V) Σ w r²/ΔE, where r² is the squared dipole as a mean over x, y and z, with e² = 14.400 eV Å, V = 1497.23 Å³ and w each point's weight with its spins. That gives 3.665, against 3.665 from VASP. Up to 21 eV, where both runs are complete, this sum is 3.639 on the coarser mesh and 3.627 on the finer. The table shows how this sum and the oscillator strengths build up with the transitions' energy.

| Up to (eV) | ε₁(0) so far | Electrons' worth of strength |
| --- | --- | --- |
| 3 | 1.024 | 0.22 |
| 4 | 1.257 | 3.26 |
| 5 | 1.385 | 6.00 |
| 6 | 1.468 | 8.83 |
| 7 | 1.999 | 34.11 |
| 8 | 2.367 | 56.28 |
| 9 | 2.533 | 69.30 |
| 10 | 2.832 | 98.75 |
| 12 | 3.174 | 142.24 |
| 14 | 3.367 | 177.59 |
| 16 | 3.464 | 200.99 |
| 18 | 3.551 | 228.30 |
| 20 | 3.613 | 251.99 |
| 22 | 3.638 | 264.01 |
| 24 | 3.652 | 272.01 |
| 26 | 3.658 | 276.25 |
| 28 | 3.660 | 277.72 |
| 30 | 3.661 | 278.56 |
| all | 3.665 | 283.92 |

A complete set of bands would give about the cell's 348 electrons, so 64 are missing, all in transitions above 23.98 eV. One electron's strength at the energy ΔE adds (4π e² ħ²/mV)/ΔE² = 0.92 eV²/ΔE² to the static permittivity. So the permittivity here is too low, by at most 64 × 0.92/23.98² = 0.10, and by less as far as those transitions lie higher.

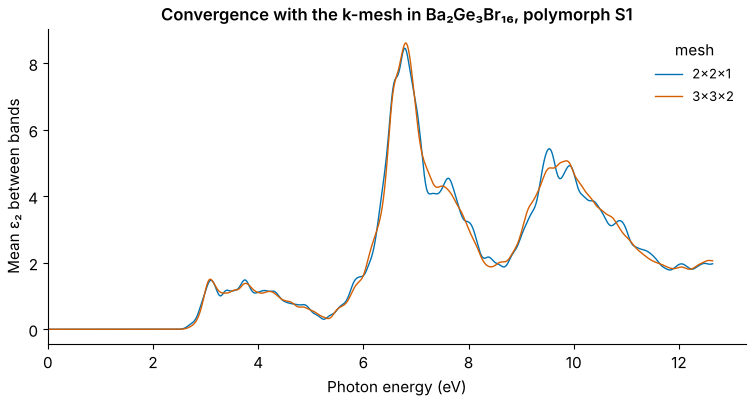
The mean ε₂ of transitions between bands on each k-mesh, as calculated, with no shift and no further smoothing.

#### The gap

The band edges were sought on the finer mesh and in a further run at the held density, at Γ and at the band edges' own points. These are VASP's levels in eV round the gap, where the edges and the least direct gap lie.

```
 k-point     1 :       0.0000    0.0000    0.0000
  band No.  band energies     occupation
    173      -0.7570      2.00000
    174      -0.7386      2.00000
    175       1.9163      0.00000
    176       2.0473      0.00000
```

So r²SCAN+rVV10 has the valence top at Γ and the conduction bottom at Γ, and its gap is 1.9163 − (-0.7386) = 2.655 eV. The least direct gap is 2.655 eV, at Γ.

A semilocal functional tends to make gaps too narrow, so the levels were calculated again in the hybrid HSE06. A gap needs fewer k-points than a spectrum does. It was run at 500 eV on a 2×2×1 mesh, with the band edges' own points added at no weight where the mesh lacks them. r²SCAN was run first with the same settings and no rVV10, to give the starting orbitals and a gap to compare with.

```
 k-point     1 :       0.0000    0.0000    0.0000
  band No.  band energies     occupation
    173      -0.7444      2.00000
    174      -0.7266      2.00000
    175       1.9402      0.00000
    176       2.0643      0.00000
```

Its gap is 1.9402 − (-0.7266) = 2.667 eV, and its least direct gap among these few points 2.667 eV. The hybrid then took these settings and cycles.

```
ENCUT = 500
NBANDS = 192
GGA = PE
LHFCALC = True
HFSCREEN = 0.20787
PRECFOCK = Fast
```

```
       N       E                     dE             d eps       ncg     rms          rms(c)
DAV:   1    -0.168421715603E+03   -0.16842E+03   -0.71729E+00  2048   0.133E+01    0.328E+00
DAV:   2    -0.168488030166E+03   -0.66315E-01   -0.44328E-01  2184   0.264E+00    0.201E+00
DAV:   3    -0.168490575056E+03   -0.25449E-02   -0.47186E-02  2760   0.112E+00    0.165E+00
DAV:   4    -0.168490133566E+03    0.44149E-03   -0.41020E-03  1512   0.260E-01    0.124E+00
DAV:   5    -0.168490086890E+03    0.46676E-04   -0.13815E-03  1000   0.202E-01    0.924E-01
DAV:   6    -0.168490145603E+03   -0.58713E-04   -0.89263E-04   960   0.218E-01    0.694E-01
DAV:   7    -0.168490232373E+03   -0.86770E-04   -0.87281E-04   960   0.200E-01
   1 F= -.16849023E+03 E0= -.16849023E+03  d E =-.209958E-28
```

These are its levels at every point that was run.

```
 k-point     1 :       0.0000    0.0000    0.0000
  band No.  band energies     occupation
    173      -1.1851      2.00000
    174      -1.1687      2.00000
    175       2.2853      0.00000
    176       2.4441      0.00000
 k-point     2 :       0.5000    0.0000    0.0000
  band No.  band energies     occupation
    173      -1.2395      2.00000
    174      -1.2379      2.00000
    175       2.4182      0.00000
    176       2.4383      0.00000
 k-point     3 :       0.0000    0.5000    0.0000
  band No.  band energies     occupation
    173      -1.2408      2.00000
    174      -1.2386      2.00000
    175       2.5222      0.00000
    176       2.5455      0.00000
 k-point     4 :       0.5000    0.5000    0.0000
  band No.  band energies     occupation
    173      -1.1838      2.00000
    174      -1.1833      2.00000
    175       2.5917      0.00000
    176       2.7212      0.00000
```

The valence top lies at Γ and the conduction bottom at Γ, so the gap is 2.2853 − (-1.1687) = 3.454 eV. Among these points the least direct gap is 3.454 eV, at Γ. At the same settings the hybrid thus changes the gap by +0.787 eV. Those settings, with no rVV10, a lower cutoff and fewer points, take the gap from r²SCAN+rVV10's 2.655 to 2.667 eV, which no error bar here covers. Against the gap of the spectrum's own bands, HSE06's lies 3.4540 − 2.6549 = 0.7991 eV higher. Moving all their empty levels up by that puts their least direct gap at 2.655 + 0.799 = 3.45 eV.

For an error bar both were run again on a 1×1×1 mesh. First r²SCAN, then HSE06:

```
 k-point     1 :       0.0000    0.0000    0.0000
  band No.  band energies     occupation
    173      -0.7830      2.00000
    174      -0.7695      2.00000
    175       1.9943      0.00000
    176       2.1215      0.00000
```

```
 k-point     1 :       0.0000    0.0000    0.0000
  band No.  band energies     occupation
    173      -1.2331      2.00000
    174      -1.2311      2.00000
    175       2.3580      0.00000
    176       2.5178      0.00000
```

Here the gaps are 1.9943 − (-0.7695) = 2.764 eV and 2.3580 − (-1.2311) = 3.589 eV, so the hybrid's change is +0.825 eV. HSE06's gaps on the two meshes differ by |3.4540 − 3.5891| = 0.1351 eV.

Heavy atoms' orbitals make up part of the band edges, so r²SCAN was also run with spinors and spin–orbit coupling, self-consistently on a 2×2×1 mesh with the band edges' own points added. Without the coupling it gave edges that are already printed above. These are the edges with it, where each level holds one electron.

```
 k-point     1 :       0.0000    0.0000    0.0000
  band No.  band energies     occupation
    345      -0.7065      1.00000
    346      -0.7065      1.00000
    347      -0.5925      1.00000
    348      -0.5925      1.00000
    349       1.9498      0.00000
    350       1.9498      0.00000
    351       2.0754      0.00000
    352       2.0754      0.00000
```

The gap goes from 1.9402 − (-0.7266) = 2.667 eV to 1.9498 − (-0.5925) = 2.542 eV, a change of -0.124 eV. Added to HSE06's gap, that gives 3.33 eV. The spectrum below leaves the coupling out.

#### Which transitions are allowed

A transition's oscillator strength along an axis is f = ΔE |r|² / (ħ²/2m), with r the dipole between its two states, read from VASP's file WAVEDER. It is added up over degenerate levels, for one spin. ħ²/2m is 3.810 eV Å². Here and below, physical constants are CODATA's. V1 is the highest filled band and C1 the lowest empty one. Here a transition counts as allowed if f reaches 0.05 along some axis, as forbidden if it stays under 0.001, and as weak in between. These are the lowest at the points of the further run, among those from at most the 11 highest filled bands to at most the 7 lowest empty ones, with r²SCAN+rVV10's own energies.

At Γ:

| ΔE (eV) | From | To | r² along x, y, z (Å²) | f along x | f along y | f along z | Kind |
| --- | --- | --- | --- | --- | --- | --- | --- |
| 2.655 | V1 (Br p 97%) | C1 (Br p 56% and Ge s 33%) | 0.0001, 0.0353, 0.0000 | 0.0000 | 0.0246 | 0.0000 | weak |
| 2.673 | V2 (Br p 97%) | C1 (Br p 56% and Ge s 33%) | 0.0169, 0.0005, 0.0302 | 0.0118 | 0.0004 | 0.0212 | weak |
| 2.743 | V3 (Br p 96%) | C1 (Br p 56% and Ge s 33%) | 0.1402, 0.0000, 0.1725 | 0.1009 | 0.0000 | 0.1242 | allowed |
| 2.786 | V1 (Br p 97%) | C2 (Br p 56% and Ge s 36%) | 0.0000, 0.0000, 0.0008 | 0.0000 | 0.0000 | 0.0006 | forbidden |
| 2.804 | V2 (Br p 97%) | C2 (Br p 56% and Ge s 36%) | 0.0001, 0.0014, 0.0010 | 0.0001 | 0.0010 | 0.0008 | weak |
| 2.824 | V1 (Br p 97%) | C3 (Br p 57% and Ge s 35%) | 0.0026, 0.0003, 0.0075 | 0.0019 | 0.0002 | 0.0056 | weak |
| 2.842 | V2 (Br p 97%) | C3 (Br p 57% and Ge s 35%) | 0.0000, 0.0360, 0.0000 | 0.0000 | 0.0268 | 0.0000 | weak |
| 2.855 | V4 (Br p 96%) | C1 (Br p 56% and Ge s 33%) | 0.0001, 0.0019, 0.0018 | 0.0001 | 0.0014 | 0.0014 | weak |
| 2.874 | V3 (Br p 96%) | C2 (Br p 56% and Ge s 36%) | 0.0001, 0.0005, 0.0005 | 0.0001 | 0.0004 | 0.0004 | forbidden |
| 2.889 | V1 (Br p 97%) | C4 (Br p 58% and Ge s 34%) | 0.0000, 0.0419, 0.0000 | 0.0000 | 0.0318 | 0.0000 | weak |
| 2.889 | V5 (Br p 97%) | C1 (Br p 56% and Ge s 33%) | 0.0000, 0.0027, 0.0020 | 0.0000 | 0.0021 | 0.0015 | weak |
| 2.899 | V1 (Br p 97%) | C5 (Br p 58% and Ge s 34%) | 0.0034, 0.0007, 0.0114 | 0.0026 | 0.0005 | 0.0087 | weak |

The lowest transition, at Γ, goes from Br p 97% to Br p 56% and Ge s 33%. It is weak, with f = 0.025 along y. The lowest allowed one at the points listed lies 0.088 eV higher, at Γ.

#### The spectrum

These are rows of VASP's imaginary part, every 0.1 eV and then every 0.5, on the 3×3×2 mesh, from just under the gap, before any shift.

```
  frequency dependent IMAGINARY DIELECTRIC FUNCTION (independent particle, no local field effects) density-density
     E(ev)      X         Y         Z
    2.400000    0.000007    0.000017    0.000009
    2.500000    0.000715    0.001053    0.000950
    2.600000    0.015717    0.009059    0.017715
    2.700000    0.102730    0.016166    0.085362
    2.800000    0.312425    0.051474    0.231597
    2.900000    0.825508    0.111581    0.708930
    3.000000    1.829656    0.155749    1.560452
    3.100000    2.426500    0.193503    1.891288
    3.200000    2.004424    0.168668    1.634110
    3.300000    1.460235    0.142882    1.716179
    3.400000    1.381252    0.198407    1.669642
    3.500000    1.418723    0.374149    1.686172
    3.600000    1.286070    0.642649    1.633503
    3.700000    1.252110    1.172402    1.552553
    3.800000    1.252426    1.327084    1.485363
    3.900000    1.101928    1.083433    1.420056
    4.000000    0.966934    0.981478    1.374103
    4.100000    1.053301    0.882841    1.352617
    4.200000    1.054738    0.953740    1.405206
    4.300000    0.937371    0.960079    1.389447
    4.400000    0.896108    0.853074    1.143999
    4.500000    0.823886    0.917745    0.864315
    4.600000    0.785786    1.016811    0.688829
    4.700000    0.675189    0.941807    0.566387
    4.800000    0.426658    1.088109    0.495644
    4.900000    0.416453    1.099279    0.434665
    5.000000    0.466194    0.843469    0.418981
    5.100000    0.470546    0.680398    0.338027
    5.200000    0.489796    0.450096    0.243649
    5.300000    0.434662    0.327344    0.226737
    5.400000    0.462105    0.408717    0.284936
    5.500000    0.667235    0.699289    0.431091
    5.600000    0.718955    0.673357    0.717756
    5.700000    0.804728    0.682651    1.042959
    5.800000    1.217352    0.897076    1.377734
    5.900000    1.710328    0.964260    1.540707
    6.000000    1.907827    1.052499    1.903624
    6.100000    2.334584    1.474285    2.714999
    6.200000    2.907335    2.025098    3.208258
    6.300000    3.228730    2.958271    3.521148
    6.400000    3.585816    4.748331    4.151537
    6.500000    4.831393    7.129916    6.192109
    6.600000    5.880400    8.676190    7.820874
    6.700000    7.362780    8.856069    7.918492
    6.800000    9.177567    8.679215    7.978686
    6.900000    8.422816    7.788522    7.641862
    7.000000    6.697648    6.415802    6.655535
    7.100000    5.144997    6.229747    4.930692
    7.200000    4.318780    6.272723    4.019226
    7.300000    4.124113    5.417300    3.806753
    7.400000    4.389595    4.655622    3.780588
    7.500000    4.486452    4.421864    3.999842
    7.600000    4.436593    4.276191    3.917572
    7.700000    4.094585    3.926543    3.972612
    7.800000    3.688771    3.544635    3.890582
    7.900000    3.279626    3.259908    3.663648
    8.000000    2.926342    2.874207    3.238979
    8.100000    2.777470    2.589908    2.685401
    8.200000    2.510954    2.219127    2.232055
    8.300000    2.149588    1.988740    1.865869
    8.400000    1.950350    2.019561    1.684940
    8.500000    2.059965    2.000665    1.688226
    8.600000    2.171819    2.108317    1.775373
    8.700000    2.087243    2.063590    1.954256
    8.800000    2.165626    2.203128    2.231766
    8.900000    2.540112    2.440072    2.412878
    9.000000    3.092958    2.936829    2.662122
    9.100000    3.584304    3.614070    3.238264
    9.200000    3.918878    4.056106    3.417305
    9.300000    4.086075    4.429432    3.720972
    9.400000    4.602927    4.467890    4.289285
    9.500000    5.177624    4.483940    4.816347
    9.600000    5.172451    4.560363    4.824013
    9.700000    5.118233    4.785030    4.913878
    9.800000    5.115224    5.148062    4.888161
    9.900000    5.114171    5.276374    4.730183
   10.000000    4.554269    5.024316    4.518451
   10.100000    4.170642    4.772924    4.372093
   10.200000    3.927037    4.202192    4.455460
   10.300000    3.806915    3.832348    4.348856
   10.400000    3.589348    3.618021    4.110823
   10.500000    3.455168    3.506246    3.904966
   10.600000    3.392390    3.426892    3.657195
   10.700000    3.391303    3.336286    3.481331
   10.800000    3.228113    3.224192    3.222651
   10.900000    2.970873    3.091392    2.844576
   11.000000    2.825917    2.928263    2.598614
   11.100000    2.687725    2.740670    2.392089
   11.200000    2.541517    2.480741    2.238949
   11.300000    2.369898    2.329615    2.129811
   11.400000    2.208644    2.273163    1.970991
   11.500000    2.118685    2.192801    1.875833
   11.600000    2.035448    2.123997    1.819660
   11.700000    1.947415    2.081896    1.763863
   11.800000    1.909810    1.992240    1.669356
   11.900000    1.865264    1.977325    1.628678
   12.000000    1.928715    1.978508    1.669987
   12.100000    1.929721    1.954019    1.685040
   12.200000    1.800054    1.874097    1.742224
   12.300000    1.863381    1.883982    1.842743
   12.400000    2.000579    1.944932    1.959047
   12.500000    2.073917    1.977942    2.076241
   12.600000    2.128264    1.989668    2.088836
   13.000000    2.055330    1.843405    2.184537
   13.500000    2.045943    1.922578    2.125767
   14.000000    1.517223    1.641361    1.565775
   14.500000    1.229412    1.196746    1.369737
   15.000000    1.016856    1.081540    1.152925
   15.500000    0.942019    0.936831    1.058204
   16.000000    1.166403    1.024884    0.959025
   16.500000    1.120507    0.971826    0.990584
   17.000000    0.976991    1.059066    1.170468
   17.500000    1.212934    1.193453    1.501837
   18.000000    1.255921    1.276163    1.543097
   18.500000    1.343783    1.112657    1.067272
   19.000000    0.903395    0.994133    0.689664
   19.500000    0.619893    0.668165    0.580349
   20.000000    0.561218    0.584802    0.551170
   20.500000    0.469169    0.445240    0.460286
   21.000000    0.398858    0.428679    0.424509
   21.500000    0.351446    0.377706    0.357672
   22.000000    0.303479    0.325190    0.288816
   22.500000    0.290138    0.290247    0.277242
   23.000000    0.262456    0.241186    0.251854
   23.500000    0.235779    0.225396    0.239298
```

Every transition under 30 eV was moved up by the 0.799 eV that brings the gap to HSE06's, with its dipole kept, and ε₁ was found again. That takes the mean static permittivity from 3.67 to 3.41, with principal values from 3.33 to 3.49.

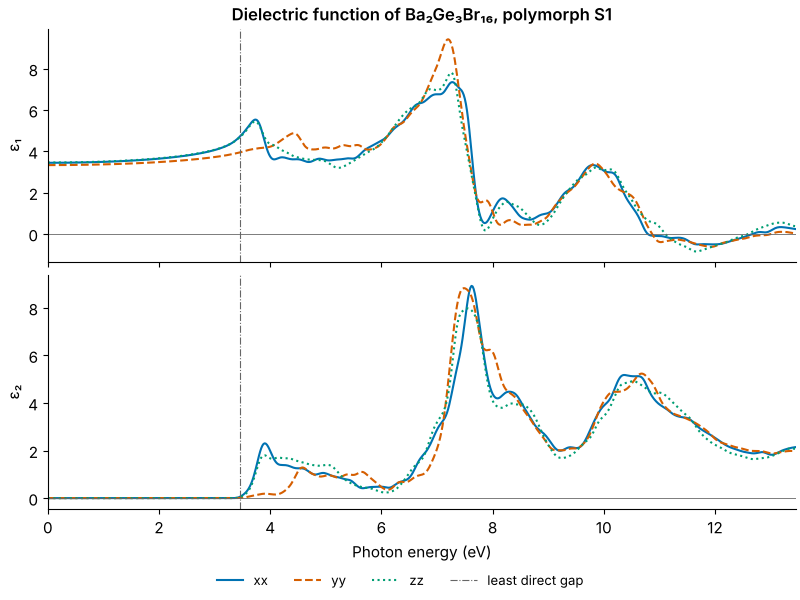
The real (top) and imaginary (bottom) diagonal parts of the dielectric tensor from independent transitions in r²SCAN+rVV10, moved up by 0.80 eV to HSE06's gap, smoothed by 0.05 eV.

The table gives the tensor that results, in the axes above, each value as a mean over 0.02 eV. The complex index is n + ik = √ε, the absorption coefficient is α = 4πk/λ, and the reflectance face on is |(√ε − 1)/(√ε + 1)|². In the table n, k and α are those of the mean of the tensor's diagonal, and R is the mean over its three principal polarisations.

| Energy (eV) | ε₁ xx | ε₁ yy | ε₁ zz | ε₁ xy | ε₁ xz | ε₁ yz | ε₂ xx | ε₂ yy | ε₂ zz | ε₂ xy | ε₂ xz | ε₂ yz | n | k | α (1/µm) | R (%) |
| --- | --- | --- | --- | --- | --- | --- | --- | --- | --- | --- | --- | --- | --- | --- | --- | --- |
| 0.0 | 3.44 | 3.33 | 3.45 | 0.00 | -0.05 | 0.00 | 0.00 | 0.00 | 0.00 | 0.00 | 0.00 | 0.00 | 1.846 | 0.000 | 0.00 | 8.8 |
| 0.5 | 3.45 | 3.34 | 3.47 | 0.00 | -0.05 | 0.00 | 0.00 | 0.00 | 0.00 | 0.00 | 0.00 | 0.00 | 1.849 | 0.000 | 0.00 | 8.9 |
| 1.0 | 3.48 | 3.36 | 3.50 | 0.00 | -0.05 | 0.00 | 0.00 | 0.00 | 0.00 | 0.00 | 0.00 | 0.00 | 1.857 | 0.000 | 0.00 | 9.0 |
| 1.5 | 3.55 | 3.41 | 3.56 | 0.00 | -0.05 | 0.00 | 0.00 | 0.00 | 0.00 | 0.00 | 0.00 | 0.00 | 1.872 | 0.000 | 0.00 | 9.2 |
| 2.0 | 3.64 | 3.47 | 3.66 | 0.00 | -0.06 | 0.00 | 0.00 | 0.00 | 0.00 | 0.00 | 0.00 | 0.00 | 1.895 | 0.000 | 0.00 | 9.6 |
| 2.5 | 3.79 | 3.57 | 3.81 | 0.00 | -0.08 | 0.00 | 0.00 | 0.00 | 0.00 | 0.00 | 0.00 | 0.00 | 1.930 | 0.000 | 0.00 | 10.1 |
| 2.6 | 3.83 | 3.60 | 3.85 | 0.00 | -0.08 | 0.00 | 0.00 | 0.00 | 0.00 | 0.00 | 0.00 | 0.00 | 1.939 | 0.000 | 0.00 | 10.2 |
| 2.7 | 3.88 | 3.62 | 3.90 | 0.00 | -0.09 | 0.00 | 0.00 | 0.00 | 0.00 | 0.00 | 0.00 | 0.00 | 1.949 | 0.000 | 0.00 | 10.4 |
| 2.8 | 3.93 | 3.65 | 3.95 | 0.00 | -0.10 | 0.00 | 0.00 | 0.00 | 0.00 | 0.00 | 0.00 | 0.00 | 1.960 | 0.000 | 0.00 | 10.5 |
| 2.9 | 3.99 | 3.68 | 4.00 | 0.00 | -0.11 | 0.00 | 0.00 | 0.00 | 0.00 | 0.00 | 0.00 | 0.00 | 1.973 | 0.000 | 0.00 | 10.7 |
| 3.0 | 4.06 | 3.72 | 4.07 | 0.01 | -0.12 | 0.00 | 0.00 | 0.00 | 0.00 | 0.00 | 0.00 | 0.00 | 1.987 | 0.000 | 0.00 | 10.9 |
| 3.1 | 4.14 | 3.76 | 4.15 | 0.01 | -0.14 | 0.00 | 0.00 | 0.00 | 0.00 | 0.00 | 0.00 | 0.00 | 2.004 | 0.000 | 0.00 | 11.2 |
| 3.2 | 4.24 | 3.80 | 4.25 | 0.01 | -0.16 | 0.00 | 0.00 | 0.00 | 0.00 | 0.00 | 0.00 | 0.00 | 2.024 | 0.000 | 0.00 | 11.4 |
| 3.3 | 4.37 | 3.85 | 4.37 | 0.01 | -0.20 | 0.00 | 0.00 | 0.00 | 0.00 | 0.00 | 0.00 | 0.00 | 2.049 | 0.000 | 0.00 | 11.8 |
| 3.4 | 4.57 | 3.91 | 4.55 | 0.01 | -0.27 | 0.00 | 0.00 | 0.00 | 0.00 | 0.00 | 0.00 | 0.00 | 2.084 | 0.000 | 0.00 | 12.3 |
| 3.5 | 4.83 | 3.97 | 4.78 | 0.01 | -0.36 | 0.00 | 0.11 | 0.02 | 0.09 | 0.00 | -0.09 | 0.00 | 2.129 | 0.017 | 0.60 | 13.0 |
| 3.6 | 5.16 | 4.06 | 5.11 | 0.00 | -0.45 | 0.00 | 0.32 | 0.05 | 0.24 | 0.00 | -0.20 | -0.01 | 2.186 | 0.047 | 1.70 | 13.8 |
| 3.7 | 5.55 | 4.11 | 5.48 | 0.00 | -0.61 | 0.00 | 0.83 | 0.11 | 0.72 | -0.01 | -0.49 | -0.01 | 2.249 | 0.123 | 4.61 | 14.8 |
| 3.8 | 5.50 | 4.15 | 5.36 | 0.01 | -0.37 | 0.00 | 1.85 | 0.15 | 1.58 | -0.01 | -1.16 | 0.00 | 2.252 | 0.265 | 10.21 | 15.6 |
| 3.9 | 4.44 | 4.17 | 4.61 | 0.01 | 0.65 | 0.00 | 2.44 | 0.19 | 1.88 | 0.00 | -1.28 | 0.00 | 2.129 | 0.353 | 13.94 | 15.3 |
| 4.0 | 3.65 | 4.21 | 4.33 | 0.02 | 1.19 | -0.01 | 2.00 | 0.17 | 1.62 | -0.01 | -0.50 | -0.01 | 2.039 | 0.310 | 12.55 | 13.6 |
| 4.1 | 3.60 | 4.34 | 4.27 | 0.03 | 1.10 | 0.01 | 1.45 | 0.14 | 1.70 | -0.02 | 0.22 | -0.02 | 2.035 | 0.270 | 11.23 | 12.6 |
| 4.2 | 3.73 | 4.54 | 4.04 | 0.05 | 0.62 | 0.02 | 1.39 | 0.20 | 1.68 | -0.01 | 0.65 | -0.01 | 2.043 | 0.267 | 11.36 | 12.7 |
| 4.3 | 3.67 | 4.72 | 3.96 | 0.08 | 0.16 | 0.02 | 1.39 | 0.37 | 1.68 | -0.01 | 0.64 | -0.01 | 2.049 | 0.280 | 12.22 | 13.0 |
| 4.4 | 3.59 | 4.89 | 3.76 | 0.10 | -0.12 | 0.04 | 1.28 | 0.65 | 1.64 | 0.05 | 0.48 | 0.01 | 2.041 | 0.291 | 12.98 | 12.8 |
| 4.5 | 3.63 | 4.81 | 3.71 | 0.06 | -0.24 | 0.02 | 1.25 | 1.18 | 1.55 | 0.09 | 0.26 | 0.04 | 2.038 | 0.325 | 14.83 | 12.8 |
| 4.6 | 3.55 | 4.29 | 3.63 | 0.03 | -0.20 | 0.00 | 1.26 | 1.33 | 1.49 | 0.11 | 0.06 | 0.04 | 1.984 | 0.343 | 15.99 | 12.1 |
| 4.7 | 3.45 | 4.09 | 3.59 | -0.03 | -0.08 | -0.04 | 1.11 | 1.08 | 1.42 | 0.09 | 0.01 | 0.03 | 1.951 | 0.308 | 14.69 | 11.4 |
| 4.8 | 3.58 | 4.08 | 3.58 | 0.00 | -0.04 | -0.02 | 0.96 | 0.98 | 1.38 | 0.06 | 0.07 | -0.01 | 1.956 | 0.283 | 13.76 | 11.3 |
| 4.9 | 3.67 | 4.14 | 3.58 | 0.01 | -0.11 | -0.01 | 1.05 | 0.88 | 1.35 | 0.12 | 0.11 | 0.00 | 1.968 | 0.278 | 13.83 | 11.5 |
| 5.0 | 3.56 | 4.20 | 3.52 | -0.08 | -0.16 | -0.02 | 1.06 | 0.95 | 1.40 | 0.18 | 0.01 | -0.01 | 1.961 | 0.290 | 14.70 | 11.4 |
| 5.1 | 3.55 | 4.12 | 3.33 | -0.22 | -0.11 | 0.01 | 0.93 | 0.96 | 1.38 | 0.08 | -0.06 | -0.01 | 1.936 | 0.282 | 14.58 | 11.0 |
| 5.2 | 3.60 | 4.16 | 3.18 | -0.15 | -0.04 | 0.00 | 0.90 | 0.85 | 1.14 | -0.06 | -0.07 | 0.01 | 1.926 | 0.249 | 13.14 | 10.7 |
| 5.3 | 3.61 | 4.32 | 3.23 | -0.09 | 0.00 | -0.02 | 0.82 | 0.91 | 0.86 | -0.04 | -0.02 | 0.00 | 1.942 | 0.223 | 11.97 | 10.7 |
| 5.4 | 3.68 | 4.24 | 3.38 | -0.10 | -0.02 | -0.02 | 0.79 | 1.02 | 0.69 | -0.07 | 0.03 | -0.02 | 1.952 | 0.213 | 11.66 | 10.8 |
| 5.5 | 3.62 | 4.26 | 3.53 | -0.03 | -0.06 | 0.00 | 0.68 | 0.95 | 0.57 | -0.10 | 0.03 | -0.01 | 1.959 | 0.186 | 10.38 | 10.8 |
| 5.6 | 3.79 | 4.33 | 3.70 | 0.00 | -0.07 | 0.00 | 0.42 | 1.08 | 0.49 | -0.06 | 0.01 | -0.01 | 1.992 | 0.167 | 9.50 | 11.3 |
| 5.7 | 4.08 | 4.08 | 3.87 | 0.01 | -0.08 | 0.00 | 0.42 | 1.10 | 0.44 | -0.04 | 0.01 | 0.00 | 2.009 | 0.162 | 9.34 | 11.6 |
| 5.8 | 4.22 | 4.08 | 4.02 | 0.00 | -0.09 | 0.00 | 0.47 | 0.84 | 0.42 | -0.02 | -0.01 | 0.00 | 2.031 | 0.142 | 8.34 | 11.8 |
| 5.9 | 4.36 | 4.16 | 4.16 | 0.00 | -0.09 | 0.00 | 0.47 | 0.68 | 0.34 | -0.02 | -0.02 | 0.00 | 2.059 | 0.120 | 7.19 | 12.1 |
| 6.0 | 4.52 | 4.35 | 4.41 | -0.01 | -0.08 | 0.00 | 0.49 | 0.45 | 0.25 | -0.02 | -0.02 | 0.00 | 2.105 | 0.094 | 5.70 | 12.8 |
| 6.1 | 4.68 | 4.69 | 4.72 | 0.01 | -0.13 | 0.00 | 0.44 | 0.33 | 0.23 | -0.03 | 0.00 | 0.00 | 2.169 | 0.076 | 4.71 | 13.7 |
| 6.2 | 5.04 | 5.12 | 5.07 | 0.01 | -0.15 | 0.00 | 0.46 | 0.41 | 0.28 | -0.01 | -0.08 | 0.01 | 2.255 | 0.086 | 5.37 | 14.9 |
| 6.3 | 5.24 | 5.30 | 5.46 | 0.00 | -0.10 | -0.01 | 0.66 | 0.70 | 0.43 | -0.01 | -0.10 | 0.00 | 2.313 | 0.129 | 8.25 | 15.8 |
| 6.4 | 5.45 | 5.38 | 5.79 | 0.01 | -0.13 | -0.01 | 0.72 | 0.67 | 0.72 | -0.01 | -0.07 | 0.00 | 2.358 | 0.149 | 9.66 | 16.5 |
| 6.5 | 5.82 | 5.75 | 6.05 | 0.00 | -0.16 | -0.01 | 0.82 | 0.69 | 1.05 | 0.01 | -0.18 | -0.02 | 2.430 | 0.176 | 11.57 | 17.6 |
| 6.6 | 6.25 | 6.03 | 6.17 | -0.02 | -0.05 | 0.01 | 1.22 | 0.91 | 1.38 | -0.01 | -0.23 | 0.00 | 2.491 | 0.235 | 15.69 | 18.6 |
| 6.7 | 6.31 | 6.29 | 6.38 | 0.00 | 0.00 | 0.00 | 1.70 | 0.96 | 1.53 | -0.02 | -0.22 | 0.01 | 2.531 | 0.277 | 18.80 | 19.3 |
| 6.8 | 6.44 | 6.84 | 6.88 | -0.01 | 0.08 | -0.01 | 1.92 | 1.05 | 1.90 | -0.02 | -0.19 | 0.01 | 2.611 | 0.311 | 21.43 | 20.5 |
| 6.9 | 6.71 | 7.50 | 7.06 | 0.00 | 0.11 | -0.01 | 2.35 | 1.47 | 2.71 | -0.05 | -0.14 | 0.01 | 2.693 | 0.404 | 28.27 | 22.0 |
| 7.0 | 6.78 | 8.10 | 6.92 | 0.02 | 0.16 | -0.03 | 2.90 | 2.03 | 3.21 | -0.06 | -0.07 | 0.00 | 2.740 | 0.495 | 35.12 | 23.1 |
| 7.1 | 6.74 | 8.97 | 7.07 | 0.09 | 0.10 | -0.04 | 3.22 | 2.93 | 3.52 | -0.10 | 0.10 | -0.03 | 2.814 | 0.572 | 41.18 | 24.3 |
| 7.2 | 7.21 | 9.60 | 7.66 | 0.23 | -0.16 | 0.03 | 3.63 | 4.79 | 4.18 | -0.03 | 0.10 | -0.07 | 2.943 | 0.713 | 52.07 | 26.6 |
| 7.3 | 7.42 | 8.89 | 7.95 | 0.30 | -0.22 | 0.08 | 4.86 | 7.18 | 6.21 | 0.23 | -0.24 | 0.03 | 3.017 | 1.008 | 74.62 | 29.5 |
| 7.4 | 7.03 | 6.88 | 5.99 | 0.03 | 0.11 | -0.02 | 5.83 | 8.70 | 7.83 | 0.57 | -0.31 | 0.09 | 2.882 | 1.293 | 97.00 | 31.2 |
| 7.5 | 6.80 | 4.86 | 4.55 | -0.66 | 0.18 | -0.08 | 7.35 | 8.86 | 7.93 | 0.38 | -0.13 | -0.01 | 2.747 | 1.464 | 111.28 | 32.4 |
| 7.6 | 4.65 | 3.32 | 3.12 | -0.51 | 0.16 | -0.01 | 9.19 | 8.67 | 7.98 | -0.43 | -0.05 | -0.05 | 2.556 | 1.685 | 129.79 | 34.0 |
| 7.7 | 1.73 | 1.76 | 1.78 | 0.02 | 0.16 | 0.01 | 8.47 | 7.77 | 7.68 | -0.38 | 0.00 | -0.03 | 2.227 | 1.790 | 139.71 | 34.6 |
| 7.8 | 0.56 | 1.44 | 0.31 | 0.13 | 0.07 | 0.05 | 6.68 | 6.40 | 6.60 | -0.19 | 0.10 | -0.01 | 1.921 | 1.708 | 135.06 | 33.0 |
| 7.9 | 0.50 | 1.74 | 0.09 | 0.16 | 0.01 | 0.01 | 5.11 | 6.18 | 4.89 | -0.07 | 0.00 | 0.04 | 1.764 | 1.528 | 122.39 | 29.7 |
| 8.0 | 1.09 | 1.08 | 0.74 | 0.12 | 0.06 | -0.02 | 4.31 | 6.27 | 4.01 | 0.09 | 0.10 | 0.02 | 1.721 | 1.412 | 114.50 | 26.5 |
| 8.1 | 1.61 | 0.37 | 1.21 | -0.08 | -0.15 | -0.02 | 4.14 | 5.45 | 3.82 | 0.06 | 0.10 | -0.01 | 1.682 | 1.329 | 109.07 | 24.8 |
| 8.2 | 1.77 | 0.52 | 1.51 | 0.01 | -0.15 | -0.01 | 4.40 | 4.64 | 3.78 | -0.10 | -0.15 | -0.01 | 1.692 | 1.262 | 104.92 | 23.6 |
| 8.3 | 1.49 | 0.70 | 1.55 | 0.10 | 0.09 | -0.01 | 4.49 | 4.43 | 4.01 | 0.04 | -0.10 | -0.03 | 1.693 | 1.273 | 107.06 | 23.8 |
| 8.4 | 1.17 | 0.59 | 1.35 | -0.03 | -0.03 | 0.02 | 4.44 | 4.28 | 3.92 | 0.08 | 0.08 | -0.01 | 1.639 | 1.284 | 109.36 | 24.0 |
| 8.5 | 0.79 | 0.41 | 1.28 | -0.06 | -0.16 | -0.01 | 4.09 | 3.92 | 3.97 | 0.02 | -0.05 | 0.01 | 1.566 | 1.275 | 109.85 | 23.9 |
| 8.6 | 0.71 | 0.45 | 0.96 | -0.07 | -0.07 | -0.01 | 3.68 | 3.55 | 3.87 | -0.04 | -0.14 | -0.02 | 1.496 | 1.237 | 107.82 | 23.0 |
| 8.7 | 0.66 | 0.43 | 0.69 | 0.01 | -0.08 | 0.01 | 3.28 | 3.25 | 3.67 | -0.05 | -0.09 | -0.02 | 1.422 | 1.195 | 105.40 | 22.0 |
| 8.8 | 0.83 | 0.51 | 0.43 | 0.01 | -0.12 | 0.01 | 2.93 | 2.87 | 3.24 | -0.01 | -0.20 | 0.00 | 1.353 | 1.114 | 99.32 | 20.1 |
| 8.9 | 0.96 | 0.66 | 0.43 | 0.00 | -0.01 | -0.01 | 2.77 | 2.59 | 2.68 | 0.00 | -0.29 | 0.00 | 1.313 | 1.020 | 92.01 | 17.8 |
| 9.0 | 0.98 | 0.84 | 0.65 | -0.02 | 0.10 | 0.00 | 2.51 | 2.22 | 2.23 | 0.02 | -0.29 | -0.02 | 1.281 | 0.904 | 82.50 | 14.9 |
| 9.1 | 1.20 | 1.30 | 0.98 | -0.04 | 0.21 | 0.01 | 2.15 | 1.99 | 1.86 | -0.02 | -0.22 | -0.01 | 1.318 | 0.759 | 70.02 | 11.5 |
| 9.2 | 1.64 | 1.60 | 1.46 | 0.00 | 0.22 | 0.01 | 1.95 | 2.02 | 1.68 | -0.02 | -0.11 | -0.02 | 1.417 | 0.664 | 61.95 | 9.8 |
| 9.3 | 2.02 | 1.90 | 1.87 | -0.03 | 0.18 | 0.03 | 2.06 | 2.00 | 1.69 | 0.01 | -0.10 | 0.00 | 1.525 | 0.629 | 59.26 | 9.9 |
| 9.4 | 2.16 | 2.11 | 2.23 | -0.05 | 0.25 | 0.00 | 2.16 | 2.11 | 1.78 | -0.02 | -0.06 | 0.02 | 1.601 | 0.630 | 60.04 | 10.7 |
| 9.5 | 2.39 | 2.35 | 2.54 | -0.03 | 0.22 | -0.01 | 2.08 | 2.06 | 1.96 | -0.03 | 0.06 | -0.02 | 1.672 | 0.608 | 58.54 | 11.0 |
| 9.6 | 2.83 | 2.74 | 2.78 | -0.04 | 0.15 | 0.01 | 2.17 | 2.20 | 2.23 | -0.03 | 0.05 | -0.02 | 1.779 | 0.618 | 60.12 | 12.2 |
| 9.7 | 3.23 | 3.08 | 2.88 | -0.02 | 0.17 | 0.03 | 2.56 | 2.44 | 2.42 | -0.04 | 0.07 | 0.01 | 1.871 | 0.661 | 64.95 | 13.8 |
| 9.8 | 3.36 | 3.40 | 3.19 | -0.06 | 0.14 | -0.01 | 3.11 | 2.94 | 2.67 | -0.01 | 0.11 | 0.00 | 1.966 | 0.739 | 73.42 | 15.8 |
| 9.9 | 3.26 | 3.39 | 3.20 | -0.13 | 0.09 | 0.05 | 3.58 | 3.62 | 3.23 | -0.09 | 0.16 | -0.02 | 2.009 | 0.866 | 86.87 | 18.0 |
| 10.0 | 3.03 | 3.07 | 3.05 | -0.07 | 0.01 | 0.04 | 3.91 | 4.07 | 3.43 | -0.23 | 0.17 | 0.05 | 1.991 | 0.955 | 96.81 | 19.2 |
| 10.1 | 2.98 | 2.71 | 3.14 | 0.11 | -0.04 | 0.00 | 4.08 | 4.43 | 3.73 | -0.27 | 0.15 | 0.03 | 1.997 | 1.023 | 104.68 | 20.4 |
| 10.2 | 2.95 | 2.27 | 3.06 | 0.28 | -0.15 | 0.00 | 4.62 | 4.47 | 4.31 | -0.16 | 0.16 | 0.04 | 2.002 | 1.116 | 115.33 | 22.0 |
| 10.3 | 2.37 | 2.10 | 2.54 | 0.31 | -0.23 | -0.04 | 5.17 | 4.47 | 4.80 | 0.11 | -0.01 | 0.04 | 1.960 | 1.228 | 128.18 | 23.7 |
| 10.4 | 1.72 | 1.98 | 2.01 | 0.08 | -0.15 | -0.04 | 5.17 | 4.55 | 4.82 | 0.20 | -0.11 | 0.00 | 1.886 | 1.286 | 135.51 | 24.4 |
| 10.5 | 1.34 | 1.87 | 1.68 | -0.01 | -0.11 | -0.03 | 5.13 | 4.79 | 4.93 | 0.09 | -0.16 | -0.01 | 1.850 | 1.338 | 142.44 | 25.4 |
| 10.6 | 0.97 | 1.51 | 1.18 | 0.04 | 0.00 | 0.00 | 5.12 | 5.14 | 4.87 | 0.09 | -0.21 | -0.03 | 1.790 | 1.409 | 151.38 | 26.7 |
| 10.7 | 0.38 | 0.85 | 0.88 | -0.07 | 0.06 | 0.01 | 5.11 | 5.28 | 4.73 | 0.17 | -0.14 | 0.01 | 1.702 | 1.480 | 160.54 | 28.3 |
| 10.8 | -0.09 | 0.29 | 0.60 | -0.19 | 0.05 | -0.04 | 4.55 | 5.03 | 4.52 | 0.03 | -0.13 | 0.00 | 1.577 | 1.490 | 163.12 | 28.9 |
| 10.9 | -0.10 | -0.16 | 0.56 | -0.15 | 0.10 | -0.03 | 4.16 | 4.76 | 4.37 | -0.14 | -0.12 | -0.04 | 1.506 | 1.471 | 162.54 | 28.7 |
| 11.0 | -0.10 | -0.45 | 0.36 | 0.01 | 0.11 | 0.00 | 3.92 | 4.20 | 4.46 | -0.17 | -0.10 | -0.06 | 1.437 | 1.459 | 162.66 | 28.9 |
| 11.1 | -0.14 | -0.35 | 0.00 | 0.10 | 0.17 | 0.06 | 3.81 | 3.83 | 4.35 | -0.12 | -0.08 | -0.06 | 1.385 | 1.443 | 162.32 | 28.7 |
| 11.2 | -0.22 | -0.33 | -0.25 | 0.12 | 0.16 | 0.08 | 3.60 | 3.62 | 4.12 | -0.03 | 0.02 | 0.01 | 1.327 | 1.424 | 161.60 | 28.7 |
| 11.3 | -0.19 | -0.26 | -0.42 | 0.07 | 0.09 | 0.04 | 3.46 | 3.50 | 3.90 | 0.00 | 0.04 | 0.05 | 1.292 | 1.400 | 160.34 | 28.3 |
| 11.4 | -0.19 | -0.31 | -0.56 | 0.08 | 0.05 | -0.01 | 3.40 | 3.43 | 3.65 | -0.01 | 0.04 | 0.06 | 1.256 | 1.389 | 160.52 | 28.4 |
| 11.5 | -0.29 | -0.36 | -0.64 | 0.09 | 0.01 | -0.03 | 3.39 | 3.33 | 3.48 | 0.02 | -0.03 | 0.01 | 1.224 | 1.389 | 161.86 | 28.8 |
| 11.6 | -0.49 | -0.43 | -0.84 | 0.08 | 0.09 | 0.02 | 3.22 | 3.22 | 3.22 | 0.07 | -0.08 | 0.01 | 1.159 | 1.390 | 163.42 | 29.7 |
| 11.7 | -0.52 | -0.52 | -0.86 | 0.04 | 0.13 | -0.02 | 2.97 | 3.09 | 2.84 | 0.08 | -0.01 | 0.04 | 1.095 | 1.355 | 160.68 | 29.7 |
| 11.8 | -0.49 | -0.58 | -0.76 | 0.02 | 0.09 | -0.05 | 2.82 | 2.92 | 2.59 | 0.11 | 0.03 | 0.00 | 1.057 | 1.315 | 157.22 | 29.2 |
| 11.9 | -0.51 | -0.65 | -0.68 | -0.08 | 0.07 | -0.03 | 2.69 | 2.74 | 2.39 | 0.07 | 0.03 | -0.03 | 1.016 | 1.283 | 154.75 | 28.9 |
| 12.0 | -0.51 | -0.61 | -0.56 | -0.06 | 0.05 | 0.01 | 2.54 | 2.48 | 2.23 | -0.03 | 0.02 | -0.03 | 0.980 | 1.234 | 150.05 | 28.0 |
| 12.1 | -0.50 | -0.47 | -0.49 | 0.02 | 0.05 | 0.01 | 2.37 | 2.33 | 2.13 | -0.03 | 0.00 | -0.01 | 0.960 | 1.188 | 145.67 | 26.9 |
| 12.2 | -0.43 | -0.40 | -0.42 | 0.03 | 0.06 | 0.00 | 2.21 | 2.27 | 1.98 | 0.02 | -0.02 | -0.01 | 0.943 | 1.142 | 141.25 | 25.8 |
| 12.3 | -0.33 | -0.35 | -0.29 | 0.01 | 0.10 | 0.02 | 2.11 | 2.19 | 1.87 | 0.04 | -0.01 | -0.01 | 0.938 | 1.097 | 136.76 | 24.3 |
| 12.4 | -0.26 | -0.28 | -0.18 | -0.02 | 0.10 | 0.02 | 2.03 | 2.12 | 1.82 | 0.04 | 0.03 | 0.01 | 0.939 | 1.059 | 133.13 | 23.0 |
| 12.5 | -0.17 | -0.25 | -0.10 | -0.03 | 0.09 | 0.00 | 1.95 | 2.08 | 1.76 | 0.01 | 0.05 | 0.01 | 0.939 | 1.028 | 130.26 | 22.0 |
| 12.6 | -0.08 | -0.18 | -0.02 | -0.02 | 0.06 | 0.00 | 1.91 | 1.99 | 1.67 | 0.00 | 0.06 | 0.01 | 0.940 | 0.988 | 126.21 | 20.7 |
| 12.7 | 0.01 | -0.10 | 0.15 | -0.01 | 0.04 | 0.00 | 1.87 | 1.98 | 1.63 | 0.01 | 0.05 | 0.01 | 0.961 | 0.950 | 122.22 | 19.0 |
| 12.8 | 0.11 | -0.07 | 0.27 | -0.04 | 0.05 | -0.01 | 1.93 | 1.98 | 1.67 | 0.01 | 0.05 | 0.01 | 0.991 | 0.939 | 121.77 | 18.2 |
| 12.9 | 0.05 | -0.07 | 0.36 | -0.05 | 0.03 | -0.01 | 1.93 | 1.95 | 1.69 | -0.03 | 0.05 | 0.00 | 0.992 | 0.935 | 122.19 | 18.1 |
| 13.0 | 0.14 | -0.02 | 0.47 | -0.02 | 0.02 | -0.01 | 1.80 | 1.87 | 1.74 | -0.06 | 0.03 | -0.01 | 1.002 | 0.900 | 118.61 | 16.9 |
| 13.1 | 0.31 | 0.08 | 0.53 | 0.02 | 0.02 | 0.00 | 1.87 | 1.89 | 1.84 | -0.06 | 0.04 | -0.01 | 1.049 | 0.889 | 118.10 | 16.0 |
| 13.2 | 0.33 | 0.10 | 0.55 | 0.05 | 0.00 | 0.00 | 2.00 | 1.94 | 1.95 | -0.04 | 0.02 | -0.01 | 1.076 | 0.913 | 122.16 | 16.5 |
| 13.3 | 0.30 | 0.09 | 0.50 | 0.06 | 0.02 | 0.01 | 2.07 | 1.98 | 2.08 | 0.01 | 0.00 | 0.00 | 1.086 | 0.940 | 126.74 | 17.2 |
| 13.4 | 0.25 | 0.03 | 0.38 | 0.03 | 0.04 | -0.01 | 2.13 | 1.99 | 2.09 | 0.02 | 0.02 | 0.01 | 1.072 | 0.965 | 131.06 | 18.0 |
| 13.5 | 0.16 | -0.01 | 0.37 | 0.02 | 0.01 | -0.01 | 2.17 | 1.93 | 2.03 | 0.02 | 0.02 | -0.02 | 1.055 | 0.970 | 132.70 | 18.4 |
| 14.0 | -0.02 | 0.09 | 0.14 | 0.02 | 0.06 | 0.02 | 2.03 | 2.06 | 2.28 | 0.00 | 0.06 | -0.01 | 1.048 | 1.015 | 143.97 | 19.8 |
| 14.5 | -0.38 | -0.26 | -0.28 | 0.00 | 0.03 | 0.00 | 1.87 | 1.79 | 2.07 | 0.02 | -0.02 | -0.01 | 0.902 | 1.058 | 155.56 | 23.9 |
| 15.0 | -0.36 | -0.42 | -0.22 | 0.00 | 0.08 | 0.00 | 1.40 | 1.36 | 1.46 | 0.01 | 0.00 | 0.00 | 0.747 | 0.943 | 143.31 | 24.3 |
| 15.5 | -0.20 | -0.14 | -0.16 | 0.00 | 0.05 | 0.01 | 1.13 | 1.15 | 1.32 | 0.01 | 0.03 | 0.00 | 0.724 | 0.830 | 130.34 | 21.0 |
| 16.0 | 0.00 | -0.07 | -0.04 | 0.01 | 0.03 | 0.01 | 0.97 | 1.01 | 1.09 | 0.01 | 0.05 | 0.00 | 0.704 | 0.728 | 118.08 | 18.0 |
| 16.5 | 0.24 | 0.16 | 0.07 | -0.02 | 0.05 | 0.00 | 0.91 | 0.92 | 1.01 | 0.01 | 0.02 | 0.00 | 0.746 | 0.631 | 105.60 | 13.5 |
| 17.0 | 0.29 | 0.21 | 0.18 | -0.01 | -0.06 | 0.00 | 1.29 | 0.99 | 1.06 | 0.00 | 0.23 | 0.00 | 0.825 | 0.675 | 116.28 | 12.8 |
| 17.5 | 0.15 | 0.34 | 0.38 | 0.00 | -0.10 | 0.00 | 0.96 | 1.03 | 0.98 | -0.02 | 0.00 | 0.00 | 0.814 | 0.611 | 108.34 | 11.4 |
| 18.0 | 0.36 | 0.51 | 0.42 | 0.00 | -0.09 | 0.00 | 1.05 | 1.25 | 1.36 | 0.01 | -0.04 | 0.00 | 0.928 | 0.657 | 119.89 | 10.6 |
| 18.5 | 0.22 | 0.23 | 0.19 | -0.01 | 0.02 | 0.00 | 1.24 | 1.35 | 1.30 | 0.00 | 0.05 | 0.00 | 0.873 | 0.741 | 138.94 | 13.9 |
| 19.0 | 0.14 | -0.04 | -0.27 | 0.00 | -0.10 | -0.01 | 1.30 | 1.39 | 1.48 | 0.01 | 0.01 | -0.01 | 0.816 | 0.850 | 163.66 | 18.9 |
| 19.5 | -0.34 | -0.25 | -0.33 | -0.01 | -0.02 | -0.01 | 1.05 | 1.01 | 0.89 | 0.00 | -0.11 | 0.00 | 0.601 | 0.817 | 161.45 | 25.8 |
| 20.0 | -0.28 | -0.29 | -0.24 | -0.01 | 0.02 | 0.00 | 0.75 | 0.82 | 0.60 | 0.00 | -0.01 | 0.00 | 0.502 | 0.722 | 146.30 | 27.9 |
| 20.5 | -0.13 | -0.14 | -0.10 | 0.00 | 0.01 | -0.01 | 0.61 | 0.61 | 0.57 | -0.01 | -0.02 | 0.01 | 0.490 | 0.606 | 125.94 | 24.2 |
| 21.0 | -0.10 | -0.13 | -0.07 | 0.00 | 0.00 | 0.00 | 0.54 | 0.51 | 0.50 | 0.01 | -0.02 | 0.00 | 0.462 | 0.559 | 119.03 | 24.6 |
| 21.5 | -0.04 | 0.00 | 0.00 | 0.00 | 0.01 | 0.00 | 0.42 | 0.42 | 0.43 | 0.00 | -0.01 | 0.00 | 0.454 | 0.469 | 102.26 | 22.2 |
| 22.0 | 0.04 | 0.03 | 0.03 | 0.00 | 0.02 | 0.00 | 0.41 | 0.39 | 0.39 | 0.01 | 0.00 | 0.00 | 0.465 | 0.428 | 95.33 | 20.2 |
| 22.5 | 0.08 | 0.08 | 0.08 | 0.00 | 0.01 | 0.00 | 0.35 | 0.36 | 0.33 | 0.00 | 0.01 | 0.00 | 0.467 | 0.373 | 85.13 | 18.5 |
| 23.0 | 0.13 | 0.11 | 0.15 | 0.00 | 0.02 | 0.00 | 0.30 | 0.31 | 0.28 | 0.00 | 0.01 | 0.00 | 0.477 | 0.312 | 72.62 | 16.3 |
| 23.5 | 0.17 | 0.15 | 0.18 | 0.00 | 0.00 | 0.00 | 0.26 | 0.26 | 0.26 | 0.00 | 0.02 | 0.00 | 0.489 | 0.268 | 63.75 | 14.5 |
| 24.0 | 0.21 | 0.20 | 0.22 | 0.00 | 0.00 | 0.00 | 0.25 | 0.24 | 0.24 | 0.00 | 0.02 | 0.00 | 0.516 | 0.234 | 56.83 | 12.3 |
| 24.5 | 0.22 | 0.22 | 0.24 | 0.00 | -0.01 | 0.00 | 0.21 | 0.21 | 0.23 | 0.00 | 0.01 | 0.00 | 0.520 | 0.206 | 51.13 | 11.6 |

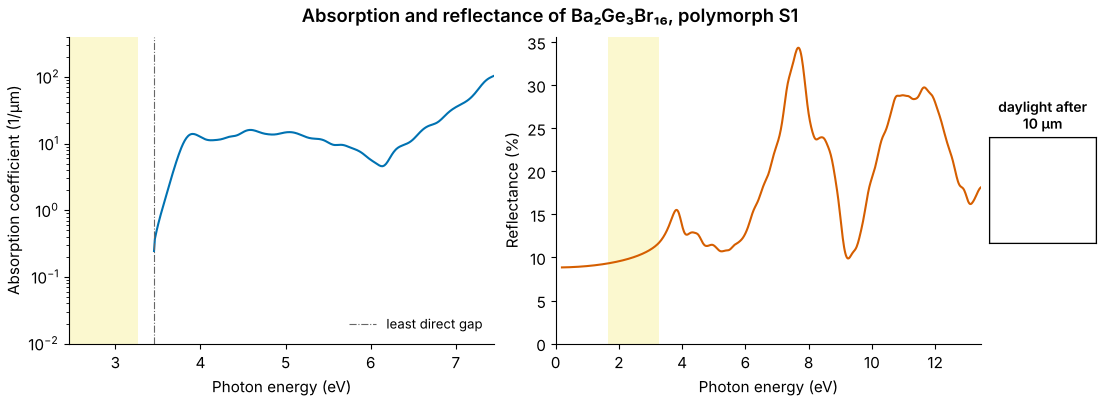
The absorption coefficient of the mean permittivity (left), and the reflectance face on as a mean over polarisations, smoothed by 0.05 eV (middle), moved up by 0.80 eV to HSE06's gap. Yellow marks the visible range. The square is the colour of daylight after 10 µm of the crystal, with no loss to reflection.

Daylight that has passed 10 µm of the crystal has the CIELAB coordinates L* 100, a* 0, b* 0, which is colourless. With no shift it has L* 99, a* -25, b* 68, which is yellow-green. Daylight and the eye are the CIE's standards, D65 and the observer of 1931. Excitons, which are left out, absorb below the gap, and so could colour it.

These are the most prominent peaks of the mean ε₂ between bands below 13 eV, after smoothing by 0.1 eV. The shares are those of the transitions within 0.25 eV of each, by the shells on which they start and end.

| Energy (eV) | ε₂ | Largest shares |
| --- | --- | --- |
| 3.94 | 1.30 | Br p → Br p 56% and Br p → Ge s 33% |
| 7.58 | 8.13 | Br p → Br p 33%, Br p → Ge p 18% and Br p → Ge s 11% |
| 10.60 | 4.99 | Br p → Br p 23%, Br p → Br d 23% and Br p → Ge p 17% |

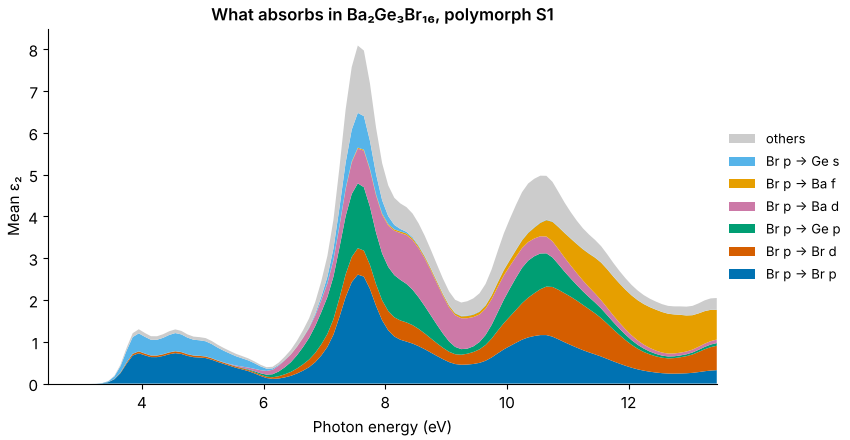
The mean ε₂, moved up by 0.80 eV to HSE06's gap, smoothed by 0.1 eV and split by the shells on which its transitions start and end. The shares are those at the coarser mesh's points, by the states' weights in the atoms' spheres.

#### Energy loss and films

A fast electron loses energy in proportion to −Im(1/ε), which peaks at a plasmon, where ε₁ passes through zero. A peak at which ε₁ stays far from zero comes from transitions between bands, and the main plasmon can lie above the range shown. Local fields, which are left out, move such peaks, and transitions above 30 eV count here only by their static part.

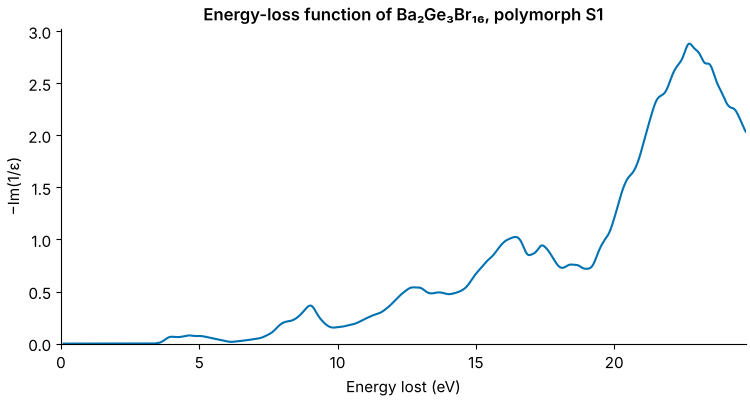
The loss function of the mean permittivity, as fast electrons would see it at small angles, moved up by 0.80 eV to HSE06's gap, smoothed by 0.1 eV.

| Peak (eV) | −Im(1/ε) | ε₁ there | ε₂ there |
| --- | --- | --- | --- |
| 16.44 | 1.02 | 0.13 | 0.95 |
| 22.72 | 2.88 | 0.10 | 0.31 |

A free-standing film of thickness d passes the share |(1 − r²) e^(iδ) / (1 − r² e^(2iδ))|² of the light, with r = (√ε − 1)/(√ε + 1) and δ = 2π √ε d/λ. The table gives it in %, for the mean permittivity.

| Wavelength (nm) | 50 nm | 200 nm | 1000 nm |
| --- | --- | --- | --- |
| 193 | 41.8 | 9.9 | 0.0 |
| 248 | 41.1 | 4.3 | 0.0 |
| 355 | 60.5 | 56.6 | 51.2 |
| 405 | 64.1 | 99.6 | 91.0 |
| 486 | 68.8 | 68.4 | 99.3 |
| 589 | 74.6 | 77.1 | 68.3 |
| 656 | 77.8 | 91.1 | 82.1 |
| 1064 | 89.3 | 77.7 | 69.5 |
| 1550 | 94.5 | 70.0 | 72.3 |
| 2500 | 97.8 | 78.5 | 70.1 |

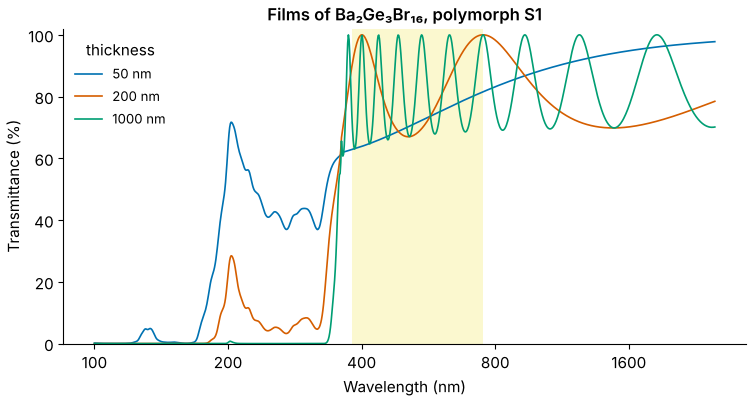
The transmittance of free-standing films of fine grains, with their interference fringes, moved up by 0.80 eV to HSE06's gap. Yellow marks the visible range.

#### Refractive index

Under the gap the principal indices are the roots of the tensor's eigenvalues, and the birefringence is the greatest less the least. The lattice's part, which lowers the index in the infrared, is left out.

| Wavelength (nm) | Least | Middle | Greatest | Mean | Birefringence |
| --- | --- | --- | --- | --- | --- |
| 405 | 1.934 | 1.996 | 2.059 | 1.996 | 0.125 |
| 486 | 1.893 | 1.934 | 1.975 | 1.934 | 0.082 |
| 589 | 1.869 | 1.900 | 1.934 | 1.901 | 0.065 |
| 656 | 1.859 | 1.888 | 1.919 | 1.889 | 0.060 |
| 1064 | 1.837 | 1.860 | 1.887 | 1.861 | 0.049 |
| 1550 | 1.830 | 1.851 | 1.877 | 1.853 | 0.047 |
| 2500 | 1.827 | 1.847 | 1.872 | 1.849 | 0.045 |
| 5000 | 1.825 | 1.845 | 1.870 | 1.847 | 0.045 |

The Abbe number is (n₅₈₉ − 1)/(n₄₈₆ − n₆₅₆) = 0.9010/0.04525 = 20. Infrared phonons and excitons, which are missing, would both lower it.

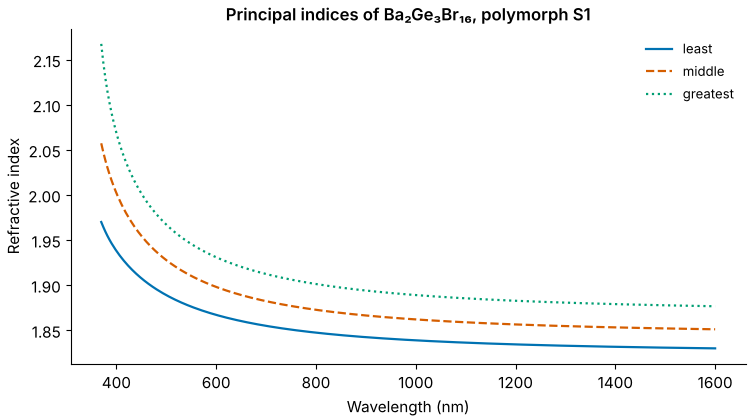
The three principal refractive indices where the crystal doesn't absorb by direct transitions, moved up by 0.80 eV to HSE06's gap. The lattice's part is left out.

Up to 2.59 eV the mean permittivity fits Sellmeier's form n² = 2.3281 + 1.0799 λ²/(λ² − 0.05574), with λ in µm, and misses by 2.9e-04 as a root mean square. From it come the group index, n − λ dn/dλ, and the dispersion of the group velocity, λ³/(2πc²) d²n/dλ². The lattice's part, which turns the dispersion negative in the infrared, is left out.

| Wavelength (nm) | Index | Group index | Dispersion (fs²/mm) |
| --- | --- | --- | --- |
| 486 | 1.934 | 2.160 | 800 |
| 589 | 1.901 | 2.031 | 500 |
| 656 | 1.889 | 1.987 | 402 |
| 1064 | 1.861 | 1.893 | 190 |
| 1550 | 1.853 | 1.867 | 120 |
| 2500 | 1.849 | 1.854 | 71 |

#### Excitons

The band structure's run gave the edges' curvatures along x, y and z, as inverse masses in units of the free electron's: 0.388, 0.714, 0.000 for holes and 0.619, 1.491, 0.199 for electrons. Their means are 0.367 and 0.770, so the reduced mass is μ = 1/(0.367 + 0.770) = 0.880. With the electronic permittivity ε = 3.41, the hydrogen model binds an exciton by 13.606 eV × μ/ε² = 1030 meV, at a radius of 0.529 Å × ε/μ = 2.1 Å. That radius is under 8 Å, the least at which the model is trusted here, so the number only says that the exciton is tightly bound.

#### As a solar absorber

A film of thickness d with a mirror behind it absorbs the share 1 − exp(−2αd) of each energy in the standard spectrum AM1.5G (ASTM G173, 1000 W/m²), which gives its short-circuit current J. Its dark current is taken as the emission of a perfect absorber with its gap of 3.4540 eV, without spin–orbit coupling, at 300 K: J₀ = 2πq (kT)³ (x² + 2x + 2) exp(−x)/(h³c²) = 4.68e-52 mA/cm², with q the electron's charge and x the gap over kT. So a weak edge lowers the current, and isn't allowed to raise the open-circuit voltage, V = kT ln(J/J₀ + 1)/q. The efficiency is the greatest power on the diode's curve, J × V × the fill factor, over the sunlight's. All the sunlight above the gap would give 0.5 mA/cm² and 1.5%, which is Shockley and Queisser's limit. Defects, reflection and transport are left out.

| Thickness (nm) | J (mA/cm²) | Share of the light above the gap (%) | V (V) | Fill factor | Efficiency (%) |
| --- | --- | --- | --- | --- | --- |
| 50 | 0.15 | 30 | 3.007 | 0.951 | 0.4 |
| 100 | 0.23 | 46 | 3.018 | 0.951 | 0.7 |
| 200 | 0.31 | 61 | 3.025 | 0.951 | 0.9 |
| 500 | 0.40 | 79 | 3.032 | 0.951 | 1.2 |
| 1000 | 0.46 | 90 | 3.035 | 0.951 | 1.3 |
| 2000 | 0.49 | 97 | 3.037 | 0.951 | 1.4 |
| 5000 | 0.51 | 100 | 3.038 | 0.951 | 1.5 |

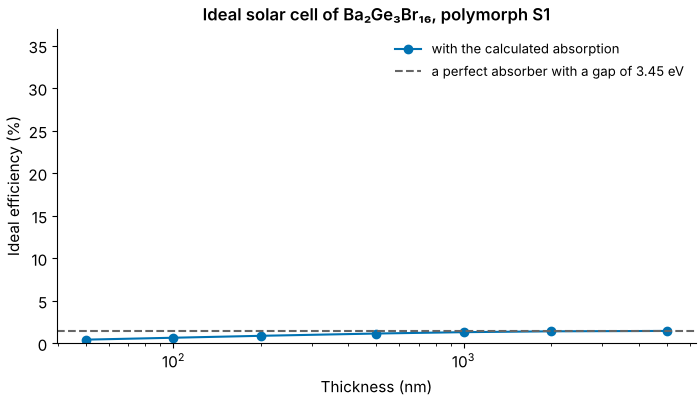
An ideal solar cell's efficiency against the film's thickness, with two passes of the light and a perfect absorber's dark current.

#### Error bars

Each value was found again from the coarser mesh's spectrum, and with the gap raised by its own error bar. Its error bar is the root of the sum of the two changes' squares. That covers the sampling of the Brillouin zone alone. The last column has each value with r²SCAN+rVV10's own gap, and so shows how much it hangs on the functional. Neither covers excitons, local fields or the lattice's motion.

|  | Finer mesh | Coarser mesh | Gap raised by its error bar | ± | With no shift |
| --- | --- | --- | --- | --- | --- |
| Mean electronic permittivity after the shift | 3.408 | 3.417 | 3.370 | 0.039 | 3.665 |
| Least principal permittivity | 3.328 | 3.342 | 3.294 | 0.037 | 3.561 |
| Greatest principal permittivity | 3.493 | 3.501 | 3.452 | 0.042 | 3.774 |
| Mean index at 589 nm | 1.9010 | 1.9043 | 1.8869 | 0.0144 | 2.0082 |
| Birefringence at 589 nm without local fields | 0.0650 | 0.0631 | 0.0611 | 0.0043 | 0.1086 |
| Abbe number | 19.9 | 19.6 | 21.5 | 1.6 | 9.2 |
| Energy at which absorption first reaches 1 per µm (eV) | 3.547 | 3.483 | 3.678 | 0.146 | 2.774 |
| Absorption 0.5 eV above the least direct gap (1/µm) | 13.48 | 13.49 | 13.96 | 0.48 | 10.62 |
| Absorption 1 eV above the least direct gap (1/µm) | 13.74 | 14.25 | 14.19 | 0.68 | 11.13 |
| Ideal solar efficiency of a 500 nm film (%) | 1.16 | 1.29 | 0.69 | 0.49 | 7.82 |
| Ideal solar efficiency of a 2 µm film (%) | 1.42 | 1.46 | 0.89 | 0.53 | 9.27 |
| Solar limit of a perfect absorber with the same gap (%) | 1.47 | 1.47 | 0.93 | 0.53 | 9.65 |
| Reflectance at 589 nm (%) | 9.65 | 9.70 | 9.44 | 0.21 | 11.23 |

The error bar of HSE06's gaps is the 0.1351 eV between its two meshes, and covers the mesh alone.

#### Limits

The shift rests on HSE06. Another hybrid can give another gap, which the error bars don't cover.

The exciton's radius is too small for the hydrogen model, so its binding is only a rough size.

Local fields differ between the axes, so they can change the birefringence by far more than its error bar here. A self-consistent response to a field includes them, and this spectrum doesn't.

Gaussians at a few k-points give the absorption just above the edge as separate bumps, and what they spill under the least direct gap is cut from ε₂ but kept in ε₁. So the onset and any thin film's efficiency are rough.



Further known sources of error: the limited number of empty bands; a numerical error that none of the above covers.

